# Simulated properties of FeCuNiO3, polymorph F1 (part 2 of 3)

The nominal charges in FeCuNiO3 are Fe +2, Cu +2, Ni +2 and O -2. A structure search gave the polymorphs and their orderings their names. “The learned potential” is the interatomic potential of that search. PET-MAD and PET-OMat are open learned potentials, and are named wherever they're used. Our DFT code, like VASP, is a plane-wave DFT code. These logs supplement a report on the compound, whose other calculations supply the inputs that aren't derived here.

F1-4, an ordering of polymorph F1, as relaxed in r²SCAN+rVV10 with no U, in fractional coordinates:
C2; a 10.370, b 5.968, c 16.340, α 90.0, β 96.1, γ 90.0
Fe 4c 0.859 0.248 0.654
Fe 4c 0.891 0.999 0.346
Fe 4c 0.749 0.250 0.999
Fe 2a 0.000 0.000 0.000
Fe 2a 0.000 0.501 0.000
Cu 4c 0.803 0.998 0.823
Cu 4c 0.695 0.003 0.177
Cu 4c 0.554 0.752 0.824
Cu 4c 0.553 0.249 0.823
Ni 4c 0.750 0.000 0.501
Ni 4c 0.641 0.251 0.350
Ni 4c 0.609 0.001 0.650
Ni 2b 0.000 0.251 0.500
Ni 2b 0.000 0.748 0.500
O 4c 0.680 0.254 0.573
O 4c 0.786 0.002 0.711
O 4c 0.715 0.998 0.289
O 4c 0.822 0.245 0.428
O 4c 0.822 0.999 0.935
O 4c 0.677 0.001 0.065
O 4c 0.930 0.003 0.573
O 4c 0.927 0.498 0.572
O 4c 0.534 0.749 0.711
O 4c 0.573 0.750 0.936
O 4c 0.536 0.252 0.711
O 4c 0.572 0.250 0.935
Fe has 6 O at 1.93–2.17 Å; Cu has 2 O at 1.82–1.83 Å; Ni has 6 O at 1.99–2.16 Å.
By those neighbours, the Fe polyhedra share edges with one another and form chains and sheets; no two Cu share an anion; the Ni polyhedra share corners and edges with one another and form sheets. All the bonds between cations and anions together form a three-dimensional network.

F1-1, one ordering of polymorph F1, as relaxed in r²SCAN+rVV10 with no U, in fractional coordinates:
P21/m; a 5.162, b 3.002, c 16.336, α 90.0, β 96.0, γ 90.0
Fe 2e 0.032 0.250 0.346
Fe 2e 0.250 0.250 0.999
Cu 2e 0.146 0.750 0.176
Cu 2e 0.360 0.750 0.823
Ni 2e 0.252 0.750 0.501
Ni 2e 0.535 0.750 0.350
O 2e 0.387 0.250 0.428
O 2e 0.178 0.750 0.289
O 2e 0.317 0.750 0.711
O 2e 0.102 0.250 0.573
O 2e 0.106 0.750 0.064
O 2e 0.396 0.750 0.935
Fe has 6 O at 1.93–2.16 Å; Cu has 2 O at 1.82–1.83 Å; Ni has 6 O at 1.99–2.16 Å.
By those neighbours, the Fe polyhedra share edges with one another and form chains and sheets; no two Cu share an anion; the Ni polyhedra share corners and edges with one another and form sheets. All the bonds between cations and anions together form a three-dimensional network.

F1-5, an ordering of polymorph F1, as relaxed in r²SCAN+rVV10 with no U, in fractional coordinates:
P-1; a 3.002, b 5.157, c 16.337, α 87.0, β 84.7, γ 90.0
Fe 2i 0.577 0.359 0.846
Fe 2i 0.250 0.250 0.501
Cu 2i 0.661 0.051 0.677
Cu 2i 0.162 0.558 0.676
Ni 2i 0.925 0.139 0.150
Ni 1d 0.500 0.000 0.000
Ni 1c 0.000 0.500 0.000
O 2i 0.036 0.182 0.927
O 2i 0.605 0.039 0.789
O 2i 0.464 0.325 0.072
O 2i 0.717 0.072 0.565
O 2i 0.105 0.534 0.789
O 2i 0.218 0.574 0.564
Fe has 6 O at 1.93–2.17 Å; Cu has 2 O at 1.82–1.83 Å; Ni has 6 O at 2.00–2.15 Å.
By those neighbours, the Fe polyhedra share edges with one another and form chains and sheets; no two Cu share an anion; the Ni polyhedra share corners and edges with one another and form sheets. All the bonds between cations and anions together form a three-dimensional network.

A calculation below may use another cell or other axes, or relax the structure again.

## Infrared spectrum and reflectivity: polymorph F1 of FeCuNiO3

Polymorph F1 of FeCuNiO3 has several orderings, and each that is calculated stands for those nearest to it. At 300 K, ordering F1-4 (P1) stands for 65%, ordering F1-1 (P2_1/m) stands for 25% and ordering F1-5 (C2/m) stands for 10% of the polymorph.

### Ordering F1-4 (P1)

#### The lines

A vibration absorbs infrared light if it moves charge. Its dipole p is the sum over the atoms of the Born charge times the mass-weighted eigenvector over the root of the mass. The modes are from r²SCAN+rVV10 with a Hubbard U of 9.79 eV on Cu, 3.96 eV on Fe and 4.46 eV on Ni and the Born charges from HSE06, both in our DFT code. A line's strength, averaged over directions, is 974.88 |p|² in km/mol of cells, with p in e/√amu. For the strongest, at 361 cm⁻¹ (A), that is 974.88 × 3.80620 = 3710.6 km/mol, or 463.8 for each of the cell's 8 formula units.

The log of the vibrations tells of the spins and the U.

| cm⁻¹ | µm | Symmetry | Strength (km/mol per formula unit) | Share of all (%) | Share along x, y, z (%) | Kinetic energy and motion |
| --- | --- | --- | --- | --- | --- | --- |
| 26.1 | 383.7 | A | 0.0115 | 0.0 | 45 55 0 | Fe 44%, O 30%, Ni 20% |
| 26.3 | 380.2 | A | 0.0178 | 0.0 | 29 71 0 | Fe 44%, O 30%, Ni 20% |
| 56.2 | 177.9 | A | 0.0061 | 0.0 | 41 1 57 | Cu 95% |
| 57.0 | 175.6 | A | 0.0605 | 0.0 | 1 98 1 | Cu 95% |
| 57.1 | 175.1 | A | 0.0202 | 0.0 | 45 3 52 | Cu 96% |
| 62.6 | 159.7 | A | 0.0078 | 0.0 | 2 7 90 | Cu 92% |
| 62.8 | 159.3 | A | 0.0132 | 0.0 | 0 96 4 | Cu 92% |
| 63.7 | 156.9 | A | 0.0279 | 0.0 | 3 97 0 | Cu 85% |
| 64.4 | 155.3 | A | 0.0936 | 0.0 | 4 95 1 | Cu 84% |
| 65.3 | 153.1 | A | 0.130 | 0.0 | 66 15 19 | Cu 71% |
| 73.7 | 135.6 | A | 0.0038 | 0.0 | 97 0 3 | Cu 99% |
| 74.5 | 134.3 | A | 0.0027 | 0.0 | 95 5 0 | Cu 99% |
| 76.3 | 131.1 | A | 0.602 | 0.0 | 98 2 0 | Cu 98% |
| 76.7 | 130.4 | A | 0.184 | 0.0 | 30 70 0 | Cu 98% |
| 79.3 | 126.1 | A | 0.0009 | 0.0 | 68 21 11 | Cu 97% |
| 79.8 | 125.4 | A | 0.0008 | 0.0 | 13 83 4 | Cu 97% |
| 93.0 | 107.5 | A | 2.64 | 0.1 | 94 6 0 | Cu 65%, Fe 19% |
| 93.3 | 107.2 | A | 2.82 | 0.1 | 8 92 0 | Cu 65%, Fe 18% |
| 97.1 | 102.9 | A | 0.231 | 0.0 | 1 99 0 | Cu 36%, Fe 30%, Ni 20% |
| 98.6 | 101.4 | A | 0.263 | 0.0 | 98 1 2 | Cu 35%, Fe 27%, Ni 24% |
| 136.2 | 73.4 | A | 31.3 | 0.8 | 99 0 0 | Fe 41%, Ni 40%, O 16% |
| 141.6 | 70.6 | A | 19.5 | 0.5 | 3 96 0 | Ni 52%, Fe 30%, O 16% |
| 146.2 | 68.4 | A | 0.571 | 0.0 | 47 53 0 | Fe 62%, Cu 15% |
| 147.2 | 67.9 | A | 0.258 | 0.0 | 4 96 0 | Fe 60%, Cu 17% |
| 148.5 | 67.3 | A | 0.0175 | 0.0 | 19 46 35 | Fe 60%, Cu 25% |
| 149.1 | 67.1 | A | 0.0916 | 0.0 | 23 76 1 | Fe 61%, Cu 22% |
| 152.5 | 65.6 | A | 0.126 | 0.0 | 48 51 0 | Fe 63%, Ni 19% |
| 159.0 | 62.9 | A | 0.0169 | 0.0 | 0 85 15 | Ni 42%, Cu 33% |
| 159.9 | 62.5 | A | 0.155 | 0.0 | 3 2 95 | Ni 39%, Fe 33%, O 15% |
| 161.7 | 61.8 | A | 0.443 | 0.0 | 1 99 0 | Ni 56%, Fe 27%, O 16% |
| 163.1 | 61.3 | A | 0.437 | 0.0 | 25 1 74 | Fe 65% |
| 165.1 | 60.6 | A | 0.206 | 0.0 | 65 33 2 | Fe 61%, Cu 20% |
| 166.1 | 60.2 | A | 2.02 | 0.1 | 100 0 0 | Ni 61%, Fe 21%, O 15% |
| 172.0 | 58.1 | A | 0.842 | 0.0 | 5 0 95 | Ni 46%, Fe 27%, Cu 17% |
| 173.8 | 57.5 | A | 0.0465 | 0.0 | 38 5 57 | Ni 35%, Cu 28%, Fe 25% |
| 177.9 | 56.2 | A | 0.0637 | 0.0 | 14 2 83 | Ni 65%, Fe 17%, O 16% |
| 179.1 | 55.8 | A | 0.641 | 0.0 | 0 0 100 | Ni 54%, Fe 28% |
| 182.7 | 54.7 | A | 0.693 | 0.0 | 2 2 96 | Ni 53%, Fe 28% |
| 183.8 | 54.4 | A | 0.0944 | 0.0 | 14 73 13 | Ni 47%, Fe 25%, Cu 18% |
| 185.6 | 53.9 | A | 0.110 | 0.0 | 2 98 0 | Ni 88% |
| 187.5 | 53.3 | A | 0.261 | 0.0 | 96 0 4 | Ni 90% |
| 189.4 | 52.8 | A | 0.0690 | 0.0 | 43 13 44 | Ni 85% |
| 189.9 | 52.7 | A | 0.636 | 0.0 | 19 14 66 | Fe 52%, Ni 24% |
| 190.1 | 52.6 | A | 0.568 | 0.0 | 17 10 72 | Fe 53%, Ni 25% |
| 190.5 | 52.5 | A | 0.0456 | 0.0 | 23 4 73 | Fe 83% |
| 191.0 | 52.4 | A | 0.0003 | 0.0 | 50 13 37 | Fe 83% |
| 193.0 | 51.8 | A | 0.619 | 0.0 | 4 65 31 | Ni 44%, Cu 30%, Fe 16% |
| 199.6 | 50.1 | A | 1.48 | 0.0 | 21 23 57 | Cu 33%, Ni 31%, Fe 25% |
| 201.3 | 49.7 | A | 1.38 | 0.0 | 13 52 35 | Cu 36%, Ni 31%, Fe 23% |
| 204.2 | 49.0 | A | 0.748 | 0.0 | 33 35 32 | Ni 36%, Cu 32%, Fe 21% |
| 206.9 | 48.3 | A | 1.12 | 0.0 | 12 77 12 | Cu 36%, Ni 33%, Fe 21% |
| 217.1 | 46.1 | A | 0.686 | 0.0 | 42 4 54 | Ni 55%, Cu 28% |
| 219.9 | 45.5 | A | 0.942 | 0.0 | 1 98 1 | Ni 65%, Cu 24% |
| 222.8 | 44.9 | A | 0.268 | 0.0 | 48 1 51 | Ni 68%, Cu 20% |
| 268.2 | 37.3 | A | 8.11 | 0.2 | 48 46 6 | Ni 83% |
| 270.2 | 37.0 | A | 13.7 | 0.4 | 8 90 1 | Ni 83% |
| 272.1 | 36.7 | A | 0.279 | 0.0 | 38 62 1 | Ni 85% |
| 285.4 | 35.0 | A | 1.28 | 0.0 | 84 16 0 | Ni 42%, Fe 36% |
| 292.1 | 34.2 | A | 0.150 | 0.0 | 81 19 0 | Cu 46%, Fe 26%, Ni 16% |
| 296.5 | 33.7 | A | 14.9 | 0.4 | 48 52 0 | O 91%; stretches Fe–O |
| 297.2 | 33.6 | A | 8.18 | 0.2 | 75 25 0 | O 82%; stretches Fe–O |
| 312.2 | 32.0 | A | 6.37 | 0.2 | 10 90 0 | Ni 46%, O 27%, Fe 18% |
| 318.7 | 31.4 | A | 47.0 | 1.2 | 99 0 1 | O 47%, Ni 32%, Fe 16% |
| 319.4 | 31.3 | A | 27.9 | 0.7 | 100 0 0 | O 86% |
| 326.5 | 30.6 | A | 7.90 | 0.2 | 17 81 1 | O 32%, Fe 32%, Ni 29% |
| 331.4 | 30.2 | A | 96.4 | 2.5 | 86 14 0 | O 60%, Ni 27% |
| 331.8 | 30.1 | A | 76.5 | 2.0 | 10 90 1 | O 69%, Ni 21% |
| 338.2 | 29.6 | A | 22.5 | 0.6 | 17 9 74 | Ni 42%, Fe 31%, Cu 20% |
| 339.5 | 29.5 | A | 26.6 | 0.7 | 10 49 40 | Ni 38%, Fe 33%, Cu 15% |
| 343.1 | 29.1 | A | 161 | 4.2 | 0 99 1 | O 49%, Ni 34% |
| 349.4 | 28.6 | A | 151 | 3.9 | 87 13 0 | O 60%, Ni 24% |
| 352.1 | 28.4 | A | 105 | 2.7 | 30 70 0 | O 47%, Fe 25%, Ni 25% |
| 359.1 | 27.8 | A | 15.6 | 0.4 | 97 3 0 | Fe 40%, O 38%, Ni 20% |
| 361.0 | 27.7 | A | 464 | 12.1 | 53 47 0 | O 67%, Fe 33%; stretches Fe–O |
| 362.2 | 27.6 | A | 438 | 11.5 | 47 53 0 | O 68%, Fe 32%; stretches Fe–O |
| 363.8 | 27.5 | A | 11.2 | 0.3 | 17 83 0 | O 98%; stretches Fe–O |
| 364.0 | 27.5 | A | 27.6 | 0.7 | 56 44 0 | O 97%; stretches Fe–O |
| 364.4 | 27.4 | A | 12.7 | 0.3 | 98 2 0 | O 98%; stretches Fe–O |
| 365.4 | 27.4 | A | 7.86 | 0.2 | 33 66 0 | O 93% |
| 374.0 | 26.7 | A | 1.38 | 0.0 | 49 25 26 | O 87% |
| 375.0 | 26.7 | A | 7.00 | 0.2 | 26 74 0 | O 91% |
| 375.8 | 26.6 | A | 3.04 | 0.1 | 32 65 3 | O 96%; stretches Fe–O |
| 376.3 | 26.6 | A | 0.395 | 0.0 | 4 83 13 | O 96%; stretches Fe–O |
| 378.7 | 26.4 | A | 9.89 | 0.3 | 42 57 1 | O 76%, Fe 17% |
| 380.7 | 26.3 | A | 23.1 | 0.6 | 94 6 0 | O 84% |
| 385.7 | 25.9 | A | 0.220 | 0.0 | 40 3 57 | Fe 75%, O 16% |
| 386.4 | 25.9 | A | 4.22 | 0.1 | 2 98 0 | Fe 68%, O 23% |
| 388.2 | 25.8 | A | 1.82 | 0.0 | 84 14 3 | Fe 77% |
| 389.7 | 25.7 | A | 0.593 | 0.0 | 57 42 1 | O 79% |
| 406.9 | 24.6 | A | 5.34 | 0.1 | 36 15 50 | O 92%; stretches Fe–O |
| 413.9 | 24.2 | A | 6.09 | 0.2 | 44 54 2 | O 91% |
| 416.0 | 24.0 | A | 1.18 | 0.0 | 73 27 0 | O 86%; stretches Fe–O |
| 416.6 | 24.0 | A | 2.46 | 0.1 | 98 2 0 | O 86%; stretches Fe–O |
| 417.6 | 23.9 | A | 1.26 | 0.0 | 24 63 13 | O 86%; stretches Fe–O |
| 418.8 | 23.9 | A | 1.95 | 0.1 | 23 71 6 | O 90%; stretches Fe–O |
| 427.8 | 23.4 | A | 164 | 4.3 | 98 1 1 | O 81%, Ni 15% |
| 428.4 | 23.3 | A | 168 | 4.4 | 74 26 0 | O 80%, Ni 16% |
| 440.2 | 22.7 | A | 47.3 | 1.2 | 4 96 0 | O 83% |
| 442.4 | 22.6 | A | 73.6 | 1.9 | 3 88 10 | O 84% |
| 444.7 | 22.5 | A | 71.0 | 1.9 | 9 80 11 | O 89% |
| 449.0 | 22.3 | A | 40.2 | 1.1 | 2 79 19 | O 85% |
| 454.0 | 22.0 | A | 33.9 | 0.9 | 96 2 2 | O 92% |
| 455.7 | 21.9 | A | 131 | 3.4 | 14 86 0 | O 87% |
| 458.2 | 21.8 | A | 14.6 | 0.4 | 1 41 58 | O 89% |
| 458.7 | 21.8 | A | 2.15 | 0.1 | 13 8 79 | O 87%; stretches Fe–O |
| 458.9 | 21.8 | A | 1.32 | 0.0 | 21 62 17 | O 86%; stretches Fe–O |
| 459.6 | 21.8 | A | 2.77 | 0.1 | 2 1 97 | O 89%; stretches Fe–O |
| 462.2 | 21.6 | A | 43.7 | 1.1 | 75 25 0 | O 86%; stretches Fe–O |
| 477.7 | 20.9 | A | 9.55 | 0.2 | 33 14 52 | O 89%; stretches Fe–O |
| 479.8 | 20.8 | A | 91.9 | 2.4 | 60 35 5 | O 85%; stretches Fe–O |
| 480.8 | 20.8 | A | 20.5 | 0.5 | 1 4 96 | O 87%; stretches Fe–O |
| 487.7 | 20.5 | A | 40.1 | 1.0 | 0 0 99 | O 95% |
| 490.2 | 20.4 | A | 409 | 10.7 | 0 0 100 | O 86%; stretches Fe–O |
| 493.6 | 20.3 | A | 194 | 5.1 | 1 0 99 | O 91% |
| 496.2 | 20.2 | A | 88.4 | 2.3 | 0 0 99 | O 94% |
| 504.8 | 19.8 | A | 3.95 | 0.1 | 20 77 3 | O 94%; stretches Fe–O |
| 505.2 | 19.8 | A | 0.694 | 0.0 | 65 4 32 | O 95%; stretches Fe–O |
| 505.8 | 19.8 | A | 3.22 | 0.1 | 9 74 17 | O 96%; stretches Fe–O |
| 532.3 | 18.8 | A | 0.972 | 0.0 | 36 0 63 | O 97% |
| 541.5 | 18.5 | A | 0.713 | 0.0 | 1 95 4 | O 97% |
| 555.3 | 18.0 | A | 18.0 | 0.5 | 10 80 9 | O 94%; stretches Fe–O |
| 561.8 | 17.8 | A | 11.8 | 0.3 | 51 21 28 | O 95% |
| 562.5 | 17.8 | A | 0.522 | 0.0 | 47 43 10 | O 95%; stretches Fe–O |
| 566.5 | 17.7 | A | 6.22 | 0.2 | 2 97 0 | O 94% |
| 570.2 | 17.5 | A | 0.0774 | 0.0 | 45 49 6 | O 94%; stretches Fe–O |
| 586.5 | 17.1 | A | 0.901 | 0.0 | 88 12 0 | O 95%; stretches Cu–O and Fe–O |
| 587.2 | 17.0 | A | 6.70 | 0.2 | 14 86 0 | O 96%; stretches Cu–O and Fe–O |
| 589.2 | 17.0 | A | 7.60 | 0.2 | 7 93 0 | O 95%; stretches Cu–O and Fe–O |
| 590.5 | 16.9 | A | 3.42 | 0.1 | 56 43 1 | O 94%; stretches Cu–O and Fe–O |
| 601.1 | 16.6 | A | 0.395 | 0.0 | 0 99 1 | O 97%; stretches Fe–O |
| 604.0 | 16.6 | A | 0.148 | 0.0 | 69 21 10 | O 96%; stretches Fe–O |
| 629.9 | 15.9 | A | 1.53 | 0.0 | 6 93 1 | O 87%; stretches Cu–O |
| 630.4 | 15.9 | A | 1.10 | 0.0 | 43 47 9 | O 87%; stretches Cu–O |
| 632.3 | 15.8 | A | 0.277 | 0.0 | 14 77 9 | O 87%; stretches Cu–O |
| 638.2 | 15.7 | A | 0.389 | 0.0 | 17 8 75 | O 86%; stretches Cu–O |
| 639.0 | 15.6 | A | 0.603 | 0.0 | 6 72 22 | O 86%; stretches Cu–O |
| 640.5 | 15.6 | A | 0.246 | 0.0 | 15 0 85 | O 86%; stretches Cu–O and Fe–O |
| 669.2 | 14.9 | A | 208 | 5.4 | 0 0 100 | O 83%; stretches Cu–O and Fe–O |
| 672.8 | 14.9 | A | 2.38 | 0.1 | 19 0 81 | O 88%; stretches Fe–O and Cu–O |
| 678.9 | 14.7 | A | 1.72 | 0.0 | 0 79 21 | O 94%; stretches Cu–O and Fe–O |
| 727.8 | 13.7 | A | 0.246 | 0.0 | 0 98 2 | O 88%; stretches Cu–O |

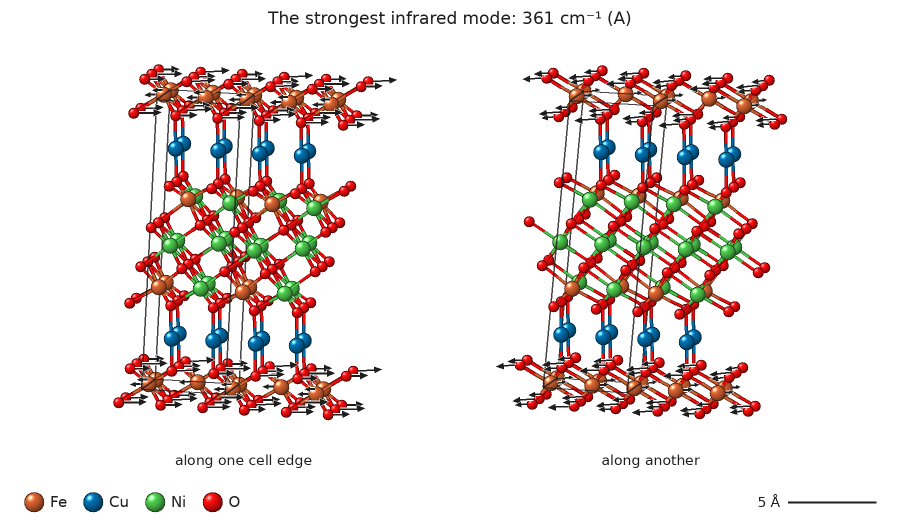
The strongest infrared mode of ordering F1-4 (P1), at 361 cm⁻¹ (A). Its kinetic energy and motion: O 67%, Fe 33%; stretches Fe–O. The arrows give the atoms' displacements, much enlarged and seen along two edges of the cell. Those under 15% of the largest are left out.

#### The spectrum

A line's oscillator tensor is S(αβ) = 4π(e²/4πε₀) p(α) p(β)/V, with e²/4πε₀ = 14.400 eV Å and V = 515.10 Å³, times 521.47² to put it in cm⁻². With ε∞, from the permittivity's run, in the last row:

| cm⁻¹ | S xx | yy | zz | yz | xz | xy |
| --- | --- | --- | --- | --- | --- | --- |
| 26.1 | 4 | 5 | 0 | 0 | 0 | 4 |
| 26.3 | 4 | 10 | 0 | 0 | 0 | -6 |
| 56.2 | 2 | 0 | 3 | 0 | 2 | 0 |
| 57.0 | 1 | 46 | 0 | 5 | 0 | 5 |
| 57.1 | 7 | 0 | 8 | 2 | 8 | 2 |
| 62.6 | 0 | 0 | 5 | -2 | -1 | 0 |
| 62.8 | 0 | 10 | 0 | 2 | 0 | 0 |
| 63.7 | 1 | 21 | 0 | 0 | 0 | -4 |
| 64.4 | 3 | 70 | 1 | -8 | 2 | -14 |
| 65.3 | 67 | 16 | 19 | 17 | 36 | 32 |
| 73.7 | 3 | 0 | 0 | 0 | 0 | 0 |
| 74.5 | 2 | 0 | 0 | 0 | 0 | 0 |
| 76.3 | 463 | 8 | 1 | -3 | -20 | 62 |
| 76.7 | 43 | 101 | 1 | 8 | -5 | -66 |
| 79.3 | 0 | 0 | 0 | 0 | 0 | 0 |
| 79.8 | 0 | 1 | 0 | 0 | 0 | 0 |
| 93.0 | 1943 | 128 | 1 | -13 | -52 | 498 |
| 93.3 | 181 | 2029 | 1 | 40 | -12 | -607 |
| 97.1 | 1 | 179 | 0 | 7 | 1 | 14 |
| 98.6 | 201 | 2 | 3 | 2 | 25 | 19 |
| 136.2 | 24331 | 71 | 109 | 88 | -1630 | -1319 |
| 141.6 | 464 | 14713 | 72 | 1032 | 183 | 2612 |
| 146.2 | 209 | 238 | 1 | 14 | 13 | 223 |
| 147.2 | 8 | 194 | 0 | 2 | 0 | 39 |
| 148.5 | 3 | 6 | 5 | -5 | -4 | 4 |
| 149.1 | 16 | 55 | 1 | 7 | 4 | 30 |
| 152.5 | 48 | 51 | 0 | 3 | -3 | -49 |
| 159.0 | 0 | 11 | 2 | 5 | 0 | 0 |
| 159.9 | 4 | 2 | 116 | 17 | 20 | 3 |
| 161.7 | 2 | 343 | 1 | -21 | -2 | 29 |
| 163.1 | 85 | 3 | 255 | -28 | 147 | -16 |
| 165.1 | 105 | 53 | 3 | -13 | 18 | -75 |
| 166.1 | 1575 | 2 | 4 | -3 | 78 | -63 |
| 172.0 | 32 | 0 | 628 | 2 | 141 | 0 |
| 173.8 | 14 | 2 | 21 | -6 | -17 | 5 |
| 177.9 | 7 | 1 | 42 | 7 | -17 | -3 |
| 179.1 | 1 | 0 | 501 | -10 | -20 | 0 |
| 182.7 | 12 | 9 | 523 | 68 | -78 | -10 |
| 183.8 | 11 | 54 | 9 | -22 | 10 | -24 |
| 185.6 | 2 | 84 | 0 | 1 | 0 | 12 |
| 187.5 | 197 | 0 | 8 | -2 | 39 | -9 |
| 189.4 | 23 | 7 | 24 | -13 | -24 | 13 |
| 189.9 | 96 | 71 | 332 | 153 | -179 | -83 |
| 190.1 | 77 | 46 | 322 | 122 | -158 | -60 |
| 190.5 | 8 | 1 | 26 | 6 | -15 | -3 |
| 191.0 | 0 | 0 | 0 | 0 | 0 | 0 |
| 193.0 | 19 | 317 | 149 | -217 | -54 | 79 |
| 199.6 | 238 | 264 | 656 | 416 | -395 | -251 |
| 201.3 | 140 | 565 | 379 | -463 | -231 | 282 |
| 204.2 | 193 | 204 | 189 | 196 | -191 | -199 |
| 206.9 | 101 | 674 | 103 | -263 | -102 | 261 |
| 217.1 | 228 | 19 | 291 | -74 | -257 | 66 |
| 219.9 | 7 | 725 | 6 | 67 | 7 | 73 |
| 222.8 | 100 | 2 | 108 | -13 | -104 | 12 |
| 268.2 | 3061 | 2937 | 359 | 1027 | -1048 | -2999 |
| 270.2 | 899 | 9746 | 126 | -1107 | -336 | 2960 |
| 272.1 | 82 | 134 | 2 | 14 | 11 | 105 |
| 285.4 | 837 | 163 | 0 | -7 | 15 | -369 |
| 292.1 | 95 | 22 | 0 | -3 | -6 | 46 |
| 296.5 | 5641 | 6011 | 9 | 234 | 227 | 5823 |
| 297.2 | 4812 | 1596 | 4 | -84 | 146 | -2771 |
| 312.2 | 497 | 4486 | 7 | 177 | 59 | 1493 |
| 318.7 | 36402 | 4 | 403 | -42 | -3828 | 398 |
| 319.4 | 21831 | 25 | 45 | -33 | -988 | 736 |
| 326.5 | 1073 | 5036 | 82 | 641 | 296 | 2324 |
| 331.4 | 64949 | 10277 | 375 | 1962 | -4933 | -25835 |
| 331.8 | 5820 | 53809 | 353 | 4361 | 1434 | 17696 |
| 338.2 | 2962 | 1585 | 13129 | 4562 | 6236 | 2167 |
| 339.5 | 2132 | 10270 | 8428 | 9304 | -4239 | -4680 |
| 343.1 | 137 | 125384 | 957 | -10955 | -362 | 4138 |
| 349.4 | 103039 | 14979 | 241 | -1900 | 4982 | -39286 |
| 352.1 | 24529 | 57610 | 15 | 938 | 612 | 37591 |
| 359.1 | 11863 | 309 | 32 | -99 | 615 | -1915 |
| 361.0 | 191932 | 171657 | 6 | -1007 | 1065 | -181512 |
| 362.2 | 161351 | 181922 | 0 | -195 | -184 | 171328 |
| 363.8 | 1527 | 7281 | 9 | -261 | 120 | -3335 |
| 364.0 | 12064 | 9554 | 0 | 26 | 29 | 10736 |
| 364.4 | 9754 | 171 | 1 | -15 | -111 | 1291 |
| 365.4 | 2056 | 4094 | 10 | -199 | -141 | 2901 |
| 374.0 | 530 | 275 | 278 | 276 | -384 | -381 |
| 375.0 | 1426 | 4062 | 1 | 47 | -28 | -2407 |
| 375.8 | 767 | 1550 | 63 | 312 | -219 | -1090 |
| 376.3 | 12 | 256 | 42 | 103 | -22 | -54 |
| 378.7 | 3284 | 4410 | 55 | -494 | -426 | 3806 |
| 380.7 | 17019 | 1044 | 72 | 275 | 1109 | 4216 |
| 385.7 | 69 | 5 | 98 | 23 | -82 | -19 |
| 386.4 | 81 | 3226 | 0 | 38 | 6 | 512 |
| 388.2 | 1191 | 197 | 38 | -86 | -212 | 484 |
| 389.7 | 266 | 196 | 3 | 24 | 28 | 228 |
| 406.9 | 1488 | 624 | 2076 | 1138 | 1758 | 963 |
| 413.9 | 2125 | 2572 | 80 | 455 | 413 | 2338 |
| 416.0 | 676 | 247 | 0 | 5 | -8 | -409 |
| 416.6 | 1879 | 38 | 8 | 17 | 119 | 268 |
| 417.6 | 238 | 624 | 124 | 278 | -172 | -386 |
| 418.8 | 346 | 1094 | 93 | -318 | -179 | 615 |
| 427.8 | 125997 | 1071 | 1669 | 1337 | -14501 | -11619 |
| 428.4 | 97049 | 34965 | 1 | -182 | -303 | 58253 |
| 440.2 | 1437 | 35607 | 1 | -229 | -46 | 7154 |
| 442.4 | 1548 | 50594 | 5579 | -16801 | -2938 | 8849 |
| 444.7 | 4991 | 44342 | 6302 | 16716 | -5609 | -14877 |
| 449.0 | 540 | 24873 | 6108 | 12325 | 1816 | 3664 |
| 454.0 | 25465 | 448 | 645 | -538 | 4054 | -3378 |
| 455.7 | 14796 | 87886 | 24 | 1462 | -600 | -36060 |
| 458.2 | 144 | 4666 | 6671 | 5579 | 978 | 818 |
| 458.7 | 214 | 133 | 1338 | 422 | 535 | 169 |
| 458.9 | 214 | 641 | 177 | -337 | 194 | -370 |
| 459.6 | 38 | 31 | 2100 | 256 | -282 | -34 |
| 462.2 | 25570 | 8609 | 57 | 703 | 1212 | 14837 |
| 477.7 | 2504 | 1072 | 3910 | -2047 | 3129 | -1638 |
| 479.8 | 42980 | 25179 | 3902 | 9912 | -12950 | -32897 |
| 480.8 | 138 | 575 | 15320 | -2967 | 1452 | -281 |
| 487.7 | 148 | 153 | 31109 | -2184 | -2146 | 151 |
| 490.2 | 300 | 1057 | 319133 | -18365 | 9783 | -563 |
| 493.6 | 765 | 120 | 151041 | -4258 | 10751 | -303 |
| 496.2 | 309 | 265 | 68759 | -4268 | 4610 | -286 |
| 504.8 | 621 | 2391 | 83 | 445 | -227 | -1218 |
| 505.2 | 353 | 19 | 172 | -58 | -246 | 82 |
| 505.8 | 225 | 1872 | 429 | -896 | -311 | 649 |
| 532.3 | 277 | 2 | 483 | -28 | -366 | 21 |
| 541.5 | 3 | 534 | 23 | -110 | -9 | 41 |
| 555.3 | 1442 | 11323 | 1336 | -3889 | -1388 | 4041 |
| 561.8 | 4755 | 1937 | 2591 | 2240 | -3510 | -3035 |
| 562.5 | 191 | 176 | 43 | 87 | -90 | -183 |
| 566.5 | 113 | 4756 | 10 | 222 | -34 | -733 |
| 570.2 | 27 | 30 | 4 | 10 | -10 | -29 |
| 586.5 | 621 | 85 | 0 | -4 | -11 | 230 |
| 587.2 | 710 | 4525 | 16 | -265 | -105 | 1792 |
| 589.2 | 420 | 5531 | 3 | -132 | 36 | -1524 |
| 590.5 | 1500 | 1154 | 23 | 164 | -187 | -1316 |
| 601.1 | 0 | 307 | 2 | -26 | -1 | 8 |
| 604.0 | 80 | 25 | 12 | 17 | -30 | -44 |
| 629.9 | 74 | 1121 | 8 | -93 | -24 | 289 |
| 630.4 | 371 | 407 | 81 | 182 | -174 | -389 |
| 632.3 | 31 | 167 | 19 | 56 | -24 | -72 |
| 638.2 | 52 | 26 | 227 | -76 | -108 | 36 |
| 639.0 | 30 | 339 | 104 | 188 | -55 | -100 |
| 640.5 | 29 | 0 | 164 | -2 | -69 | 1 |
| 669.2 | 96 | 2 | 163007 | -610 | -3966 | 15 |
| 672.8 | 358 | 1 | 1508 | 39 | -734 | -19 |
| 678.9 | 3 | 1064 | 282 | 548 | -31 | -61 |
| 727.8 | 0 | 189 | 3 | -25 | 1 | -9 |
| ε∞ | 6.045 | 6.086 | 5.295 | 0.000 | -0.025 | -0.021 |

Each line is a damped oscillator, which adds S/(ω₀² − ω² − iγω) to ε∞. A harmonic calculation gives no γ, so for drawing and tabulating the curves it is set to 3 cm⁻¹ plus 2% of ω₀, which is a setting and not a result. The peaks' heights rest on that, and their areas don't. With the complex index N = √ε, the reflectivity at normal incidence is |(N − 1)/(N + 1)|² and the absorption coefficient is 4πω Im N, with ω in cm⁻¹. Where a line is strong enough for its longitudinal frequency to lie well above it compared with the damping, the real part of the permittivity along its polarisation is negative over much of the range between the two, so light of that polarisation is strongly reflected there (a reststrahlen band), with a peak reflectivity that depends on the assumed damping. The permittivity has off-diagonal entries, which mix the polarisations, so these curves from its diagonal are approximate.

| cm⁻¹ | ε xx (real, imaginary) | ε yy (real, imaginary) | ε zz (real, imaginary) | Reflectivity along x, y, z (%) | Mean absorption (cm⁻¹) |
| --- | --- | --- | --- | --- | --- |
| 8 | 15.42, 0.01 | 14.72, 0.01 | 8.68, 0.00 | 35.3 34.4 24.3 | 0.0958 |
| 16 | 15.46, 0.02 | 14.75, 0.02 | 8.69, 0.00 | 35.3 34.4 24.3 | 0.420 |
| 24 | 15.55, 0.07 | 14.85, 0.09 | 8.70, 0.01 | 35.4 34.6 24.4 | 2.13 |
| 32 | 15.57, 0.05 | 14.80, 0.05 | 8.71, 0.01 | 35.5 34.5 24.4 | 1.92 |
| 40 | 15.71, 0.06 | 14.93, 0.05 | 8.72, 0.01 | 35.7 34.7 24.4 | 2.74 |
| 48 | 15.90, 0.08 | 15.08, 0.08 | 8.74, 0.01 | 35.9 34.9 24.5 | 4.58 |
| 56 | 16.16, 0.15 | 15.32, 0.27 | 8.77, 0.06 | 36.2 35.2 24.5 | 14.9 |
| 64 | 16.54, 0.36 | 15.34, 0.51 | 8.76, 0.09 | 36.6 35.2 24.5 | 33.4 |
| 72 | 17.07, 0.52 | 15.58, 0.23 | 8.75, 0.03 | 37.3 35.5 24.5 | 29.2 |
| 80 | 16.43, 0.70 | 15.86, 0.36 | 8.79, 0.02 | 36.5 35.8 24.5 | 45.5 |
| 88 | 18.20, 1.14 | 17.19, 0.99 | 8.82, 0.02 | 38.5 37.4 24.6 | 94.9 |
| 96 | 14.75, 2.32 | 13.36, 2.54 | 8.86, 0.03 | 34.8 33.1 24.7 | 262 |
| 104 | 16.40, 0.62 | 14.80, 0.46 | 8.90, 0.03 | 36.5 34.5 24.8 | 61.7 |
| 112 | 17.94, 0.62 | 15.78, 0.35 | 8.95, 0.03 | 38.2 35.7 24.9 | 57.3 |
| 120 | 20.03, 1.10 | 16.76, 0.46 | 9.01, 0.04 | 40.3 36.9 25.0 | 93.8 |
| 128 | 24.76, 3.59 | 18.36, 0.94 | 9.10, 0.06 | 44.6 38.7 25.2 | 257 |
| 136 | 17.10, 31.42 | 22.28, 4.06 | 9.16, 0.21 | 56.3 42.8 25.3 | 2004 |
| 144 | 5.22, 4.34 | 6.60, 11.09 | 9.13, 0.14 | 22.8 38.0 25.3 | 1619 |
| 152 | 10.05, 1.37 | 10.49, 1.69 | 9.32, 0.12 | 27.4 28.3 25.7 | 316 |
| 160 | 12.50, 1.03 | 12.78, 0.93 | 9.52, 0.37 | 31.4 31.8 26.1 | 225 |
| 168 | 12.30, 1.64 | 13.61, 0.52 | 9.56, 0.45 | 31.2 32.9 26.2 | 264 |
| 176 | 13.44, 0.56 | 14.51, 0.39 | 9.39, 0.69 | 32.7 34.1 25.9 | 177 |
| 184 | 14.41, 0.53 | 15.24, 0.50 | 9.03, 0.80 | 34.0 35.1 25.2 | 205 |
| 192 | 14.89, 0.58 | 15.78, 0.73 | 8.94, 0.79 | 34.6 35.8 25.0 | 241 |
| 200 | 15.54, 0.70 | 16.22, 1.08 | 8.96, 0.95 | 35.5 36.3 25.1 | 319 |
| 208 | 15.92, 0.55 | 16.08, 0.97 | 8.72, 0.38 | 35.9 36.2 24.4 | 222 |
| 216 | 16.64, 0.56 | 16.90, 0.69 | 9.02, 0.33 | 36.8 37.1 25.1 | 187 |
| 224 | 17.21, 0.51 | 17.21, 0.65 | 9.06, 0.21 | 37.4 37.4 25.1 | 163 |
| 232 | 18.00, 0.49 | 18.10, 0.53 | 9.25, 0.12 | 38.3 38.4 25.5 | 136 |
| 240 | 18.86, 0.55 | 19.04, 0.59 | 9.43, 0.11 | 39.2 39.3 25.9 | 150 |
| 248 | 19.87, 0.66 | 20.14, 0.75 | 9.59, 0.11 | 40.1 40.4 26.2 | 183 |
| 256 | 21.10, 0.88 | 21.62, 1.12 | 9.77, 0.13 | 41.3 41.8 26.5 | 255 |
| 264 | 22.70, 1.68 | 23.82, 2.79 | 9.98, 0.22 | 42.7 43.7 26.9 | 549 |
| 272 | 22.56, 2.21 | 20.29, 5.33 | 9.95, 0.27 | 42.7 41.5 26.9 | 980 |
| 280 | 24.86, 1.82 | 22.25, 2.10 | 10.18, 0.18 | 44.4 42.4 27.3 | 507 |
| 288 | 27.58, 2.76 | 25.28, 2.31 | 10.43, 0.19 | 46.4 44.8 27.8 | 628 |
| 296 | 29.77, 6.23 | 27.32, 4.81 | 10.72, 0.22 | 48.2 46.5 28.3 | 1315 |
| 304 | 32.02, 5.06 | 29.33, 3.69 | 11.07, 0.28 | 49.3 47.6 28.9 | 1055 |
| 312 | 40.20, 9.94 | 34.05, 5.68 | 11.55, 0.43 | 53.7 50.4 29.8 | 1733 |
| 320 | 33.75, 24.99 | 41.20, 8.06 | 12.12, 0.77 | 55.5 53.8 30.7 | 3707 |
| 328 | 37.88, 24.09 | 50.89, 21.88 | 13.21, 1.54 | 56.2 58.9 32.5 | 4925 |
| 336 | 28.22, 22.91 | 44.63, 32.35 | 13.50, 5.44 | 53.3 59.8 35.0 | 7083 |
| 344 | 46.80, 28.67 | 31.68, 55.04 | 7.72, 3.56 | 59.3 64.8 25.0 | 9544 |
| 352 | 36.66, 56.02 | 30.53, 52.53 | 9.03, 1.16 | 65.0 64.1 25.3 | 11754 |
| 360 | 21.07, 103.65 | 17.88, 100.01 | 10.10, 0.66 | 74.0 73.8 27.2 | 19727 |
| 368 | -49.83, 46.79 | -51.76, 45.81 | 10.87, 0.56 | 83.9 84.5 28.6 | 23963 |
| 376 | -27.82, 18.12 | -31.14, 16.76 | 11.46, 0.60 | 82.5 85.2 29.6 | 17920 |
| 384 | -19.06, 11.15 | -19.62, 8.79 | 12.06, 0.58 | 80.8 84.1 30.6 | 14722 |
| 392 | -10.32, 6.25 | -11.92, 5.29 | 12.75, 0.62 | 75.0 80.7 31.7 | 11435 |
| 400 | -2.85, 5.14 | -5.69, 3.94 | 13.57, 0.81 | 47.3 67.0 32.9 | 7892 |
| 408 | 4.01, 6.39 | -0.56, 4.03 | 14.13, 1.21 | 28.0 31.3 33.7 | 5145 |
| 416 | 11.85, 11.36 | 4.02, 5.36 | 15.04, 1.15 | 39.7 24.9 34.9 | 4908 |
| 424 | 17.53, 32.29 | 9.11, 9.34 | 16.38, 1.52 | 56.7 35.7 36.6 | 8327 |
| 432 | -21.88, 32.93 | 8.83, 14.12 | 17.83, 2.10 | 74.4 42.4 38.3 | 14055 |
| 440 | -16.13, 12.07 | 9.90, 26.45 | 19.83, 3.80 | 76.4 54.0 40.6 | 14215 |
| 448 | -8.93, 9.58 | -5.96, 26.42 | 19.96, 5.23 | 66.0 62.4 41.2 | 14945 |
| 456 | -9.05, 12.36 | -13.42, 24.78 | 22.20, 5.76 | 64.3 68.6 43.2 | 16536 |
| 464 | -10.84, 9.14 | -17.08, 11.12 | 25.69, 6.65 | 70.9 78.6 45.9 | 16552 |
| 472 | -7.50, 6.36 | -11.27, 6.12 | 33.65, 10.99 | 66.7 77.4 51.2 | 14531 |
| 480 | -8.75, 9.35 | -9.83, 6.89 | 43.72, 26.26 | 65.8 72.4 58.1 | 17078 |
| 488 | -10.09, 4.15 | -9.30, 3.48 | 36.17, 69.87 | 80.6 81.4 68.0 | 22385 |
| 496 | -7.72, 2.13 | -6.98, 2.09 | -30.70, 62.04 | 84.4 82.7 77.8 | 26060 |
| 504 | -5.99, 1.43 | -5.40, 1.85 | -31.90, 21.03 | 85.0 79.1 83.4 | 22677 |
| 512 | -4.74, 0.98 | -4.46, 1.23 | -20.74, 8.78 | 85.8 81.4 85.1 | 19245 |
| 520 | -3.66, 0.74 | -3.27, 0.87 | -13.90, 4.73 | 85.0 80.4 85.2 | 16399 |
| 528 | -2.78, 0.63 | -2.25, 0.75 | -9.63, 3.00 | 82.3 74.6 84.1 | 14019 |
| 536 | -2.06, 0.56 | -1.34, 0.77 | -6.80, 2.10 | 77.9 59.7 82.1 | 11867 |
| 544 | -1.38, 0.55 | -0.51, 1.00 | -4.70, 1.59 | 68.8 31.3 78.4 | 9783 |
| 552 | -0.78, 0.72 | 0.06, 1.82 | -3.10, 1.40 | 46.4 18.5 69.9 | 8550 |
| 560 | -0.61, 1.04 | -0.63, 1.97 | -2.08, 1.35 | 33.7 28.8 59.1 | 8499 |
| 568 | -0.63, 0.72 | -0.67, 1.48 | -1.30, 1.00 | 41.8 31.1 52.4 | 7563 |
| 576 | -0.16, 0.48 | -0.12, 1.01 | -0.39, 0.75 | 28.7 20.1 31.8 | 5111 |
| 584 | 0.24, 0.55 | 0.41, 1.37 | 0.40, 0.64 | 10.4 11.8 7.1 | 3816 |
| 592 | 0.31, 0.55 | -0.19, 1.37 | 1.11, 0.59 | 8.7 21.3 1.8 | 3862 |
| 600 | 0.56, 0.33 | 0.06, 0.68 | 1.76, 0.56 | 3.0 15.9 2.9 | 2451 |
| 608 | 0.87, 0.24 | 0.52, 0.42 | 2.38, 0.57 | 0.5 3.9 5.2 | 1481 |
| 616 | 1.14, 0.20 | 0.92, 0.32 | 3.02, 0.62 | 0.3 0.7 7.8 | 1128 |
| 624 | 1.38, 0.19 | 1.24, 0.34 | 3.71, 0.73 | 0.8 0.8 10.5 | 1097 |
| 632 | 1.57, 0.20 | 1.39, 0.37 | 4.50, 0.94 | 1.4 1.3 13.5 | 1204 |
| 640 | 1.74, 0.16 | 1.55, 0.27 | 5.46, 1.33 | 2.0 1.5 16.9 | 1210 |
| 648 | 1.92, 0.14 | 1.77, 0.19 | 6.80, 2.14 | 2.7 2.1 21.3 | 1429 |
| 656 | 2.10, 0.12 | 1.99, 0.16 | 8.68, 4.33 | 3.4 2.9 27.7 | 2238 |
| 664 | 2.26, 0.13 | 2.18, 0.15 | 8.93, 10.84 | 4.1 3.7 37.9 | 4707 |
| 672 | 2.38, 0.14 | 2.35, 0.17 | -2.25, 13.56 | 4.6 4.5 50.9 | 8245 |
| 680 | 2.49, 0.11 | 2.44, 0.20 | -4.77, 5.63 | 5.1 4.9 57.2 | 7302 |
| 688 | 2.62, 0.09 | 2.55, 0.14 | -2.92, 2.51 | 5.6 5.3 56.1 | 5511 |
| 696 | 2.75, 0.08 | 2.69, 0.11 | -1.49, 1.38 | 6.1 5.9 48.8 | 4038 |
| 704 | 2.86, 0.08 | 2.82, 0.09 | -0.52, 0.88 | 6.6 6.4 33.8 | 2741 |
| 712 | 2.96, 0.07 | 2.94, 0.09 | 0.16, 0.61 | 7.0 6.9 12.8 | 1587 |
| 720 | 3.06, 0.07 | 3.05, 0.08 | 0.68, 0.46 | 7.5 7.4 2.5 | 930 |
| 728 | 3.16, 0.06 | 3.14, 0.08 | 1.08, 0.36 | 7.8 7.8 0.7 | 646 |
| 736 | 3.25, 0.06 | 3.23, 0.07 | 1.40, 0.29 | 8.2 8.1 1.1 | 489 |
| 744 | 3.33, 0.06 | 3.32, 0.06 | 1.67, 0.24 | 8.5 8.5 1.8 | 392 |
| 752 | 3.41, 0.05 | 3.41, 0.06 | 1.90, 0.20 | 8.9 8.8 2.7 | 329 |
| 760 | 3.49, 0.05 | 3.49, 0.06 | 2.10, 0.18 | 9.2 9.2 3.4 | 284 |
| 768 | 3.56, 0.05 | 3.56, 0.05 | 2.27, 0.15 | 9.4 9.5 4.2 | 250 |
| 776 | 3.63, 0.05 | 3.64, 0.05 | 2.43, 0.14 | 9.7 9.7 4.8 | 224 |
| 784 | 3.70, 0.04 | 3.71, 0.05 | 2.57, 0.12 | 10.0 10.0 5.4 | 202 |
| 792 | 3.76, 0.04 | 3.77, 0.04 | 2.69, 0.11 | 10.2 10.3 5.9 | 185 |
| 800 | 3.82, 0.04 | 3.83, 0.04 | 2.80, 0.10 | 10.4 10.5 6.4 | 170 |
| 808 | 3.88, 0.04 | 3.89, 0.04 | 2.91, 0.09 | 10.7 10.7 6.8 | 158 |
| 816 | 3.93, 0.04 | 3.95, 0.04 | 3.00, 0.08 | 10.9 10.9 7.2 | 147 |
| 824 | 3.98, 0.03 | 4.01, 0.04 | 3.09, 0.08 | 11.1 11.1 7.6 | 138 |
| 832 | 4.04, 0.03 | 4.06, 0.04 | 3.17, 0.07 | 11.2 11.3 7.9 | 129 |
| 840 | 4.08, 0.03 | 4.11, 0.03 | 3.25, 0.07 | 11.4 11.5 8.2 | 122 |

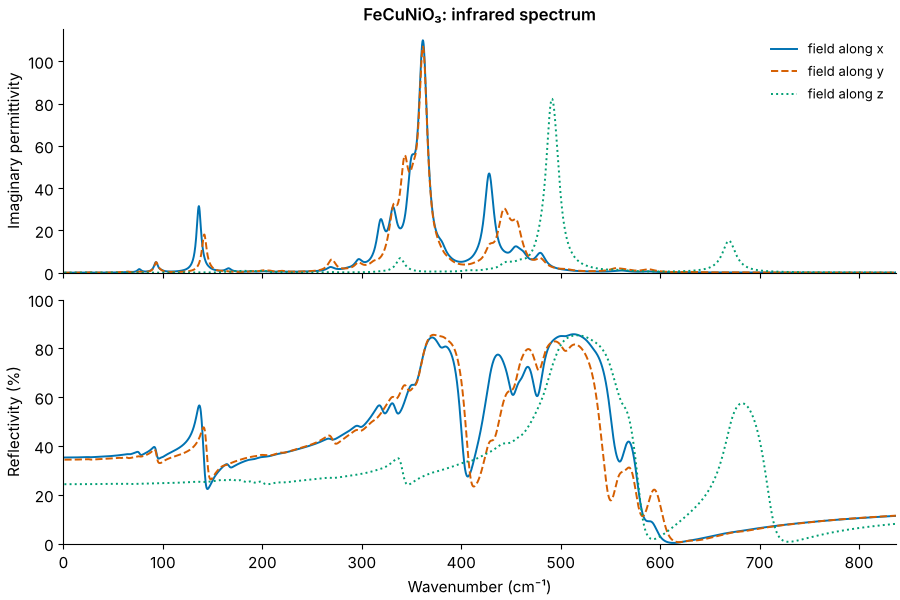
The imaginary permittivity (top) and the reflectivity at normal incidence (bottom) of ordering F1-4 (P1), for light polarised along each Cartesian axis. Each line has an assumed width of 3 cm⁻¹ plus 2% of its frequency.

Without damping, the widest bands of negative permittivity are 505–532 cm⁻¹ along x; 506–541 cm⁻¹ along y; 496–555 cm⁻¹ along z.

#### Error bars

The whole strength is 3824 ± 2 km/mol per formula unit. Worked out again, it changes by 1.7 with the field's response from the other k-mesh.

The error bars are numerical, and rounded up. They leave out the functional's own error, which is usually the larger, and all effects of temperature.

### Ordering F1-1 (P2_1/m)

#### The lines

A vibration absorbs infrared light if it moves charge. Its dipole p is the sum over the atoms of the Born charge times the mass-weighted eigenvector over the root of the mass. The modes are from r²SCAN+rVV10 with a Hubbard U of 9.79 eV on Cu, 3.96 eV on Fe and 4.46 eV on Ni and the Born charges from HSE06, both in our DFT code. A line's strength, averaged over directions, is 974.88 |p|² in km/mol of cells, with p in e/√amu. For the strongest, at 489 cm⁻¹ (Bu), that is 974.88 × 2.89486 = 2822.1 km/mol, or 705.5 for each of the cell's 4 formula units.

The log of the vibrations tells of the spins and the U.

| cm⁻¹ | µm | Symmetry | Strength (km/mol per formula unit) | Share of all (%) | Share along x, y, z (%) | Kinetic energy and motion |
| --- | --- | --- | --- | --- | --- | --- |
| 26.2 | 381.9 | Au (∥ b) | 0.0069 | 0.0 | 0 100 0 | Fe 45%, O 30%, Ni 20% |
| 26.2 | 381.0 | Bu (⊥ b) | 0.0204 | 0.0 | 100 0 0 | Fe 44%, O 30%, Ni 20% |
| 64.5 | 155.0 | Bu (⊥ b) | 0.116 | 0.0 | 71 0 29 | Cu 98% |
| 76.1 | 131.4 | Au (∥ b) | 0.746 | 0.0 | 0 100 0 | Cu 98% |
| 93.0 | 107.5 | Au (∥ b) | 2.57 | 0.1 | 0 100 0 | Cu 65%, Fe 19% |
| 93.4 | 107.1 | Bu (⊥ b) | 3.03 | 0.1 | 100 0 0 | Cu 66%, Fe 18% |
| 136.8 | 73.1 | Au (∥ b) | 39.0 | 1.0 | 0 100 0 | Fe 47%, Ni 36%, O 16% |
| 144.7 | 69.1 | Bu (⊥ b) | 14.9 | 0.4 | 96 0 4 | Ni 65%, Fe 18%, O 16% |
| 161.0 | 62.1 | Bu (⊥ b) | 0.0831 | 0.0 | 93 0 7 | Ni 38%, Fe 30%, O 18% |
| 165.9 | 60.3 | Au (∥ b) | 3.38 | 0.1 | 0 100 0 | Ni 68%, O 15%, Fe 15% |
| 177.6 | 56.3 | Bu (⊥ b) | 1.68 | 0.0 | 4 0 96 | Cu 35%, Ni 30%, Fe 23% |
| 199.1 | 50.2 | Bu (⊥ b) | 8.71 | 0.2 | 63 0 37 | Cu 36%, Ni 28%, Fe 23% |
| 284.3 | 35.2 | Bu (⊥ b) | 4.03 | 0.1 | 100 0 0 | Ni 43%, Fe 38% |
| 305.3 | 32.7 | Au (∥ b) | 179 | 4.7 | 0 100 0 | O 90%; stretches Fe–O |
| 322.9 | 31.0 | Bu (⊥ b) | 23.4 | 0.6 | 88 0 12 | Ni 36%, Fe 34%, O 17% |
| 335.7 | 29.8 | Bu (⊥ b) | 144 | 3.8 | 91 0 9 | O 31%, Fe 25%, Ni 24% |
| 343.2 | 29.1 | Bu (⊥ b) | 218 | 5.7 | 94 0 6 | O 43%, Ni 23%, Fe 20% |
| 361.1 | 27.7 | Au (∥ b) | 253 | 6.6 | 0 100 0 | O 73%, Fe 27%; stretches Fe–O |
| 361.4 | 27.7 | Bu (⊥ b) | 496 | 13.0 | 100 0 0 | O 66%, Fe 33%; stretches Fe–O |
| 363.3 | 27.5 | Au (∥ b) | 416 | 10.9 | 0 100 0 | O 87%; stretches Fe–O |
| 366.0 | 27.3 | Au (∥ b) | 59.2 | 1.5 | 0 100 0 | O 91% |
| 376.6 | 26.6 | Bu (⊥ b) | 24.5 | 0.6 | 95 0 5 | O 88% |
| 428.9 | 23.3 | Au (∥ b) | 364 | 9.5 | 0 100 0 | O 80%, Ni 16% |
| 450.6 | 22.2 | Bu (⊥ b) | 399 | 10.4 | 97 0 3 | O 81% |
| 460.2 | 21.7 | Au (∥ b) | 86.4 | 2.3 | 0 100 0 | O 86%; stretches Fe–O |
| 489.2 | 20.4 | Bu (⊥ b) | 706 | 18.4 | 0 0 100 | O 82%; stretches Fe–O |
| 498.2 | 20.1 | Bu (⊥ b) | 89.6 | 2.3 | 5 0 95 | O 94% |
| 504.7 | 19.8 | Bu (⊥ b) | 18.5 | 0.5 | 80 0 20 | O 96%; stretches Fe–O |
| 565.0 | 17.7 | Bu (⊥ b) | 35.2 | 0.9 | 92 0 8 | O 95% |
| 588.3 | 17.0 | Bu (⊥ b) | 18.3 | 0.5 | 100 0 0 | O 97%; stretches Cu–O and Fe–O |
| 629.3 | 15.9 | Bu (⊥ b) | 5.46 | 0.1 | 91 0 9 | O 86%; stretches Cu–O |
| 669.2 | 14.9 | Bu (⊥ b) | 199 | 5.2 | 0 0 100 | O 82%; stretches Cu–O and Fe–O |
| 673.0 | 14.9 | Bu (⊥ b) | 13.9 | 0.4 | 16 0 84 | O 90%; stretches Cu–O and Fe–O |

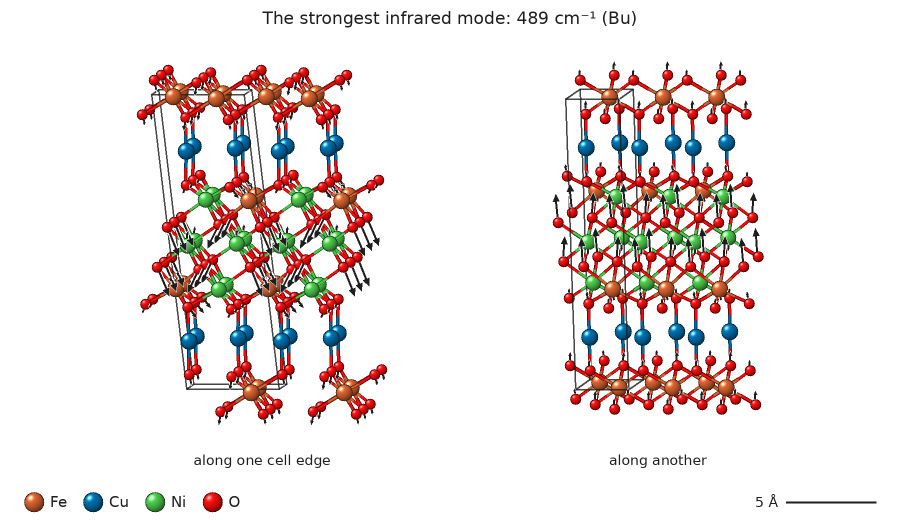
The strongest infrared mode of ordering F1-1 (P2_1/m), at 489 cm⁻¹ (Bu). Its kinetic energy and motion: O 82%; stretches Fe–O. The arrows give the atoms' displacements, much enlarged and seen along two edges of the cell. Those under 15% of the largest are left out.

#### The spectrum

A line's oscillator tensor is S(αβ) = 4π(e²/4πε₀) p(α) p(β)/V, with e²/4πε₀ = 14.400 eV Å and V = 257.58 Å³, times 521.47² to put it in cm⁻². With ε∞, from the permittivity's run, in the last row:

| cm⁻¹ | S xx | yy | zz | yz | xz | xy |
| --- | --- | --- | --- | --- | --- | --- |
| 26.2 | 0 | 5 | 0 | 0 | 0 | 0 |
| 26.2 | 16 | 0 | 0 | 0 | 0 | 0 |
| 64.5 | 64 | 0 | 27 | 0 | -41 | 0 |
| 76.1 | 0 | 585 | 0 | 0 | 0 | 0 |
| 93.0 | 0 | 2016 | 0 | 0 | 0 | 0 |
| 93.4 | 2366 | 0 | 7 | 0 | 130 | 0 |
| 136.8 | 0 | 30575 | 0 | 0 | 0 | 0 |
| 144.7 | 11229 | 0 | 429 | 0 | 2196 | 0 |
| 161.0 | 60 | 0 | 5 | 0 | -17 | 0 |
| 165.9 | 0 | 2646 | 0 | 0 | 0 | 0 |
| 177.6 | 54 | 0 | 1262 | 0 | 262 | 0 |
| 199.1 | 4318 | 0 | 2506 | 0 | 3290 | 0 |
| 284.3 | 3146 | 0 | 9 | 0 | -173 | 0 |
| 305.3 | 0 | 140328 | 0 | 0 | 0 | 0 |
| 322.9 | 16130 | 0 | 2203 | 0 | 5962 | 0 |
| 335.7 | 101944 | 0 | 10599 | 0 | 32871 | 0 |
| 343.2 | 159950 | 0 | 10933 | 0 | -41818 | 0 |
| 361.1 | 0 | 197974 | 0 | 0 | 0 | 0 |
| 361.4 | 388783 | 0 | 2 | 0 | -816 | 0 |
| 363.3 | 0 | 326392 | 0 | 0 | 0 | 0 |
| 366.0 | 0 | 46428 | 0 | 0 | 0 | 0 |
| 376.6 | 18302 | 0 | 911 | 0 | 4084 | 0 |
| 428.9 | 0 | 284986 | 0 | 0 | 0 | 0 |
| 450.6 | 304167 | 0 | 8622 | 0 | 51212 | 0 |
| 460.2 | 0 | 67727 | 0 | 0 | 0 | 0 |
| 489.2 | 2704 | 0 | 550301 | 0 | -38577 | 0 |
| 498.2 | 3198 | 0 | 67029 | 0 | -14642 | 0 |
| 504.7 | 11536 | 0 | 2947 | 0 | 5831 | 0 |
| 565.0 | 25422 | 0 | 2151 | 0 | 7394 | 0 |
| 588.3 | 14271 | 0 | 55 | 0 | 887 | 0 |
| 629.3 | 3915 | 0 | 366 | 0 | 1197 | 0 |
| 669.2 | 192 | 0 | 155723 | 0 | 5474 | 0 |
| 673.0 | 1696 | 0 | 9167 | 0 | 3943 | 0 |
| ε∞ | 6.107 | 6.036 | 5.300 | 0.000 | 0.052 | 0.000 |

Each line is a damped oscillator, which adds S/(ω₀² − ω² − iγω) to ε∞. A harmonic calculation gives no γ, so for drawing and tabulating the curves it is set to 3 cm⁻¹ plus 2% of ω₀, which is a setting and not a result. The peaks' heights rest on that, and their areas don't. With the complex index N = √ε, the reflectivity at normal incidence is |(N − 1)/(N + 1)|² and the absorption coefficient is 4πω Im N, with ω in cm⁻¹. Where a line is strong enough for its longitudinal frequency to lie well above it compared with the damping, the real part of the permittivity along its polarisation is negative over much of the range between the two, so light of that polarisation is strongly reflected there (a reststrahlen band), with a peak reflectivity that depends on the assumed damping. The permittivity has off-diagonal entries, which mix the polarisations, so these curves from its diagonal are approximate.

| cm⁻¹ | ε xx (real, imaginary) | ε yy (real, imaginary) | ε zz (real, imaginary) | Reflectivity along x, y, z (%) | Mean absorption (cm⁻¹) |
| --- | --- | --- | --- | --- | --- |
| 8 | 14.34, 0.01 | 15.83, 0.01 | 8.65, 0.00 | 33.9 35.8 24.3 | 0.0929 |
| 16 | 14.37, 0.02 | 15.87, 0.02 | 8.65, 0.00 | 33.9 35.8 24.3 | 0.405 |
| 24 | 14.47, 0.09 | 15.96, 0.06 | 8.66, 0.01 | 34.1 35.9 24.3 | 2.00 |
| 32 | 14.39, 0.05 | 16.01, 0.05 | 8.67, 0.01 | 34.0 36.0 24.3 | 1.83 |
| 40 | 14.50, 0.04 | 16.15, 0.06 | 8.68, 0.01 | 34.1 36.2 24.3 | 2.56 |
| 48 | 14.61, 0.06 | 16.33, 0.08 | 8.69, 0.01 | 34.3 36.4 24.4 | 3.97 |
| 56 | 14.77, 0.08 | 16.59, 0.12 | 8.72, 0.02 | 34.5 36.7 24.4 | 6.50 |
| 64 | 14.95, 0.31 | 16.97, 0.18 | 8.74, 0.11 | 34.7 37.1 24.4 | 21.5 |
| 72 | 15.10, 0.15 | 17.76, 0.57 | 8.71, 0.02 | 34.9 38.0 24.4 | 27.5 |
| 80 | 15.60, 0.25 | 16.91, 0.72 | 8.75, 0.02 | 35.5 37.1 24.5 | 41.1 |
| 88 | 16.81, 0.98 | 18.68, 1.11 | 8.79, 0.02 | 37.0 39.0 24.6 | 92.8 |
| 96 | 12.46, 2.51 | 15.40, 2.02 | 8.81, 0.03 | 31.8 35.5 24.6 | 248 |
| 104 | 14.18, 0.40 | 17.46, 0.59 | 8.85, 0.03 | 33.7 37.7 24.7 | 55.7 |
| 112 | 14.99, 0.27 | 19.06, 0.68 | 8.90, 0.03 | 34.8 39.4 24.8 | 55.5 |
| 120 | 15.69, 0.32 | 21.41, 1.25 | 8.96, 0.04 | 35.6 41.6 24.9 | 91.0 |
| 128 | 16.65, 0.52 | 26.74, 3.92 | 9.04, 0.05 | 36.8 46.0 25.1 | 241 |
| 136 | 18.64, 1.49 | 25.08, 36.60 | 9.16, 0.09 | 39.0 58.8 25.3 | 1877 |
| 144 | 17.66, 12.68 | 2.45, 5.46 | 9.19, 0.53 | 43.9 25.9 25.4 | 1716 |
| 152 | 10.56, 1.98 | 9.13, 1.60 | 9.00, 0.13 | 28.6 25.7 25.0 | 375 |
| 160 | 12.95, 0.69 | 12.22, 1.31 | 9.21, 0.11 | 32.0 31.0 25.4 | 201 |
| 168 | 14.02, 0.41 | 11.46, 2.24 | 9.46, 0.18 | 33.5 30.1 25.9 | 291 |
| 176 | 14.82, 0.39 | 12.91, 0.62 | 9.69, 0.96 | 34.5 31.9 26.5 | 215 |
| 184 | 15.54, 0.43 | 14.00, 0.43 | 9.01, 0.37 | 35.5 33.4 25.1 | 133 |
| 192 | 16.58, 0.87 | 14.82, 0.38 | 9.61, 0.46 | 36.7 34.5 26.3 | 185 |
| 200 | 15.02, 3.16 | 15.55, 0.37 | 8.58, 1.76 | 35.4 35.5 24.7 | 629 |
| 208 | 15.24, 0.70 | 16.24, 0.38 | 8.54, 0.31 | 35.1 36.3 24.0 | 165 |
| 216 | 16.18, 0.44 | 16.95, 0.41 | 8.90, 0.14 | 36.2 37.1 24.8 | 116 |
| 224 | 16.91, 0.41 | 17.69, 0.45 | 9.11, 0.11 | 37.1 37.9 25.2 | 114 |
| 232 | 17.62, 0.43 | 18.51, 0.51 | 9.27, 0.10 | 37.9 38.8 25.6 | 123 |
| 240 | 18.37, 0.48 | 19.43, 0.59 | 9.42, 0.10 | 38.7 39.7 25.9 | 139 |
| 248 | 19.19, 0.54 | 20.50, 0.70 | 9.56, 0.10 | 39.5 40.7 26.1 | 162 |
| 256 | 20.14, 0.64 | 21.79, 0.86 | 9.71, 0.11 | 40.4 41.9 26.4 | 194 |
| 264 | 21.27, 0.78 | 23.40, 1.10 | 9.87, 0.12 | 41.4 43.2 26.7 | 240 |
| 272 | 22.67, 1.01 | 25.52, 1.51 | 10.04, 0.13 | 42.7 44.9 27.1 | 315 |
| 280 | 24.45, 1.73 | 28.53, 2.27 | 10.24, 0.15 | 44.1 47.0 27.4 | 482 |
| 288 | 25.12, 2.12 | 33.32, 4.10 | 10.46, 0.18 | 44.6 49.9 27.9 | 716 |
| 296 | 27.87, 2.03 | 42.24, 10.77 | 10.74, 0.22 | 46.5 54.6 28.4 | 1298 |
| 304 | 31.52, 2.77 | 37.49, 47.91 | 11.10, 0.29 | 48.8 63.0 29.0 | 4720 |
| 312 | 36.84, 4.54 | 2.88, 17.69 | 11.61, 0.46 | 51.6 49.2 29.9 | 4160 |
| 320 | 44.53, 10.40 | 15.13, 6.79 | 12.28, 1.10 | 55.3 37.6 31.0 | 2390 |
| 328 | 52.32, 18.50 | 23.97, 5.45 | 12.63, 1.73 | 58.7 44.4 31.7 | 2825 |
| 336 | 50.14, 51.24 | 32.94, 6.81 | 11.85, 4.54 | 64.6 50.0 32.3 | 6363 |
| 344 | 17.87, 62.81 | 45.55, 11.82 | 8.93, 4.20 | 67.4 55.9 27.9 | 9256 |
| 352 | 27.02, 38.36 | 67.66, 30.19 | 8.93, 1.28 | 59.5 63.4 25.2 | 7611 |
| 360 | 20.41, 103.55 | 65.82, 119.50 | 10.03, 0.66 | 74.1 74.5 27.1 | 18956 |
| 368 | -50.94, 43.56 | -63.28, 77.84 | 10.81, 0.55 | 84.6 84.3 28.5 | 25908 |
| 376 | -30.91, 17.96 | -40.34, 21.40 | 11.36, 0.68 | 84.4 86.9 29.5 | 19578 |
| 384 | -20.88, 8.15 | -22.11, 9.71 | 11.82, 0.54 | 86.1 85.1 30.2 | 15345 |
| 392 | -12.51, 4.67 | -11.29, 6.21 | 12.48, 0.53 | 83.4 77.2 31.2 | 11734 |
| 400 | -6.76, 3.38 | -3.28, 5.31 | 13.18, 0.58 | 74.3 49.7 32.3 | 8275 |
| 408 | -2.25, 2.92 | 4.36, 6.29 | 13.97, 0.68 | 46.8 27.7 33.4 | 5291 |
| 416 | 1.89, 3.01 | 13.96, 11.33 | 14.91, 0.82 | 16.0 40.7 34.7 | 4244 |
| 424 | 6.36, 3.79 | 23.19, 34.87 | 16.05, 1.04 | 23.1 58.0 36.1 | 6943 |
| 432 | 12.21, 6.19 | -26.88, 46.07 | 17.50, 1.37 | 34.2 76.4 37.8 | 13313 |
| 440 | 21.11, 14.47 | -24.45, 14.02 | 19.43, 2.02 | 46.7 82.9 39.9 | 12636 |
| 448 | 18.16, 48.25 | -14.33, 7.86 | 21.64, 3.63 | 63.3 79.3 42.1 | 15745 |
| 456 | -29.13, 31.35 | -8.49, 11.26 | 23.57, 4.30 | 78.7 63.7 43.8 | 18718 |
| 464 | -21.30, 9.85 | -16.31, 10.57 | 28.80, 6.00 | 84.3 78.2 47.6 | 18490 |
| 472 | -14.23, 4.60 | -13.50, 3.91 | 37.32, 11.47 | 85.9 86.9 52.8 | 16724 |
| 480 | -9.90, 2.89 | -10.28, 2.09 | 50.86, 30.03 | 85.1 89.3 60.4 | 16943 |
| 488 | -7.09, 2.51 | -8.09, 1.38 | 26.87, 88.23 | 80.4 90.0 71.6 | 23046 |
| 496 | -5.29, 2.53 | -6.49, 1.01 | -34.19, 50.72 | 73.0 90.1 78.9 | 24560 |
| 504 | -4.81, 3.04 | -5.26, 0.79 | -30.66, 20.04 | 66.9 89.7 83.2 | 21937 |
| 512 | -4.58, 1.69 | -4.26, 0.64 | -20.54, 8.53 | 76.7 89.0 85.3 | 19020 |
| 520 | -3.27, 1.01 | -3.43, 0.53 | -13.90, 4.60 | 77.7 87.9 85.5 | 16255 |
| 528 | -2.17, 0.79 | -2.73, 0.45 | -9.71, 2.89 | 72.4 86.5 84.8 | 13939 |
| 536 | -1.22, 0.73 | -2.12, 0.39 | -6.87, 2.00 | 58.5 84.4 83.0 | 11806 |
| 544 | -0.31, 0.80 | -1.59, 0.34 | -4.80, 1.49 | 27.9 81.4 79.9 | 9683 |
| 552 | 0.66, 1.17 | -1.13, 0.30 | -3.21, 1.20 | 7.8 76.9 74.1 | 8038 |
| 560 | 1.35, 2.56 | -0.71, 0.27 | -1.97, 1.10 | 14.4 69.7 62.3 | 7482 |
| 568 | -0.73, 3.12 | -0.34, 0.24 | -1.18, 0.99 | 30.8 56.6 49.8 | 7575 |
| 576 | -0.45, 1.61 | 0.00, 0.22 | -0.35, 0.75 | 26.1 30.0 30.3 | 5133 |
| 584 | 0.27, 1.84 | 0.30, 0.20 | 0.43, 0.64 | 16.2 8.3 6.6 | 3607 |
| 592 | -0.54, 1.73 | 0.58, 0.18 | 1.12, 0.58 | 27.5 2.1 1.8 | 3636 |
| 600 | -0.17, 0.80 | 0.83, 0.17 | 1.77, 0.56 | 23.0 0.4 2.9 | 2511 |
| 608 | 0.41, 0.50 | 1.07, 0.15 | 2.39, 0.57 | 6.1 0.2 5.2 | 1521 |
| 616 | 0.89, 0.42 | 1.29, 0.14 | 3.03, 0.62 | 1.2 0.5 7.8 | 1178 |
| 624 | 1.25, 0.53 | 1.49, 0.13 | 3.71, 0.73 | 1.6 1.0 10.5 | 1236 |
| 632 | 1.23, 0.57 | 1.67, 0.12 | 4.47, 0.93 | 1.8 1.7 13.4 | 1362 |
| 640 | 1.42, 0.32 | 1.84, 0.11 | 5.45, 1.28 | 1.2 2.3 16.8 | 1205 |
| 648 | 1.70, 0.23 | 2.01, 0.10 | 6.80, 2.10 | 1.9 3.0 21.2 | 1421 |
| 656 | 1.95, 0.20 | 2.16, 0.10 | 8.67, 4.27 | 2.8 3.6 27.6 | 2229 |
| 664 | 2.16, 0.23 | 2.30, 0.09 | 8.98, 10.67 | 3.8 4.2 37.6 | 4679 |
| 672 | 2.27, 0.29 | 2.43, 0.09 | -1.96, 13.64 | 4.3 4.8 50.5 | 8248 |
| 680 | 2.34, 0.21 | 2.56, 0.08 | -4.78, 5.76 | 4.5 5.3 56.9 | 7320 |
| 688 | 2.50, 0.14 | 2.68, 0.08 | -2.94, 2.56 | 5.1 5.8 56.0 | 5526 |
| 696 | 2.65, 0.11 | 2.79, 0.07 | -1.50, 1.40 | 5.7 6.3 48.8 | 4053 |
| 704 | 2.79, 0.10 | 2.89, 0.07 | -0.53, 0.89 | 6.3 6.7 33.8 | 2752 |
| 712 | 2.91, 0.09 | 2.99, 0.06 | 0.16, 0.62 | 6.8 7.2 12.9 | 1591 |
| 720 | 3.02, 0.08 | 3.09, 0.06 | 0.68, 0.46 | 7.3 7.5 2.5 | 926 |
| 728 | 3.13, 0.07 | 3.18, 0.06 | 1.08, 0.36 | 7.7 7.9 0.8 | 634 |
| 736 | 3.23, 0.07 | 3.26, 0.06 | 1.41, 0.29 | 8.1 8.3 1.1 | 482 |
| 744 | 3.32, 0.06 | 3.34, 0.05 | 1.68, 0.24 | 8.5 8.6 1.8 | 390 |
| 752 | 3.41, 0.06 | 3.42, 0.05 | 1.91, 0.20 | 8.9 8.9 2.7 | 328 |
| 760 | 3.49, 0.06 | 3.49, 0.05 | 2.11, 0.18 | 9.2 9.2 3.5 | 283 |
| 768 | 3.57, 0.05 | 3.56, 0.05 | 2.28, 0.15 | 9.5 9.5 4.2 | 249 |
| 776 | 3.65, 0.05 | 3.63, 0.04 | 2.43, 0.14 | 9.8 9.7 4.8 | 223 |
| 784 | 3.72, 0.05 | 3.70, 0.04 | 2.57, 0.12 | 10.0 10.0 5.4 | 202 |
| 792 | 3.78, 0.05 | 3.76, 0.04 | 2.70, 0.11 | 10.3 10.2 5.9 | 185 |
| 800 | 3.85, 0.04 | 3.82, 0.04 | 2.81, 0.10 | 10.5 10.4 6.4 | 170 |
| 808 | 3.91, 0.04 | 3.87, 0.04 | 2.92, 0.09 | 10.8 10.6 6.8 | 158 |
| 816 | 3.97, 0.04 | 3.93, 0.04 | 3.01, 0.08 | 11.0 10.8 7.2 | 147 |
| 824 | 4.02, 0.04 | 3.98, 0.03 | 3.10, 0.08 | 11.2 11.0 7.6 | 137 |
| 832 | 4.08, 0.04 | 4.03, 0.03 | 3.18, 0.07 | 11.4 11.2 7.9 | 129 |
| 840 | 4.13, 0.03 | 4.08, 0.03 | 3.26, 0.07 | 11.6 11.4 8.2 | 122 |

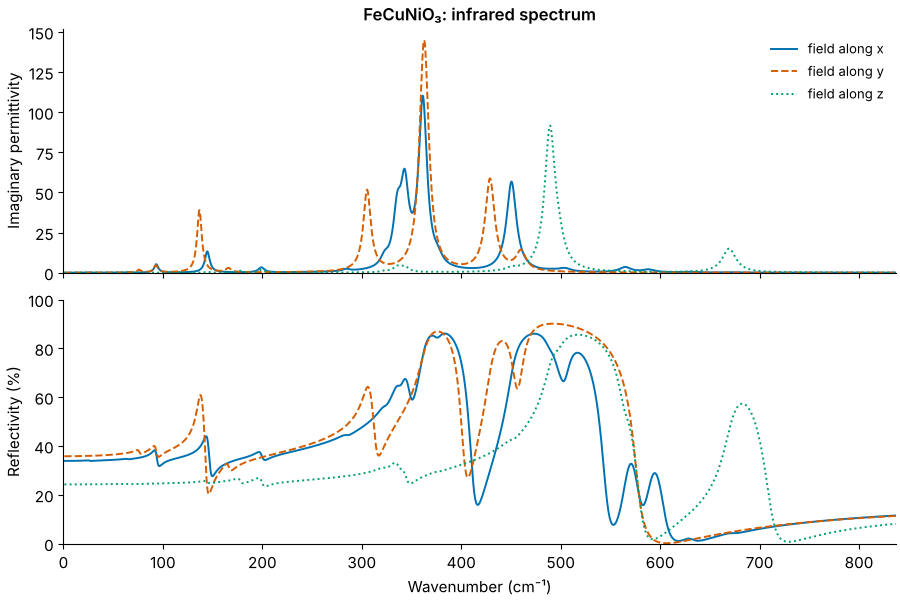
The imaginary permittivity (top) and the reflectivity at normal incidence (bottom) of ordering F1-1 (P2_1/m), for light polarised along each Cartesian axis. Each line has an assumed width of 3 cm⁻¹ plus 2% of its frequency.

Without damping, the widest bands of negative permittivity are 451–497 cm⁻¹ along x; 460–576 cm⁻¹ along y; 498–564 cm⁻¹ along z.

#### Error bars

The whole strength is 3825 ± 2 km/mol per formula unit. Worked out again, it changes by 1.9 with the field's response from the other k-mesh.

The error bars are numerical, and rounded up. They leave out the functional's own error, which is usually the larger, and all effects of temperature.

### Ordering F1-5 (C2/m)

#### The lines

A vibration absorbs infrared light if it moves charge. Its dipole p is the sum over the atoms of the Born charge times the mass-weighted eigenvector over the root of the mass. The modes are from r²SCAN+rVV10 with a Hubbard U of 9.79 eV on Cu, 3.96 eV on Fe and 4.46 eV on Ni and the Born charges from HSE06, both in our DFT code. A line's strength, averaged over directions, is 974.88 |p|² in km/mol of cells, with p in e/√amu. For the strongest, at 492 cm⁻¹ (Bu), that is 974.88 × 3.03241 = 2956.2 km/mol, or 739.1 for each of the cell's 4 formula units.

The log of the vibrations tells of the spins and the U.

| cm⁻¹ | µm | Symmetry | Strength (km/mol per formula unit) | Share of all (%) | Share along x, y, z (%) | Kinetic energy and motion |
| --- | --- | --- | --- | --- | --- | --- |
| 25.7 | 389.0 | Au (∥ b) | 0.0068 | 0.0 | 100 0 0 | Fe 45%, O 30%, Ni 20% |
| 26.2 | 382.0 | Bu (⊥ b) | 0.0235 | 0.0 | 0 100 0 | Fe 44%, O 30%, Ni 20% |
| 63.9 | 156.5 | Bu (⊥ b) | 0.179 | 0.0 | 0 71 29 | Cu 97% |
| 75.7 | 132.0 | Au (∥ b) | 0.924 | 0.0 | 100 0 0 | Cu 98% |
| 92.7 | 107.9 | Au (∥ b) | 2.80 | 0.1 | 100 0 0 | Cu 65%, Fe 19% |
| 93.3 | 107.2 | Bu (⊥ b) | 3.09 | 0.1 | 0 100 0 | Cu 66%, Fe 18% |
| 132.0 | 75.8 | Au (∥ b) | 38.8 | 1.0 | 100 0 0 | Fe 47%, Ni 34%, O 16% |
| 143.9 | 69.5 | Bu (⊥ b) | 15.5 | 0.4 | 0 97 3 | Ni 62%, Fe 20%, O 16% |
| 160.3 | 62.4 | Bu (⊥ b) | 0.0850 | 0.0 | 0 0 100 | Ni 44%, Fe 24%, O 17% |
| 168.0 | 59.5 | Au (∥ b) | 3.24 | 0.1 | 100 0 0 | Ni 71%, O 15% |
| 168.2 | 59.5 | Bu (⊥ b) | 2.31 | 0.1 | 0 9 91 | Ni 32%, Fe 29%, Cu 27% |
| 188.4 | 53.1 | Au (∥ b) | 0.880 | 0.0 | 100 0 0 | Ni 90% |
| 194.4 | 51.4 | Bu (⊥ b) | 4.08 | 0.1 | 0 46 54 | Ni 48%, Cu 23%, Fe 19% |
| 219.4 | 45.6 | Bu (⊥ b) | 3.18 | 0.1 | 0 66 34 | Ni 68%, Cu 23% |
| 265.6 | 37.7 | Bu (⊥ b) | 36.9 | 1.0 | 0 97 3 | Ni 84% |
| 286.3 | 34.9 | Bu (⊥ b) | 8.22 | 0.2 | 0 100 0 | Ni 43%, Fe 38% |
| 331.9 | 30.1 | Au (∥ b) | 372 | 9.7 | 100 0 0 | O 78%, Ni 22%; stretches Fe–O |
| 338.1 | 29.6 | Bu (⊥ b) | 62.2 | 1.6 | 0 55 45 | Fe 37%, Cu 33%, Ni 22% |
| 341.4 | 29.3 | Bu (⊥ b) | 102 | 2.7 | 0 98 2 | Ni 51%, O 23%, Fe 21% |
| 350.3 | 28.5 | Bu (⊥ b) | 246 | 6.4 | 0 100 0 | O 50%, Ni 32%, Fe 15% |
| 361.2 | 27.7 | Au (∥ b) | 406 | 10.6 | 100 0 0 | O 70%, Fe 30%; stretches Fe–O |
| 361.9 | 27.6 | Bu (⊥ b) | 460 | 12.0 | 0 100 0 | O 66%, Fe 34%; stretches Fe–O |
| 364.3 | 27.4 | Au (∥ b) | 59.4 | 1.6 | 100 0 0 | O 96%; stretches Fe–O |
| 387.6 | 25.8 | Au (∥ b) | 44.8 | 1.2 | 100 0 0 | O 89% |
| 414.5 | 24.1 | Bu (⊥ b) | 5.74 | 0.2 | 0 38 62 | O 92% |
| 428.0 | 23.4 | Au (∥ b) | 372 | 9.7 | 100 0 0 | O 80%, Ni 17% |
| 442.8 | 22.6 | Bu (⊥ b) | 188 | 4.9 | 0 75 25 | O 89% |
| 458.8 | 21.8 | Bu (⊥ b) | 256 | 6.7 | 0 96 4 | O 87% |
| 464.1 | 21.5 | Au (∥ b) | 100 | 2.6 | 100 0 0 | O 86%; stretches Fe–O |
| 492.3 | 20.3 | Bu (⊥ b) | 739 | 19.3 | 0 0 100 | O 80% |
| 505.4 | 19.8 | Bu (⊥ b) | 13.9 | 0.4 | 0 94 6 | O 95%; stretches Fe–O |
| 560.7 | 17.8 | Bu (⊥ b) | 36.8 | 1.0 | 0 86 14 | O 95% |
| 588.2 | 17.0 | Bu (⊥ b) | 21.1 | 0.6 | 0 100 0 | O 96%; stretches Fe–O and Cu–O |
| 629.2 | 15.9 | Bu (⊥ b) | 5.61 | 0.1 | 0 97 3 | O 86%; stretches Cu–O |
| 669.3 | 14.9 | Bu (⊥ b) | 201 | 5.3 | 0 0 100 | O 82%; stretches Cu–O and Fe–O |
| 673.2 | 14.9 | Bu (⊥ b) | 12.3 | 0.3 | 0 20 80 | O 89%; stretches Cu–O and Fe–O |

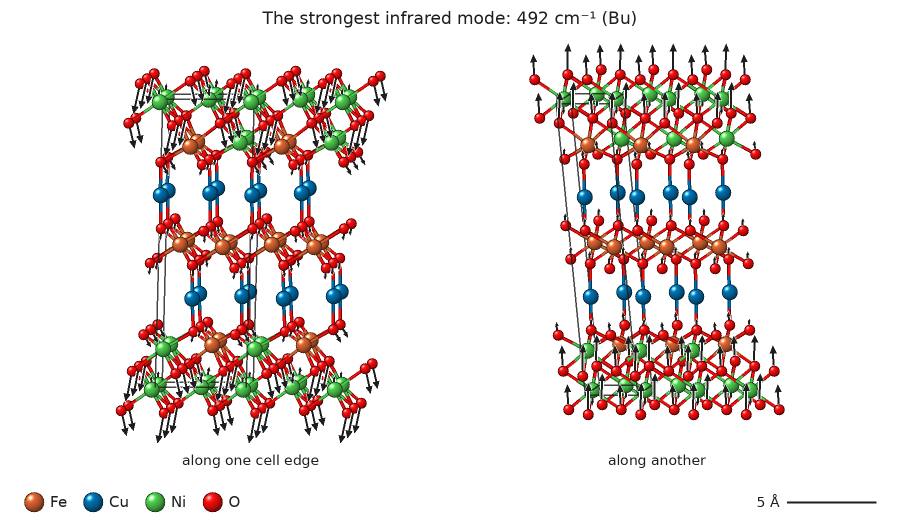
The strongest infrared mode of ordering F1-5 (C2/m), at 492 cm⁻¹ (Bu). Its kinetic energy and motion: O 80%. The arrows give the atoms' displacements, much enlarged and seen along two edges of the cell. Those under 15% of the largest are left out.

#### The spectrum

A line's oscillator tensor is S(αβ) = 4π(e²/4πε₀) p(α) p(β)/V, with e²/4πε₀ = 14.400 eV Å and V = 257.54 Å³, times 521.47² to put it in cm⁻². With ε∞, from the permittivity's run, in the last row:

| cm⁻¹ | S xx | yy | zz | yz | xz | xy |
| --- | --- | --- | --- | --- | --- | --- |
| 25.7 | 5 | 0 | 0 | 0 | 0 | 0 |
| 26.2 | 0 | 18 | 0 | -1 | 0 | 0 |
| 63.9 | 0 | 99 | 41 | -64 | 0 | 0 |
| 75.7 | 724 | 0 | 0 | 0 | 0 | 0 |
| 92.7 | 2196 | 0 | 0 | 0 | 0 | 0 |
| 93.3 | 0 | 2412 | 7 | 130 | 0 | 0 |
| 132.0 | 30415 | 0 | 0 | 0 | 6 | -1 |
| 143.9 | 0 | 11778 | 384 | 2126 | 0 | 0 |
| 160.3 | 0 | 0 | 67 | -2 | 0 | 0 |
| 168.0 | 2543 | 0 | 0 | 0 | 0 | 0 |
| 168.2 | 0 | 155 | 1658 | -506 | 0 | 0 |
| 188.4 | 690 | 0 | 0 | 0 | 0 | 0 |
| 194.4 | 0 | 1457 | 1743 | 1594 | 0 | 0 |
| 219.4 | 0 | 1634 | 860 | 1185 | 0 | 0 |
| 265.6 | 0 | 28013 | 919 | 5074 | 0 | 0 |
| 286.3 | 0 | 6439 | 2 | 115 | 0 | 0 |
| 331.9 | 291315 | 0 | 0 | 0 | 54 | -5 |
| 338.1 | 0 | 26862 | 21891 | 24249 | -4 | -4 |
| 341.4 | 0 | 78073 | 1525 | -10911 | 0 | 3 |
| 350.3 | 0 | 192297 | 843 | -12734 | 0 | 6 |
| 361.2 | 318067 | 0 | 0 | 0 | 59 | -5 |
| 361.9 | 0 | 360453 | 10 | -1884 | 0 | 6 |
| 364.3 | 46557 | 0 | 0 | 0 | 9 | -1 |
| 387.6 | 35127 | 0 | 0 | 0 | 7 | -1 |
| 414.5 | 0 | 1717 | 2787 | -2187 | -1 | 0 |
| 428.0 | 291374 | 0 | 0 | 0 | 54 | -5 |
| 442.8 | 0 | 110381 | 36748 | 63689 | -6 | -10 |
| 458.8 | 0 | 192685 | 7997 | -39254 | -2 | 10 |
| 464.1 | 78422 | 0 | 0 | 0 | 15 | -1 |
| 492.3 | 0 | 910 | 578477 | -22941 | -108 | 4 |
| 505.4 | 0 | 10201 | 670 | 2614 | 0 | 0 |
| 560.7 | 0 | 24907 | 3904 | 9861 | -1 | -1 |
| 588.2 | 0 | 16533 | 4 | -255 | 0 | 0 |
| 629.2 | 0 | 4265 | 131 | 748 | 0 | 0 |
| 669.3 | 0 | 319 | 157592 | 7095 | -29 | -1 |
| 673.2 | 0 | 1941 | 7732 | 3874 | -1 | -1 |
| ε∞ | 6.033 | 6.117 | 5.316 | 0.060 | 0.000 | 0.000 |

Each line is a damped oscillator, which adds S/(ω₀² − ω² − iγω) to ε∞. A harmonic calculation gives no γ, so for drawing and tabulating the curves it is set to 3 cm⁻¹ plus 2% of ω₀, which is a setting and not a result. The peaks' heights rest on that, and their areas don't. With the complex index N = √ε, the reflectivity at normal incidence is |(N − 1)/(N + 1)|² and the absorption coefficient is 4πω Im N, with ω in cm⁻¹. Where a line is strong enough for its longitudinal frequency to lie well above it compared with the damping, the real part of the permittivity along its polarisation is negative over much of the range between the two, so light of that polarisation is strongly reflected there (a reststrahlen band), with a peak reflectivity that depends on the assumed damping. The permittivity has off-diagonal entries, which mix the polarisations, so these curves from its diagonal are approximate.

| cm⁻¹ | ε xx (real, imaginary) | ε yy (real, imaginary) | ε zz (real, imaginary) | Reflectivity along x, y, z (%) | Mean absorption (cm⁻¹) |
| --- | --- | --- | --- | --- | --- |
| 8 | 15.91, 0.01 | 14.48, 0.01 | 8.71, 0.00 | 35.9 34.1 24.4 | 0.0983 |
| 16 | 15.96, 0.03 | 14.51, 0.02 | 8.71, 0.00 | 36.0 34.1 24.4 | 0.432 |
| 24 | 16.05, 0.07 | 14.62, 0.10 | 8.72, 0.01 | 36.1 34.3 24.4 | 2.32 |
| 32 | 16.11, 0.06 | 14.52, 0.05 | 8.73, 0.01 | 36.1 34.1 24.4 | 1.95 |
| 40 | 16.27, 0.07 | 14.64, 0.05 | 8.74, 0.01 | 36.3 34.3 24.5 | 2.74 |
| 48 | 16.47, 0.09 | 14.76, 0.06 | 8.77, 0.01 | 36.6 34.5 24.5 | 4.32 |
| 56 | 16.76, 0.13 | 14.95, 0.09 | 8.80, 0.02 | 36.9 34.7 24.6 | 7.47 |
| 64 | 17.22, 0.21 | 15.02, 0.45 | 8.77, 0.16 | 37.4 34.8 24.5 | 30.0 |
| 72 | 18.19, 0.77 | 15.23, 0.16 | 8.77, 0.03 | 38.5 35.1 24.5 | 34.7 |
| 80 | 17.06, 0.80 | 15.76, 0.26 | 8.81, 0.02 | 37.3 35.7 24.6 | 44.4 |
| 88 | 19.13, 1.34 | 17.02, 1.03 | 8.85, 0.03 | 39.5 37.2 24.7 | 104 |
| 96 | 15.61, 2.02 | 12.58, 2.48 | 8.88, 0.03 | 35.8 32.0 24.7 | 245 |
| 104 | 17.99, 0.71 | 14.35, 0.41 | 8.93, 0.03 | 38.3 33.9 24.9 | 62.1 |
| 112 | 20.12, 0.97 | 15.19, 0.29 | 8.98, 0.03 | 40.4 35.0 25.0 | 70.4 |
| 120 | 23.93, 2.29 | 15.94, 0.34 | 9.05, 0.04 | 43.8 35.9 25.1 | 143 |
| 128 | 34.39, 13.90 | 17.00, 0.59 | 9.14, 0.06 | 52.2 37.2 25.3 | 666 |
| 136 | -3.83, 13.53 | 19.30, 1.82 | 9.28, 0.10 | 53.8 39.7 25.6 | 1832 |
| 144 | 6.57, 2.30 | 14.58, 14.05 | 9.23, 0.52 | 21.0 43.6 25.5 | 1333 |
| 152 | 10.38, 1.03 | 10.79, 1.78 | 9.26, 0.16 | 27.8 28.8 25.5 | 290 |
| 160 | 12.56, 0.89 | 13.09, 0.64 | 9.61, 0.34 | 31.4 32.2 26.3 | 180 |
| 168 | 12.87, 2.81 | 14.13, 0.54 | 9.24, 1.63 | 32.5 33.6 25.9 | 512 |
| 176 | 12.99, 0.71 | 14.85, 0.37 | 8.79, 0.31 | 32.0 34.6 24.6 | 146 |
| 184 | 14.17, 0.61 | 15.59, 0.41 | 9.26, 0.25 | 33.7 35.5 25.5 | 134 |
| 192 | 14.41, 0.60 | 16.34, 1.05 | 9.66, 0.98 | 34.0 36.5 26.5 | 295 |
| 200 | 15.21, 0.38 | 15.93, 0.64 | 8.62, 0.44 | 35.0 35.9 24.2 | 171 |
| 208 | 15.90, 0.37 | 16.83, 0.50 | 9.06, 0.20 | 35.9 37.0 25.1 | 122 |
| 216 | 16.57, 0.38 | 17.75, 0.96 | 9.38, 0.39 | 36.7 38.0 25.8 | 203 |
| 224 | 17.26, 0.41 | 17.51, 0.86 | 9.02, 0.30 | 37.5 37.8 25.1 | 191 |
| 232 | 18.00, 0.46 | 18.62, 0.65 | 9.28, 0.14 | 38.3 38.9 25.6 | 148 |
| 240 | 18.81, 0.52 | 19.83, 0.79 | 9.48, 0.12 | 39.1 40.1 26.0 | 168 |
| 248 | 19.72, 0.59 | 21.46, 1.19 | 9.67, 0.13 | 40.0 41.6 26.3 | 224 |
| 256 | 20.76, 0.70 | 24.15, 2.63 | 9.88, 0.18 | 41.0 44.0 26.8 | 398 |
| 264 | 22.00, 0.83 | 24.70, 11.89 | 10.03, 0.49 | 42.1 47.1 27.1 | 1471 |
| 272 | 23.48, 1.02 | 16.13, 4.70 | 9.88, 0.25 | 43.3 37.4 26.8 | 826 |
| 280 | 25.32, 1.29 | 20.34, 2.74 | 10.16, 0.18 | 44.7 40.8 27.3 | 539 |
| 288 | 27.68, 1.70 | 20.97, 3.81 | 10.42, 0.19 | 46.4 41.6 27.8 | 730 |
| 296 | 30.86, 2.37 | 23.53, 2.17 | 10.71, 0.22 | 48.4 43.4 28.3 | 583 |
| 304 | 35.43, 3.60 | 26.96, 2.33 | 11.06, 0.27 | 50.9 45.9 28.9 | 723 |
| 312 | 42.67, 6.31 | 31.14, 3.12 | 11.52, 0.38 | 54.2 48.6 29.7 | 1068 |
| 320 | 55.77, 14.63 | 37.03, 4.85 | 12.21, 0.63 | 59.1 51.7 30.8 | 1956 |
| 328 | 71.54, 58.09 | 46.54, 9.34 | 13.41, 1.50 | 67.5 55.9 32.8 | 5627 |
| 336 | -13.18, 56.50 | 60.22, 27.40 | 13.53, 6.03 | 72.3 61.7 35.5 | 11951 |
| 344 | 8.72, 20.60 | 49.18, 50.43 | 7.76, 3.34 | 49.5 64.4 24.8 | 9308 |
| 352 | 34.59, 27.84 | 21.86, 74.69 | 9.05, 1.26 | 56.6 69.6 25.4 | 11373 |
| 360 | 24.36, 92.69 | 12.69, 99.39 | 10.07, 0.66 | 72.4 74.1 27.2 | 19148 |
| 368 | -42.82, 41.76 | -56.20, 45.33 | 10.85, 0.52 | 82.5 85.7 28.6 | 23514 |
| 376 | -22.64, 14.49 | -33.79, 14.26 | 11.51, 0.49 | 81.1 88.0 29.7 | 17299 |
| 384 | -9.58, 12.60 | -20.34, 6.99 | 12.17, 0.51 | 65.3 87.3 30.8 | 13210 |
| 392 | -9.52, 9.88 | -12.32, 4.40 | 12.88, 0.59 | 67.1 83.9 31.9 | 11582 |
| 400 | -1.80, 6.02 | -6.74, 3.32 | 13.70, 0.72 | 41.7 74.5 33.1 | 8006 |
| 408 | 6.26, 6.79 | -2.27, 3.02 | 14.70, 1.05 | 29.5 46.7 34.4 | 5292 |
| 416 | 16.44, 12.77 | 1.53, 3.34 | 15.38, 1.59 | 43.3 18.3 35.4 | 4737 |
| 424 | 23.18, 41.29 | 5.94, 4.06 | 16.78, 1.67 | 60.6 23.1 37.1 | 7945 |
| 432 | -29.97, 41.07 | 11.89, 7.44 | 19.04, 2.81 | 77.8 35.2 39.6 | 13954 |
| 440 | -23.46, 12.59 | 15.03, 21.18 | 20.43, 7.28 | 83.3 49.7 42.4 | 14997 |
| 448 | -13.89, 6.85 | 2.15, 20.85 | 16.45, 6.24 | 80.4 52.7 38.5 | 14366 |
| 456 | -6.99, 7.91 | 3.78, 32.66 | 20.00, 5.19 | 62.5 59.6 41.2 | 14044 |
| 464 | -10.32, 15.63 | -23.09, 21.82 | 23.66, 5.87 | 65.6 77.4 44.3 | 18752 |
| 472 | -14.96, 6.51 | -17.10, 7.30 | 30.91, 8.93 | 82.6 83.8 49.4 | 17741 |
| 480 | -11.26, 2.80 | -11.66, 3.60 | 42.66, 20.04 | 87.7 85.4 56.4 | 16751 |
| 488 | -8.67, 1.66 | -8.21, 2.39 | 47.51, 63.80 | 89.2 84.1 67.0 | 20145 |
| 496 | -6.86, 1.15 | -5.89, 2.06 | -34.16, 68.48 | 89.6 79.3 78.8 | 26033 |
| 504 | -5.50, 0.87 | -4.66, 2.59 | -32.71, 21.30 | 89.4 69.0 83.7 | 22333 |
| 512 | -4.43, 0.69 | -4.42, 1.65 | -21.03, 8.93 | 88.8 76.3 85.2 | 19160 |
| 520 | -3.56, 0.56 | -3.14, 1.01 | -14.06, 4.79 | 87.8 76.8 85.3 | 16315 |
| 528 | -2.83, 0.47 | -2.03, 0.82 | -9.74, 2.99 | 86.4 70.0 84.4 | 13925 |
| 536 | -2.20, 0.41 | -1.05, 0.79 | -6.81, 2.07 | 84.4 52.1 82.4 | 11707 |
| 544 | -1.66, 0.35 | -0.06, 0.96 | -4.69, 1.56 | 81.6 18.9 78.6 | 9582 |
| 552 | -1.18, 0.31 | 0.95, 1.70 | -3.06, 1.35 | 77.3 10.1 70.4 | 8302 |
| 560 | -0.75, 0.28 | 0.25, 3.54 | -2.02, 1.41 | 70.4 24.5 57.2 | 8590 |
| 568 | -0.37, 0.25 | -1.02, 2.01 | -1.29, 1.01 | 58.0 34.9 52.0 | 7446 |
| 576 | -0.03, 0.22 | -0.05, 1.32 | -0.37, 0.75 | 32.7 18.5 31.1 | 4740 |
| 584 | 0.28, 0.20 | 0.57, 1.95 | 0.42, 0.64 | 9.3 14.1 6.8 | 3548 |
| 592 | 0.56, 0.18 | -0.52, 1.86 | 1.13, 0.58 | 2.4 27.1 1.8 | 3704 |
| 600 | 0.82, 0.17 | -0.17, 0.84 | 1.78, 0.56 | 0.5 22.7 3.0 | 2553 |
| 608 | 1.05, 0.15 | 0.42, 0.51 | 2.40, 0.57 | 0.2 6.0 5.3 | 1541 |
| 616 | 1.27, 0.14 | 0.91, 0.44 | 3.04, 0.61 | 0.5 1.3 7.8 | 1192 |
| 624 | 1.47, 0.13 | 1.27, 0.56 | 3.72, 0.72 | 1.0 1.8 10.5 | 1259 |
| 632 | 1.66, 0.12 | 1.23, 0.60 | 4.49, 0.91 | 1.6 1.9 13.4 | 1383 |
| 640 | 1.84, 0.11 | 1.42, 0.34 | 5.48, 1.27 | 2.3 1.2 16.9 | 1212 |
| 648 | 2.00, 0.11 | 1.71, 0.24 | 6.83, 2.09 | 3.0 2.0 21.3 | 1422 |
| 656 | 2.15, 0.10 | 1.96, 0.21 | 8.69, 4.24 | 3.6 2.9 27.6 | 2223 |
| 664 | 2.29, 0.09 | 2.18, 0.24 | 9.07, 10.59 | 4.2 3.9 37.6 | 4656 |
| 672 | 2.43, 0.09 | 2.28, 0.33 | -1.85, 13.76 | 4.8 4.4 50.4 | 8275 |
| 680 | 2.55, 0.08 | 2.33, 0.23 | -4.79, 5.83 | 5.3 4.4 56.9 | 7360 |
| 688 | 2.67, 0.08 | 2.49, 0.15 | -2.95, 2.58 | 5.8 5.1 55.9 | 5547 |
| 696 | 2.78, 0.07 | 2.65, 0.12 | -1.50, 1.41 | 6.3 5.7 48.7 | 4061 |
| 704 | 2.89, 0.07 | 2.79, 0.10 | -0.52, 0.89 | 6.7 6.3 33.6 | 2752 |
| 712 | 2.99, 0.07 | 2.91, 0.09 | 0.17, 0.62 | 7.1 6.8 12.6 | 1588 |
| 720 | 3.08, 0.06 | 3.03, 0.08 | 0.69, 0.46 | 7.5 7.3 2.4 | 925 |
| 728 | 3.17, 0.06 | 3.14, 0.08 | 1.09, 0.36 | 7.9 7.7 0.8 | 635 |
| 736 | 3.26, 0.06 | 3.24, 0.07 | 1.42, 0.29 | 8.2 8.2 1.1 | 483 |
| 744 | 3.34, 0.05 | 3.33, 0.07 | 1.69, 0.24 | 8.6 8.5 1.9 | 390 |
| 752 | 3.42, 0.05 | 3.42, 0.06 | 1.92, 0.21 | 8.9 8.9 2.7 | 328 |
| 760 | 3.49, 0.05 | 3.50, 0.06 | 2.12, 0.18 | 9.2 9.2 3.5 | 283 |
| 768 | 3.56, 0.05 | 3.58, 0.05 | 2.29, 0.15 | 9.4 9.5 4.2 | 250 |
| 776 | 3.63, 0.04 | 3.65, 0.05 | 2.45, 0.14 | 9.7 9.8 4.9 | 223 |
| 784 | 3.69, 0.04 | 3.72, 0.05 | 2.59, 0.12 | 10.0 10.1 5.5 | 202 |
| 792 | 3.76, 0.04 | 3.79, 0.05 | 2.71, 0.11 | 10.2 10.3 6.0 | 185 |
| 800 | 3.81, 0.04 | 3.86, 0.04 | 2.83, 0.10 | 10.4 10.6 6.5 | 170 |
| 808 | 3.87, 0.04 | 3.92, 0.04 | 2.93, 0.09 | 10.6 10.8 6.9 | 158 |
| 816 | 3.93, 0.04 | 3.98, 0.04 | 3.03, 0.08 | 10.8 11.0 7.3 | 147 |
| 824 | 3.98, 0.03 | 4.03, 0.04 | 3.11, 0.08 | 11.0 11.2 7.7 | 137 |
| 832 | 4.03, 0.03 | 4.08, 0.04 | 3.20, 0.07 | 11.2 11.4 8.0 | 129 |
| 840 | 4.08, 0.03 | 4.14, 0.03 | 3.27, 0.07 | 11.4 11.6 8.3 | 122 |

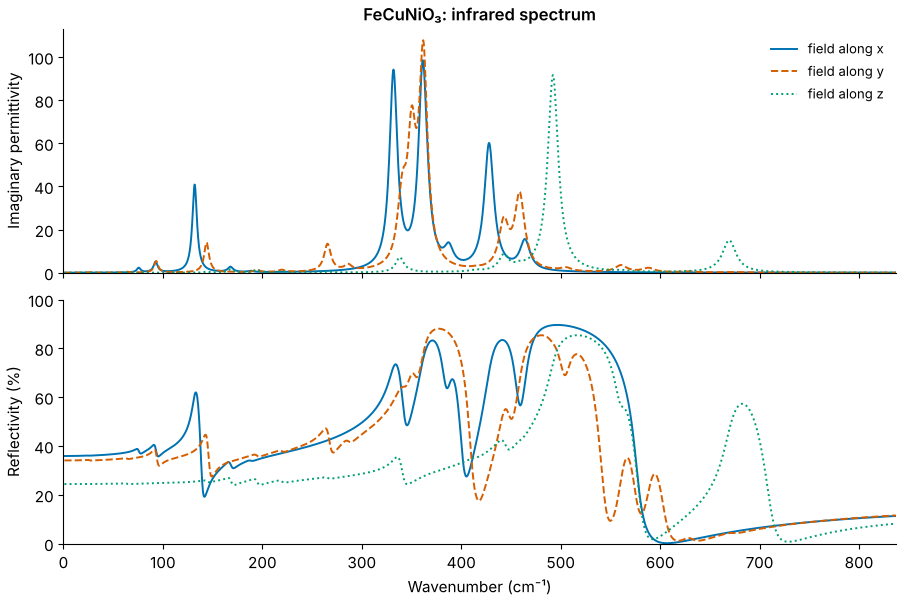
The imaginary permittivity (top) and the reflectivity at normal incidence (bottom) of ordering F1-5 (C2/m), for light polarised along each Cartesian axis. Each line has an assumed width of 3 cm⁻¹ plus 2% of its frequency.

Without damping, the widest bands of negative permittivity are 464–577 cm⁻¹ along x; 362–411 cm⁻¹ along y; 493–559 cm⁻¹ along z.

#### Error bars

The whole strength is 3823 ± 3 km/mol per formula unit. Worked out again, it changes by 2.4 with the field's response from the other k-mesh.

The error bars are numerical, and rounded up. They leave out the functional's own error, which is usually the larger, and all effects of temperature.

### The polymorph's average

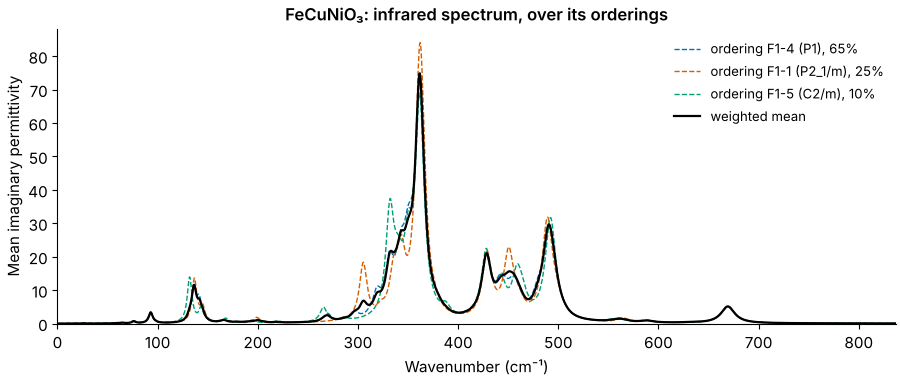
The infrared spectrum of each ordering that was calculated, with the share of the polymorph that it stands for at 300 K, and their mean, weighted by those shares alone. Real disorder would also widen the lines.

### Limits

Widths are assumed. Overtones, combinations, free carriers and the shifts that a powder's grains cause are left out.

## The vibrations under pressure: polymorph F1 of FeCuNiO3

### Ordering F1-4 (P1)

It stands for 65% of the polymorph at 300 K. Its modes are its own, so what follows isn't averaged with other orderings.

The modes are from r²SCAN+rVV10 with a Hubbard U of 9.79 eV on Cu, 3.96 eV on Fe and 4.46 eV on Ni, in our DFT code. The log of the vibrations tells of the spins and the U.

Pressure shortens bonds and usually raises their frequencies, and a mode that falls instead may point to a coming distortion. The elastic constants and the atoms' shifts under strain, from strained cells, gave the cell and the atoms for a small pressure of each sign. Each of those cells then had its force constants calculated as the relaxed one had, by displacements of 0.015 Å in r²SCAN+rVV10 with a Hubbard U of 9.79 eV on Cu, 3.96 eV on Fe and 4.46 eV on Ni, in our DFT code.

### The squeezed cell

Its vectors, as rows in Å, are:

```
  0.0068   -5.9844    0.0006
 -5.1859    2.9981   -0.0024
  1.7175   -0.0004  -16.4092
```

It returned this stress in GPa, positive in tension:

```
-2.0470  -0.0002  -0.0008
-0.0002  -2.0469   0.0003
-0.0008   0.0003  -2.0581
```

So its pressure is +2.0529 GPa from the relaxed cell's -0.0022, at a volume -1.20% from it. The largest force left on an atom is 1.3 meV/Å. Its displaced cells returned these forces in eV/Å, with the shifts in Å:

```
at rest
O1 0.00011 0.00033 -0.00014
O2 -0.00004 0.00072 -0.00026
O3 0.00046 -0.00103 0.00022
O4 0.00018 -0.00055 -0.00029
O5 0.00052 0.00023 -0.00028
O6 0.00005 -0.00030 0.00031
O7 0.00036 0.00005 0.00020
O8 -0.00028 -0.00064 -0.00004
O9 -0.00021 0.00053 0.00024
O10 -0.00016 0.00024 -0.00023
O11 0.00033 -0.00034 -0.00033
O12 -0.00059 0.00051 0.00032
O13 -0.00018 -0.00002 -0.00004
O14 -0.00088 -0.00024 -0.00022
O15 0.00085 -0.00086 0.00032
O16 0.00020 -0.00011 0.00010
O17 0.00005 -0.00034 -0.00022
O18 0.00019 -0.00046 0.00026
O19 -0.00003 -0.00030 0.00031
O20 -0.00010 0.00039 -0.00024
O21 -0.00009 0.00040 0.00028
O22 -0.00014 0.00035 0.00007
O23 0.00034 0.00029 -0.00034
O24 -0.00033 0.00069 0.00030
Fe1 -0.00015 -0.00034 0.00014
Fe2 0.00027 0.00001 0.00007
Fe3 -0.00004 -0.00006 -0.00035
Fe4 -0.00051 -0.00022 -0.00017
Fe5 -0.00004 -0.00001 0.00007
Fe6 0.00001 -0.00046 -0.00010
Fe7 0.00000 -0.00001 -0.00012
Fe8 0.00000 0.00004 0.00031
Ni1 0.00010 0.00010 -0.00072
Ni2 -0.00015 0.00024 0.00018
Ni3 -0.00014 0.00004 0.00060
Ni4 0.00011 0.00015 0.00005
Ni5 -0.00003 -0.00030 -0.00013
Ni6 0.00010 0.00037 -0.00022
Ni7 -0.00006 0.00010 -0.00003
Ni8 0.00003 0.00015 0.00000
Cu1 0.00000 -0.00013 0.00001
Cu2 -0.00019 0.00082 -0.00004
Cu3 -0.00039 0.00028 0.00006
Cu4 0.00044 -0.00044 0.00002
Cu5 0.00035 -0.00008 0.00003
Cu6 -0.00069 0.00077 -0.00003
Cu7 0.00029 0.00009 0.00000
Cu8 0.00003 -0.00045 0.00006

O1 moved by 0.00002 -0.01500 0.00000
O1 0.00668 0.14860 -0.00632
O2 0.00670 -0.00403 0.01283
O3 0.00135 -0.00098 0.00011
O4 0.00110 0.00807 -0.00148
O5 0.00039 0.00026 -0.00016
O6 0.00001 -0.00029 0.00021
O7 0.02219 -0.00629 0.00595
O8 -0.00771 -0.00577 -0.01494
O9 -0.00077 0.00051 -0.00006
O10 0.00630 -0.00277 0.00807
O11 0.00041 -0.00029 -0.00064
O12 -0.00056 0.00051 0.00015
O13 -0.02061 -0.00587 -0.00477
O14 0.00062 -0.00776 0.00067
O15 0.00069 -0.00223 0.00005
O16 -0.00655 -0.00404 -0.00920
O17 0.00005 -0.00024 -0.00035
O18 0.00019 -0.00041 0.00012
O19 -0.00028 -0.04268 0.00103
O20 0.00003 0.00866 -0.00019
O21 -0.00023 0.00173 0.00019
O22 0.00001 -0.00222 0.00030
O23 0.00034 0.00018 -0.00044
O24 -0.00033 0.00064 0.00016
Fe1 -0.00214 -0.01144 -0.00133
Fe2 -0.00188 -0.00047 -0.00100
Fe3 -0.00005 -0.00029 -0.00019
Fe4 -0.00564 -0.00371 0.00056
Fe5 -0.00019 -0.00002 0.00014
Fe6 0.00001 0.00296 0.00047
Fe7 0.00013 0.00000 0.00013
Fe8 0.00002 0.00027 0.00047
Ni1 0.00823 -0.02239 -0.01381
Ni2 -0.00010 -0.00188 0.00057
Ni3 -0.00963 -0.02962 0.01624
Ni4 -0.00113 -0.01298 0.00652
Ni5 -0.00045 0.00264 -0.00086
Ni6 0.00060 0.00494 -0.00022
Ni7 0.00147 -0.00041 0.00134
Ni8 0.00052 -0.01095 -0.00117
Cu1 0.00065 -0.00041 -0.00164
Cu2 -0.00015 0.00082 0.00004
Cu3 -0.00083 -0.00007 0.00173
Cu4 0.00040 -0.00045 0.00020
Cu5 0.00039 -0.00051 0.00033
Cu6 -0.00068 0.00069 0.00011
Cu7 0.00030 0.00053 -0.00010
Cu8 0.00004 -0.00038 0.00016

O1 moved by -0.00002 0.01500 0.00000
O1 -0.00768 -0.14815 0.00721
O2 -0.00669 0.00549 -0.01319
O3 -0.00044 -0.00108 0.00035
O4 -0.00084 -0.00913 0.00105
O5 0.00064 0.00020 -0.00039
O6 0.00008 -0.00030 0.00042
O7 -0.02153 0.00641 -0.00555
O8 0.00727 0.00444 0.01503
O9 0.00035 0.00054 0.00055
O10 -0.00668 0.00320 -0.00860
O11 0.00024 -0.00039 -0.00001
O12 -0.00062 0.00051 0.00049
O13 0.02021 0.00583 0.00463
O14 -0.00251 0.00734 -0.00109
O15 0.00100 0.00049 0.00061
O16 0.00685 0.00387 0.00928
O17 0.00005 -0.00044 -0.00008
O18 0.00018 -0.00052 0.00041
O19 0.00025 0.04234 -0.00049
O20 -0.00012 -0.00790 -0.00047
O21 0.00005 -0.00094 0.00036
O22 -0.00019 0.00291 -0.00027
O23 0.00033 0.00041 -0.00023
O24 -0.00033 0.00075 0.00044
Fe1 0.00184 0.01078 0.00164
Fe2 0.00241 0.00046 0.00112
Fe3 -0.00003 0.00018 -0.00051
Fe4 0.00389 0.00452 0.00014
Fe5 0.00010 0.00001 -0.00001
Fe6 0.00003 -0.00387 -0.00067
Fe7 -0.00013 -0.00003 -0.00038
Fe8 -0.00002 -0.00019 0.00014
Ni1 -0.00692 0.02046 0.01080
Ni2 -0.00020 0.00234 -0.00022
Ni3 0.01061 0.03190 -0.01687
Ni4 0.00061 0.01183 -0.00534
Ni5 0.00048 -0.00324 0.00066
Ni6 -0.00047 -0.00421 -0.00028
Ni7 -0.00158 0.00062 -0.00140
Ni8 -0.00019 0.01128 0.00137
Cu1 -0.00065 0.00015 0.00166
Cu2 -0.00024 0.00082 -0.00013
Cu3 0.00006 0.00063 -0.00162
Cu4 0.00049 -0.00044 -0.00017
Cu5 0.00031 0.00035 -0.00027
Cu6 -0.00069 0.00085 -0.00017
Cu7 0.00030 -0.00037 0.00011
Cu8 0.00002 -0.00053 -0.00004

O1 moved by -0.01299 0.00751 -0.00001
O1 0.11654 -0.06709 -0.00108
O2 0.00027 0.01009 -0.01359
O3 0.00094 -0.00025 0.00018
O4 -0.00641 -0.00415 0.00941
O5 0.00054 0.00015 -0.00056
O6 0.00009 -0.00033 0.00025
O7 -0.03788 0.02214 0.00030
O8 0.00645 -0.00485 -0.00046
O9 0.00090 -0.00029 0.00016
O10 -0.00013 0.00779 -0.00943
O11 0.00024 -0.00030 -0.00039
O12 -0.00059 0.00054 0.00028
O13 -0.01647 -0.01562 0.00563
O14 -0.00962 0.00453 0.00030
O15 -0.00046 -0.00032 0.00035
O16 0.00784 -0.00425 0.00051
O17 0.00013 -0.00039 -0.00028
O18 0.00019 -0.00050 0.00019
O19 0.00543 0.02178 -0.00508
O20 -0.00836 -0.00463 0.01360
O21 -0.00038 -0.00011 0.00037
O22 -0.00163 0.00173 0.00001
O23 0.00044 0.00030 -0.00012
O24 -0.00036 0.00072 0.00025
Fe1 0.00220 0.00530 0.00152
Fe2 0.00341 -0.00170 -0.00034
Fe3 -0.00028 0.00006 -0.00028
Fe4 -0.00436 -0.00274 -0.00189
Fe5 0.00018 -0.00013 0.00012
Fe6 -0.00168 -0.00200 0.00133
Fe7 0.00009 0.00012 -0.00016
Fe8 -0.00008 -0.00007 0.00047
Ni1 -0.01710 0.01609 0.01021
Ni2 -0.00201 0.00133 0.00003
Ni3 -0.01099 0.00556 0.00177
Ni4 -0.00978 0.00513 -0.00069
Ni5 0.00324 -0.00230 -0.00001
Ni6 0.00343 -0.00131 -0.00031
Ni7 0.00037 0.00165 -0.00130
Ni8 -0.02333 0.00707 -0.01161
Cu1 -0.00026 0.00037 0.00168
Cu2 -0.00017 0.00086 0.00004
Cu3 -0.00003 0.00007 0.00015
Cu4 0.00052 -0.00047 0.00008
Cu5 -0.00007 0.00016 0.00005
Cu6 -0.00076 0.00081 0.00001
Cu7 -0.00034 0.00013 -0.00166
Cu8 0.00000 -0.00049 0.00004

O1 moved by 0.01299 -0.00751 0.00001
O1 -0.11579 0.06875 0.00146
O2 -0.00048 -0.00880 0.01329
O3 -0.00002 -0.00180 0.00029
O4 0.00676 0.00317 -0.01006
O5 0.00049 0.00032 0.00002
O6 0.00001 -0.00027 0.00039
O7 0.03853 -0.02204 0.00004
O8 -0.00711 0.00344 0.00011
O9 -0.00131 0.00134 0.00033
O10 -0.00010 -0.00726 0.00888
O11 0.00041 -0.00039 -0.00025
O12 -0.00058 0.00048 0.00037
O13 0.01616 0.01570 -0.00577
O14 0.00790 -0.00496 -0.00077
O15 0.00216 -0.00141 0.00032
O16 -0.00740 0.00413 -0.00019
O17 -0.00003 -0.00029 -0.00015
O18 0.00018 -0.00043 0.00035
O19 -0.00543 -0.02227 0.00561
O20 0.00810 0.00522 -0.01386
O21 0.00020 0.00090 0.00019
O22 0.00129 -0.00111 0.00003
O23 0.00023 0.00029 -0.00054
O24 -0.00030 0.00067 0.00036
Fe1 -0.00097 -0.00607 -0.00005
Fe2 -0.00288 0.00170 0.00047
Fe3 0.00020 -0.00017 -0.00042
Fe4 0.00252 0.00360 0.00269
Fe5 -0.00027 0.00011 0.00000
Fe6 0.00172 0.00108 -0.00156
Fe7 -0.00010 -0.00014 -0.00010
Fe8 0.00009 0.00016 0.00013
Ni1 0.01848 -0.01797 -0.01315
Ni2 0.00172 -0.00085 0.00031
Ni3 0.01052 -0.00574 -0.00027
Ni4 0.01013 -0.00467 0.00074
Ni5 -0.00334 0.00162 -0.00016
Ni6 -0.00317 0.00213 -0.00016
Ni7 -0.00051 -0.00145 0.00123
Ni8 0.02109 -0.00676 0.01011
Cu1 0.00025 -0.00064 -0.00167
Cu2 -0.00022 0.00079 -0.00013
Cu3 -0.00075 0.00048 -0.00003
Cu4 0.00037 -0.00041 -0.00005
Cu5 0.00077 -0.00032 0.00001
Cu6 -0.00062 0.00073 -0.00008
Cu7 0.00093 0.00003 0.00165
Cu8 0.00006 -0.00042 0.00006

O1 moved by 0.00156 0.00000 -0.01492
O1 -0.01995 -0.00729 0.17584
O2 -0.00602 0.01131 -0.01190
O3 0.00002 -0.00069 -0.00410
O4 0.01189 -0.00189 -0.01187
O5 0.00063 0.00010 -0.00509
O6 0.00006 -0.00026 -0.00446
O7 0.00684 0.00368 0.02170
O8 -0.00844 -0.01353 -0.01585
O9 0.00006 -0.00015 -0.00423
O10 -0.00604 0.00835 -0.01007
O11 0.00043 -0.00018 -0.00507
O12 -0.00057 0.00049 -0.00451
O13 0.00537 -0.00414 0.02154
O14 -0.00068 -0.00123 0.00053
O15 0.00092 -0.00052 -0.00547
O16 -0.00487 -0.00895 -0.00921
O17 0.00006 -0.00029 -0.00488
O18 0.00016 -0.00045 -0.00453
O19 -0.00743 -0.00100 0.02281
O20 0.01420 0.00125 -0.01526
O21 0.00050 -0.00040 -0.00428
O22 0.00021 0.00031 0.00222
O23 0.00013 0.00034 -0.00520
O24 -0.00033 0.00070 -0.00449
Fe1 0.00092 0.00081 -0.02588
Fe2 0.00057 0.00277 0.00666
Fe3 0.00000 -0.00007 0.00511
Fe4 -0.00012 0.00085 -0.02482
Fe5 -0.00006 0.00004 0.00551
Fe6 -0.00215 0.00017 0.00599
Fe7 0.00001 -0.00009 0.00535
Fe8 -0.00003 0.00006 0.00574
Ni1 0.00705 -0.01015 -0.02996
Ni2 0.00022 0.00011 0.00477
Ni3 0.01053 0.01596 -0.03356
Ni4 0.00324 0.00607 -0.02534
Ni5 -0.00060 -0.00014 -0.01134
Ni6 -0.00022 -0.00005 -0.01321
Ni7 0.00056 -0.00151 0.00358
Ni8 -0.00680 -0.00023 -0.02618
Cu1 -0.00065 0.00055 0.00416
Cu2 -0.00019 0.00079 0.00399
Cu3 -0.00095 -0.00059 0.00449
Cu4 0.00043 -0.00043 0.00412
Cu5 0.00028 -0.00027 0.00374
Cu6 -0.00065 0.00074 0.00416
Cu7 0.00136 -0.00024 0.00459
Cu8 0.00003 -0.00045 0.00418

O1 moved by -0.00156 0.00000 0.01492
O1 0.01972 0.00766 -0.17629
O2 0.00607 -0.01017 0.01159
O3 0.00089 -0.00137 0.00456
O4 -0.01126 0.00077 0.01104
O5 0.00040 0.00037 0.00454
O6 0.00004 -0.00033 0.00509
O7 -0.00615 -0.00357 -0.02135
O8 0.00812 0.01262 0.01612
O9 -0.00047 0.00120 0.00472
O10 0.00561 -0.00771 0.00944
O11 0.00022 -0.00051 0.00442
O12 -0.00060 0.00054 0.00515
O13 -0.00576 0.00410 -0.02165
O14 -0.00109 0.00077 -0.00104
O15 0.00078 -0.00120 0.00612
O16 0.00517 0.00857 0.00926
O17 0.00004 -0.00039 0.00444
O18 0.00021 -0.00047 0.00507
O19 0.00738 0.00038 -0.02225
O20 -0.01484 -0.00057 0.01519
O21 -0.00067 0.00118 0.00484
O22 -0.00048 0.00037 -0.00195
O23 0.00054 0.00025 0.00454
O24 -0.00033 0.00069 0.00509
Fe1 -0.00026 -0.00150 0.02689
Fe2 -0.00003 -0.00271 -0.00653
Fe3 -0.00007 -0.00004 -0.00581
Fe4 -0.00157 -0.00014 0.02546
Fe5 -0.00003 -0.00006 -0.00538
Fe6 0.00214 -0.00108 -0.00622
Fe7 -0.00002 0.00007 -0.00560
Fe8 0.00004 0.00003 -0.00513
Ni1 -0.00613 0.00900 0.02751
Ni2 -0.00050 0.00037 -0.00441
Ni3 -0.00989 -0.01419 0.03349
Ni4 -0.00365 -0.00689 0.02645
Ni5 0.00054 -0.00046 0.01097
Ni6 0.00043 0.00078 0.01292
Ni7 -0.00068 0.00169 -0.00365
Ni8 0.00603 0.00056 0.02559
Cu1 0.00065 -0.00082 -0.00413
Cu2 -0.00019 0.00085 -0.00408
Cu3 0.00019 0.00117 -0.00439
Cu4 0.00045 -0.00046 -0.00409
Cu5 0.00043 0.00011 -0.00367
Cu6 -0.00072 0.00081 -0.00423
Cu7 -0.00079 0.00042 -0.00460
Cu8 0.00004 -0.00046 -0.00407

O2 moved by 0.00002 -0.01500 0.00000
O1 0.00817 -0.00445 0.01144
O2 0.01367 0.20693 -0.02080
O3 0.00043 -0.00118 0.00072
O4 -0.00048 -0.00042 0.00002
O5 0.00046 0.00462 0.00030
O6 -0.00002 -0.00042 0.00083
O7 -0.00052 0.00839 0.00111
O8 0.00303 -0.04031 -0.00268
O9 -0.00028 0.00071 0.00076
O10 -0.00028 -0.00112 0.00027
O11 0.00038 -0.00043 0.00010
O12 -0.00058 0.00070 0.00079
O13 -0.00103 -0.00612 0.00039
O14 -0.02189 -0.00572 -0.00527
O15 0.00097 -0.00088 0.00087
O16 -0.00001 0.00128 0.00067
O17 0.00005 -0.00039 0.00033
O18 0.00033 -0.00031 0.00099
O19 -0.00781 -0.00599 -0.01078
O20 0.01648 -0.00314 0.00102
O21 -0.00016 0.00045 0.00070
O22 0.00075 0.00033 0.00079
O23 0.00031 0.00014 0.00016
O24 -0.00043 0.00071 0.00059
Fe1 -0.04082 -0.07855 0.04709
Fe2 0.00033 0.00003 -0.00058
Fe3 0.00021 -0.00048 -0.00091
Fe4 -0.00254 0.00220 -0.00011
Fe5 -0.00031 0.00013 -0.00058
Fe6 0.00000 -0.00058 -0.00084
Fe7 0.00006 -0.00005 -0.00049
Fe8 -0.00004 0.00022 -0.00032
Ni1 0.00001 -0.00268 -0.00056
Ni2 -0.00012 0.00026 -0.00023
Ni3 -0.00048 0.00278 0.00041
Ni4 0.00466 -0.01040 0.00502
Ni5 0.00196 -0.00078 0.00051
Ni6 0.02715 -0.05705 -0.02964
Ni7 -0.00009 0.00006 -0.00044
Ni8 -0.00151 0.00004 -0.00138
Cu1 0.00003 -0.00906 -0.00065
Cu2 -0.00020 0.00081 -0.00047
Cu3 -0.00036 -0.00024 0.00120
Cu4 0.00045 -0.00042 -0.00042
Cu5 -0.00005 -0.00003 0.00099
Cu6 -0.00067 0.00079 -0.00049
Cu7 0.00070 0.00026 -0.00009
Cu8 0.00002 -0.00045 -0.00033

O2 moved by -0.00002 0.01500 0.00000
O1 -0.00814 0.00506 -0.01187
O2 -0.02096 -0.20695 0.02890
O3 0.00049 -0.00088 -0.00028
O4 0.00083 -0.00068 -0.00060
O5 0.00056 -0.00410 -0.00070
O6 0.00012 -0.00017 -0.00021
O7 0.00118 -0.00834 -0.00064
O8 -0.00368 0.03945 0.00261
O9 -0.00014 0.00034 -0.00029
O10 -0.00002 0.00160 -0.00073
O11 0.00027 -0.00026 -0.00076
O12 -0.00059 0.00033 -0.00017
O13 0.00077 0.00626 -0.00057
O14 0.02029 0.00528 0.00487
O15 0.00072 -0.00084 -0.00024
O16 0.00042 -0.00150 -0.00049
O17 0.00005 -0.00029 -0.00078
O18 0.00005 -0.00061 -0.00047
O19 0.00765 0.00547 0.01129
O20 -0.01671 0.00383 -0.00142
O21 -0.00002 0.00035 -0.00015
O22 -0.00105 0.00037 -0.00067
O23 0.00037 0.00045 -0.00086
O24 -0.00023 0.00068 -0.00001
Fe1 0.04450 0.08310 -0.05118
Fe2 0.00020 -0.00001 0.00073
Fe3 -0.00028 0.00037 0.00024
Fe4 0.00171 -0.00255 -0.00019
Fe5 0.00022 -0.00014 0.00074
Fe6 0.00002 -0.00033 0.00065
Fe7 -0.00008 0.00001 0.00026
Fe8 0.00005 -0.00014 0.00095
Ni1 0.00019 0.00289 -0.00089
Ni2 -0.00017 0.00021 0.00060
Ni3 0.00022 -0.00271 0.00081
Ni4 -0.00401 0.01053 -0.00472
Ni5 -0.00204 0.00019 -0.00075
Ni6 -0.02422 0.05360 0.02615
Ni7 -0.00004 0.00014 0.00039
Ni8 0.00157 0.00026 0.00139
Cu1 0.00005 0.00862 -0.00066
Cu2 -0.00019 0.00083 0.00039
Cu3 -0.00043 0.00082 -0.00117
Cu4 0.00044 -0.00046 0.00047
Cu5 0.00078 -0.00013 -0.00095
Cu6 -0.00070 0.00076 0.00044
Cu7 -0.00013 -0.00008 0.00010
Cu8 0.00004 -0.00045 0.00046

O2 moved by -0.01299 0.00751 -0.00001
O1 -0.00022 0.00855 -0.01090
O2 0.14673 -0.08496 0.00388
O3 0.00037 -0.00101 0.00026
O4 0.00115 -0.00112 -0.00023
O5 0.00438 -0.00201 -0.00013
O6 0.00018 -0.00025 0.00013
O7 -0.00761 -0.00378 0.01150
O8 0.00281 0.01747 -0.00260
O9 -0.00024 0.00051 0.00034
O10 -0.00111 0.00074 -0.00010
O11 0.00022 -0.00028 -0.00019
O12 -0.00046 0.00042 0.00036
O13 -0.00404 0.00183 0.00048
O14 -0.01518 -0.01265 0.00286
O15 0.00089 -0.00081 0.00030
O16 -0.00009 -0.00065 0.00025
O17 -0.00003 -0.00027 -0.00034
O18 0.00010 -0.00042 0.00029
O19 0.00648 -0.00406 0.00028
O20 -0.02690 0.01644 -0.00048
O21 -0.00002 0.00035 0.00031
O22 0.00020 0.00081 0.00001
O23 0.00028 0.00034 -0.00030
O24 -0.00031 0.00056 0.00055
Fe1 -0.00505 0.00445 -0.00171
Fe2 0.00023 -0.00001 -0.00001
Fe3 -0.00004 0.00018 -0.00047
Fe4 0.00439 -0.00324 0.00006
Fe5 -0.00025 -0.00015 0.00014
Fe6 0.00008 -0.00047 -0.00018
Fe7 -0.00013 0.00007 -0.00016
Fe8 0.00023 -0.00006 0.00028
Ni1 -0.00219 0.00136 -0.00072
Ni2 -0.00014 0.00025 0.00018
Ni3 -0.00152 -0.00120 0.00130
Ni4 -0.06253 0.00596 -0.03190
Ni5 0.00051 0.00165 -0.00075
Ni6 -0.03507 0.05113 0.02926
Ni7 -0.00009 0.00011 -0.00006
Ni8 0.00223 -0.00118 0.00000
Cu1 -0.00787 0.00448 -0.00161
Cu2 -0.00019 0.00083 -0.00004
Cu3 -0.00015 0.00046 -0.00003
Cu4 0.00045 -0.00045 -0.00002
Cu5 0.00032 -0.00039 0.00005
Cu6 -0.00069 0.00078 -0.00005
Cu7 -0.00018 0.00033 -0.00009
Cu8 0.00004 -0.00047 0.00000

O2 moved by 0.01299 -0.00751 0.00001
O1 0.00050 -0.00782 0.01052
O2 -0.14364 0.09191 0.00208
O3 0.00055 -0.00105 0.00019
O4 -0.00080 0.00002 -0.00034
O5 -0.00334 0.00251 -0.00024
O6 -0.00008 -0.00034 0.00051
O7 0.00834 0.00397 -0.01121
O8 -0.00329 -0.01866 0.00251
O9 -0.00018 0.00055 0.00015
O10 0.00080 -0.00027 -0.00035
O11 0.00043 -0.00041 -0.00048
O12 -0.00071 0.00060 0.00028
O13 0.00363 -0.00194 -0.00059
O14 0.01345 0.01226 -0.00332
O15 0.00081 -0.00092 0.00035
O16 0.00049 0.00045 -0.00004
O17 0.00012 -0.00040 -0.00011
O18 0.00028 -0.00050 0.00025
O19 -0.00651 0.00354 0.00040
O20 0.02668 -0.01567 -0.00009
O21 -0.00016 0.00044 0.00025
O22 -0.00048 -0.00011 0.00013
O23 0.00040 0.00024 -0.00036
O24 -0.00035 0.00083 0.00005
Fe1 0.00415 -0.00621 0.00260
Fe2 0.00030 0.00003 0.00015
Fe3 -0.00004 -0.00030 -0.00022
Fe4 -0.00549 0.00268 -0.00032
Fe5 0.00016 0.00013 -0.00001
Fe6 -0.00005 -0.00044 -0.00003
Fe7 0.00013 -0.00009 -0.00009
Fe8 -0.00022 0.00015 0.00033
Ni1 0.00238 -0.00117 -0.00073
Ni2 -0.00015 0.00022 0.00019
Ni3 0.00125 0.00127 -0.00011
Ni4 0.05834 -0.00608 0.02928
Ni5 -0.00058 -0.00224 0.00049
Ni6 0.03715 -0.05459 -0.03251
Ni7 -0.00004 0.00008 0.00000
Ni8 -0.00217 0.00148 0.00000
Cu1 0.00779 -0.00485 0.00018
Cu2 -0.00020 0.00082 -0.00005
Cu3 -0.00063 0.00010 0.00013
Cu4 0.00044 -0.00043 0.00005
Cu5 0.00039 0.00022 0.00001
Cu6 -0.00068 0.00077 -0.00001
Cu7 0.00077 -0.00016 0.00005
Cu8 0.00003 -0.00044 0.00011

O2 moved by 0.00156 0.00000 -0.01492
O1 -0.00843 0.01269 -0.01223
O2 -0.03269 -0.02600 0.30108
O3 0.00031 -0.00073 -0.00407
O4 0.00020 -0.00081 -0.00457
O5 0.00027 0.00076 0.00047
O6 0.00037 -0.00030 -0.00404
O7 0.01754 -0.00028 -0.01478
O8 -0.00376 0.00235 0.01927
O9 0.00020 -0.00004 -0.00420
O10 -0.00008 0.00057 -0.00616
O11 0.00032 -0.00019 -0.00428
O12 -0.00059 0.00053 -0.00398
O13 -0.00041 -0.00148 0.00133
O14 0.00546 -0.00033 0.01899
O15 0.00064 -0.00053 -0.00400
O16 0.00055 -0.00034 -0.00419
O17 0.00018 -0.00027 -0.00417
O18 0.00005 -0.00074 -0.00413
O19 -0.00583 -0.00991 -0.00841
O20 0.00245 -0.00022 0.01879
O21 0.00021 -0.00023 -0.00416
O22 -0.00047 0.00055 -0.00441
O23 0.00033 0.00028 -0.00409
O24 -0.00049 0.00099 -0.00414
Fe1 0.03160 0.05575 -0.05597
Fe2 0.00025 0.00060 0.00654
Fe3 -0.00085 0.00125 0.00483
Fe4 -0.00049 0.00098 -0.01860
Fe5 0.00150 -0.00004 0.00521
Fe6 -0.00049 -0.00017 0.00635
Fe7 0.00002 0.00000 0.00396
Fe8 -0.00078 -0.00128 0.00548
Ni1 0.00063 0.00048 0.00507
Ni2 -0.00015 0.00024 0.00384
Ni3 -0.00194 -0.00016 0.00450
Ni4 -0.02926 0.00075 -0.03861
Ni5 0.00064 -0.00269 0.00362
Ni6 0.02092 -0.03575 -0.04412
Ni7 0.00003 -0.00007 0.00346
Ni8 0.00075 0.00191 0.00436
Cu1 0.00169 0.00178 -0.16141
Cu2 -0.00016 0.00079 0.00367
Cu3 -0.00059 -0.00023 -0.00444
Cu4 0.00044 -0.00041 0.00380
Cu5 0.00008 -0.00043 -0.00447
Cu6 -0.00069 0.00074 0.00369
Cu7 0.00044 0.00023 -0.00456
Cu8 0.00000 -0.00042 0.00384

O2 moved by -0.00156 0.00000 0.01492
O1 0.00839 -0.01178 0.01176
O2 0.03107 0.02701 -0.31407
O3 0.00062 -0.00133 0.00455
O4 0.00016 -0.00028 0.00405
O5 0.00079 -0.00031 -0.00087
O6 -0.00027 -0.00029 0.00470
O7 -0.01643 0.00030 0.01487
O8 0.00318 -0.00359 -0.01947
O9 -0.00062 0.00110 0.00471
O10 -0.00022 -0.00009 0.00572
O11 0.00033 -0.00051 0.00367
O12 -0.00058 0.00050 0.00465
O13 0.00006 0.00142 -0.00133
O14 -0.00716 -0.00014 -0.01956
O15 0.00105 -0.00120 0.00468
O16 -0.00015 0.00013 0.00443
O17 -0.00008 -0.00040 0.00378
O18 0.00032 -0.00018 0.00469
O19 0.00567 0.00916 0.00890
O20 -0.00271 0.00092 -0.01939
O21 -0.00039 0.00102 0.00474
O22 0.00018 0.00014 0.00457
O23 0.00035 0.00031 0.00346
O24 -0.00017 0.00039 0.00477
Fe1 -0.03049 -0.05370 0.05584
Fe2 0.00029 -0.00059 -0.00644
Fe3 0.00078 -0.00138 -0.00555
Fe4 -0.00053 -0.00139 0.01813
Fe5 -0.00161 0.00002 -0.00511
Fe6 0.00051 -0.00074 -0.00660
Fe7 -0.00003 -0.00003 -0.00423
Fe8 0.00079 0.00138 -0.00490
Ni1 -0.00042 -0.00027 -0.00655
Ni2 -0.00014 0.00024 -0.00350
Ni3 0.00163 0.00023 -0.00333
Ni4 0.02833 -0.00047 0.03857
Ni5 -0.00071 0.00206 -0.00392
Ni6 -0.01966 0.03444 0.04290
Ni7 -0.00016 0.00027 -0.00354
Ni8 -0.00068 -0.00157 -0.00440
Cu1 -0.00159 -0.00228 0.17584
Cu2 -0.00023 0.00085 -0.00378
Cu3 -0.00018 0.00080 0.00462
Cu4 0.00045 -0.00047 -0.00379
Cu5 0.00064 0.00027 0.00461
Cu6 -0.00069 0.00080 -0.00377
Cu7 0.00015 -0.00007 0.00465
Cu8 0.00007 -0.00049 -0.00375

O3 moved by 0.00002 -0.01500 0.00000
O1 0.00103 0.00039 0.00031
O2 -0.00010 0.00056 0.00004
O3 0.01303 0.19173 -0.02383
O4 -0.00750 -0.00626 -0.01344
O5 0.00048 0.00013 0.00003
O6 0.00007 0.00368 0.00016
O7 0.00015 0.00143 0.00061
O8 -0.00030 -0.00049 0.00025
O9 0.00214 -0.03924 -0.00249
O10 -0.00246 -0.00762 0.00004
O11 0.00034 -0.00020 -0.00006
O12 -0.00055 0.00050 0.00045
O13 -0.00038 -0.00146 0.00016
O14 -0.00077 -0.00022 0.00012
O15 -0.02109 -0.00915 -0.00327
O16 -0.00073 0.00746 0.00126
O17 0.00015 -0.00021 0.00026
O18 0.00025 -0.00049 0.00069
O19 -0.00067 -0.00028 0.00037
O20 -0.00016 0.00034 -0.00003
O21 0.01637 -0.00478 0.00175
O22 0.00743 -0.00432 0.01354
O23 0.00024 0.00032 -0.00024
O24 -0.00035 0.00056 0.00060
Fe1 -0.00018 -0.00036 -0.00029
Fe2 0.00632 -0.00714 0.00632
Fe3 -0.00019 0.00007 -0.00074
Fe4 -0.00054 -0.00030 -0.00057
Fe5 0.00008 -0.00008 -0.00014
Fe6 -0.03460 -0.06975 0.04338
Fe7 -0.00014 0.00015 -0.00056
Fe8 0.00017 -0.00031 0.00002
Ni1 -0.00004 -0.00267 -0.00054
Ni2 0.02365 -0.05046 -0.02635
Ni3 -0.00042 0.00289 0.00069
Ni4 0.00013 0.00018 -0.00013
Ni5 0.00230 -0.00076 0.00045
Ni6 0.00014 0.00039 -0.00047
Ni7 -0.00110 0.00366 -0.00057
Ni8 -0.00161 0.00008 -0.00106
Cu1 -0.00001 -0.00014 -0.00025
Cu2 -0.00044 -0.00645 0.00231
Cu3 -0.00039 0.00030 -0.00019
Cu4 0.00052 -0.00167 0.00130
Cu5 0.00036 -0.00007 -0.00025
Cu6 -0.00149 0.00060 0.00045
Cu7 0.00029 0.00009 -0.00021
Cu8 0.00050 -0.00044 0.00013

O3 moved by -0.00002 0.01500 0.00000
O1 -0.00081 0.00029 -0.00058
O2 0.00002 0.00086 -0.00055
O3 -0.00511 -0.19262 0.01668
O4 0.00792 0.00508 0.01293
O5 0.00056 0.00033 -0.00058
O6 0.00005 -0.00431 0.00030
O7 0.00056 -0.00131 -0.00018
O8 -0.00027 -0.00078 -0.00033
O9 -0.00254 0.03987 0.00298
O10 0.00199 0.00795 -0.00045
O11 0.00031 -0.00049 -0.00059
O12 -0.00062 0.00052 0.00018
O13 0.00002 0.00141 -0.00024
O14 -0.00100 -0.00027 -0.00057
O15 0.02265 0.00736 0.00387
O16 0.00117 -0.00762 -0.00111
O17 -0.00006 -0.00047 -0.00070
O18 0.00012 -0.00043 -0.00015
O19 0.00061 -0.00032 0.00023
O20 -0.00005 0.00042 -0.00043
O21 -0.01657 0.00564 -0.00120
O22 -0.00756 0.00506 -0.01322
O23 0.00044 0.00027 -0.00043
O24 -0.00031 0.00083 0.00002
Fe1 -0.00012 -0.00032 0.00057
Fe2 -0.00649 0.00727 -0.00651
Fe3 0.00010 -0.00019 0.00004
Fe4 -0.00049 -0.00014 0.00024
Fe5 -0.00016 0.00006 0.00026
Fe6 0.03114 0.06424 -0.03984
Fe7 0.00014 -0.00018 0.00031
Fe8 -0.00018 0.00040 0.00058
Ni1 0.00023 0.00285 -0.00090
Ni2 -0.02656 0.05479 0.02949
Ni3 0.00013 -0.00278 0.00050
Ni4 0.00009 0.00012 0.00024
Ni5 -0.00233 0.00015 -0.00071
Ni6 0.00007 0.00034 0.00001
Ni7 0.00088 -0.00349 0.00047
Ni8 0.00166 0.00023 0.00104
Cu1 0.00000 -0.00012 0.00026
Cu2 -0.00002 0.00819 -0.00106
Cu3 -0.00039 0.00026 0.00030
Cu4 0.00037 0.00076 -0.00119
Cu5 0.00034 -0.00009 0.00031
Cu6 0.00010 0.00094 -0.00048
Cu7 0.00030 0.00008 0.00021
Cu8 -0.00043 -0.00046 -0.00002

O3 moved by -0.01299 0.00751 -0.00001
O1 0.00057 0.00108 -0.00064
O2 -0.00011 0.00076 -0.00055
O3 0.16696 -0.09192 0.01617
O4 0.00629 -0.00534 -0.00160
O5 0.00068 0.00026 -0.00075
O6 0.00354 -0.00230 0.00027
O7 0.00008 -0.00051 0.00010
O8 -0.00033 -0.00069 -0.00024
O9 0.00351 0.01752 -0.00124
O10 -0.00793 0.00228 -0.00037
O11 0.00046 -0.00041 -0.00059
O12 -0.00071 0.00057 0.00004
O13 -0.00147 0.00053 -0.00031
O14 -0.00084 -0.00021 -0.00057
O15 -0.01720 -0.01552 0.00378
O16 -0.00831 -0.00377 0.01308
O17 -0.00006 -0.00032 -0.00052
O18 0.00020 -0.00039 -0.00014
O19 0.00106 -0.00115 -0.00013
O20 -0.00001 0.00036 -0.00053
O21 -0.03279 0.02181 0.00288
O22 -0.00077 0.00899 -0.01317
O23 0.00031 0.00020 -0.00043
O24 -0.00032 0.00072 0.00017
Fe1 -0.00007 -0.00039 0.00051
Fe2 -0.06941 0.00541 -0.03868
Fe3 0.00004 -0.00026 0.00007
Fe4 -0.00064 -0.00023 0.00027
Fe5 -0.00005 0.00013 0.00026
Fe6 -0.00287 0.00904 -0.00672
Fe7 0.00003 -0.00020 0.00026
Fe8 -0.00021 0.00037 0.00058
Ni1 -0.00235 0.00135 -0.00092
Ni2 -0.03419 0.05041 0.02945
Ni3 -0.00106 -0.00126 0.00159
Ni4 0.00007 0.00017 0.00028
Ni5 0.00067 0.00187 -0.00068
Ni6 0.00015 0.00040 0.00004
Ni7 0.00262 -0.00250 0.00038
Ni8 0.00235 -0.00151 -0.00007
Cu1 0.00000 -0.00013 0.00028
Cu2 -0.00670 0.00436 -0.00080
Cu3 -0.00038 0.00027 0.00028
Cu4 0.00069 -0.00005 -0.00006
Cu5 0.00035 -0.00008 0.00028
Cu6 -0.00123 0.00017 -0.00040
Cu7 0.00030 0.00007 0.00022
Cu8 -0.00099 0.00023 -0.00109

O3 moved by 0.01299 -0.00751 0.00001
O1 -0.00037 -0.00042 0.00037
O2 0.00003 0.00067 0.00004
O3 -0.17044 0.08438 -0.02323
O4 -0.00599 0.00424 0.00098
O5 0.00035 0.00021 0.00020
O6 -0.00342 0.00167 0.00019
O7 0.00064 0.00062 0.00031
O8 -0.00024 -0.00059 0.00017
O9 -0.00398 -0.01642 0.00172
O10 0.00781 -0.00174 -0.00004
O11 0.00019 -0.00028 -0.00007
O12 -0.00046 0.00046 0.00061
O13 0.00113 -0.00056 0.00023
O14 -0.00092 -0.00028 0.00012
O15 0.01900 0.01387 -0.00317
O16 0.00876 0.00347 -0.01281
O17 0.00016 -0.00036 0.00008
O18 0.00017 -0.00054 0.00068
O19 -0.00113 0.00055 0.00075
O20 -0.00019 0.00040 0.00007
O21 0.03295 -0.02124 -0.00232
O22 0.00037 -0.00841 0.01349
O23 0.00037 0.00039 -0.00024
O24 -0.00034 0.00066 0.00043
Fe1 -0.00023 -0.00029 -0.00023
Fe2 0.07554 -0.00468 0.04250
Fe3 -0.00012 0.00013 -0.00078
Fe4 -0.00038 -0.00021 -0.00061
Fe5 -0.00004 -0.00015 -0.00014
Fe6 0.00317 -0.00926 0.00617
Fe7 -0.00003 0.00018 -0.00051
Fe8 0.00022 -0.00028 0.00003
Ni1 0.00256 -0.00117 -0.00052
Ni2 0.03187 -0.04574 -0.02631
Ni3 0.00077 0.00136 -0.00041
Ni4 0.00015 0.00013 -0.00017
Ni5 -0.00073 -0.00249 0.00042
Ni6 0.00006 0.00034 -0.00049
Ni7 -0.00268 0.00276 -0.00047
Ni8 -0.00230 0.00183 0.00006
Cu1 -0.00001 -0.00013 -0.00026
Cu2 0.00626 -0.00260 0.00205
Cu3 -0.00040 0.00029 -0.00018
Cu4 0.00020 -0.00083 0.00009
Cu5 0.00035 -0.00009 -0.00022
Cu6 -0.00013 0.00139 0.00037
Cu7 0.00029 0.00010 -0.00023
Cu8 0.00107 -0.00115 0.00128

O3 moved by 0.00156 0.00000 -0.01492
O1 -0.00014 0.00013 -0.00446
O2 0.00030 0.00122 -0.00452
O3 -0.00873 -0.02199 0.30940
O4 -0.00697 -0.01157 -0.01247
O5 0.00080 0.00022 -0.00457
O6 -0.00074 0.00042 0.00154
O7 0.00031 -0.00011 -0.00424
O8 -0.00040 -0.00105 -0.00433
O9 -0.00503 0.00356 0.01944
O10 0.00160 -0.00078 0.00095
O11 0.00030 -0.00032 -0.00447
O12 -0.00063 0.00065 -0.00334
O13 0.00021 0.00030 -0.00561
O14 -0.00111 -0.00061 -0.00450
O15 0.00638 -0.00205 0.01805
O16 0.01454 -0.00034 -0.01431
O17 -0.00008 -0.00060 -0.00450
O18 0.00024 -0.00055 -0.00359
O19 0.00002 0.00005 -0.00384
O20 0.00018 0.00083 -0.00455
O21 0.00267 0.00304 0.01871
O22 -0.00924 0.01420 -0.01507
O23 0.00018 0.00059 -0.00467
O24 -0.00041 0.00082 -0.00335
Fe1 -0.00061 -0.00093 0.00658
Fe2 -0.03679 0.00106 -0.04516
Fe3 -0.00077 -0.00137 0.00469
Fe4 -0.00074 -0.00059 0.00602
Fe5 -0.00007 0.00001 0.00405
Fe6 0.02418 0.04275 -0.05163
Fe7 0.00151 -0.00004 0.00493
Fe8 -0.00075 0.00133 0.00535
Ni1 0.00030 0.00031 0.00533
Ni2 0.01932 -0.03181 -0.04209
Ni3 -0.00217 0.00002 0.00374
Ni4 0.00038 0.00039 0.00358
Ni5 0.00129 -0.00316 0.00301
Ni6 0.00005 0.00078 0.00329
Ni7 -0.00041 0.00042 -0.00958
Ni8 0.00098 0.00224 0.00348
Cu1 0.00002 -0.00016 0.00370
Cu2 -0.00054 0.00321 -0.16841
Cu3 -0.00037 0.00032 0.00368
Cu4 0.00046 -0.00084 -0.00469
Cu5 0.00036 -0.00009 0.00367
Cu6 -0.00069 0.00101 -0.00443
Cu7 0.00027 0.00009 0.00370
Cu8 0.00045 -0.00077 -0.00447

O3 moved by -0.00156 0.00000 0.01492
O1 0.00035 0.00055 0.00416
O2 -0.00038 0.00021 0.00399
O3 0.01122 0.02013 -0.29678
O4 0.00742 0.01071 0.01206
O5 0.00024 0.00024 0.00399
O6 0.00080 -0.00099 -0.00105
O7 0.00040 0.00023 0.00463
O8 -0.00018 -0.00022 0.00422
O9 0.00462 -0.00254 -0.01887
O10 -0.00195 0.00127 -0.00151
O11 0.00035 -0.00037 0.00378
O12 -0.00054 0.00038 0.00393
O13 -0.00057 -0.00033 0.00551
O14 -0.00065 0.00012 0.00402
O15 -0.00472 0.00033 -0.01731
O16 -0.01449 0.00021 0.01483
O17 0.00018 -0.00007 0.00403
O18 0.00013 -0.00037 0.00408
O19 -0.00009 -0.00064 0.00440
O20 -0.00039 -0.00006 0.00407
O21 -0.00284 -0.00225 -0.01803
O22 0.00919 -0.01383 0.01550
O23 0.00049 0.00001 0.00397
O24 -0.00025 0.00057 0.00391
Fe1 0.00031 0.00026 -0.00626
Fe2 0.03855 -0.00102 0.04514
Fe3 0.00068 0.00124 -0.00536
Fe4 -0.00028 0.00015 -0.00632
Fe5 -0.00001 -0.00003 -0.00390
Fe6 -0.02546 -0.04607 0.05186
Fe7 -0.00150 0.00002 -0.00515
Fe8 0.00074 -0.00123 -0.00471
Ni1 -0.00011 -0.00014 -0.00675
Ni2 -0.02065 0.03419 0.04317
Ni3 0.00192 0.00008 -0.00251
Ni4 -0.00017 -0.00009 -0.00345
Ni5 -0.00135 0.00259 -0.00323
Ni6 0.00016 -0.00005 -0.00372
Ni7 0.00029 -0.00023 0.00961
Ni8 -0.00095 -0.00197 -0.00346
Cu1 -0.00003 -0.00010 -0.00366
Cu2 -0.00018 -0.00125 0.15451
Cu3 -0.00040 0.00025 -0.00355
Cu4 0.00043 -0.00005 0.00466
Cu5 0.00035 -0.00008 -0.00358
Cu6 -0.00068 0.00053 0.00432
Cu7 0.00032 0.00008 -0.00368
Cu8 -0.00039 -0.00014 0.00451

O4 moved by 0.00002 -0.01500 0.00000
O1 0.00090 0.00891 -0.00146
O2 -0.00062 0.00084 -0.00058
O3 -0.00843 -0.00669 -0.01199
O4 0.00758 0.14000 -0.00544
O5 0.00054 0.00024 -0.00052
O6 0.00012 -0.00020 -0.00006
O7 0.00751 -0.00235 0.00950
O8 0.00071 -0.00066 -0.00027
O9 0.00739 -0.00541 0.01029
O10 0.02131 -0.00560 0.00607
O11 0.00029 -0.00035 -0.00051
O12 -0.00067 0.00058 0.00038
O13 -0.00686 -0.00339 -0.01007
O14 -0.00106 0.00115 -0.00048
O15 0.00060 0.00672 0.00063
O16 -0.01894 -0.00548 -0.00490
O17 0.00005 -0.00039 -0.00043
O18 0.00018 -0.00055 0.00011
O19 0.00017 -0.00266 0.00061
O20 -0.00026 -0.00104 -0.00047
O21 0.00134 -0.00615 0.00121
O22 -0.00096 -0.04222 0.00118
O23 0.00034 0.00035 -0.00056
O24 -0.00033 0.00079 0.00007
Fe1 -0.00012 -0.00374 0.00096
Fe2 -0.00272 -0.00520 -0.00052
Fe3 -0.00004 -0.00026 -0.00014
Fe4 -0.00286 -0.00050 -0.00134
Fe5 -0.00017 -0.00005 0.00023
Fe6 0.00097 0.00607 0.00011
Fe7 0.00009 0.00003 0.00020
Fe8 0.00004 0.00024 0.00056
Ni1 -0.00815 -0.02846 0.01417
Ni2 -0.00199 -0.01037 -0.00125
Ni3 0.00385 -0.01715 -0.00905
Ni4 0.00172 -0.00009 0.00142
Ni5 0.00014 -0.01208 -0.00145
Ni6 0.00000 0.00271 0.00013
Ni7 -0.00125 -0.01092 0.00335
Ni8 -0.00052 0.00389 -0.00078
Cu1 -0.00005 -0.00012 0.00025
Cu2 -0.00052 0.00024 0.00132
Cu3 -0.00034 0.00029 0.00020
Cu4 0.00085 -0.00091 -0.00139
Cu5 0.00036 0.00000 0.00022
Cu6 -0.00066 0.00113 -0.00023
Cu7 0.00030 0.00001 0.00017
Cu8 0.00006 -0.00096 0.00059

O4 moved by -0.00002 0.01500 0.00000
O1 -0.00059 -0.00828 0.00107
O2 0.00054 0.00058 0.00007
O3 0.00921 0.00466 0.01224
O4 -0.00630 -0.14075 0.00414
O5 0.00049 0.00022 -0.00005
O6 -0.00002 -0.00039 0.00068
O7 -0.00672 0.00252 -0.00902
O8 -0.00128 -0.00062 0.00017
O9 -0.00791 0.00643 -0.00995
O10 -0.02157 0.00609 -0.00650
O11 0.00036 -0.00034 -0.00015
O12 -0.00050 0.00044 0.00025
O13 0.00662 0.00331 0.01010
O14 -0.00071 -0.00164 0.00002
O15 0.00095 -0.00846 0.00023
O16 0.01938 0.00528 0.00515
O17 0.00005 -0.00029 -0.00002
O18 0.00019 -0.00038 0.00041
O19 -0.00034 0.00207 0.00007
O20 0.00005 0.00181 0.00000
O21 -0.00141 0.00683 -0.00071
O22 0.00062 0.04266 -0.00100
O23 0.00033 0.00024 -0.00013
O24 -0.00033 0.00060 0.00052
Fe1 -0.00017 0.00307 -0.00065
Fe2 0.00403 0.00388 -0.00051
Fe3 -0.00003 0.00015 -0.00055
Fe4 0.00183 0.00010 0.00102
Fe5 0.00009 0.00003 -0.00009
Fe6 -0.00081 -0.00697 -0.00025
Fe7 -0.00010 -0.00006 -0.00043
Fe8 -0.00003 -0.00015 0.00006
Ni1 0.00712 0.02656 -0.01393
Ni2 0.00191 0.01087 0.00173
Ni3 -0.00521 0.01927 0.01166
Ni4 -0.00151 0.00037 -0.00130
Ni5 -0.00052 0.01144 0.00094
Ni6 0.00019 -0.00198 -0.00057
Ni7 0.00184 0.01266 -0.00454
Ni8 0.00048 -0.00359 0.00070
Cu1 0.00004 -0.00015 -0.00023
Cu2 0.00013 0.00140 -0.00140
Cu3 -0.00043 0.00027 -0.00008
Cu4 0.00003 0.00002 0.00143
Cu5 0.00035 -0.00017 -0.00014
Cu6 -0.00072 0.00042 0.00017
Cu7 0.00029 0.00016 -0.00017
Cu8 0.00001 0.00005 -0.00046

O4 moved by -0.01299 0.00751 -0.00001
O1 -0.00638 -0.00319 0.00999
O2 0.00090 0.00008 0.00000
O3 0.00720 -0.00480 0.00038
O4 0.12756 -0.06497 0.00703
O5 0.00052 0.00025 -0.00001
O6 -0.00003 -0.00026 0.00051
O7 0.00057 0.00705 -0.00945
O8 0.00001 -0.00007 0.00021
O9 -0.00136 0.01002 -0.00975
O10 -0.03682 0.02058 -0.00135
O11 0.00036 -0.00037 -0.00009
O12 -0.00057 0.00040 0.00030
O13 0.00773 -0.00402 0.00075
O14 -0.00118 -0.00081 0.00005
O15 -0.00832 -0.00554 0.01195
O16 -0.01422 -0.01417 0.00507
O17 0.00003 -0.00031 0.00002
O18 0.00030 -0.00045 0.00066
O19 -0.00270 0.00112 -0.00014
O20 -0.00110 0.00098 0.00011
O21 -0.00507 0.00481 -0.00070
O22 0.00552 0.02209 -0.00623
O23 0.00034 0.00027 -0.00011
O24 -0.00025 0.00065 0.00056
Fe1 -0.00304 0.00140 -0.00040
Fe2 -0.00469 -0.00123 -0.00044
Fe3 -0.00022 0.00004 -0.00059
Fe4 0.00273 -0.00203 -0.00050
Fe5 0.00015 -0.00007 -0.00023
Fe6 0.00585 -0.00298 -0.00013
Fe7 0.00009 0.00005 -0.00048
Fe8 -0.00011 -0.00005 0.00011
Ni1 -0.00992 0.00675 0.00016
Ni2 -0.01334 0.00485 -0.00508
Ni3 -0.01436 0.01375 0.01148
Ni4 0.00059 0.00155 -0.00115
Ni5 -0.02787 0.00672 -0.01422
Ni6 -0.00086 -0.00075 0.00063
Ni7 -0.01007 0.00346 0.00167
Ni8 0.00301 -0.00212 0.00060
Cu1 0.00008 -0.00018 -0.00020
Cu2 0.00014 0.00069 0.00011
Cu3 -0.00036 0.00031 -0.00011
Cu4 0.00026 0.00014 0.00139
Cu5 0.00033 -0.00012 -0.00020
Cu6 -0.00133 0.00077 -0.00140
Cu7 0.00021 0.00014 -0.00021
Cu8 -0.00039 -0.00017 -0.00050

O4 moved by 0.01299 -0.00751 0.00001
O1 0.00657 0.00375 -0.01013
O2 -0.00098 0.00134 -0.00050
O3 -0.00620 0.00287 0.00029
O4 -0.12793 0.06323 -0.00829
O5 0.00051 0.00022 -0.00055
O6 0.00013 -0.00033 0.00011
O7 0.00006 -0.00697 0.00995
O8 -0.00058 -0.00120 -0.00030
O9 0.00102 -0.00891 0.01010
O10 0.03674 -0.02018 0.00093
O11 0.00030 -0.00032 -0.00058
O12 -0.00060 0.00062 0.00033
O13 -0.00811 0.00389 -0.00096
O14 -0.00059 0.00032 -0.00051
O15 0.01007 0.00396 -0.01150
O16 0.01460 0.01393 -0.00482
O17 0.00007 -0.00036 -0.00047
O18 0.00007 -0.00047 -0.00015
O19 0.00269 -0.00161 0.00083
O20 0.00088 -0.00022 -0.00058
O21 0.00493 -0.00417 0.00120
O22 -0.00585 -0.02145 0.00639
O23 0.00034 0.00032 -0.00057
O24 -0.00041 0.00074 0.00003
Fe1 0.00272 -0.00209 0.00070
Fe2 0.00601 -0.00008 -0.00061
Fe3 0.00015 -0.00016 -0.00009
Fe4 -0.00374 0.00160 0.00017
Fe5 -0.00024 0.00006 0.00037
Fe6 -0.00591 0.00196 -0.00001
Fe7 -0.00010 -0.00007 0.00025
Fe8 0.00011 0.00014 0.00052
Ni1 0.01029 -0.00633 -0.00185
Ni2 0.01130 -0.00422 0.00425
Ni3 0.01289 -0.01173 -0.00889
Ni4 -0.00035 -0.00126 0.00127
Ni5 0.03029 -0.00727 0.01566
Ni6 0.00106 0.00149 -0.00107
Ni7 0.00982 -0.00342 -0.00162
Ni8 -0.00291 0.00250 -0.00068
Cu1 -0.00008 -0.00009 0.00022
Cu2 -0.00053 0.00097 -0.00020
Cu3 -0.00041 0.00025 0.00023
Cu4 0.00063 -0.00102 -0.00135
Cu5 0.00038 -0.00004 0.00028
Cu6 -0.00004 0.00078 0.00135
Cu7 0.00038 0.00003 0.00022
Cu8 0.00045 -0.00074 0.00063

O4 moved by 0.00156 0.00000 -0.01492
O1 0.01116 -0.00099 -0.01148
O2 0.00013 0.00109 -0.00456
O3 -0.00902 -0.01350 -0.01240
O4 -0.00963 -0.00584 0.17125
O5 0.00053 0.00022 -0.00489
O6 0.00012 -0.00015 -0.00427
O7 -0.00631 0.00841 -0.01036
O8 -0.00086 -0.00092 -0.00426
O9 -0.00699 0.01091 -0.00813
O10 0.00665 0.00262 0.02119
O11 0.00035 -0.00031 -0.00489
O12 -0.00051 0.00040 -0.00425
O13 -0.00551 -0.00867 -0.00967
O14 -0.00073 -0.00085 -0.00452
O15 0.01791 0.00055 -0.01426
O16 0.00598 -0.00299 0.02164
O17 0.00005 -0.00033 -0.00476
O18 0.00001 -0.00043 -0.00436
O19 -0.00013 -0.00018 0.00270
O20 0.00041 0.00101 -0.00600
O21 0.00080 -0.00037 0.00150
O22 -0.00655 -0.00059 0.02264
O23 0.00031 0.00029 -0.00498
O24 -0.00035 0.00073 -0.00414
Fe1 -0.00015 -0.00067 0.00746
Fe2 0.00155 -0.00030 -0.02298
Fe3 0.00002 -0.00011 0.00486
Fe4 0.00005 0.00141 0.00636
Fe5 -0.00008 0.00006 0.00526
Fe6 -0.00049 -0.00089 -0.02099
Fe7 0.00000 -0.00009 0.00510
Fe8 -0.00003 0.00008 0.00548
Ni1 0.00837 0.01167 -0.03221
Ni2 -0.00629 0.00033 -0.02366
Ni3 0.00507 -0.00699 -0.02704
Ni4 0.00080 -0.00098 0.00344
Ni5 -0.01024 -0.00080 -0.02931
Ni6 -0.00122 0.00066 0.00298
Ni7 0.00469 0.00624 -0.02418
Ni8 -0.00026 0.00036 -0.01192
Cu1 -0.00002 -0.00017 0.00393
Cu2 -0.00053 -0.00004 0.00426
Cu3 -0.00039 0.00031 0.00392
Cu4 0.00008 0.00015 0.00396
Cu5 0.00039 -0.00007 0.00391
Cu6 0.00032 0.00057 0.00455
Cu7 0.00028 0.00005 0.00411
Cu8 0.00022 -0.00071 0.00393

O4 moved by -0.00156 0.00000 0.01492
O1 -0.01124 0.00170 0.01150
O2 -0.00021 0.00033 0.00404
O3 0.00967 0.01116 0.01258
O4 0.01000 0.00512 -0.17185
O5 0.00051 0.00025 0.00433
O6 -0.00001 -0.00044 0.00489
O7 0.00718 -0.00849 0.01099
O8 0.00030 -0.00036 0.00416
O9 0.00645 -0.00967 0.00848
O10 -0.00698 -0.00215 -0.02160
O11 0.00031 -0.00038 0.00423
O12 -0.00066 0.00062 0.00488
O13 0.00529 0.00884 0.00977
O14 -0.00103 0.00037 0.00405
O15 -0.01575 -0.00219 0.01453
O16 -0.00559 0.00281 -0.02144
O17 0.00005 -0.00035 0.00432
O18 0.00035 -0.00049 0.00488
O19 0.00006 -0.00039 -0.00227
O20 -0.00063 -0.00025 0.00555
O21 -0.00094 0.00112 -0.00083
O22 0.00629 0.00132 -0.02247
O23 0.00036 0.00029 0.00430
O24 -0.00031 0.00065 0.00474
Fe1 -0.00017 -0.00001 -0.00718
Fe2 -0.00033 -0.00088 0.02214
Fe3 -0.00009 -0.00001 -0.00555
Fe4 -0.00108 -0.00190 -0.00669
Fe5 -0.00001 -0.00008 -0.00512
Fe6 0.00048 0.00000 0.02055
Fe7 -0.00001 0.00006 -0.00534
Fe8 0.00004 0.00001 -0.00486
Ni1 -0.00905 -0.01304 0.03199
Ni2 0.00523 0.00016 0.02339
Ni3 -0.00608 0.00833 0.02922
Ni4 -0.00058 0.00130 -0.00333
Ni5 0.01116 0.00017 0.02968
Ni6 0.00144 0.00008 -0.00342
Ni7 -0.00420 -0.00495 0.02310
Ni8 0.00033 -0.00006 0.01204
Cu1 0.00001 -0.00010 -0.00391
Cu2 0.00013 0.00167 -0.00434
Cu3 -0.00038 0.00025 -0.00381
Cu4 0.00080 -0.00103 -0.00393
Cu5 0.00032 -0.00009 -0.00384
Cu6 -0.00168 0.00097 -0.00459
Cu7 0.00031 0.00012 -0.00412
Cu8 -0.00015 -0.00021 -0.00382

O5 moved by 0.00002 -0.01500 0.00000
O1 0.00002 0.00036 -0.00028
O2 -0.00013 0.00508 0.00019
O3 0.00043 -0.00113 0.00022
O4 0.00020 -0.00054 -0.00030
O5 0.00236 0.15797 -0.00303
O6 0.00020 0.00843 0.00009
O7 0.00029 -0.00006 0.00027
O8 -0.00034 -0.00065 -0.00017
O9 -0.00022 0.00070 0.00026
O10 -0.00015 0.00030 -0.00021
O11 0.00038 -0.04169 -0.00018
O12 -0.00065 -0.01541 0.00015
O13 -0.00019 0.00007 -0.00007
O14 -0.00086 -0.00036 -0.00032
O15 0.00094 -0.00074 0.00006
O16 0.00020 -0.00015 0.00011
O17 -0.02005 -0.00697 -0.00205
O18 -0.00959 -0.00904 -0.01848
O19 0.00006 -0.00023 0.00044
O20 -0.00012 0.00026 -0.00024
O21 -0.00023 0.00054 0.00055
O22 -0.00018 0.00035 0.00011
O23 0.02029 -0.00631 0.00150
O24 0.00946 -0.00744 0.01886
Fe1 -0.00010 -0.00016 0.00000
Fe2 0.00029 -0.00037 0.00004
Fe3 0.01085 -0.03176 -0.01942
Fe4 -0.00045 -0.00016 -0.00010
Fe5 -0.00011 -0.01266 0.00005
Fe6 0.00020 -0.00046 0.00001
Fe7 -0.00018 0.00554 -0.00025
Fe8 -0.01257 -0.03406 0.02243
Ni1 0.00009 0.00012 -0.00075
Ni2 -0.00026 0.00023 0.00007
Ni3 -0.00014 0.00001 0.00058
Ni4 0.00004 0.00029 0.00006
Ni5 -0.00005 -0.00028 -0.00015
Ni6 0.00028 0.00016 0.00003
Ni7 -0.00006 0.00028 -0.00004
Ni8 0.00005 0.00015 -0.00002
Cu1 0.00000 -0.00886 -0.00012
Cu2 -0.00020 0.00135 -0.00003
Cu3 -0.00035 -0.00059 0.00008
Cu4 0.00043 -0.00120 0.00001
Cu5 -0.00017 -0.00011 0.00035
Cu6 -0.00135 0.00029 0.00189
Cu7 0.00089 0.00003 -0.00031
Cu8 0.00063 -0.00095 -0.00186

O5 moved by -0.00002 0.01500 0.00000
O1 0.00019 0.00030 0.00001
O2 0.00006 -0.00363 -0.00087
O3 0.00049 -0.00093 0.00025
O4 0.00015 -0.00056 -0.00027
O5 0.00352 -0.15762 -0.00445
O6 -0.00009 -0.00903 0.00048
O7 0.00042 0.00017 0.00016
O8 -0.00023 -0.00063 0.00010
O9 -0.00020 0.00036 0.00025
O10 -0.00016 0.00018 -0.00024
O11 0.00033 0.04097 -0.00050
O12 -0.00072 0.01644 0.00045
O13 -0.00017 -0.00011 0.00000
O14 -0.00090 -0.00012 -0.00010
O15 0.00075 -0.00099 0.00059
O16 0.00020 -0.00006 0.00011
O17 0.02004 0.00623 0.00156
O18 0.01012 0.00805 0.01926
O19 -0.00012 -0.00038 0.00018
O20 -0.00008 0.00051 -0.00021
O21 0.00004 0.00026 0.00003
O22 -0.00011 0.00034 0.00005
O23 -0.01972 0.00697 -0.00223
O24 -0.00996 0.00890 -0.01803
Fe1 -0.00021 -0.00051 0.00026
Fe2 0.00024 0.00039 0.00008
Fe3 -0.01317 0.03471 0.02149
Fe4 -0.00056 -0.00028 -0.00025
Fe5 -0.00024 0.01265 0.00001
Fe6 -0.00018 -0.00045 -0.00024
Fe7 0.00005 -0.00557 -0.00003
Fe8 0.01040 0.03119 -0.01906
Ni1 0.00010 0.00007 -0.00071
Ni2 -0.00003 0.00025 0.00029
Ni3 -0.00014 0.00007 0.00061
Ni4 0.00018 0.00001 0.00003
Ni5 -0.00001 -0.00032 -0.00012
Ni6 -0.00007 0.00057 -0.00049
Ni7 -0.00007 -0.00008 -0.00003
Ni8 0.00001 0.00015 0.00000
Cu1 -0.00008 0.00858 0.00143
Cu2 -0.00018 0.00029 -0.00007
Cu3 -0.00043 0.00115 0.00013
Cu4 0.00045 0.00031 0.00002
Cu5 0.00087 -0.00006 -0.00026
Cu6 -0.00001 0.00125 -0.00195
Cu7 -0.00031 0.00014 0.00033
Cu8 -0.00056 0.00005 0.00197

O5 moved by -0.01299 0.00751 -0.00001
O1 0.00011 0.00021 0.00003
O2 0.00385 -0.00150 -0.00043
O3 0.00062 -0.00101 0.00049
O4 0.00018 -0.00053 -0.00027
O5 0.13622 -0.08122 -0.00403
O6 -0.01220 -0.00462 0.01928
O7 0.00050 0.00011 0.00001
O8 -0.00037 -0.00067 -0.00002
O9 -0.00007 0.00044 0.00025
O10 -0.00014 0.00020 -0.00025
O11 0.00456 0.02049 -0.00226
O12 -0.01425 0.00858 0.00037
O13 -0.00010 -0.00007 -0.00004
O14 -0.00089 -0.00014 -0.00021
O15 0.00075 -0.00084 0.00034
O16 0.00018 -0.00008 0.00011
O17 -0.01572 -0.01438 0.00171
O18 0.00774 -0.00475 0.00033
O19 -0.00011 -0.00025 0.00031
O20 -0.00019 0.00042 -0.00023
O21 -0.00004 0.00021 0.00003
O22 -0.00011 0.00032 0.00007
O23 -0.03527 0.02081 -0.00033
O24 -0.00272 0.01316 -0.01811
Fe1 -0.00011 -0.00046 0.00017
Fe2 -0.00005 0.00022 0.00008
Fe3 -0.02374 0.02873 0.02150
Fe4 -0.00051 -0.00022 -0.00019
Fe5 -0.03232 0.00655 -0.01906
Fe6 0.00011 -0.00029 -0.00024
Fe7 0.00493 -0.00282 -0.00011
Fe8 -0.01101 0.00647 0.00027
Ni1 0.00014 0.00008 -0.00073
Ni2 0.00001 0.00015 0.00018
Ni3 -0.00011 0.00006 0.00059
Ni4 -0.00005 0.00004 0.00029
Ni5 -0.00005 -0.00033 -0.00012
Ni6 0.00011 0.00061 -0.00047
Ni7 -0.00013 0.00000 0.00008
Ni8 -0.00001 0.00017 0.00001
Cu1 -0.00758 0.00429 0.00055
Cu2 -0.00094 0.00048 -0.00197
Cu3 -0.00018 0.00069 0.00040
Cu4 -0.00022 -0.00007 0.00001
Cu5 0.00012 -0.00046 -0.00032
Cu6 -0.00024 0.00049 -0.00005
Cu7 -0.00064 0.00062 0.00001
Cu8 -0.00011 0.00031 0.00197

O5 moved by 0.01299 -0.00751 0.00001
O1 0.00010 0.00046 -0.00030
O2 -0.00393 0.00294 -0.00025
O3 0.00030 -0.00104 -0.00003
O4 0.00018 -0.00057 -0.00030
O5 -0.13753 0.07743 -0.00344
O6 0.01227 0.00386 -0.01841
O7 0.00022 0.00000 0.00042
O8 -0.00020 -0.00060 -0.00003
O9 -0.00036 0.00062 0.00026
O10 -0.00017 0.00027 -0.00019
O11 -0.00392 -0.02105 0.00155
O12 0.01317 -0.00738 0.00023
O13 -0.00026 0.00003 -0.00003
O14 -0.00088 -0.00034 -0.00021
O15 0.00095 -0.00089 0.00031
O16 0.00022 -0.00013 0.00011
O17 0.01594 0.01376 -0.00220
O18 -0.00737 0.00382 0.00014
O19 0.00005 -0.00035 0.00032
O20 -0.00001 0.00036 -0.00024
O21 -0.00015 0.00059 0.00055
O22 -0.00018 0.00037 0.00009
O23 0.03592 -0.02028 -0.00037
O24 0.00192 -0.01188 0.01895
Fe1 -0.00020 -0.00022 0.00008
Fe2 0.00058 -0.00020 0.00004
Fe3 0.02213 -0.02538 -0.01943
Fe4 -0.00052 -0.00023 -0.00016
Fe5 0.03592 -0.00617 0.02194
Fe6 -0.00008 -0.00062 0.00001
Fe7 -0.00487 0.00291 -0.00017
Fe8 0.01115 -0.00616 0.00026
Ni1 0.00005 0.00011 -0.00073
Ni2 -0.00030 0.00032 0.00018
Ni3 -0.00017 0.00003 0.00060
Ni4 0.00026 0.00027 -0.00019
Ni5 -0.00001 -0.00026 -0.00015
Ni6 0.00010 0.00013 0.00001
Ni7 0.00000 0.00020 -0.00015
Ni8 0.00007 0.00013 -0.00003
Cu1 0.00761 -0.00450 0.00076
Cu2 0.00055 0.00115 0.00188
Cu3 -0.00060 -0.00013 -0.00027
Cu4 0.00111 -0.00081 0.00002
Cu5 0.00060 0.00029 0.00040
Cu6 -0.00113 0.00105 -0.00002
Cu7 0.00123 -0.00045 0.00008
Cu8 0.00017 -0.00123 -0.00186

O5 moved by 0.00156 0.00000 -0.01492
O1 -0.00016 0.00046 -0.00501
O2 -0.00017 0.00122 0.00035
O3 0.00007 -0.00072 -0.00413
O4 0.00035 -0.00079 -0.00489
O5 -0.01525 0.00107 0.32194
O6 0.02277 -0.00049 -0.01875
O7 0.00055 -0.00015 -0.00463
O8 -0.00056 -0.00092 -0.00375
O9 0.00008 -0.00001 -0.00406
O10 -0.00026 0.00046 -0.00506
O11 -0.00236 -0.00052 0.01916
O12 0.00102 0.00070 -0.00294
O13 -0.00003 0.00032 -0.00450
O14 -0.00089 -0.00066 -0.00394
O15 0.00079 -0.00040 -0.00399
O16 0.00033 -0.00037 -0.00449
O17 0.00411 -0.00031 0.01900
O18 -0.01076 -0.01812 -0.01560
O19 0.00003 -0.00033 -0.00431
O20 0.00028 0.00089 -0.00402
O21 0.00036 -0.00035 -0.00414
O22 -0.00026 0.00052 -0.00475
O23 0.00444 0.00014 0.01857
O24 -0.01113 0.01777 -0.01534
Fe1 -0.00158 -0.00272 0.00681
Fe2 -0.00002 0.00057 0.00642
Fe3 0.01554 -0.02454 -0.04569
Fe4 -0.00077 -0.00052 0.00531
Fe5 -0.02311 0.00009 -0.04205
Fe6 -0.00032 0.00001 0.00628
Fe7 -0.00062 -0.00004 -0.01868
Fe8 0.01535 0.02430 -0.04550
Ni1 0.00009 0.00010 0.00383
Ni2 -0.00006 0.00008 0.00380
Ni3 -0.00017 -0.00004 0.00514
Ni4 0.00134 0.00036 0.00362
Ni5 0.00000 -0.00038 0.00424
Ni6 -0.00044 0.00156 0.00337
Ni7 0.00004 -0.00007 0.00360
Ni8 0.00010 0.00013 0.00462
Cu1 0.00089 0.00043 -0.16757
Cu2 0.00107 0.00081 0.00422
Cu3 -0.00039 0.00062 -0.00468
Cu4 0.00051 -0.00040 0.00339
Cu5 0.00066 0.00015 -0.00465
Cu6 -0.00129 -0.00020 0.00389
Cu7 0.00034 -0.00004 -0.00448
Cu8 -0.00060 0.00052 0.00405

O5 moved by -0.00156 0.00000 0.01492
O1 0.00037 0.00021 0.00470
O2 0.00005 0.00021 -0.00102
O3 0.00085 -0.00134 0.00456
O4 0.00001 -0.00031 0.00429
O5 0.01774 -0.00049 -0.31168
O6 -0.02330 -0.00010 0.01982
O7 0.00016 0.00025 0.00501
O8 -0.00001 -0.00036 0.00363
O9 -0.00050 0.00106 0.00452
O10 -0.00005 0.00002 0.00458
O11 0.00300 -0.00017 -0.01974
O12 -0.00224 0.00032 0.00356
O13 -0.00032 -0.00036 0.00440
O14 -0.00088 0.00017 0.00346
O15 0.00091 -0.00132 0.00461
O16 0.00008 0.00015 0.00468
O17 -0.00401 -0.00040 -0.01935
O18 0.01140 0.01759 0.01635
O19 -0.00010 -0.00028 0.00489
O20 -0.00047 -0.00011 0.00351
O21 -0.00055 0.00115 0.00469
O22 -0.00003 0.00017 0.00488
O23 -0.00376 0.00048 -0.01916
O24 0.01073 -0.01677 0.01616
Fe1 0.00127 0.00203 -0.00651
Fe2 0.00054 -0.00055 -0.00625
Fe3 -0.01686 0.02666 0.04584
Fe4 -0.00025 0.00008 -0.00562
Fe5 0.02451 -0.00011 0.04247
Fe6 0.00034 -0.00091 -0.00646
Fe7 0.00063 0.00001 0.01861
Fe8 -0.01661 -0.02651 0.04704
Ni1 0.00010 0.00009 -0.00525
Ni2 -0.00023 0.00039 -0.00342
Ni3 -0.00012 0.00013 -0.00391
Ni4 -0.00110 -0.00005 -0.00350
Ni5 -0.00006 -0.00022 -0.00448
Ni6 0.00064 -0.00081 -0.00380
Ni7 -0.00017 0.00027 -0.00364
Ni8 -0.00004 0.00018 -0.00460
Cu1 -0.00112 -0.00077 0.15377
Cu2 -0.00148 0.00083 -0.00430
Cu3 -0.00039 -0.00005 0.00473
Cu4 0.00037 -0.00048 -0.00332
Cu5 0.00006 -0.00032 0.00465
Cu6 -0.00008 0.00175 -0.00393
Cu7 0.00024 0.00021 0.00442
Cu8 0.00067 -0.00143 -0.00392

O6 moved by 0.00002 -0.01500 0.00000
O1 0.00007 0.00033 -0.00012
O2 -0.00006 0.00059 -0.00028
O3 0.00047 0.00296 0.00101
O4 0.00028 -0.00045 -0.00014
O5 0.00067 0.00896 -0.00045
O6 -0.00308 0.15938 0.00469
O7 0.00036 0.00000 0.00019
O8 -0.00030 -0.00050 -0.00005
O9 -0.00023 0.00047 0.00009
O10 -0.00017 0.00034 -0.00027
O11 0.00046 -0.01629 -0.00047
O12 -0.00060 -0.04079 0.00051
O13 -0.00018 0.00004 -0.00004
O14 -0.00079 -0.00022 -0.00053
O15 0.00091 -0.00089 0.00021
O16 0.00016 -0.00019 0.00013
O17 -0.01004 -0.00885 -0.01946
O18 -0.01976 -0.00706 -0.00157
O19 -0.00001 -0.00031 0.00028
O20 -0.00024 0.00041 0.00004
O21 -0.00012 0.00034 0.00022
O22 -0.00022 0.00038 -0.00009
O23 0.01011 -0.00792 0.01825
O24 0.01970 -0.00603 0.00229
Fe1 0.00005 -0.00034 0.00028
Fe2 0.00009 0.00006 0.00005
Fe3 -0.01118 -0.03240 0.01988
Fe4 -0.00050 0.00017 -0.00017
Fe5 -0.00009 0.00557 -0.00003
Fe6 0.00003 -0.00032 -0.00020
Fe7 0.00024 -0.01252 -0.00005
Fe8 0.01393 -0.03594 -0.02239
Ni1 0.00010 0.00012 -0.00073
Ni2 0.00002 0.00008 0.00046
Ni3 -0.00014 0.00002 0.00060
Ni4 0.00012 -0.00004 0.00006
Ni5 -0.00006 -0.00028 -0.00013
Ni6 -0.00001 0.00036 -0.00032
Ni7 -0.00005 0.00004 0.00002
Ni8 0.00005 0.00015 0.00000
Cu1 -0.00001 0.00036 0.00003
Cu2 -0.00013 -0.00653 -0.00181
Cu3 -0.00040 -0.00047 0.00006
Cu4 0.00047 -0.00158 -0.00008
Cu5 -0.00030 -0.00072 0.00196
Cu6 -0.00125 0.00074 0.00030
Cu7 0.00088 -0.00056 -0.00192
Cu8 0.00064 -0.00050 -0.00032

O6 moved by -0.00002 0.01500 0.00000
O1 0.00014 0.00033 -0.00018
O2 -0.00002 0.00084 -0.00026
O3 0.00045 -0.00503 -0.00040
O4 0.00008 -0.00065 -0.00046
O5 0.00035 -0.00849 -0.00004
O6 -0.00186 -0.15999 0.00303
O7 0.00035 0.00011 0.00020
O8 -0.00027 -0.00077 -0.00003
O9 -0.00019 0.00059 0.00040
O10 -0.00015 0.00014 -0.00020
O11 0.00039 0.01559 -0.00015
O12 -0.00063 0.04184 0.00015
O13 -0.00018 -0.00007 -0.00005
O14 -0.00097 -0.00027 0.00007
O15 0.00078 -0.00083 0.00040
O16 0.00024 -0.00002 0.00007
O17 0.00997 0.00824 0.01876
O18 0.02024 0.00621 0.00215
O19 -0.00006 -0.00030 0.00032
O20 0.00004 0.00037 -0.00053
O21 -0.00007 0.00046 0.00033
O22 -0.00006 0.00032 0.00022
O23 -0.00960 0.00844 -0.01916
O24 -0.02024 0.00734 -0.00163
Fe1 -0.00035 -0.00033 0.00002
Fe2 0.00044 -0.00004 0.00011
Fe3 0.01333 0.03531 -0.02338
Fe4 -0.00053 -0.00061 -0.00015
Fe5 0.00014 -0.00559 0.00020
Fe6 0.00000 -0.00059 0.00001
Fe7 0.00004 0.01249 -0.00010
Fe8 -0.01163 0.03290 0.02020
Ni1 0.00010 0.00007 -0.00070
Ni2 -0.00031 0.00040 -0.00008
Ni3 -0.00014 0.00007 0.00061
Ni4 0.00010 0.00034 0.00006
Ni5 0.00000 -0.00032 -0.00012
Ni6 0.00022 0.00038 -0.00011
Ni7 -0.00009 0.00016 -0.00007
Ni8 0.00001 0.00015 0.00001
Cu1 0.00000 -0.00063 0.00000
Cu2 -0.00019 0.00818 0.00034
Cu3 -0.00037 0.00103 0.00006
Cu4 0.00041 0.00070 0.00002
Cu5 0.00099 0.00056 -0.00189
Cu6 -0.00012 0.00080 -0.00037
Cu7 -0.00030 0.00072 0.00192
Cu8 -0.00057 -0.00041 0.00042

O6 moved by -0.01299 0.00751 -0.00001
O1 0.00014 0.00030 -0.00015
O2 0.00006 0.00072 0.00002
O3 0.00395 -0.00302 -0.00036
O4 0.00008 -0.00054 -0.00033
O5 -0.01171 -0.00393 0.01846
O6 0.13960 -0.07842 0.00343
O7 0.00032 0.00008 0.00020
O8 -0.00012 -0.00072 -0.00004
O9 -0.00028 0.00053 0.00029
O10 -0.00008 0.00018 -0.00020
O11 -0.01360 0.00756 -0.00022
O12 0.00366 0.02122 -0.00163
O13 -0.00017 -0.00005 -0.00007
O14 -0.00101 -0.00017 -0.00022
O15 0.00086 -0.00079 0.00040
O16 0.00033 -0.00007 -0.00006
O17 0.00776 -0.00467 -0.00006
O18 -0.01575 -0.01457 0.00212
O19 -0.00003 -0.00027 0.00032
O20 -0.00007 0.00029 -0.00053
O21 -0.00016 0.00041 0.00042
O22 -0.00015 0.00026 0.00022
O23 -0.00188 0.01295 -0.01922
O24 -0.03593 0.02131 0.00011
Fe1 -0.00004 -0.00012 0.00000
Fe2 0.00036 -0.00005 0.00018
Fe3 -0.01093 0.00624 -0.00035
Fe4 -0.00062 -0.00043 -0.00002
Fe5 0.00477 -0.00295 0.00016
Fe6 -0.00003 -0.00062 -0.00007
Fe7 -0.03787 0.00607 -0.02308
Fe8 -0.02264 0.02644 0.02016
Ni1 0.00013 0.00008 -0.00071
Ni2 -0.00020 0.00046 -0.00008
Ni3 -0.00012 0.00006 0.00060
Ni4 -0.00007 0.00026 0.00006
Ni5 -0.00003 -0.00033 -0.00011
Ni6 0.00027 0.00027 -0.00022
Ni7 -0.00011 0.00015 -0.00006
Ni8 -0.00001 0.00017 0.00002
Cu1 -0.00085 -0.00043 -0.00192
Cu2 -0.00660 0.00450 0.00041
Cu3 -0.00103 0.00064 0.00006
Cu4 0.00071 0.00009 0.00038
Cu5 0.00079 -0.00032 0.00004
Cu6 -0.00100 0.00030 -0.00035
Cu7 0.00015 0.00097 0.00193
Cu8 -0.00096 0.00015 0.00009

O6 moved by 0.01299 -0.00751 0.00001
O1 0.00007 0.00036 -0.00015
O2 -0.00014 0.00071 -0.00056
O3 -0.00302 0.00095 0.00096
O4 0.00028 -0.00056 -0.00027
O5 0.01277 0.00457 -0.01926
O6 -0.13706 0.08216 0.00429
O7 0.00039 0.00002 0.00019
O8 -0.00045 -0.00055 -0.00004
O9 -0.00015 0.00052 0.00017
O10 -0.00023 0.00030 -0.00027
O11 0.01415 -0.00843 -0.00040
O12 -0.00482 -0.02033 0.00232
O13 -0.00018 0.00001 -0.00002
O14 -0.00075 -0.00031 -0.00024
O15 0.00084 -0.00093 0.00022
O16 0.00008 -0.00014 0.00025
O17 -0.00766 0.00401 -0.00031
O18 0.01600 0.01359 -0.00153
O19 -0.00004 -0.00033 0.00028
O20 -0.00013 0.00049 0.00004
O21 -0.00003 0.00039 0.00015
O22 -0.00014 0.00043 -0.00009
O23 0.00270 -0.01226 0.01831
O24 0.03529 -0.01987 0.00052
Fe1 -0.00027 -0.00055 0.00030
Fe2 0.00017 0.00006 -0.00002
Fe3 0.01071 -0.00659 -0.00026
Fe4 -0.00041 -0.00001 -0.00029
Fe5 -0.00492 0.00282 0.00000
Fe6 0.00005 -0.00028 -0.00011
Fe7 0.03407 -0.00652 0.02003
Fe8 0.02421 -0.02991 -0.02235
Ni1 0.00006 0.00011 -0.00072
Ni2 -0.00010 0.00002 0.00046
Ni3 -0.00016 0.00003 0.00062
Ni4 0.00029 0.00004 0.00006
Ni5 -0.00002 -0.00027 -0.00013
Ni6 -0.00006 0.00047 -0.00022
Ni7 -0.00002 0.00006 0.00002
Ni8 0.00006 0.00013 -0.00001
Cu1 0.00085 0.00018 0.00195
Cu2 0.00617 -0.00290 -0.00187
Cu3 0.00025 -0.00008 0.00006
Cu4 0.00018 -0.00098 -0.00036
Cu5 -0.00008 0.00016 0.00005
Cu6 -0.00038 0.00124 0.00027
Cu7 0.00045 -0.00079 -0.00193
Cu8 0.00102 -0.00106 -0.00006

O6 moved by 0.00156 0.00000 -0.01492
O1 -0.00004 0.00023 -0.00492
O2 0.00003 0.00124 -0.00465
O3 0.00006 -0.00110 0.00162
O4 0.00020 -0.00092 -0.00486
O5 0.02386 0.00005 -0.01979
O6 -0.01738 0.00053 0.32015
O7 0.00026 -0.00017 -0.00452
O8 -0.00051 -0.00103 -0.00422
O9 0.00025 0.00006 -0.00364
O10 -0.00024 0.00044 -0.00483
O11 0.00202 -0.00015 -0.00359
O12 -0.00318 0.00034 0.01970
O13 -0.00006 0.00029 -0.00459
O14 -0.00094 -0.00050 -0.00454
O15 0.00061 -0.00047 -0.00351
O16 0.00051 -0.00032 -0.00446
O17 -0.01133 -0.01855 -0.01645
O18 0.00435 -0.00019 0.01946
O19 0.00017 -0.00010 -0.00420
O20 0.00039 0.00070 -0.00460
O21 0.00009 -0.00021 -0.00361
O22 -0.00034 0.00065 -0.00461
O23 -0.01090 0.01796 -0.01635
O24 0.00390 0.00029 0.01926
Fe1 -0.00043 -0.00077 0.00655
Fe2 0.00167 0.00047 0.00647
Fe3 0.01704 0.02740 -0.04732
Fe4 -0.00082 -0.00059 0.00623
Fe5 -0.00058 -0.00002 -0.01873
Fe6 -0.00110 -0.00146 0.00630
Fe7 -0.02546 0.00007 -0.04271
Fe8 0.01726 -0.02757 -0.04612
Ni1 0.00010 0.00009 0.00372
Ni2 -0.00051 0.00082 0.00384
Ni3 -0.00015 -0.00003 0.00503
Ni4 0.00020 0.00039 0.00349
Ni5 0.00001 -0.00038 0.00415
Ni6 0.00015 0.00062 0.00325
Ni7 0.00001 -0.00001 0.00287
Ni8 0.00009 0.00012 0.00452
Cu1 0.00130 -0.00015 0.00432
Cu2 0.00046 0.00159 -0.16188
Cu3 -0.00030 0.00033 0.00330
Cu4 0.00025 -0.00019 -0.00446
Cu5 -0.00023 -0.00103 0.00393
Cu6 -0.00049 0.00066 -0.00458
Cu7 -0.00033 0.00104 0.00397
Cu8 0.00001 -0.00027 -0.00434

O6 moved by -0.00156 0.00000 0.01492
O1 0.00025 0.00043 0.00466
O2 -0.00011 0.00019 0.00415
O3 0.00089 -0.00096 -0.00104
O4 0.00016 -0.00017 0.00431
O5 -0.02220 0.00041 0.01879
O6 0.01612 -0.00129 -0.33094
O7 0.00045 0.00028 0.00495
O8 -0.00006 -0.00024 0.00417
O9 -0.00068 0.00101 0.00418
O10 -0.00007 0.00003 0.00439
O11 -0.00132 -0.00054 0.00293
O12 0.00202 0.00069 -0.01914
O13 -0.00030 -0.00034 0.00453
O14 -0.00082 0.00002 0.00412
O15 0.00109 -0.00126 0.00420
O16 -0.00011 0.00011 0.00469
O17 0.01116 0.01748 0.01578
O18 -0.00399 -0.00071 -0.01902
O19 -0.00024 -0.00050 0.00484
O20 -0.00059 0.00007 0.00415
O21 -0.00029 0.00102 0.00423
O22 0.00005 0.00004 0.00478
O23 0.01130 -0.01699 0.01544
O24 -0.00457 0.00107 -0.01875
Fe1 0.00013 0.00009 -0.00630
Fe2 -0.00115 -0.00046 -0.00635
Fe3 -0.01583 -0.02519 0.04573
Fe4 -0.00020 0.00016 -0.00659
Fe5 0.00048 0.00001 0.01869
Fe6 0.00114 0.00056 -0.00653
Fe7 0.02397 -0.00009 0.04221
Fe8 -0.01601 0.02540 0.04592
Ni1 0.00009 0.00010 -0.00519
Ni2 0.00022 -0.00035 -0.00349
Ni3 -0.00013 0.00012 -0.00386
Ni4 0.00002 -0.00009 -0.00340
Ni5 -0.00006 -0.00022 -0.00443
Ni6 0.00005 0.00012 -0.00371
Ni7 -0.00014 0.00021 -0.00294
Ni8 -0.00003 0.00018 -0.00455
Cu1 -0.00129 -0.00012 -0.00430
Cu2 -0.00071 0.00014 0.17618
Cu3 -0.00047 0.00024 -0.00322
Cu4 0.00065 -0.00071 0.00456
Cu5 0.00093 0.00086 -0.00388
Cu6 -0.00089 0.00089 0.00458
Cu7 0.00091 -0.00086 -0.00398
Cu8 0.00007 -0.00065 0.00452

O7 moved by 0.00002 -0.01500 0.00000
O1 0.02196 -0.00601 0.00578
O2 0.00039 0.00907 -0.00063
O3 0.00060 0.00034 0.00006
O4 0.00682 -0.00301 0.00889
O5 0.00052 0.00012 -0.00048
O6 0.00005 -0.00035 0.00009
O7 0.00948 0.14350 -0.01193
O8 0.00114 -0.00831 0.00086
O9 0.00000 -0.00092 -0.00015
O10 0.00006 0.00878 -0.00065
O11 0.00033 -0.00024 -0.00055
O12 -0.00058 0.00057 0.00007
O13 -0.00043 -0.04198 0.00097
O14 -0.00851 -0.00575 -0.01555
O15 -0.00013 -0.00082 0.00010
O16 -0.00020 -0.00259 0.00074
O17 0.00013 -0.00028 -0.00062
O18 0.00022 -0.00046 0.00000
O19 -0.02075 -0.00604 -0.00446
O20 0.00686 -0.00455 0.01356
O21 0.00048 0.00045 0.00018
O22 -0.00725 -0.00226 -0.00883
O23 0.00020 0.00033 -0.00028
O24 -0.00037 0.00069 0.00010
Fe1 -0.00604 -0.00234 0.00136
Fe2 0.00030 -0.00319 0.00016
Fe3 -0.00019 -0.00007 -0.00017
Fe4 -0.00225 -0.01166 -0.00195
Fe5 -0.00003 -0.00026 0.00033
Fe6 0.00229 -0.00085 0.00147
Fe7 0.00001 0.00023 0.00015
Fe8 0.00012 0.00005 0.00067
Ni1 0.00114 -0.01077 -0.00141
Ni2 -0.00166 0.00009 -0.00088
Ni3 -0.00057 0.00291 0.00020
Ni4 0.00042 0.00493 -0.00014
Ni5 -0.00915 -0.02881 0.01449
Ni6 -0.00141 -0.01439 0.00710
Ni7 -0.00011 0.00232 -0.00009
Ni8 0.00586 -0.01846 -0.00989
Cu1 0.00003 0.00031 0.00000
Cu2 -0.00020 0.00090 0.00014
Cu3 -0.00035 -0.00015 0.00040
Cu4 0.00043 -0.00051 0.00025
Cu5 -0.00008 -0.00048 0.00180
Cu6 -0.00073 0.00078 0.00020
Cu7 0.00097 -0.00021 -0.00166
Cu8 0.00007 -0.00044 0.00020

O7 moved by -0.00002 0.01500 0.00000
O1 -0.02180 0.00669 -0.00607
O2 -0.00034 -0.00766 -0.00009
O3 0.00033 -0.00239 0.00038
O4 -0.00654 0.00186 -0.00952
O5 0.00051 0.00034 -0.00007
O6 0.00005 -0.00024 0.00055
O7 -0.00980 -0.14356 0.01331
O8 -0.00185 0.00711 -0.00091
O9 -0.00042 0.00197 0.00065
O10 -0.00046 -0.00831 0.00031
O11 0.00032 -0.00044 -0.00010
O12 -0.00059 0.00045 0.00057
O13 0.00010 0.04212 -0.00111
O14 0.00690 0.00521 0.01529
O15 0.00181 -0.00091 0.00055
O16 0.00071 0.00235 -0.00062
O17 -0.00003 -0.00039 0.00019
O18 0.00016 -0.00047 0.00053
O19 0.02064 0.00543 0.00501
O20 -0.00697 0.00537 -0.01387
O21 -0.00067 0.00034 0.00038
O22 0.00687 0.00300 0.00886
O23 0.00047 0.00025 -0.00039
O24 -0.00029 0.00070 0.00051
Fe1 0.00503 0.00289 -0.00008
Fe2 0.00022 0.00319 -0.00005
Fe3 0.00011 -0.00005 -0.00052
Fe4 0.00122 0.01124 0.00163
Fe5 -0.00006 0.00024 -0.00020
Fe6 -0.00225 -0.00003 -0.00169
Fe7 -0.00002 -0.00026 -0.00040
Fe8 -0.00012 0.00003 -0.00006
Ni1 -0.00069 0.01100 0.00016
Ni2 0.00138 0.00037 0.00124
Ni3 0.00038 -0.00282 0.00107
Ni4 -0.00028 -0.00464 0.00020
Ni5 0.01030 0.03044 -0.01655
Ni6 0.00082 0.01362 -0.00641
Ni7 0.00000 -0.00212 0.00003
Ni8 -0.00480 0.01678 0.00846
Cu1 -0.00003 -0.00058 0.00003
Cu2 -0.00019 0.00074 -0.00023
Cu3 -0.00043 0.00071 -0.00030
Cu4 0.00046 -0.00038 -0.00021
Cu5 0.00079 0.00032 -0.00174
Cu6 -0.00064 0.00076 -0.00026
Cu7 -0.00038 0.00038 0.00166
Cu8 -0.00001 -0.00046 -0.00008

O7 moved by -0.01299 0.00751 -0.00001
O1 -0.03810 0.02238 -0.00033
O2 -0.00865 -0.00431 0.01387
O3 0.00001 -0.00189 0.00023
O4 0.00070 0.00686 -0.01040
O5 0.00062 0.00023 0.00001
O6 0.00001 -0.00026 0.00035
O7 0.11488 -0.06288 0.00564
O8 -0.00923 0.00433 0.00039
O9 -0.00139 0.00141 0.00038
O10 -0.00570 -0.00448 0.00904
O11 0.00041 -0.00040 -0.00031
O12 -0.00058 0.00048 0.00033
O13 0.00521 0.02178 -0.00559
O14 0.00618 -0.00419 -0.00012
O15 0.00209 -0.00144 0.00031
O16 -0.00147 0.00067 -0.00026
O17 -0.00003 -0.00029 -0.00020
O18 0.00019 -0.00043 0.00031
O19 -0.01635 -0.01609 0.00595
O20 0.00023 0.01015 -0.01436
O21 0.00026 0.00086 0.00021
O22 0.00691 -0.00418 -0.00028
O23 0.00037 0.00020 -0.00057
O24 -0.00029 0.00066 0.00033
Fe1 -0.00299 -0.00440 -0.00227
Fe2 -0.00263 0.00167 0.00034
Fe3 0.00019 -0.00020 -0.00039
Fe4 -0.00042 0.00603 0.00005
Fe5 -0.00028 0.00012 0.00004
Fe6 0.00096 0.00173 -0.00151
Fe7 -0.00009 -0.00014 -0.00005
Fe8 0.00009 0.00018 0.00018
Ni1 -0.02177 0.00678 -0.01116
Ni2 0.00188 -0.00088 0.00034
Ni3 0.00310 -0.00197 0.00035
Ni4 0.00349 -0.00178 0.00015
Ni5 -0.01035 0.00565 0.00048
Ni6 -0.01012 0.00544 -0.00061
Ni7 -0.00107 -0.00116 0.00123
Ni8 -0.01525 0.01246 0.00796
Cu1 -0.00066 -0.00006 -0.00173
Cu2 -0.00021 0.00078 -0.00009
Cu3 -0.00081 0.00054 0.00004
Cu4 0.00037 -0.00042 -0.00002
Cu5 0.00073 -0.00026 0.00004
Cu6 -0.00062 0.00072 -0.00004
Cu7 0.00002 0.00062 0.00169
Cu8 0.00007 -0.00042 0.00009

O7 moved by 0.01299 -0.00751 0.00001
O1 0.03832 -0.02175 -0.00001
O2 0.00851 0.00555 -0.01418
O3 0.00091 -0.00017 0.00023
O4 -0.00024 -0.00790 0.00975
O5 0.00041 0.00024 -0.00055
O6 0.00008 -0.00033 0.00029
O7 -0.11380 0.06385 -0.00481
O8 0.00869 -0.00553 -0.00048
O9 0.00097 -0.00036 0.00013
O10 0.00537 0.00506 -0.00958
O11 0.00024 -0.00029 -0.00034
O12 -0.00059 0.00054 0.00032
O13 -0.00550 -0.02170 0.00544
O14 -0.00802 0.00356 -0.00062
O15 -0.00040 -0.00029 0.00034
O16 0.00184 -0.00098 0.00039
O17 0.00013 -0.00038 -0.00023
O18 0.00018 -0.00049 0.00023
O19 0.01634 0.01560 -0.00541
O20 -0.00056 -0.00952 0.01411
O21 -0.00044 -0.00007 0.00036
O22 -0.00713 0.00495 0.00052
O23 0.00031 0.00039 -0.00009
O24 -0.00036 0.00073 0.00028
Fe1 0.00187 0.00499 0.00364
Fe2 0.00317 -0.00164 -0.00024
Fe3 -0.00027 0.00008 -0.00032
Fe4 0.00105 -0.00654 0.00091
Fe5 0.00019 -0.00014 0.00008
Fe6 -0.00096 -0.00263 0.00128
Fe7 0.00008 0.00012 -0.00021
Fe8 -0.00009 -0.00009 0.00042
Ni1 0.01971 -0.00652 0.00828
Ni2 -0.00217 0.00134 0.00003
Ni3 -0.00344 0.00197 0.00094
Ni4 -0.00322 0.00215 -0.00007
Ni5 0.01010 -0.00649 -0.00046
Ni6 0.01045 -0.00452 0.00009
Ni7 0.00095 0.00135 -0.00130
Ni8 0.01645 -0.01407 -0.00934
Cu1 0.00065 -0.00021 0.00174
Cu2 -0.00018 0.00087 0.00000
Cu3 0.00003 0.00002 0.00006
Cu4 0.00052 -0.00047 0.00005
Cu5 -0.00003 0.00009 0.00004
Cu6 -0.00076 0.00082 -0.00002
Cu7 0.00056 -0.00046 -0.00171
Cu8 0.00000 -0.00048 0.00002

O7 moved by 0.00156 0.00000 -0.01492
O1 0.00683 0.00379 0.02139
O2 0.01433 0.00165 -0.01514
O3 0.00061 -0.00061 -0.00418
O4 -0.00618 0.00801 -0.01101
O5 0.00030 0.00029 -0.00514
O6 0.00006 -0.00030 -0.00440
O7 -0.01553 -0.01363 0.17608
O8 0.00000 -0.00163 0.00076
O9 0.00032 -0.00009 -0.00572
O10 0.01107 0.00073 -0.01262
O11 0.00036 -0.00032 -0.00497
O12 -0.00062 0.00052 -0.00452
O13 -0.00758 -0.00093 0.02244
O14 -0.00923 -0.01325 -0.01609
O15 0.00035 -0.00066 -0.00407
O16 0.00035 0.00056 0.00249
O17 0.00014 -0.00016 -0.00495
O18 0.00021 -0.00049 -0.00449
O19 0.00558 -0.00438 0.02169
O20 -0.00634 0.01135 -0.01222
O21 0.00002 -0.00006 -0.00418
O22 -0.00627 -0.00735 -0.00986
O23 0.00046 0.00013 -0.00511
O24 -0.00031 0.00073 -0.00450
Fe1 -0.00034 0.00158 -0.02383
Fe2 0.00035 0.00071 0.00763
Fe3 -0.00006 0.00000 0.00508
Fe4 -0.00137 0.00080 -0.02798
Fe5 0.00000 -0.00004 0.00549
Fe6 0.00036 -0.00203 0.00648
Fe7 -0.00004 0.00000 0.00528
Fe8 0.00000 -0.00002 0.00574
Ni1 -0.00543 -0.00022 -0.02563
Ni2 0.00059 0.00153 0.00383
Ni3 -0.00053 -0.00008 -0.01036
Ni4 -0.00021 -0.00023 -0.01317
Ni5 0.00968 0.01420 -0.03261
Ni6 0.00407 0.00762 -0.02704
Ni7 -0.00131 -0.00014 0.00335
Ni8 0.00556 -0.00753 -0.02729
Cu1 0.00107 -0.00049 0.00459
Cu2 -0.00017 0.00080 0.00398
Cu3 -0.00048 0.00010 0.00374
Cu4 0.00043 -0.00039 0.00429
Cu5 -0.00018 -0.00099 0.00448
Cu6 -0.00069 0.00076 0.00399
Cu7 -0.00036 0.00079 0.00413
Cu8 0.00000 -0.00044 0.00413

O7 moved by -0.00156 0.00000 0.01492
O1 -0.00664 -0.00312 -0.02170
O2 -0.01484 -0.00030 0.01501
O3 0.00031 -0.00144 0.00465
O4 0.00639 -0.00891 0.01025
O5 0.00073 0.00017 0.00459
O6 0.00004 -0.00029 0.00504
O7 0.01581 0.01347 -0.17594
O8 -0.00058 0.00038 -0.00088
O9 -0.00074 0.00114 0.00620
O10 -0.01109 -0.00024 0.01186
O11 0.00030 -0.00037 0.00431
O12 -0.00055 0.00051 0.00516
O13 0.00722 0.00088 -0.02255
O14 0.00772 0.01312 0.01598
O15 0.00134 -0.00107 0.00473
O16 0.00006 -0.00077 -0.00213
O17 -0.00005 -0.00052 0.00452
O18 0.00016 -0.00044 0.00502
O19 -0.00569 0.00376 -0.02112
O20 0.00626 -0.01088 0.01196
O21 -0.00020 0.00084 0.00475
O22 0.00584 0.00788 0.00980
O23 0.00021 0.00046 0.00444
O24 -0.00035 0.00065 0.00511
Fe1 -0.00061 -0.00115 0.02505
Fe2 0.00019 -0.00070 -0.00749
Fe3 -0.00002 -0.00012 -0.00578
Fe4 0.00137 -0.00125 0.02839
Fe5 -0.00009 0.00002 -0.00537
Fe6 -0.00033 0.00108 -0.00670
Fe7 0.00004 -0.00003 -0.00553
Fe8 0.00001 0.00011 -0.00514
Ni1 0.00486 0.00043 0.02365
Ni2 -0.00088 -0.00103 -0.00347
Ni3 0.00023 0.00017 0.01144
Ni4 0.00044 0.00053 0.01344
Ni5 -0.00889 -0.01320 0.03115
Ni6 -0.00453 -0.00806 0.02762
Ni7 0.00116 0.00034 -0.00342
Ni8 -0.00480 0.00654 0.02627
Cu1 -0.00110 0.00023 -0.00459
Cu2 -0.00021 0.00084 -0.00407
Cu3 -0.00030 0.00047 -0.00363
Cu4 0.00046 -0.00049 -0.00425
Cu5 0.00090 0.00084 -0.00442
Cu6 -0.00069 0.00079 -0.00406
Cu7 0.00096 -0.00062 -0.00413
Cu8 0.00006 -0.00047 -0.00402

O8 moved by 0.00002 -0.01500 0.00000
O1 -0.00771 -0.00475 -0.01416
O2 -0.00225 -0.03937 0.00251
O3 0.00049 -0.00088 -0.00019
O4 0.00082 -0.00057 -0.00050
O5 0.00047 0.00023 -0.00056
O6 0.00003 -0.00016 -0.00009
O7 0.00168 -0.00772 -0.00069
O8 -0.02482 0.19175 0.02199
O9 -0.00015 0.00035 -0.00021
O10 -0.00003 0.00161 -0.00073
O11 0.00028 0.00355 -0.00040
O12 -0.00054 0.00040 -0.00013
O13 0.00060 0.00765 -0.00085
O14 0.02115 -0.00813 0.00373
O15 0.00073 -0.00085 -0.00016
O16 0.00039 -0.00162 -0.00032
O17 -0.00001 -0.00035 -0.00074
O18 0.00008 -0.00033 -0.00036
O19 0.00745 -0.00602 0.01349
O20 -0.01767 -0.00505 -0.00222
O21 -0.00002 0.00034 -0.00006
O22 -0.00102 0.00039 -0.00053
O23 0.00040 0.00016 -0.00079
O24 -0.00024 0.00070 0.00005
Fe1 0.03975 -0.07364 -0.04486
Fe2 0.00025 -0.00004 0.00064
Fe3 -0.00022 -0.00044 0.00013
Fe4 -0.00150 -0.00665 -0.00129
Fe5 -0.00016 -0.00005 0.00039
Fe6 0.00002 -0.00040 0.00051
Fe7 0.00020 0.00014 0.00048
Fe8 0.00010 0.00023 0.00085
Ni1 -0.00010 0.00322 -0.00077
Ni2 -0.00018 0.00023 0.00054
Ni3 -0.00006 -0.00285 0.00065
Ni4 0.00148 0.00361 0.00056
Ni5 -0.00216 -0.00063 -0.00068
Ni6 -0.01964 -0.04638 0.02506
Ni7 -0.00004 0.00014 0.00029
Ni8 0.00188 0.00005 0.00114
Cu1 -0.00009 -0.00149 -0.00130
Cu2 -0.00019 0.00084 0.00032
Cu3 -0.00013 -0.00678 -0.00125
Cu4 0.00045 -0.00045 0.00040
Cu5 0.00120 -0.00028 -0.00059
Cu6 -0.00070 0.00078 0.00037
Cu7 -0.00035 0.00014 -0.00005
Cu8 0.00004 -0.00045 0.00039

O8 moved by -0.00002 0.01500 0.00000
O1 0.00777 0.00546 0.01372
O2 0.00214 0.04040 -0.00301
O3 0.00043 -0.00118 0.00063
O4 -0.00047 -0.00054 -0.00007
O5 0.00056 0.00024 0.00001
O6 0.00007 -0.00043 0.00071
O7 -0.00082 0.00771 0.00107
O8 0.01718 -0.19161 -0.01460
O9 -0.00027 0.00070 0.00069
O10 -0.00028 -0.00113 0.00025
O11 0.00036 -0.00429 -0.00009
O12 -0.00064 0.00062 0.00076
O13 -0.00099 -0.00762 0.00082
O14 -0.02280 0.00760 -0.00414
O15 0.00097 -0.00088 0.00080
O16 0.00003 0.00140 0.00053
O17 0.00011 -0.00032 0.00029
O18 0.00030 -0.00060 0.00088
O19 -0.00759 0.00534 -0.01297
O20 0.01751 0.00587 0.00178
O21 -0.00016 0.00045 0.00062
O22 0.00073 0.00032 0.00065
O23 0.00028 0.00043 0.00009
O24 -0.00042 0.00068 0.00054
Fe1 -0.03638 0.06823 0.04127
Fe2 0.00029 0.00006 -0.00049
Fe3 0.00016 0.00033 -0.00081
Fe4 0.00132 0.00623 0.00133
Fe5 0.00007 0.00004 -0.00025
Fe6 0.00000 -0.00051 -0.00071
Fe7 -0.00021 -0.00017 -0.00070
Fe8 -0.00009 -0.00014 -0.00023
Ni1 0.00030 -0.00301 -0.00066
Ni2 -0.00012 0.00024 -0.00016
Ni3 -0.00022 0.00292 0.00056
Ni4 -0.00117 -0.00334 -0.00041
Ni5 0.00209 0.00002 0.00043
Ni6 0.02228 0.05081 -0.02817
Ni7 -0.00008 0.00006 -0.00034
Ni8 -0.00182 0.00026 -0.00113
Cu1 0.00007 0.00120 0.00125
Cu2 -0.00019 0.00081 -0.00040
Cu3 -0.00060 0.00747 0.00005
Cu4 0.00044 -0.00043 -0.00035
Cu5 -0.00047 0.00011 0.00063
Cu6 -0.00067 0.00076 -0.00042
Cu7 0.00094 0.00003 0.00005
Cu8 0.00002 -0.00046 -0.00027

O8 moved by -0.01299 0.00751 -0.00001
O1 0.00701 -0.00359 -0.00005
O2 0.00574 0.02347 -0.00409
O3 0.00039 -0.00112 0.00032
O4 0.00066 0.00033 -0.00061
O5 0.00043 0.00019 -0.00040
O6 0.00021 -0.00038 0.00033
O7 -0.00851 0.00516 0.00002
O8 0.18960 -0.11113 0.00428
O9 -0.00034 0.00062 0.00026
O10 -0.00056 -0.00060 0.00003
O11 0.00379 -0.00231 -0.00022
O12 -0.00047 0.00059 0.00015
O13 -0.00969 -0.00402 0.01406
O14 -0.04050 0.02262 -0.00018
O15 0.00099 -0.00091 0.00033
O16 -0.00132 0.00083 0.00007
O17 0.00011 -0.00037 -0.00020
O18 0.00019 -0.00062 0.00046
O19 -0.00101 0.01013 -0.01392
O20 -0.01634 -0.01528 0.00375
O21 -0.00006 0.00045 0.00021
O22 0.00118 -0.00046 0.00001
O23 0.00030 0.00039 -0.00015
O24 -0.00045 0.00079 0.00032
Fe1 -0.04041 0.06204 0.03779
Fe2 0.00013 0.00007 0.00010
Fe3 -0.00007 -0.00003 -0.00038
Fe4 -0.07580 0.00344 -0.03937
Fe5 0.00007 -0.00008 0.00009
Fe6 0.00008 -0.00039 -0.00014
Fe7 -0.00012 0.00001 -0.00020
Fe8 -0.00005 0.00011 0.00032
Ni1 -0.00077 -0.00162 0.00042
Ni2 -0.00009 0.00022 0.00018
Ni3 -0.00276 0.00161 0.00044
Ni4 0.00155 -0.00064 -0.00022
Ni5 0.00263 -0.00233 0.00000
Ni6 -0.00820 0.00583 -0.00183
Ni7 -0.00010 0.00005 -0.00001
Ni8 0.00089 0.00177 -0.00120
Cu1 0.00039 0.00076 0.00111
Cu2 -0.00018 0.00081 -0.00007
Cu3 -0.00705 0.00387 -0.00083
Cu4 0.00045 -0.00044 0.00002
Cu5 -0.00104 0.00065 0.00007
Cu6 -0.00068 0.00075 -0.00007
Cu7 -0.00027 -0.00063 -0.00102
Cu8 0.00003 -0.00044 0.00006

O8 moved by 0.01299 -0.00751 0.00001
O1 -0.00680 0.00427 -0.00022
O2 -0.00591 -0.02226 0.00370
O3 0.00053 -0.00094 0.00011
O4 -0.00029 -0.00142 0.00002
O5 0.00060 0.00028 -0.00019
O6 -0.00011 -0.00021 0.00029
O7 0.00917 -0.00513 0.00035
O8 -0.18634 0.11664 0.00481
O9 -0.00008 0.00043 0.00020
O10 0.00025 0.00108 -0.00051
O11 -0.00314 0.00162 -0.00029
O12 -0.00070 0.00044 0.00046
O13 0.00935 0.00417 -0.01429
O14 0.03877 -0.02307 -0.00019
O15 0.00070 -0.00081 0.00030
O16 0.00172 -0.00105 0.00012
O17 -0.00001 -0.00030 -0.00024
O18 0.00018 -0.00030 0.00005
O19 0.00110 -0.01064 0.01437
O20 0.01594 0.01586 -0.00412
O21 -0.00012 0.00034 0.00033
O22 -0.00147 0.00116 0.00009
O23 0.00038 0.00019 -0.00055
O24 -0.00021 0.00060 0.00026
Fe1 0.04276 -0.06844 -0.04163
Fe2 0.00039 -0.00005 0.00007
Fe3 -0.00001 -0.00008 -0.00028
Fe4 0.06873 -0.00438 0.03510
Fe5 -0.00015 0.00007 0.00006
Fe6 -0.00005 -0.00051 -0.00003
Fe7 0.00012 -0.00004 -0.00002
Fe8 0.00005 -0.00003 0.00032
Ni1 0.00097 0.00182 -0.00183
Ni2 -0.00020 0.00026 0.00020
Ni3 0.00247 -0.00154 0.00077
Ni4 -0.00137 0.00085 0.00036
Ni5 -0.00270 0.00172 -0.00023
Ni6 0.00830 -0.00542 0.00149
Ni7 -0.00003 0.00015 -0.00003
Ni8 -0.00083 -0.00146 0.00123
Cu1 -0.00040 -0.00103 -0.00113
Cu2 -0.00020 0.00083 0.00000
Cu3 0.00625 -0.00332 -0.00028
Cu4 0.00044 -0.00045 0.00003
Cu5 0.00175 -0.00081 -0.00011
Cu6 -0.00070 0.00079 0.00003
Cu7 0.00085 0.00080 0.00099
Cu8 0.00004 -0.00046 0.00008

O8 moved by 0.00156 0.00000 -0.01492
O1 -0.00931 -0.01394 -0.01636
O2 -0.00508 -0.00229 0.01890
O3 0.00040 -0.00074 -0.00404
O4 0.00025 -0.00087 -0.00441
O5 0.00046 0.00011 -0.00392
O6 0.00002 -0.00030 -0.00385
O7 0.00237 0.00079 0.00126
O8 -0.01238 0.01985 0.29251
O9 0.00013 -0.00005 -0.00407
O10 -0.00019 0.00036 -0.00470
O11 -0.00031 -0.00096 0.00100
O12 -0.00032 0.00053 -0.00401
O13 0.01478 -0.00026 -0.01516
O14 0.00494 0.00138 0.01740
O15 0.00063 -0.00066 -0.00393
O16 0.00057 -0.00055 -0.00557
O17 0.00012 -0.00021 -0.00405
O18 0.00005 -0.00019 -0.00405
O19 -0.00710 0.01068 -0.01144
O20 0.00351 -0.00249 0.01872
O21 0.00019 -0.00008 -0.00408
O22 -0.00037 0.00055 -0.00427
O23 0.00029 0.00015 -0.00402
O24 -0.00048 0.00041 -0.00407
Fe1 0.02903 -0.04695 -0.05125
Fe2 -0.00001 0.00056 0.00617
Fe3 -0.00078 -0.00137 0.00473
Fe4 -0.03976 0.00233 -0.04432
Fe5 -0.00008 -0.00002 0.00410
Fe6 -0.00050 0.00033 0.00627
Fe7 0.00152 -0.00002 0.00497
Fe8 -0.00073 0.00134 0.00537
Ni1 -0.00234 0.00060 0.00237
Ni2 -0.00017 -0.00010 0.00381
Ni3 0.00008 -0.00048 0.00673
Ni4 -0.00008 -0.00019 -0.00938
Ni5 0.00085 0.00248 0.00295
Ni6 0.01815 0.03351 -0.04274
Ni7 0.00024 -0.00007 0.00360
Ni8 0.00148 -0.00221 0.00359
Cu1 -0.00002 0.00028 -0.00474
Cu2 -0.00018 0.00079 0.00360
Cu3 -0.00081 -0.00182 -0.15193
Cu4 0.00046 -0.00042 0.00373
Cu5 0.00037 -0.00034 -0.00428
Cu6 -0.00069 0.00077 0.00362
Cu7 0.00072 0.00046 -0.00454
Cu8 0.00000 -0.00046 0.00377

O8 moved by -0.00156 0.00000 0.01492
O1 0.00930 0.01432 0.01583
O2 0.00498 0.00368 -0.01951
O3 0.00052 -0.00132 0.00451
O4 0.00011 -0.00023 0.00388
O5 0.00057 0.00036 0.00341
O6 0.00008 -0.00029 0.00450
O7 -0.00161 -0.00065 -0.00074
O8 0.01013 -0.02094 -0.30478
O9 -0.00055 0.00110 0.00458
O10 -0.00012 0.00011 0.00427
O11 0.00101 0.00029 -0.00151
O12 -0.00086 0.00050 0.00467
O13 -0.01477 0.00030 0.01474
O14 -0.00667 -0.00186 -0.01794
O15 0.00106 -0.00107 0.00460
O16 -0.00016 0.00034 0.00578
O17 -0.00002 -0.00046 0.00365
O18 0.00032 -0.00074 0.00460
O19 0.00693 -0.01103 0.01186
O20 -0.00375 0.00324 -0.01931
O21 -0.00037 0.00088 0.00466
O22 0.00009 0.00015 0.00444
O23 0.00039 0.00044 0.00339
O24 -0.00017 0.00098 0.00470
Fe1 -0.02801 0.04389 0.05113
Fe2 0.00054 -0.00054 -0.00607
Fe3 0.00071 0.00127 -0.00545
Fe4 0.03766 -0.00272 0.04422
Fe5 -0.00001 0.00001 -0.00399
Fe6 0.00052 -0.00124 -0.00652
Fe7 -0.00155 -0.00001 -0.00523
Fe8 0.00075 -0.00127 -0.00478
Ni1 0.00250 -0.00039 -0.00385
Ni2 -0.00012 0.00057 -0.00346
Ni3 -0.00036 0.00055 -0.00554
Ni4 0.00029 0.00048 0.00941
Ni5 -0.00090 -0.00304 -0.00325
Ni6 -0.01697 -0.03093 0.04164
Ni7 -0.00037 0.00027 -0.00368
Ni8 -0.00140 0.00247 -0.00362
Cu1 0.00001 -0.00056 0.00482
Cu2 -0.00021 0.00085 -0.00371
Cu3 0.00038 0.00269 0.16571
Cu4 0.00043 -0.00046 -0.00371
Cu5 0.00034 0.00018 0.00440
Cu6 -0.00069 0.00077 -0.00370
Cu7 -0.00013 -0.00029 0.00461
Cu8 0.00006 -0.00045 -0.00368

O9 moved by 0.00002 -0.01500 0.00000
O1 -0.00084 0.00032 -0.00091
O2 0.00004 0.00089 -0.00081
O3 -0.00278 -0.04038 0.00294
O4 0.00773 -0.00643 0.01089
O5 0.00051 0.00041 -0.00081
O6 0.00002 -0.00036 -0.00016
O7 0.00055 -0.00138 -0.00039
O8 -0.00028 -0.00081 -0.00061
O9 -0.01913 0.20710 0.01990
O10 0.00114 0.00880 -0.00162
O11 0.00039 -0.00047 -0.00090
O12 -0.00052 0.00483 -0.00025
O13 0.00006 0.00139 -0.00067
O14 -0.00101 -0.00031 -0.00084
O15 0.02274 -0.00606 0.00530
O16 0.00137 -0.00631 -0.00045
O17 -0.00009 -0.00019 -0.00099
O18 0.00017 -0.00052 -0.00036
O19 0.00057 -0.00021 -0.00001
O20 -0.00003 0.00044 -0.00070
O21 -0.01621 -0.00191 -0.00123
O22 -0.00853 -0.00505 -0.01231
O23 0.00043 0.00031 -0.00069
O24 -0.00030 0.00054 -0.00027
Fe1 -0.00014 -0.00041 0.00097
Fe2 0.00253 0.00163 0.00067
Fe3 0.00001 0.00012 0.00035
Fe4 -0.00052 -0.00017 0.00061
Fe5 0.00021 0.00013 0.00079
Fe6 0.04172 -0.07959 -0.04745
Fe7 -0.00008 -0.00004 0.00032
Fe8 -0.00023 -0.00036 0.00093
Ni1 0.00007 0.00300 -0.00068
Ni2 -0.02530 -0.05622 0.02897
Ni3 0.00004 -0.00288 0.00055
Ni4 0.00012 0.00012 0.00047
Ni5 -0.00208 -0.00077 -0.00077
Ni6 0.00007 0.00039 0.00022
Ni7 -0.00367 -0.01111 -0.00264
Ni8 0.00155 -0.00002 0.00142
Cu1 0.00000 -0.00012 0.00049
Cu2 -0.00029 0.00023 -0.00119
Cu3 -0.00038 0.00027 0.00053
Cu4 0.00022 -0.00925 0.00126
Cu5 0.00034 -0.00007 0.00055
Cu6 -0.00019 0.00084 -0.00106
Cu7 0.00030 0.00009 0.00044
Cu8 -0.00034 -0.00029 0.00024

O9 moved by -0.00002 0.01500 0.00000
O1 0.00106 0.00035 0.00065
O2 -0.00012 0.00053 0.00032
O3 0.00376 0.03874 -0.00251
O4 -0.00729 0.00541 -0.01138
O5 0.00053 0.00006 0.00027
O6 0.00008 -0.00024 0.00079
O7 0.00016 0.00150 0.00081
O8 -0.00030 -0.00046 0.00054
O9 0.02606 -0.20758 -0.02808
O10 -0.00140 -0.00840 0.00110
O11 0.00026 -0.00022 0.00025
O12 -0.00065 -0.00376 0.00073
O13 -0.00042 -0.00143 0.00060
O14 -0.00075 -0.00018 0.00040
O15 -0.02119 0.00435 -0.00473
O16 -0.00105 0.00627 0.00074
O17 0.00019 -0.00048 0.00056
O18 0.00021 -0.00040 0.00091
O19 -0.00063 -0.00038 0.00061
O20 -0.00018 0.00032 0.00026
O21 0.01603 0.00263 0.00175
O22 0.00844 0.00570 0.01261
O23 0.00024 0.00028 0.00003
O24 -0.00036 0.00084 0.00090
Fe1 -0.00016 -0.00026 -0.00071
Fe2 -0.00219 -0.00154 -0.00058
Fe3 -0.00009 -0.00024 -0.00105
Fe4 -0.00050 -0.00027 -0.00095
Fe5 -0.00029 -0.00014 -0.00068
Fe6 -0.04576 0.08397 0.05173
Fe7 0.00008 0.00001 -0.00058
Fe8 0.00022 0.00045 -0.00034
Ni1 0.00010 -0.00283 -0.00077
Ni2 0.02237 0.05249 -0.02559
Ni3 -0.00033 0.00299 0.00066
Ni4 0.00009 0.00018 -0.00037
Ni5 0.00204 0.00019 0.00050
Ni6 0.00014 0.00034 -0.00068
Ni7 0.00304 0.01121 0.00241
Ni8 -0.00150 0.00032 -0.00143
Cu1 0.00000 -0.00015 -0.00048
Cu2 -0.00009 0.00144 0.00119
Cu3 -0.00039 0.00029 -0.00043
Cu4 0.00060 0.00817 0.00011
Cu5 0.00037 -0.00009 -0.00049
Cu6 -0.00120 0.00070 0.00104
Cu7 0.00029 0.00009 -0.00045
Cu8 0.00042 -0.00061 -0.00014

O9 moved by -0.01299 0.00751 -0.00001
O1 0.00141 -0.00014 0.00058
O2 -0.00015 0.00056 0.00038
O3 0.00704 0.02087 -0.00485
O4 -0.00100 0.00902 -0.01139
O5 0.00066 0.00014 0.00026
O6 -0.00001 -0.00028 0.00095
O7 -0.00081 0.00097 0.00086
O8 -0.00039 -0.00050 0.00054
O9 0.16835 -0.12617 -0.02812
O10 -0.00943 -0.00478 0.01263
O11 0.00039 -0.00027 0.00003
O12 0.00316 -0.00157 0.00074
O13 -0.00068 -0.00088 0.00071
O14 -0.00071 -0.00024 0.00034
O15 -0.03493 0.01597 -0.00237
O16 -0.00458 0.00424 0.00076
O17 0.00010 -0.00053 0.00055
O18 0.00012 -0.00046 0.00073
O19 0.00031 0.00016 0.00065
O20 -0.00011 0.00037 0.00025
O21 -0.01017 -0.01248 0.00176
O22 0.00773 -0.00285 0.00127
O23 0.00026 0.00041 0.00024
O24 -0.00044 0.00079 0.00089
Fe1 -0.00010 -0.00023 -0.00072
Fe2 0.00282 0.00138 -0.00047
Fe3 0.00015 -0.00010 -0.00104
Fe4 -0.00051 -0.00025 -0.00097
Fe5 -0.00051 0.00001 -0.00057
Fe6 -0.05079 0.08145 0.05186
Fe7 -0.00007 -0.00008 -0.00057
Fe8 0.00024 0.00019 -0.00043
Ni1 -0.00139 -0.00148 -0.00011
Ni2 -0.01148 0.00297 0.00274
Ni3 -0.00262 0.00167 0.00068
Ni4 0.00007 0.00015 -0.00039
Ni5 0.00249 -0.00181 -0.00016
Ni6 0.00014 0.00033 -0.00065
Ni7 -0.05730 0.00676 -0.02620
Ni8 0.00076 0.00163 -0.00145
Cu1 0.00001 -0.00014 -0.00049
Cu2 0.00012 0.00123 0.00105
Cu3 -0.00039 0.00028 -0.00040
Cu4 -0.00717 0.00372 -0.00010
Cu5 0.00036 -0.00010 -0.00047
Cu6 -0.00127 0.00099 0.00115
Cu7 0.00029 0.00010 -0.00047
Cu8 -0.00002 -0.00087 -0.00018

O9 moved by 0.01299 -0.00751 0.00001
O1 -0.00119 0.00081 -0.00083
O2 0.00007 0.00086 -0.00088
O3 -0.00606 -0.02278 0.00523
O4 0.00124 -0.01015 0.01090
O5 0.00037 0.00033 -0.00081
O6 0.00011 -0.00031 -0.00031
O7 0.00152 -0.00084 -0.00044
O8 -0.00019 -0.00078 -0.00061
O9 -0.17114 0.12010 0.01987
O10 0.00907 0.00506 -0.01292
O11 0.00026 -0.00042 -0.00068
O12 -0.00438 0.00261 -0.00026
O13 0.00033 0.00084 -0.00079
O14 -0.00105 -0.00025 -0.00078
O15 0.03625 -0.01755 0.00300
O16 0.00488 -0.00429 -0.00048
O17 0.00000 -0.00014 -0.00098
O18 0.00026 -0.00047 -0.00020
O19 -0.00037 -0.00076 -0.00005
O20 -0.00010 0.00039 -0.00070
O21 0.01005 0.01323 -0.00124
O22 -0.00797 0.00347 -0.00120
O23 0.00042 0.00017 -0.00091
O24 -0.00021 0.00060 -0.00026
Fe1 -0.00020 -0.00044 0.00099
Fe2 -0.00225 -0.00116 0.00056
Fe3 -0.00022 -0.00001 0.00034
Fe4 -0.00051 -0.00019 0.00062
Fe5 0.00042 -0.00001 0.00068
Fe6 0.04820 -0.07617 -0.04755
Fe7 0.00006 0.00004 0.00032
Fe8 -0.00024 -0.00011 0.00103
Ni1 0.00157 0.00166 -0.00134
Ni2 0.01152 -0.00212 -0.00254
Ni3 0.00232 -0.00156 0.00053
Ni4 0.00015 0.00014 0.00049
Ni5 -0.00252 0.00123 -0.00012
Ni6 0.00007 0.00041 0.00020
Ni7 0.06219 -0.00639 0.02919
Ni8 -0.00070 -0.00132 0.00143
Cu1 -0.00001 -0.00013 0.00050
Cu2 -0.00050 0.00043 -0.00110
Cu3 -0.00039 0.00028 0.00050
Cu4 0.00826 -0.00464 0.00147
Cu5 0.00034 -0.00006 0.00053
Cu6 -0.00013 0.00056 -0.00112
Cu7 0.00030 0.00007 0.00046
Cu8 0.00007 -0.00005 0.00028

O9 moved by 0.00156 0.00000 -0.01492
O1 -0.00026 0.00009 -0.00469
O2 0.00038 0.00124 -0.00472
O3 -0.00342 -0.00398 0.01953
O4 -0.00568 0.00864 -0.00846
O5 0.00050 0.00024 -0.00462
O6 0.00004 -0.00045 -0.00367
O7 0.00040 -0.00036 -0.00581
O8 -0.00050 -0.00109 -0.00444
O9 -0.03239 0.02646 0.31318
O10 0.01702 0.00080 -0.01510
O11 0.00064 -0.00034 -0.00473
O12 -0.00074 -0.00007 0.00090
O13 0.00022 0.00031 -0.00437
O14 -0.00113 -0.00076 -0.00466
O15 0.00772 -0.00103 0.01912
O16 0.00010 0.00083 0.00109
O17 -0.00010 -0.00006 -0.00465
O18 0.00034 -0.00052 -0.00368
O19 -0.00001 -0.00002 -0.00394
O20 0.00021 0.00098 -0.00470
O21 0.00292 0.00057 0.01940
O22 -0.00863 -0.01238 -0.01271
O23 0.00018 0.00000 -0.00482
O24 -0.00032 0.00070 -0.00359
Fe1 -0.00059 -0.00044 0.00679
Fe2 0.00057 -0.00171 -0.01789
Fe3 -0.00084 0.00125 0.00485
Fe4 -0.00047 -0.00059 0.00650
Fe5 0.00152 -0.00004 0.00528
Fe6 0.03159 -0.05353 -0.05546
Fe7 0.00001 0.00000 0.00401
Fe8 -0.00078 -0.00128 0.00555
Ni1 -0.00196 0.00054 0.00309
Ni2 0.01818 0.03376 -0.04314
Ni3 0.00040 -0.00053 0.00644
Ni4 0.00018 0.00037 0.00350
Ni5 0.00053 0.00201 0.00369
Ni6 0.00006 0.00043 0.00338
Ni7 -0.02798 0.00193 -0.03846
Ni8 0.00076 -0.00159 0.00438
Cu1 0.00000 -0.00016 0.00383
Cu2 -0.00042 0.00129 -0.00460
Cu3 -0.00035 0.00031 0.00381
Cu4 0.00217 -0.00218 -0.17398
Cu5 0.00036 -0.00005 0.00380
Cu6 -0.00095 0.00114 -0.00458
Cu7 0.00027 0.00005 0.00383
Cu8 0.00017 -0.00058 -0.00443

O9 moved by -0.00156 0.00000 0.01492
O1 0.00047 0.00058 0.00439
O2 -0.00046 0.00018 0.00419
O3 0.00434 0.00196 -0.01898
O4 0.00614 -0.00988 0.00799
O5 0.00053 0.00023 0.00403
O6 0.00006 -0.00015 0.00425
O7 0.00030 0.00048 0.00621
O8 -0.00008 -0.00019 0.00433
O9 0.03353 -0.02593 -0.30040
O10 -0.01775 -0.00041 0.01498
O11 0.00001 -0.00035 0.00404
O12 -0.00046 0.00108 -0.00043
O13 -0.00056 -0.00034 0.00425
O14 -0.00064 0.00027 0.00418
O15 -0.00606 -0.00068 -0.01837
O16 0.00031 -0.00106 -0.00096
O17 0.00020 -0.00062 0.00418
O18 0.00004 -0.00041 0.00416
O19 -0.00005 -0.00056 0.00450
O20 -0.00041 -0.00021 0.00422
O21 -0.00306 0.00018 -0.01870
O22 0.00859 0.01329 0.01304
O23 0.00049 0.00059 0.00411
O24 -0.00034 0.00069 0.00414
Fe1 0.00029 -0.00024 -0.00646
Fe2 -0.00004 0.00176 0.01816
Fe3 0.00075 -0.00135 -0.00551
Fe4 -0.00056 0.00015 -0.00678
Fe5 -0.00159 0.00002 -0.00511
Fe6 -0.03306 0.05543 0.05571
Fe7 -0.00002 -0.00003 -0.00423
Fe8 0.00077 0.00135 -0.00490
Ni1 0.00217 -0.00037 -0.00449
Ni2 -0.01946 -0.03529 0.04425
Ni3 -0.00071 0.00064 -0.00521
Ni4 0.00004 -0.00007 -0.00336
Ni5 -0.00058 -0.00264 -0.00391
Ni6 0.00015 0.00030 -0.00380
Ni7 0.02895 -0.00181 0.03859
Ni8 -0.00072 0.00194 -0.00435
Cu1 -0.00001 -0.00010 -0.00379
Cu2 0.00004 0.00037 0.00444
Cu3 -0.00042 0.00025 -0.00367
Cu4 -0.00135 0.00108 0.15973
Cu5 0.00035 -0.00011 -0.00370
Cu6 -0.00044 0.00041 0.00445
Cu7 0.00032 0.00012 -0.00380
Cu8 -0.00011 -0.00033 0.00445

O10 moved by 0.00002 -0.01500 0.00000
O1 0.00711 -0.00263 0.00872
O2 -0.00024 -0.00065 0.00005
O3 -0.00163 -0.00876 -0.00106
O4 0.02040 -0.00641 0.00424
O5 0.00051 0.00029 -0.00006
O6 0.00004 -0.00020 0.00052
O7 -0.00016 0.00861 0.00056
O8 -0.00046 0.00073 0.00007
O9 -0.00098 0.00912 0.00086
O10 -0.00875 0.14361 0.00665
O11 0.00032 -0.00040 -0.00013
O12 -0.00059 0.00040 0.00052
O13 0.00058 -0.00246 -0.00034
O14 0.00008 -0.00022 -0.00003
O15 0.00841 -0.00589 0.01556
O16 0.00069 -0.04203 -0.00094
O17 0.00002 -0.00033 0.00002
O18 0.00011 -0.00043 0.00063
O19 -0.00649 -0.00226 -0.00860
O20 -0.00067 0.00049 -0.00015
O21 -0.00711 -0.00518 -0.01413
O22 -0.02281 -0.00641 -0.00573
O23 0.00038 0.00029 -0.00016
O24 -0.00018 0.00073 0.00021
Fe1 -0.00230 -0.00086 -0.00153
Fe2 0.00221 -0.01258 0.00296
Fe3 -0.00015 -0.00005 -0.00069
Fe4 -0.00058 -0.00342 -0.00016
Fe5 -0.00007 -0.00026 -0.00016
Fe6 0.00754 -0.00523 0.00177
Fe7 -0.00003 0.00023 -0.00036
Fe8 0.00017 0.00004 0.00016
Ni1 0.00053 0.00294 -0.00018
Ni2 0.00072 -0.01203 -0.00469
Ni3 -0.00167 -0.01026 0.00016
Ni4 0.00016 0.00230 0.00016
Ni5 0.00919 -0.02869 -0.01402
Ni6 0.00160 0.00029 0.00070
Ni7 -0.00033 0.00485 -0.00003
Ni8 -0.00521 -0.01742 0.00954
Cu1 0.00000 -0.00020 -0.00020
Cu2 -0.00016 0.00038 -0.00040
Cu3 -0.00039 0.00036 -0.00011
Cu4 0.00044 0.00002 -0.00004
Cu5 0.00040 -0.00007 -0.00017
Cu6 -0.00024 0.00047 -0.00166
Cu7 0.00025 0.00010 -0.00012
Cu8 -0.00073 -0.00075 0.00183

O10 moved by -0.00002 0.01500 0.00000
O1 -0.00680 0.00334 -0.00888
O2 0.00016 0.00207 -0.00058
O3 0.00270 0.00680 0.00146
O4 -0.02000 0.00529 -0.00476
O5 0.00052 0.00017 -0.00050
O6 0.00006 -0.00039 0.00011
O7 0.00096 -0.00848 -0.00027
O8 -0.00011 -0.00201 -0.00015
O9 0.00043 -0.00807 -0.00017
O10 0.00938 -0.14356 -0.00794
O11 0.00033 -0.00029 -0.00054
O12 -0.00058 0.00062 0.00011
O13 -0.00103 0.00241 0.00034
O14 -0.00183 -0.00027 -0.00043
O15 -0.00686 0.00411 -0.01513
O16 -0.00031 0.04199 0.00119
O17 0.00008 -0.00034 -0.00046
O18 0.00027 -0.00050 -0.00011
O19 0.00650 0.00162 0.00927
O20 0.00046 0.00027 -0.00031
O21 0.00684 0.00603 0.01454
O22 0.02257 0.00712 0.00588
O23 0.00030 0.00030 -0.00052
O24 -0.00047 0.00065 0.00039
Fe1 0.00199 0.00021 0.00182
Fe2 -0.00166 0.01259 -0.00283
Fe3 0.00007 -0.00006 0.00001
Fe4 -0.00043 0.00297 -0.00015
Fe5 -0.00002 0.00024 0.00030
Fe6 -0.00674 0.00567 -0.00313
Fe7 0.00002 -0.00026 0.00013
Fe8 -0.00017 0.00005 0.00046
Ni1 -0.00043 -0.00276 -0.00133
Ni2 -0.00028 0.01107 0.00404
Ni3 0.00110 0.01032 0.00084
Ni4 0.00005 -0.00200 -0.00005
Ni5 -0.01048 0.03029 0.01553
Ni6 -0.00140 0.00043 -0.00114
Ni7 0.00028 -0.00466 0.00003
Ni8 0.00433 0.01580 -0.00814
Cu1 -0.00001 -0.00007 0.00022
Cu2 -0.00022 0.00126 0.00032
Cu3 -0.00039 0.00020 0.00022
Cu4 0.00044 -0.00091 0.00007
Cu5 0.00031 -0.00009 0.00025
Cu6 -0.00114 0.00107 0.00161
Cu7 0.00034 0.00007 0.00012
Cu8 0.00079 -0.00015 -0.00171

O10 moved by -0.01299 0.00751 -0.00001
O1 -0.00018 0.00742 -0.00921
O2 -0.00096 0.00128 -0.00046
O3 -0.00751 0.00090 0.00144
O4 -0.03607 0.02097 0.00070
O5 0.00053 0.00021 -0.00048
O6 0.00013 -0.00035 0.00014
O7 -0.00476 -0.00404 0.00911
O8 -0.00054 -0.00122 -0.00017
O9 -0.00847 -0.00264 0.01413
O10 0.12299 -0.07985 -0.00482
O11 0.00030 -0.00032 -0.00050
O12 -0.00048 0.00062 0.00043
O13 -0.00254 0.00196 0.00023
O14 -0.00061 0.00028 -0.00041
O15 0.00048 0.00814 -0.01488
O16 0.00519 0.02034 -0.00441
O17 0.00008 -0.00037 -0.00041
O18 0.00017 -0.00055 -0.00007
O19 0.00698 -0.00529 -0.00056
O20 0.00081 -0.00020 -0.00034
O21 0.00716 -0.00441 0.00000
O22 -0.01749 -0.01603 0.00579
O23 0.00033 0.00033 -0.00049
O24 -0.00043 0.00074 0.00014
Fe1 0.00288 -0.00188 0.00026
Fe2 -0.00306 0.00888 -0.00372
Fe3 0.00016 -0.00020 -0.00014
Fe4 -0.00332 0.00127 0.00008
Fe5 -0.00028 0.00010 0.00026
Fe6 -0.00963 0.00750 -0.00292
Fe7 -0.00006 -0.00012 0.00019
Fe8 0.00009 0.00019 0.00041
Ni1 0.00284 -0.00085 -0.00144
Ni2 -0.00912 0.00599 0.00420
Ni3 -0.01755 0.00417 -0.00868
Ni4 -0.00095 -0.00077 0.00115
Ni5 -0.02127 0.02378 0.01533
Ni6 0.00072 0.00161 -0.00101
Ni7 0.00372 -0.00259 0.00011
Ni8 -0.00962 0.00434 0.00016
Cu1 -0.00008 -0.00009 0.00018
Cu2 -0.00057 0.00105 0.00029
Cu3 -0.00041 0.00024 0.00018
Cu4 -0.00018 -0.00095 -0.00176
Cu5 0.00038 -0.00005 0.00022
Cu6 -0.00069 0.00131 0.00156
Cu7 0.00037 0.00004 0.00015
Cu8 0.00045 -0.00068 0.00007

O10 moved by 0.01299 -0.00751 0.00001
O1 0.00031 -0.00681 0.00907
O2 0.00087 0.00014 -0.00005
O3 0.00828 -0.00303 -0.00104
O4 0.03625 -0.02194 -0.00121
O5 0.00050 0.00026 -0.00008
O6 -0.00003 -0.00024 0.00048
O7 0.00548 0.00407 -0.00861
O8 -0.00003 -0.00006 0.00007
O9 0.00806 0.00379 -0.01379
O10 -0.12344 0.07928 0.00357
O11 0.00036 -0.00037 -0.00017
O12 -0.00069 0.00041 0.00020
O13 0.00224 -0.00190 -0.00022
O14 -0.00116 -0.00077 -0.00006
O15 0.00133 -0.00977 0.01532
O16 -0.00480 -0.02061 0.00466
O17 0.00002 -0.00031 -0.00003
O18 0.00020 -0.00038 0.00059
O19 -0.00712 0.00464 0.00102
O20 -0.00102 0.00096 -0.00011
O21 -0.00727 0.00532 0.00077
O22 0.01718 0.01668 -0.00565
O23 0.00034 0.00025 -0.00019
O24 -0.00023 0.00064 0.00046
Fe1 -0.00318 0.00122 0.00002
Fe2 0.00197 -0.00887 0.00263
Fe3 -0.00024 0.00008 -0.00054
Fe4 0.00230 -0.00172 -0.00039
Fe5 0.00019 -0.00011 -0.00012
Fe6 0.00965 -0.00842 0.00269
Fe7 0.00005 0.00009 -0.00043
Fe8 -0.00008 -0.00010 0.00021
Ni1 -0.00260 0.00111 -0.00006
Ni2 0.00972 -0.00687 -0.00486
Ni3 0.01947 -0.00421 0.01133
Ni4 0.00116 0.00108 -0.00104
Ni5 0.01997 -0.02222 -0.01385
Ni6 -0.00049 -0.00088 0.00057
Ni7 -0.00389 0.00272 -0.00012
Ni8 0.00982 -0.00384 -0.00036
Cu1 0.00008 -0.00017 -0.00016
Cu2 0.00018 0.00058 -0.00036
Cu3 -0.00036 0.00032 -0.00006
Cu4 0.00107 0.00007 0.00179
Cu5 0.00033 -0.00011 -0.00015
Cu6 -0.00067 0.00024 -0.00161
Cu7 0.00022 0.00013 -0.00015
Cu8 -0.00038 -0.00022 0.00004

O10 moved by 0.00156 0.00000 -0.01492
O1 -0.00593 0.00786 -0.00983
O2 0.00051 0.00122 -0.00614
O3 0.00151 -0.00054 0.00141
O4 0.00562 0.00347 0.02098
O5 0.00049 0.00025 -0.00509
O6 0.00007 -0.00033 -0.00428
O7 0.01129 -0.00043 -0.01188
O8 -0.00022 -0.00113 -0.00452
O9 0.01495 -0.00099 -0.01525
O10 -0.01493 0.00812 0.17780
O11 0.00034 -0.00035 -0.00503
O12 -0.00080 0.00047 -0.00450
O13 0.00000 -0.00038 0.00209
O14 -0.00137 -0.00060 -0.00463
O15 -0.00755 0.01197 -0.01508
O16 -0.00707 0.00113 0.02253
O17 0.00005 -0.00030 -0.00495
O18 0.00029 -0.00061 -0.00438
O19 -0.00603 -0.00840 -0.01005
O20 0.00002 0.00084 -0.00476
O21 -0.00652 -0.01167 -0.01277
O22 0.00665 -0.00294 0.02149
O23 0.00036 0.00025 -0.00513
O24 -0.00019 0.00085 -0.00447
Fe1 0.00015 0.00133 0.00675
Fe2 -0.00073 0.00276 -0.02979
Fe3 -0.00006 0.00000 0.00505
Fe4 -0.00038 -0.00083 0.00751
Fe5 0.00000 -0.00002 0.00545
Fe6 -0.00172 0.00073 -0.02920
Fe7 -0.00003 -0.00001 0.00525
Fe8 0.00000 -0.00003 0.00572
Ni1 -0.00024 0.00028 -0.01139
Ni2 0.00445 -0.00581 -0.02509
Ni3 -0.00497 -0.00008 -0.02348
Ni4 -0.00113 0.00057 0.00332
Ni5 0.00870 -0.01314 -0.03155
Ni6 0.00085 -0.00082 0.00334
Ni7 -0.00068 0.00041 -0.01346
Ni8 0.00463 0.00559 -0.02505
Cu1 -0.00001 -0.00019 0.00427
Cu2 -0.00029 0.00105 0.00360
Cu3 -0.00037 0.00031 0.00408
Cu4 0.00154 -0.00013 0.00459
Cu5 0.00036 -0.00007 0.00405
Cu6 -0.00122 0.00162 0.00411
Cu7 0.00027 0.00007 0.00408
Cu8 -0.00073 -0.00117 0.00429

O10 moved by -0.00156 0.00000 0.01492
O1 0.00628 -0.00736 0.00974
O2 -0.00060 0.00020 0.00564
O3 -0.00056 -0.00148 -0.00091
O4 -0.00525 -0.00458 -0.02152
O5 0.00054 0.00022 0.00453
O6 0.00003 -0.00026 0.00491
O7 -0.01087 0.00056 0.01259
O8 -0.00036 -0.00014 0.00443
O9 -0.01494 0.00195 0.01535
O10 0.01503 -0.00829 -0.17788
O11 0.00031 -0.00034 0.00437
O12 -0.00037 0.00055 0.00513
O13 -0.00036 0.00036 -0.00233
O14 -0.00038 0.00011 0.00416
O15 0.00899 -0.01333 0.01539
O16 0.00748 -0.00136 -0.02231
O17 0.00005 -0.00038 0.00451
O18 0.00009 -0.00031 0.00490
O19 0.00612 0.00800 0.01084
O20 -0.00023 -0.00009 0.00429
O21 0.00622 0.01215 0.01310
O22 -0.00692 0.00364 -0.02132
O23 0.00032 0.00034 0.00445
O24 -0.00047 0.00054 0.00506
Fe1 -0.00046 -0.00205 -0.00646
Fe2 0.00026 -0.00268 0.02918
Fe3 -0.00002 -0.00011 -0.00573
Fe4 -0.00065 0.00039 -0.00784
Fe5 -0.00009 0.00001 -0.00531
Fe6 0.00241 -0.00035 0.02787
Fe7 0.00002 -0.00002 -0.00549
Fe8 0.00001 0.00011 -0.00510
Ni1 0.00045 -0.00009 0.01006
Ni2 -0.00412 0.00524 0.02451
Ni3 0.00544 0.00013 0.02522
Ni4 0.00137 -0.00028 -0.00320
Ni5 -0.00966 0.01414 0.03248
Ni6 -0.00065 0.00159 -0.00378
Ni7 0.00054 -0.00022 0.01326
Ni8 -0.00522 -0.00652 0.02605
Cu1 0.00000 -0.00007 -0.00425
Cu2 -0.00010 0.00060 -0.00369
Cu3 -0.00041 0.00025 -0.00396
Cu4 -0.00063 -0.00075 -0.00454
Cu5 0.00035 -0.00009 -0.00398
Cu6 -0.00017 -0.00006 -0.00416
Cu7 0.00032 0.00010 -0.00408
Cu8 0.00078 0.00025 -0.00418

O11 moved by 0.00002 -0.01500 0.00000
O1 0.00019 0.00038 0.00004
O2 -0.00002 0.00063 -0.00010
O3 0.00047 -0.00088 0.00025
O4 0.00015 -0.00056 -0.00025
O5 0.00065 -0.04108 -0.00046
O6 -0.00001 -0.01624 0.00049
O7 0.00036 0.00015 0.00024
O8 -0.00029 0.00327 -0.00074
O9 -0.00020 0.00040 0.00026
O10 -0.00016 0.00018 -0.00023
O11 0.00382 0.15907 -0.00541
O12 -0.00069 0.00923 0.00037
O13 -0.00013 -0.00010 -0.00007
O14 -0.00092 -0.00029 -0.00009
O15 0.00075 -0.00084 0.00062
O16 0.00021 -0.00005 0.00011
O17 0.01986 -0.00700 0.00155
O18 0.01022 -0.00900 0.01936
O19 -0.00013 -0.00022 0.00017
O20 -0.00007 0.00030 -0.00018
O21 0.00005 0.00041 0.00002
O22 -0.00010 0.00034 0.00005
O23 -0.01989 -0.00637 -0.00235
O24 -0.01013 -0.00749 -0.01834
Fe1 -0.00016 -0.00021 0.00023
Fe2 0.00024 0.00039 0.00008
Fe3 -0.01415 -0.03657 0.02280
Fe4 -0.00042 -0.00018 -0.00021
Fe5 -0.00001 0.00557 0.00018
Fe6 -0.00018 -0.00045 -0.00025
Fe7 0.00006 -0.01248 0.00000
Fe8 0.01082 -0.03154 -0.01931
Ni1 0.00010 0.00007 -0.00073
Ni2 -0.00003 0.00023 0.00029
Ni3 -0.00014 0.00007 0.00061
Ni4 0.00009 0.00010 0.00001
Ni5 -0.00001 -0.00028 -0.00013
Ni6 -0.00004 0.00025 -0.00050
Ni7 -0.00007 -0.00009 -0.00003
Ni8 0.00000 0.00015 -0.00001
Cu1 -0.00004 -0.00129 0.00009
Cu2 -0.00018 0.00006 -0.00007
Cu3 -0.00035 -0.00694 0.00159
Cu4 0.00046 0.00006 0.00001
Cu5 0.00088 -0.00010 -0.00029
Cu6 -0.00003 0.00013 -0.00196
Cu7 -0.00032 0.00004 0.00037
Cu8 -0.00055 -0.00109 0.00196

O11 moved by -0.00002 0.01500 0.00000
O1 0.00002 0.00028 -0.00031
O2 -0.00006 0.00080 -0.00042
O3 0.00044 -0.00118 0.00020
O4 0.00021 -0.00054 -0.00031
O5 0.00045 0.04158 -0.00013
O6 -0.00009 0.01564 0.00010
O7 0.00036 -0.00005 0.00018
O8 -0.00028 -0.00457 0.00051
O9 -0.00023 0.00066 0.00025
O10 -0.00015 0.00029 -0.00022
O11 0.00187 -0.15971 -0.00233
O12 -0.00047 -0.00820 0.00021
O13 -0.00022 0.00006 0.00000
O14 -0.00084 -0.00019 -0.00032
O15 0.00095 -0.00089 0.00004
O16 0.00020 -0.00016 0.00011
O17 -0.01987 0.00640 -0.00205
O18 -0.00968 0.00813 -0.01858
O19 0.00006 -0.00038 0.00046
O20 -0.00014 0.00047 -0.00027
O21 -0.00024 0.00039 0.00057
O22 -0.00019 0.00035 0.00011
O23 0.02045 0.00689 0.00162
O24 0.00963 0.00880 0.01918
Fe1 -0.00015 -0.00047 0.00003
Fe2 0.00029 -0.00037 0.00004
Fe3 0.01178 0.03332 -0.02067
Fe4 -0.00060 -0.00026 -0.00015
Fe5 -0.00020 -0.00558 -0.00009
Fe6 0.00021 -0.00046 0.00002
Fe7 -0.00035 0.01245 -0.00033
Fe8 -0.01303 0.03462 0.02270
Ni1 0.00010 0.00012 -0.00073
Ni2 -0.00026 0.00025 0.00007
Ni3 -0.00015 0.00002 0.00058
Ni4 0.00014 0.00020 0.00009
Ni5 -0.00005 -0.00032 -0.00014
Ni6 0.00025 0.00050 0.00004
Ni7 -0.00006 0.00029 -0.00003
Ni8 0.00006 0.00015 -0.00001
Cu1 0.00004 0.00103 0.00002
Cu2 -0.00022 0.00159 -0.00002
Cu3 -0.00049 0.00752 -0.00009
Cu4 0.00043 -0.00094 0.00002
Cu5 -0.00017 -0.00007 0.00038
Cu6 -0.00134 0.00141 0.00190
Cu7 0.00090 0.00013 -0.00035
Cu8 0.00063 0.00018 -0.00185

O11 moved by -0.01299 0.00751 -0.00001
O1 0.00002 0.00038 -0.00014
O2 -0.00013 0.00080 -0.00034
O3 0.00060 -0.00109 0.00021
O4 0.00021 -0.00058 -0.00028
O5 0.00471 0.02101 -0.00210
O6 -0.01377 0.00778 0.00020
O7 0.00044 0.00000 0.00023
O8 0.00316 -0.00264 -0.00001
O9 -0.00013 0.00065 0.00053
O10 -0.00019 0.00026 -0.00022
O11 0.13647 -0.08129 -0.00265
O12 -0.01269 -0.00406 0.01912
O13 -0.00009 0.00001 -0.00015
O14 -0.00081 -0.00026 -0.00021
O15 0.00082 -0.00096 0.00004
O16 0.00020 -0.00013 0.00009
O17 -0.03546 0.02020 -0.00029
O18 -0.00219 0.01236 -0.01850
O19 -0.00003 -0.00040 0.00044
O20 -0.00021 0.00042 -0.00013
O21 -0.00020 0.00048 0.00029
O22 -0.00014 0.00038 0.00012
O23 -0.01550 -0.01382 0.00142
O24 0.00727 -0.00375 0.00024
Fe1 -0.00018 -0.00033 0.00002
Fe2 0.00017 -0.00016 0.00019
Fe3 -0.01051 0.00640 -0.00049
Fe4 -0.00056 -0.00018 -0.00013
Fe5 0.00472 -0.00266 0.00001
Fe6 0.00033 -0.00067 -0.00014
Fe7 -0.03411 0.00656 -0.02031
Fe8 -0.02350 0.02852 0.02275
Ni1 0.00012 0.00010 -0.00075
Ni2 -0.00010 0.00035 0.00007
Ni3 -0.00011 0.00003 0.00058
Ni4 0.00010 0.00016 0.00005
Ni5 -0.00006 -0.00029 -0.00013
Ni6 0.00020 0.00031 -0.00023
Ni7 -0.00023 0.00019 -0.00003
Ni8 0.00002 0.00013 -0.00001
Cu1 0.00029 0.00049 0.00034
Cu2 -0.00085 0.00122 -0.00003
Cu3 -0.00666 0.00398 0.00047
Cu4 -0.00041 -0.00064 -0.00190
Cu5 -0.00048 0.00039 0.00012
Cu6 -0.00092 0.00165 0.00189
Cu7 -0.00011 -0.00049 -0.00029
Cu8 0.00048 -0.00069 0.00005

O11 moved by 0.01299 -0.00751 0.00001
O1 0.00019 0.00028 -0.00014
O2 0.00005 0.00063 -0.00015
O3 0.00032 -0.00097 0.00024
O4 0.00015 -0.00053 -0.00029
O5 -0.00369 -0.02041 0.00149
O6 0.01398 -0.00821 0.00039
O7 0.00027 0.00010 0.00019
O8 -0.00374 0.00134 -0.00022
O9 -0.00030 0.00041 -0.00003
O10 -0.00012 0.00022 -0.00023
O11 -0.13823 0.07628 -0.00510
O12 0.01150 0.00491 -0.01824
O13 -0.00026 -0.00005 0.00009
O14 -0.00095 -0.00022 -0.00022
O15 0.00088 -0.00076 0.00061
O16 0.00021 -0.00008 0.00013
O17 0.03552 -0.02092 -0.00017
O18 0.00242 -0.01339 0.01928
O19 -0.00004 -0.00021 0.00018
O20 0.00000 0.00035 -0.00032
O21 0.00001 0.00032 0.00029
O22 -0.00014 0.00031 0.00004
O23 0.01630 0.01447 -0.00215
O24 -0.00793 0.00512 0.00029
Fe1 -0.00012 -0.00033 0.00024
Fe2 0.00036 0.00018 -0.00007
Fe3 0.01058 -0.00626 -0.00029
Fe4 -0.00046 -0.00025 -0.00022
Fe5 -0.00474 0.00276 0.00008
Fe6 -0.00031 -0.00024 -0.00009
Fe7 0.03791 -0.00619 0.02289
Fe8 0.02200 -0.02502 -0.01935
Ni1 0.00007 0.00009 -0.00071
Ni2 -0.00020 0.00013 0.00029
Ni3 -0.00017 0.00005 0.00061
Ni4 0.00012 0.00014 0.00005
Ni5 0.00000 -0.00031 -0.00014
Ni6 0.00001 0.00043 -0.00023
Ni7 0.00010 0.00001 -0.00003
Ni8 0.00004 0.00017 -0.00001
Cu1 -0.00030 -0.00074 -0.00030
Cu2 0.00046 0.00043 -0.00007
Cu3 0.00593 -0.00335 0.00103
Cu4 0.00129 -0.00026 0.00193
Cu5 0.00119 -0.00056 0.00004
Cu6 -0.00046 -0.00012 -0.00196
Cu7 0.00070 0.00066 0.00030
Cu8 -0.00041 -0.00022 0.00005

O11 moved by 0.00156 0.00000 -0.01492
O1 -0.00015 0.00001 -0.00494
O2 0.00040 0.00115 -0.00421
O3 0.00030 -0.00077 -0.00393
O4 0.00036 -0.00073 -0.00485
O5 -0.00211 0.00039 0.01922
O6 0.00171 -0.00046 -0.00295
O7 0.00023 -0.00017 -0.00447
O8 -0.00076 -0.00079 0.00117
O9 -0.00015 -0.00005 -0.00418
O10 -0.00022 0.00044 -0.00495
O11 -0.01516 -0.00201 0.33083
O12 0.02213 0.00064 -0.01875
O13 0.00016 0.00026 -0.00463
O14 -0.00113 -0.00075 -0.00412
O15 0.00081 -0.00077 -0.00395
O16 0.00029 -0.00038 -0.00450
O17 0.00416 -0.00063 0.01903
O18 -0.01088 0.01725 -0.01552
O19 0.00003 0.00011 -0.00425
O20 0.00013 0.00093 -0.00424
O21 0.00038 0.00004 -0.00410
O22 -0.00025 0.00045 -0.00472
O23 0.00464 0.00066 0.01889
O24 -0.01133 -0.01670 -0.01567
Fe1 -0.00128 0.00089 0.00679
Fe2 -0.00010 0.00058 0.00637
Fe3 0.01603 0.02564 -0.04615
Fe4 0.00089 -0.00058 0.00635
Fe5 -0.00055 0.00004 -0.01861
Fe6 -0.00032 0.00016 0.00622
Fe7 -0.02392 0.00007 -0.04245
Fe8 0.01551 -0.02443 -0.04543
Ni1 0.00006 0.00010 0.00370
Ni2 -0.00007 0.00006 0.00375
Ni3 -0.00012 -0.00004 0.00513
Ni4 0.00018 0.00033 0.00292
Ni5 -0.00001 -0.00029 0.00419
Ni6 -0.00024 -0.00012 0.00337
Ni7 0.00006 -0.00008 0.00351
Ni8 0.00010 0.00007 0.00456
Cu1 -0.00018 -0.00040 -0.00453
Cu2 -0.00011 0.00078 0.00323
Cu3 -0.00022 -0.00051 -0.17633
Cu4 0.00172 -0.00044 0.00432
Cu5 0.00052 0.00005 -0.00459
Cu6 -0.00126 0.00170 0.00387
Cu7 0.00025 -0.00011 -0.00446
Cu8 -0.00058 -0.00141 0.00404

O11 moved by -0.00156 0.00000 0.01492
O1 0.00036 0.00065 0.00463
O2 -0.00047 0.00029 0.00364
O3 0.00062 -0.00129 0.00435
O4 0.00000 -0.00037 0.00424
O5 0.00312 0.00008 -0.01969
O6 -0.00166 -0.00013 0.00357
O7 0.00048 0.00028 0.00485
O8 0.00017 -0.00049 -0.00138
O9 -0.00027 0.00111 0.00465
O10 -0.00009 0.00003 0.00446
O11 0.01722 0.00122 -0.32007
O12 -0.02393 0.00038 0.01982
O13 -0.00051 -0.00030 0.00452
O14 -0.00063 0.00026 0.00364
O15 0.00089 -0.00095 0.00457
O16 0.00011 0.00016 0.00468
O17 -0.00406 -0.00002 -0.01937
O18 0.01152 -0.01857 0.01628
O19 -0.00010 -0.00071 0.00484
O20 -0.00033 -0.00015 0.00372
O21 -0.00056 0.00075 0.00465
O22 -0.00004 0.00024 0.00484
O23 -0.00395 -0.00010 -0.01947
O24 0.01095 0.01848 0.01650
Fe1 0.00097 -0.00156 -0.00648
Fe2 0.00063 -0.00056 -0.00620
Fe3 -0.01736 -0.02802 0.04628
Fe4 -0.00190 0.00014 -0.00666
Fe5 0.00048 -0.00006 0.01891
Fe6 0.00034 -0.00107 -0.00639
Fe7 0.02540 -0.00009 0.04247
Fe8 -0.01677 0.02680 0.04694
Ni1 0.00013 0.00009 -0.00511
Ni2 -0.00022 0.00042 -0.00337
Ni3 -0.00016 0.00013 -0.00390
Ni4 0.00005 -0.00003 -0.00280
Ni5 -0.00005 -0.00030 -0.00442
Ni6 0.00044 0.00085 -0.00380
Ni7 -0.00019 0.00027 -0.00355
Ni8 -0.00004 0.00023 -0.00454
Cu1 0.00016 0.00012 0.00448
Cu2 -0.00028 0.00086 -0.00328
Cu3 -0.00074 0.00114 0.16204
Cu4 -0.00084 -0.00045 -0.00428
Cu5 0.00019 -0.00020 0.00460
Cu6 -0.00010 -0.00016 -0.00392
Cu7 0.00033 0.00027 0.00439
Cu8 0.00065 0.00051 -0.00391

O12 moved by 0.00002 -0.01500 0.00000
O1 0.00014 0.00033 -0.00017
O2 -0.00004 0.00090 -0.00025
O3 0.00052 -0.00104 0.00036
O4 0.00010 -0.00048 -0.00042
O5 0.00065 -0.01569 -0.00007
O6 0.00013 -0.04162 0.00016
O7 0.00036 0.00011 0.00020
O8 -0.00026 -0.00075 -0.00003
O9 -0.00016 0.00483 -0.00025
O10 -0.00010 0.00013 -0.00027
O11 0.00019 0.00837 -0.00021
O12 -0.00195 0.15822 0.00193
O13 -0.00018 -0.00007 -0.00004
O14 -0.00098 -0.00012 0.00004
O15 0.00081 -0.00100 0.00043
O16 0.00021 -0.00002 0.00013
O17 0.00979 -0.00892 0.01840
O18 0.02012 -0.00716 0.00200
O19 -0.00006 -0.00030 0.00033
O20 0.00004 0.00052 -0.00049
O21 -0.00007 0.00025 0.00029
O22 -0.00007 0.00038 0.00023
O23 -0.00949 -0.00783 -0.01901
O24 -0.02046 -0.00586 -0.00159
Fe1 -0.00034 -0.00033 0.00001
Fe2 0.00021 0.00006 0.00002
Fe3 0.01224 -0.03349 -0.02186
Fe4 -0.00052 -0.00057 -0.00015
Fe5 0.00026 -0.01264 0.00026
Fe6 -0.00003 -0.00028 0.00003
Fe7 0.00016 0.00552 0.00003
Fe8 -0.01117 -0.03230 0.01988
Ni1 0.00010 0.00007 -0.00072
Ni2 -0.00029 0.00004 -0.00007
Ni3 -0.00014 0.00007 0.00062
Ni4 0.00010 0.00032 0.00006
Ni5 -0.00001 -0.00028 -0.00012
Ni6 0.00022 0.00036 -0.00012
Ni7 0.00000 0.00025 -0.00004
Ni8 0.00001 0.00015 0.00000
Cu1 0.00002 -0.00091 -0.00001
Cu2 -0.00023 -0.00009 -0.00004
Cu3 -0.00038 0.00080 0.00005
Cu4 0.00050 -0.00905 0.00041
Cu5 0.00100 -0.00056 -0.00189
Cu6 -0.00014 0.00075 -0.00032
Cu7 -0.00031 -0.00040 0.00191
Cu8 -0.00057 -0.00050 0.00039

O12 moved by -0.00002 0.01500 0.00000
O1 0.00007 0.00033 -0.00013
O2 -0.00004 0.00053 -0.00028
O3 0.00040 -0.00102 0.00008
O4 0.00026 -0.00062 -0.00017
O5 0.00058 0.01616 -0.00045
O6 -0.00009 0.04101 0.00049
O7 0.00035 0.00000 0.00019
O8 -0.00031 -0.00053 -0.00006
O9 -0.00029 -0.00376 0.00089
O10 -0.00021 0.00035 -0.00020
O11 0.00045 -0.00906 -0.00039
O12 -0.00410 -0.15735 0.00563
O13 -0.00017 0.00003 -0.00005
O14 -0.00079 -0.00037 -0.00049
O15 0.00089 -0.00073 0.00018
O16 0.00020 -0.00020 0.00006
O17 -0.00986 0.00818 -0.01909
O18 -0.01963 0.00616 -0.00142
O19 0.00000 -0.00031 0.00027
O20 -0.00024 0.00026 0.00000
O21 -0.00012 0.00055 0.00026
O22 -0.00022 0.00031 -0.00009
O23 0.01001 0.00849 0.01810
O24 0.01991 0.00732 0.00225
Fe1 0.00004 -0.00035 0.00029
Fe2 0.00031 -0.00004 0.00014
Fe3 -0.01015 0.03044 0.01844
Fe4 -0.00050 0.00013 -0.00016
Fe5 -0.00009 0.01262 -0.00005
Fe6 0.00005 -0.00063 -0.00021
Fe7 -0.00003 -0.00555 -0.00024
Fe8 0.01342 0.03547 -0.02205
Ni1 0.00010 0.00012 -0.00071
Ni2 0.00001 0.00043 0.00045
Ni3 -0.00015 0.00002 0.00060
Ni4 0.00012 -0.00002 0.00006
Ni5 -0.00005 -0.00032 -0.00012
Ni6 -0.00001 0.00038 -0.00032
Ni7 -0.00013 -0.00006 0.00000
Ni8 0.00005 0.00015 0.00001
Cu1 -0.00002 0.00065 0.00004
Cu2 -0.00016 0.00174 -0.00014
Cu3 -0.00040 -0.00024 0.00007
Cu4 0.00047 0.00815 -0.00166
Cu5 -0.00030 0.00039 0.00197
Cu6 -0.00123 0.00079 0.00024
Cu7 0.00089 0.00058 -0.00191
Cu8 0.00064 -0.00040 -0.00029

O12 moved by -0.01299 0.00751 -0.00001
O1 0.00010 0.00036 -0.00013
O2 0.00009 0.00063 -0.00027
O3 0.00032 -0.00100 0.00008
O4 0.00019 -0.00066 -0.00018
O5 -0.01325 0.00813 -0.00037
O6 0.00424 0.02033 -0.00139
O7 0.00036 0.00003 0.00016
O8 -0.00016 -0.00054 0.00019
O9 0.00355 -0.00155 0.00088
O10 -0.00008 0.00029 -0.00040
O11 -0.01175 -0.00473 0.01826
O12 0.13672 -0.07530 0.00491
O13 -0.00020 0.00000 -0.00005
O14 -0.00090 -0.00040 -0.00048
O15 0.00087 -0.00081 0.00018
O16 0.00028 -0.00015 0.00006
O17 -0.00223 0.01252 -0.01904
O18 -0.03525 0.02008 0.00045
O19 -0.00001 -0.00032 0.00029
O20 -0.00020 0.00045 -0.00025
O21 -0.00021 0.00049 0.00026
O22 -0.00021 0.00045 0.00010
O23 0.00779 -0.00409 -0.00037
O24 -0.01623 -0.01346 0.00226
Fe1 0.00015 -0.00051 0.00015
Fe2 0.00029 -0.00005 0.00014
Fe3 -0.02161 0.02399 0.01852
Fe4 -0.00078 -0.00006 -0.00015
Fe5 -0.03616 0.00624 -0.02187
Fe6 0.00014 -0.00057 -0.00021
Fe7 0.00475 -0.00276 -0.00020
Fe8 -0.01089 0.00616 0.00029
Ni1 0.00014 0.00010 -0.00072
Ni2 0.00002 0.00021 0.00021
Ni3 -0.00010 0.00004 0.00059
Ni4 0.00006 0.00007 0.00016
Ni5 -0.00006 -0.00028 -0.00011
Ni6 0.00015 0.00046 -0.00032
Ni7 -0.00031 0.00007 0.00024
Ni8 0.00000 0.00013 0.00002
Cu1 -0.00069 0.00027 0.00002
Cu2 0.00006 0.00131 0.00024
Cu3 -0.00114 0.00009 -0.00185
Cu4 -0.00705 0.00383 -0.00182
Cu5 0.00015 0.00067 0.00196
Cu6 -0.00148 0.00119 -0.00016
Cu7 0.00075 -0.00019 0.00001
Cu8 -0.00031 -0.00095 -0.00032

O12 moved by 0.01299 -0.00751 0.00001
O1 0.00011 0.00031 -0.00018
O2 -0.00017 0.00081 -0.00027
O3 0.00060 -0.00106 0.00034
O4 0.00016 -0.00044 -0.00041
O5 0.01418 -0.00783 -0.00015
O6 -0.00414 -0.02105 0.00207
O7 0.00035 0.00008 0.00023
O8 -0.00041 -0.00074 -0.00028
O9 -0.00398 0.00263 -0.00024
O10 -0.00023 0.00019 -0.00008
O11 0.01242 0.00421 -0.01915
O12 -0.13543 0.08048 0.00265
O13 -0.00016 -0.00004 -0.00004
O14 -0.00087 -0.00008 0.00002
O15 0.00083 -0.00092 0.00046
O16 0.00012 -0.00006 0.00013
O17 0.00247 -0.01309 0.01836
O18 0.03566 -0.02096 0.00010
O19 -0.00006 -0.00028 0.00030
O20 0.00000 0.00033 -0.00024
O21 0.00002 0.00030 0.00028
O22 -0.00008 0.00025 0.00003
O23 -0.00711 0.00469 -0.00025
O24 0.01546 0.01479 -0.00161
Fe1 -0.00045 -0.00016 0.00015
Fe2 0.00024 0.00008 0.00002
Fe3 0.02302 -0.02745 -0.02195
Fe4 -0.00024 -0.00038 -0.00017
Fe5 0.03235 -0.00664 0.01923
Fe6 -0.00012 -0.00034 0.00003
Fe7 -0.00482 0.00262 -0.00001
Fe8 0.01076 -0.00632 0.00040
Ni1 0.00006 0.00009 -0.00070
Ni2 -0.00031 0.00026 0.00017
Ni3 -0.00018 0.00005 0.00062
Ni4 0.00016 0.00023 -0.00004
Ni5 0.00001 -0.00031 -0.00014
Ni6 0.00006 0.00028 -0.00012
Ni7 0.00018 0.00013 -0.00029
Ni8 0.00006 0.00017 -0.00001
Cu1 0.00068 -0.00054 0.00000
Cu2 -0.00045 0.00033 -0.00034
Cu3 0.00037 0.00048 0.00197
Cu4 0.00791 -0.00479 0.00057
Cu5 0.00056 -0.00083 -0.00188
Cu6 0.00011 0.00036 0.00000
Cu7 -0.00016 0.00036 0.00000
Cu8 0.00037 0.00004 0.00041

O12 moved by 0.00156 0.00000 -0.01492
O1 -0.00005 0.00016 -0.00498
O2 0.00026 0.00119 -0.00453
O3 0.00022 -0.00090 -0.00341
O4 0.00020 -0.00048 -0.00485
O5 0.00218 0.00008 -0.00352
O6 -0.00263 -0.00012 0.01969
O7 0.00022 -0.00019 -0.00464
O8 -0.00073 -0.00108 -0.00445
O9 -0.00036 0.00003 0.00098
O10 0.00009 0.00044 -0.00498
O11 0.02363 -0.00023 -0.01984
O12 -0.01765 -0.00138 0.31123
O13 -0.00002 0.00029 -0.00459
O14 -0.00096 -0.00086 -0.00458
O15 0.00086 -0.00059 -0.00329
O16 0.00031 -0.00039 -0.00433
O17 -0.01111 0.01752 -0.01609
O18 0.00414 -0.00056 0.01923
O19 0.00017 -0.00004 -0.00425
O20 0.00038 0.00112 -0.00466
O21 0.00026 -0.00018 -0.00356
O22 -0.00040 0.00019 -0.00474
O23 -0.01076 -0.01728 -0.01639
O24 0.00384 0.00088 0.01928
Fe1 -0.00043 -0.00060 0.00662
Fe2 -0.00004 0.00055 0.00538
Fe3 0.01636 -0.02605 -0.04672
Fe4 -0.00074 -0.00060 0.00634
Fe5 -0.02467 0.00006 -0.04236
Fe6 -0.00150 0.00209 0.00649
Fe7 -0.00062 0.00004 -0.01884
Fe8 0.01703 0.02737 -0.04617
Ni1 0.00005 0.00011 0.00372
Ni2 -0.00061 -0.00087 0.00382
Ni3 -0.00013 -0.00005 0.00516
Ni4 0.00017 0.00038 0.00359
Ni5 0.00000 -0.00029 0.00421
Ni6 0.00016 0.00059 0.00329
Ni7 0.00116 -0.00008 0.00360
Ni8 0.00010 0.00007 0.00458
Cu1 0.00008 -0.00017 0.00335
Cu2 -0.00018 0.00050 -0.00471
Cu3 0.00090 0.00029 0.00433
Cu4 0.00158 -0.00094 -0.15331
Cu5 -0.00024 0.00089 0.00394
Cu6 -0.00037 0.00053 -0.00463
Cu7 -0.00034 -0.00091 0.00399
Cu8 0.00007 -0.00034 -0.00436

O12 moved by -0.00156 0.00000 0.01492
O1 0.00026 0.00051 0.00472
O2 -0.00035 0.00024 0.00403
O3 0.00069 -0.00117 0.00390
O4 0.00016 -0.00062 0.00430
O5 -0.00110 0.00038 0.00297
O6 0.00274 -0.00047 -0.01913
O7 0.00049 0.00030 0.00507
O8 0.00016 -0.00019 0.00439
O9 -0.00003 0.00102 -0.00034
O10 -0.00040 0.00004 0.00455
O11 -0.02235 -0.00046 0.01874
O12 0.01501 0.00250 -0.32136
O13 -0.00033 -0.00033 0.00453
O14 -0.00080 0.00038 0.00416
O15 0.00083 -0.00114 0.00397
O16 0.00009 0.00018 0.00456
O17 0.01094 -0.01781 0.01543
O18 -0.00377 -0.00039 -0.01879
O19 -0.00024 -0.00056 0.00489
O20 -0.00058 -0.00034 0.00420
O21 -0.00045 0.00098 0.00417
O22 0.00011 0.00050 0.00491
O23 0.01117 0.01749 0.01549
O24 -0.00450 0.00053 -0.01876
Fe1 0.00012 -0.00007 -0.00637
Fe2 0.00057 -0.00054 -0.00526
Fe3 -0.01518 0.02367 0.04511
Fe4 -0.00028 0.00016 -0.00670
Fe5 0.02310 -0.00008 0.04221
Fe6 0.00153 -0.00302 -0.00672
Fe7 0.00060 -0.00006 0.01842
Fe8 -0.01578 -0.02503 0.04594
Ni1 0.00015 0.00008 -0.00519
Ni2 0.00032 0.00136 -0.00347
Ni3 -0.00015 0.00014 -0.00398
Ni4 0.00005 -0.00009 -0.00350
Ni5 -0.00005 -0.00031 -0.00449
Ni6 0.00005 0.00014 -0.00375
Ni7 -0.00131 0.00028 -0.00367
Ni8 -0.00005 0.00023 -0.00461
Cu1 -0.00008 -0.00009 -0.00336
Cu2 -0.00020 0.00116 0.00468
Cu3 -0.00166 0.00027 -0.00422
Cu4 -0.00046 -0.00004 0.16713
Cu5 0.00095 -0.00105 -0.00389
Cu6 -0.00101 0.00101 0.00464
Cu7 0.00093 0.00107 -0.00401
Cu8 0.00000 -0.00056 0.00454

O13 moved by 0.00002 -0.01500 0.00000
O1 -0.02137 -0.00550 -0.00654
O2 -0.00149 -0.00553 -0.00182
O3 0.00026 -0.00246 0.00053
O4 -0.00638 -0.00387 -0.00980
O5 0.00051 0.00032 0.00007
O6 0.00004 -0.00024 0.00064
O7 0.00119 -0.04207 -0.00063
O8 -0.00052 0.00700 -0.00048
O9 -0.00039 0.00193 0.00055
O10 0.00072 -0.00219 -0.00056
O11 0.00032 -0.00043 -0.00005
O12 -0.00059 0.00047 0.00064
O13 -0.00876 0.14315 0.00876
O14 0.00757 -0.00572 0.01107
O15 0.00177 -0.00086 0.00062
O16 -0.00036 0.00879 0.00056
O17 0.00000 -0.00027 0.00025
O18 0.00016 -0.00045 0.00061
O19 0.01951 -0.00611 0.00502
O20 -0.00764 -0.00501 -0.01030
O21 -0.00070 0.00043 0.00043
O22 0.00657 -0.00387 0.00936
O23 0.00044 0.00037 -0.00028
O24 -0.00029 0.00069 0.00059
Fe1 0.00443 -0.00486 0.00178
Fe2 0.00048 0.00356 0.00020
Fe3 0.00009 -0.00009 -0.00064
Fe4 -0.00122 0.00589 0.00000
Fe5 -0.00008 0.00018 -0.00031
Fe6 -0.00218 -0.00135 -0.00189
Fe7 -0.00001 -0.00021 -0.00046
Fe8 -0.00008 0.00008 -0.00014
Ni1 0.00053 0.00382 -0.00005
Ni2 0.00142 -0.00008 0.00124
Ni3 -0.00158 -0.01138 0.00041
Ni4 0.00079 -0.01106 0.00207
Ni5 0.01014 -0.03167 -0.01724
Ni6 0.00139 -0.01083 -0.00292
Ni7 -0.00008 -0.00209 -0.00017
Ni8 -0.00439 -0.01809 0.01053
Cu1 -0.00002 -0.00062 -0.00059
Cu2 -0.00019 0.00075 -0.00031
Cu3 -0.00036 0.00063 0.00011
Cu4 0.00045 -0.00036 -0.00027
Cu5 0.00064 -0.00056 -0.00137
Cu6 -0.00064 0.00077 -0.00033
Cu7 -0.00017 -0.00036 0.00127
Cu8 -0.00001 -0.00046 -0.00015

O13 moved by -0.00002 0.01500 0.00000
O1 0.02152 0.00619 0.00625
O2 0.00129 0.00684 0.00138
O3 0.00066 0.00041 -0.00006
O4 0.00665 0.00283 0.00915
O5 0.00053 0.00014 -0.00062
O6 0.00006 -0.00035 0.00000
O7 -0.00042 0.04203 0.00100
O8 0.00010 -0.00827 0.00018
O9 -0.00003 -0.00089 -0.00007
O10 -0.00093 0.00268 0.00001
O11 0.00034 -0.00026 -0.00060
O12 -0.00058 0.00056 0.00001
O13 0.00726 -0.14306 -0.00800
O14 -0.00918 0.00525 -0.01133
O15 -0.00009 -0.00087 0.00004
O16 0.00066 -0.00900 -0.00024
O17 0.00010 -0.00041 -0.00068
O18 0.00021 -0.00048 -0.00007
O19 -0.01962 0.00552 -0.00448
O20 0.00752 0.00573 0.00999
O21 0.00051 0.00037 0.00013
O22 -0.00696 0.00453 -0.00934
O23 0.00024 0.00022 -0.00038
O24 -0.00037 0.00070 0.00001
Fe1 -0.00544 0.00288 -0.00033
Fe2 0.00007 -0.00355 -0.00006
Fe3 -0.00017 -0.00002 -0.00006
Fe4 0.00006 -0.00633 -0.00040
Fe5 0.00000 -0.00020 0.00043
Fe6 0.00221 0.00042 0.00167
Fe7 0.00000 0.00018 0.00021
Fe8 0.00009 0.00000 0.00074
Ni1 -0.00025 -0.00363 -0.00132
Ni2 -0.00171 0.00057 -0.00089
Ni3 0.00165 0.01149 0.00107
Ni4 -0.00076 0.01134 -0.00204
Ni5 -0.00885 0.02888 0.01524
Ni6 -0.00192 0.01311 0.00359
Ni7 -0.00005 0.00229 0.00010
Ni8 0.00554 0.02040 -0.01201
Cu1 0.00001 0.00036 0.00059
Cu2 -0.00019 0.00090 0.00022
Cu3 -0.00040 -0.00006 0.00001
Cu4 0.00044 -0.00052 0.00030
Cu5 0.00007 0.00039 0.00143
Cu6 -0.00073 0.00077 0.00027
Cu7 0.00077 0.00053 -0.00127
Cu8 0.00007 -0.00044 0.00026

O13 moved by -0.01299 0.00751 -0.00001
O1 -0.01569 -0.01443 0.00514
O2 -0.00358 0.00308 -0.00005
O3 -0.00084 -0.00049 0.00028
O4 0.00800 -0.00465 0.00031
O5 0.00059 0.00018 -0.00032
O6 0.00006 -0.00032 0.00026
O7 0.00518 0.02087 -0.00527
O8 -0.00925 -0.00382 0.01208
O9 -0.00050 0.00002 0.00038
O10 -0.00258 0.00211 -0.00019
O11 0.00044 -0.00026 -0.00017
O12 -0.00061 0.00053 0.00029
O13 0.13440 -0.07792 -0.00064
O14 -0.00248 0.00878 -0.01134
O15 0.00134 -0.00008 0.00028
O16 -0.00621 -0.00420 0.00913
O17 0.00004 -0.00045 -0.00045
O18 0.00021 -0.00049 0.00021
O19 -0.03407 0.01944 0.00028
O20 0.00619 -0.00378 -0.00025
O21 0.00103 -0.00044 0.00020
O22 0.00038 0.00793 -0.00848
O23 0.00025 0.00033 -0.00039
O24 -0.00033 0.00072 0.00028
Fe1 -0.00899 0.00522 -0.00053
Fe2 -0.00138 -0.00156 0.00138
Fe3 0.00004 0.00004 -0.00039
Fe4 0.00620 -0.00380 -0.00039
Fe5 -0.00012 -0.00010 0.00020
Fe6 0.00302 -0.00210 -0.00052
Fe7 -0.00020 0.00008 -0.00007
Fe8 0.00019 -0.00005 0.00035
Ni1 0.00259 -0.00137 -0.00057
Ni2 0.00024 0.00181 -0.00105
Ni3 -0.02957 0.00527 -0.01666
Ni4 -0.01146 0.00614 -0.00524
Ni5 -0.01841 0.02184 0.01590
Ni6 -0.01180 0.00915 0.00506
Ni7 -0.00192 0.00119 -0.00022
Ni8 -0.00958 0.00453 0.00085
Cu1 -0.00038 0.00012 0.00004
Cu2 -0.00026 0.00086 -0.00002
Cu3 -0.00101 -0.00011 -0.00141
Cu4 0.00041 -0.00048 -0.00001
Cu5 0.00035 0.00053 0.00152
Cu6 -0.00066 0.00081 0.00004
Cu7 0.00058 -0.00006 0.00008
Cu8 0.00011 -0.00049 0.00011

O13 moved by 0.01299 -0.00751 0.00001
O1 0.01590 0.01509 -0.00541
O2 0.00358 -0.00155 -0.00035
O3 0.00176 -0.00157 0.00019
O4 -0.00761 0.00366 -0.00073
O5 0.00044 0.00029 -0.00024
O6 0.00004 -0.00027 0.00037
O7 -0.00448 -0.02077 0.00568
O8 0.00868 0.00246 -0.01202
O9 0.00009 0.00103 0.00010
O10 0.00222 -0.00172 -0.00037
O11 0.00022 -0.00043 -0.00049
O12 -0.00056 0.00049 0.00034
O13 -0.13405 0.07888 0.00192
O14 0.00065 -0.00932 0.01102
O15 0.00036 -0.00164 0.00037
O16 0.00664 0.00409 -0.00903
O17 0.00006 -0.00023 0.00001
O18 0.00016 -0.00044 0.00031
O19 0.03395 -0.02003 0.00031
O20 -0.00647 0.00442 -0.00036
O21 -0.00121 0.00123 0.00034
O22 -0.00059 -0.00716 0.00851
O23 0.00042 0.00026 -0.00029
O24 -0.00032 0.00066 0.00032
Fe1 0.00868 -0.00587 0.00078
Fe2 0.00194 0.00155 -0.00124
Fe3 -0.00011 -0.00015 -0.00030
Fe4 -0.00716 0.00346 -0.00004
Fe5 0.00003 0.00009 -0.00007
Fe6 -0.00301 0.00118 0.00033
Fe7 0.00019 -0.00011 -0.00017
Fe8 -0.00018 0.00013 0.00027
Ni1 -0.00245 0.00148 -0.00083
Ni2 -0.00055 -0.00133 0.00142
Ni3 0.02675 -0.00512 0.01605
Ni4 0.01331 -0.00591 0.00639
Ni5 0.01972 -0.02467 -0.01798
Ni6 0.01112 -0.00704 -0.00448
Ni7 0.00179 -0.00099 0.00015
Ni8 0.00946 -0.00448 -0.00065
Cu1 0.00038 -0.00037 -0.00002
Cu2 -0.00013 0.00078 -0.00007
Cu3 0.00023 0.00066 0.00152
Cu4 0.00048 -0.00041 0.00005
Cu5 0.00036 -0.00070 -0.00145
Cu6 -0.00071 0.00073 -0.00009
Cu7 0.00001 0.00022 -0.00007
Cu8 -0.00004 -0.00042 0.00001

O13 moved by 0.00156 0.00000 -0.01492
O1 0.00715 -0.00220 0.02160
O2 0.00134 0.00126 0.00119
O3 0.00043 -0.00081 -0.00539
O4 -0.00525 -0.00998 -0.01009
O5 0.00048 0.00020 -0.00475
O6 0.00003 -0.00029 -0.00426
O7 -0.00604 0.00112 0.02279
O8 0.01640 -0.00150 -0.01457
O9 0.00034 -0.00014 -0.00405
O10 0.00015 -0.00019 0.00207
O11 0.00016 -0.00039 -0.00495
O12 -0.00058 0.00052 -0.00426
O13 -0.01260 0.00938 0.17227
O14 -0.00945 0.01158 -0.01158
O15 0.00052 -0.00047 -0.00376
O16 0.01184 -0.00061 -0.01064
O17 0.00011 -0.00045 -0.00478
O18 0.00020 -0.00044 -0.00429
O19 0.00537 0.00253 0.02181
O20 -0.00684 -0.00975 -0.00902
O21 0.00016 -0.00033 -0.00402
O22 -0.00548 0.00876 -0.00919
O23 0.00042 0.00040 -0.00493
O24 -0.00032 0.00067 -0.00431
Fe1 -0.00169 -0.00194 -0.02280
Fe2 -0.00192 0.00081 0.00604
Fe3 -0.00007 -0.00014 0.00487
Fe4 -0.00123 -0.00005 -0.02057
Fe5 -0.00007 -0.00003 0.00524
Fe6 0.00029 0.00210 0.00602
Fe7 0.00005 0.00000 0.00509
Fe8 -0.00001 0.00011 0.00553
Ni1 -0.00025 0.00036 -0.01291
Ni2 0.00060 -0.00135 0.00370
Ni3 -0.01262 0.00017 -0.03010
Ni4 -0.00393 0.00146 -0.02301
Ni5 0.01057 -0.01578 -0.03480
Ni6 0.00457 -0.00509 -0.02303
Ni7 0.00021 -0.00013 0.00436
Ni8 0.00654 0.00932 -0.02906
Cu1 0.00019 0.00014 0.00396
Cu2 -0.00017 0.00077 0.00397
Cu3 0.00061 0.00057 0.00463
Cu4 0.00045 -0.00042 0.00395
Cu5 0.00004 0.00068 0.00421
Cu6 -0.00068 0.00076 0.00382
Cu7 -0.00012 -0.00052 0.00402
Cu8 0.00001 -0.00045 0.00399

O13 moved by -0.00156 0.00000 0.01492
O1 -0.00691 0.00288 -0.02189
O2 -0.00147 0.00012 -0.00181
O3 0.00049 -0.00125 0.00583
O4 0.00548 0.00869 0.00934
O5 0.00055 0.00027 0.00419
O6 0.00007 -0.00030 0.00489
O7 0.00673 -0.00099 -0.02241
O8 -0.01744 0.00030 0.01489
O9 -0.00075 0.00118 0.00454
O10 -0.00045 0.00066 -0.00238
O11 0.00050 -0.00030 0.00430
O12 -0.00059 0.00050 0.00489
O13 0.01219 -0.00896 -0.17241
O14 0.00793 -0.01235 0.01137
O15 0.00117 -0.00126 0.00442
O16 -0.01116 0.00038 0.01059
O17 -0.00001 -0.00022 0.00434
O18 0.00017 -0.00048 0.00482
O19 -0.00541 -0.00311 -0.02124
O20 0.00675 0.01069 0.00871
O21 -0.00034 0.00112 0.00458
O22 0.00507 -0.00790 0.00914
O23 0.00025 0.00018 0.00426
O24 -0.00034 0.00072 0.00491
Fe1 0.00073 0.00002 0.02416
Fe2 0.00242 -0.00079 -0.00591
Fe3 -0.00001 0.00003 -0.00556
Fe4 0.00025 -0.00036 0.02046
Fe5 -0.00001 0.00002 -0.00510
Fe6 -0.00026 -0.00297 -0.00623
Fe7 -0.00006 -0.00003 -0.00533
Fe8 0.00002 -0.00002 -0.00492
Ni1 0.00043 -0.00016 0.01135
Ni2 -0.00088 0.00180 -0.00334
Ni3 0.01130 -0.00003 0.03063
Ni4 0.00490 -0.00118 0.02376
Ni5 -0.00967 0.01358 0.03337
Ni6 -0.00499 0.00695 0.02359
Ni7 -0.00033 0.00033 -0.00442
Ni8 -0.00575 -0.00770 0.02801
Cu1 -0.00020 -0.00041 -0.00393
Cu2 -0.00022 0.00088 -0.00405
Cu3 -0.00140 -0.00001 -0.00454
Cu4 0.00044 -0.00046 -0.00391
Cu5 0.00067 -0.00085 -0.00415
Cu6 -0.00070 0.00078 -0.00388
Cu7 0.00072 0.00069 -0.00401
Cu8 0.00005 -0.00046 -0.00387

O14 moved by 0.00002 -0.01500 0.00000
O1 0.00130 -0.00728 -0.00104
O2 -0.01757 -0.00476 -0.00218
O3 0.00051 -0.00100 -0.00013
O4 0.00033 0.00085 -0.00089
O5 0.00056 0.00011 -0.00070
O6 0.00014 -0.00027 0.00006
O7 -0.00737 -0.00540 -0.01392
O8 0.02166 -0.00853 0.00389
O9 -0.00024 0.00046 -0.00028
O10 0.00046 0.00026 -0.00052
O11 0.00027 -0.00039 -0.00085
O12 -0.00070 0.00064 -0.00032
O13 0.00707 -0.00554 0.01273
O14 -0.02364 0.19097 0.02087
O15 0.00083 -0.00095 -0.00013
O16 -0.00070 -0.00012 -0.00055
O17 0.00001 0.00354 -0.00032
O18 0.00021 -0.00056 -0.00019
O19 0.00089 0.00740 -0.00057
O20 -0.00224 -0.03944 0.00242
O21 -0.00006 0.00046 -0.00017
O22 -0.00002 -0.00104 -0.00052
O23 0.00032 0.00031 -0.00062
O24 -0.00037 0.00082 -0.00013
Fe1 -0.00128 -0.00693 -0.00115
Fe2 0.00016 0.00006 0.00074
Fe3 -0.00014 -0.00011 0.00002
Fe4 0.03840 -0.07185 -0.04407
Fe5 -0.00024 -0.00037 0.00051
Fe6 0.00001 -0.00030 0.00054
Fe7 0.00008 0.00017 0.00042
Fe8 0.00024 0.00018 0.00089
Ni1 0.00195 -0.00009 0.00037
Ni2 -0.00012 0.00017 0.00055
Ni3 -0.00221 -0.00040 0.00006
Ni4 -0.02005 -0.04712 0.02573
Ni5 0.00004 -0.00317 -0.00015
Ni6 0.00141 0.00387 0.00008
Ni7 -0.00002 0.00005 0.00035
Ni8 -0.00014 0.00327 -0.00002
Cu1 -0.00063 -0.00009 -0.00005
Cu2 -0.00018 0.00082 0.00030
Cu3 0.00042 0.00009 -0.00052
Cu4 0.00043 -0.00043 0.00044
Cu5 0.00061 -0.00723 -0.00054
Cu6 -0.00068 0.00076 0.00035
Cu7 0.00023 -0.00131 -0.00121
Cu8 0.00003 -0.00043 0.00044

O14 moved by -0.00002 0.01500 0.00000
O1 -0.00096 0.00783 0.00074
O2 0.01752 0.00623 0.00169
O3 0.00041 -0.00106 0.00058
O4 0.00003 -0.00194 0.00030
O5 0.00047 0.00036 0.00013
O6 -0.00004 -0.00032 0.00056
O7 0.00793 0.00555 0.01416
O8 -0.02212 0.00720 -0.00393
O9 -0.00018 0.00059 0.00076
O10 -0.00077 0.00021 0.00006
O11 0.00038 -0.00030 0.00018
O12 -0.00047 0.00039 0.00095
O13 -0.00750 0.00543 -0.01288
O14 0.01487 -0.19019 -0.01391
O15 0.00087 -0.00078 0.00077
O16 0.00110 -0.00008 0.00075
O17 0.00008 -0.00426 0.00005
O18 0.00016 -0.00036 0.00071
O19 -0.00099 -0.00793 0.00122
O20 0.00201 0.03983 -0.00288
O21 -0.00012 0.00034 0.00072
O22 -0.00026 0.00173 0.00065
O23 0.00036 0.00028 -0.00005
O24 -0.00029 0.00056 0.00072
Fe1 0.00186 0.00629 0.00182
Fe2 0.00037 -0.00004 -0.00059
Fe3 0.00005 0.00001 -0.00070
Fe4 -0.03581 0.06677 0.03994
Fe5 0.00016 0.00036 -0.00037
Fe6 0.00002 -0.00061 -0.00074
Fe7 -0.00008 -0.00020 -0.00066
Fe8 -0.00024 -0.00010 -0.00026
Ni1 -0.00176 0.00029 -0.00180
Ni2 -0.00017 0.00031 -0.00018
Ni3 0.00192 0.00047 0.00115
Ni4 0.02272 0.05110 -0.02831
Ni5 -0.00009 0.00255 -0.00011
Ni6 -0.00112 -0.00316 -0.00049
Ni7 -0.00011 0.00015 -0.00040
Ni8 0.00021 -0.00295 0.00003
Cu1 0.00062 -0.00018 0.00008
Cu2 -0.00020 0.00082 -0.00038
Cu3 -0.00118 0.00046 0.00060
Cu4 0.00046 -0.00045 -0.00039
Cu5 0.00015 0.00719 -0.00069
Cu6 -0.00069 0.00079 -0.00040
Cu7 0.00035 0.00145 0.00114
Cu8 0.00003 -0.00047 -0.00032

O14 moved by -0.01299 0.00751 -0.00001
O1 -0.00846 0.00542 -0.00037
O2 -0.01623 -0.01491 0.00365
O3 0.00053 -0.00094 0.00020
O4 -0.00028 -0.00139 0.00009
O5 0.00050 0.00031 -0.00009
O6 -0.00008 -0.00023 0.00037
O7 0.00742 -0.00387 0.00020
O8 -0.03988 0.02231 0.00010
O9 -0.00009 0.00044 0.00029
O10 0.00029 0.00106 -0.00045
O11 0.00040 -0.00036 -0.00029
O12 -0.00059 0.00037 0.00055
O13 -0.00112 0.01003 -0.01380
O14 0.18968 -0.10872 0.00558
O15 0.00070 -0.00083 0.00038
O16 0.00159 -0.00093 0.00020
O17 0.00348 -0.00229 -0.00006
O18 0.00033 -0.00039 0.00014
O19 -0.00988 -0.00396 0.01449
O20 0.00560 0.02300 -0.00408
O21 -0.00014 0.00036 0.00042
O22 -0.00158 0.00119 0.00021
O23 0.00023 0.00027 -0.00045
O24 -0.00017 0.00060 0.00036
Fe1 -0.07733 0.00307 -0.04008
Fe2 0.00040 -0.00004 -0.00007
Fe3 0.00008 -0.00011 -0.00043
Fe4 -0.03977 0.06051 0.03651
Fe5 -0.00006 0.00003 0.00002
Fe6 -0.00006 -0.00051 -0.00016
Fe7 -0.00007 0.00005 -0.00012
Fe8 -0.00012 0.00006 0.00022
Ni1 0.00093 0.00173 -0.00191
Ni2 -0.00022 0.00027 0.00014
Ni3 0.00253 -0.00197 0.00068
Ni4 -0.00813 0.00568 -0.00143
Ni5 -0.00262 0.00123 -0.00023
Ni6 0.00157 -0.00048 -0.00023
Ni7 -0.00006 0.00017 -0.00010
Ni8 -0.00091 -0.00143 0.00112
Cu1 -0.00060 -0.00084 -0.00097
Cu2 -0.00020 0.00083 -0.00007
Cu3 -0.00178 0.00104 -0.00002
Cu4 0.00045 -0.00046 -0.00004
Cu5 -0.00633 0.00350 -0.00148
Cu6 -0.00068 0.00078 -0.00005
Cu7 0.00068 0.00096 0.00107
Cu8 0.00004 -0.00047 0.00000

O14 moved by 0.01299 -0.00751 0.00001
O1 0.00863 -0.00483 0.00006
O2 0.01596 0.01615 -0.00407
O3 0.00039 -0.00111 0.00023
O4 0.00064 0.00031 -0.00068
O5 0.00053 0.00015 -0.00049
O6 0.00018 -0.00036 0.00024
O7 -0.00672 0.00399 0.00021
O8 0.03931 -0.02354 -0.00011
O9 -0.00033 0.00061 0.00017
O10 -0.00060 -0.00058 -0.00003
O11 0.00025 -0.00033 -0.00038
O12 -0.00058 0.00066 0.00007
O13 0.00092 -0.00996 0.01358
O14 -0.18750 0.11493 0.00310
O15 0.00100 -0.00090 0.00024
O16 -0.00119 0.00072 -0.00003
O17 -0.00338 0.00161 -0.00024
O18 0.00005 -0.00053 0.00037
O19 0.00983 0.00355 -0.01405
O20 -0.00589 -0.02245 0.00374
O21 -0.00004 0.00043 0.00011
O22 0.00129 -0.00050 -0.00010
O23 0.00045 0.00032 -0.00025
O24 -0.00048 0.00079 0.00022
Fe1 0.07092 -0.00429 0.03639
Fe2 0.00013 0.00005 0.00024
Fe3 -0.00015 0.00001 -0.00024
Fe4 0.04136 -0.06658 -0.04089
Fe5 -0.00003 -0.00005 0.00014
Fe6 0.00008 -0.00039 -0.00002
Fe7 0.00005 -0.00008 -0.00010
Fe8 0.00013 0.00002 0.00041
Ni1 -0.00073 -0.00153 0.00050
Ni2 -0.00007 0.00020 0.00025
Ni3 -0.00283 0.00204 0.00055
Ni4 0.00824 -0.00572 0.00166
Ni5 0.00256 -0.00184 -0.00002
Ni6 -0.00141 0.00113 -0.00019
Ni7 -0.00007 0.00003 0.00006
Ni8 0.00097 0.00174 -0.00110
Cu1 0.00059 0.00058 0.00096
Cu2 -0.00019 0.00081 0.00001
Cu3 0.00101 -0.00048 0.00003
Cu4 0.00044 -0.00043 0.00010
Cu5 0.00702 -0.00369 0.00034
Cu6 -0.00069 0.00076 0.00000
Cu7 -0.00009 -0.00080 -0.00111
Cu8 0.00002 -0.00044 0.00013

O14 moved by 0.00156 0.00000 -0.01492
O1 0.00221 0.00107 0.00090
O2 0.00356 -0.00214 0.01868
O3 0.00025 -0.00070 -0.00403
O4 0.00040 -0.00078 -0.00454
O5 0.00045 0.00012 -0.00397
O6 -0.00010 -0.00060 -0.00401
O7 -0.00872 -0.01464 -0.01601
O8 0.00544 0.00100 0.01757
O9 0.00006 -0.00008 -0.00411
O10 -0.00033 0.00033 -0.00458
O11 0.00039 -0.00023 -0.00416
O12 -0.00071 0.00078 -0.00405
O13 -0.00694 0.01036 -0.01139
O14 -0.01197 0.01918 0.29073
O15 0.00071 -0.00057 -0.00389
O16 0.00013 -0.00026 -0.00402
O17 -0.00070 -0.00082 0.00115
O18 0.00048 -0.00047 -0.00402
O19 0.01507 -0.00110 -0.01483
O20 -0.00510 -0.00255 0.01897
O21 0.00032 -0.00016 -0.00411
O22 -0.00010 0.00044 -0.00581
O23 0.00027 0.00016 -0.00397
O24 -0.00036 0.00069 -0.00392
Fe1 -0.04045 0.00201 -0.04462
Fe2 -0.00024 0.00032 0.00646
Fe3 -0.00007 -0.00008 0.00368
Fe4 0.02794 -0.04549 -0.05097
Fe5 -0.00078 -0.00130 0.00514
Fe6 0.00001 0.00007 0.00622
Fe7 -0.00074 0.00130 0.00496
Fe8 0.00151 0.00005 0.00539
Ni1 0.00145 -0.00215 0.00270
Ni2 -0.00003 0.00008 0.00358
Ni3 0.00071 0.00282 0.00393
Ni4 0.01861 0.03381 -0.04284
Ni5 0.00013 -0.00073 0.00577
Ni6 -0.00012 0.00007 -0.00967
Ni7 -0.00009 0.00009 0.00360
Ni8 -0.00236 0.00064 0.00332
Cu1 0.00040 0.00024 -0.00453
Cu2 -0.00020 0.00077 0.00361
Cu3 -0.00038 0.00000 -0.00426
Cu4 0.00042 -0.00040 0.00374
Cu5 -0.00018 -0.00180 -0.15044
Cu6 -0.00065 0.00076 0.00362
Cu7 0.00030 0.00052 -0.00476
Cu8 0.00002 -0.00044 0.00378

O14 moved by -0.00156 0.00000 0.01492
O1 -0.00195 -0.00036 -0.00106
O2 -0.00368 0.00354 -0.01931
O3 0.00067 -0.00136 0.00450
O4 -0.00005 -0.00032 0.00401
O5 0.00058 0.00034 0.00345
O6 0.00020 0.00001 0.00467
O7 0.00922 0.01445 0.01616
O8 -0.00598 -0.00227 -0.01775
O9 -0.00048 0.00113 0.00462
O10 0.00002 0.00013 0.00415
O11 0.00026 -0.00046 0.00354
O12 -0.00046 0.00024 0.00471
O13 0.00649 -0.01016 0.01114
O14 0.00848 -0.01945 -0.30327
O15 0.00099 -0.00115 0.00456
O16 0.00027 0.00006 0.00425
O17 0.00085 0.00016 -0.00145
O18 -0.00011 -0.00046 0.00457
O19 -0.01477 0.00056 0.01510
O20 0.00488 0.00327 -0.01952
O21 -0.00050 0.00096 0.00469
O22 -0.00018 0.00025 0.00595
O23 0.00040 0.00043 0.00334
O24 -0.00030 0.00070 0.00454
Fe1 0.03907 -0.00263 0.04515
Fe2 0.00077 -0.00031 -0.00635
Fe3 -0.00001 -0.00003 -0.00439
Fe4 -0.02764 0.04269 0.05022
Fe5 0.00070 0.00129 -0.00503
Fe6 0.00002 -0.00098 -0.00647
Fe7 0.00075 -0.00135 -0.00522
Fe8 -0.00152 0.00004 -0.00479
Ni1 -0.00124 0.00230 -0.00417
Ni2 -0.00026 0.00040 -0.00324
Ni3 -0.00098 -0.00269 -0.00276
Ni4 -0.01739 -0.03163 0.04229
Ni5 -0.00019 0.00011 -0.00605
Ni6 0.00032 0.00066 0.00914
Ni7 -0.00004 0.00011 -0.00368
Ni8 0.00239 -0.00032 -0.00336
Cu1 -0.00041 -0.00050 0.00462
Cu2 -0.00019 0.00087 -0.00371
Cu3 -0.00040 0.00056 0.00442
Cu4 0.00047 -0.00048 -0.00372
Cu5 0.00126 0.00187 0.16406
Cu6 -0.00072 0.00079 -0.00370
Cu7 0.00029 -0.00035 0.00482
Cu8 0.00004 -0.00047 -0.00368

O15 moved by 0.00002 -0.01500 0.00000
O1 -0.00005 -0.00103 0.00019
O2 0.00001 0.00069 0.00009
O3 -0.02132 -0.00931 -0.00327
O4 -0.00089 0.00706 0.00094
O5 0.00062 0.00036 0.00019
O6 0.00012 -0.00032 0.00072
O7 -0.00028 0.00010 0.00035
O8 -0.00034 -0.00063 0.00016
O9 0.01617 -0.00465 0.00176
O10 0.00738 -0.00474 0.01337
O11 0.00023 -0.00032 -0.00024
O12 -0.00060 0.00038 0.00060
O13 0.00073 -0.00001 0.00045
O14 -0.00089 -0.00033 0.00007
O15 0.01147 0.19073 -0.02308
O16 -0.00722 -0.00561 -0.01266
O17 0.00001 -0.00044 0.00007
O18 0.00020 0.00350 0.00016
O19 -0.00025 0.00106 0.00078
O20 -0.00012 0.00046 0.00007
O21 0.00214 -0.03911 -0.00228
O22 -0.00231 -0.00733 0.00031
O23 0.00035 0.00044 -0.00008
O24 -0.00030 0.00069 0.00042
Fe1 -0.00011 -0.00022 -0.00024
Fe2 -0.03329 -0.06767 0.04254
Fe3 -0.00016 0.00011 -0.00077
Fe4 -0.00041 -0.00016 -0.00061
Fe5 0.00013 -0.00035 -0.00021
Fe6 0.00626 -0.00780 0.00627
Fe7 -0.00015 0.00011 -0.00050
Fe8 0.00013 -0.00003 0.00011
Ni1 0.00234 -0.00044 -0.00016
Ni2 -0.00112 0.00385 -0.00021
Ni3 -0.00179 -0.00010 -0.00040
Ni4 0.00007 0.00007 -0.00018
Ni5 -0.00015 -0.00306 0.00011
Ni6 0.00007 0.00029 -0.00048
Ni7 0.02417 -0.05115 -0.02693
Ni8 -0.00026 0.00298 0.00005
Cu1 0.00001 -0.00012 -0.00027
Cu2 -0.00101 0.00064 0.00036
Cu3 -0.00040 0.00028 -0.00015
Cu4 0.00091 -0.00043 0.00007
Cu5 0.00035 -0.00010 -0.00020
Cu6 -0.00092 -0.00656 0.00174
Cu7 0.00030 0.00011 -0.00024
Cu8 0.00011 -0.00171 0.00123

O15 moved by -0.00002 0.01500 0.00000
O1 0.00025 0.00169 -0.00046
O2 -0.00009 0.00073 -0.00060
O3 0.02212 0.00719 0.00368
O4 0.00128 -0.00811 -0.00156
O5 0.00041 0.00011 -0.00075
O6 -0.00002 -0.00027 -0.00008
O7 0.00099 0.00000 0.00007
O8 -0.00023 -0.00065 -0.00024
O9 -0.01660 0.00577 -0.00129
O10 -0.00753 0.00526 -0.01365
O11 0.00042 -0.00037 -0.00041
O12 -0.00057 0.00065 0.00005
O13 -0.00107 -0.00002 -0.00053
O14 -0.00088 -0.00016 -0.00051
O15 -0.00285 -0.19143 0.01622
O16 0.00769 0.00533 0.01292
O17 0.00009 -0.00024 -0.00051
O18 0.00019 -0.00446 0.00020
O19 0.00018 -0.00165 -0.00017
O20 -0.00008 0.00031 -0.00052
O21 -0.00231 0.03950 0.00284
O22 0.00187 0.00789 -0.00013
O23 0.00033 0.00015 -0.00059
O24 -0.00036 0.00070 0.00017
Fe1 -0.00019 -0.00046 0.00052
Fe2 0.03041 0.06318 -0.03872
Fe3 0.00009 -0.00022 0.00006
Fe4 -0.00061 -0.00028 0.00027
Fe5 -0.00023 0.00033 0.00033
Fe6 -0.00696 0.00701 -0.00682
Fe7 0.00014 -0.00013 0.00025
Fe8 -0.00011 0.00012 0.00049
Ni1 -0.00213 0.00061 -0.00129
Ni2 0.00074 -0.00340 0.00055
Ni3 0.00150 0.00020 0.00159
Ni4 0.00015 0.00022 0.00028
Ni5 0.00009 0.00245 -0.00036
Ni6 0.00014 0.00044 0.00003
Ni7 -0.02695 0.05521 0.02967
Ni8 0.00030 -0.00266 -0.00006
Cu1 -0.00002 -0.00015 0.00028
Cu2 0.00061 0.00099 -0.00041
Cu3 -0.00038 0.00028 0.00025
Cu4 -0.00002 -0.00046 -0.00004
Cu5 0.00036 -0.00007 0.00027
Cu6 -0.00054 0.00821 -0.00047
Cu7 0.00029 0.00007 0.00024
Cu8 -0.00004 0.00078 -0.00104

O15 moved by -0.01299 0.00751 -0.00001
O1 -0.00120 0.00088 -0.00039
O2 0.00004 0.00083 -0.00060
O3 -0.01766 -0.01581 0.00374
O4 -0.00854 -0.00456 0.01278
O5 0.00041 0.00025 -0.00057
O6 0.00006 -0.00023 -0.00009
O7 0.00143 -0.00080 -0.00021
O8 -0.00017 -0.00075 -0.00032
O9 -0.03284 0.02200 0.00290
O10 -0.00055 0.00929 -0.01374
O11 0.00030 -0.00044 -0.00041
O12 -0.00058 0.00055 0.00019
O13 0.00032 0.00078 -0.00047
O14 -0.00104 -0.00022 -0.00051
O15 0.16993 -0.09284 0.01670
O16 0.00611 -0.00466 -0.00112
O17 0.00022 -0.00031 -0.00068
O18 0.00365 -0.00246 0.00024
O19 -0.00033 -0.00087 0.00020
O20 -0.00013 0.00036 -0.00042
O21 0.00361 0.01737 -0.00126
O22 -0.00774 0.00229 -0.00015
O23 0.00048 0.00023 -0.00059
O24 -0.00046 0.00075 0.00003
Fe1 -0.00024 -0.00039 0.00057
Fe2 -0.00277 0.00948 -0.00649
Fe3 -0.00001 -0.00024 0.00003
Fe4 -0.00046 -0.00020 0.00022
Fe5 -0.00025 0.00032 0.00033
Fe6 -0.07159 0.00523 -0.03993
Fe7 0.00007 -0.00022 0.00029
Fe8 0.00000 0.00018 0.00049
Ni1 0.00085 0.00233 -0.00132
Ni2 0.00251 -0.00236 0.00066
Ni3 0.00217 -0.00158 0.00051
Ni4 0.00016 0.00016 0.00024
Ni5 -0.00249 0.00098 -0.00033
Ni6 0.00006 0.00039 0.00000
Ni7 -0.03453 0.05089 0.02976
Ni8 -0.00092 -0.00127 0.00102
Cu1 -0.00001 -0.00013 0.00026
Cu2 -0.00074 0.00022 -0.00049
Cu3 -0.00038 0.00027 0.00026
Cu4 -0.00057 0.00022 -0.00114
Cu5 0.00036 -0.00008 0.00029
Cu6 -0.00721 0.00435 -0.00072
Cu7 0.00030 0.00008 0.00022
Cu8 0.00028 -0.00005 0.00001

O15 moved by 0.01299 -0.00751 0.00001
O1 0.00142 -0.00021 0.00011
O2 -0.00012 0.00060 0.00009
O3 0.01869 0.01384 -0.00333
O4 0.00894 0.00336 -0.01329
O5 0.00062 0.00022 0.00002
O6 0.00004 -0.00037 0.00073
O7 -0.00072 0.00092 0.00064
O8 -0.00040 -0.00053 0.00024
O9 0.03276 -0.02117 -0.00241
O10 0.00012 -0.00894 0.01347
O11 0.00036 -0.00024 -0.00024
O12 -0.00060 0.00048 0.00044
O13 -0.00069 -0.00082 0.00039
O14 -0.00072 -0.00027 0.00006
O15 -0.17279 0.08565 -0.02369
O16 -0.00576 0.00445 0.00127
O17 -0.00011 -0.00036 0.00025
O18 -0.00325 0.00150 0.00012
O19 0.00027 0.00027 0.00040
O20 -0.00008 0.00040 -0.00003
O21 -0.00384 -0.01652 0.00181
O22 0.00765 -0.00153 0.00033
O23 0.00020 0.00035 -0.00008
O24 -0.00020 0.00064 0.00059
Fe1 -0.00006 -0.00029 -0.00030
Fe2 0.00356 -0.00880 0.00631
Fe3 -0.00007 0.00013 -0.00072
Fe4 -0.00057 -0.00024 -0.00056
Fe5 0.00017 -0.00033 -0.00021
Fe6 0.07736 -0.00545 0.04349
Fe7 -0.00008 0.00018 -0.00055
Fe8 0.00000 -0.00010 0.00012
Ni1 -0.00066 -0.00216 -0.00013
Ni2 -0.00273 0.00290 -0.00032
Ni3 -0.00246 0.00169 0.00068
Ni4 0.00006 0.00014 -0.00013
Ni5 0.00244 -0.00158 0.00008
Ni6 0.00015 0.00035 -0.00045
Ni7 0.03235 -0.04646 -0.02701
Ni8 0.00098 0.00158 -0.00104
Cu1 0.00000 -0.00013 -0.00025
Cu2 0.00037 0.00144 0.00043
Cu3 -0.00039 0.00029 -0.00016
Cu4 0.00148 -0.00112 0.00125
Cu5 0.00035 -0.00008 -0.00023
Cu6 0.00579 -0.00269 0.00198
Cu7 0.00029 0.00009 -0.00022
Cu8 -0.00021 -0.00085 0.00010

O15 moved by 0.00156 0.00000 -0.01492
O1 0.00013 0.00007 -0.00593
O2 0.00024 0.00125 -0.00455
O3 0.00587 -0.00230 0.01794
O4 0.01472 -0.00028 -0.01474
O5 0.00039 -0.00004 -0.00460
O6 0.00009 -0.00040 -0.00353
O7 0.00012 -0.00007 -0.00418
O8 -0.00055 -0.00111 -0.00432
O9 0.00255 0.00323 0.01861
O10 -0.00897 0.01452 -0.01538
O11 0.00018 -0.00004 -0.00462
O12 -0.00067 0.00064 -0.00334
O13 -0.00017 0.00018 -0.00411
O14 -0.00104 -0.00070 -0.00447
O15 -0.00761 -0.02101 0.30794
O16 -0.00662 -0.01051 -0.01170
O17 0.00033 -0.00034 -0.00446
O18 -0.00066 0.00018 0.00150
O19 0.00022 -0.00006 -0.00390
O20 0.00031 0.00091 -0.00458
O21 -0.00489 0.00329 0.01948
O22 0.00165 -0.00069 0.00119
O23 0.00031 0.00031 -0.00451
O24 -0.00038 0.00082 -0.00334
Fe1 -0.00012 -0.00065 0.00653
Fe2 0.02377 0.04207 -0.05110
Fe3 0.00147 -0.00009 0.00469
Fe4 -0.00094 -0.00033 0.00630
Fe5 -0.00079 0.00126 0.00509
Fe6 -0.03779 0.00084 -0.04581
Fe7 -0.00073 -0.00132 0.00492
Fe8 -0.00002 0.00008 0.00429
Ni1 0.00136 -0.00275 0.00260
Ni2 -0.00054 0.00053 -0.00939
Ni3 0.00074 0.00204 0.00395
Ni4 0.00006 0.00022 0.00358
Ni5 0.00015 -0.00016 0.00575
Ni6 0.00018 0.00058 0.00307
Ni7 0.01981 -0.03240 -0.04257
Ni8 -0.00199 0.00011 0.00330
Cu1 -0.00002 -0.00018 0.00370
Cu2 -0.00016 0.00110 -0.00445
Cu3 -0.00040 0.00033 0.00368
Cu4 0.00087 -0.00078 -0.00448
Cu5 0.00040 -0.00007 0.00366
Cu6 -0.00125 0.00267 -0.16672
Cu7 0.00029 0.00007 0.00369
Cu8 0.00006 -0.00082 -0.00466

O15 moved by -0.00156 0.00000 0.01492
O1 0.00008 0.00060 0.00566
O2 -0.00032 0.00017 0.00402
O3 -0.00498 0.00024 -0.01739
O4 -0.01472 -0.00075 0.01449
O5 0.00064 0.00051 0.00402
O6 0.00001 -0.00019 0.00412
O7 0.00059 0.00018 0.00456
O8 -0.00002 -0.00017 0.00421
O9 -0.00295 -0.00218 -0.01801
O10 0.00889 -0.01439 0.01522
O11 0.00047 -0.00064 0.00393
O12 -0.00050 0.00038 0.00394
O13 -0.00018 -0.00020 0.00400
O14 -0.00072 0.00020 0.00398
O15 0.01091 0.01950 -0.29522
O16 0.00712 0.01053 0.01206
O17 -0.00023 -0.00034 0.00400
O18 0.00099 -0.00109 -0.00111
O19 -0.00028 -0.00052 0.00446
O20 -0.00052 -0.00015 0.00410
O21 0.00472 -0.00253 -0.01883
O22 -0.00198 0.00142 -0.00116
O23 0.00037 0.00028 0.00382
O24 -0.00028 0.00057 0.00390
Fe1 -0.00018 -0.00002 -0.00622
Fe2 -0.02454 -0.04444 0.05170
Fe3 -0.00152 -0.00002 -0.00536
Fe4 -0.00008 -0.00011 -0.00660
Fe5 0.00069 -0.00127 -0.00494
Fe6 0.03903 -0.00173 0.04543
Fe7 0.00071 0.00128 -0.00514
Fe8 0.00003 0.00001 -0.00366
Ni1 -0.00118 0.00297 -0.00401
Ni2 0.00026 -0.00006 0.00984
Ni3 -0.00105 -0.00198 -0.00273
Ni4 0.00016 0.00007 -0.00345
Ni5 -0.00021 -0.00046 -0.00599
Ni6 0.00002 0.00016 -0.00350
Ni7 -0.02100 0.03452 0.04323
Ni8 0.00209 0.00021 -0.00328
Cu1 0.00001 -0.00009 -0.00366
Cu2 -0.00023 0.00054 0.00431
Cu3 -0.00038 0.00023 -0.00355
Cu4 0.00003 -0.00011 0.00444
Cu5 0.00031 -0.00009 -0.00357
Cu6 -0.00048 -0.00087 0.15296
Cu7 0.00030 0.00010 -0.00367
Cu8 0.00000 -0.00010 0.00471

O16 moved by 0.00002 -0.01500 0.00000
O1 -0.00697 -0.00364 -0.00962
O2 0.00012 0.00210 -0.00047
O3 0.00058 0.00651 0.00006
O4 -0.01912 -0.00593 -0.00520
O5 0.00052 0.00019 -0.00054
O6 0.00004 -0.00038 0.00009
O7 -0.00017 -0.00240 0.00087
O8 -0.00007 -0.00214 -0.00048
O9 0.00114 -0.00581 0.00130
O10 -0.00082 -0.04187 0.00098
O11 0.00033 -0.00029 -0.00060
O12 -0.00058 0.00060 0.00003
O13 0.00024 0.00888 -0.00058
O14 -0.00184 -0.00026 -0.00049
O15 -0.00766 -0.00632 -0.01122
O16 0.01133 0.14363 -0.01161
O17 0.00007 -0.00032 -0.00051
O18 0.00025 -0.00037 -0.00016
O19 0.00642 -0.00404 0.00995
O20 0.00046 0.00040 -0.00038
O21 0.00735 -0.00519 0.01001
O22 0.02120 -0.00562 0.00637
O23 0.00030 0.00029 -0.00058
O24 -0.00041 0.00076 0.00029
Fe1 0.00220 -0.00110 0.00204
Fe2 0.00096 0.00623 0.00006
Fe3 0.00005 -0.00002 0.00004
Fe4 -0.00046 0.00342 -0.00013
Fe5 0.00000 0.00018 0.00038
Fe6 -0.00401 -0.00307 0.00100
Fe7 0.00000 -0.00021 0.00016
Fe8 -0.00013 0.00001 0.00055
Ni1 0.00074 -0.01190 -0.00172
Ni2 -0.00192 -0.01225 0.00411
Ni3 -0.00069 0.00381 0.00005
Ni4 0.00010 -0.00206 0.00021
Ni5 -0.01075 -0.03255 0.01785
Ni6 -0.00145 -0.00001 -0.00119
Ni7 -0.00191 -0.01023 -0.00171
Ni8 0.00446 -0.01853 -0.01070
Cu1 -0.00001 -0.00005 0.00025
Cu2 -0.00014 0.00117 -0.00016
Cu3 -0.00039 0.00020 0.00029
Cu4 0.00047 -0.00093 0.00059
Cu5 0.00031 -0.00009 0.00029
Cu6 -0.00099 0.00022 0.00135
Cu7 0.00033 0.00008 0.00016
Cu8 0.00044 -0.00090 -0.00127

O16 moved by -0.00002 0.01500 0.00000
O1 0.00729 0.00427 0.00947
O2 -0.00021 -0.00068 -0.00003
O3 0.00019 -0.00857 0.00061
O4 0.01951 0.00483 0.00468
O5 0.00051 0.00028 -0.00002
O6 0.00006 -0.00021 0.00053
O7 0.00078 0.00254 -0.00036
O8 -0.00050 0.00087 0.00037
O9 -0.00145 0.00675 -0.00087
O10 0.00045 0.04215 -0.00141
O11 0.00032 -0.00040 -0.00006
O12 -0.00059 0.00042 0.00060
O13 -0.00049 -0.00891 0.00037
O14 0.00008 -0.00023 0.00003
O15 0.00920 0.00462 0.01168
O16 -0.00967 -0.14376 0.01081
O17 0.00003 -0.00035 0.00006
O18 0.00013 -0.00055 0.00068
O19 -0.00640 0.00350 -0.00928
O20 -0.00066 0.00036 -0.00008
O21 -0.00761 0.00595 -0.00959
O22 -0.02142 0.00634 -0.00621
O23 0.00037 0.00030 -0.00010
O24 -0.00024 0.00063 0.00030
Fe1 -0.00252 0.00040 -0.00174
Fe2 -0.00030 -0.00619 0.00015
Fe3 -0.00012 -0.00010 -0.00072
Fe4 -0.00057 -0.00386 -0.00020
Fe5 -0.00008 -0.00020 -0.00024
Fe6 0.00471 0.00092 -0.00227
Fe7 -0.00001 0.00018 -0.00040
Fe8 0.00013 0.00008 0.00008
Ni1 -0.00088 0.01205 0.00001
Ni2 0.00237 0.01430 -0.00493
Ni3 0.00031 -0.00372 0.00108
Ni4 0.00012 0.00236 -0.00008
Ni5 0.00934 0.02972 -0.01629
Ni6 0.00165 0.00076 0.00075
Ni7 0.00198 0.01045 0.00175
Ni8 -0.00554 0.02089 0.01216
Cu1 0.00000 -0.00021 -0.00022
Cu2 -0.00026 0.00048 0.00006
Cu3 -0.00038 0.00036 -0.00017
Cu4 0.00042 0.00005 -0.00054
Cu5 0.00040 -0.00008 -0.00022
Cu6 -0.00039 0.00132 -0.00140
Cu7 0.00026 0.00009 -0.00016
Cu8 -0.00038 -0.00001 0.00138

O16 moved by -0.01299 0.00751 -0.00001
O1 0.00792 -0.00353 0.00066
O2 -0.00053 -0.00018 0.00011
O3 -0.00862 -0.00556 0.01194
O4 -0.01416 -0.01447 0.00474
O5 0.00049 0.00026 -0.00005
O6 0.00016 -0.00029 0.00070
O7 -0.00127 0.00095 -0.00013
O8 -0.00182 0.00027 0.00033
O9 -0.00496 0.00464 -0.00085
O10 0.00539 0.02167 -0.00658
O11 0.00032 -0.00037 -0.00012
O12 -0.00051 0.00047 0.00056
O13 -0.00705 -0.00497 0.00955
O14 0.00054 -0.00101 -0.00006
O15 0.00731 -0.00452 0.00041
O16 0.12536 -0.06331 0.00723
O17 0.00005 -0.00032 0.00002
O18 0.00011 -0.00043 0.00044
O19 0.00115 0.00751 -0.00885
O20 0.00043 0.00119 -0.00018
O21 -0.00125 0.00980 -0.00980
O22 -0.03666 0.02062 -0.00106
O23 0.00037 0.00027 -0.00012
O24 -0.00031 0.00058 0.00026
Fe1 0.00063 0.00226 -0.00204
Fe2 0.00618 -0.00262 0.00004
Fe3 0.00006 0.00000 -0.00068
Fe4 -0.00211 -0.00216 0.00129
Fe5 -0.00016 -0.00010 -0.00011
Fe6 -0.00381 -0.00392 -0.00235
Fe7 -0.00019 0.00008 -0.00035
Fe8 0.00020 -0.00002 0.00003
Ni1 -0.02879 0.00712 -0.01574
Ni2 -0.01039 0.00384 0.00182
Ni3 0.00291 -0.00222 0.00120
Ni4 -0.00178 0.00124 -0.00021
Ni5 -0.00983 0.00603 0.00087
Ni6 0.00201 -0.00082 -0.00044
Ni7 -0.01131 0.00494 -0.00382
Ni8 -0.01510 0.01568 0.01238
Cu1 -0.00003 -0.00018 -0.00026
Cu2 -0.00083 0.00084 -0.00141
Cu3 -0.00045 0.00031 -0.00015
Cu4 0.00003 -0.00018 -0.00051
Cu5 0.00042 -0.00012 -0.00015
Cu6 -0.00037 0.00064 0.00013
Cu7 0.00033 0.00013 -0.00011
Cu8 -0.00016 0.00013 0.00143

O16 moved by 0.01299 -0.00751 0.00001
O1 -0.00774 0.00410 -0.00105
O2 0.00044 0.00159 -0.00063
O3 0.00960 0.00365 -0.01169
O4 0.01450 0.01336 -0.00526
O5 0.00054 0.00021 -0.00052
O6 -0.00006 -0.00030 -0.00008
O7 0.00202 -0.00073 0.00063
O8 0.00124 -0.00155 -0.00043
O9 0.00458 -0.00374 0.00128
O10 -0.00574 -0.02124 0.00615
O11 0.00033 -0.00032 -0.00054
O12 -0.00066 0.00055 0.00007
O13 0.00668 0.00482 -0.00953
O14 -0.00230 0.00053 -0.00039
O15 -0.00554 0.00291 0.00045
O16 -0.12567 0.06207 -0.00811
O17 0.00004 -0.00035 -0.00047
O18 0.00026 -0.00050 0.00008
O19 -0.00130 -0.00814 0.00951
O20 -0.00065 -0.00044 -0.00029
O21 0.00114 -0.00895 0.01022
O22 0.03659 -0.01999 0.00123
O23 0.00031 0.00032 -0.00056
O24 -0.00035 0.00080 0.00033
Fe1 -0.00090 -0.00294 0.00233
Fe2 -0.00573 0.00253 0.00017
Fe3 -0.00014 -0.00012 0.00000
Fe4 0.00107 0.00174 -0.00160
Fe5 0.00007 0.00008 0.00025
Fe6 0.00455 0.00180 0.00110
Fe7 0.00019 -0.00011 0.00011
Fe8 -0.00020 0.00011 0.00059
Ni1 0.03153 -0.00693 0.01609
Ni2 0.00997 -0.00353 -0.00135
Ni3 -0.00315 0.00239 -0.00007
Ni4 0.00200 -0.00094 0.00034
Ni5 0.00999 -0.00633 -0.00141
Ni6 -0.00180 0.00157 -0.00001
Ni7 0.00954 -0.00459 0.00266
Ni8 0.01390 -0.01335 -0.01088
Cu1 0.00002 -0.00009 0.00029
Cu2 0.00045 0.00080 0.00133
Cu3 -0.00032 0.00025 0.00026
Cu4 0.00085 -0.00071 0.00056
Cu5 0.00028 -0.00005 0.00023
Cu6 -0.00100 0.00091 -0.00020
Cu7 0.00026 0.00004 0.00011
Cu8 0.00023 -0.00103 -0.00131

O16 moved by 0.00156 0.00000 -0.01492
O1 -0.00525 -0.00807 -0.00932
O2 0.00050 0.00131 -0.00454
O3 0.01734 0.00031 -0.01431
O4 0.00583 -0.00354 0.02125
O5 0.00052 0.00023 -0.00488
O6 -0.00012 -0.00026 -0.00431
O7 0.00059 0.00078 0.00245
O8 -0.00039 -0.00108 -0.00576
O9 0.00068 -0.00021 0.00143
O10 -0.00662 -0.00087 0.02230
O11 0.00030 -0.00034 -0.00493
O12 -0.00061 0.00055 -0.00414
O13 0.01116 0.00044 -0.01053
O14 -0.00123 -0.00080 -0.00440
O15 -0.00828 -0.01295 -0.01191
O16 -0.01318 -0.01222 0.17079
O17 0.00006 -0.00034 -0.00479
O18 0.00025 -0.00032 -0.00433
O19 -0.00531 0.00902 -0.00942
O20 0.00015 0.00107 -0.00452
O21 -0.00688 0.01077 -0.00815
O22 0.00667 0.00275 0.02174
O23 0.00035 0.00032 -0.00496
O24 -0.00025 0.00058 -0.00428
Fe1 0.00025 -0.00269 0.00652
Fe2 -0.00026 -0.00051 -0.02063
Fe3 -0.00004 -0.00014 0.00489
Fe4 -0.00260 -0.00068 0.00597
Fe5 -0.00008 0.00001 0.00525
Fe6 -0.00010 0.00141 -0.02101
Fe7 0.00006 -0.00005 0.00511
Fe8 -0.00003 0.00012 0.00552
Ni1 -0.01102 -0.00044 -0.03085
Ni2 0.00533 0.00769 -0.02484
Ni3 -0.00053 0.00007 -0.01162
Ni4 0.00037 0.00040 0.00444
Ni5 0.00984 0.01397 -0.03345
Ni6 0.00076 0.00202 0.00311
Ni7 -0.00470 0.00007 -0.02243
Ni8 0.00602 -0.00834 -0.02911
Cu1 0.00001 -0.00015 0.00396
Cu2 0.00081 0.00060 0.00454
Cu3 -0.00036 0.00034 0.00409
Cu4 0.00063 -0.00067 0.00392
Cu5 0.00037 -0.00007 0.00392
Cu6 -0.00100 -0.00007 0.00427
Cu7 0.00028 0.00008 0.00395
Cu8 -0.00035 0.00013 0.00402

O16 moved by -0.00156 0.00000 0.01492
O1 0.00559 0.00892 0.00923
O2 -0.00059 0.00011 0.00403
O3 -0.01597 -0.00228 0.01438
O4 -0.00550 0.00246 -0.02180
O5 0.00051 0.00023 0.00432
O6 0.00022 -0.00033 0.00494
O7 0.00010 -0.00067 -0.00219
O8 -0.00019 -0.00019 0.00569
O9 -0.00106 0.00122 -0.00083
O10 0.00632 0.00136 -0.02271
O11 0.00035 -0.00035 0.00427
O12 -0.00056 0.00048 0.00478
O13 -0.01179 -0.00048 0.01070
O14 -0.00053 0.00031 0.00393
O15 0.00971 0.01095 0.01230
O16 0.01369 0.01225 -0.17066
O17 0.00004 -0.00033 0.00435
O18 0.00012 -0.00060 0.00485
O19 0.00537 -0.00980 0.01020
O20 -0.00036 -0.00031 0.00406
O21 0.00657 -0.00979 0.00857
O22 -0.00697 -0.00205 -0.02156
O23 0.00033 0.00027 0.00428
O24 -0.00041 0.00080 0.00488
Fe1 -0.00056 0.00206 -0.00623
Fe2 0.00076 0.00055 0.02053
Fe3 -0.00003 0.00002 -0.00558
Fe4 0.00161 0.00024 -0.00628
Fe5 -0.00001 -0.00003 -0.00512
Fe6 0.00073 -0.00341 0.01986
Fe7 -0.00006 0.00002 -0.00535
Fe8 0.00003 -0.00003 -0.00491
Ni1 0.01225 0.00059 0.03008
Ni2 -0.00497 -0.00604 0.02413
Ni3 0.00025 0.00002 0.01294
Ni4 -0.00016 -0.00010 -0.00433
Ni5 -0.01080 -0.01618 0.03439
Ni6 -0.00056 -0.00131 -0.00355
Ni7 0.00385 0.00014 0.02173
Ni8 -0.00675 0.00999 0.03015
Cu1 -0.00001 -0.00011 -0.00395
Cu2 -0.00118 0.00104 -0.00461
Cu3 -0.00041 0.00023 -0.00398
Cu4 0.00026 -0.00022 -0.00388
Cu5 0.00034 -0.00009 -0.00385
Cu6 -0.00038 0.00160 -0.00432
Cu7 0.00031 0.00009 -0.00395
Cu8 0.00041 -0.00104 -0.00391

O17 moved by 0.00002 -0.01500 0.00000
O1 0.00011 0.00043 -0.00008
O2 0.00000 0.00066 -0.00018
O3 0.00055 -0.00090 -0.00003
O4 0.00018 -0.00060 -0.00027
O5 -0.01959 -0.00641 -0.00236
O6 -0.00982 -0.00887 -0.01870
O7 0.00044 0.00011 0.00040
O8 -0.00033 -0.00065 0.00010
O9 -0.00035 0.00067 0.00052
O10 -0.00019 0.00024 -0.00018
O11 0.02019 -0.00701 0.00141
O12 0.00934 -0.00801 0.01924
O13 -0.00026 0.00005 -0.00016
O14 -0.00088 0.00365 -0.00079
O15 0.00082 -0.00096 0.00032
O16 0.00023 -0.00009 0.00011
O17 0.00279 0.15876 -0.00406
O18 0.00017 0.00829 0.00020
O19 0.00001 -0.00039 0.00029
O20 -0.00011 0.00032 -0.00008
O21 -0.00010 0.00058 0.00030
O22 -0.00014 0.00040 0.00010
O23 0.00040 -0.04102 -0.00060
O24 -0.00031 -0.01523 0.00031
Fe1 -0.00009 -0.00030 0.00007
Fe2 0.00046 0.00001 0.00017
Fe3 -0.00006 0.00558 -0.00028
Fe4 -0.00050 -0.00012 -0.00015
Fe5 -0.01347 -0.03525 0.02259
Fe6 0.00004 -0.00084 -0.00014
Fe7 0.01127 -0.03236 -0.01966
Fe8 -0.00024 -0.01255 0.00032
Ni1 0.00007 0.00009 -0.00074
Ni2 -0.00014 0.00042 0.00017
Ni3 -0.00012 0.00006 0.00058
Ni4 -0.00003 0.00003 -0.00023
Ni5 -0.00002 -0.00027 -0.00014
Ni6 0.00009 0.00031 -0.00027
Ni7 -0.00018 0.00009 -0.00015
Ni8 0.00003 0.00012 -0.00003
Cu1 -0.00061 -0.00018 0.00040
Cu2 -0.00085 0.00035 0.00189
Cu3 0.00017 0.00025 -0.00022
Cu4 0.00105 -0.00095 -0.00192
Cu5 0.00036 -0.00733 0.00177
Cu6 -0.00071 0.00130 -0.00003
Cu7 0.00027 -0.00108 0.00015
Cu8 0.00002 -0.00122 0.00005

O17 moved by -0.00002 0.01500 0.00000
O1 0.00011 0.00023 -0.00019
O2 -0.00008 0.00077 -0.00032
O3 0.00036 -0.00116 0.00049
O4 0.00018 -0.00050 -0.00029
O5 0.02051 0.00680 0.00175
O6 0.01008 0.00821 0.01958
O7 0.00027 0.00000 0.00002
O8 -0.00023 -0.00062 -0.00015
O9 -0.00008 0.00039 -0.00001
O10 -0.00012 0.00023 -0.00026
O11 -0.01964 0.00639 -0.00212
O12 -0.01034 0.00910 -0.01836
O13 -0.00009 -0.00009 0.00009
O14 -0.00088 -0.00415 0.00019
O15 0.00087 -0.00077 0.00033
O16 0.00018 -0.00012 0.00011
O17 0.00229 -0.15950 -0.00344
O18 0.00022 -0.00921 0.00026
O19 -0.00007 -0.00021 0.00033
O20 -0.00010 0.00046 -0.00039
O21 -0.00008 0.00022 0.00028
O22 -0.00015 0.00029 0.00006
O23 0.00033 0.04161 -0.00011
O24 -0.00054 0.01662 0.00025
Fe1 -0.00021 -0.00037 0.00018
Fe2 0.00007 0.00001 -0.00005
Fe3 -0.00015 -0.00569 -0.00044
Fe4 -0.00053 -0.00032 -0.00020
Fe5 0.01113 0.03217 -0.01968
Fe6 -0.00002 -0.00007 -0.00008
Fe7 -0.01354 0.03540 0.02219
Fe8 -0.00002 0.01263 0.00021
Ni1 0.00012 0.00010 -0.00071
Ni2 -0.00015 0.00006 0.00019
Ni3 -0.00016 0.00002 0.00061
Ni4 0.00025 0.00028 0.00033
Ni5 -0.00004 -0.00032 -0.00013
Ni6 0.00013 0.00043 -0.00019
Ni7 0.00005 0.00011 0.00009
Ni8 0.00003 0.00019 0.00001
Cu1 0.00060 -0.00008 -0.00036
Cu2 0.00048 0.00129 -0.00198
Cu3 -0.00095 0.00032 0.00035
Cu4 -0.00015 0.00007 0.00196
Cu5 0.00029 0.00718 -0.00033
Cu6 -0.00067 0.00024 -0.00004
Cu7 0.00033 0.00125 -0.00006
Cu8 0.00004 0.00031 0.00006

O17 moved by -0.01299 0.00751 -0.00001
O1 0.00019 0.00028 -0.00015
O2 -0.00014 0.00074 -0.00018
O3 0.00036 -0.00100 0.00024
O4 0.00016 -0.00053 -0.00029
O5 -0.01525 -0.01380 0.00156
O6 0.00772 -0.00469 0.00036
O7 0.00027 0.00009 0.00019
O8 -0.00023 -0.00068 -0.00003
O9 -0.00016 0.00034 -0.00001
O10 -0.00012 0.00021 -0.00024
O11 -0.03520 0.02014 -0.00032
O12 -0.00301 0.01325 -0.01830
O13 -0.00017 -0.00010 0.00007
O14 0.00252 -0.00223 -0.00037
O15 0.00101 -0.00085 0.00059
O16 0.00021 -0.00009 0.00012
O17 0.13568 -0.08178 -0.00383
O18 -0.01230 -0.00490 0.01944
O19 0.00006 -0.00027 0.00017
O20 -0.00017 0.00045 -0.00033
O21 0.00005 0.00030 0.00028
O22 -0.00014 0.00032 0.00004
O23 0.00457 0.02112 -0.00211
O24 -0.01412 0.00883 0.00034
Fe1 -0.00016 -0.00030 0.00026
Fe2 0.00036 0.00018 -0.00005
Fe3 0.00475 -0.00278 -0.00035
Fe4 -0.00056 -0.00018 -0.00021
Fe5 -0.01080 0.00623 0.00002
Fe6 -0.00031 -0.00024 -0.00008
Fe7 -0.02400 0.02933 0.02224
Fe8 -0.03272 0.00657 -0.01926
Ni1 0.00008 0.00008 -0.00070
Ni2 -0.00021 0.00014 0.00030
Ni3 -0.00017 0.00006 0.00062
Ni4 0.00019 0.00008 0.00006
Ni5 0.00000 -0.00031 -0.00013
Ni6 0.00008 0.00038 -0.00023
Ni7 0.00009 0.00001 -0.00002
Ni8 0.00005 0.00016 0.00000
Cu1 -0.00039 -0.00069 -0.00031
Cu2 0.00026 0.00054 -0.00006
Cu3 -0.00123 0.00077 0.00006
Cu4 0.00031 0.00033 0.00196
Cu5 -0.00596 0.00360 0.00032
Cu6 -0.00143 0.00043 -0.00197
Cu7 0.00059 0.00073 0.00028
Cu8 -0.00063 -0.00008 0.00006

O17 moved by 0.01299 -0.00751 0.00001
O1 0.00002 0.00038 -0.00012
O2 0.00005 0.00069 -0.00032
O3 0.00056 -0.00106 0.00022
O4 0.00020 -0.00057 -0.00027
O5 0.01640 0.01433 -0.00217
O6 -0.00763 0.00408 0.00021
O7 0.00044 0.00001 0.00023
O8 -0.00034 -0.00059 -0.00004
O9 -0.00026 0.00072 0.00052
O10 -0.00019 0.00026 -0.00021
O11 0.03583 -0.02089 -0.00036
O12 0.00170 -0.01233 0.01918
O13 -0.00018 0.00006 -0.00014
O14 -0.00430 0.00173 -0.00023
O15 0.00069 -0.00088 0.00007
O16 0.00020 -0.00012 0.00010
O17 -0.13791 0.07677 -0.00367
O18 0.01265 0.00380 -0.01867
O19 -0.00012 -0.00034 0.00045
O20 -0.00004 0.00032 -0.00012
O21 -0.00024 0.00049 0.00030
O22 -0.00015 0.00038 0.00012
O23 -0.00390 -0.02040 0.00138
O24 0.01356 -0.00728 0.00022
Fe1 -0.00014 -0.00036 0.00000
Fe2 0.00017 -0.00016 0.00017
Fe3 -0.00476 0.00279 -0.00038
Fe4 -0.00046 -0.00025 -0.00014
Fe5 0.01085 -0.00601 0.00003
Fe6 0.00033 -0.00067 -0.00014
Fe7 0.02244 -0.02586 -0.01969
Fe8 0.03644 -0.00608 0.02265
Ni1 0.00011 0.00011 -0.00075
Ni2 -0.00008 0.00033 0.00006
Ni3 -0.00011 0.00003 0.00057
Ni4 0.00003 0.00021 0.00004
Ni5 -0.00006 -0.00029 -0.00014
Ni6 0.00012 0.00035 -0.00023
Ni7 -0.00022 0.00019 -0.00004
Ni8 0.00001 0.00014 -0.00001
Cu1 0.00039 0.00043 0.00034
Cu2 -0.00065 0.00111 -0.00004
Cu3 0.00045 -0.00021 0.00015
Cu4 0.00058 -0.00122 -0.00192
Cu5 0.00672 -0.00370 0.00112
Cu6 0.00006 0.00110 0.00190
Cu7 0.00000 -0.00055 -0.00026
Cu8 0.00070 -0.00082 0.00005

O17 moved by 0.00156 0.00000 -0.01492
O1 -0.00005 0.00020 -0.00484
O2 0.00016 0.00127 -0.00425
O3 0.00040 -0.00056 -0.00405
O4 0.00035 -0.00075 -0.00482
O5 0.00483 0.00052 0.01897
O6 -0.01099 -0.01808 -0.01567
O7 0.00014 -0.00036 -0.00458
O8 -0.00056 -0.00115 -0.00395
O9 0.00023 -0.00022 -0.00412
O10 -0.00023 0.00048 -0.00498
O11 0.00436 -0.00060 0.01891
O12 -0.01147 0.01793 -0.01533
O13 -0.00017 0.00045 -0.00462
O14 -0.00131 -0.00042 0.00106
O15 0.00046 -0.00057 -0.00399
O16 0.00032 -0.00040 -0.00447
O17 -0.01613 -0.00071 0.32932
O18 0.02329 -0.00053 -0.01886
O19 0.00036 -0.00011 -0.00427
O20 0.00036 0.00082 -0.00421
O21 0.00021 -0.00013 -0.00399
O22 -0.00028 0.00050 -0.00473
O23 -0.00226 0.00052 0.01914
O24 0.00119 0.00073 -0.00296
Fe1 0.00130 -0.00067 0.00670
Fe2 -0.00005 0.00049 0.00640
Fe3 -0.00057 0.00005 -0.01911
Fe4 -0.00157 0.00088 0.00643
Fe5 0.01565 0.02494 -0.04555
Fe6 -0.00027 0.00007 0.00616
Fe7 0.01568 -0.02481 -0.04567
Fe8 -0.02320 0.00009 -0.04190
Ni1 0.00012 0.00007 0.00370
Ni2 -0.00005 0.00007 0.00374
Ni3 -0.00010 -0.00001 0.00507
Ni4 -0.00024 -0.00035 0.00369
Ni5 -0.00003 -0.00032 0.00425
Ni6 0.00016 0.00056 0.00261
Ni7 0.00002 -0.00005 0.00359
Ni8 0.00004 0.00010 0.00456
Cu1 -0.00006 -0.00031 -0.00443
Cu2 -0.00080 -0.00016 0.00386
Cu3 -0.00023 0.00041 -0.00452
Cu4 -0.00017 0.00055 0.00396
Cu5 0.00028 -0.00039 -0.17537
Cu6 0.00059 0.00078 0.00420
Cu7 0.00013 -0.00019 -0.00449
Cu8 0.00009 -0.00043 0.00340

O17 moved by -0.00156 0.00000 0.01492
O1 0.00026 0.00047 0.00452
O2 -0.00023 0.00017 0.00369
O3 0.00052 -0.00149 0.00447
O4 0.00001 -0.00035 0.00422
O5 -0.00379 -0.00008 -0.01943
O6 0.01136 0.01788 0.01653
O7 0.00057 0.00046 0.00496
O8 -0.00001 -0.00013 0.00383
O9 -0.00065 0.00128 0.00459
O10 -0.00008 0.00000 0.00450
O11 -0.00371 -0.00006 -0.01947
O12 0.01056 -0.01729 0.01619
O13 -0.00019 -0.00048 0.00451
O14 -0.00049 -0.00006 -0.00162
O15 0.00123 -0.00115 0.00461
O16 0.00009 0.00018 0.00465
O17 0.01762 -0.00007 -0.31837
O18 -0.02356 -0.00039 0.01983
O19 -0.00042 -0.00049 0.00485
O20 -0.00055 -0.00004 0.00369
O21 -0.00039 0.00092 0.00453
O22 -0.00001 0.00020 0.00485
O23 0.00292 0.00007 -0.01973
O24 -0.00189 0.00065 0.00355
Fe1 -0.00159 0.00000 -0.00639
Fe2 0.00058 -0.00047 -0.00623
Fe3 0.00051 -0.00016 0.01858
Fe4 0.00054 -0.00131 -0.00674
Fe5 -0.01699 -0.02723 0.04654
Fe6 0.00029 -0.00098 -0.00634
Fe7 -0.01694 0.02704 0.04627
Fe8 0.02470 -0.00001 0.04280
Ni1 0.00007 0.00012 -0.00512
Ni2 -0.00024 0.00041 -0.00336
Ni3 -0.00019 0.00010 -0.00385
Ni4 0.00045 0.00064 -0.00356
Ni5 -0.00003 -0.00027 -0.00448
Ni6 0.00005 0.00018 -0.00304
Ni7 -0.00015 0.00025 -0.00363
Ni8 0.00002 0.00020 -0.00454
Cu1 0.00004 0.00003 0.00439
Cu2 0.00042 0.00181 -0.00393
Cu3 -0.00055 0.00016 0.00457
Cu4 0.00107 -0.00144 -0.00391
Cu5 0.00025 0.00031 0.16111
Cu6 -0.00198 0.00076 -0.00426
Cu7 0.00046 0.00035 0.00442
Cu8 -0.00003 -0.00048 -0.00325

O18 moved by 0.00002 -0.01500 0.00000
O1 0.00010 0.00039 -0.00014
O2 0.00010 0.00087 -0.00053
O3 0.00053 -0.00106 0.00012
O4 0.00014 -0.00064 -0.00027
O5 -0.00946 -0.00828 -0.01937
O6 -0.01997 -0.00690 -0.00151
O7 0.00039 0.00006 0.00018
O8 -0.00039 -0.00051 0.00022
O9 -0.00024 0.00047 0.00018
O10 -0.00023 0.00027 -0.00040
O11 0.01016 -0.00894 0.01860
O12 0.01936 -0.00619 0.00233
O13 -0.00020 -0.00001 -0.00003
O14 -0.00086 -0.00034 -0.00023
O15 0.00086 0.00311 0.00104
O16 0.00030 -0.00002 0.00025
O17 0.00009 0.00841 -0.00028
O18 -0.00218 0.15889 0.00355
O19 -0.00003 -0.00035 0.00030
O20 -0.00008 0.00054 -0.00022
O21 -0.00012 0.00034 0.00015
O22 -0.00016 0.00044 0.00003
O23 0.00039 -0.01565 -0.00033
O24 -0.00026 -0.04060 0.00053
Fe1 -0.00016 -0.00073 0.00016
Fe2 0.00027 0.00011 -0.00002
Fe3 0.00044 -0.01267 -0.00015
Fe4 -0.00069 -0.00020 -0.00028
Fe5 0.01321 -0.03485 -0.02199
Fe6 -0.00015 -0.00040 -0.00011
Fe7 -0.01151 -0.03294 0.01995
Fe8 0.00002 0.00568 0.00028
Ni1 0.00007 0.00011 -0.00072
Ni2 -0.00013 0.00018 0.00023
Ni3 -0.00012 0.00004 0.00061
Ni4 0.00022 0.00015 0.00015
Ni5 -0.00003 -0.00027 -0.00013
Ni6 0.00009 0.00055 -0.00022
Ni7 0.00010 -0.00005 0.00025
Ni8 0.00003 0.00012 0.00000
Cu1 -0.00062 -0.00066 0.00195
Cu2 -0.00076 0.00079 0.00025
Cu3 0.00026 -0.00019 -0.00188
Cu4 0.00103 -0.00048 -0.00037
Cu5 0.00038 0.00045 0.00004
Cu6 -0.00062 -0.00663 -0.00203
Cu7 0.00030 -0.00066 -0.00001
Cu8 0.00006 -0.00160 -0.00009

O18 moved by -0.00002 0.01500 0.00000
O1 0.00011 0.00027 -0.00016
O2 -0.00018 0.00057 0.00000
O3 0.00039 -0.00100 0.00029
O4 0.00022 -0.00046 -0.00032
O5 0.01033 0.00881 0.01857
O6 0.02018 0.00638 0.00219
O7 0.00032 0.00005 0.00022
O8 -0.00018 -0.00077 -0.00031
O9 -0.00018 0.00058 0.00029
O10 -0.00007 0.00020 -0.00008
O11 -0.00967 0.00819 -0.01951
O12 -0.02042 0.00714 -0.00164
O13 -0.00015 -0.00003 -0.00007
O14 -0.00090 -0.00014 -0.00023
O15 0.00084 -0.00485 -0.00024
O16 0.00011 -0.00020 -0.00006
O17 -0.00001 -0.00908 -0.00010
O18 -0.00243 -0.15992 0.00405
O19 -0.00003 -0.00025 0.00030
O20 -0.00013 0.00023 -0.00026
O21 -0.00007 0.00046 0.00042
O22 -0.00013 0.00025 0.00010
O23 0.00048 0.01624 -0.00030
O24 -0.00046 0.04199 0.00010
Fe1 -0.00014 0.00005 0.00014
Fe2 0.00027 -0.00010 0.00018
Fe3 -0.00025 0.01255 -0.00045
Fe4 -0.00033 -0.00024 -0.00003
Fe5 -0.01105 0.03177 0.01936
Fe6 0.00016 -0.00050 -0.00007
Fe7 0.01378 0.03600 -0.02299
Fe8 0.00012 -0.00559 0.00037
Ni1 0.00012 0.00008 -0.00071
Ni2 -0.00017 0.00030 0.00015
Ni3 -0.00016 0.00004 0.00061
Ni4 0.00001 0.00015 -0.00004
Ni5 -0.00003 -0.00033 -0.00011
Ni6 0.00012 0.00019 -0.00022
Ni7 -0.00023 0.00025 -0.00029
Ni8 0.00003 0.00018 0.00001
Cu1 0.00060 0.00039 -0.00193
Cu2 0.00038 0.00085 -0.00035
Cu3 -0.00105 0.00075 0.00200
Cu4 -0.00014 -0.00041 0.00039
Cu5 0.00033 -0.00061 0.00004
Cu6 -0.00069 0.00818 0.00060
Cu7 0.00029 0.00083 0.00002
Cu8 0.00000 0.00069 0.00011

O18 moved by -0.01299 0.00751 -0.00001
O1 0.00012 0.00031 -0.00018
O2 -0.00013 0.00077 -0.00026
O3 0.00047 -0.00096 0.00030
O4 0.00031 -0.00051 -0.00045
O5 0.00809 -0.00401 -0.00012
O6 -0.01584 -0.01434 0.00219
O7 0.00036 0.00008 0.00023
O8 -0.00028 -0.00080 -0.00030
O9 -0.00028 0.00054 0.00039
O10 -0.00017 0.00015 -0.00008
O11 -0.00190 0.01261 -0.01946
O12 -0.03604 0.02105 0.00011
O13 -0.00015 -0.00005 -0.00005
O14 -0.00074 -0.00017 0.00004
O15 0.00430 -0.00285 -0.00028
O16 0.00011 -0.00010 0.00007
O17 -0.01245 -0.00466 0.01876
O18 0.13847 -0.07785 0.00331
O19 -0.00005 -0.00028 0.00030
O20 0.00003 0.00034 -0.00025
O21 -0.00016 0.00040 0.00033
O22 -0.00007 0.00029 0.00011
O23 -0.01350 0.00813 -0.00023
O24 0.00387 0.02132 -0.00168
Fe1 -0.00046 -0.00015 0.00015
Fe2 0.00023 -0.00015 0.00010
Fe3 -0.03691 0.00615 -0.02284
Fe4 -0.00023 -0.00040 -0.00016
Fe5 -0.02228 0.02546 0.01944
Fe6 0.00012 -0.00052 0.00001
Fe7 -0.01081 0.00625 -0.00012
Fe8 0.00476 -0.00287 0.00041
Ni1 0.00009 0.00006 -0.00071
Ni2 -0.00019 0.00029 0.00014
Ni3 -0.00018 0.00006 0.00062
Ni4 0.00015 0.00023 -0.00004
Ni5 0.00000 -0.00031 -0.00012
Ni6 0.00005 0.00029 -0.00012
Ni7 -0.00012 0.00032 -0.00029
Ni8 0.00005 0.00017 -0.00001
Cu1 0.00046 -0.00039 0.00001
Cu2 -0.00050 0.00034 -0.00038
Cu3 -0.00059 0.00104 0.00199
Cu4 -0.00051 0.00015 0.00005
Cu5 -0.00042 -0.00027 -0.00190
Cu6 -0.00713 0.00447 0.00052
Cu7 -0.00037 0.00046 0.00001
Cu8 0.00029 0.00008 0.00044

O18 moved by 0.01299 -0.00751 0.00001
O1 0.00009 0.00036 -0.00012
O2 0.00005 0.00067 -0.00028
O3 0.00045 -0.00110 0.00011
O4 0.00005 -0.00059 -0.00014
O5 -0.00705 0.00449 -0.00037
O6 0.01582 0.01368 -0.00151
O7 0.00036 0.00003 0.00017
O8 -0.00029 -0.00048 0.00021
O9 -0.00015 0.00052 0.00010
O10 -0.00014 0.00032 -0.00039
O11 0.00269 -0.01319 0.01855
O12 0.03488 -0.01997 0.00055
O13 -0.00020 0.00001 -0.00005
O14 -0.00102 -0.00032 -0.00050
O15 -0.00259 0.00111 0.00108
O16 0.00029 -0.00011 0.00012
O17 0.01258 0.00416 -0.01945
O18 -0.13570 0.08119 0.00427
O19 -0.00001 -0.00033 0.00029
O20 -0.00023 0.00044 -0.00023
O21 -0.00003 0.00039 0.00021
O22 -0.00022 0.00040 0.00003
O23 0.01407 -0.00772 -0.00040
O24 -0.00452 -0.02007 0.00233
Fe1 0.00015 -0.00053 0.00015
Fe2 0.00031 0.00018 0.00006
Fe3 0.03311 -0.00668 0.01937
Fe4 -0.00079 -0.00004 -0.00015
Fe5 0.02373 -0.02895 -0.02208
Fe6 -0.00010 -0.00040 -0.00020
Fe7 0.01066 -0.00653 -0.00003
Fe8 -0.00483 0.00285 0.00023
Ni1 0.00010 0.00013 -0.00072
Ni2 -0.00010 0.00019 0.00023
Ni3 -0.00011 0.00003 0.00060
Ni4 0.00007 0.00007 0.00016
Ni5 -0.00006 -0.00028 -0.00012
Ni6 0.00016 0.00045 -0.00032
Ni7 -0.00001 -0.00012 0.00025
Ni8 0.00001 0.00013 0.00002
Cu1 -0.00047 0.00013 0.00003
Cu2 0.00011 0.00130 0.00027
Cu3 -0.00018 -0.00047 -0.00187
Cu4 0.00140 -0.00103 -0.00011
Cu5 0.00113 0.00011 0.00197
Cu6 0.00571 -0.00298 -0.00195
Cu7 0.00095 -0.00030 0.00000
Cu8 -0.00023 -0.00100 -0.00034

O18 moved by 0.00156 0.00000 -0.01492
O1 -0.00007 0.00019 -0.00495
O2 0.00041 0.00142 -0.00460
O3 0.00022 -0.00062 -0.00362
O4 0.00054 -0.00070 -0.00484
O5 -0.01068 -0.01772 -0.01637
O6 0.00418 -0.00004 0.01951
O7 0.00025 -0.00021 -0.00455
O8 -0.00040 -0.00124 -0.00435
O9 -0.00003 -0.00010 -0.00365
O10 -0.00031 0.00061 -0.00489
O11 -0.01093 0.01767 -0.01633
O12 0.00366 0.00014 0.01932
O13 -0.00004 0.00032 -0.00457
O14 -0.00129 -0.00069 -0.00458
O15 0.00050 -0.00088 0.00174
O16 0.00018 -0.00053 -0.00448
O17 0.02377 -0.00034 -0.01979
O18 -0.01781 -0.00079 0.31847
O19 0.00017 -0.00007 -0.00418
O20 0.00021 0.00089 -0.00449
O21 0.00038 -0.00006 -0.00363
O22 -0.00026 0.00048 -0.00456
O23 0.00191 0.00031 -0.00359
O24 -0.00291 0.00049 0.01967
Fe1 -0.00038 -0.00069 0.00650
Fe2 -0.00083 -0.00094 0.00650
Fe3 -0.02491 0.00005 -0.04287
Fe4 -0.00077 -0.00051 0.00627
Fe5 0.01684 -0.02689 -0.04621
Fe6 0.00141 -0.00001 0.00629
Fe7 0.01715 0.02759 -0.04677
Fe8 -0.00055 0.00000 -0.01859
Ni1 0.00013 0.00006 0.00367
Ni2 -0.00008 0.00012 0.00305
Ni3 -0.00011 -0.00002 0.00503
Ni4 0.00018 0.00036 0.00358
Ni5 -0.00003 -0.00034 0.00422
Ni6 0.00017 0.00060 0.00324
Ni7 -0.00041 0.00068 0.00367
Ni8 0.00005 0.00011 0.00453
Cu1 -0.00063 -0.00115 0.00396
Cu2 -0.00003 0.00069 -0.00455
Cu3 -0.00099 0.00127 0.00395
Cu4 0.00041 -0.00025 -0.00437
Cu5 0.00166 -0.00009 0.00427
Cu6 -0.00019 0.00119 -0.16096
Cu7 0.00036 0.00008 0.00331
Cu8 -0.00016 -0.00024 -0.00437

O18 moved by -0.00156 0.00000 0.01492
O1 0.00028 0.00048 0.00469
O2 -0.00049 0.00001 0.00410
O3 0.00070 -0.00144 0.00411
O4 -0.00019 -0.00040 0.00428
O5 0.01144 0.01780 0.01558
O6 -0.00408 -0.00052 -0.01897
O7 0.00046 0.00032 0.00498
O8 -0.00017 -0.00003 0.00430
O9 -0.00040 0.00116 0.00418
O10 0.00000 -0.00014 0.00445
O11 0.01131 -0.01796 0.01545
O12 -0.00484 0.00086 -0.01877
O13 -0.00031 -0.00036 0.00452
O14 -0.00047 0.00021 0.00416
O15 0.00122 -0.00084 -0.00097
O16 0.00023 0.00032 0.00471
O17 -0.02304 -0.00034 0.01891
O18 0.01684 -0.00030 -0.32936
O19 -0.00024 -0.00054 0.00482
O20 -0.00042 -0.00012 0.00404
O21 -0.00058 0.00086 0.00425
O22 -0.00002 0.00021 0.00473
O23 -0.00119 0.00028 0.00292
O24 0.00227 0.00090 -0.01916
Fe1 0.00008 0.00001 -0.00625
Fe2 0.00137 0.00096 -0.00638
Fe3 0.02334 -0.00016 0.04190
Fe4 -0.00025 0.00008 -0.00663
Fe5 -0.01568 0.02462 0.04550
Fe6 -0.00140 -0.00090 -0.00652
Fe7 -0.01590 -0.02534 0.04568
Fe8 0.00054 0.00008 0.01904
Ni1 0.00006 0.00013 -0.00513
Ni2 -0.00021 0.00035 -0.00270
Ni3 -0.00017 0.00011 -0.00386
Ni4 0.00004 -0.00006 -0.00349
Ni5 -0.00003 -0.00025 -0.00449
Ni6 0.00004 0.00014 -0.00370
Ni7 0.00029 -0.00049 -0.00374
Ni8 0.00001 0.00019 -0.00455
Cu1 0.00061 0.00088 -0.00395
Cu2 -0.00035 0.00096 0.00453
Cu3 0.00021 -0.00071 -0.00385
Cu4 0.00049 -0.00064 0.00447
Cu5 -0.00093 -0.00007 -0.00420
Cu6 -0.00105 0.00046 0.17523
Cu7 0.00023 0.00009 -0.00335
Cu8 0.00023 -0.00068 0.00455

O19 moved by 0.00002 -0.01500 0.00000
O1 0.00099 -0.04228 -0.00075
O2 -0.00770 -0.00504 -0.01056
O3 -0.00051 -0.00101 0.00047
O4 0.00045 -0.00291 -0.00019
O5 0.00061 0.00031 -0.00029
O6 0.00008 -0.00030 0.00052
O7 -0.02126 -0.00567 -0.00616
O8 0.00850 -0.00630 0.01189
O9 0.00037 0.00061 0.00058
O10 -0.00705 -0.00168 -0.00922
O11 0.00026 -0.00026 0.00008
O12 -0.00061 0.00052 0.00058
O13 0.01927 -0.00582 0.00479
O14 -0.00070 0.00741 -0.00117
O15 0.00097 0.00049 0.00057
O16 0.00700 -0.00389 0.01023
O17 0.00004 -0.00043 -0.00002
O18 0.00019 -0.00051 0.00051
O19 -0.00559 0.13973 0.00244
O20 -0.00160 -0.00604 -0.00164
O21 0.00006 -0.00106 0.00050
O22 -0.00132 0.00868 0.00143
O23 0.00033 0.00039 -0.00006
O24 -0.00034 0.00074 0.00054
Fe1 -0.00115 0.00611 0.00002
Fe2 0.00268 -0.00014 0.00103
Fe3 -0.00009 0.00014 -0.00063
Fe4 0.00307 -0.00744 0.00321
Fe5 0.00009 -0.00005 -0.00014
Fe6 -0.00007 -0.00379 -0.00087
Fe7 -0.00010 0.00003 -0.00047
Fe8 0.00002 -0.00016 0.00005
Ni1 -0.00381 -0.01627 0.00851
Ni2 -0.00002 0.00256 -0.00015
Ni3 0.00776 -0.02798 -0.01350
Ni4 0.00066 -0.00932 -0.00203
Ni5 -0.00089 -0.01140 0.00017
Ni6 0.00079 -0.01112 0.00150
Ni7 -0.00166 -0.00024 -0.00153
Ni8 0.00045 0.00389 0.00100
Cu1 -0.00047 -0.00060 0.00136
Cu2 -0.00024 0.00083 -0.00022
Cu3 -0.00008 -0.00022 -0.00134
Cu4 0.00049 -0.00043 -0.00025
Cu5 0.00041 0.00027 0.00017
Cu6 -0.00069 0.00085 -0.00024
Cu7 0.00029 -0.00041 -0.00056
Cu8 0.00002 -0.00053 -0.00014

O19 moved by -0.00002 0.01500 0.00000
O1 -0.00073 0.04272 0.00044
O2 0.00771 0.00642 0.01021
O3 0.00143 -0.00105 -0.00002
O4 0.00001 0.00181 -0.00045
O5 0.00042 0.00016 -0.00026
O6 0.00002 -0.00029 0.00011
O7 0.02193 0.00580 0.00656
O8 -0.00892 0.00505 -0.01178
O9 -0.00079 0.00044 -0.00009
O10 0.00667 0.00221 0.00869
O11 0.00039 -0.00043 -0.00073
O12 -0.00056 0.00051 0.00006
O13 -0.01967 0.00580 -0.00493
O14 -0.00091 -0.00791 0.00051
O15 0.00072 -0.00222 0.00008
O16 -0.00671 0.00364 -0.01014
O17 0.00006 -0.00025 -0.00041
O18 0.00018 -0.00041 0.00003
O19 0.00453 -0.13991 -0.00125
O20 0.00129 0.00670 0.00123
O21 -0.00024 0.00185 0.00008
O22 0.00094 -0.00804 -0.00118
O23 0.00035 0.00019 -0.00061
O24 -0.00032 0.00064 0.00007
Fe1 0.00071 -0.00679 0.00019
Fe2 -0.00215 0.00019 -0.00091
Fe3 0.00001 -0.00025 -0.00007
Fe4 -0.00490 0.00561 -0.00226
Fe5 -0.00017 0.00004 0.00026
Fe6 0.00008 0.00288 0.00063
Fe7 0.00009 -0.00006 0.00022
Fe8 -0.00001 0.00024 0.00055
Ni1 0.00502 0.01845 -0.01135
Ni2 -0.00026 -0.00209 0.00052
Ni3 -0.00680 0.02599 0.01307
Ni4 -0.00114 0.01112 0.00320
Ni5 0.00117 0.01083 -0.00017
Ni6 -0.00078 0.01185 -0.00204
Ni7 0.00154 0.00042 0.00146
Ni8 -0.00030 -0.00358 -0.00093
Cu1 0.00047 0.00034 -0.00134
Cu2 -0.00015 0.00081 0.00013
Cu3 -0.00068 0.00078 0.00144
Cu4 0.00040 -0.00045 0.00028
Cu5 0.00030 -0.00043 -0.00010
Cu6 -0.00068 0.00069 0.00018
Cu7 0.00030 0.00059 0.00055
Cu8 0.00005 -0.00038 0.00025

O19 moved by -0.01299 0.00751 -0.00001
O1 0.00496 0.02138 -0.00572
O2 0.00642 -0.00318 0.00014
O3 0.00172 -0.00160 0.00022
O4 -0.00251 0.00080 -0.00074
O5 0.00043 0.00027 -0.00022
O6 0.00005 -0.00027 0.00039
O7 -0.01554 -0.01502 0.00551
O8 -0.00198 0.00869 -0.01171
O9 0.00014 0.00100 0.00016
O10 0.00712 -0.00437 -0.00057
O11 0.00032 -0.00046 -0.00048
O12 -0.00056 0.00048 0.00037
O13 -0.03413 0.01978 -0.00032
O14 -0.01032 -0.00332 0.01227
O15 0.00038 -0.00172 0.00038
O16 0.00125 0.00737 -0.00923
O17 0.00016 -0.00026 0.00003
O18 0.00016 -0.00044 0.00032
O19 0.13165 -0.07400 0.00537
O20 -0.00383 0.00264 -0.00010
O21 -0.00126 0.00129 0.00043
O22 -0.00561 -0.00463 0.00863
O23 0.00042 0.00024 -0.00029
O24 -0.00032 0.00067 0.00033
Fe1 0.00675 -0.00438 0.00023
Fe2 0.00117 0.00220 -0.00122
Fe3 -0.00010 -0.00016 -0.00032
Fe4 -0.00939 0.00578 -0.00068
Fe5 0.00002 0.00010 -0.00008
Fe6 -0.00278 0.00113 0.00015
Fe7 0.00018 -0.00013 -0.00019
Fe8 -0.00019 0.00015 0.00025
Ni1 -0.00896 0.00479 -0.00033
Ni2 -0.00112 -0.00099 0.00141
Ni3 -0.01656 0.01859 0.01361
Ni4 -0.01068 0.00742 0.00478
Ni5 -0.02784 0.00456 -0.01608
Ni6 -0.01319 0.00693 -0.00647
Ni7 0.00188 -0.00103 0.00014
Ni8 0.00247 -0.00129 -0.00013
Cu1 0.00030 -0.00025 -0.00001
Cu2 -0.00012 0.00078 -0.00008
Cu3 -0.00040 0.00092 0.00152
Cu4 0.00048 -0.00041 0.00004
Cu5 -0.00030 -0.00045 -0.00153
Cu6 -0.00071 0.00073 -0.00010
Cu7 -0.00009 0.00034 -0.00004
Cu8 -0.00004 -0.00043 0.00000

O19 moved by 0.01299 -0.00751 0.00001
O1 -0.00477 -0.02071 0.00544
O2 -0.00656 0.00447 -0.00080
O3 -0.00080 -0.00046 0.00022
O4 0.00283 -0.00200 0.00009
O5 0.00060 0.00020 -0.00034
O6 0.00005 -0.00032 0.00024
O7 0.01624 0.01511 -0.00510
O8 0.00133 -0.01001 0.01177
O9 -0.00056 0.00005 0.00033
O10 -0.00735 0.00492 0.00025
O11 0.00034 -0.00022 -0.00018
O12 -0.00061 0.00054 0.00027
O13 0.03379 -0.01985 0.00023
O14 0.00855 0.00274 -0.01256
O15 0.00132 0.00000 0.00027
O16 -0.00076 -0.00752 0.00934
O17 -0.00007 -0.00042 -0.00047
O18 0.00021 -0.00049 0.00021
O19 -0.13132 0.07442 -0.00361
O20 0.00370 -0.00175 -0.00025
O21 0.00108 -0.00050 0.00014
O22 0.00534 0.00542 -0.00859
O23 0.00025 0.00035 -0.00038
O24 -0.00033 0.00071 0.00026
Fe1 -0.00698 0.00380 -0.00005
Fe2 -0.00067 -0.00217 0.00136
Fe3 0.00003 0.00005 -0.00037
Fe4 0.00837 -0.00617 0.00030
Fe5 -0.00011 -0.00011 0.00021
Fe6 0.00281 -0.00202 -0.00037
Fe7 -0.00019 0.00010 -0.00005
Fe8 0.00019 -0.00007 0.00036
Ni1 0.00898 -0.00484 -0.00092
Ni2 0.00084 0.00145 -0.00104
Ni3 0.01758 -0.02058 -0.01411
Ni4 0.01003 -0.00579 -0.00370
Ni5 0.02528 -0.00503 0.01407
Ni6 0.01511 -0.00624 0.00713
Ni7 -0.00201 0.00122 -0.00018
Ni8 -0.00246 0.00152 0.00017
Cu1 -0.00031 -0.00003 0.00004
Cu2 -0.00026 0.00087 -0.00001
Cu3 -0.00038 -0.00036 -0.00141
Cu4 0.00041 -0.00047 0.00000
Cu5 0.00101 0.00028 0.00160
Cu6 -0.00067 0.00082 0.00004
Cu7 0.00068 -0.00015 0.00004
Cu8 0.00010 -0.00048 0.00012

O19 moved by 0.00156 0.00000 -0.01492
O1 -0.00626 0.00113 0.02249
O2 -0.00672 -0.00938 -0.00894
O3 -0.00010 -0.00089 -0.00395
O4 0.00008 -0.00030 0.00229
O5 0.00059 0.00035 -0.00488
O6 0.00006 -0.00032 -0.00422
O7 0.00739 -0.00248 0.02173
O8 -0.00912 0.01158 -0.01177
O9 -0.00006 0.00015 -0.00396
O10 -0.00674 -0.00808 -0.01082
O11 0.00040 -0.00048 -0.00487
O12 -0.00058 0.00054 -0.00427
O13 0.00545 0.00270 0.02150
O14 0.01591 -0.00118 -0.01477
O15 0.00105 -0.00037 -0.00385
O16 -0.00542 0.00888 -0.00982
O17 -0.00013 -0.00036 -0.00484
O18 0.00019 -0.00047 -0.00425
O19 -0.00942 0.00237 0.17234
O20 0.00127 0.00101 0.00121
O21 0.00039 -0.00032 -0.00552
O22 0.01102 0.00152 -0.01141
O23 0.00031 0.00023 -0.00479
O24 -0.00035 0.00069 -0.00432
Fe1 -0.00087 -0.00024 -0.02044
Fe2 0.00088 -0.00149 0.00647
Fe3 -0.00006 -0.00008 0.00482
Fe4 -0.00071 0.00028 -0.02536
Fe5 -0.00008 -0.00008 0.00526
Fe6 -0.00005 -0.00005 0.00701
Fe7 -0.00001 0.00006 0.00509
Fe8 0.00007 0.00005 0.00551
Ni1 0.00564 0.00750 -0.02800
Ni2 -0.00143 0.00014 0.00346
Ni3 0.00901 -0.01293 -0.03231
Ni4 0.00379 -0.00393 -0.02179
Ni5 -0.01090 -0.00016 -0.02927
Ni6 -0.00530 0.00154 -0.02466
Ni7 0.00060 0.00132 0.00338
Ni8 -0.00017 0.00014 -0.01194
Cu1 -0.00040 -0.00075 0.00402
Cu2 -0.00020 0.00079 0.00380
Cu3 -0.00071 0.00106 0.00425
Cu4 0.00043 -0.00041 0.00390
Cu5 0.00136 0.00017 0.00462
Cu6 -0.00066 0.00077 0.00382
Cu7 0.00048 0.00039 0.00394
Cu8 0.00001 -0.00042 0.00415

O19 moved by -0.00156 0.00000 0.01492
O1 0.00645 -0.00042 -0.02278
O2 0.00675 0.01099 0.00857
O3 0.00101 -0.00116 0.00441
O4 0.00028 -0.00078 -0.00268
O5 0.00044 0.00011 0.00432
O6 0.00004 -0.00027 0.00486
O7 -0.00664 0.00261 -0.02136
O8 0.00881 -0.01315 0.01194
O9 -0.00036 0.00089 0.00445
O10 0.00627 0.00836 0.01015
O11 0.00025 -0.00021 0.00422
O12 -0.00060 0.00048 0.00491
O13 -0.00579 -0.00270 -0.02159
O14 -0.01814 0.00076 0.01472
O15 0.00064 -0.00135 0.00451
O16 0.00569 -0.00889 0.00984
O17 0.00023 -0.00032 0.00441
O18 0.00018 -0.00046 0.00478
O19 0.00933 -0.00236 -0.17191
O20 -0.00152 -0.00029 -0.00177
O21 -0.00057 0.00110 0.00606
O22 -0.01102 -0.00079 0.01126
O23 0.00036 0.00036 0.00411
O24 -0.00030 0.00069 0.00492
Fe1 0.00060 -0.00041 0.02095
Fe2 -0.00034 0.00146 -0.00633
Fe3 -0.00002 -0.00003 -0.00551
Fe4 -0.00105 -0.00207 0.02616
Fe5 -0.00001 0.00007 -0.00513
Fe6 0.00008 -0.00087 -0.00722
Fe7 0.00001 -0.00009 -0.00533
Fe8 -0.00006 0.00004 -0.00490
Ni1 -0.00480 -0.00610 0.02559
Ni2 0.00112 0.00034 -0.00310
Ni3 -0.00836 0.01145 0.03230
Ni4 -0.00416 0.00527 0.02286
Ni5 0.00989 -0.00039 0.02839
Ni6 0.00631 -0.00082 0.02486
Ni7 -0.00072 -0.00109 -0.00344
Ni8 0.00022 0.00017 0.01182
Cu1 0.00040 0.00049 -0.00400
Cu2 -0.00018 0.00085 -0.00388
Cu3 -0.00006 -0.00050 -0.00414
Cu4 0.00046 -0.00047 -0.00386
Cu5 -0.00067 -0.00034 -0.00457
Cu6 -0.00071 0.00078 -0.00388
Cu7 0.00010 -0.00022 -0.00393
Cu8 0.00006 -0.00049 -0.00403

O20 moved by 0.00002 -0.01500 0.00000
O1 -0.00081 0.00858 0.00070
O2 0.01651 -0.00281 0.00092
O3 0.00041 -0.00107 0.00066
O4 0.00005 -0.00197 0.00034
O5 0.00048 0.00011 0.00021
O6 -0.00006 -0.00028 0.00062
O7 0.00875 -0.00493 0.01219
O8 -0.02132 -0.00607 -0.00511
O9 -0.00019 0.00059 0.00084
O10 -0.00077 0.00034 0.00017
O11 0.00031 -0.00043 0.00021
O12 -0.00044 0.00064 0.00106
O13 -0.00806 -0.00535 -0.01117
O14 0.00242 -0.03968 -0.00279
O15 0.00087 -0.00079 0.00085
O16 0.00115 -0.00009 0.00089
O17 0.00008 -0.00041 0.00021
O18 0.00022 -0.00031 0.00077
O19 -0.00112 -0.00659 0.00079
O20 0.01195 0.20690 -0.01952
O21 -0.00013 0.00035 0.00081
O22 -0.00034 0.00164 0.00079
O23 0.00028 0.00473 0.00028
O24 -0.00037 0.00056 0.00083
Fe1 -0.00221 0.00201 0.00052
Fe2 0.00038 -0.00002 -0.00070
Fe3 -0.00034 0.00008 -0.00100
Fe4 -0.04023 -0.07722 0.04577
Fe5 0.00020 -0.00039 -0.00047
Fe6 0.00002 -0.00063 -0.00090
Fe7 -0.00002 0.00020 -0.00076
Fe8 0.00006 0.00001 -0.00013
Ni1 -0.00151 0.00011 -0.00211
Ni2 -0.00014 0.00030 -0.00023
Ni3 0.00187 -0.00042 0.00122
Ni4 0.02792 -0.05868 -0.03015
Ni5 -0.00037 0.00245 -0.00030
Ni6 0.00463 -0.01026 0.00482
Ni7 -0.00012 0.00010 -0.00048
Ni8 -0.00005 -0.00266 0.00019
Cu1 0.00042 0.00002 -0.00008
Cu2 -0.00021 0.00083 -0.00044
Cu3 -0.00077 0.00037 0.00103
Cu4 0.00046 -0.00043 -0.00047
Cu5 0.00038 -0.00061 0.00109
Cu6 -0.00069 0.00079 -0.00047
Cu7 0.00039 -0.00896 -0.00109
Cu8 0.00003 -0.00047 -0.00039

O20 moved by -0.00002 0.01500 0.00000
O1 0.00097 -0.00797 -0.00091
O2 -0.01662 0.00416 -0.00138
O3 0.00051 -0.00099 -0.00022
O4 0.00031 0.00088 -0.00091
O5 0.00055 0.00036 -0.00079
O6 0.00016 -0.00032 0.00000
O7 -0.00822 0.00498 -0.01195
O8 0.02091 0.00484 0.00508
O9 -0.00024 0.00046 -0.00036
O10 0.00046 0.00013 -0.00064
O11 0.00034 -0.00026 -0.00088
O12 -0.00072 0.00038 -0.00044
O13 0.00762 0.00539 0.01100
O14 -0.00426 0.03958 0.00236
O15 0.00083 -0.00094 -0.00022
O16 -0.00076 -0.00013 -0.00070
O17 0.00002 -0.00027 -0.00066
O18 0.00015 -0.00062 -0.00025
O19 0.00116 0.00617 -0.00028
O20 -0.01937 -0.20743 0.02769
O21 -0.00005 0.00045 -0.00027
O22 0.00006 -0.00095 -0.00068
O23 0.00039 -0.00409 -0.00079
O24 -0.00029 0.00083 -0.00024
Fe1 0.00211 -0.00260 -0.00021
Fe2 0.00015 0.00004 0.00086
Fe3 0.00027 -0.00018 0.00033
Fe4 0.04314 0.08197 -0.05043
Fe5 -0.00028 0.00038 0.00062
Fe6 0.00001 -0.00028 0.00071
Fe7 0.00001 -0.00024 0.00053
Fe8 -0.00006 0.00007 0.00075
Ni1 0.00171 0.00008 0.00068
Ni2 -0.00014 0.00018 0.00061
Ni3 -0.00217 0.00052 -0.00001
Ni4 -0.02493 0.05473 0.02717
Ni5 0.00033 -0.00307 0.00006
Ni6 -0.00399 0.01084 -0.00508
Ni7 -0.00001 0.00009 0.00044
Ni8 0.00012 0.00298 -0.00020
Cu1 -0.00044 -0.00028 0.00011
Cu2 -0.00018 0.00081 0.00037
Cu3 0.00001 0.00020 -0.00095
Cu4 0.00043 -0.00045 0.00052
Cu5 0.00032 0.00047 -0.00111
Cu6 -0.00069 0.00075 0.00042
Cu7 0.00029 0.00896 -0.00026
Cu8 0.00004 -0.00044 0.00052

O20 moved by -0.01299 0.00751 -0.00001
O1 -0.00764 -0.00371 0.01117
O2 -0.02682 0.01679 -0.00057
O3 0.00055 -0.00106 0.00026
O4 -0.00083 0.00003 -0.00025
O5 0.00043 0.00028 -0.00021
O6 0.00006 -0.00043 0.00058
O7 0.00000 0.00855 -0.01097
O8 -0.01464 -0.01310 0.00307
O9 -0.00019 0.00056 0.00022
O10 0.00078 -0.00030 -0.00026
O11 0.00024 -0.00027 -0.00042
O12 -0.00068 0.00057 0.00036
O13 0.00629 -0.00385 -0.00010
O14 0.00217 0.01780 -0.00279
O15 0.00080 -0.00092 0.00041
O16 0.00055 0.00037 0.00002
O17 -0.00004 -0.00031 -0.00006
O18 0.00031 -0.00052 0.00030
O19 -0.00398 0.00159 0.00076
O20 0.14673 -0.08678 0.00341
O21 -0.00017 0.00046 0.00032
O22 -0.00042 -0.00019 0.00018
O23 0.00422 -0.00199 -0.00018
O24 -0.00021 0.00075 0.00012
Fe1 0.00475 -0.00337 0.00016
Fe2 0.00030 0.00002 0.00006
Fe3 -0.00022 -0.00019 -0.00030
Fe4 -0.00513 0.00478 -0.00217
Fe5 -0.00003 0.00020 -0.00009
Fe6 -0.00004 -0.00044 -0.00012
Fe7 0.00021 -0.00015 -0.00016
Fe8 -0.00012 0.00012 0.00026
Ni1 0.00231 -0.00123 -0.00072
Ni2 -0.00016 0.00022 0.00013
Ni3 0.00045 0.00194 -0.00006
Ni4 -0.03572 0.05211 0.03028
Ni5 -0.00137 -0.00164 0.00057
Ni6 -0.06230 0.00626 -0.03189
Ni7 -0.00004 0.00009 -0.00005
Ni8 -0.00227 0.00144 -0.00004
Cu1 -0.00046 0.00010 -0.00001
Cu2 -0.00019 0.00081 -0.00010
Cu3 -0.00042 -0.00004 0.00007
Cu4 0.00044 -0.00044 0.00000
Cu5 0.00059 0.00014 -0.00002
Cu6 -0.00068 0.00076 -0.00007
Cu7 -0.00755 0.00477 -0.00110
Cu8 0.00004 -0.00045 0.00005

O20 moved by 0.01299 -0.00751 0.00001
O1 0.00786 0.00447 -0.01156
O2 0.02674 -0.01537 -0.00005
O3 0.00037 -0.00100 0.00020
O4 0.00118 -0.00113 -0.00030
O5 0.00060 0.00019 -0.00034
O6 0.00004 -0.00017 0.00005
O7 0.00079 -0.00839 0.01127
O8 0.01410 0.01192 -0.00315
O9 -0.00023 0.00049 0.00027
O10 -0.00109 0.00078 -0.00020
O11 0.00041 -0.00042 -0.00025
O12 -0.00049 0.00045 0.00029
O13 -0.00661 0.00389 0.00010
O14 -0.00385 -0.01820 0.00232
O15 0.00089 -0.00081 0.00024
O16 -0.00014 -0.00058 0.00020
O17 0.00014 -0.00037 -0.00039
O18 0.00006 -0.00040 0.00023
O19 0.00386 -0.00227 -0.00019
O20 -0.14383 0.09317 0.00266
O21 -0.00002 0.00034 0.00025
O22 0.00013 0.00089 -0.00004
O23 -0.00354 0.00260 -0.00030
O24 -0.00045 0.00064 0.00048
Fe1 -0.00513 0.00257 0.00019
Fe2 0.00024 0.00000 0.00008
Fe3 0.00013 0.00007 -0.00040
Fe4 0.00353 -0.00630 0.00244
Fe5 -0.00006 -0.00023 0.00022
Fe6 0.00006 -0.00047 -0.00010
Fe7 -0.00021 0.00014 -0.00008
Fe8 0.00013 -0.00003 0.00035
Ni1 -0.00212 0.00142 -0.00072
Ni2 -0.00014 0.00025 0.00023
Ni3 -0.00074 -0.00186 0.00125
Ni4 0.03783 -0.05608 -0.03302
Ni5 0.00131 0.00103 -0.00083
Ni6 0.05810 -0.00594 0.02873
Ni7 -0.00009 0.00010 -0.00001
Ni8 0.00233 -0.00113 0.00003
Cu1 0.00045 -0.00036 -0.00001
Cu2 -0.00020 0.00084 0.00001
Cu3 -0.00036 0.00060 0.00003
Cu4 0.00045 -0.00045 0.00004
Cu5 0.00012 -0.00031 0.00009
Cu6 -0.00069 0.00078 0.00000
Cu7 0.00807 -0.00471 -0.00037
Cu8 0.00002 -0.00046 0.00006

O20 moved by 0.00156 0.00000 -0.01492
O1 0.01716 0.00045 -0.01528
O2 0.00263 0.00018 0.01877
O3 0.00023 -0.00082 -0.00412
O4 0.00057 -0.00076 -0.00606
O5 0.00053 0.00022 -0.00406
O6 -0.00010 0.00000 -0.00411
O7 -0.00871 0.01309 -0.01227
O8 0.00611 -0.00078 0.01921
O9 0.00006 0.00004 -0.00420
O10 -0.00031 0.00038 -0.00477
O11 0.00047 -0.00030 -0.00429
O12 -0.00073 0.00025 -0.00416
O13 -0.00630 -0.00940 -0.00888
O14 -0.00443 0.00263 0.01911
O15 0.00080 -0.00057 -0.00404
O16 0.00008 -0.00031 -0.00421
O17 0.00002 -0.00019 -0.00419
O18 0.00017 -0.00045 -0.00402
O19 -0.00023 -0.00159 0.00167
O20 -0.03255 -0.02491 0.30312
O21 0.00027 -0.00019 -0.00418
O22 -0.00003 0.00046 -0.00450
O23 0.00011 0.00071 0.00028
O24 -0.00003 0.00070 -0.00414
Fe1 -0.00007 0.00069 -0.01825
Fe2 -0.00023 0.00086 0.00664
Fe3 0.00154 -0.00008 0.00485
Fe4 0.03034 0.05470 -0.05545
Fe5 -0.00084 0.00128 0.00525
Fe6 -0.00030 0.00007 0.00614
Fe7 -0.00079 -0.00135 0.00510
Fe8 0.00003 0.00007 0.00444
Ni1 0.00080 0.00186 0.00348
Ni2 0.00015 0.00007 0.00388
Ni3 0.00056 -0.00247 0.00455
Ni4 0.02152 -0.03697 -0.04459
Ni5 -0.00181 -0.00047 0.00361
Ni6 -0.02875 0.00102 -0.03872
Ni7 -0.00007 -0.00024 0.00369
Ni8 0.00064 0.00042 0.00603
Cu1 0.00012 0.00004 -0.00454
Cu2 -0.00020 0.00081 0.00370
Cu3 -0.00067 -0.00009 -0.00447
Cu4 0.00042 -0.00043 0.00383
Cu5 0.00014 -0.00057 -0.00443
Cu6 -0.00067 0.00076 0.00372
Cu7 0.00222 0.00184 -0.16298
Cu8 0.00004 -0.00044 0.00387

O20 moved by -0.00156 0.00000 0.01492
O1 -0.01655 0.00015 0.01468
O2 -0.00277 0.00119 -0.01943
O3 0.00069 -0.00124 0.00461
O4 -0.00021 -0.00032 0.00552
O5 0.00051 0.00025 0.00355
O6 0.00021 -0.00059 0.00478
O7 0.00917 -0.01274 0.01247
O8 -0.00663 -0.00047 -0.01941
O9 -0.00048 0.00101 0.00472
O10 0.00000 0.00010 0.00435
O11 0.00017 -0.00039 0.00368
O12 -0.00044 0.00077 0.00483
O13 0.00585 0.00922 0.00870
O14 0.00266 -0.00308 -0.01968
O15 0.00090 -0.00116 0.00473
O16 0.00032 0.00010 0.00445
O17 0.00008 -0.00049 0.00380
O18 0.00020 -0.00048 0.00458
O19 0.00017 0.00096 -0.00099
O20 0.03082 0.02528 -0.31614
O21 -0.00045 0.00098 0.00477
O22 -0.00026 0.00023 0.00467
O23 0.00059 -0.00014 -0.00079
O24 -0.00064 0.00069 0.00477
Fe1 -0.00024 -0.00134 0.01840
Fe2 0.00076 -0.00084 -0.00655
Fe3 -0.00164 -0.00003 -0.00557
Fe4 -0.02997 -0.05244 0.05471
Fe5 0.00076 -0.00131 -0.00515
Fe6 0.00033 -0.00098 -0.00640
Fe7 0.00080 0.00134 -0.00537
Fe8 -0.00002 0.00001 -0.00385
Ni1 -0.00059 -0.00163 -0.00495
Ni2 -0.00044 0.00040 -0.00354
Ni3 -0.00085 0.00251 -0.00339
Ni4 -0.02022 0.03519 0.04392
Ni5 0.00173 -0.00015 -0.00390
Ni6 0.02782 -0.00030 0.03812
Ni7 -0.00006 0.00044 -0.00378
Ni8 -0.00056 -0.00010 -0.00607
Cu1 -0.00012 -0.00031 0.00466
Cu2 -0.00019 0.00083 -0.00381
Cu3 -0.00010 0.00066 0.00465
Cu4 0.00047 -0.00045 -0.00382
Cu5 0.00057 0.00041 0.00457
Cu6 -0.00071 0.00079 -0.00380
Cu7 -0.00155 -0.00187 0.17750
Cu8 0.00002 -0.00047 -0.00378

O21 moved by 0.00002 -0.01500 0.00000
O1 0.00029 0.00167 -0.00090
O2 -0.00007 0.00076 -0.00088
O3 0.02228 -0.00622 0.00513
O4 0.00157 -0.00696 -0.00084
O5 0.00038 0.00037 -0.00105
O6 0.00003 -0.00035 -0.00030
O7 0.00093 0.00011 -0.00018
O8 -0.00025 -0.00069 -0.00052
O9 -0.01635 -0.00178 -0.00127
O10 -0.00892 -0.00540 -0.01304
O11 0.00042 -0.00033 -0.00067
O12 -0.00056 0.00036 -0.00025
O13 -0.00112 0.00001 -0.00086
O14 -0.00089 -0.00018 -0.00079
O15 -0.00228 -0.03998 0.00291
O16 0.00785 -0.00564 0.01128
O17 0.00004 -0.00016 -0.00074
O18 0.00016 -0.00053 -0.00020
O19 0.00016 -0.00175 -0.00039
O20 -0.00007 0.00033 -0.00081
O21 -0.01716 0.20718 0.01899
O22 0.00112 0.00878 -0.00121
O23 0.00040 0.00016 -0.00091
O24 -0.00026 0.00508 -0.00031
Fe1 -0.00016 -0.00050 0.00096
Fe2 0.04103 -0.07777 -0.04626
Fe3 -0.00011 -0.00009 0.00010
Fe4 -0.00063 -0.00026 0.00066
Fe5 -0.00027 -0.00041 0.00068
Fe6 0.00229 0.00110 0.00021
Fe7 0.00005 0.00017 0.00057
Fe8 0.00025 0.00018 0.00102
Ni1 -0.00196 -0.00038 -0.00134
Ni2 -0.00381 -0.01108 -0.00252
Ni3 0.00146 0.00000 0.00202
Ni4 0.00015 0.00018 0.00051
Ni5 -0.00008 0.00263 -0.00011
Ni6 0.00014 0.00045 0.00022
Ni7 -0.02595 -0.05775 0.02946
Ni8 0.00020 -0.00277 -0.00009
Cu1 -0.00002 -0.00012 0.00053
Cu2 0.00030 0.00090 -0.00105
Cu3 -0.00038 0.00029 0.00049
Cu4 0.00009 -0.00027 0.00025
Cu5 0.00036 -0.00006 0.00050
Cu6 -0.00079 0.00019 -0.00107
Cu7 0.00030 0.00007 0.00048
Cu8 -0.00021 -0.00938 0.00163

O21 moved by -0.00002 0.01500 0.00000
O1 -0.00009 -0.00101 0.00065
O2 -0.00002 0.00066 0.00038
O3 -0.02151 0.00419 -0.00475
O4 -0.00131 0.00604 0.00036
O5 0.00065 0.00010 0.00050
O6 0.00007 -0.00024 0.00095
O7 -0.00021 0.00000 0.00060
O8 -0.00032 -0.00058 0.00045
O9 0.01594 0.00276 0.00171
O10 0.00880 0.00582 0.01275
O11 0.00023 -0.00036 0.00003
O12 -0.00061 0.00066 0.00091
O13 0.00078 -0.00005 0.00079
O14 -0.00087 -0.00030 0.00034
O15 0.00403 0.03864 -0.00228
O16 -0.00736 0.00551 -0.01100
O17 0.00006 -0.00051 0.00031
O18 0.00021 -0.00041 0.00073
O19 -0.00022 0.00117 0.00099
O20 -0.00014 0.00043 0.00036
O21 0.02428 -0.20776 -0.02713
O22 -0.00136 -0.00815 0.00128
O23 0.00028 0.00042 0.00024
O24 -0.00039 -0.00364 0.00075
Fe1 -0.00014 -0.00017 -0.00069
Fe2 -0.04448 0.08302 0.05083
Fe3 0.00004 -0.00003 -0.00080
Fe4 -0.00039 -0.00018 -0.00101
Fe5 0.00017 0.00039 -0.00057
Fe6 -0.00246 -0.00194 -0.00046
Fe7 -0.00006 -0.00020 -0.00082
Fe8 -0.00024 -0.00009 -0.00043
Ni1 0.00217 0.00058 -0.00011
Ni2 0.00303 0.01146 0.00272
Ni3 -0.00175 0.00009 -0.00083
Ni4 0.00007 0.00012 -0.00041
Ni5 0.00000 -0.00325 -0.00016
Ni6 0.00007 0.00028 -0.00068
Ni7 0.02314 0.05367 -0.02645
Ni8 -0.00015 0.00309 0.00009
Cu1 0.00001 -0.00014 -0.00052
Cu2 -0.00071 0.00075 0.00100
Cu3 -0.00040 0.00027 -0.00039
Cu4 0.00081 -0.00061 -0.00022
Cu5 0.00035 -0.00011 -0.00044
Cu6 -0.00058 0.00137 0.00110
Cu7 0.00029 0.00010 -0.00049
Cu8 0.00020 0.00828 -0.00016

O21 moved by -0.01299 0.00751 -0.00001
O1 -0.00036 -0.00046 0.00073
O2 0.00000 0.00063 0.00033
O3 -0.03532 0.01588 -0.00243
O4 -0.00491 0.00398 0.00036
O5 0.00057 0.00005 0.00051
O6 -0.00001 -0.00029 0.00079
O7 0.00071 0.00053 0.00057
O8 -0.00024 -0.00055 0.00045
O9 -0.01028 -0.01233 0.00167
O10 0.00802 -0.00303 0.00104
O11 0.00024 -0.00023 0.00026
O12 -0.00070 0.00061 0.00092
O13 0.00112 -0.00055 0.00068
O14 -0.00091 -0.00025 0.00041
O15 0.00729 0.02080 -0.00467
O16 -0.00111 0.00914 -0.01102
O17 0.00020 -0.00043 0.00032
O18 0.00012 -0.00045 0.00091
O19 -0.00122 0.00057 0.00095
O20 -0.00022 0.00037 0.00037
O21 0.16639 -0.12469 -0.02743
O22 -0.00915 -0.00436 0.01276
O23 0.00040 0.00037 0.00004
O24 0.00345 -0.00142 0.00075
Fe1 -0.00020 -0.00021 -0.00068
Fe2 -0.04925 0.08014 0.05081
Fe3 -0.00011 -0.00012 -0.00081
Fe4 -0.00037 -0.00020 -0.00100
Fe5 0.00020 0.00014 -0.00068
Fe6 0.00255 0.00094 -0.00055
Fe7 0.00019 -0.00006 -0.00083
Fe8 -0.00046 0.00006 -0.00034
Ni1 0.00266 -0.00137 -0.00080
Ni2 -0.05685 0.00694 -0.02559
Ni3 0.00055 0.00140 -0.00082
Ni4 0.00009 0.00014 -0.00040
Ni5 -0.00148 -0.00182 0.00050
Ni6 0.00008 0.00030 -0.00071
Ni7 -0.01128 0.00295 0.00249
Ni8 -0.00242 0.00178 0.00008
Cu1 0.00001 -0.00015 -0.00052
Cu2 -0.00078 0.00103 0.00113
Cu3 -0.00039 0.00029 -0.00042
Cu4 0.00040 -0.00085 -0.00018
Cu5 0.00036 -0.00010 -0.00046
Cu6 -0.00037 0.00118 0.00099
Cu7 0.00030 0.00010 -0.00047
Cu8 -0.00757 0.00377 0.00006

O21 moved by 0.01299 -0.00751 0.00001
O1 0.00056 0.00112 -0.00099
O2 -0.00009 0.00080 -0.00083
O3 0.03585 -0.01779 0.00287
O4 0.00516 -0.00491 -0.00085
O5 0.00046 0.00042 -0.00106
O6 0.00012 -0.00030 -0.00015
O7 0.00000 -0.00041 -0.00014
O8 -0.00033 -0.00073 -0.00053
O9 0.00992 0.01334 -0.00123
O10 -0.00829 0.00342 -0.00156
O11 0.00041 -0.00047 -0.00090
O12 -0.00047 0.00042 -0.00026
O13 -0.00146 0.00052 -0.00075
O14 -0.00085 -0.00024 -0.00085
O15 -0.00555 -0.02240 0.00525
O16 0.00141 -0.00939 0.01130
O17 -0.00010 -0.00024 -0.00075
O18 0.00025 -0.00047 -0.00037
O19 0.00116 -0.00115 -0.00034
O20 0.00001 0.00039 -0.00082
O21 -0.16900 0.11847 0.01936
O22 0.00882 0.00487 -0.01245
O23 0.00028 0.00022 -0.00070
O24 -0.00415 0.00282 -0.00031
Fe1 -0.00010 -0.00047 0.00095
Fe2 0.04724 -0.07407 -0.04624
Fe3 0.00003 -0.00001 0.00011
Fe4 -0.00065 -0.00024 0.00065
Fe5 -0.00029 -0.00015 0.00079
Fe6 -0.00249 -0.00164 0.00031
Fe7 -0.00019 0.00003 0.00058
Fe8 0.00047 0.00004 0.00093
Ni1 -0.00244 0.00157 -0.00066
Ni2 0.06155 -0.00630 0.02898
Ni3 -0.00083 -0.00131 0.00201
Ni4 0.00013 0.00016 0.00050
Ni5 0.00141 0.00121 -0.00077
Ni6 0.00013 0.00043 0.00025
Ni7 0.01149 -0.00236 -0.00273
Ni8 0.00247 -0.00146 -0.00008
Cu1 -0.00002 -0.00012 0.00052
Cu2 0.00037 0.00062 -0.00113
Cu3 -0.00038 0.00027 0.00053
Cu4 0.00048 -0.00005 0.00021
Cu5 0.00035 -0.00007 0.00052
Cu6 -0.00100 0.00038 -0.00102
Cu7 0.00029 0.00007 0.00046
Cu8 0.00783 -0.00471 0.00140

O21 moved by 0.00156 0.00000 -0.01492
O1 0.00021 0.00027 -0.00476
O2 0.00023 0.00114 -0.00472
O3 0.00724 -0.00126 0.01907
O4 0.00016 0.00025 0.00075
O5 0.00037 0.00051 -0.00477
O6 0.00019 -0.00035 -0.00364
O7 0.00013 -0.00010 -0.00431
O8 -0.00056 -0.00099 -0.00448
O9 0.00287 0.00071 0.01937
O10 -0.00916 -0.01320 -0.01335
O11 0.00018 -0.00063 -0.00479
O12 -0.00058 0.00053 -0.00360
O13 -0.00027 0.00019 -0.00440
O14 -0.00096 -0.00069 -0.00469
O15 -0.00298 -0.00363 0.01963
O16 -0.00592 0.00878 -0.00815
O17 0.00003 -0.00032 -0.00453
O18 0.00019 -0.00059 -0.00375
O19 0.00039 -0.00010 -0.00551
O20 0.00026 0.00092 -0.00472
O21 -0.03200 0.02521 0.31522
O22 0.01681 0.00050 -0.01489
O23 0.00065 0.00029 -0.00480
O24 -0.00048 0.00016 0.00085
Fe1 -0.00041 -0.00070 0.00655
Fe2 0.03111 -0.05210 -0.05457
Fe3 -0.00002 -0.00005 0.00381
Fe4 -0.00097 -0.00088 0.00656
Fe5 -0.00082 -0.00133 0.00532
Fe6 0.00043 -0.00195 -0.01801
Fe7 -0.00081 0.00131 0.00510
Fe8 0.00158 0.00002 0.00554
Ni1 0.00066 0.00247 0.00323
Ni2 -0.02763 0.00203 -0.03816
Ni3 0.00058 -0.00168 0.00486
Ni4 0.00008 0.00056 0.00373
Ni5 -0.00208 0.00012 0.00358
Ni6 0.00039 0.00062 0.00341
Ni7 0.01874 0.03449 -0.04393
Ni8 0.00062 -0.00031 0.00600
Cu1 -0.00002 -0.00015 0.00385
Cu2 -0.00042 0.00121 -0.00461
Cu3 -0.00039 0.00030 0.00383
Cu4 0.00057 -0.00060 -0.00445
Cu5 0.00038 -0.00007 0.00381
Cu6 -0.00094 0.00118 -0.00456
Cu7 0.00031 0.00007 0.00384
Cu8 0.00203 -0.00196 -0.17576

O21 moved by -0.00156 0.00000 0.01492
O1 0.00000 0.00040 0.00446
O2 -0.00032 0.00028 0.00418
O3 -0.00635 -0.00078 -0.01851
O4 0.00020 -0.00137 -0.00139
O5 0.00066 -0.00004 0.00418
O6 -0.00009 -0.00024 0.00422
O7 0.00058 0.00022 0.00469
O8 -0.00001 -0.00029 0.00437
O9 -0.00324 0.00031 -0.01874
O10 0.00910 0.01390 0.01310
O11 0.00048 -0.00006 0.00410
O12 -0.00059 0.00050 0.00419
O13 -0.00008 -0.00022 0.00427
O14 -0.00081 0.00020 0.00420
O15 0.00468 0.00194 -0.01888
O16 0.00643 -0.00914 0.00845
O17 0.00007 -0.00035 0.00406
O18 0.00019 -0.00033 0.00423
O19 -0.00046 -0.00048 0.00608
O20 -0.00047 -0.00016 0.00423
O21 0.03334 -0.02494 -0.30226
O22 -0.01750 0.00012 0.01536
O23 0.00003 0.00030 0.00409
O24 -0.00020 0.00120 -0.00041
Fe1 0.00011 0.00002 -0.00622
Fe2 -0.03205 0.05490 0.05517
Fe3 -0.00005 -0.00006 -0.00448
Fe4 -0.00005 0.00044 -0.00685
Fe5 0.00073 0.00130 -0.00516
Fe6 -0.00041 0.00107 0.01794
Fe7 0.00079 -0.00132 -0.00532
Fe8 -0.00155 0.00007 -0.00490
Ni1 -0.00046 -0.00232 -0.00463
Ni2 0.02843 -0.00163 0.03871
Ni3 -0.00088 0.00181 -0.00363
Ni4 0.00014 -0.00026 -0.00359
Ni5 0.00204 -0.00073 -0.00379
Ni6 -0.00018 0.00012 -0.00384
Ni7 -0.01987 -0.03635 0.04461
Ni8 -0.00058 0.00064 -0.00598
Cu1 0.00002 -0.00012 -0.00380
Cu2 0.00002 0.00044 0.00445
Cu3 -0.00038 0.00027 -0.00369
Cu4 0.00032 -0.00029 0.00439
Cu5 0.00033 -0.00010 -0.00372
Cu6 -0.00043 0.00037 0.00443
Cu7 0.00028 0.00010 -0.00382
Cu8 -0.00202 0.00087 0.16146

O22 moved by 0.00002 -0.01500 0.00000
O1 0.00021 -0.00222 -0.00010
O2 0.00047 0.00069 0.00000
O3 0.00772 -0.00575 0.01499
O4 0.00077 -0.04287 -0.00115
O5 0.00049 0.00024 -0.00011
O6 -0.00003 -0.00027 0.00061
O7 -0.00640 -0.00259 -0.00812
O8 -0.00120 -0.00060 0.00006
O9 -0.00701 -0.00482 -0.01343
O10 -0.02291 -0.00653 -0.00592
O11 0.00037 -0.00035 -0.00022
O12 -0.00045 0.00055 0.00017
O13 0.00616 -0.00419 0.00905
O14 -0.00071 -0.00163 -0.00012
O15 -0.00126 -0.00843 -0.00099
O16 0.02027 -0.00610 0.00463
O17 0.00005 -0.00028 -0.00007
O18 0.00017 -0.00037 0.00040
O19 -0.00095 0.00809 0.00129
O20 0.00002 0.00168 -0.00010
O21 -0.00058 0.00886 0.00051
O22 -0.00546 0.14837 0.00119
O23 0.00033 0.00024 -0.00020
O24 -0.00034 0.00058 0.00042
Fe1 0.00006 0.00303 -0.00024
Fe2 0.00720 -0.00581 0.00223
Fe3 -0.00006 0.00018 -0.00051
Fe4 0.00174 -0.00061 0.00101
Fe5 0.00011 -0.00002 0.00000
Fe6 0.00208 -0.01264 0.00242
Fe7 -0.00012 0.00000 -0.00038
Fe8 -0.00002 -0.00020 0.00016
Ni1 0.00948 -0.02899 -0.01538
Ni2 -0.00057 0.00480 0.00002
Ni3 -0.00785 -0.02179 0.01356
Ni4 -0.00135 -0.00039 -0.00114
Ni5 0.00041 0.00263 0.00063
Ni6 0.00003 -0.00171 -0.00056
Ni7 0.00052 -0.01057 -0.00402
Ni8 -0.00108 -0.01031 -0.00012
Cu1 0.00004 -0.00014 -0.00018
Cu2 0.00025 0.00056 -0.00158
Cu3 -0.00043 0.00027 -0.00003
Cu4 -0.00029 -0.00072 0.00178
Cu5 0.00034 -0.00016 -0.00009
Cu6 -0.00066 0.00033 -0.00033
Cu7 0.00029 0.00016 -0.00011
Cu8 0.00005 0.00001 0.00009

O22 moved by -0.00002 0.01500 0.00000
O1 -0.00010 0.00291 -0.00007
O2 -0.00056 0.00073 -0.00051
O3 -0.00694 0.00364 -0.01475
O4 -0.00045 0.04202 0.00064
O5 0.00054 0.00022 -0.00046
O6 0.00013 -0.00032 0.00001
O7 0.00719 0.00266 0.00861
O8 0.00063 -0.00067 -0.00015
O9 0.00650 0.00592 0.01377
O10 0.02265 0.00700 0.00548
O11 0.00029 -0.00034 -0.00044
O12 -0.00072 0.00047 0.00046
O13 -0.00641 0.00420 -0.00903
O14 -0.00105 0.00114 -0.00035
O15 0.00309 0.00678 0.00160
O16 -0.01981 0.00587 -0.00437
O17 0.00005 -0.00040 -0.00037
O18 0.00020 -0.00056 0.00013
O19 0.00098 -0.00864 -0.00082
O20 -0.00024 -0.00092 -0.00035
O21 0.00028 -0.00807 0.00025
O22 0.00630 -0.14796 -0.00210
O23 0.00034 0.00035 -0.00048
O24 -0.00032 0.00080 0.00017
Fe1 -0.00038 -0.00370 0.00052
Fe2 -0.00588 0.00718 -0.00328
Fe3 -0.00002 -0.00029 -0.00018
Fe4 -0.00277 0.00014 -0.00133
Fe5 -0.00020 0.00000 0.00014
Fe6 -0.00204 0.01173 -0.00265
Fe7 0.00011 -0.00002 0.00014
Fe8 0.00002 0.00029 0.00046
Ni1 -0.01056 0.03135 0.01572
Ni2 0.00036 -0.00433 0.00039
Ni3 0.00650 0.01978 -0.01080
Ni4 0.00157 0.00069 0.00126
Ni5 -0.00056 -0.00323 -0.00095
Ni6 0.00018 0.00244 0.00012
Ni7 0.00003 0.00940 0.00301
Ni8 0.00086 0.01058 -0.00009
Cu1 -0.00004 -0.00013 0.00020
Cu2 -0.00064 0.00108 0.00150
Cu3 -0.00034 0.00029 0.00015
Cu4 0.00117 -0.00016 -0.00174
Cu5 0.00036 0.00000 0.00017
Cu6 -0.00070 0.00120 0.00028
Cu7 0.00030 0.00001 0.00011
Cu8 0.00001 -0.00092 0.00002

O22 moved by -0.01299 0.00751 -0.00001
O1 -0.00136 0.00176 0.00007
O2 0.00048 0.00149 -0.00059
O3 0.00004 0.00786 -0.01501
O4 0.00516 0.01999 -0.00483
O5 0.00054 0.00020 -0.00047
O6 0.00004 -0.00038 -0.00002
O7 0.00721 -0.00477 -0.00057
O8 0.00106 -0.00141 -0.00020
O9 0.00681 -0.00407 0.00003
O10 -0.01746 -0.01606 0.00554
O11 0.00033 -0.00031 -0.00048
O12 -0.00068 0.00056 0.00016
O13 0.00050 0.00791 -0.00870
O14 -0.00235 0.00055 -0.00041
O15 -0.00687 0.00109 0.00161
O16 -0.03587 0.02137 0.00110
O17 0.00006 -0.00036 -0.00042
O18 0.00026 -0.00052 0.00010
O19 -0.00559 -0.00551 0.00875
O20 -0.00055 -0.00045 -0.00024
O21 -0.00824 -0.00273 0.01418
O22 0.12018 -0.07933 -0.00595
O23 0.00031 0.00032 -0.00050
O24 -0.00022 0.00079 0.00042
Fe1 -0.00188 -0.00203 0.00202
Fe2 -0.00954 0.00788 -0.00255
Fe3 -0.00010 -0.00016 -0.00004
Fe4 0.00045 0.00206 -0.00161
Fe5 0.00004 0.00013 0.00017
Fe6 -0.00092 0.00848 -0.00206
Fe7 0.00020 -0.00015 0.00007
Fe8 -0.00024 0.00015 0.00050
Ni1 -0.02171 0.02523 0.01596
Ni2 0.00373 -0.00246 0.00034
Ni3 -0.00948 0.00436 0.00063
Ni4 0.00195 -0.00082 0.00007
Ni5 0.00277 -0.00134 -0.00081
Ni6 -0.00168 0.00136 0.00002
Ni7 -0.00851 0.00445 0.00287
Ni8 -0.01822 0.00421 -0.00997
Cu1 0.00003 -0.00010 0.00024
Cu2 -0.00022 0.00134 0.00154
Cu3 -0.00032 0.00025 0.00020
Cu4 0.00085 -0.00066 0.00002
Cu5 0.00029 -0.00005 0.00018
Cu6 -0.00105 0.00101 0.00030
Cu7 0.00027 0.00004 0.00007
Cu8 -0.00059 -0.00095 -0.00171

O22 moved by 0.01299 -0.00751 0.00001
O1 0.00162 -0.00100 -0.00025
O2 -0.00058 -0.00008 0.00008
O3 0.00100 -0.00982 0.01525
O4 -0.00481 -0.02114 0.00432
O5 0.00049 0.00027 -0.00009
O6 0.00006 -0.00021 0.00064
O7 -0.00657 0.00482 0.00087
O8 -0.00163 0.00014 0.00012
O9 -0.00716 0.00524 0.00066
O10 0.01712 0.01650 -0.00598
O11 0.00033 -0.00038 -0.00018
O12 -0.00049 0.00046 0.00047
O13 -0.00094 -0.00801 0.00872
O14 0.00058 -0.00104 -0.00007
O15 0.00842 -0.00290 -0.00101
O16 0.03612 -0.02145 -0.00084
O17 0.00004 -0.00031 -0.00003
O18 0.00011 -0.00040 0.00043
O19 0.00553 0.00483 -0.00809
O20 0.00034 0.00120 -0.00022
O21 0.00806 0.00362 -0.01377
O22 -0.12079 0.07890 0.00497
O23 0.00037 0.00027 -0.00018
O24 -0.00043 0.00059 0.00018
Fe1 0.00157 0.00138 -0.00174
Fe2 0.01006 -0.00788 0.00268
Fe3 0.00002 0.00004 -0.00065
Fe4 -0.00144 -0.00251 0.00129
Fe5 -0.00013 -0.00015 -0.00003
Fe6 -0.00054 -0.00939 0.00076
Fe7 -0.00021 0.00012 -0.00031
Fe8 0.00024 -0.00006 0.00012
Ni1 0.02060 -0.02284 -0.01558
Ni2 -0.00406 0.00287 0.00008
Ni3 0.00937 -0.00401 0.00034
Ni4 -0.00173 0.00112 0.00004
Ni5 -0.00278 0.00081 0.00050
Ni6 0.00189 -0.00063 -0.00045
Ni7 0.00922 -0.00551 -0.00388
Ni8 0.02055 -0.00407 0.01148
Cu1 -0.00004 -0.00017 -0.00022
Cu2 -0.00016 0.00030 -0.00162
Cu3 -0.00046 0.00031 -0.00009
Cu4 0.00005 -0.00022 0.00000
Cu5 0.00041 -0.00011 -0.00011
Cu6 -0.00032 0.00053 -0.00035
Cu7 0.00032 0.00013 -0.00007
Cu8 0.00066 0.00005 0.00182

O22 moved by 0.00156 0.00000 -0.01492
O1 0.00042 0.00061 0.00188
O2 0.00022 0.00134 -0.00469
O3 -0.00767 0.01167 -0.01510
O4 -0.00710 0.00060 0.02220
O5 0.00052 0.00026 -0.00508
O6 0.00015 -0.00044 -0.00435
O7 -0.00555 -0.00793 -0.00952
O8 -0.00078 -0.00114 -0.00443
O9 -0.00645 -0.01115 -0.01249
O10 0.00653 -0.00317 0.02119
O11 0.00035 -0.00038 -0.00510
O12 -0.00045 0.00066 -0.00447
O13 -0.00497 0.00849 -0.00909
O14 -0.00087 -0.00083 -0.00611
O15 0.00176 -0.00041 0.00144
O16 0.00563 0.00394 0.02161
O17 0.00002 -0.00032 -0.00500
O18 0.00020 -0.00050 -0.00437
O19 0.01121 0.00112 -0.01087
O20 0.00049 0.00112 -0.00476
O21 0.01492 -0.00100 -0.01528
O22 -0.01948 0.00227 0.17696
O23 0.00034 0.00028 -0.00511
O24 -0.00054 0.00065 -0.00454
Fe1 -0.00217 -0.00062 0.00634
Fe2 -0.00104 0.00169 -0.02947
Fe3 -0.00007 -0.00006 0.00505
Fe4 -0.00007 -0.00274 0.00667
Fe5 -0.00005 -0.00009 0.00550
Fe6 0.00106 0.00211 -0.02815
Fe7 -0.00002 0.00005 0.00531
Fe8 0.00005 0.00004 0.00572
Ni1 0.00949 -0.01382 -0.03348
Ni2 -0.00075 0.00058 -0.01301
Ni3 0.00607 0.00831 -0.02664
Ni4 0.00064 0.00179 0.00345
Ni5 -0.00051 -0.00031 -0.01108
Ni6 0.00043 0.00052 0.00430
Ni7 0.00369 -0.00457 -0.02390
Ni8 -0.00535 0.00001 -0.02471
Cu1 -0.00001 -0.00016 0.00411
Cu2 -0.00074 0.00165 0.00411
Cu3 -0.00039 0.00031 0.00409
Cu4 -0.00029 -0.00113 0.00427
Cu5 0.00040 -0.00005 0.00423
Cu6 -0.00078 0.00101 0.00364
Cu7 0.00029 0.00009 0.00412
Cu8 0.00112 -0.00016 0.00464

O22 moved by -0.00156 0.00000 0.01492
O1 -0.00022 0.00006 -0.00229
O2 -0.00031 0.00008 0.00417
O3 0.00834 -0.01337 0.01521
O4 0.00745 -0.00172 -0.02274
O5 0.00051 0.00020 0.00452
O6 -0.00005 -0.00015 0.00497
O7 0.00638 0.00821 0.01012
O8 0.00021 -0.00015 0.00433
O9 0.00591 0.01190 0.01275
O10 -0.00682 0.00364 -0.02160
O11 0.00030 -0.00031 0.00443
O12 -0.00072 0.00036 0.00510
O13 0.00473 -0.00869 0.00916
O14 -0.00089 0.00035 0.00566
O15 -0.00004 -0.00128 -0.00073
O16 -0.00520 -0.00416 -0.02139
O17 0.00008 -0.00036 0.00456
O18 0.00017 -0.00043 0.00489
O19 -0.01155 -0.00174 0.01172
O20 -0.00070 -0.00037 0.00430
O21 -0.01467 0.00170 0.01546
O22 0.01962 -0.00221 -0.17644
O23 0.00033 0.00031 0.00443
O24 -0.00012 0.00073 0.00513
Fe1 0.00190 -0.00006 -0.00604
Fe2 0.00226 -0.00035 0.02845
Fe3 -0.00001 -0.00005 -0.00573
Fe4 -0.00096 0.00234 -0.00700
Fe5 -0.00003 0.00007 -0.00536
Fe6 -0.00198 -0.00296 0.02718
Fe7 0.00001 -0.00007 -0.00554
Fe8 -0.00004 0.00005 -0.00510
Ni1 -0.01025 0.01568 0.03328
Ni2 0.00045 -0.00011 0.01323
Ni3 -0.00704 -0.00953 0.02884
Ni4 -0.00043 -0.00151 -0.00332
Ni5 0.00046 -0.00030 0.01094
Ni6 -0.00024 0.00022 -0.00474
Ni7 -0.00323 0.00376 0.02291
Ni8 0.00621 0.00025 0.02527
Cu1 0.00000 -0.00011 -0.00408
Cu2 0.00034 0.00001 -0.00418
Cu3 -0.00039 0.00025 -0.00398
Cu4 0.00117 0.00023 -0.00424
Cu5 0.00031 -0.00011 -0.00416
Cu6 -0.00060 0.00054 -0.00370
Cu7 0.00030 0.00008 -0.00412
Cu8 -0.00104 -0.00075 -0.00451

O23 moved by 0.00002 -0.01500 0.00000
O1 0.00004 0.00022 -0.00010
O2 -0.00007 0.00056 -0.00026
O3 0.00036 -0.00101 0.00051
O4 0.00018 -0.00050 -0.00028
O5 0.02039 -0.00637 0.00160
O6 0.00995 -0.00844 0.01905
O7 0.00027 0.00009 0.00004
O8 -0.00025 -0.00078 -0.00017
O9 -0.00007 0.00054 -0.00003
O10 -0.00011 0.00023 -0.00026
O11 -0.01988 -0.00701 -0.00209
O12 -0.01029 -0.00768 -0.01805
O13 -0.00009 0.00005 0.00009
O14 -0.00090 -0.00023 -0.00035
O15 0.00086 -0.00072 0.00034
O16 0.00017 -0.00011 0.00013
O17 0.00017 -0.04166 0.00001
O18 0.00004 -0.01641 0.00025
O19 -0.00004 -0.00020 0.00025
O20 -0.00020 0.00480 0.00010
O21 -0.00008 0.00027 0.00029
O22 -0.00015 0.00029 0.00007
O23 0.00297 0.15821 -0.00442
O24 -0.00027 0.00937 0.00018
Fe1 -0.00010 -0.00028 0.00021
Fe2 0.00007 0.00001 -0.00006
Fe3 0.00019 -0.01257 -0.00026
Fe4 -0.00048 -0.00008 -0.00023
Fe5 0.01035 -0.03088 -0.01904
Fe6 -0.00001 -0.00007 -0.00009
Fe7 -0.01325 -0.03536 0.02265
Fe8 -0.00012 0.00554 0.00024
Ni1 0.00012 0.00009 -0.00072
Ni2 -0.00015 0.00005 0.00018
Ni3 -0.00016 0.00006 0.00060
Ni4 0.00028 -0.00006 0.00032
Ni5 -0.00003 -0.00032 -0.00013
Ni6 0.00004 0.00052 -0.00021
Ni7 0.00005 0.00009 0.00008
Ni8 0.00002 0.00018 -0.00001
Cu1 0.00059 -0.00018 -0.00035
Cu2 0.00045 0.00019 -0.00196
Cu3 -0.00094 0.00025 0.00035
Cu4 -0.00014 -0.00109 0.00191
Cu5 0.00039 -0.00097 -0.00002
Cu6 -0.00067 0.00001 -0.00006
Cu7 0.00033 -0.00860 -0.00033
Cu8 0.00006 0.00004 0.00005

O23 moved by -0.00002 0.01500 0.00000
O1 0.00017 0.00044 -0.00018
O2 -0.00001 0.00087 -0.00023
O3 0.00056 -0.00105 -0.00005
O4 0.00018 -0.00060 -0.00028
O5 -0.01948 0.00691 -0.00221
O6 -0.00969 0.00792 -0.01818
O7 0.00044 0.00001 0.00038
O8 -0.00032 -0.00050 0.00012
O9 -0.00036 0.00052 0.00053
O10 -0.00020 0.00024 -0.00018
O11 0.02042 0.00625 0.00138
O12 0.00928 0.00864 0.01893
O13 -0.00026 -0.00009 -0.00015
O14 -0.00086 -0.00026 -0.00009
O15 0.00083 -0.00101 0.00031
O16 0.00023 -0.00010 0.00009
O17 -0.00001 0.04098 -0.00047
O18 0.00013 0.01548 0.00023
O19 -0.00003 -0.00040 0.00038
O20 0.00001 -0.00402 -0.00073
O21 -0.00011 0.00053 0.00030
O22 -0.00014 0.00040 0.00009
O23 0.00260 -0.15769 -0.00322
O24 -0.00038 -0.00799 0.00036
Fe1 -0.00019 -0.00040 0.00006
Fe2 0.00046 0.00000 0.00018
Fe3 -0.00055 0.01246 -0.00051
Fe4 -0.00055 -0.00035 -0.00013
Fe5 -0.01262 0.03385 0.02193
Fe6 0.00004 -0.00084 -0.00014
Fe7 0.01102 0.03230 -0.02009
Fe8 0.00000 -0.00546 0.00034
Ni1 0.00007 0.00010 -0.00074
Ni2 -0.00014 0.00043 0.00018
Ni3 -0.00012 0.00002 0.00059
Ni4 -0.00006 0.00035 -0.00023
Ni5 -0.00003 -0.00028 -0.00014
Ni6 0.00016 0.00022 -0.00025
Ni7 -0.00018 0.00011 -0.00015
Ni8 0.00004 0.00012 -0.00001
Cu1 -0.00060 -0.00008 0.00038
Cu2 -0.00083 0.00145 0.00186
Cu3 0.00016 0.00031 -0.00022
Cu4 0.00104 0.00020 -0.00188
Cu5 0.00032 0.00080 0.00018
Cu6 -0.00071 0.00153 0.00000
Cu7 0.00019 0.00876 0.00163
Cu8 0.00001 -0.00095 0.00005

O23 moved by -0.01299 0.00751 -0.00001
O1 0.00024 0.00039 -0.00032
O2 -0.00010 0.00077 -0.00027
O3 0.00043 -0.00113 -0.00005
O4 0.00018 -0.00058 -0.00031
O5 -0.03506 0.02082 -0.00035
O6 -0.00229 0.01228 -0.01826
O7 0.00036 -0.00008 0.00040
O8 -0.00031 -0.00051 0.00000
O9 -0.00032 0.00061 0.00025
O10 -0.00016 0.00028 -0.00018
O11 -0.01552 -0.01447 0.00153
O12 0.00688 -0.00385 0.00027
O13 -0.00025 0.00003 -0.00002
O14 -0.00099 -0.00027 -0.00021
O15 0.00099 -0.00093 0.00031
O16 0.00023 -0.00013 0.00011
O17 0.00425 0.02044 -0.00217
O18 -0.01355 0.00755 0.00014
O19 0.00005 -0.00036 0.00033
O20 0.00380 -0.00186 -0.00033
O21 -0.00001 0.00052 0.00057
O22 -0.00017 0.00037 0.00009
O23 0.13653 -0.08058 -0.00289
O24 -0.01221 -0.00376 0.01889
Fe1 -0.00015 -0.00035 0.00012
Fe2 0.00058 -0.00020 0.00004
Fe3 -0.03362 0.00655 -0.02004
Fe4 -0.00045 -0.00031 -0.00016
Fe5 -0.02323 0.02786 0.02192
Fe6 -0.00008 -0.00063 0.00001
Fe7 -0.01076 0.00661 -0.00027
Fe8 0.00491 -0.00269 0.00026
Ni1 0.00005 0.00012 -0.00072
Ni2 -0.00031 0.00033 0.00018
Ni3 -0.00016 0.00001 0.00060
Ni4 0.00012 0.00038 -0.00021
Ni5 0.00001 -0.00028 -0.00016
Ni6 -0.00006 0.00025 0.00000
Ni7 -0.00002 0.00021 -0.00014
Ni8 0.00008 0.00013 -0.00003
Cu1 -0.00095 0.00041 0.00009
Cu2 -0.00042 0.00170 0.00187
Cu3 -0.00063 -0.00011 -0.00028
Cu4 0.00088 -0.00067 0.00002
Cu5 0.00057 0.00031 0.00042
Cu6 -0.00134 0.00117 -0.00001
Cu7 -0.00723 0.00451 0.00084
Cu8 -0.00081 -0.00065 -0.00184

O23 moved by 0.01299 -0.00751 0.00001
O1 -0.00003 0.00027 0.00005
O2 0.00002 0.00066 -0.00025
O3 0.00049 -0.00093 0.00051
O4 0.00018 -0.00052 -0.00026
O5 0.03606 -0.02040 -0.00024
O6 0.00225 -0.01298 0.01914
O7 0.00035 0.00019 0.00002
O8 -0.00025 -0.00076 -0.00005
O9 -0.00011 0.00045 0.00025
O10 -0.00015 0.00020 -0.00026
O11 0.01630 0.01384 -0.00225
O12 -0.00806 0.00486 0.00031
O13 -0.00010 -0.00007 -0.00004
O14 -0.00077 -0.00022 -0.00020
O15 0.00071 -0.00080 0.00034
O16 0.00017 -0.00008 0.00011
O17 -0.00416 -0.02098 0.00168
O18 0.01402 -0.00830 0.00035
O19 -0.00012 -0.00025 0.00030
O20 -0.00400 0.00264 -0.00030
O21 -0.00018 0.00028 0.00002
O22 -0.00011 0.00032 0.00007
O23 -0.13832 0.07690 -0.00477
O24 0.01153 0.00498 -0.01805
Fe1 -0.00016 -0.00034 0.00015
Fe2 -0.00005 0.00022 0.00008
Fe3 0.03732 -0.00625 0.02215
Fe4 -0.00057 -0.00013 -0.00020
Fe5 0.02166 -0.02449 -0.01904
Fe6 0.00011 -0.00029 -0.00024
Fe7 0.01089 -0.00640 -0.00005
Fe8 -0.00484 0.00289 0.00032
Ni1 0.00014 0.00008 -0.00073
Ni2 0.00002 0.00015 0.00018
Ni3 -0.00012 0.00008 0.00059
Ni4 0.00011 -0.00008 0.00030
Ni5 -0.00007 -0.00031 -0.00011
Ni6 0.00026 0.00049 -0.00046
Ni7 -0.00012 -0.00001 0.00008
Ni8 -0.00002 0.00017 0.00001
Cu1 0.00095 -0.00068 0.00002
Cu2 0.00003 -0.00006 -0.00196
Cu3 -0.00014 0.00068 0.00041
Cu4 0.00001 -0.00021 0.00001
Cu5 0.00014 -0.00047 -0.00033
Cu6 -0.00003 0.00038 -0.00005
Cu7 0.00785 -0.00429 0.00046
Cu8 0.00087 -0.00027 0.00195

O23 moved by 0.00156 0.00000 -0.01492
O1 0.00028 0.00023 -0.00499
O2 0.00030 0.00123 -0.00402
O3 0.00041 -0.00092 -0.00410
O4 0.00033 -0.00077 -0.00492
O5 0.00469 0.00002 0.01863
O6 -0.01094 0.01707 -0.01547
O7 0.00011 0.00012 -0.00463
O8 -0.00031 -0.00109 -0.00376
O9 0.00024 0.00016 -0.00417
O10 -0.00022 0.00041 -0.00504
O11 0.00435 -0.00023 0.01886
O12 -0.01150 -0.01675 -0.01552
O13 -0.00020 0.00002 -0.00466
O14 -0.00114 -0.00053 -0.00392
O15 0.00069 -0.00061 -0.00387
O16 0.00032 -0.00034 -0.00452
O17 -0.00262 -0.00059 0.01925
O18 0.00191 -0.00047 -0.00297
O19 0.00017 -0.00003 -0.00413
O20 -0.00021 0.00092 0.00023
O21 -0.00001 -0.00018 -0.00419
O22 -0.00024 0.00049 -0.00472
O23 -0.01488 -0.00024 0.32324
O24 0.02198 0.00070 -0.01870
Fe1 -0.00041 -0.00062 0.00559
Fe2 -0.00007 0.00066 0.00647
Fe3 -0.02378 0.00006 -0.04257
Fe4 -0.00191 -0.00259 0.00645
Fe5 0.01535 -0.02417 -0.04543
Fe6 -0.00036 0.00009 0.00625
Fe7 0.01575 0.02507 -0.04616
Fe8 -0.00059 -0.00004 -0.01816
Ni1 0.00012 0.00013 0.00375
Ni2 -0.00002 0.00006 0.00372
Ni3 -0.00008 -0.00009 0.00513
Ni4 -0.00045 0.00139 0.00372
Ni5 -0.00008 -0.00033 0.00425
Ni6 0.00133 0.00057 0.00330
Ni7 0.00001 -0.00008 0.00362
Ni8 0.00006 0.00009 0.00469
Cu1 0.00006 -0.00026 -0.00452
Cu2 -0.00078 0.00173 0.00390
Cu3 -0.00007 0.00051 -0.00465
Cu4 -0.00016 -0.00138 0.00401
Cu5 0.00034 0.00025 -0.00474
Cu6 -0.00059 0.00075 0.00327
Cu7 0.00145 0.00022 -0.16825
Cu8 0.00129 -0.00047 0.00440

O23 moved by -0.00156 0.00000 0.01492
O1 -0.00006 0.00043 0.00468
O2 -0.00038 0.00021 0.00345
O3 0.00050 -0.00113 0.00452
O4 0.00003 -0.00034 0.00432
O5 -0.00365 0.00047 -0.01911
O6 0.01131 -0.01805 0.01632
O7 0.00060 -0.00001 0.00501
O8 -0.00026 -0.00019 0.00364
O9 -0.00067 0.00090 0.00464
O10 -0.00009 0.00007 0.00456
O11 -0.00370 -0.00049 -0.01944
O12 0.01060 0.01816 0.01638
O13 -0.00016 -0.00006 0.00455
O14 -0.00062 0.00004 0.00343
O15 0.00101 -0.00111 0.00449
O16 0.00008 0.00013 0.00470
O17 0.00270 -0.00009 -0.01961
O18 -0.00159 -0.00046 0.00349
O19 -0.00023 -0.00057 0.00472
O20 -0.00003 -0.00015 -0.00087
O21 -0.00017 0.00098 0.00475
O22 -0.00005 0.00021 0.00484
O23 0.01699 0.00096 -0.31305
O24 -0.02326 0.00069 0.01974
Fe1 0.00011 -0.00006 -0.00529
Fe2 0.00060 -0.00064 -0.00630
Fe3 0.02518 -0.00018 0.04214
Fe4 0.00088 0.00214 -0.00676
Fe5 -0.01670 0.02642 0.04646
Fe6 0.00039 -0.00100 -0.00642
Fe7 -0.01703 -0.02740 0.04681
Fe8 0.00061 0.00013 0.01894
Ni1 0.00007 0.00006 -0.00517
Ni2 -0.00027 0.00041 -0.00333
Ni3 -0.00020 0.00018 -0.00390
Ni4 0.00067 -0.00108 -0.00359
Ni5 0.00002 -0.00027 -0.00448
Ni6 -0.00111 0.00017 -0.00373
Ni7 -0.00014 0.00028 -0.00365
Ni8 -0.00001 0.00021 -0.00467
Cu1 -0.00007 0.00000 0.00448
Cu2 0.00040 -0.00009 -0.00397
Cu3 -0.00070 0.00005 0.00469
Cu4 0.00106 0.00051 -0.00396
Cu5 0.00036 -0.00040 0.00474
Cu6 -0.00079 0.00079 -0.00330
Cu7 -0.00107 -0.00014 0.15438
Cu8 -0.00124 -0.00044 -0.00428

O24 moved by 0.00002 -0.01500 0.00000
O1 0.00011 0.00028 -0.00014
O2 -0.00018 0.00073 0.00002
O3 0.00041 -0.00117 0.00033
O4 0.00018 -0.00046 -0.00025
O5 0.01017 -0.00797 0.01800
O6 0.02006 -0.00701 0.00203
O7 0.00031 0.00005 0.00023
O8 -0.00017 -0.00063 -0.00032
O9 -0.00018 0.00038 0.00024
O10 -0.00007 0.00028 -0.00007
O11 -0.00959 -0.00845 -0.01915
O12 -0.02063 -0.00604 -0.00159
O13 -0.00015 -0.00003 -0.00007
O14 -0.00092 -0.00011 -0.00024
O15 0.00091 -0.00087 0.00045
O16 0.00012 -0.00004 -0.00003
O17 0.00026 -0.01626 -0.00015
O18 0.00019 -0.04176 0.00007
O19 -0.00003 -0.00025 0.00030
O20 -0.00012 0.00025 -0.00024
O21 -0.00004 0.00476 -0.00015
O22 -0.00009 0.00024 0.00003
O23 0.00032 0.00897 -0.00033
O24 -0.00247 0.15853 0.00319
Fe1 -0.00014 0.00005 0.00013
Fe2 0.00025 0.00016 0.00019
Fe3 0.00005 0.00542 -0.00027
Fe4 -0.00032 -0.00022 -0.00004
Fe5 -0.01076 -0.03168 0.01972
Fe6 -0.00004 -0.00040 -0.00015
Fe7 0.01289 -0.03453 -0.02227
Fe8 0.00008 -0.01248 0.00038
Ni1 0.00011 0.00011 -0.00072
Ni2 -0.00009 0.00039 0.00017
Ni3 -0.00017 0.00004 0.00060
Ni4 0.00000 0.00015 -0.00004
Ni5 -0.00003 -0.00032 -0.00013
Ni6 0.00011 0.00018 -0.00023
Ni7 -0.00021 -0.00010 -0.00029
Ni8 0.00004 0.00018 0.00001
Cu1 0.00058 -0.00078 -0.00190
Cu2 0.00037 0.00079 -0.00033
Cu3 -0.00103 -0.00034 0.00196
Cu4 -0.00015 -0.00049 0.00038
Cu5 0.00036 -0.00082 0.00003
Cu6 -0.00072 -0.00014 0.00003
Cu7 0.00028 0.00059 0.00001
Cu8 0.00008 -0.00907 0.00059

O24 moved by -0.00002 0.01500 0.00000
O1 0.00011 0.00039 -0.00016
O2 0.00011 0.00070 -0.00055
O3 0.00050 -0.00089 0.00009
O4 0.00018 -0.00064 -0.00034
O5 -0.00930 0.00837 -0.01879
O6 -0.01985 0.00635 -0.00135
O7 0.00040 0.00006 0.00016
O8 -0.00040 -0.00065 0.00023
O9 -0.00024 0.00068 0.00023
O10 -0.00024 0.00020 -0.00040
O11 0.01008 0.00783 0.01825
O12 0.01957 0.00714 0.00228
O13 -0.00020 -0.00001 -0.00003
O14 -0.00085 -0.00037 -0.00022
O15 0.00079 -0.00086 0.00019
O16 0.00029 -0.00017 0.00022
O17 0.00003 0.01559 -0.00025
O18 0.00012 0.04083 0.00048
O19 -0.00004 -0.00035 0.00030
O20 -0.00009 0.00052 -0.00025
O21 -0.00017 -0.00395 0.00088
O22 -0.00020 0.00046 0.00010
O23 0.00035 -0.00839 -0.00029
O24 -0.00309 -0.15727 0.00438
Fe1 -0.00017 -0.00073 0.00017
Fe2 0.00029 -0.00014 -0.00003
Fe3 0.00000 -0.00554 -0.00039
Fe4 -0.00070 -0.00022 -0.00027
Fe5 0.01288 0.03468 -0.02237
Fe6 0.00005 -0.00051 -0.00004
Fe7 -0.01068 0.03150 0.01926
Fe8 0.00020 0.01257 0.00031
Ni1 0.00008 0.00008 -0.00071
Ni2 -0.00020 0.00008 0.00021
Ni3 -0.00012 0.00005 0.00062
Ni4 0.00022 0.00015 0.00016
Ni5 -0.00003 -0.00027 -0.00011
Ni6 0.00010 0.00056 -0.00021
Ni7 0.00009 0.00029 0.00024
Ni8 0.00002 0.00012 0.00000
Cu1 -0.00060 0.00051 0.00192
Cu2 -0.00075 0.00085 0.00022
Cu3 0.00024 0.00090 -0.00184
Cu4 0.00104 -0.00039 -0.00036
Cu5 0.00036 0.00066 0.00005
Cu6 -0.00065 0.00168 -0.00018
Cu7 0.00031 -0.00042 0.00000
Cu8 0.00006 0.00815 -0.00177

O24 moved by -0.01299 0.00751 -0.00001
O1 0.00007 0.00036 -0.00016
O2 0.00000 0.00062 -0.00055
O3 0.00048 -0.00098 0.00009
O4 0.00026 -0.00059 -0.00033
O5 -0.00174 0.01279 -0.01885
O6 -0.03553 0.02033 0.00049
O7 0.00039 0.00002 0.00019
O8 -0.00041 -0.00056 -0.00005
O9 -0.00033 0.00063 0.00022
O10 -0.00023 0.00034 -0.00020
O11 0.00791 -0.00481 -0.00036
O12 -0.01653 -0.01371 0.00224
O13 -0.00018 0.00002 -0.00002
O14 -0.00073 -0.00034 -0.00023
O15 0.00071 -0.00083 0.00019
O16 0.00022 -0.00021 0.00022
O17 -0.01384 0.00763 -0.00033
O18 0.00442 0.02023 -0.00141
O19 -0.00003 -0.00033 0.00027
O20 0.00001 0.00042 0.00003
O21 0.00370 -0.00171 0.00090
O22 -0.00007 0.00039 -0.00009
O23 -0.01149 -0.00393 0.01799
O24 0.13827 -0.07582 0.00478
Fe1 -0.00027 -0.00055 0.00030
Fe2 0.00039 -0.00010 -0.00004
Fe3 0.00476 -0.00282 -0.00041
Fe4 -0.00040 -0.00002 -0.00029
Fe5 -0.01103 0.00617 0.00005
Fe6 0.00004 -0.00052 -0.00004
Fe7 -0.02194 0.02489 0.01922
Fe8 -0.03712 0.00617 -0.02211
Ni1 0.00006 0.00011 -0.00070
Ni2 -0.00039 0.00020 0.00045
Ni3 -0.00017 0.00003 0.00062
Ni4 0.00027 0.00006 0.00006
Ni5 0.00001 -0.00030 -0.00014
Ni6 -0.00007 0.00047 -0.00021
Ni7 0.00010 0.00007 0.00000
Ni8 0.00007 0.00014 -0.00001
Cu1 -0.00016 0.00074 0.00193
Cu2 -0.00102 0.00125 -0.00016
Cu3 0.00004 0.00003 0.00006
Cu4 0.00010 -0.00094 -0.00033
Cu5 -0.00028 0.00028 0.00005
Cu6 -0.00043 0.00126 0.00023
Cu7 -0.00052 -0.00023 -0.00190
Cu8 -0.00745 0.00382 -0.00162

O24 moved by 0.01299 -0.00751 0.00001
O1 0.00014 0.00031 -0.00015
O2 -0.00008 0.00081 0.00002
O3 0.00043 -0.00108 0.00035
O4 0.00010 -0.00051 -0.00026
O5 0.00291 -0.01221 0.01805
O6 0.03567 -0.02087 0.00016
O7 0.00032 0.00008 0.00020
O8 -0.00016 -0.00071 -0.00004
O9 -0.00010 0.00043 0.00024
O10 -0.00008 0.00013 -0.00027
O11 -0.00725 0.00414 -0.00024
O12 0.01524 0.01468 -0.00155
O13 -0.00018 -0.00005 -0.00007
O14 -0.00104 -0.00014 -0.00022
O15 0.00099 -0.00089 0.00043
O16 0.00018 0.00000 -0.00003
O17 0.01384 -0.00848 -0.00007
O18 -0.00404 -0.02128 0.00199
O19 -0.00003 -0.00027 0.00032
O20 -0.00021 0.00036 -0.00052
O21 -0.00390 0.00253 -0.00017
O22 -0.00022 0.00030 0.00022
O23 0.01218 0.00469 -0.01890
O24 -0.13637 0.08140 0.00281
Fe1 -0.00004 -0.00013 0.00000
Fe2 0.00014 0.00012 0.00020
Fe3 -0.00490 0.00260 -0.00024
Fe4 -0.00062 -0.00042 -0.00002
Fe5 0.01080 -0.00642 0.00016
Fe6 -0.00001 -0.00038 -0.00015
Fe7 0.02343 -0.02833 -0.02223
Fe8 0.03334 -0.00649 0.01993
Ni1 0.00013 0.00008 -0.00073
Ni2 0.00010 0.00027 -0.00007
Ni3 -0.00012 0.00006 0.00060
Ni4 -0.00005 0.00025 0.00006
Ni5 -0.00007 -0.00030 -0.00011
Ni6 0.00028 0.00027 -0.00022
Ni7 -0.00023 0.00013 -0.00004
Ni8 -0.00001 0.00016 0.00002
Cu1 0.00016 -0.00100 -0.00190
Cu2 0.00063 0.00039 -0.00002
Cu3 -0.00081 0.00053 0.00006
Cu4 0.00078 0.00005 0.00035
Cu5 0.00098 -0.00045 0.00002
Cu6 -0.00094 0.00028 -0.00031
Cu7 0.00111 0.00041 0.00190
Cu8 0.00749 -0.00480 0.00044

O24 moved by 0.00156 0.00000 -0.01492
O1 -0.00003 0.00019 -0.00493
O2 0.00042 0.00102 -0.00464
O3 0.00048 -0.00074 -0.00338
O4 0.00035 -0.00078 -0.00469
O5 -0.01060 0.01775 -0.01615
O6 0.00402 -0.00044 0.01925
O7 0.00027 -0.00015 -0.00460
O8 -0.00038 -0.00089 -0.00441
O9 0.00013 -0.00005 -0.00357
O10 -0.00038 0.00013 -0.00502
O11 -0.01095 -0.01818 -0.01653
O12 0.00364 0.00072 0.01930
O13 -0.00003 0.00026 -0.00463
O14 -0.00106 -0.00066 -0.00446
O15 0.00061 -0.00074 -0.00330
O16 0.00017 -0.00010 -0.00448
O17 0.00182 -0.00032 -0.00345
O18 -0.00251 -0.00026 0.01963
O19 0.00014 -0.00007 -0.00428
O20 -0.00001 0.00092 -0.00470
O21 -0.00024 -0.00014 0.00099
O22 0.00006 0.00047 -0.00470
O23 0.02326 0.00023 -0.01978
O24 -0.01693 0.00013 0.31265
Fe1 -0.00048 -0.00069 0.00659
Fe2 -0.00125 0.00259 0.00668
Fe3 -0.00065 0.00002 -0.01895
Fe4 -0.00079 -0.00067 0.00632
Fe5 0.01686 0.02708 -0.04670
Fe6 -0.00029 0.00007 0.00519
Fe7 0.01676 -0.02672 -0.04668
Fe8 -0.02522 0.00010 -0.04221
Ni1 0.00013 0.00015 0.00371
Ni2 0.00109 0.00005 0.00377
Ni3 -0.00009 -0.00008 0.00509
Ni4 0.00017 0.00041 0.00361
Ni5 -0.00009 -0.00032 0.00421
Ni6 0.00020 0.00062 0.00322
Ni7 -0.00053 -0.00103 0.00364
Ni8 0.00006 0.00010 0.00465
Cu1 -0.00061 0.00081 0.00399
Cu2 0.00011 0.00058 -0.00466
Cu3 -0.00098 -0.00064 0.00400
Cu4 0.00050 -0.00031 -0.00445
Cu5 0.00046 -0.00007 0.00332
Cu6 -0.00066 0.00049 -0.00473
Cu7 0.00158 0.00009 0.00435
Cu8 0.00141 -0.00072 -0.15403

O24 moved by -0.00156 0.00000 0.01492
O1 0.00024 0.00047 0.00467
O2 -0.00050 0.00040 0.00414
O3 0.00044 -0.00132 0.00386
O4 0.00001 -0.00032 0.00414
O5 0.01137 -0.01690 0.01537
O6 -0.00392 -0.00019 -0.01871
O7 0.00045 0.00025 0.00503
O8 -0.00018 -0.00038 0.00435
O9 -0.00055 0.00111 0.00410
O10 0.00008 0.00034 0.00459
O11 0.01133 0.01710 0.01564
O12 -0.00482 0.00033 -0.01875
O13 -0.00032 -0.00030 0.00457
O14 -0.00070 0.00018 0.00404
O15 0.00108 -0.00099 0.00398
O16 0.00024 -0.00011 0.00471
O17 -0.00167 -0.00036 0.00302
O18 0.00290 -0.00067 -0.01918
O19 -0.00021 -0.00054 0.00492
O20 -0.00019 -0.00015 0.00424
O21 0.00008 0.00094 -0.00026
O22 -0.00034 0.00022 0.00488
O23 -0.02197 0.00036 0.01866
O24 0.01483 0.00135 -0.32288
Fe1 0.00017 0.00002 -0.00634
Fe2 0.00179 -0.00259 -0.00656
Fe3 0.00055 -0.00013 0.01808
Fe4 -0.00023 0.00023 -0.00669
Fe5 -0.01568 -0.02481 0.04593
Fe6 0.00032 -0.00098 -0.00542
Fe7 -0.01551 0.02442 0.04555
Fe8 0.02376 -0.00001 0.04256
Ni1 0.00006 0.00005 -0.00518
Ni2 -0.00140 0.00043 -0.00342
Ni3 -0.00020 0.00016 -0.00392
Ni4 0.00005 -0.00011 -0.00352
Ni5 0.00003 -0.00027 -0.00449
Ni6 0.00001 0.00012 -0.00368
Ni7 0.00041 0.00124 -0.00371
Ni8 0.00000 0.00020 -0.00468
Cu1 0.00060 -0.00107 -0.00399
Cu2 -0.00050 0.00107 0.00464
Cu3 0.00020 0.00120 -0.00390
Cu4 0.00039 -0.00057 0.00456
Cu5 0.00025 -0.00010 -0.00328
Cu6 -0.00071 0.00107 0.00474
Cu7 -0.00097 0.00008 -0.00435
Cu8 -0.00113 -0.00029 0.16798

Fe1 moved by 0.00002 -0.01500 0.00000
O1 0.00029 -0.01080 0.00110
O2 -0.04270 -0.08297 0.05281
O3 0.00039 -0.00105 -0.00038
O4 0.00024 -0.00396 -0.00060
O5 0.00049 0.00042 -0.00266
O6 0.00030 -0.00030 -0.00009
O7 -0.00619 -0.00328 0.00032
O8 0.03224 -0.06904 -0.04019
O9 -0.00013 0.00045 0.00015
O10 -0.00226 -0.00027 0.00124
O11 0.00041 -0.00022 0.00092
O12 -0.00078 0.00052 0.00003
O13 0.00439 -0.00315 -0.00119
O14 -0.00070 -0.00685 0.00202
O15 0.00085 -0.00074 0.00000
O16 0.00278 -0.00088 -0.00201
O17 0.00010 -0.00030 -0.00054
O18 0.00017 -0.00085 -0.00009
O19 -0.00097 0.00616 0.00033
O20 -0.00227 0.00267 0.00055
O21 -0.00004 0.00023 -0.00007
O22 -0.00020 0.00371 -0.00022
O23 0.00037 0.00036 -0.00062
O24 -0.00035 0.00108 -0.00006
Fe1 -0.00353 0.26572 -0.01411
Fe2 -0.00015 0.00009 0.00004
Fe3 -0.00013 0.00164 0.00006
Fe4 0.06062 -0.00942 0.01574
Fe5 0.00101 -0.00002 0.00108
Fe6 -0.00004 0.00035 0.00040
Fe7 -0.00090 0.00000 -0.00043
Fe8 -0.00008 -0.00163 0.00073
Ni1 -0.01003 -0.00253 -0.01506
Ni2 -0.00012 -0.00022 0.00048
Ni3 0.01018 -0.00285 0.01455
Ni4 -0.04200 -0.00638 -0.01495
Ni5 -0.00069 0.01506 -0.00004
Ni6 0.00041 -0.07341 -0.00227
Ni7 0.00018 0.00008 0.00075
Ni8 -0.00020 -0.01506 0.00015
Cu1 -0.00064 -0.00186 0.01379
Cu2 -0.00018 0.00081 0.00028
Cu3 -0.00023 -0.00107 -0.01269
Cu4 0.00044 -0.00045 0.00030
Cu5 0.00008 0.00022 -0.00007
Cu6 -0.00068 0.00075 0.00027
Cu7 0.00014 -0.00013 -0.00011
Cu8 0.00003 -0.00043 0.00037

Fe1 moved by -0.00002 0.01500 0.00000
O1 -0.00001 0.01142 -0.00126
O2 0.03853 0.07870 -0.04879
O3 0.00053 -0.00100 0.00083
O4 0.00014 0.00286 0.00006
O5 0.00056 0.00007 0.00212
O6 -0.00019 -0.00029 0.00072
O7 0.00767 0.00196 -0.00097
O8 -0.03660 0.07285 0.04407
O9 -0.00029 0.00060 0.00034
O10 0.00195 0.00080 -0.00170
O11 0.00025 -0.00049 -0.00156
O12 -0.00039 0.00050 0.00061
O13 -0.00397 0.00460 -0.00010
O14 -0.00180 0.00637 -0.00286
O15 0.00083 -0.00098 0.00064
O16 -0.00237 0.00061 0.00222
O17 -0.00001 -0.00037 0.00013
O18 0.00020 -0.00007 0.00062
O19 0.00104 -0.00674 0.00036
O20 0.00193 -0.00195 -0.00104
O21 -0.00015 0.00056 0.00064
O22 -0.00014 -0.00301 0.00034
O23 0.00031 0.00023 -0.00007
O24 -0.00031 0.00030 0.00066
Fe1 0.01072 -0.26585 0.00831
Fe2 0.00068 -0.00008 0.00009
Fe3 0.00006 -0.00175 -0.00075
Fe4 -0.06169 0.00917 -0.01605
Fe5 -0.00109 0.00002 -0.00095
Fe6 0.00006 -0.00126 -0.00061
Fe7 0.00089 -0.00004 0.00019
Fe8 0.00007 0.00172 -0.00012
Ni1 0.01016 0.00288 0.01358
Ni2 -0.00017 0.00069 -0.00011
Ni3 -0.01050 0.00280 -0.01340
Ni4 0.04205 0.00656 0.01502
Ni5 0.00051 -0.01566 -0.00010
Ni6 -0.00020 0.07414 0.00170
Ni7 -0.00031 0.00013 -0.00081
Ni8 0.00033 0.01537 -0.00010
Cu1 0.00057 0.00150 -0.01369
Cu2 -0.00021 0.00083 -0.00037
Cu3 -0.00060 0.00170 0.01288
Cu4 0.00045 -0.00044 -0.00026
Cu5 0.00062 -0.00039 0.00000
Cu6 -0.00069 0.00080 -0.00033
Cu7 0.00045 0.00030 0.00017
Cu8 0.00003 -0.00048 -0.00025

Fe1 moved by -0.01299 0.00751 -0.00001
O1 -0.00021 0.00420 -0.00080
O2 -0.00545 0.00465 -0.00161
O3 0.00056 -0.00104 0.00013
O4 -0.00272 0.00116 -0.00040
O5 0.00061 0.00019 -0.00030
O6 0.00014 -0.00012 0.00030
O7 -0.00096 -0.00413 -0.00113
O8 -0.04144 0.07070 0.04551
O9 -0.00020 0.00057 -0.00008
O10 0.00287 -0.00132 -0.00051
O11 0.00026 -0.00042 -0.00192
O12 -0.00028 0.00034 0.00025
O13 -0.00864 0.00614 -0.00141
O14 -0.07295 0.00181 -0.04197
O15 0.00077 -0.00089 0.00050
O16 0.00088 0.00230 0.00172
O17 0.00004 -0.00030 0.00122
O18 -0.00012 -0.00028 0.00021
O19 0.00685 -0.00436 0.00037
O20 0.00484 -0.00260 -0.00017
O21 -0.00018 0.00047 0.00023
O22 -0.00176 -0.00114 -0.00173
O23 0.00034 0.00030 -0.00042
O24 -0.00043 0.00051 0.00019
Fe1 0.23339 -0.14239 -0.00145
Fe2 0.00014 -0.00031 0.00069
Fe3 -0.00047 -0.00084 0.00034
Fe4 -0.09983 0.05697 -0.00048
Fe5 0.00036 0.00075 -0.00047
Fe6 0.00060 -0.00086 0.00000
Fe7 0.00132 -0.00078 -0.00004
Fe8 -0.00129 0.00082 0.00037
Ni1 0.01308 -0.00743 -0.00042
Ni2 -0.00003 0.00045 -0.00023
Ni3 0.00293 0.00996 -0.01320
Ni4 -0.02531 -0.03123 0.01251
Ni5 -0.00749 -0.00775 0.01380
Ni6 0.01363 0.03662 -0.01031
Ni7 -0.00041 0.00031 0.00002
Ni8 -0.01280 0.00757 0.00013
Cu1 0.00014 -0.00025 -0.00017
Cu2 -0.00018 0.00083 0.00001
Cu3 -0.00019 0.00166 0.01276
Cu4 0.00046 -0.00044 0.00010
Cu5 -0.00051 -0.00057 -0.01227
Cu6 -0.00071 0.00079 0.00000
Cu7 0.00027 0.00003 0.00004
Cu8 0.00002 -0.00046 0.00010

Fe1 moved by 0.01299 -0.00751 0.00001
O1 -0.00124 -0.00347 -0.00073
O2 0.00580 -0.00246 0.00063
O3 0.00036 -0.00101 0.00031
O4 0.00307 -0.00228 -0.00015
O5 0.00042 0.00027 -0.00023
O6 -0.00004 -0.00047 0.00033
O7 0.00251 0.00283 0.00038
O8 0.03809 -0.06611 -0.04157
O9 -0.00022 0.00048 0.00057
O10 -0.00316 0.00184 0.00002
O11 0.00040 -0.00028 0.00128
O12 -0.00089 0.00068 0.00039
O13 0.00827 -0.00627 0.00150
O14 0.07744 -0.00187 0.04545
O15 0.00092 -0.00084 0.00014
O16 -0.00044 -0.00254 -0.00152
O17 0.00005 -0.00037 -0.00164
O18 0.00049 -0.00065 0.00032
O19 -0.00696 0.00370 0.00031
O20 -0.00499 0.00344 -0.00031
O21 -0.00001 0.00032 0.00034
O22 0.00144 0.00185 0.00187
O23 0.00033 0.00029 -0.00026
O24 -0.00023 0.00087 0.00041
Fe1 -0.23711 0.13549 -0.00383
Fe2 0.00040 0.00032 -0.00056
Fe3 0.00040 0.00072 -0.00103
Fe4 0.09889 -0.05727 0.00024
Fe5 -0.00047 -0.00076 0.00060
Fe6 -0.00058 -0.00006 -0.00020
Fe7 -0.00133 0.00075 -0.00019
Fe8 0.00130 -0.00072 0.00024
Ni1 -0.01283 0.00773 -0.00089
Ni2 -0.00026 0.00002 0.00060
Ni3 -0.00310 -0.00992 0.01437
Ni4 0.02573 0.03162 -0.01246
Ni5 0.00735 0.00728 -0.01409
Ni6 -0.01347 -0.03575 0.00984
Ni7 0.00028 -0.00011 -0.00007
Ni8 0.01285 -0.00729 -0.00007
Cu1 -0.00014 0.00000 0.00004
Cu2 -0.00020 0.00081 -0.00010
Cu3 -0.00062 -0.00102 -0.01257
Cu4 0.00043 -0.00044 -0.00006
Cu5 0.00130 0.00040 0.01241
Cu6 -0.00066 0.00075 -0.00006
Cu7 0.00032 0.00013 0.00001
Cu8 0.00004 -0.00044 0.00001

Fe1 moved by 0.00156 0.00000 -0.01492
O1 -0.00035 -0.00092 -0.02695
O2 0.02809 0.05253 -0.05612
O3 0.00063 -0.00145 0.00672
O4 0.00036 0.00025 0.00709
O5 0.00048 0.00010 0.00654
O6 -0.00007 -0.00018 0.00677
O7 -0.00169 0.00080 -0.02497
O8 0.02256 -0.04605 -0.05146
O9 -0.00072 0.00136 0.00688
O10 -0.00122 -0.00119 0.00623
O11 0.00026 -0.00025 0.00643
O12 -0.00069 0.00039 0.00685
O13 0.00079 0.00116 -0.02389
O14 -0.03597 -0.00161 -0.04475
O15 0.00113 -0.00125 0.00673
O16 -0.00145 0.00151 0.00626
O17 0.00016 -0.00040 0.00621
O18 0.00022 -0.00045 0.00668
O19 -0.00067 -0.00028 -0.02049
O20 -0.00039 0.00094 -0.01862
O21 -0.00055 0.00122 0.00666
O22 0.00198 -0.00004 0.00670
O23 0.00036 0.00037 0.00516
O24 -0.00016 0.00067 0.00683
Fe1 -0.03252 -0.01071 0.19753
Fe2 0.00109 -0.00138 -0.00954
Fe3 0.00067 -0.00006 -0.00779
Fe4 0.01681 0.00896 0.05897
Fe5 -0.00049 0.00042 -0.00724
Fe6 0.00046 -0.00122 -0.00913
Fe7 -0.00045 -0.00043 -0.00742
Fe8 0.00021 0.00006 -0.00747
Ni1 -0.00908 -0.01383 -0.01432
Ni2 -0.00077 0.00051 -0.00520
Ni3 -0.00998 0.01365 -0.01396
Ni4 0.01418 -0.00635 0.03815
Ni5 0.01789 -0.00123 -0.01682
Ni6 -0.01250 0.00240 0.03715
Ni7 0.00003 0.00074 -0.00550
Ni8 0.00157 0.00056 -0.00948
Cu1 0.00189 0.00366 -0.01215
Cu2 -0.00022 0.00088 -0.00554
Cu3 0.00142 -0.00335 -0.01143
Cu4 0.00045 -0.00049 -0.00559
Cu5 -0.00340 -0.00003 -0.00884
Cu6 -0.00071 0.00080 -0.00552
Cu7 0.00022 -0.00013 -0.00080
Cu8 0.00007 -0.00047 -0.00551

Fe1 moved by -0.00156 0.00000 0.01492
O1 -0.00034 0.00162 0.02595
O2 -0.02974 -0.05407 0.05615
O3 0.00029 -0.00060 -0.00625
O4 0.00002 -0.00135 -0.00759
O5 0.00055 0.00037 -0.00706
O6 0.00017 -0.00041 -0.00611
O7 0.00302 -0.00178 0.02443
O8 -0.02461 0.04742 0.05196
O9 0.00030 -0.00031 -0.00636
O10 0.00091 0.00170 -0.00670
O11 0.00040 -0.00045 -0.00706
O12 -0.00048 0.00063 -0.00618
O13 -0.00047 0.00010 0.02269
O14 0.03550 0.00110 0.04418
O15 0.00056 -0.00048 -0.00606
O16 0.00187 -0.00176 -0.00606
O17 -0.00006 -0.00028 -0.00661
O18 0.00015 -0.00047 -0.00613
O19 0.00063 -0.00031 0.02088
O20 0.00014 -0.00023 0.01810
O21 0.00037 -0.00042 -0.00606
O22 -0.00229 0.00074 -0.00656
O23 0.00032 0.00022 -0.00579
O24 -0.00050 0.00071 -0.00620
Fe1 0.03356 0.01012 -0.19562
Fe2 -0.00054 0.00137 0.00963
Fe3 -0.00075 -0.00006 0.00707
Fe4 -0.01775 -0.00927 -0.05901
Fe5 0.00041 -0.00044 0.00734
Fe6 -0.00043 0.00031 0.00890
Fe7 0.00045 0.00041 0.00715
Fe8 -0.00021 0.00002 0.00806
Ni1 0.00910 0.01380 0.01275
Ni2 0.00046 -0.00003 0.00553
Ni3 0.00953 -0.01334 0.01505
Ni4 -0.01390 0.00657 -0.03770
Ni5 -0.01761 0.00062 0.01633
Ni6 0.01261 -0.00165 -0.03733
Ni7 -0.00016 -0.00052 0.00541
Ni8 -0.00148 -0.00026 0.00957
Cu1 -0.00193 -0.00399 0.01215
Cu2 -0.00017 0.00077 0.00543
Cu3 -0.00223 0.00397 0.01152
Cu4 0.00044 -0.00039 0.00560
Cu5 0.00416 -0.00014 0.00883
Cu6 -0.00067 0.00074 0.00544
Cu7 0.00036 0.00030 0.00075
Cu8 0.00000 -0.00044 0.00560

Fe2 moved by 0.00002 -0.01500 0.00000
O1 -0.00213 -0.00016 0.00238
O2 -0.00005 0.00074 0.00034
O3 0.00259 -0.00827 0.00171
O4 -0.00352 -0.00434 0.00024
O5 0.00054 -0.00015 0.00029
O6 0.00001 -0.00025 0.00076
O7 0.00042 -0.00313 0.00090
O8 -0.00025 -0.00069 0.00052
O9 0.00223 0.00208 -0.00124
O10 0.00278 -0.01234 0.00274
O11 0.00035 0.00004 0.00024
O12 -0.00063 0.00057 0.00086
O13 0.00011 0.00354 0.00081
O14 -0.00091 -0.00020 0.00009
O15 -0.02478 -0.06387 0.03907
O16 0.00075 0.00610 -0.00041
O17 0.00024 -0.00034 0.00028
O18 0.00006 -0.00036 -0.00072
O19 0.00238 -0.00044 -0.00092
O20 -0.00011 0.00036 0.00061
O21 0.04466 -0.08284 -0.05138
O22 0.00478 -0.00693 0.00229
O23 0.00009 0.00030 0.00029
O24 -0.00037 0.00085 0.00289
Fe1 -0.00047 -0.00025 -0.00127
Fe2 0.00024 0.26784 0.01130
Fe3 0.00079 -0.00007 -0.00029
Fe4 -0.00048 -0.00081 -0.00100
Fe5 0.00006 0.00163 -0.00061
Fe6 -0.06869 -0.01028 -0.01907
Fe7 0.00012 -0.00165 -0.00077
Fe8 -0.00106 0.00007 -0.00094
Ni1 0.00066 0.01588 -0.00124
Ni2 0.03971 -0.00656 0.01302
Ni3 -0.00011 -0.01505 0.00015
Ni4 0.00007 0.00067 -0.00041
Ni5 -0.01085 -0.00366 -0.01448
Ni6 0.00037 0.00030 -0.00020
Ni7 -0.00125 -0.07392 0.00272
Ni8 0.01010 -0.00220 0.01402
Cu1 0.00000 -0.00015 -0.00048
Cu2 0.00003 0.00106 0.00011
Cu3 -0.00039 0.00030 -0.00042
Cu4 0.00063 -0.00069 0.00013
Cu5 0.00036 -0.00008 -0.00042
Cu6 -0.00056 -0.00049 0.01194
Cu7 0.00028 0.00009 -0.00052
Cu8 0.00111 -0.00202 -0.01390

Fe2 moved by -0.00002 0.01500 0.00000
O1 0.00234 0.00077 -0.00266
O2 -0.00002 0.00070 -0.00086
O3 -0.00097 0.00615 -0.00085
O4 0.00304 0.00474 0.00035
O5 0.00049 0.00061 -0.00085
O6 0.00009 -0.00034 -0.00016
O7 0.00027 0.00325 -0.00053
O8 -0.00032 -0.00059 -0.00060
O9 -0.00253 -0.00108 0.00175
O10 -0.00318 0.01283 -0.00336
O11 0.00030 -0.00073 -0.00090
O12 -0.00054 0.00046 -0.00022
O13 -0.00041 -0.00358 -0.00086
O14 -0.00086 -0.00030 -0.00054
O15 0.02982 0.06698 -0.04224
O16 -0.00047 -0.00632 0.00053
O17 -0.00014 -0.00033 -0.00072
O18 0.00031 -0.00058 0.00122
O19 -0.00246 -0.00011 0.00154
O20 -0.00010 0.00042 -0.00109
O21 -0.04068 0.07796 0.04743
O22 -0.00591 0.00607 -0.00089
O23 0.00058 0.00029 -0.00097
O24 -0.00029 0.00055 -0.00232
Fe1 0.00016 -0.00042 0.00156
Fe2 -0.00673 -0.26688 -0.00545
Fe3 -0.00087 -0.00005 -0.00039
Fe4 -0.00054 0.00037 0.00068
Fe5 -0.00015 -0.00165 0.00074
Fe6 0.06893 0.00956 0.01892
Fe7 -0.00011 0.00162 0.00054
Fe8 0.00107 0.00003 0.00156
Ni1 -0.00035 -0.01571 -0.00031
Ni2 -0.03992 0.00695 -0.01265
Ni3 -0.00024 0.01516 0.00099
Ni4 0.00015 -0.00037 0.00052
Ni5 0.01087 0.00292 0.01429
Ni6 -0.00016 0.00044 -0.00025
Ni7 0.00113 0.07409 -0.00268
Ni8 -0.01002 0.00265 -0.01397
Cu1 -0.00001 -0.00011 0.00050
Cu2 -0.00041 0.00057 -0.00006
Cu3 -0.00039 0.00026 0.00054
Cu4 0.00025 -0.00020 -0.00015
Cu5 0.00034 -0.00008 0.00049
Cu6 -0.00077 0.00210 -0.01206
Cu7 0.00030 0.00008 0.00052
Cu8 -0.00097 0.00103 0.01394

Fe2 moved by -0.01299 0.00751 -0.00001
O1 0.00328 -0.00131 -0.00091
O2 -0.00003 0.00076 -0.00058
O3 -0.07264 0.00778 -0.04240
O4 -0.00567 -0.00046 0.00041
O5 0.00020 0.00044 -0.00084
O6 0.00009 -0.00047 0.00130
O7 -0.00255 0.00169 -0.00040
O8 -0.00044 -0.00063 -0.00057
O9 0.00230 0.00172 0.00165
O10 -0.00229 0.00818 -0.00172
O11 0.00021 -0.00056 -0.00095
O12 -0.00056 0.00045 -0.00022
O13 -0.00184 -0.00164 -0.00250
O14 -0.00079 -0.00036 -0.00081
O15 -0.00474 0.00402 -0.00080
O16 0.00620 -0.00261 0.00050
O17 0.00015 -0.00017 -0.00073
O18 0.00021 -0.00052 -0.00022
O19 0.00086 0.00189 0.00168
O20 -0.00001 0.00050 -0.00108
O21 -0.04689 0.07436 0.04742
O22 -0.00933 0.00930 -0.00292
O23 0.00068 0.00013 -0.00092
O24 -0.00020 0.00061 -0.00232
Fe1 -0.00034 -0.00074 0.00152
Fe2 0.23484 -0.12725 -0.00513
Fe3 0.00039 0.00067 -0.00040
Fe4 -0.00040 0.00011 0.00011
Fe5 -0.00058 -0.00093 0.00131
Fe6 -0.04364 -0.05556 0.01919
Fe7 -0.00139 0.00090 0.00054
Fe8 0.00150 -0.00070 0.00097
Ni1 -0.00809 -0.00782 0.01361
Ni2 -0.06473 0.03622 -0.00242
Ni3 -0.01324 0.00772 0.00089
Ni4 0.00061 -0.00013 0.00049
Ni5 0.01391 -0.00780 0.00020
Ni6 -0.00030 0.00065 0.00022
Ni7 0.01411 0.03804 -0.01283
Ni8 0.00301 0.01017 -0.01403
Cu1 -0.00003 -0.00012 0.00046
Cu2 -0.00131 0.00160 -0.01211
Cu3 -0.00040 0.00027 0.00053
Cu4 0.00034 -0.00015 -0.00014
Cu5 0.00037 -0.00007 0.00052
Cu6 -0.00038 0.00084 -0.00002
Cu7 0.00032 0.00007 0.00052
Cu8 -0.00082 0.00111 0.01395

Fe2 moved by 0.01299 -0.00751 0.00001
O1 -0.00310 0.00193 0.00065
O2 -0.00004 0.00067 0.00005
O3 0.06770 -0.01032 0.03903
O4 0.00513 0.00085 0.00020
O5 0.00083 0.00002 0.00028
O6 0.00003 -0.00012 -0.00070
O7 0.00327 -0.00156 0.00077
O8 -0.00013 -0.00064 0.00049
O9 -0.00275 -0.00079 -0.00114
O10 0.00380 -0.00775 0.00255
O11 0.00044 -0.00013 0.00028
O12 -0.00061 0.00058 0.00086
O13 0.00153 0.00157 0.00243
O14 -0.00097 -0.00013 0.00037
O15 0.00615 -0.00638 0.00186
O16 -0.00573 0.00250 -0.00038
O17 -0.00004 -0.00051 0.00029
O18 0.00016 -0.00041 0.00072
O19 -0.00097 -0.00246 -0.00106
O20 -0.00019 0.00028 0.00061
O21 0.04953 -0.08001 -0.05136
O22 0.00908 -0.00852 0.00292
O23 0.00000 0.00046 0.00024
O24 -0.00047 0.00080 0.00290
Fe1 0.00003 0.00007 -0.00123
Fe2 -0.23167 0.13381 0.01094
Fe3 -0.00045 -0.00079 -0.00029
Fe4 -0.00061 -0.00055 -0.00043
Fe5 0.00048 0.00092 -0.00118
Fe6 0.04340 0.05456 -0.01934
Fe7 0.00137 -0.00094 -0.00077
Fe8 -0.00149 0.00079 -0.00036
Ni1 0.00837 0.00787 -0.01499
Ni2 0.06445 -0.03576 0.00289
Ni3 0.01296 -0.00757 0.00025
Ni4 -0.00039 0.00043 -0.00038
Ni5 -0.01401 0.00709 -0.00056
Ni6 0.00051 0.00008 -0.00067
Ni7 -0.01420 -0.03795 0.01277
Ni8 -0.00308 -0.00982 0.01408
Cu1 0.00002 -0.00015 -0.00044
Cu2 0.00085 0.00004 0.01196
Cu3 -0.00038 0.00029 -0.00042
Cu4 0.00056 -0.00073 0.00012
Cu5 0.00034 -0.00010 -0.00045
Cu6 -0.00099 0.00069 0.00009
Cu7 0.00027 0.00010 -0.00052
Cu8 0.00093 -0.00212 -0.01391

Fe2 moved by 0.00156 0.00000 -0.01492
O1 -0.00123 -0.00052 0.00628
O2 -0.00050 0.00006 0.00617
O3 -0.03476 0.00465 -0.04456
O4 0.00078 0.00041 -0.02235
O5 0.00056 0.00021 0.00607
O6 0.00015 -0.00031 0.00657
O7 0.00108 0.00016 0.00780
O8 0.00007 -0.00008 0.00614
O9 -0.00086 0.00087 -0.01786
O10 -0.00144 0.00289 -0.02949
O11 0.00049 -0.00032 0.00600
O12 -0.00056 0.00046 0.00565
O13 0.00160 0.00009 0.00635
O14 -0.00069 0.00042 0.00624
O15 0.01984 0.04411 -0.05200
O16 -0.00065 -0.00021 -0.02041
O17 -0.00004 -0.00025 0.00611
O18 0.00015 -0.00057 0.00680
O19 -0.00122 0.00043 0.00653
O20 -0.00058 -0.00040 0.00634
O21 0.03181 -0.05377 -0.05495
O22 -0.00113 0.00173 -0.02821
O23 0.00021 0.00019 0.00605
O24 -0.00042 0.00080 0.00705
Fe1 0.00059 -0.00031 -0.00943
Fe2 -0.03314 0.00824 0.19911
Fe3 -0.00043 0.00037 -0.00746
Fe4 -0.00076 0.00037 -0.00978
Fe5 0.00066 0.00010 -0.00722
Fe6 0.02015 -0.01255 0.06268
Fe7 0.00021 -0.00010 -0.00775
Fe8 -0.00051 -0.00038 -0.00688
Ni1 0.01767 0.00047 -0.01778
Ni2 0.01235 0.00417 0.03581
Ni3 0.00166 -0.00022 -0.00850
Ni4 -0.00006 -0.00019 -0.00477
Ni5 -0.00978 -0.01344 -0.01458
Ni6 0.00023 0.00037 -0.00548
Ni7 -0.01206 -0.00230 0.03754
Ni8 -0.00935 0.01349 -0.01361
Cu1 0.00000 -0.00009 -0.00547
Cu2 -0.00391 0.00105 -0.00858
Cu3 -0.00039 0.00024 -0.00531
Cu4 0.00032 -0.00023 -0.00081
Cu5 0.00032 -0.00010 -0.00537
Cu6 0.00092 0.00432 -0.01073
Cu7 0.00031 0.00010 -0.00551
Cu8 0.00225 -0.00426 -0.01244

Fe2 moved by -0.00156 0.00000 0.01492
O1 0.00144 0.00115 -0.00656
O2 0.00043 0.00137 -0.00672
O3 0.03439 -0.00669 0.04509
O4 -0.00112 -0.00028 0.02278
O5 0.00047 0.00026 -0.00666
O6 -0.00005 -0.00029 -0.00598
O7 -0.00039 -0.00005 -0.00746
O8 -0.00064 -0.00120 -0.00624
O9 0.00048 0.00012 0.01839
O10 0.00212 -0.00246 0.02975
O11 0.00016 -0.00036 -0.00668
O12 -0.00062 0.00057 -0.00506
O13 -0.00193 -0.00013 -0.00642
O14 -0.00108 -0.00092 -0.00671
O15 -0.01680 -0.04330 0.05203
O16 0.00104 0.00001 0.02081
O17 0.00014 -0.00043 -0.00657
O18 0.00022 -0.00036 -0.00630
O19 0.00114 -0.00099 -0.00590
O20 0.00037 0.00118 -0.00685
O21 -0.03037 0.05156 0.05490
O22 0.00013 -0.00237 0.02950
O23 0.00046 0.00039 -0.00676
O24 -0.00024 0.00059 -0.00648
Fe1 -0.00091 -0.00035 0.00976
Fe2 0.03242 -0.00765 -0.20061
Fe3 0.00034 -0.00048 0.00680
Fe4 -0.00024 -0.00081 0.00949
Fe5 -0.00074 -0.00012 0.00738
Fe6 -0.02020 0.01176 -0.06315
Fe7 -0.00021 0.00008 0.00753
Fe8 0.00051 0.00046 0.00752
Ni1 -0.01781 -0.00027 0.01657
Ni2 -0.01269 -0.00376 -0.03570
Ni3 -0.00197 0.00032 0.00959
Ni4 0.00028 0.00049 0.00489
Ni5 0.00989 0.01305 0.01445
Ni6 -0.00003 0.00035 0.00506
Ni7 0.01202 0.00251 -0.03787
Ni8 0.00958 -0.01342 0.01372
Cu1 -0.00001 -0.00018 0.00551
Cu2 0.00347 0.00059 0.00857
Cu3 -0.00039 0.00032 0.00545
Cu4 0.00058 -0.00066 0.00090
Cu5 0.00039 -0.00007 0.00546
Cu6 -0.00226 -0.00270 0.01070
Cu7 0.00028 0.00007 0.00553
Cu8 -0.00216 0.00329 0.01257

Fe3 moved by 0.00002 -0.01500 0.00000
O1 0.00010 0.00009 -0.00016
O2 -0.00001 0.00030 0.00106
O3 0.00031 -0.00089 -0.00109
O4 0.00018 -0.00076 -0.00034
O5 0.01363 -0.03462 -0.02610
O6 -0.01315 -0.03574 0.02682
O7 0.00019 0.00004 0.00024
O8 -0.00048 -0.00103 -0.00139
O9 -0.00015 0.00071 0.00157
O10 -0.00031 0.00025 -0.00019
O11 -0.01151 -0.03365 0.02396
O12 0.00970 -0.02991 -0.02224
O13 -0.00009 -0.00006 -0.00012
O14 -0.00099 -0.00030 -0.00026
O15 0.00073 -0.00070 0.00028
O16 0.00029 -0.00007 0.00003
O17 0.00015 0.00530 -0.00010
O18 0.00008 -0.01307 0.00021
O19 -0.00004 -0.00011 0.00028
O20 -0.00017 0.00052 -0.00028
O21 -0.00017 0.00037 0.00028
O22 -0.00013 0.00058 0.00007
O23 0.00084 -0.01222 0.00005
O24 -0.00036 0.00617 0.00036
Fe1 -0.00007 0.00136 0.00015
Fe2 0.00110 0.00000 0.00059
Fe3 0.00209 0.28825 -0.00339
Fe4 0.00035 -0.00026 0.00035
Fe5 0.06733 -0.00795 0.02305
Fe6 0.00012 -0.00210 -0.00017
Fe7 -0.06785 -0.00758 -0.02333
Fe8 0.00015 -0.12483 0.00036
Ni1 0.00010 0.00009 -0.00072
Ni2 -0.00012 0.00099 0.00021
Ni3 -0.00014 0.00005 0.00060
Ni4 -0.00034 0.00014 -0.00020
Ni5 -0.00002 -0.00030 -0.00013
Ni6 0.00015 -0.00035 -0.00021
Ni7 -0.00054 0.00010 -0.00029
Ni8 0.00003 0.00015 0.00000
Cu1 -0.00024 -0.00032 -0.01043
Cu2 -0.00024 0.00125 0.01036
Cu3 -0.00038 0.00000 0.01056
Cu4 0.00013 0.00005 -0.01026
Cu5 0.00028 -0.00005 -0.00002
Cu6 -0.00078 0.00072 -0.00007
Cu7 0.00021 -0.00011 0.00006
Cu8 -0.00003 -0.00030 0.00004

Fe3 moved by -0.00002 0.01500 0.00000
O1 0.00011 0.00057 -0.00012
O2 -0.00007 0.00115 -0.00160
O3 0.00061 -0.00115 0.00156
O4 0.00018 -0.00035 -0.00024
O5 -0.01053 0.03187 0.02292
O6 0.01120 0.03198 -0.02353
O7 0.00052 0.00006 0.00016
O8 -0.00010 -0.00026 0.00130
O9 -0.00026 0.00034 -0.00106
O10 0.00000 0.00023 -0.00027
O11 0.01429 0.03625 -0.02731
O12 -0.01285 0.03403 0.02546
O13 -0.00027 0.00002 0.00004
O14 -0.00078 -0.00018 -0.00018
O15 0.00097 -0.00103 0.00038
O16 0.00011 -0.00015 0.00017
O17 0.00008 -0.00597 -0.00032
O18 -0.00028 0.01215 -0.00010
O19 -0.00003 -0.00050 0.00033
O20 -0.00003 0.00026 -0.00021
O21 -0.00001 0.00042 0.00028
O22 -0.00016 0.00011 0.00008
O23 0.00040 0.01281 -0.00030
O24 -0.00043 -0.00479 0.00021
Fe1 -0.00023 -0.00203 0.00013
Fe2 -0.00057 0.00002 -0.00045
Fe3 -0.00233 -0.28834 0.00275
Fe4 -0.00138 -0.00019 -0.00068
Fe5 -0.06741 0.00793 -0.02291
Fe6 -0.00010 0.00119 -0.00004
Fe7 0.06785 0.00755 0.02309
Fe8 -0.00015 0.12491 0.00029
Ni1 0.00009 0.00011 -0.00072
Ni2 -0.00017 -0.00051 0.00016
Ni3 -0.00015 0.00003 0.00060
Ni4 0.00056 0.00017 0.00031
Ni5 -0.00004 -0.00030 -0.00013
Ni6 0.00006 0.00109 -0.00024
Ni7 0.00041 0.00009 0.00024
Ni8 0.00003 0.00016 0.00000
Cu1 0.00026 0.00000 0.01041
Cu2 -0.00018 0.00034 -0.01041
Cu3 -0.00036 0.00062 -0.01048
Cu4 0.00073 -0.00088 0.01033
Cu5 0.00042 -0.00011 0.00005
Cu6 -0.00061 0.00082 -0.00008
Cu7 0.00040 0.00028 0.00004
Cu8 0.00010 -0.00061 0.00011

Fe3 moved by -0.01299 0.00751 -0.00001
O1 -0.00014 0.00044 -0.00013
O2 0.00006 0.00115 -0.00163
O3 0.00054 -0.00122 0.00027
O4 -0.00001 -0.00045 -0.00023
O5 -0.02158 0.02554 0.02299
O6 -0.01066 0.00630 0.00002
O7 0.00059 -0.00007 0.00018
O8 -0.00031 -0.00061 -0.00003
O9 -0.00002 0.00048 -0.00107
O10 0.00007 0.00014 -0.00025
O11 -0.01040 0.00568 -0.00021
O12 -0.02379 0.02781 0.02551
O13 -0.00008 0.00011 -0.00001
O14 -0.00077 -0.00029 -0.00022
O15 0.00087 -0.00106 0.00165
O16 0.00030 -0.00005 0.00015
O17 0.00478 -0.00317 -0.00024
O18 -0.03286 0.00619 -0.02317
O19 -0.00012 -0.00044 0.00029
O20 -0.00038 0.00006 0.00112
O21 -0.00016 0.00034 0.00028
O22 -0.00022 0.00021 0.00004
O23 -0.03698 0.00673 -0.02679
O24 0.00453 -0.00196 0.00023
Fe1 -0.00068 -0.00127 0.00070
Fe2 0.00068 0.00073 -0.00044
Fe3 0.24843 -0.14208 0.00138
Fe4 0.00001 0.00072 -0.00072
Fe5 -0.10763 0.06221 0.00003
Fe6 -0.00136 0.00046 -0.00003
Fe7 -0.04077 -0.05506 0.02307
Fe8 0.02699 0.06270 -0.02275
Ni1 0.00007 0.00012 -0.00069
Ni2 -0.00038 -0.00017 0.00046
Ni3 -0.00016 0.00004 0.00063
Ni4 0.00080 -0.00025 0.00002
Ni5 -0.00001 -0.00030 -0.00016
Ni6 -0.00058 0.00076 -0.00021
Ni7 0.00060 -0.00026 -0.00005
Ni8 0.00005 0.00015 -0.00003
Cu1 0.00015 -0.00017 0.01038
Cu2 -0.00028 0.00077 -0.00008
Cu3 -0.00056 0.00039 0.00007
Cu4 0.00067 -0.00091 0.01034
Cu5 0.00050 -0.00016 0.00002
Cu6 -0.00027 0.00053 -0.01041
Cu7 0.00031 -0.00002 -0.01041
Cu8 0.00012 -0.00059 0.00011

Fe3 moved by 0.01299 -0.00751 0.00001
O1 0.00035 0.00022 -0.00016
O2 -0.00015 0.00030 0.00109
O3 0.00038 -0.00084 0.00019
O4 0.00037 -0.00065 -0.00034
O5 0.02436 -0.02847 -0.02617
O6 0.01106 -0.00639 0.00018
O7 0.00012 0.00018 0.00023
O8 -0.00026 -0.00067 -0.00006
O9 -0.00039 0.00057 0.00158
O10 -0.00038 0.00034 -0.00021
O11 0.01076 -0.00688 -0.00003
O12 0.02093 -0.02351 -0.02229
O13 -0.00027 -0.00015 -0.00007
O14 -0.00100 -0.00019 -0.00022
O15 0.00081 -0.00067 -0.00099
O16 0.00011 -0.00016 0.00005
O17 -0.00474 0.00238 -0.00018
O18 0.03700 -0.00693 0.02634
O19 0.00006 -0.00016 0.00032
O20 0.00019 0.00072 -0.00162
O21 -0.00003 0.00045 0.00028
O22 -0.00006 0.00048 0.00010
O23 0.03382 -0.00633 0.02345
O24 -0.00512 0.00346 0.00035
Fe1 0.00037 0.00060 -0.00042
Fe2 -0.00016 -0.00071 0.00058
Fe3 -0.24848 0.14212 -0.00204
Fe4 -0.00102 -0.00116 0.00038
Fe5 0.10753 -0.06222 0.00012
Fe6 0.00139 -0.00137 -0.00019
Fe7 0.04076 0.05503 -0.02331
Fe8 -0.02699 -0.06262 0.02337
Ni1 0.00012 0.00008 -0.00075
Ni2 0.00010 0.00065 -0.00009
Ni3 -0.00012 0.00004 0.00057
Ni4 -0.00057 0.00055 0.00008
Ni5 -0.00004 -0.00030 -0.00009
Ni6 0.00078 -0.00003 -0.00023
Ni7 -0.00073 0.00045 0.00000
Ni8 0.00001 0.00015 0.00003
Cu1 -0.00012 -0.00016 -0.01040
Cu2 -0.00010 0.00088 -0.00010
Cu3 -0.00022 0.00016 0.00014
Cu4 0.00019 0.00008 -0.01027
Cu5 0.00021 0.00000 0.00001
Cu6 -0.00104 0.00102 0.01038
Cu7 0.00022 0.00019 0.01037
Cu8 -0.00005 -0.00032 0.00005

Fe3 moved by 0.00156 0.00000 -0.01492
O1 0.00030 0.00049 0.00533
O2 -0.00054 0.00012 0.00496
O3 0.00072 -0.00140 0.00535
O4 0.00003 -0.00034 0.00490
O5 0.01486 -0.02233 -0.04676
O6 0.01392 0.02146 -0.04593
O7 0.00040 0.00025 0.00564
O8 -0.00007 -0.00015 0.00515
O9 -0.00063 0.00121 0.00547
O10 -0.00015 -0.00010 0.00517
O11 0.01533 0.02362 -0.04724
O12 0.01254 -0.01966 -0.04532
O13 -0.00041 -0.00032 0.00515
O14 -0.00079 0.00013 0.00382
O15 0.00104 -0.00126 0.00521
O16 0.00001 0.00026 0.00532
O17 -0.00045 -0.00027 -0.01909
O18 -0.01916 -0.00038 -0.04153
O19 -0.00016 -0.00058 0.00546
O20 -0.00039 -0.00025 0.00477
O21 -0.00035 0.00086 0.00441
O22 0.00011 0.00019 0.00550
O23 -0.02014 0.00035 -0.04236
O24 -0.00097 0.00075 -0.01819
Fe1 0.00093 0.00008 -0.00725
Fe2 0.00014 -0.00003 -0.00703
Fe3 -0.02992 -0.00334 0.17881
Fe4 -0.00063 0.00067 -0.00745
Fe5 0.02195 0.01588 0.05470
Fe6 0.00055 -0.00108 -0.00768
Fe7 0.02224 -0.01599 0.05475
Fe8 -0.02974 0.00008 0.05917
Ni1 0.00010 0.00009 -0.00578
Ni2 0.00010 0.00043 -0.00389
Ni3 -0.00016 0.00015 -0.00451
Ni4 -0.00016 -0.00031 -0.00392
Ni5 -0.00004 -0.00026 -0.00504
Ni6 0.00011 0.00008 -0.00437
Ni7 -0.00039 0.00005 -0.00409
Ni8 -0.00003 0.00021 -0.00519
Cu1 0.00143 -0.00263 -0.00986
Cu2 0.00136 0.00338 -0.01009
Cu3 0.00112 0.00292 -0.00992
Cu4 0.00186 -0.00289 -0.00993
Cu5 0.00027 -0.00024 -0.00011
Cu6 -0.00373 0.00076 -0.00819
Cu7 -0.00260 0.00012 -0.00804
Cu8 0.00011 -0.00057 -0.00028

Fe3 moved by -0.00156 0.00000 0.01492
O1 -0.00009 0.00017 -0.00562
O2 0.00045 0.00132 -0.00549
O3 0.00020 -0.00065 -0.00491
O4 0.00033 -0.00076 -0.00548
O5 -0.01274 0.02081 0.04528
O6 -0.01496 -0.02411 0.04754
O7 0.00031 -0.00014 -0.00524
O8 -0.00051 -0.00113 -0.00523
O9 0.00021 -0.00016 -0.00498
O10 -0.00016 0.00057 -0.00562
O11 -0.01357 -0.02230 0.04567
O12 -0.01483 0.02270 0.04695
O13 0.00006 0.00028 -0.00523
O14 -0.00097 -0.00061 -0.00427
O15 0.00065 -0.00046 -0.00457
O16 0.00040 -0.00048 -0.00511
O17 0.00056 -0.00041 0.01859
O18 0.02072 -0.00055 0.04237
O19 0.00010 -0.00003 -0.00485
O20 0.00019 0.00102 -0.00525
O21 0.00016 -0.00006 -0.00382
O22 -0.00040 0.00051 -0.00535
O23 0.01965 0.00024 0.04140
O24 0.00030 0.00064 0.01885
Fe1 -0.00123 -0.00075 0.00753
Fe2 0.00040 0.00004 0.00717
Fe3 0.02988 0.00323 -0.17967
Fe4 -0.00040 -0.00110 0.00712
Fe5 -0.02204 -0.01590 -0.05459
Fe6 -0.00053 0.00017 0.00748
Fe7 -0.02225 0.01597 -0.05500
Fe8 0.02976 0.00001 -0.05858
Ni1 0.00009 0.00010 0.00433
Ni2 -0.00040 0.00004 0.00426
Ni3 -0.00012 -0.00006 0.00572
Ni4 0.00038 0.00061 0.00403
Ni5 -0.00002 -0.00034 0.00478
Ni6 0.00010 0.00066 0.00392
Ni7 0.00026 0.00015 0.00403
Ni8 0.00009 0.00009 0.00519
Cu1 -0.00140 0.00230 0.00985
Cu2 -0.00178 -0.00180 0.01003
Cu3 -0.00186 -0.00229 0.01001
Cu4 -0.00101 0.00207 0.01000
Cu5 0.00044 0.00007 0.00023
Cu6 0.00241 0.00078 0.00811
Cu7 0.00314 0.00005 0.00806
Cu8 -0.00005 -0.00033 0.00035

Fe4 moved by 0.00002 -0.01500 0.00000
O1 -0.00554 -0.00450 -0.00083
O2 -0.00216 0.00306 0.00071
O3 0.00040 -0.00111 -0.00016
O4 -0.00209 -0.00082 0.00113
O5 0.00056 0.00029 -0.00058
O6 0.00003 0.00009 -0.00007
O7 0.00105 -0.01142 0.00138
O8 0.00027 -0.00706 0.00245
O9 -0.00022 0.00058 -0.00012
O10 -0.00026 -0.00295 -0.00084
O11 0.00039 -0.00031 -0.00068
O12 -0.00060 0.00017 -0.00006
O13 -0.00078 0.00610 0.00009
O14 0.03067 -0.06707 -0.03918
O15 0.00091 -0.00081 0.00021
O16 0.00003 0.00353 -0.00039
O17 0.00015 -0.00025 0.00091
O18 -0.00001 -0.00045 -0.00005
O19 0.00353 -0.00604 0.00116
O20 -0.04176 -0.08203 0.05174
O21 -0.00010 0.00036 -0.00038
O22 0.00228 -0.00005 -0.00223
O23 0.00031 0.00044 -0.00271
O24 -0.00010 0.00070 -0.00013
Fe1 0.06054 -0.00955 0.01564
Fe2 0.00030 -0.00058 0.00067
Fe3 0.00103 -0.00008 0.00065
Fe4 -0.00417 0.26665 -0.01549
Fe5 -0.00014 0.00164 0.00050
Fe6 0.00031 -0.00048 0.00105
Fe7 -0.00009 -0.00170 0.00033
Fe8 -0.00087 0.00005 0.00009
Ni1 -0.00013 -0.01502 -0.00043
Ni2 -0.00044 0.00024 0.00006
Ni3 -0.00081 0.01577 0.00081
Ni4 0.00064 -0.07376 -0.00212
Ni5 0.01042 -0.00339 0.01396
Ni6 -0.04217 -0.00626 -0.01536
Ni7 -0.00006 0.00065 0.00031
Ni8 -0.01018 -0.00261 -0.01428
Cu1 -0.00018 -0.00035 -0.00015
Cu2 -0.00020 0.00084 0.00027
Cu3 -0.00067 0.00057 -0.00003
Cu4 0.00044 -0.00046 0.00034
Cu5 0.00040 -0.00126 -0.01262
Cu6 -0.00070 0.00078 0.00026
Cu7 -0.00037 -0.00150 0.01378
Cu8 0.00004 -0.00045 0.00041

Fe4 moved by -0.00002 0.01500 0.00000
O1 0.00653 0.00374 -0.00055
O2 0.00194 -0.00169 -0.00124
O3 0.00052 -0.00095 0.00060
O4 0.00246 -0.00022 -0.00171
O5 0.00047 0.00017 0.00002
O6 0.00007 -0.00068 0.00069
O7 -0.00024 0.01148 -0.00082
O8 -0.00156 0.00581 -0.00291
O9 -0.00021 0.00047 0.00061
O10 -0.00003 0.00343 0.00041
O11 0.00026 -0.00038 0.00004
O12 -0.00058 0.00086 0.00070
O13 0.00056 -0.00612 -0.00009
O14 -0.03614 0.07157 0.04261
O15 0.00079 -0.00093 0.00043
O16 0.00032 -0.00375 0.00057
O17 -0.00004 -0.00044 -0.00132
O18 0.00039 -0.00048 0.00058
O19 -0.00275 0.00701 -0.00186
O20 0.03755 0.07716 -0.04773
O21 -0.00009 0.00044 0.00095
O22 -0.00256 0.00069 0.00237
O23 0.00037 0.00017 0.00205
O24 -0.00056 0.00069 0.00073
Fe1 -0.06089 0.00905 -0.01535
Fe2 0.00023 0.00060 -0.00053
Fe3 -0.00110 -0.00001 -0.00135
Fe4 0.01035 -0.26657 0.00934
Fe5 0.00006 -0.00166 -0.00036
Fe6 -0.00028 -0.00043 -0.00126
Fe7 0.00007 0.00167 -0.00058
Fe8 0.00088 0.00002 0.00052
Ni1 0.00039 0.01521 -0.00095
Ni2 0.00015 0.00023 0.00031
Ni3 0.00042 -0.01569 0.00049
Ni4 -0.00041 0.07405 0.00211
Ni5 -0.01051 0.00266 -0.01427
Ni6 0.04221 0.00688 0.01486
Ni7 -0.00007 -0.00045 -0.00036
Ni8 0.01018 0.00307 0.01423
Cu1 0.00018 0.00008 0.00022
Cu2 -0.00019 0.00080 -0.00036
Cu3 -0.00012 -0.00001 0.00001
Cu4 0.00045 -0.00042 -0.00030
Cu5 0.00025 0.00116 0.01276
Cu6 -0.00068 0.00077 -0.00032
Cu7 0.00090 0.00158 -0.01370
Cu8 0.00002 -0.00046 -0.00029

Fe4 moved by -0.01299 0.00751 -0.00001
O1 -0.00228 -0.00245 -0.00065
O2 0.00489 -0.00227 -0.00033
O3 0.00034 -0.00101 0.00020
O4 0.00339 -0.00241 -0.00031
O5 0.00053 0.00025 -0.00035
O6 -0.00004 -0.00048 0.00023
O7 -0.00245 0.00430 -0.00239
O8 -0.07063 0.00145 -0.04082
O9 -0.00022 0.00049 0.00047
O10 -0.00295 0.00176 -0.00008
O11 0.00028 -0.00029 0.00108
O12 -0.00085 0.00068 0.00028
O13 0.00650 -0.00365 -0.00003
O14 -0.04096 0.06939 0.04409
O15 0.00092 -0.00081 0.00001
O16 -0.00131 -0.00187 -0.00165
O17 -0.00004 -0.00038 -0.00169
O18 0.00048 -0.00063 0.00022
O19 -0.00851 0.00635 -0.00093
O20 -0.00524 0.00455 -0.00175
O21 -0.00001 0.00031 0.00023
O22 0.00073 0.00247 0.00182
O23 0.00043 0.00026 -0.00034
O24 -0.00024 0.00085 0.00029
Fe1 -0.09925 0.05723 0.00029
Fe2 0.00036 0.00033 -0.00045
Fe3 0.00036 0.00071 -0.00085
Fe4 0.23312 -0.14268 -0.00085
Fe5 -0.00048 -0.00078 0.00065
Fe6 -0.00047 -0.00011 -0.00010
Fe7 -0.00131 0.00077 -0.00008
Fe8 0.00130 -0.00071 0.00037
Ni1 -0.01267 0.00740 -0.00074
Ni2 -0.00026 -0.00001 0.00065
Ni3 -0.00776 -0.00738 0.01451
Ni4 0.01351 0.03627 -0.00990
Ni5 0.00297 0.00981 -0.01409
Ni6 -0.02546 -0.03107 0.01229
Ni7 0.00040 -0.00018 -0.00001
Ni8 0.01329 -0.00755 0.00022
Cu1 -0.00003 -0.00020 0.00008
Cu2 -0.00020 0.00081 0.00000
Cu3 -0.00113 -0.00033 -0.01222
Cu4 0.00043 -0.00044 0.00003
Cu5 0.00065 0.00112 0.01264
Cu6 -0.00066 0.00076 0.00004
Cu7 0.00043 -0.00001 -0.00019
Cu8 0.00004 -0.00045 0.00011

Fe4 moved by 0.01299 -0.00751 0.00001
O1 0.00333 0.00169 -0.00082
O2 -0.00492 0.00377 -0.00019
O3 0.00057 -0.00105 0.00025
O4 -0.00300 0.00135 -0.00030
O5 0.00050 0.00022 -0.00021
O6 0.00014 -0.00011 0.00040
O7 0.00140 -0.00415 0.00147
O8 0.07624 -0.00235 0.04461
O9 -0.00021 0.00057 0.00002
O10 0.00263 -0.00130 -0.00035
O11 0.00035 -0.00040 -0.00172
O12 -0.00032 0.00035 0.00035
O13 -0.00690 0.00356 0.00003
O14 0.03647 -0.06414 -0.04060
O15 0.00077 -0.00092 0.00063
O16 0.00167 0.00168 0.00185
O17 0.00015 -0.00031 0.00127
O18 -0.00010 -0.00030 0.00031
O19 0.00841 -0.00707 0.00174
O20 0.00545 -0.00301 0.00082
O21 -0.00017 0.00049 0.00034
O22 -0.00099 -0.00181 -0.00169
O23 0.00024 0.00033 -0.00032
O24 -0.00042 0.00053 0.00031
Fe1 0.09902 -0.05776 0.00009
Fe2 0.00016 -0.00031 0.00059
Fe3 -0.00046 -0.00083 0.00016
Fe4 -0.23738 0.13626 -0.00481
Fe5 0.00040 0.00075 -0.00052
Fe6 0.00050 -0.00079 -0.00011
Fe7 0.00131 -0.00078 -0.00017
Fe8 -0.00129 0.00079 0.00026
Ni1 0.01286 -0.00723 -0.00063
Ni2 -0.00002 0.00048 -0.00029
Ni3 0.00739 0.00758 -0.01335
Ni4 -0.01333 -0.03585 0.00999
Ni5 -0.00291 -0.01045 0.01379
Ni6 0.02585 0.03190 -0.01280
Ni7 -0.00053 0.00038 -0.00004
Ni8 -0.01318 0.00795 -0.00010
Cu1 0.00001 -0.00008 -0.00001
Cu2 -0.00018 0.00083 -0.00008
Cu3 0.00044 0.00089 0.01240
Cu4 0.00046 -0.00045 0.00001
Cu5 0.00002 -0.00121 -0.01250
Cu6 -0.00071 0.00078 -0.00009
Cu7 0.00017 0.00020 0.00004
Cu8 0.00002 -0.00046 0.00001

Fe4 moved by 0.00156 0.00000 -0.01492
O1 -0.00137 0.00047 -0.02604
O2 -0.00028 0.00095 -0.01867
O3 0.00075 -0.00143 0.00646
O4 -0.00114 -0.00146 0.00604
O5 0.00054 0.00030 0.00524
O6 0.00021 -0.00031 0.00679
O7 -0.00144 -0.00154 -0.02833
O8 -0.03438 -0.00185 -0.04395
O9 -0.00069 0.00131 0.00685
O10 0.00046 0.00023 0.00753
O11 0.00036 -0.00038 0.00605
O12 -0.00054 0.00052 0.00688
O13 -0.00101 0.00025 -0.02067
O14 0.02137 -0.04453 -0.05103
O15 0.00103 -0.00132 0.00685
O16 0.00205 -0.00007 0.00664
O17 0.00003 -0.00032 0.00649
O18 0.00008 -0.00057 0.00675
O19 0.00219 0.00270 -0.02587
O20 0.02719 0.05110 -0.05526
O21 -0.00057 0.00125 0.00700
O22 -0.00139 0.00126 0.00673
O23 0.00032 0.00024 0.00643
O24 -0.00044 0.00079 0.00684
Fe1 0.01686 0.00919 0.05923
Fe2 0.00007 -0.00083 -0.00958
Fe3 -0.00048 0.00036 -0.00768
Fe4 -0.03270 -0.01180 0.19949
Fe5 0.00063 -0.00002 -0.00739
Fe6 0.00086 -0.00069 -0.00976
Fe7 0.00020 0.00002 -0.00790
Fe8 -0.00041 -0.00035 -0.00702
Ni1 0.00169 0.00044 -0.01001
Ni2 -0.00005 0.00014 -0.00531
Ni3 0.01772 -0.00082 -0.01652
Ni4 -0.01251 0.00234 0.03771
Ni5 -0.00982 0.01321 -0.01462
Ni6 0.01433 -0.00618 0.03808
Ni7 -0.00026 0.00039 -0.00510
Ni8 -0.00928 -0.01355 -0.01393
Cu1 -0.00007 -0.00038 -0.00077
Cu2 -0.00019 0.00086 -0.00553
Cu3 -0.00404 0.00029 -0.00883
Cu4 0.00046 -0.00048 -0.00559
Cu5 0.00207 -0.00357 -0.01143
Cu6 -0.00072 0.00079 -0.00555
Cu7 0.00219 0.00371 -0.01216
Cu8 0.00005 -0.00047 -0.00556

Fe4 moved by -0.00156 0.00000 0.01492
O1 0.00223 -0.00094 0.02477
O2 0.00015 0.00042 0.01811
O3 0.00017 -0.00063 -0.00599
O4 0.00150 0.00040 -0.00663
O5 0.00049 0.00016 -0.00575
O6 -0.00011 -0.00029 -0.00613
O7 0.00119 0.00167 0.02803
O8 0.03506 0.00055 0.04375
O9 0.00025 -0.00025 -0.00632
O10 -0.00075 0.00023 -0.00792
O11 0.00029 -0.00031 -0.00668
O12 -0.00063 0.00051 -0.00622
O13 0.00067 -0.00028 0.02038
O14 -0.02457 0.04664 0.05117
O15 0.00067 -0.00042 -0.00618
O16 -0.00167 -0.00014 -0.00645
O17 0.00007 -0.00036 -0.00690
O18 0.00029 -0.00036 -0.00619
O19 -0.00150 -0.00190 0.02530
O20 -0.02891 -0.05323 0.05534
O21 0.00039 -0.00044 -0.00640
O22 0.00111 -0.00060 -0.00659
O23 0.00036 0.00035 -0.00707
O24 -0.00021 0.00060 -0.00621
Fe1 -0.01709 -0.00974 -0.05868
Fe2 0.00043 0.00085 0.00967
Fe3 0.00041 -0.00048 0.00696
Fe4 0.03293 0.01139 -0.19812
Fe5 -0.00072 0.00001 0.00749
Fe6 -0.00082 -0.00020 0.00950
Fe7 -0.00021 -0.00005 0.00763
Fe8 0.00042 0.00044 0.00760
Ni1 -0.00146 -0.00025 0.00867
Ni2 -0.00023 0.00032 0.00565
Ni3 -0.01767 0.00090 0.01749
Ni4 0.01264 -0.00203 -0.03733
Ni5 0.00960 -0.01359 0.01425
Ni6 -0.01407 0.00685 -0.03818
Ni7 0.00014 -0.00019 0.00503
Ni8 0.00916 0.01363 0.01379
Cu1 0.00006 0.00012 0.00073
Cu2 -0.00020 0.00078 0.00542
Cu3 0.00332 0.00027 0.00886
Cu4 0.00043 -0.00040 0.00560
Cu5 -0.00140 0.00347 0.01148
Cu6 -0.00066 0.00076 0.00547
Cu7 -0.00163 -0.00361 0.01214
Cu8 0.00001 -0.00044 0.00566

Fe5 moved by 0.00002 -0.01500 0.00000
O1 -0.00004 0.00032 -0.00011
O2 -0.00012 0.00085 -0.00031
O3 0.00058 -0.00110 0.00025
O4 0.00008 -0.00059 -0.00023
O5 0.00089 -0.01242 0.00007
O6 -0.00013 0.00528 0.00028
O7 0.00037 -0.00019 0.00017
O8 -0.00040 -0.00068 -0.00006
O9 -0.00012 0.00066 0.00023
O10 -0.00018 -0.00001 -0.00025
O11 0.00048 0.00523 -0.00026
O12 -0.00067 -0.01212 0.00023
O13 -0.00018 0.00017 -0.00006
O14 -0.00104 -0.00061 -0.00155
O15 0.00103 -0.00121 0.00162
O16 0.00021 0.00008 0.00012
O17 -0.01135 -0.03244 0.02339
O18 0.01136 -0.03217 -0.02307
O19 0.00006 -0.00035 0.00024
O20 -0.00008 0.00001 0.00106
O21 -0.00016 0.00001 -0.00103
O22 0.00001 0.00034 0.00001
O23 0.01291 -0.03365 -0.02590
O24 -0.01327 -0.03408 0.02647
Fe1 0.00070 -0.00036 0.00067
Fe2 0.00015 0.00165 0.00017
Fe3 0.06735 -0.00800 0.02266
Fe4 -0.00044 0.00143 -0.00017
Fe5 0.00050 0.28802 -0.00112
Fe6 -0.00084 -0.00044 -0.00059
Fe7 0.00014 -0.12494 -0.00005
Fe8 -0.06778 -0.00748 -0.02285
Ni1 0.00009 0.00011 -0.00071
Ni2 0.00034 0.00021 0.00047
Ni3 -0.00014 0.00005 0.00061
Ni4 0.00016 -0.00057 0.00006
Ni5 -0.00003 -0.00029 -0.00012
Ni6 -0.00035 0.00035 -0.00048
Ni7 -0.00009 -0.00063 -0.00004
Ni8 0.00003 0.00015 0.00001
Cu1 -0.00008 -0.00033 0.00006
Cu2 -0.00009 0.00086 -0.00003
Cu3 -0.00049 0.00034 0.00000
Cu4 0.00053 -0.00065 0.00005
Cu5 0.00034 -0.00033 0.01046
Cu6 -0.00065 0.00055 -0.01042
Cu7 0.00006 -0.00012 -0.01034
Cu8 0.00030 -0.00066 0.01040

Fe5 moved by -0.00002 0.01500 0.00000
O1 0.00025 0.00035 -0.00018
O2 0.00004 0.00059 -0.00023
O3 0.00034 -0.00096 0.00018
O4 0.00028 -0.00051 -0.00035
O5 0.00070 0.01289 -0.00022
O6 0.00010 -0.00588 0.00033
O7 0.00035 0.00030 0.00024
O8 -0.00017 -0.00059 -0.00001
O9 -0.00030 0.00040 0.00027
O10 -0.00013 0.00049 -0.00021
O11 0.00031 -0.00592 -0.00038
O12 -0.00106 0.01315 -0.00001
O13 -0.00017 -0.00021 -0.00001
O14 -0.00072 0.00012 0.00109
O15 0.00067 -0.00053 -0.00096
O16 0.00020 -0.00030 0.00008
O17 0.01351 0.03498 -0.02648
O18 -0.01306 0.03446 0.02624
O19 -0.00013 -0.00026 0.00037
O20 -0.00013 0.00078 -0.00155
O21 -0.00003 0.00081 0.00162
O22 -0.00030 0.00036 0.00014
O23 -0.01021 0.03109 0.02261
O24 0.01057 0.03229 -0.02322
Fe1 -0.00101 -0.00032 -0.00039
Fe2 0.00039 -0.00163 -0.00003
Fe3 -0.06743 0.00788 -0.02335
Fe4 -0.00059 -0.00187 -0.00016
Fe5 -0.00057 -0.28811 0.00123
Fe6 0.00087 -0.00048 0.00038
Fe7 -0.00014 0.12489 -0.00019
Fe8 0.06779 0.00757 0.02347
Ni1 0.00010 0.00008 -0.00073
Ni2 -0.00063 0.00028 -0.00010
Ni3 -0.00014 0.00003 0.00059
Ni4 0.00007 0.00087 0.00005
Ni5 -0.00002 -0.00030 -0.00013
Ni6 0.00056 0.00040 0.00003
Ni7 -0.00004 0.00083 -0.00002
Ni8 0.00003 0.00015 -0.00001
Cu1 0.00009 0.00006 0.00005
Cu2 -0.00029 0.00079 -0.00002
Cu3 -0.00029 0.00022 0.00007
Cu4 0.00035 -0.00023 -0.00011
Cu5 0.00040 0.00023 -0.01043
Cu6 -0.00076 0.00106 0.01040
Cu7 0.00057 0.00023 0.01030
Cu8 -0.00026 -0.00031 -0.01025

Fe5 moved by -0.01299 0.00751 -0.00001
O1 0.00034 0.00022 -0.00016
O2 -0.00033 0.00042 0.00107
O3 0.00045 -0.00089 0.00018
O4 0.00036 -0.00064 -0.00033
O5 -0.03549 0.00648 -0.02598
O6 0.00493 -0.00313 0.00035
O7 0.00012 0.00019 0.00024
O8 -0.00018 -0.00071 -0.00005
O9 -0.00061 0.00068 0.00158
O10 -0.00039 0.00034 -0.00021
O11 0.00503 -0.00310 -0.00030
O12 -0.03297 0.00702 -0.02282
O13 -0.00027 -0.00015 -0.00006
O14 -0.00092 -0.00023 -0.00022
O15 0.00064 -0.00055 -0.00098
O16 0.00011 -0.00017 0.00005
O17 -0.01086 0.00564 -0.00007
O18 -0.02374 0.02838 0.02629
O19 0.00005 -0.00017 0.00032
O20 0.00002 0.00079 -0.00158
O21 0.00007 0.00041 0.00030
O22 -0.00006 0.00049 0.00012
O23 -0.02129 0.02475 0.02268
O24 -0.01106 0.00732 0.00004
Fe1 0.00037 0.00058 -0.00042
Fe2 -0.00015 -0.00073 0.00057
Fe3 -0.10763 0.06214 -0.00045
Fe4 -0.00104 -0.00113 0.00037
Fe5 0.24746 -0.14347 -0.00010
Fe6 0.00140 -0.00138 -0.00019
Fe7 0.02701 0.06268 -0.02322
Fe8 -0.04069 -0.05497 0.02343
Ni1 0.00012 0.00008 -0.00076
Ni2 0.00007 0.00067 -0.00010
Ni3 -0.00012 0.00004 0.00056
Ni4 -0.00057 0.00054 0.00008
Ni5 -0.00004 -0.00030 -0.00010
Ni6 0.00079 -0.00004 -0.00024
Ni7 -0.00071 0.00044 -0.00001
Ni8 0.00001 0.00015 0.00002
Cu1 0.00007 -0.00026 -0.01032
Cu2 -0.00014 0.00089 -0.00002
Cu3 -0.00024 0.00016 0.00005
Cu4 0.00045 -0.00009 -0.01031
Cu5 0.00018 0.00004 0.00006
Cu6 -0.00094 0.00097 0.01041
Cu7 0.00042 0.00004 0.01028
Cu8 -0.00011 -0.00028 -0.00005

Fe5 moved by 0.01299 -0.00751 0.00001
O1 -0.00013 0.00045 -0.00013
O2 0.00026 0.00101 -0.00161
O3 0.00046 -0.00117 0.00025
O4 0.00000 -0.00046 -0.00024
O5 0.03279 -0.00619 0.02280
O6 -0.00476 0.00265 0.00026
O7 0.00059 -0.00008 0.00017
O8 -0.00039 -0.00056 -0.00002
O9 0.00016 0.00038 -0.00107
O10 0.00008 0.00014 -0.00025
O11 -0.00444 0.00230 -0.00034
O12 0.03557 -0.00583 0.02609
O13 -0.00009 0.00011 -0.00002
O14 -0.00085 -0.00026 -0.00024
O15 0.00106 -0.00119 0.00163
O16 0.00030 -0.00005 0.00015
O17 0.01067 -0.00682 0.00005
O18 0.02235 -0.02590 -0.02312
O19 -0.00011 -0.00044 0.00029
O20 -0.00023 -0.00001 0.00109
O21 -0.00026 0.00039 0.00029
O22 -0.00023 0.00021 0.00003
O23 0.02368 -0.02748 -0.02597
O24 0.01068 -0.00544 0.00014
Fe1 -0.00066 -0.00126 0.00070
Fe2 0.00069 0.00074 -0.00043
Fe3 0.10756 -0.06226 -0.00026
Fe4 0.00001 0.00070 -0.00070
Fe5 -0.24753 0.14339 0.00019
Fe6 -0.00137 0.00047 -0.00001
Fe7 -0.02702 -0.06271 0.02297
Fe8 0.04070 0.05505 -0.02281
Ni1 0.00007 0.00011 -0.00068
Ni2 -0.00036 -0.00019 0.00047
Ni3 -0.00016 0.00004 0.00064
Ni4 0.00079 -0.00025 0.00003
Ni5 -0.00001 -0.00030 -0.00016
Ni6 -0.00058 0.00078 -0.00021
Ni7 0.00059 -0.00024 -0.00005
Ni8 0.00005 0.00015 -0.00002
Cu1 -0.00015 -0.00001 0.01030
Cu2 -0.00025 0.00075 -0.00002
Cu3 -0.00053 0.00040 0.00002
Cu4 0.00051 -0.00080 0.01038
Cu5 0.00053 -0.00022 0.00011
Cu6 -0.00047 0.00064 -0.01043
Cu7 0.00020 0.00007 -0.01032
Cu8 0.00018 -0.00062 0.00007

Fe5 moved by 0.00156 0.00000 -0.01492
O1 0.00020 0.00042 0.00532
O2 -0.00030 0.00009 0.00471
O3 0.00056 -0.00124 0.00422
O4 -0.00009 -0.00038 0.00488
O5 -0.01949 0.00022 -0.04224
O6 -0.00049 -0.00040 -0.01836
O7 0.00051 0.00031 0.00565
O8 -0.00009 -0.00031 0.00402
O9 -0.00047 0.00123 0.00525
O10 -0.00004 0.00001 0.00516
O11 -0.00020 -0.00022 -0.01912
O12 -0.01938 0.00062 -0.04134
O13 -0.00023 -0.00038 0.00513
O14 -0.00068 0.00022 0.00496
O15 0.00102 -0.00115 0.00543
O16 0.00018 0.00020 0.00529
O17 0.01480 0.02296 -0.04696
O18 0.01366 -0.02127 -0.04536
O19 -0.00033 -0.00052 0.00547
O20 -0.00062 -0.00018 0.00499
O21 -0.00060 0.00105 0.00555
O22 -0.00009 0.00026 0.00551
O23 0.01467 -0.02226 -0.04701
O24 0.01319 0.02183 -0.04576
Fe1 -0.00030 0.00057 -0.00712
Fe2 0.00136 -0.00067 -0.00718
Fe3 0.02199 0.01582 0.05431
Fe4 0.00048 0.00022 -0.00757
Fe5 -0.03077 -0.00122 0.17832
Fe6 -0.00005 -0.00156 -0.00723
Fe7 -0.02977 -0.00001 0.05879
Fe8 0.02221 -0.01588 0.05526
Ni1 0.00008 0.00009 -0.00574
Ni2 -0.00045 0.00063 -0.00381
Ni3 -0.00017 0.00015 -0.00448
Ni4 0.00012 -0.00015 -0.00412
Ni5 -0.00002 -0.00026 -0.00507
Ni6 -0.00016 -0.00009 -0.00414
Ni7 -0.00010 0.00031 -0.00430
Ni8 -0.00002 0.00021 -0.00522
Cu1 -0.00289 -0.00012 -0.00803
Cu2 -0.00029 0.00099 -0.00027
Cu3 -0.00048 0.00012 -0.00013
Cu4 -0.00239 -0.00043 -0.00801
Cu5 0.00189 0.00254 -0.00994
Cu6 0.00081 -0.00177 -0.00988
Cu7 0.00174 -0.00240 -0.00992
Cu8 0.00142 0.00201 -0.00985

Fe5 moved by -0.00156 0.00000 0.01492
O1 0.00001 0.00024 -0.00560
O2 0.00022 0.00134 -0.00524
O3 0.00035 -0.00082 -0.00376
O4 0.00045 -0.00072 -0.00546
O5 0.01934 0.00025 0.04137
O6 0.00059 -0.00019 0.01905
O7 0.00020 -0.00021 -0.00524
O8 -0.00048 -0.00097 -0.00411
O9 0.00005 -0.00017 -0.00476
O10 -0.00027 0.00046 -0.00561
O11 0.00086 -0.00047 0.01840
O12 0.01938 0.00040 0.04229
O13 -0.00012 0.00034 -0.00521
O14 -0.00108 -0.00071 -0.00540
O15 0.00068 -0.00058 -0.00479
O16 0.00022 -0.00041 -0.00508
O17 -0.01360 -0.02163 0.04558
O18 -0.01438 0.02233 0.04682
O19 0.00027 -0.00009 -0.00486
O20 0.00041 0.00096 -0.00547
O21 0.00042 -0.00024 -0.00498
O22 -0.00020 0.00043 -0.00536
O23 -0.01288 0.02083 0.04536
O24 -0.01497 -0.02249 0.04733
Fe1 -0.00001 -0.00124 0.00740
Fe2 -0.00085 0.00069 0.00733
Fe3 -0.02207 -0.01593 -0.05499
Fe4 -0.00149 -0.00066 0.00724
Fe5 0.03069 0.00125 -0.17818
Fe6 0.00008 0.00065 0.00703
Fe7 0.02976 -0.00001 -0.05903
Fe8 -0.02221 0.01597 -0.05465
Ni1 0.00011 0.00010 0.00430
Ni2 0.00016 -0.00015 0.00418
Ni3 -0.00011 -0.00006 0.00569
Ni4 0.00011 0.00045 0.00423
Ni5 -0.00004 -0.00034 0.00481
Ni6 0.00037 0.00083 0.00370
Ni7 -0.00003 -0.00011 0.00425
Ni8 0.00008 0.00010 0.00521
Cu1 0.00284 -0.00015 0.00807
Cu2 -0.00010 0.00066 0.00014
Cu3 -0.00029 0.00044 0.00029
Cu4 0.00333 -0.00045 0.00803
Cu5 -0.00115 -0.00264 0.00998
Cu6 -0.00222 0.00339 0.00985
Cu7 -0.00111 0.00251 0.00989
Cu8 -0.00139 -0.00298 0.00999

Fe6 moved by 0.00002 -0.01500 0.00000
O1 0.00033 0.00375 0.00052
O2 -0.00012 0.00059 0.00002
O3 -0.02603 -0.06555 0.04000
O4 0.00102 0.00597 -0.00068
O5 0.00071 0.00023 0.00020
O6 -0.00007 -0.00017 -0.00072
O7 0.00263 -0.00033 -0.00111
O8 -0.00019 -0.00058 0.00077
O9 0.04576 -0.08413 -0.05231
O10 0.00548 -0.00599 0.00158
O11 0.00008 -0.00034 0.00026
O12 -0.00062 0.00070 0.00287
O13 -0.00259 -0.00093 0.00225
O14 -0.00086 -0.00008 0.00031
O15 0.00321 -0.00831 0.00208
O16 -0.00463 -0.00140 0.00260
O17 0.00008 -0.00072 0.00031
O18 0.00015 -0.00041 0.00069
O19 -0.00015 -0.00364 0.00069
O20 -0.00018 0.00021 0.00028
O21 0.00234 0.00189 -0.00098
O22 0.00311 -0.01183 0.00291
O23 0.00036 0.00068 0.00021
O24 -0.00037 0.00075 0.00083
Fe1 -0.00015 0.00047 -0.00063
Fe2 -0.06889 -0.00981 -0.01941
Fe3 0.00008 -0.00170 -0.00096
Fe4 -0.00013 -0.00025 -0.00037
Fe5 -0.00110 0.00002 -0.00115
Fe6 -0.00005 0.26712 0.00962
Fe7 0.00084 -0.00004 -0.00003
Fe8 0.00009 0.00171 -0.00034
Ni1 -0.01045 -0.00310 -0.01481
Ni2 -0.00109 -0.07362 0.00279
Ni3 0.00989 -0.00228 0.01481
Ni4 -0.00015 0.00016 -0.00084
Ni5 0.00052 0.01520 -0.00052
Ni6 0.00014 -0.00010 -0.00063
Ni7 0.03954 -0.00667 0.01263
Ni8 0.00005 -0.01496 -0.00028
Cu1 0.00000 -0.00014 -0.00043
Cu2 -0.00014 -0.00058 0.01204
Cu3 -0.00040 0.00027 -0.00043
Cu4 0.00150 -0.00213 -0.01396
Cu5 0.00035 -0.00011 -0.00043
Cu6 -0.00047 0.00098 0.00013
Cu7 0.00030 0.00011 -0.00047
Cu8 0.00021 -0.00071 0.00011

Fe6 moved by -0.00002 0.01500 0.00000
O1 -0.00006 -0.00308 -0.00078
O2 0.00004 0.00083 -0.00054
O3 0.03037 0.06843 -0.04344
O4 -0.00079 -0.00708 0.00002
O5 0.00032 0.00023 -0.00076
O6 0.00016 -0.00044 0.00133
O7 -0.00193 0.00049 0.00153
O8 -0.00039 -0.00069 -0.00084
O9 -0.04192 0.07943 0.04822
O10 -0.00662 0.00491 -0.00079
O11 0.00057 -0.00035 -0.00093
O12 -0.00056 0.00035 -0.00226
O13 0.00223 0.00084 -0.00233
O14 -0.00090 -0.00040 -0.00075
O15 -0.00081 0.00650 -0.00102
O16 0.00428 0.00259 -0.00132
O17 0.00002 0.00005 -0.00075
O18 0.00022 -0.00051 -0.00019
O19 0.00006 0.00304 -0.00011
O20 -0.00002 0.00056 -0.00076
O21 -0.00240 -0.00114 0.00156
O22 -0.00346 0.01253 -0.00289
O23 0.00031 -0.00009 -0.00089
O24 -0.00028 0.00064 -0.00022
Fe1 -0.00016 -0.00115 0.00091
Fe2 0.06965 0.01002 0.01960
Fe3 -0.00014 0.00158 0.00028
Fe4 -0.00089 -0.00020 0.00005
Fe5 0.00101 -0.00002 0.00129
Fe6 -0.00724 -0.26701 -0.00387
Fe7 -0.00085 -0.00001 -0.00021
Fe8 -0.00009 -0.00162 0.00095
Ni1 0.01072 0.00314 0.01343
Ni2 0.00080 0.07407 -0.00231
Ni3 -0.01016 0.00251 -0.01356
Ni4 0.00037 0.00014 0.00096
Ni5 -0.00046 -0.01581 0.00015
Ni6 0.00008 0.00084 0.00019
Ni7 -0.03959 0.00678 -0.01269
Ni8 -0.00006 0.01529 0.00022
Cu1 -0.00001 -0.00013 0.00045
Cu2 -0.00021 0.00229 -0.01219
Cu3 -0.00037 0.00029 0.00054
Cu4 -0.00054 0.00116 0.01392
Cu5 0.00035 -0.00006 0.00050
Cu6 -0.00090 0.00055 -0.00006
Cu7 0.00029 0.00006 0.00047
Cu8 -0.00015 -0.00020 -0.00005

Fe6 moved by -0.01299 0.00751 -0.00001
O1 -0.00167 -0.00140 -0.00251
O2 0.00006 0.00076 -0.00083
O3 -0.00505 0.00375 -0.00089
O4 0.00608 -0.00299 0.00008
O5 0.00061 0.00040 -0.00078
O6 0.00007 -0.00035 -0.00016
O7 0.00129 0.00225 0.00139
O8 -0.00027 -0.00066 -0.00088
O9 -0.04830 0.07597 0.04833
O10 -0.00924 0.00918 -0.00334
O11 0.00067 -0.00052 -0.00089
O12 -0.00046 0.00040 -0.00228
O13 0.00293 -0.00150 -0.00073
O14 -0.00096 -0.00033 -0.00050
O15 -0.07434 0.00822 -0.04333
O16 -0.00434 -0.00221 -0.00138
O17 -0.00027 -0.00012 -0.00076
O18 0.00024 -0.00062 0.00126
O19 -0.00280 0.00132 -0.00026
O20 -0.00011 0.00048 -0.00078
O21 0.00242 0.00163 0.00167
O22 -0.00011 0.00819 0.00061
O23 0.00022 0.00008 -0.00095
O24 -0.00030 0.00063 -0.00022
Fe1 0.00041 -0.00078 0.00097
Fe2 -0.04316 -0.05471 0.01927
Fe3 -0.00142 0.00085 0.00030
Fe4 -0.00104 0.00005 0.00063
Fe5 0.00144 -0.00075 0.00072
Fe6 0.23433 -0.12732 -0.00484
Fe7 0.00043 0.00073 -0.00020
Fe8 -0.00053 -0.00088 0.00155
Ni1 0.01373 -0.00730 -0.00041
Ni2 0.01392 0.03790 -0.01258
Ni3 0.00269 0.00989 -0.01352
Ni4 0.00002 -0.00004 0.00099
Ni5 -0.00813 -0.00789 0.01413
Ni6 0.00022 0.00064 -0.00027
Ni7 -0.06425 0.03588 -0.00257
Ni8 -0.01306 0.00774 0.00032
Cu1 0.00000 -0.00013 0.00049
Cu2 0.00012 0.00089 -0.00004
Cu3 -0.00036 0.00028 0.00055
Cu4 -0.00041 0.00125 0.01395
Cu5 0.00033 -0.00007 0.00048
Cu6 -0.00191 0.00149 -0.01217
Cu7 0.00028 0.00007 0.00047
Cu8 -0.00008 -0.00016 -0.00009

Fe6 moved by 0.01299 -0.00751 0.00001
O1 0.00193 0.00204 0.00222
O2 -0.00014 0.00066 0.00031
O3 0.00567 -0.00645 0.00176
O4 -0.00566 0.00200 -0.00074
O5 0.00042 0.00007 0.00022
O6 0.00002 -0.00024 0.00076
O7 -0.00062 -0.00210 -0.00097
O8 -0.00031 -0.00062 0.00080
O9 0.05079 -0.08149 -0.05245
O10 0.00896 -0.00863 0.00273
O11 -0.00002 -0.00017 0.00023
O12 -0.00072 0.00064 0.00289
O13 -0.00332 0.00141 0.00067
O14 -0.00079 -0.00016 0.00005
O15 0.07002 -0.01043 0.04006
O16 0.00392 0.00334 0.00265
O17 0.00037 -0.00055 0.00032
O18 0.00015 -0.00030 -0.00075
O19 0.00275 -0.00189 0.00084
O20 -0.00009 0.00030 0.00030
O21 -0.00263 -0.00097 -0.00108
O22 0.00150 -0.00756 0.00072
O23 0.00046 0.00051 0.00027
O24 -0.00035 0.00076 0.00083
Fe1 -0.00071 0.00011 -0.00069
Fe2 0.04341 0.05462 -0.01908
Fe3 0.00134 -0.00098 -0.00098
Fe4 0.00001 -0.00049 -0.00095
Fe5 -0.00153 0.00074 -0.00059
Fe6 -0.23150 0.13325 0.01070
Fe7 -0.00042 -0.00076 -0.00004
Fe8 0.00053 0.00098 -0.00094
Ni1 -0.01358 0.00738 -0.00114
Ni2 -0.01417 -0.03754 0.01294
Ni3 -0.00311 -0.00975 0.01477
Ni4 0.00020 0.00035 -0.00087
Ni5 0.00816 0.00715 -0.01433
Ni6 0.00000 0.00010 -0.00017
Ni7 0.06414 -0.03570 0.00262
Ni8 0.01312 -0.00737 -0.00038
Cu1 -0.00001 -0.00014 -0.00047
Cu2 -0.00050 0.00074 0.00008
Cu3 -0.00042 0.00028 -0.00044
Cu4 0.00134 -0.00224 -0.01399
Cu5 0.00038 -0.00010 -0.00041
Cu6 0.00046 0.00005 0.01205
Cu7 0.00031 0.00010 -0.00047
Cu8 0.00015 -0.00074 0.00014

Fe6 moved by 0.00156 0.00000 -0.01492
O1 0.00231 0.00090 0.00642
O2 -0.00057 -0.00003 0.00619
O3 0.02001 0.04505 -0.05244
O4 -0.00054 -0.00046 -0.02099
O5 0.00042 0.00034 0.00610
O6 0.00002 -0.00040 0.00683
O7 -0.00060 0.00141 0.00666
O8 -0.00001 -0.00003 0.00643
O9 0.03255 -0.05481 -0.05569
O10 -0.00157 0.00128 -0.02809
O11 0.00019 -0.00046 0.00598
O12 -0.00067 0.00064 0.00706
O13 -0.00192 -0.00158 0.00588
O14 -0.00057 0.00040 0.00614
O15 -0.03537 0.00492 -0.04496
O16 -0.00038 0.00254 -0.01984
O17 0.00010 -0.00037 0.00605
O18 0.00029 -0.00047 0.00652
O19 0.00016 -0.00104 0.00742
O20 -0.00057 -0.00041 0.00600
O21 -0.00082 0.00045 -0.01779
O22 0.00007 0.00263 -0.02741
O23 0.00051 0.00032 0.00604
O24 -0.00030 0.00064 0.00561
Fe1 0.00019 0.00017 -0.00887
Fe2 0.02080 -0.01162 0.06288
Fe3 0.00018 -0.00013 -0.00795
Fe4 0.00020 0.00088 -0.00978
Fe5 -0.00055 -0.00041 -0.00710
Fe6 -0.03402 0.00618 0.19690
Fe7 -0.00040 0.00040 -0.00722
Fe8 0.00070 0.00014 -0.00697
Ni1 -0.00959 -0.01307 -0.01512
Ni2 -0.01211 -0.00198 0.03744
Ni3 -0.00951 0.01372 -0.01288
Ni4 0.00025 -0.00052 -0.00519
Ni5 0.01767 0.00011 -0.01684
Ni6 -0.00044 0.00005 -0.00533
Ni7 0.01226 0.00400 0.03539
Ni8 0.00174 -0.00015 -0.00930
Cu1 -0.00001 -0.00008 -0.00548
Cu2 0.00144 0.00443 -0.01077
Cu3 -0.00041 0.00022 -0.00534
Cu4 0.00265 -0.00434 -0.01246
Cu5 0.00033 -0.00010 -0.00535
Cu6 -0.00442 0.00097 -0.00854
Cu7 0.00032 0.00010 -0.00546
Cu8 -0.00010 -0.00027 -0.00077

Fe6 moved by -0.00156 0.00000 0.01492
O1 -0.00207 -0.00024 -0.00669
O2 0.00048 0.00145 -0.00675
O3 -0.01773 -0.04453 0.05229
O4 0.00089 -0.00063 0.02060
O5 0.00061 0.00013 -0.00669
O6 0.00008 -0.00019 -0.00623
O7 0.00130 -0.00126 -0.00625
O8 -0.00056 -0.00124 -0.00653
O9 -0.03132 0.05280 0.05557
O10 0.00058 -0.00210 0.02876
O11 0.00046 -0.00023 -0.00667
O12 -0.00050 0.00039 -0.00646
O13 0.00156 0.00150 -0.00595
O14 -0.00118 -0.00089 -0.00661
O15 0.03575 -0.00663 0.04569
O16 0.00016 -0.00162 0.02101
O17 0.00000 -0.00030 -0.00652
O18 0.00009 -0.00046 -0.00602
O19 -0.00024 0.00044 -0.00687
O20 0.00037 0.00118 -0.00651
O21 0.00067 0.00029 0.01840
O22 0.00057 -0.00197 0.02828
O23 0.00017 0.00026 -0.00674
O24 -0.00036 0.00074 -0.00506
Fe1 -0.00050 -0.00085 0.00918
Fe2 -0.02034 0.01177 -0.06303
Fe3 -0.00025 0.00002 0.00728
Fe4 -0.00123 -0.00135 0.00950
Fe5 0.00045 0.00039 0.00726
Fe6 0.03274 -0.00645 -0.19869
Fe7 0.00039 -0.00043 0.00701
Fe8 -0.00069 -0.00006 0.00762
Ni1 0.00995 0.01347 0.01381
Ni2 0.01191 0.00247 -0.03735
Ni3 0.00940 -0.01387 0.01420
Ni4 -0.00003 0.00084 0.00533
Ni5 -0.01805 -0.00071 0.01681
Ni6 0.00067 0.00069 0.00492
Ni7 -0.01245 -0.00387 -0.03572
Ni8 -0.00171 0.00047 0.00919
Cu1 0.00000 -0.00019 0.00552
Cu2 -0.00179 -0.00272 0.01071
Cu3 -0.00037 0.00034 0.00547
Cu4 -0.00173 0.00339 0.01251
Cu5 0.00038 -0.00006 0.00544
Cu6 0.00300 0.00057 0.00856
Cu7 0.00027 0.00007 0.00548
Cu8 0.00017 -0.00064 0.00094

Fe7 moved by 0.00002 -0.01500 0.00000
O1 0.00027 0.00035 -0.00021
O2 0.00004 0.00069 -0.00023
O3 0.00033 -0.00087 0.00018
O4 0.00028 -0.00050 -0.00035
O5 0.00048 0.00579 -0.00030
O6 -0.00014 -0.01281 0.00023
O7 0.00035 0.00030 0.00022
O8 -0.00016 -0.00049 -0.00004
O9 -0.00029 0.00050 0.00025
O10 -0.00013 0.00048 -0.00022
O11 0.00084 -0.01281 0.00002
O12 -0.00056 0.00605 0.00037
O13 -0.00018 -0.00022 -0.00003
O14 -0.00070 -0.00005 0.00112
O15 0.00069 -0.00074 -0.00100
O16 0.00020 -0.00030 0.00007
O17 0.01342 -0.03583 -0.02635
O18 -0.01342 -0.03655 0.02690
O19 -0.00014 -0.00025 0.00037
O20 -0.00014 0.00060 -0.00161
O21 -0.00004 0.00057 0.00162
O22 -0.00030 0.00036 0.00012
O23 -0.01069 -0.03195 0.02346
O24 0.01035 -0.03075 -0.02291
Fe1 -0.00103 -0.00031 -0.00037
Fe2 0.00037 -0.00163 -0.00001
Fe3 -0.06793 -0.00762 -0.02355
Fe4 -0.00058 -0.00191 -0.00014
Fe5 0.00014 -0.12491 0.00012
Fe6 0.00086 -0.00047 0.00040
Fe7 0.00065 0.28857 -0.00139
Fe8 0.06741 -0.00795 0.02335
Ni1 0.00010 0.00009 -0.00071
Ni2 -0.00062 0.00024 -0.00009
Ni3 -0.00014 0.00003 0.00060
Ni4 0.00006 0.00088 0.00006
Ni5 -0.00003 -0.00031 -0.00012
Ni6 0.00057 0.00037 0.00004
Ni7 -0.00004 0.00086 0.00000
Ni8 0.00003 0.00016 0.00001
Cu1 0.00008 0.00000 -0.00001
Cu2 -0.00031 0.00077 -0.00008
Cu3 -0.00028 0.00020 0.00017
Cu4 0.00036 -0.00030 -0.00001
Cu5 0.00039 0.00028 -0.01045
Cu6 -0.00077 0.00115 0.01046
Cu7 0.00056 0.00047 0.01035
Cu8 -0.00026 -0.00001 -0.01028

Fe7 moved by -0.00002 0.01500 0.00000
O1 -0.00005 0.00031 -0.00008
O2 -0.00012 0.00074 -0.00028
O3 0.00058 -0.00119 0.00028
O4 0.00008 -0.00060 -0.00022
O5 0.00069 -0.00532 -0.00023
O6 -0.00035 0.01221 -0.00003
O7 0.00036 -0.00019 0.00019
O8 -0.00040 -0.00079 -0.00005
O9 -0.00013 0.00055 0.00024
O10 -0.00018 -0.00001 -0.00024
O11 0.00040 0.01212 -0.00025
O12 -0.00074 -0.00502 0.00024
O13 -0.00017 0.00018 -0.00006
O14 -0.00107 -0.00042 -0.00158
O15 0.00101 -0.00098 0.00165
O16 0.00020 0.00009 0.00014
O17 -0.01124 0.03194 0.02328
O18 0.01170 0.03240 -0.02371
O19 0.00007 -0.00035 0.00024
O20 -0.00007 0.00016 0.00111
O21 -0.00014 0.00021 -0.00103
O22 0.00001 0.00033 0.00003
O23 0.01342 0.03572 -0.02679
O24 -0.01304 0.03529 0.02613
Fe1 0.00072 -0.00035 0.00066
Fe2 0.00015 0.00165 0.00014
Fe3 0.06785 0.00751 0.02286
Fe4 -0.00043 0.00147 -0.00019
Fe5 -0.00023 0.12492 0.00002
Fe6 -0.00083 -0.00043 -0.00061
Fe7 -0.00067 -0.28849 0.00115
Fe8 -0.06740 0.00804 -0.02273
Ni1 0.00009 0.00011 -0.00073
Ni2 0.00033 0.00023 0.00046
Ni3 -0.00014 0.00006 0.00060
Ni4 0.00015 -0.00058 0.00004
Ni5 -0.00003 -0.00029 -0.00013
Ni6 -0.00036 0.00037 -0.00049
Ni7 -0.00009 -0.00066 -0.00005
Ni8 0.00002 0.00014 -0.00001
Cu1 -0.00009 -0.00027 -0.00001
Cu2 -0.00009 0.00087 -0.00010
Cu3 -0.00048 0.00036 0.00004
Cu4 0.00054 -0.00058 0.00008
Cu5 0.00035 -0.00049 0.01049
Cu6 -0.00063 0.00034 -0.01048
Cu7 0.00006 -0.00025 -0.01039
Cu8 0.00030 -0.00084 0.01043

Fe7 moved by -0.01299 0.00751 -0.00001
O1 0.00019 0.00044 -0.00008
O2 -0.00017 0.00079 -0.00026
O3 0.00048 -0.00123 0.00156
O4 0.00027 -0.00049 -0.00024
O5 0.00538 -0.00270 -0.00030
O6 -0.03401 0.00609 -0.02372
O7 0.00028 -0.00006 0.00016
O8 -0.00036 -0.00054 0.00129
O9 -0.00027 0.00047 0.00025
O10 -0.00023 0.00009 -0.00026
O11 -0.03763 0.00592 -0.02699
O12 0.00423 -0.00212 0.00024
O13 -0.00037 0.00007 -0.00002
O14 -0.00100 -0.00026 -0.00156
O15 0.00093 -0.00105 0.00037
O16 0.00002 0.00000 0.00016
O17 -0.02225 0.02562 0.02328
O18 -0.01045 0.00610 -0.00003
O19 0.00016 -0.00041 0.00028
O20 0.00013 0.00027 -0.00023
O21 0.00010 0.00035 -0.00104
O22 0.00008 0.00024 0.00006
O23 -0.01067 0.00648 -0.00022
O24 -0.02383 0.02906 0.02616
Fe1 0.00117 -0.00112 0.00010
Fe2 -0.00111 0.00093 0.00015
Fe3 -0.04078 -0.05506 0.02282
Fe4 -0.00182 0.00055 -0.00014
Fe5 0.02695 0.06265 -0.02300
Fe6 0.00043 0.00029 -0.00062
Fe7 0.25090 -0.14354 0.00154
Fe8 -0.10767 0.06231 0.00026
Ni1 0.00012 0.00010 -0.00075
Ni2 0.00053 -0.00012 0.00016
Ni3 -0.00012 0.00005 0.00057
Ni4 -0.00009 -0.00016 0.00034
Ni5 -0.00005 -0.00029 -0.00009
Ni6 0.00030 0.00070 -0.00051
Ni7 -0.00031 -0.00032 0.00025
Ni8 0.00001 0.00015 0.00003
Cu1 0.00001 -0.00012 0.00001
Cu2 0.00019 0.00056 -0.01049
Cu3 -0.00022 0.00058 -0.01045
Cu4 0.00054 -0.00059 0.00007
Cu5 0.00027 -0.00043 0.01052
Cu6 -0.00078 0.00072 -0.00007
Cu7 0.00022 0.00011 0.00003
Cu8 0.00024 -0.00088 0.01044

Fe7 moved by 0.01299 -0.00751 0.00001
O1 0.00003 0.00023 -0.00020
O2 0.00009 0.00064 -0.00026
O3 0.00043 -0.00083 -0.00110
O4 0.00008 -0.00061 -0.00034
O5 -0.00441 0.00305 -0.00024
O6 0.03795 -0.00649 0.02702
O7 0.00043 0.00016 0.00025
O8 -0.00020 -0.00074 -0.00138
O9 -0.00015 0.00058 0.00024
O10 -0.00008 0.00038 -0.00020
O11 0.03442 -0.00679 0.02365
O12 -0.00534 0.00325 0.00037
O13 0.00002 -0.00011 -0.00007
O14 -0.00078 -0.00021 0.00109
O15 0.00077 -0.00068 0.00029
O16 0.00039 -0.00021 0.00005
O17 0.02412 -0.02971 -0.02636
O18 0.01111 -0.00652 0.00013
O19 -0.00022 -0.00019 0.00033
O20 -0.00033 0.00051 -0.00026
O21 -0.00028 0.00044 0.00163
O22 -0.00037 0.00045 0.00009
O23 0.01106 -0.00639 -0.00004
O24 0.02145 -0.02434 -0.02293
Fe1 -0.00147 0.00045 0.00018
Fe2 0.00165 -0.00091 -0.00001
Fe3 0.04070 0.05495 -0.02351
Fe4 0.00079 -0.00100 -0.00019
Fe5 -0.02704 -0.06267 0.02313
Fe6 -0.00042 -0.00120 0.00041
Fe7 -0.25094 0.14357 -0.00176
Fe8 0.10766 -0.06222 0.00037
Ni1 0.00008 0.00009 -0.00069
Ni2 -0.00082 0.00059 0.00021
Ni3 -0.00016 0.00004 0.00063
Ni4 0.00030 0.00047 -0.00023
Ni5 0.00000 -0.00031 -0.00016
Ni6 -0.00008 0.00003 0.00006
Ni7 0.00018 0.00052 -0.00030
Ni8 0.00005 0.00015 -0.00003
Cu1 -0.00002 -0.00014 -0.00003
Cu2 -0.00051 0.00109 0.01044
Cu3 -0.00062 -0.00002 0.01053
Cu4 0.00035 -0.00030 0.00001
Cu5 0.00046 0.00022 -0.01048
Cu6 -0.00059 0.00084 -0.00009
Cu7 0.00036 0.00005 0.00007
Cu8 -0.00020 0.00003 -0.01029

Fe7 moved by 0.00156 0.00000 -0.01492
O1 0.00020 0.00058 0.00534
O2 -0.00029 0.00033 0.00380
O3 0.00066 -0.00145 0.00512
O4 -0.00008 -0.00025 0.00491
O5 -0.00008 0.00013 -0.01895
O6 -0.01976 -0.00031 -0.04155
O7 0.00062 0.00033 0.00564
O8 -0.00005 -0.00007 0.00492
O9 -0.00045 0.00099 0.00435
O10 0.00006 0.00000 0.00516
O11 -0.02063 -0.00023 -0.04249
O12 -0.00119 0.00063 -0.01828
O13 -0.00029 -0.00035 0.00515
O14 -0.00058 0.00029 0.00498
O15 0.00111 -0.00122 0.00545
O16 0.00012 0.00017 0.00532
O17 0.01471 -0.02341 -0.04689
O18 0.01399 0.02119 -0.04573
O19 -0.00033 -0.00064 0.00549
O20 -0.00055 -0.00026 0.00503
O21 -0.00053 0.00108 0.00553
O22 -0.00009 0.00010 0.00551
O23 0.01511 0.02384 -0.04754
O24 0.01302 -0.02014 -0.04557
Fe1 -0.00035 -0.00056 -0.00712
Fe2 0.00080 -0.00065 -0.00753
Fe3 0.02223 -0.01605 0.05454
Fe4 -0.00003 0.00024 -0.00791
Fe5 -0.02983 0.00001 0.05897
Fe6 -0.00012 -0.00046 -0.00720
Fe7 -0.02915 -0.00138 0.17999
Fe8 0.02205 0.01599 0.05491
Ni1 0.00008 0.00009 -0.00574
Ni2 -0.00046 0.00019 -0.00383
Ni3 -0.00018 0.00015 -0.00448
Ni4 0.00039 -0.00013 -0.00400
Ni5 -0.00002 -0.00026 -0.00507
Ni6 -0.00020 0.00034 -0.00415
Ni7 0.00018 0.00029 -0.00414
Ni8 -0.00002 0.00021 -0.00522
Cu1 0.00006 0.00000 -0.00024
Cu2 -0.00324 0.00083 -0.00820
Cu3 -0.00347 0.00028 -0.00805
Cu4 0.00051 -0.00059 -0.00028
Cu5 0.00192 -0.00274 -0.00997
Cu6 0.00087 0.00333 -0.01004
Cu7 0.00176 0.00263 -0.01002
Cu8 0.00147 -0.00290 -0.00991

Fe7 moved by -0.00156 0.00000 0.01492
O1 0.00001 0.00009 -0.00562
O2 0.00021 0.00110 -0.00434
O3 0.00026 -0.00061 -0.00468
O4 0.00044 -0.00085 -0.00548
O5 0.00112 0.00033 0.01833
O6 0.02104 -0.00029 0.04247
O7 0.00010 -0.00022 -0.00524
O8 -0.00052 -0.00120 -0.00500
O9 0.00003 0.00007 -0.00384
O10 -0.00037 0.00048 -0.00562
O11 0.02011 -0.00046 0.04154
O12 0.00002 0.00039 0.01898
O13 -0.00006 0.00031 -0.00523
O14 -0.00118 -0.00077 -0.00542
O15 0.00058 -0.00050 -0.00481
O16 0.00029 -0.00038 -0.00511
O17 -0.01352 0.02074 0.04552
O18 -0.01473 -0.02414 0.04719
O19 0.00026 0.00003 -0.00488
O20 0.00034 0.00103 -0.00551
O21 0.00035 -0.00029 -0.00496
O22 -0.00020 0.00059 -0.00536
O23 -0.01331 -0.02119 0.04589
O24 -0.01480 0.02356 0.04714
Fe1 0.00004 -0.00013 0.00740
Fe2 -0.00027 0.00067 0.00768
Fe3 -0.02230 0.01594 -0.05522
Fe4 -0.00099 -0.00068 0.00757
Fe5 0.02975 -0.00003 -0.05884
Fe6 0.00015 -0.00046 0.00699
Fe7 0.02915 0.00131 -0.18025
Fe8 -0.02204 -0.01590 -0.05430
Ni1 0.00011 0.00010 0.00430
Ni2 0.00018 0.00029 0.00420
Ni3 -0.00011 -0.00006 0.00569
Ni4 -0.00016 0.00043 0.00411
Ni5 -0.00004 -0.00034 0.00481
Ni6 0.00040 0.00040 0.00370
Ni7 -0.00031 -0.00009 0.00409
Ni8 0.00008 0.00009 0.00521
Cu1 -0.00006 -0.00026 0.00030
Cu2 0.00291 0.00081 0.00810
Cu3 0.00264 0.00028 0.00818
Cu4 0.00037 -0.00030 0.00027
Cu5 -0.00118 0.00250 0.01001
Cu6 -0.00228 -0.00186 0.01001
Cu7 -0.00113 -0.00239 0.00999
Cu8 -0.00144 0.00206 0.01005

Fe8 moved by 0.00002 -0.01500 0.00000
O1 0.00010 0.00056 -0.00013
O2 -0.00006 0.00089 -0.00161
O3 0.00063 -0.00139 0.00154
O4 0.00019 -0.00035 -0.00026
O5 -0.01007 -0.03084 0.02275
O6 0.01168 -0.03308 -0.02368
O7 0.00051 0.00006 0.00016
O8 -0.00010 -0.00045 0.00129
O9 -0.00027 0.00013 -0.00107
O10 0.00001 0.00023 -0.00029
O11 0.01318 -0.03500 -0.02619
O12 -0.01402 -0.03500 0.02670
O13 -0.00026 0.00002 0.00002
O14 -0.00078 -0.00010 -0.00021
O15 0.00097 -0.00093 0.00036
O16 0.00011 -0.00014 0.00017
O17 0.00043 -0.01292 0.00008
O18 0.00007 0.00517 0.00021
O19 -0.00002 -0.00050 0.00031
O20 -0.00003 0.00036 -0.00020
O21 -0.00001 0.00053 0.00028
O22 -0.00017 0.00010 0.00007
O23 0.00035 0.00579 -0.00041
O24 -0.00048 -0.01183 0.00019
Fe1 -0.00023 -0.00201 0.00016
Fe2 -0.00058 0.00002 -0.00044
Fe3 0.00013 -0.12493 -0.00028
Fe4 -0.00137 -0.00020 -0.00065
Fe5 -0.06787 -0.00753 -0.02308
Fe6 -0.00010 0.00121 -0.00001
Fe7 0.06741 -0.00801 0.02294
Fe8 -0.00093 0.28846 0.00091
Ni1 0.00009 0.00010 -0.00071
Ni2 -0.00017 -0.00049 0.00017
Ni3 -0.00014 0.00004 0.00062
Ni4 0.00055 0.00016 0.00032
Ni5 -0.00003 -0.00029 -0.00012
Ni6 0.00005 0.00110 -0.00023
Ni7 0.00042 0.00007 0.00026
Ni8 0.00003 0.00015 0.00001
Cu1 0.00028 0.00033 0.01030
Cu2 -0.00016 0.00054 -0.01051
Cu3 -0.00040 0.00070 -0.01035
Cu4 0.00069 -0.00071 0.01046
Cu5 0.00046 -0.00017 0.00015
Cu6 -0.00061 0.00078 -0.00002
Cu7 0.00035 0.00023 -0.00002
Cu8 0.00009 -0.00065 0.00009

Fe8 moved by -0.00002 0.01500 0.00000
O1 0.00011 0.00010 -0.00015
O2 -0.00003 0.00053 0.00107
O3 0.00029 -0.00068 -0.00108
O4 0.00017 -0.00075 -0.00032
O5 0.01310 0.03442 -0.02592
O6 -0.01370 0.03577 0.02699
O7 0.00020 0.00004 0.00025
O8 -0.00047 -0.00082 -0.00138
O9 -0.00015 0.00094 0.00158
O10 -0.00032 0.00025 -0.00017
O11 -0.01049 0.03117 0.02291
O12 0.01077 0.03278 -0.02341
O13 -0.00009 -0.00006 -0.00010
O14 -0.00099 -0.00039 -0.00024
O15 0.00073 -0.00079 0.00027
O16 0.00030 -0.00007 0.00004
O17 0.00024 0.01225 -0.00010
O18 0.00017 -0.00610 0.00029
O19 -0.00004 -0.00010 0.00030
O20 -0.00017 0.00042 -0.00027
O21 -0.00019 0.00027 0.00031
O22 -0.00012 0.00059 0.00008
O23 0.00046 -0.00520 -0.00024
O24 -0.00075 0.01322 -0.00001
Fe1 -0.00007 0.00134 0.00013
Fe2 0.00112 -0.00001 0.00058
Fe3 -0.00021 0.12481 -0.00045
Fe4 0.00034 -0.00023 0.00032
Fe5 0.06778 0.00751 0.02320
Fe6 0.00013 -0.00212 -0.00019
Fe7 -0.06742 0.00798 -0.02318
Fe8 0.00112 -0.28838 -0.00036
Ni1 0.00010 0.00009 -0.00073
Ni2 -0.00012 0.00097 0.00020
Ni3 -0.00014 0.00005 0.00059
Ni4 -0.00033 0.00014 -0.00021
Ni5 -0.00002 -0.00030 -0.00014
Ni6 0.00016 -0.00036 -0.00022
Ni7 -0.00054 0.00014 -0.00031
Ni8 0.00003 0.00015 -0.00002
Cu1 -0.00026 -0.00054 -0.01032
Cu2 -0.00026 0.00116 0.01046
Cu3 -0.00034 -0.00019 0.01043
Cu4 0.00016 -0.00023 -0.01038
Cu5 0.00026 0.00000 0.00002
Cu6 -0.00076 0.00076 0.00001
Cu7 0.00024 -0.00006 -0.00002
Cu8 -0.00004 -0.00025 -0.00007

Fe8 moved by -0.01299 0.00751 -0.00001
O1 0.00003 0.00024 -0.00018
O2 0.00017 0.00059 -0.00026
O3 0.00026 -0.00071 -0.00108
O4 0.00008 -0.00062 -0.00034
O5 -0.01066 0.00638 -0.00012
O6 -0.02423 0.02970 0.02702
O7 0.00043 0.00015 0.00024
O8 -0.00039 -0.00065 -0.00136
O9 -0.00005 0.00054 0.00026
O10 -0.00007 0.00039 -0.00019
O11 -0.02152 0.02484 0.02292
O12 -0.01122 0.00709 0.00006
O13 0.00001 -0.00011 -0.00006
O14 -0.00093 -0.00011 0.00108
O15 0.00085 -0.00073 0.00028
O16 0.00038 -0.00020 0.00006
O17 -0.03651 0.00573 -0.02608
O18 0.00502 -0.00326 0.00029
O19 -0.00022 -0.00019 0.00034
O20 -0.00023 0.00046 -0.00024
O21 -0.00049 0.00055 0.00163
O22 -0.00038 0.00045 0.00009
O23 0.00518 -0.00256 -0.00030
O24 -0.03374 0.00695 -0.02345
Fe1 -0.00145 0.00043 0.00018
Fe2 0.00165 -0.00092 -0.00002
Fe3 0.02695 0.06259 -0.02342
Fe4 0.00077 -0.00098 -0.00020
Fe5 -0.04072 -0.05498 0.02318
Fe6 -0.00041 -0.00121 0.00040
Fe7 -0.10767 0.06224 -0.00021
Fe8 0.24986 -0.14500 -0.00003
Ni1 0.00008 0.00009 -0.00069
Ni2 -0.00080 0.00059 0.00020
Ni3 -0.00016 0.00004 0.00062
Ni4 0.00030 0.00046 -0.00023
Ni5 0.00000 -0.00031 -0.00017
Ni6 -0.00011 0.00006 0.00005
Ni7 0.00015 0.00054 -0.00031
Ni8 0.00005 0.00015 -0.00004
Cu1 -0.00007 -0.00011 0.00003
Cu2 -0.00042 0.00105 0.01046
Cu3 -0.00044 -0.00014 0.01046
Cu4 0.00031 -0.00026 -0.00010
Cu5 0.00054 0.00019 -0.01041
Cu6 -0.00061 0.00083 -0.00001
Cu7 0.00032 0.00006 -0.00001
Cu8 0.00004 -0.00013 -0.01034

Fe8 moved by 0.01299 -0.00751 0.00001
O1 0.00018 0.00043 -0.00010
O2 -0.00025 0.00085 -0.00028
O3 0.00067 -0.00136 0.00154
O4 0.00027 -0.00048 -0.00024
O5 0.01141 -0.00641 -0.00002
O6 0.02254 -0.02682 -0.02371
O7 0.00029 -0.00005 0.00017
O8 -0.00019 -0.00062 0.00127
O9 -0.00037 0.00052 0.00025
O10 -0.00024 0.00009 -0.00027
O11 0.02390 -0.02887 -0.02621
O12 0.01034 -0.00556 0.00016
O13 -0.00036 0.00007 -0.00002
O14 -0.00082 -0.00038 -0.00154
O15 0.00085 -0.00100 0.00035
O16 0.00002 -0.00001 0.00014
O17 0.03285 -0.00657 0.02301
O18 -0.00458 0.00245 0.00021
O19 0.00016 -0.00042 0.00027
O20 0.00002 0.00032 -0.00023
O21 0.00029 0.00026 -0.00104
O22 0.00009 0.00024 0.00005
O23 -0.00457 0.00303 -0.00035
O24 0.03692 -0.00538 0.02672
Fe1 0.00114 -0.00111 0.00011
Fe2 -0.00112 0.00094 0.00017
Fe3 -0.02702 -0.06270 0.02272
Fe4 -0.00180 0.00055 -0.00014
Fe5 0.04063 0.05497 -0.02305
Fe6 0.00044 0.00029 -0.00061
Fe7 0.10767 -0.06227 -0.00005
Fe8 -0.24990 0.14492 0.00060
Ni1 0.00011 0.00010 -0.00075
Ni2 0.00051 -0.00010 0.00016
Ni3 -0.00013 0.00005 0.00058
Ni4 -0.00007 -0.00016 0.00034
Ni5 -0.00006 -0.00029 -0.00009
Ni6 0.00031 0.00069 -0.00050
Ni7 -0.00029 -0.00034 0.00026
Ni8 0.00001 0.00015 0.00004
Cu1 0.00005 -0.00017 0.00008
Cu2 0.00000 0.00065 -0.01051
Cu3 -0.00030 0.00065 -0.01038
Cu4 0.00058 -0.00061 0.00004
Cu5 0.00011 -0.00036 0.01044
Cu6 -0.00076 0.00071 -0.00001
Cu7 0.00027 0.00011 -0.00003
Cu8 0.00009 -0.00078 0.01049

Fe8 moved by 0.00156 0.00000 -0.01492
O1 0.00040 0.00050 0.00532
O2 -0.00046 0.00008 0.00497
O3 0.00062 -0.00133 0.00535
O4 0.00009 -0.00031 0.00488
O5 0.01506 0.02308 -0.04726
O6 0.01375 -0.02178 -0.04551
O7 0.00040 0.00041 0.00565
O8 0.00002 -0.00011 0.00515
O9 -0.00070 0.00118 0.00550
O10 -0.00014 0.00007 0.00518
O11 0.01503 -0.02347 -0.04722
O12 0.01291 0.02163 -0.04552
O13 -0.00040 -0.00045 0.00516
O14 -0.00066 0.00031 0.00473
O15 0.00094 -0.00106 0.00431
O16 0.00000 0.00014 0.00530
O17 -0.02038 -0.00029 -0.04230
O18 -0.00030 -0.00050 -0.01851
O19 -0.00022 -0.00055 0.00548
O20 -0.00039 -0.00006 0.00387
O21 -0.00037 0.00109 0.00532
O22 0.00001 0.00020 0.00550
O23 -0.00030 0.00024 -0.01892
O24 -0.01960 0.00071 -0.04145
Fe1 0.00033 0.00009 -0.00760
Fe2 0.00021 -0.00112 -0.00708
Fe3 -0.02981 -0.00007 0.05854
Fe4 -0.00067 -0.00034 -0.00745
Fe5 0.02217 -0.01596 0.05503
Fe6 0.00113 -0.00110 -0.00735
Fe7 0.02207 0.01592 0.05450
Fe8 -0.03009 0.00077 0.17964
Ni1 0.00010 0.00008 -0.00577
Ni2 -0.00018 0.00044 -0.00405
Ni3 -0.00017 0.00014 -0.00452
Ni4 -0.00019 0.00014 -0.00393
Ni5 -0.00004 -0.00026 -0.00504
Ni6 0.00039 0.00009 -0.00421
Ni7 -0.00037 0.00049 -0.00407
Ni8 -0.00003 0.00021 -0.00519
Cu1 0.00145 0.00238 -0.01001
Cu2 0.00132 -0.00173 -0.00992
Cu3 0.00116 -0.00235 -0.01001
Cu4 0.00183 0.00203 -0.00985
Cu5 -0.00272 -0.00010 -0.00808
Cu6 -0.00081 0.00091 -0.00023
Cu7 0.00037 0.00022 -0.00029
Cu8 -0.00281 -0.00043 -0.00799

Fe8 moved by -0.00156 0.00000 0.01492
O1 -0.00019 0.00017 -0.00561
O2 0.00038 0.00134 -0.00549
O3 0.00029 -0.00073 -0.00490
O4 0.00026 -0.00079 -0.00546
O5 -0.01290 -0.02057 0.04571
O6 -0.01474 0.02318 0.04704
O7 0.00031 -0.00030 -0.00524
O8 -0.00059 -0.00116 -0.00522
O9 0.00028 -0.00012 -0.00501
O10 -0.00016 0.00040 -0.00564
O11 -0.01325 0.02074 0.04558
O12 -0.01518 -0.02261 0.04709
O13 0.00005 0.00041 -0.00524
O14 -0.00110 -0.00079 -0.00518
O15 0.00075 -0.00066 -0.00366
O16 0.00041 -0.00035 -0.00510
O17 0.01930 -0.00038 0.04154
O18 0.00067 -0.00042 0.01910
O19 0.00016 -0.00005 -0.00487
O20 0.00019 0.00083 -0.00436
O21 0.00018 -0.00030 -0.00474
O22 -0.00030 0.00049 -0.00535
O23 0.00098 0.00034 0.01818
O24 0.02011 0.00067 0.04235
Fe1 -0.00063 -0.00077 0.00787
Fe2 0.00033 0.00114 0.00722
Fe3 0.02972 -0.00004 -0.05921
Fe4 -0.00036 -0.00010 0.00712
Fe5 -0.02225 0.01593 -0.05488
Fe6 -0.00112 0.00019 0.00715
Fe7 -0.02207 -0.01594 -0.05472
Fe8 0.03007 -0.00068 -0.17886
Ni1 0.00009 0.00011 0.00433
Ni2 -0.00012 0.00003 0.00442
Ni3 -0.00012 -0.00006 0.00572
Ni4 0.00041 0.00017 0.00404
Ni5 -0.00002 -0.00034 0.00478
Ni6 -0.00017 0.00065 0.00376
Ni7 0.00025 -0.00029 0.00402
Ni8 0.00009 0.00009 0.00519
Cu1 -0.00143 -0.00258 0.01000
Cu2 -0.00174 0.00345 0.00986
Cu3 -0.00190 0.00284 0.01009
Cu4 -0.00097 -0.00298 0.00991
Cu5 0.00337 -0.00007 0.00817
Cu6 -0.00057 0.00063 0.00013
Cu7 0.00022 -0.00005 0.00033
Cu8 0.00293 -0.00048 0.00808

Ni1 moved by 0.00002 -0.01500 0.00000
O1 0.00673 -0.01997 -0.00808
O2 -0.00020 -0.00208 0.00009
O3 0.00033 -0.00379 0.00044
O4 -0.00744 -0.02702 0.01030
O5 0.00051 0.00026 -0.00027
O6 0.00005 -0.00027 0.00031
O7 0.00176 -0.01084 0.00003
O8 -0.00045 0.00248 0.00045
O9 -0.00036 0.00344 0.00068
O10 0.00040 0.00309 0.00005
O11 0.00032 -0.00037 -0.00032
O12 -0.00060 0.00048 0.00033
O13 0.00029 0.00371 0.00024
O14 0.00089 -0.00041 -0.00228
O15 0.00313 -0.00141 -0.00232
O16 0.00151 -0.01206 -0.00022
O17 0.00003 -0.00034 -0.00025
O18 0.00016 -0.00044 0.00022
O19 -0.00515 -0.01868 0.00752
O20 -0.00163 0.00038 0.00136
O21 -0.00206 -0.00007 0.00249
O22 0.01097 -0.03092 -0.01474
O23 0.00036 0.00029 -0.00030
O24 -0.00030 0.00071 0.00035
Fe1 -0.01047 -0.00308 -0.01475
Fe2 0.00031 0.01580 0.00043
Fe3 -0.00002 -0.00007 -0.00035
Fe4 -0.00079 -0.01534 0.00011
Fe5 -0.00006 0.00001 0.00006
Fe6 -0.01028 -0.00354 -0.01457
Fe7 -0.00001 -0.00002 -0.00012
Fe8 0.00000 0.00005 0.00029
Ni1 -0.00125 0.18960 0.00905
Ni2 0.00695 -0.00261 0.01148
Ni3 0.00035 -0.05104 0.00028
Ni4 0.00025 0.00880 0.00006
Ni5 -0.02771 -0.00712 -0.00494
Ni6 0.00744 -0.00217 0.01147
Ni7 -0.00003 -0.01029 0.00013
Ni8 0.02601 -0.00560 0.00495
Cu1 0.00001 -0.00033 0.00002
Cu2 -0.00018 0.00062 0.00000
Cu3 -0.00036 0.00049 0.00006
Cu4 0.00049 -0.00026 0.00000
Cu5 0.00048 -0.00009 0.00020
Cu6 -0.00052 0.00066 0.00021
Cu7 0.00017 0.00011 -0.00006
Cu8 -0.00014 -0.00056 -0.00009

Ni1 moved by -0.00002 0.01500 0.00000
O1 -0.00790 0.02287 0.00968
O2 0.00010 0.00350 -0.00063
O3 0.00060 0.00173 0.00002
O4 0.00926 0.02800 -0.01280
O5 0.00052 0.00021 -0.00028
O6 0.00005 -0.00032 0.00032
O7 -0.00108 0.01093 0.00037
O8 -0.00008 -0.00375 -0.00051
O9 -0.00010 -0.00238 -0.00021
O10 -0.00063 -0.00261 -0.00043
O11 0.00033 -0.00032 -0.00034
O12 -0.00057 0.00054 0.00030
O13 -0.00072 -0.00374 -0.00039
O14 -0.00265 -0.00003 0.00183
O15 -0.00145 -0.00036 0.00296
O16 -0.00097 0.01189 0.00052
O17 0.00007 -0.00034 -0.00019
O18 0.00021 -0.00048 0.00031
O19 0.00379 0.01603 -0.00523
O20 0.00141 0.00034 -0.00183
O21 0.00188 0.00089 -0.00191
O22 -0.00974 0.02943 0.01279
O23 0.00032 0.00030 -0.00037
O24 -0.00036 0.00067 0.00025
Fe1 0.01019 0.00233 0.01516
Fe2 0.00016 -0.01579 -0.00029
Fe3 -0.00005 -0.00005 -0.00034
Fe4 -0.00025 0.01490 -0.00053
Fe5 -0.00003 -0.00002 0.00007
Fe6 0.01030 0.00270 0.01425
Fe7 0.00000 0.00000 -0.00012
Fe8 0.00000 0.00004 0.00032
Ni1 0.00101 -0.18948 -0.01007
Ni2 -0.00726 0.00303 -0.01122
Ni3 -0.00063 0.05113 0.00090
Ni4 0.00005 -0.00850 0.00000
Ni5 0.02764 0.00652 0.00467
Ni6 -0.00719 0.00296 -0.01180
Ni7 -0.00009 0.01049 -0.00011
Ni8 -0.02596 0.00591 -0.00497
Cu1 -0.00002 0.00006 0.00001
Cu2 -0.00020 0.00102 -0.00009
Cu3 -0.00041 0.00007 0.00005
Cu4 0.00039 -0.00062 0.00004
Cu5 0.00023 -0.00008 -0.00013
Cu6 -0.00086 0.00088 -0.00026
Cu7 0.00041 0.00006 0.00006
Cu8 0.00020 -0.00034 0.00020

Ni1 moved by -0.01299 0.00751 -0.00001
O1 -0.01808 0.01870 0.00946
O2 -0.00229 0.00203 -0.00024
O3 -0.00200 0.00023 0.00005
O4 -0.00961 0.00656 0.00008
O5 0.00056 0.00022 -0.00028
O6 0.00008 -0.00031 0.00032
O7 -0.01945 0.00634 -0.00550
O8 -0.00114 -0.00238 -0.00249
O9 -0.00165 -0.00094 -0.00192
O10 0.00253 -0.00081 -0.00030
O11 0.00036 -0.00033 -0.00036
O12 -0.00054 0.00053 0.00027
O13 0.00231 -0.00151 -0.00025
O14 -0.00003 0.00147 0.00215
O15 0.00159 0.00133 0.00294
O16 -0.03151 0.00643 -0.01400
O17 0.00003 -0.00036 -0.00019
O18 0.00018 -0.00049 0.00032
O19 -0.00895 0.00454 0.00048
O20 0.00206 -0.00104 -0.00027
O21 0.00243 -0.00113 -0.00018
O22 -0.02086 0.02289 0.01278
O23 0.00029 0.00032 -0.00033
O24 -0.00037 0.00070 0.00030
Fe1 0.01291 -0.00773 0.00056
Fe2 -0.00778 -0.00744 0.01443
Fe3 -0.00007 -0.00005 -0.00034
Fe4 -0.01326 0.00712 -0.00035
Fe5 -0.00001 -0.00002 0.00006
Fe6 0.01353 -0.00802 -0.00053
Fe7 0.00002 0.00000 -0.00013
Fe8 -0.00002 0.00004 0.00032
Ni1 0.16787 -0.09538 -0.00613
Ni2 0.00106 0.00778 -0.01131
Ni3 0.00773 0.02550 -0.00429
Ni4 -0.00613 -0.00397 0.01219
Ni5 -0.01970 -0.02054 0.00444
Ni6 0.00106 0.00781 -0.01165
Ni7 -0.00909 0.00528 -0.00017
Ni8 -0.04371 0.02580 0.00013
Cu1 -0.00021 -0.00001 0.00001
Cu2 -0.00036 0.00093 -0.00010
Cu3 -0.00048 0.00017 0.00020
Cu4 0.00027 -0.00053 0.00016
Cu5 0.00039 0.00006 -0.00012
Cu6 -0.00069 0.00097 -0.00027
Cu7 0.00048 -0.00004 0.00000
Cu8 0.00022 -0.00050 0.00007

Ni1 moved by 0.01299 -0.00751 0.00001
O1 0.01723 -0.01581 -0.00796
O2 0.00222 -0.00059 -0.00031
O3 0.00290 -0.00230 0.00042
O4 0.00989 -0.00776 -0.00058
O5 0.00047 0.00025 -0.00028
O6 0.00002 -0.00028 0.00030
O7 0.02254 -0.00607 0.00758
O8 0.00061 0.00108 0.00239
O9 0.00120 0.00200 0.00242
O10 -0.00288 0.00120 -0.00007
O11 0.00030 -0.00036 -0.00030
O12 -0.00063 0.00050 0.00036
O13 -0.00262 0.00155 0.00010
O14 -0.00177 -0.00194 -0.00262
O15 0.00014 -0.00307 -0.00230
O16 0.02924 -0.00687 0.01215
O17 0.00007 -0.00031 -0.00025
O18 0.00019 -0.00043 0.00021
O19 0.00893 -0.00518 0.00013
O20 -0.00229 0.00176 -0.00018
O21 -0.00259 0.00196 0.00073
O22 0.02178 -0.02462 -0.01477
O23 0.00038 0.00027 -0.00034
O24 -0.00029 0.00069 0.00030
Fe1 -0.01323 0.00703 -0.00024
Fe2 0.00825 0.00751 -0.01440
Fe3 -0.00001 -0.00006 -0.00034
Fe4 0.01226 -0.00753 -0.00006
Fe5 -0.00007 0.00000 0.00007
Fe6 -0.01348 0.00716 0.00031
Fe7 -0.00003 -0.00002 -0.00011
Fe8 0.00002 0.00005 0.00030
Ni1 -0.16744 0.09591 0.00536
Ni2 -0.00129 -0.00731 0.01157
Ni3 -0.00801 -0.02541 0.00548
Ni4 0.00639 0.00425 -0.01197
Ni5 0.01965 0.01995 -0.00472
Ni6 -0.00091 -0.00708 0.01132
Ni7 0.00896 -0.00509 0.00019
Ni8 0.04373 -0.02548 -0.00015
Cu1 0.00020 -0.00026 0.00001
Cu2 -0.00002 0.00071 0.00001
Cu3 -0.00029 0.00039 -0.00008
Cu4 0.00062 -0.00035 -0.00012
Cu5 0.00031 -0.00023 0.00019
Cu6 -0.00068 0.00057 0.00021
Cu7 0.00011 0.00021 0.00000
Cu8 -0.00015 -0.00041 0.00005

Ni1 moved by 0.00156 0.00000 -0.01492
O1 0.00771 -0.01183 -0.02825
O2 0.00034 0.00089 0.00552
O3 0.00063 -0.00083 0.00628
O4 0.01164 0.01515 -0.03274
O5 0.00050 0.00021 0.00426
O6 0.00004 -0.00031 0.00477
O7 -0.00826 -0.00083 -0.02459
O8 0.00112 -0.00066 0.00349
O9 0.00069 0.00057 0.00433
O10 -0.00097 0.00076 -0.01102
O11 0.00030 -0.00034 0.00408
O12 -0.00061 0.00051 0.00477
O13 0.00002 0.00057 -0.01209
O14 -0.00186 0.00067 0.00299
O15 0.00027 -0.00055 0.00340
O16 -0.01568 -0.00107 -0.03104
O17 0.00007 -0.00035 0.00419
O18 0.00020 -0.00046 0.00466
O19 0.00696 0.00925 -0.02580
O20 -0.00109 -0.00085 0.00382
O21 -0.00069 0.00001 0.00407
O22 0.01155 -0.01713 -0.03378
O23 0.00035 0.00030 0.00412
O24 -0.00032 0.00069 0.00474
Fe1 -0.00899 -0.01343 -0.01331
Fe2 0.01756 -0.00049 -0.01729
Fe3 0.00000 -0.00006 -0.00539
Fe4 0.00113 0.00006 -0.00956
Fe5 -0.00008 0.00000 -0.00496
Fe6 -0.00876 -0.01352 -0.01453
Fe7 -0.00004 -0.00001 -0.00515
Fe8 0.00005 0.00005 -0.00474
Ni1 -0.02134 0.00971 0.20273
Ni2 -0.00725 0.01074 -0.01138
Ni3 -0.00704 0.00030 0.02650
Ni4 0.01450 -0.00007 -0.01358
Ni5 0.00686 -0.00204 0.02386
Ni6 -0.00705 0.01098 -0.01120
Ni7 0.00108 0.00012 -0.00677
Ni8 0.00654 0.00256 0.02504
Cu1 0.00006 -0.00005 -0.00423
Cu2 -0.00021 0.00090 -0.00417
Cu3 -0.00032 0.00026 -0.00358
Cu4 0.00056 -0.00046 -0.00375
Cu5 0.00029 -0.00007 -0.00358
Cu6 -0.00074 0.00082 -0.00363
Cu7 0.00025 0.00005 -0.00380
Cu8 -0.00001 -0.00053 -0.00369

Ni1 moved by -0.00156 0.00000 0.01492
O1 -0.00837 0.01419 0.02891
O2 -0.00043 0.00053 -0.00607
O3 0.00029 -0.00121 -0.00580
O4 -0.01020 -0.01438 0.03099
O5 0.00053 0.00025 -0.00482
O6 0.00006 -0.00028 -0.00414
O7 0.01007 0.00094 0.02553
O8 -0.00164 -0.00060 -0.00352
O9 -0.00114 0.00047 -0.00388
O10 0.00066 -0.00028 0.01053
O11 0.00035 -0.00035 -0.00474
O12 -0.00056 0.00051 -0.00414
O13 -0.00037 -0.00061 0.01206
O14 0.00009 -0.00110 -0.00339
O15 0.00144 -0.00121 -0.00283
O16 0.01470 0.00087 0.03063
O17 0.00003 -0.00032 -0.00463
O18 0.00018 -0.00046 -0.00413
O19 -0.00785 -0.01142 0.02732
O20 0.00086 0.00158 -0.00427
O21 0.00054 0.00081 -0.00355
O22 -0.01072 0.01586 0.03272
O23 0.00032 0.00029 -0.00480
O24 -0.00034 0.00070 -0.00415
Fe1 0.00883 0.01298 0.01373
Fe2 -0.01672 0.00050 0.01719
Fe3 -0.00008 -0.00005 0.00471
Fe4 -0.00216 -0.00050 0.00911
Fe5 0.00000 -0.00001 0.00509
Fe6 0.00866 0.01239 0.01418
Fe7 0.00003 -0.00002 0.00491
Fe8 -0.00004 0.00003 0.00536
Ni1 0.02127 -0.00954 -0.20355
Ni2 0.00683 -0.01006 0.01158
Ni3 0.00676 -0.00021 -0.02531
Ni4 -0.01461 0.00038 0.01398
Ni5 -0.00691 0.00144 -0.02412
Ni6 0.00741 -0.01046 0.01092
Ni7 -0.00120 0.00007 0.00679
Ni8 -0.00648 -0.00226 -0.02506
Cu1 -0.00007 -0.00022 0.00427
Cu2 -0.00018 0.00075 0.00407
Cu3 -0.00045 0.00030 0.00369
Cu4 0.00033 -0.00043 0.00380
Cu5 0.00042 -0.00010 0.00365
Cu6 -0.00063 0.00072 0.00358
Cu7 0.00034 0.00011 0.00380
Cu8 0.00008 -0.00038 0.00381

Ni2 moved by 0.00002 -0.01500 0.00000
O1 0.00015 -0.00178 -0.00027
O2 -0.00001 0.00074 -0.00026
O3 0.02699 -0.05557 -0.03183
O4 -0.00068 -0.01118 -0.00027
O5 0.00041 0.00022 -0.00044
O6 0.00021 -0.00046 0.00092
O7 -0.00101 -0.00010 0.00135
O8 -0.00031 -0.00065 -0.00038
O9 -0.02734 -0.05178 0.03046
O10 0.00016 -0.01061 -0.00505
O11 0.00044 -0.00036 -0.00050
O12 -0.00073 0.00031 -0.00083
O13 0.00145 -0.00033 -0.00146
O14 -0.00088 -0.00031 -0.00039
O15 -0.00007 0.00277 0.00052
O16 -0.00369 -0.01414 0.00738
O17 0.00004 -0.00016 -0.00039
O18 0.00020 -0.00052 0.00015
O19 -0.00008 0.00203 0.00020
O20 -0.00008 0.00045 -0.00040
O21 0.00142 -0.01087 0.00244
O22 -0.00062 0.00491 0.00036
O23 0.00033 0.00010 -0.00052
O24 -0.00027 0.00085 0.00011
Fe1 -0.00016 -0.00079 0.00042
Fe2 0.03798 -0.00678 0.00797
Fe3 -0.00008 0.00069 -0.00015
Fe4 -0.00079 -0.00021 -0.00028
Fe5 0.00043 -0.00005 0.00051
Fe6 0.00096 -0.07429 -0.00233
Fe7 -0.00042 -0.00001 -0.00021
Fe8 -0.00002 -0.00069 0.00051
Ni1 0.00719 -0.00271 0.01053
Ni2 -0.00566 0.23838 -0.00127
Ni3 -0.00708 -0.00289 -0.01131
Ni4 0.00031 0.00015 0.00055
Ni5 -0.00001 -0.01062 -0.00026
Ni6 0.00009 0.00079 -0.00006
Ni7 -0.02797 -0.00547 -0.00633
Ni8 -0.00018 0.00909 -0.00024
Cu1 -0.00001 -0.00013 0.00014
Cu2 -0.00050 0.00134 -0.00653
Cu3 -0.00038 0.00028 0.00022
Cu4 0.00054 0.00021 0.00685
Cu5 0.00035 -0.00007 0.00018
Cu6 -0.00078 0.00093 -0.00002
Cu7 0.00030 0.00007 0.00015
Cu8 -0.00020 -0.00062 0.00010

Ni2 moved by -0.00002 0.01500 0.00000
O1 0.00006 0.00244 -0.00002
O2 -0.00007 0.00069 -0.00027
O3 -0.02333 0.04968 0.02936
O4 0.00108 0.01006 -0.00028
O5 0.00062 0.00024 -0.00011
O6 -0.00011 -0.00013 -0.00030
O7 0.00172 0.00018 -0.00094
O8 -0.00026 -0.00063 0.00031
O9 0.02966 0.05694 -0.03303
O10 -0.00136 0.01250 0.00591
O11 0.00021 -0.00033 -0.00016
O12 -0.00044 0.00071 0.00145
O13 -0.00180 0.00031 0.00137
O14 -0.00088 -0.00017 -0.00006
O15 0.00182 -0.00448 0.00013
O16 0.00313 0.01241 -0.00571
O17 0.00005 -0.00052 -0.00005
O18 0.00017 -0.00040 0.00038
O19 0.00004 -0.00263 0.00042
O20 -0.00012 0.00033 -0.00007
O21 -0.00103 0.01166 -0.00158
O22 0.00027 -0.00422 -0.00024
O23 0.00034 0.00049 -0.00016
O24 -0.00038 0.00054 0.00048
Fe1 -0.00014 0.00012 -0.00013
Fe2 -0.03751 0.00675 -0.00787
Fe3 0.00000 -0.00080 -0.00054
Fe4 -0.00023 -0.00023 -0.00004
Fe5 -0.00052 0.00002 -0.00038
Fe6 -0.00078 0.07339 0.00193
Fe7 0.00041 -0.00001 -0.00003
Fe8 0.00003 0.00077 0.00010
Ni1 -0.00697 0.00294 -0.01188
Ni2 0.00099 -0.23802 0.00471
Ni3 0.00679 0.00294 0.01261
Ni4 -0.00009 0.00015 -0.00043
Ni5 -0.00007 0.01002 -0.00005
Ni6 0.00012 -0.00005 -0.00039
Ni7 0.02779 0.00565 0.00630
Ni8 0.00031 -0.00878 0.00016
Cu1 0.00000 -0.00013 -0.00012
Cu2 0.00012 0.00028 0.00644
Cu3 -0.00040 0.00028 -0.00010
Cu4 0.00036 -0.00106 -0.00682
Cu5 0.00035 -0.00009 -0.00011
Cu6 -0.00059 0.00061 -0.00005
Cu7 0.00029 0.00010 -0.00015
Cu8 0.00025 -0.00029 0.00004

Ni2 moved by -0.01299 0.00751 -0.00001
O1 -0.00176 0.00143 0.00004
O2 -0.00004 0.00073 -0.00026
O3 -0.03163 0.04486 0.02933
O4 -0.01176 0.00309 -0.00598
O5 0.00067 0.00014 -0.00011
O6 0.00000 -0.00007 -0.00031
O7 0.00230 -0.00120 0.00041
O8 -0.00023 -0.00066 0.00012
O9 -0.00951 0.00686 -0.00158
O10 -0.01010 0.00718 0.00594
O11 0.00038 -0.00024 -0.00017
O12 -0.00042 0.00048 0.00049
O13 0.00018 0.00150 0.00144
O14 -0.00094 -0.00019 -0.00005
O15 0.00345 -0.00350 0.00011
O16 -0.00934 0.00465 0.00014
O17 -0.00001 -0.00043 -0.00006
O18 0.00014 -0.00042 0.00038
O19 -0.00091 -0.00137 -0.00085
O20 -0.00012 0.00036 0.00010
O21 -0.06409 0.00283 -0.03306
O22 0.00376 -0.00232 -0.00023
O23 0.00017 0.00039 -0.00016
O24 -0.00057 0.00066 0.00145
Fe1 -0.00002 -0.00009 -0.00051
Fe2 -0.06333 0.03773 0.00224
Fe3 -0.00025 -0.00041 -0.00025
Fe4 -0.00064 -0.00047 -0.00005
Fe5 0.00018 0.00042 -0.00037
Fe6 0.01319 0.03571 -0.00807
Fe7 0.00064 -0.00043 -0.00031
Fe8 -0.00065 0.00039 0.00011
Ni1 0.00126 0.00767 -0.01192
Ni2 0.20553 -0.11976 0.00470
Ni3 0.00739 -0.00465 0.00070
Ni4 -0.00018 0.00032 -0.00010
Ni5 -0.00899 0.00486 -0.00012
Ni6 0.00047 0.00014 -0.00039
Ni7 -0.01893 -0.02134 0.00626
Ni8 -0.00586 -0.00447 0.01185
Cu1 0.00001 -0.00014 -0.00011
Cu2 0.00006 0.00027 0.00646
Cu3 -0.00038 0.00029 -0.00008
Cu4 0.00019 -0.00056 0.00004
Cu5 0.00035 -0.00009 -0.00011
Cu6 -0.00060 0.00061 -0.00005
Cu7 0.00029 0.00010 -0.00017
Cu8 0.00060 -0.00066 -0.00683

Ni2 moved by 0.01299 -0.00751 0.00001
O1 0.00197 -0.00076 -0.00034
O2 -0.00004 0.00071 -0.00026
O3 0.03449 -0.05120 -0.03179
O4 0.01395 -0.00412 0.00687
O5 0.00036 0.00033 -0.00044
O6 0.00010 -0.00052 0.00092
O7 -0.00160 0.00128 0.00001
O8 -0.00034 -0.00062 -0.00020
O9 0.00881 -0.00630 0.00235
O10 0.00900 -0.00522 -0.00507
O11 0.00028 -0.00045 -0.00049
O12 -0.00075 0.00054 0.00014
O13 -0.00055 -0.00153 -0.00152
O14 -0.00082 -0.00030 -0.00040
O15 -0.00181 0.00173 0.00055
O16 0.00974 -0.00491 0.00010
O17 0.00011 -0.00025 -0.00038
O18 0.00023 -0.00051 0.00015
O19 0.00087 0.00076 0.00145
O20 -0.00008 0.00042 -0.00058
O21 0.05895 -0.00235 0.03056
O22 -0.00401 0.00306 0.00035
O23 0.00051 0.00020 -0.00052
O24 -0.00008 0.00072 -0.00086
Fe1 -0.00028 -0.00059 0.00080
Fe2 0.06378 -0.03785 -0.00229
Fe3 0.00017 0.00030 -0.00044
Fe4 -0.00039 0.00004 -0.00027
Fe5 -0.00026 -0.00044 0.00051
Fe6 -0.01309 -0.03659 0.00782
Fe7 -0.00064 0.00040 0.00007
Fe8 0.00066 -0.00030 0.00051
Ni1 -0.00112 -0.00748 0.01057
Ni2 -0.20352 0.12397 -0.00126
Ni3 -0.00773 0.00467 0.00042
Ni4 0.00040 -0.00002 0.00021
Ni5 0.00895 -0.00544 -0.00019
Ni6 -0.00026 0.00060 -0.00005
Ni7 0.01885 0.02157 -0.00629
Ni8 0.00595 0.00476 -0.01176
Cu1 -0.00001 -0.00013 0.00013
Cu2 -0.00043 0.00136 -0.00656
Cu3 -0.00039 0.00027 0.00019
Cu4 0.00071 -0.00031 0.00003
Cu5 0.00036 -0.00008 0.00018
Cu6 -0.00078 0.00093 -0.00003
Cu7 0.00030 0.00008 0.00017
Cu8 -0.00057 -0.00023 0.00694

Ni2 moved by 0.00156 0.00000 -0.01492
O1 0.00039 0.00071 0.00442
O2 -0.00029 0.00030 0.00339
O3 0.01946 -0.03237 -0.04288
O4 -0.00387 -0.00186 -0.02334
O5 0.00044 0.00013 0.00332
O6 -0.00012 -0.00004 0.00400
O7 -0.00023 -0.00086 0.00373
O8 -0.00010 -0.00029 0.00362
O9 0.02186 0.03117 -0.04348
O10 0.00327 -0.00349 -0.02459
O11 0.00024 -0.00025 0.00322
O12 -0.00073 0.00026 0.00400
O13 -0.00114 0.00089 0.00332
O14 -0.00073 0.00012 0.00320
O15 0.00092 -0.00114 -0.00928
O16 0.00558 0.00388 -0.02375
O17 0.00019 -0.00035 0.00334
O18 0.00016 -0.00042 0.00313
O19 0.00131 -0.00065 0.00388
O20 -0.00039 -0.00003 0.00342
O21 -0.02616 -0.00186 -0.03793
O22 -0.00053 0.00020 -0.01301
O23 0.00036 0.00030 0.00318
O24 -0.00001 0.00066 0.00380
Fe1 -0.00046 -0.00005 -0.00520
Fe2 0.00996 0.00864 0.03556
Fe3 0.00032 -0.00003 -0.00441
Fe4 -0.00002 -0.00030 -0.00560
Fe5 -0.00026 0.00023 -0.00393
Fe6 -0.01484 0.00216 0.03702
Fe7 -0.00024 -0.00024 -0.00414
Fe8 0.00010 0.00003 -0.00392
Ni1 -0.00703 0.01054 -0.01214
Ni2 -0.02320 -0.00235 0.17856
Ni3 -0.00711 -0.01110 -0.01071
Ni4 0.00025 0.00025 -0.00291
Ni5 0.00099 -0.00005 -0.00685
Ni6 0.00000 0.00018 -0.00281
Ni7 0.00752 -0.00324 0.02171
Ni8 0.01412 -0.00024 -0.01340
Cu1 0.00000 -0.00012 -0.00307
Cu2 0.00166 -0.00237 -0.00793
Cu3 -0.00040 0.00026 -0.00297
Cu4 0.00234 0.00273 -0.00785
Cu5 0.00035 -0.00009 -0.00298
Cu6 -0.00060 0.00063 -0.00108
Cu7 0.00030 0.00010 -0.00307
Cu8 -0.00372 -0.00043 -0.00657

Ni2 moved by -0.00156 0.00000 0.01492
O1 -0.00019 -0.00005 -0.00474
O2 0.00021 0.00114 -0.00391
O3 -0.01745 0.02832 0.04271
O4 0.00534 0.00072 0.02346
O5 0.00059 0.00033 -0.00387
O6 0.00021 -0.00054 -0.00337
O7 0.00093 0.00093 -0.00329
O8 -0.00047 -0.00100 -0.00369
O9 -0.02123 -0.02804 0.04334
O10 -0.00434 0.00529 0.02511
O11 0.00041 -0.00044 -0.00387
O12 -0.00045 0.00075 -0.00336
O13 0.00076 -0.00090 -0.00336
O14 -0.00103 -0.00060 -0.00363
O15 0.00075 -0.00057 0.00985
O16 -0.00599 -0.00557 0.02508
O17 -0.00009 -0.00033 -0.00377
O18 0.00021 -0.00050 -0.00260
O19 -0.00134 0.00003 -0.00323
O20 0.00020 0.00080 -0.00388
O21 0.02484 0.00271 0.03841
O22 0.00026 0.00048 0.01320
O23 0.00032 0.00029 -0.00385
O24 -0.00063 0.00072 -0.00320
Fe1 0.00018 -0.00063 0.00548
Fe2 -0.00941 -0.00863 -0.03536
Fe3 -0.00040 -0.00008 0.00371
Fe4 -0.00102 -0.00011 0.00527
Fe5 0.00017 -0.00024 0.00405
Fe6 0.01486 -0.00308 -0.03717
Fe7 0.00023 0.00021 0.00389
Fe8 -0.00009 0.00006 0.00453
Ni1 0.00735 -0.01054 0.01085
Ni2 0.02238 0.00292 -0.18026
Ni3 0.00697 0.01141 0.01208
Ni4 -0.00003 0.00003 0.00302
Ni5 -0.00106 -0.00055 0.00651
Ni6 0.00021 0.00056 0.00235
Ni7 -0.00762 0.00338 -0.02172
Ni8 -0.01438 0.00054 0.01366
Cu1 0.00000 -0.00015 0.00309
Cu2 -0.00200 0.00391 0.00780
Cu3 -0.00038 0.00030 0.00308
Cu4 -0.00140 -0.00350 0.00784
Cu5 0.00036 -0.00007 0.00304
Cu6 -0.00078 0.00091 0.00104
Cu7 0.00029 0.00007 0.00306
Cu8 0.00369 -0.00048 0.00667

Ni3 moved by 0.00002 -0.01500 0.00000
O1 -0.01193 -0.03153 0.01490
O2 0.00014 0.00346 -0.00042
O3 0.00056 0.00181 0.00020
O4 0.00504 -0.01981 -0.00843
O5 0.00052 0.00020 -0.00037
O6 0.00005 -0.00032 0.00024
O7 -0.00031 0.00292 -0.00002
O8 -0.00014 -0.00353 -0.00055
O9 -0.00002 -0.00241 -0.00032
O10 -0.00123 -0.01003 -0.00043
O11 0.00033 -0.00032 -0.00042
O12 -0.00058 0.00054 0.00023
O13 -0.00079 -0.01147 -0.00003
O14 -0.00345 -0.00069 0.00227
O15 -0.00113 -0.00099 0.00214
O16 -0.00024 0.00366 0.00012
O17 0.00008 -0.00032 -0.00027
O18 0.00020 -0.00046 0.00020
O19 0.00630 -0.02626 -0.01027
O20 0.00182 -0.00007 -0.00254
O21 0.00145 0.00033 -0.00131
O22 -0.00664 -0.01933 0.00737
O23 0.00031 0.00031 -0.00048
O24 -0.00035 0.00069 0.00018
Fe1 0.00969 -0.00312 0.01480
Fe2 0.00039 -0.01509 -0.00015
Fe3 -0.00003 -0.00005 -0.00024
Fe4 -0.00002 0.01551 -0.00100
Fe5 -0.00004 0.00000 0.00017
Fe6 0.00995 -0.00289 0.01476
Fe7 -0.00001 -0.00003 -0.00002
Fe8 -0.00001 0.00004 0.00041
Ni1 -0.00004 -0.05099 -0.00046
Ni2 -0.00721 -0.00265 -0.01192
Ni3 0.00543 0.18942 -0.00706
Ni4 0.00012 -0.01024 0.00002
Ni5 0.02635 -0.00640 0.00499
Ni6 -0.00696 -0.00291 -0.01185
Ni7 -0.00019 0.00886 -0.00027
Ni8 -0.02727 -0.00627 -0.00461
Cu1 -0.00002 0.00003 0.00007
Cu2 -0.00021 0.00101 -0.00003
Cu3 -0.00040 0.00008 0.00011
Cu4 0.00042 -0.00063 0.00010
Cu5 0.00018 -0.00018 -0.00011
Cu6 -0.00081 0.00078 -0.00010
Cu7 0.00046 -0.00003 0.00022
Cu8 0.00016 -0.00044 0.00020

Ni3 moved by -0.00002 0.01500 0.00000
O1 0.01059 0.02999 -0.01306
O2 -0.00018 -0.00204 -0.00007
O3 0.00031 -0.00386 0.00022
O4 -0.00338 0.01660 0.00612
O5 0.00051 0.00026 -0.00019
O6 0.00005 -0.00027 0.00039
O7 0.00093 -0.00281 0.00035
O8 -0.00044 0.00225 0.00046
O9 -0.00038 0.00346 0.00083
O10 0.00093 0.01055 -0.00002
O11 0.00032 -0.00037 -0.00024
O12 -0.00059 0.00049 0.00041
O13 0.00033 0.01139 -0.00015
O14 0.00168 0.00017 -0.00272
O15 0.00283 -0.00069 -0.00149
O16 0.00073 -0.00387 0.00016
O17 0.00002 -0.00036 -0.00017
O18 0.00017 -0.00046 0.00033
O19 -0.00779 0.02772 0.01279
O20 -0.00203 0.00087 0.00206
O21 -0.00163 0.00042 0.00189
O22 0.00771 0.02222 -0.00908
O23 0.00037 0.00027 -0.00020
O24 -0.00031 0.00070 0.00042
Fe1 -0.00998 0.00254 -0.01442
Fe2 0.00016 0.01512 0.00037
Fe3 -0.00005 -0.00007 -0.00046
Fe4 -0.00094 -0.01595 0.00067
Fe5 -0.00005 -0.00002 -0.00004
Fe6 -0.00996 0.00189 -0.01508
Fe7 0.00000 0.00000 -0.00022
Fe8 0.00001 0.00005 0.00021
Ni1 0.00023 0.05118 -0.00096
Ni2 0.00692 0.00317 0.01217
Ni3 -0.00528 -0.18928 0.00784
Ni4 0.00009 0.01053 0.00002
Ni5 -0.02640 0.00580 -0.00523
Ni6 0.00716 0.00361 0.01151
Ni7 -0.00002 -0.00865 0.00027
Ni8 0.02734 0.00658 0.00461
Cu1 0.00002 -0.00030 -0.00005
Cu2 -0.00018 0.00063 -0.00005
Cu3 -0.00038 0.00048 0.00000
Cu4 0.00048 -0.00025 -0.00007
Cu5 0.00053 0.00001 0.00017
Cu6 -0.00056 0.00077 0.00004
Cu7 0.00013 0.00020 -0.00022
Cu8 -0.00009 -0.00047 -0.00008

Ni3 moved by -0.01299 0.00751 -0.00001
O1 -0.01003 0.00703 0.00003
O2 -0.00166 -0.00097 -0.00189
O3 -0.00068 -0.00268 -0.00166
O4 -0.01272 0.01139 0.00616
O5 0.00054 0.00025 -0.00025
O6 0.00007 -0.00028 0.00035
O7 0.00372 -0.00175 0.00024
O8 -0.00293 0.00088 0.00013
O9 -0.00268 0.00215 0.00078
O10 -0.02003 0.00413 -0.00754
O11 0.00036 -0.00035 -0.00026
O12 -0.00055 0.00050 0.00038
O13 -0.02750 0.00434 -0.01247
O14 0.00204 -0.00183 -0.00055
O15 0.00334 -0.00219 0.00033
O16 0.00321 -0.00245 0.00010
O17 0.00002 -0.00033 -0.00016
O18 0.00015 -0.00044 0.00032
O19 -0.01761 0.02066 0.01323
O20 0.00052 0.00238 0.00170
O21 0.00064 0.00179 0.00189
O22 -0.00960 0.00453 0.00030
O23 0.00032 0.00027 -0.00022
O24 -0.00035 0.00067 0.00041
Fe1 0.00307 0.01005 -0.01476
Fe2 -0.01287 0.00760 0.00044
Fe3 -0.00006 -0.00006 -0.00042
Fe4 -0.00860 -0.00865 0.01487
Fe5 -0.00003 -0.00001 -0.00002
Fe6 0.00299 0.00942 -0.01503
Fe7 0.00001 -0.00001 -0.00020
Fe8 -0.00001 0.00004 0.00023
Ni1 0.00828 0.02609 -0.00598
Ni2 0.00750 -0.00427 0.00054
Ni3 0.16234 -0.09008 0.00289
Ni4 -0.00905 0.00541 0.00003
Ni5 -0.04438 0.02522 -0.00025
Ni6 0.00797 -0.00408 -0.00030
Ni7 -0.00616 -0.00450 0.01212
Ni8 -0.01947 -0.02057 0.00474
Cu1 -0.00013 -0.00024 0.00006
Cu2 -0.00025 0.00071 0.00005
Cu3 -0.00054 0.00036 -0.00001
Cu4 0.00027 -0.00037 -0.00005
Cu5 0.00051 -0.00014 0.00001
Cu6 -0.00053 0.00066 -0.00003
Cu7 0.00032 0.00025 -0.00019
Cu8 0.00011 -0.00035 -0.00006

Ni3 moved by 0.01299 -0.00751 0.00001
O1 0.01034 -0.00624 -0.00041
O2 0.00162 0.00239 0.00137
O3 0.00155 0.00064 0.00210
O4 0.01419 -0.01464 -0.00843
O5 0.00049 0.00022 -0.00030
O6 0.00003 -0.00031 0.00028
O7 -0.00297 0.00193 0.00008
O8 0.00237 -0.00214 -0.00022
O9 0.00226 -0.00111 -0.00026
O10 0.01730 -0.00372 0.00537
O11 0.00030 -0.00034 -0.00040
O12 -0.00063 0.00052 0.00026
O13 0.02988 -0.00423 0.01451
O14 -0.00382 0.00131 0.00013
O15 -0.00163 0.00050 0.00028
O16 -0.00285 0.00217 0.00018
O17 0.00008 -0.00034 -0.00028
O18 0.00022 -0.00048 0.00021
O19 0.01629 -0.01892 -0.01060
O20 -0.00077 -0.00159 -0.00216
O21 -0.00079 -0.00103 -0.00131
O22 0.00925 -0.00383 -0.00014
O23 0.00035 0.00032 -0.00046
O24 -0.00030 0.00071 0.00019
Fe1 -0.00346 -0.01069 0.01514
Fe2 0.01338 -0.00760 -0.00023
Fe3 -0.00002 -0.00006 -0.00027
Fe4 0.00763 0.00817 -0.01509
Fe5 -0.00006 0.00000 0.00014
Fe6 -0.00287 -0.01035 0.01471
Fe7 -0.00002 -0.00002 -0.00004
Fe8 0.00002 0.00004 0.00038
Ni1 -0.00809 -0.02590 0.00455
Ni2 -0.00776 0.00482 -0.00012
Ni3 -0.16287 0.08982 -0.00237
Ni4 0.00928 -0.00511 0.00001
Ni5 0.04436 -0.02583 0.00002
Ni6 -0.00781 0.00474 -0.00020
Ni7 0.00599 0.00471 -0.01229
Ni8 0.01952 0.02086 -0.00473
Cu1 0.00012 -0.00003 -0.00004
Cu2 -0.00014 0.00094 -0.00014
Cu3 -0.00023 0.00020 0.00013
Cu4 0.00062 -0.00051 0.00008
Cu5 0.00019 -0.00003 0.00005
Cu6 -0.00084 0.00088 -0.00003
Cu7 0.00026 -0.00008 0.00019
Cu8 -0.00005 -0.00056 0.00018

Ni3 moved by 0.00156 0.00000 -0.01492
O1 0.01215 0.01685 -0.03280
O2 0.00086 0.00055 0.00395
O3 0.00176 -0.00090 0.00368
O4 0.00774 -0.01211 -0.02872
O5 0.00050 0.00022 0.00425
O6 0.00003 -0.00030 0.00476
O7 -0.00060 -0.00034 -0.01074
O8 -0.00014 -0.00060 0.00607
O9 0.00013 0.00045 0.00606
O10 -0.01007 0.00005 -0.02528
O11 0.00031 -0.00033 0.00418
O12 -0.00061 0.00052 0.00489
O13 -0.01495 -0.00022 -0.03046
O14 -0.00133 -0.00059 0.00302
O15 0.00001 -0.00165 0.00346
O16 0.00030 -0.00056 -0.01216
O17 0.00007 -0.00035 0.00424
O18 0.00020 -0.00046 0.00471
O19 0.00933 -0.01335 -0.03128
O20 -0.00071 0.00080 0.00362
O21 -0.00107 0.00162 0.00433
O22 0.00903 0.01404 -0.02790
O23 0.00035 0.00030 0.00417
O24 -0.00032 0.00069 0.00480
Fe1 -0.00887 0.01238 -0.01420
Fe2 0.00197 -0.00040 -0.00893
Fe3 0.00001 -0.00006 -0.00546
Fe4 0.01640 0.00003 -0.01712
Fe5 -0.00009 0.00000 -0.00502
Fe6 -0.00911 0.01271 -0.01367
Fe7 -0.00004 -0.00001 -0.00521
Fe8 0.00004 0.00006 -0.00481
Ni1 -0.00669 -0.00027 0.02520
Ni2 -0.00742 -0.01106 -0.01132
Ni3 -0.02126 -0.00788 0.20393
Ni4 0.00128 -0.00011 -0.00660
Ni5 0.00676 0.00186 0.02475
Ni6 -0.00704 -0.01045 -0.01211
Ni7 0.01457 0.00002 -0.01375
Ni8 0.00656 -0.00171 0.02429
Cu1 0.00011 -0.00008 -0.00384
Cu2 -0.00012 0.00087 -0.00370
Cu3 -0.00040 0.00020 -0.00412
Cu4 0.00051 -0.00053 -0.00427
Cu5 0.00027 -0.00015 -0.00365
Cu6 -0.00076 0.00074 -0.00368
Cu7 0.00026 0.00016 -0.00380
Cu8 0.00001 -0.00043 -0.00375

Ni3 moved by -0.00156 0.00000 0.01492
O1 -0.01307 -0.01819 0.03374
O2 -0.00091 0.00087 -0.00444
O3 -0.00089 -0.00115 -0.00328
O4 -0.00651 0.00941 0.02722
O5 0.00053 0.00025 -0.00480
O6 0.00007 -0.00029 -0.00413
O7 0.00131 0.00044 0.01118
O8 -0.00043 -0.00067 -0.00618
O9 -0.00054 0.00060 -0.00554
O10 0.00865 0.00046 0.02430
O11 0.00034 -0.00036 -0.00484
O12 -0.00057 0.00050 -0.00425
O13 0.01600 0.00014 0.03100
O14 -0.00046 0.00007 -0.00340
O15 0.00170 -0.00002 -0.00286
O16 0.00010 0.00035 0.01231
O17 0.00003 -0.00032 -0.00468
O18 0.00017 -0.00046 -0.00418
O19 -0.01050 0.01458 0.03306
O20 0.00048 0.00000 -0.00404
O21 0.00091 -0.00088 -0.00379
O22 -0.00846 -0.01168 0.02711
O23 0.00033 0.00029 -0.00484
O24 -0.00034 0.00070 -0.00420
Fe1 0.00870 -0.01325 0.01461
Fe2 -0.00144 0.00044 0.00918
Fe3 -0.00008 -0.00006 0.00476
Fe4 -0.01773 -0.00045 0.01703
Fe5 0.00000 -0.00002 0.00515
Fe6 0.00898 -0.01340 0.01332
Fe7 0.00003 -0.00001 0.00496
Fe8 -0.00003 0.00003 0.00542
Ni1 0.00688 0.00046 -0.02664
Ni2 0.00700 0.01130 0.01150
Ni3 0.02123 0.00805 -0.20335
Ni4 -0.00106 0.00041 0.00664
Ni5 -0.00682 -0.00246 -0.02500
Ni6 0.00738 0.01143 0.01185
Ni7 -0.01437 0.00018 0.01341
Ni8 -0.00650 0.00202 -0.02429
Cu1 -0.00012 -0.00019 0.00385
Cu2 -0.00027 0.00078 0.00362
Cu3 -0.00037 0.00036 0.00424
Cu4 0.00038 -0.00036 0.00429
Cu5 0.00043 -0.00002 0.00371
Cu6 -0.00061 0.00080 0.00362
Cu7 0.00032 0.00001 0.00379
Cu8 0.00006 -0.00048 0.00387

Ni4 moved by 0.00002 -0.01500 0.00000
O1 -0.00095 -0.01134 0.00551
O2 0.00068 -0.00973 0.00033
O3 0.00050 -0.00100 0.00047
O4 0.00167 -0.00079 -0.00127
O5 0.00046 0.00038 -0.00007
O6 0.00006 -0.00049 0.00056
O7 0.00088 0.00483 -0.00011
O8 0.00083 0.00285 -0.00025
O9 -0.00022 0.00050 0.00047
O10 0.00001 0.00239 0.00021
O11 0.00031 -0.00040 -0.00015
O12 -0.00057 0.00068 0.00056
O13 0.00031 -0.01121 0.00134
O14 -0.02399 -0.05118 0.03179
O15 0.00081 -0.00094 0.00039
O16 0.00019 -0.00232 0.00036
O17 -0.00010 -0.00046 -0.00073
O18 0.00028 -0.00047 0.00048
O19 0.00215 -0.01125 -0.00482
O20 0.02825 -0.05425 -0.03186
O21 -0.00008 0.00043 0.00070
O22 -0.00158 -0.00018 0.00158
O23 0.00049 0.00009 0.00093
O24 -0.00044 0.00069 0.00055
Fe1 -0.04017 -0.00687 -0.01053
Fe2 0.00025 0.00053 -0.00027
Fe3 -0.00051 -0.00008 -0.00086
Fe4 -0.00167 -0.07413 0.00203
Fe5 0.00000 -0.00073 -0.00023
Fe6 -0.00021 -0.00044 -0.00081
Fe7 0.00006 0.00072 -0.00039
Fe8 0.00037 0.00005 0.00033
Ni1 0.00031 0.00876 -0.00089
Ni2 0.00005 0.00024 0.00031
Ni3 -0.00005 -0.01035 0.00038
Ni4 0.00473 0.23472 0.00074
Ni5 -0.00700 -0.00355 -0.01210
Ni6 0.02644 -0.00472 0.00558
Ni7 -0.00006 -0.00021 -0.00021
Ni8 0.00710 -0.00233 0.01147
Cu1 0.00026 -0.00030 -0.00020
Cu2 -0.00019 0.00081 -0.00025
Cu3 -0.00032 0.00043 0.00009
Cu4 0.00045 -0.00043 -0.00018
Cu5 0.00063 0.00023 0.00631
Cu6 -0.00068 0.00077 -0.00022
Cu7 0.00018 0.00073 -0.00686
Cu8 0.00003 -0.00046 -0.00016

Ni4 moved by -0.00002 0.01500 0.00000
O1 0.00207 0.01346 -0.00722
O2 -0.00130 0.01121 -0.00119
O3 0.00041 -0.00106 -0.00003
O4 -0.00131 -0.00033 0.00070
O5 0.00056 0.00009 -0.00047
O6 0.00004 -0.00010 0.00007
O7 -0.00011 -0.00473 0.00054
O8 -0.00146 -0.00410 0.00018
O9 -0.00020 0.00056 0.00003
O10 -0.00035 -0.00191 -0.00068
O11 0.00034 -0.00029 -0.00051
O12 -0.00060 0.00034 0.00008
O13 -0.00070 0.01118 -0.00143
O14 0.01965 0.04704 -0.02947
O15 0.00088 -0.00079 0.00025
O16 0.00022 0.00210 -0.00014
O17 0.00020 -0.00021 0.00030
O18 0.00010 -0.00046 0.00005
O19 -0.00132 0.00918 0.00409
O20 -0.03128 0.05916 0.03456
O21 -0.00010 0.00037 -0.00012
O22 0.00129 0.00090 -0.00143
O23 0.00019 0.00050 -0.00159
O24 -0.00022 0.00069 0.00005
Fe1 0.03984 0.00607 0.01088
Fe2 0.00029 -0.00051 0.00041
Fe3 0.00043 -0.00004 0.00017
Fe4 0.00050 0.07368 -0.00216
Fe5 -0.00009 0.00071 0.00036
Fe6 0.00023 -0.00047 0.00060
Fe7 -0.00006 -0.00074 0.00015
Fe8 -0.00036 0.00004 0.00028
Ni1 -0.00020 -0.00855 -0.00047
Ni2 -0.00034 0.00024 0.00005
Ni3 -0.00022 0.01042 0.00089
Ni4 -0.00006 -0.23482 -0.00373
Ni5 0.00694 0.00299 0.01175
Ni6 -0.02622 0.00548 -0.00602
Ni7 -0.00007 0.00041 0.00015
Ni8 -0.00706 0.00258 -0.01157
Cu1 -0.00025 0.00003 0.00020
Cu2 -0.00020 0.00083 0.00016
Cu3 -0.00046 0.00013 0.00004
Cu4 0.00044 -0.00045 0.00022
Cu5 0.00007 -0.00042 -0.00623
Cu6 -0.00069 0.00078 0.00016
Cu7 0.00041 -0.00053 0.00687
Cu8 0.00003 -0.00045 0.00028

Ni4 moved by -0.01299 0.00751 -0.00001
O1 -0.00953 0.00579 -0.00143
O2 -0.05648 0.00988 -0.03036
O3 0.00040 -0.00103 0.00034
O4 0.00072 0.00096 0.00095
O5 0.00035 0.00010 0.00067
O6 -0.00013 -0.00019 0.00026
O7 0.00362 -0.00207 0.00046
O8 0.00128 -0.00118 0.00012
O9 -0.00024 0.00056 0.00020
O10 -0.00128 -0.00078 -0.00164
O11 0.00031 -0.00034 -0.00037
O12 -0.00064 0.00042 0.00025
O13 -0.01331 0.00622 -0.00654
O14 -0.00875 0.00607 -0.00203
O15 0.00089 -0.00086 0.00025
O16 -0.00169 0.00098 0.00003
O17 0.00013 -0.00040 -0.00025
O18 0.00024 -0.00037 0.00023
O19 -0.01039 0.00483 0.00431
O20 -0.03950 0.05384 0.03360
O21 -0.00010 0.00042 0.00006
O22 0.00169 -0.00063 -0.00011
O23 0.00036 0.00054 -0.00144
O24 -0.00016 0.00060 0.00024
Fe1 -0.02664 -0.03355 0.01289
Fe2 0.00076 -0.00029 0.00014
Fe3 0.00066 -0.00044 -0.00028
Fe4 0.01367 0.03721 -0.01067
Fe5 -0.00072 0.00039 0.00014
Fe6 -0.00010 -0.00069 0.00034
Fe7 -0.00025 -0.00042 0.00023
Fe8 0.00023 0.00042 0.00007
Ni1 -0.00626 -0.00414 0.01133
Ni2 -0.00043 0.00041 0.00022
Ni3 -0.00935 0.00523 0.00081
Ni4 0.19596 -0.11707 -0.00147
Ni5 0.00762 -0.00461 0.00005
Ni6 -0.04416 0.02560 -0.00020
Ni7 0.00003 0.00027 -0.00032
Ni8 0.00126 0.00769 -0.01163
Cu1 0.00019 0.00032 -0.00654
Cu2 -0.00021 0.00083 -0.00001
Cu3 -0.00039 0.00028 0.00001
Cu4 0.00044 -0.00045 0.00006
Cu5 0.00038 -0.00002 0.00013
Cu6 -0.00068 0.00078 0.00002
Cu7 0.00010 -0.00049 0.00680
Cu8 0.00004 -0.00045 0.00012

Ni4 moved by 0.01299 -0.00751 0.00001
O1 0.00975 -0.00511 0.00113
O2 0.06104 -0.00793 0.03278
O3 0.00051 -0.00103 0.00011
O4 -0.00034 -0.00207 -0.00151
O5 0.00068 0.00037 -0.00121
O6 0.00023 -0.00040 0.00038
O7 -0.00295 0.00210 -0.00003
O8 -0.00181 0.00001 -0.00021
O9 -0.00018 0.00050 0.00030
O10 0.00095 0.00127 0.00119
O11 0.00034 -0.00035 -0.00030
O12 -0.00053 0.00061 0.00039
O13 0.01118 -0.00630 0.00507
O14 0.00719 -0.00608 0.00126
O15 0.00081 -0.00086 0.00039
O16 0.00209 -0.00121 0.00020
O17 -0.00003 -0.00028 -0.00017
O18 0.00013 -0.00056 0.00031
O19 0.01115 -0.00693 -0.00498
O20 0.03738 -0.04857 -0.03102
O21 -0.00009 0.00038 0.00052
O22 -0.00196 0.00135 0.00024
O23 0.00032 0.00004 0.00078
O24 -0.00049 0.00078 0.00036
Fe1 0.02643 0.03281 -0.01253
Fe2 -0.00023 0.00030 0.00000
Fe3 -0.00073 0.00032 -0.00041
Fe4 -0.01478 -0.03770 0.01041
Fe5 0.00063 -0.00041 -0.00002
Fe6 0.00013 -0.00022 -0.00056
Fe7 0.00025 0.00039 -0.00047
Fe8 -0.00023 -0.00033 0.00054
Ni1 0.00642 0.00436 -0.01288
Ni2 0.00014 0.00007 0.00015
Ni3 0.00906 -0.00517 0.00045
Ni4 -0.19786 0.11333 -0.00159
Ni5 -0.00763 0.00408 -0.00022
Ni6 0.04439 -0.02483 -0.00020
Ni7 -0.00016 -0.00007 0.00026
Ni8 -0.00113 -0.00739 0.01152
Cu1 -0.00016 -0.00059 0.00656
Cu2 -0.00018 0.00081 -0.00008
Cu3 -0.00038 0.00029 0.00013
Cu4 0.00045 -0.00044 -0.00002
Cu5 0.00033 -0.00015 -0.00009
Cu6 -0.00069 0.00076 -0.00008
Cu7 0.00047 0.00068 -0.00679
Cu8 0.00002 -0.00045 -0.00001

Ni4 moved by 0.00156 0.00000 -0.01492
O1 0.00433 0.00702 -0.02651
O2 -0.02477 0.00508 -0.03845
O3 0.00061 -0.00121 0.00372
O4 -0.00058 0.00062 0.00293
O5 0.00081 0.00025 0.00319
O6 0.00007 -0.00030 0.00375
O7 -0.00004 -0.00016 -0.01313
O8 -0.00058 -0.00029 -0.00940
O9 -0.00046 0.00095 0.00364
O10 0.00127 0.00034 0.00329
O11 0.00031 -0.00038 0.00252
O12 -0.00047 0.00051 0.00387
O13 -0.00475 0.00193 -0.02373
O14 0.01465 0.02788 -0.04270
O15 0.00093 -0.00108 0.00384
O16 0.00020 0.00004 0.00447
O17 -0.00010 -0.00059 0.00343
O18 0.00011 -0.00038 0.00378
O19 0.00489 -0.00366 -0.02245
O20 0.02206 -0.02975 -0.04397
O21 -0.00035 0.00085 0.00392
O22 -0.00095 -0.00068 0.00330
O23 0.00019 0.00054 0.00336
O24 -0.00040 0.00061 0.00384
Fe1 0.01115 -0.01087 0.03775
Fe2 0.00045 -0.00044 -0.00471
Fe3 -0.00027 -0.00027 -0.00431
Fe4 -0.01482 -0.00239 0.03715
Fe5 0.00007 -0.00001 -0.00410
Fe6 0.00060 -0.00134 -0.00532
Fe7 0.00036 0.00000 -0.00416
Fe8 -0.00022 0.00026 -0.00366
Ni1 0.01492 0.00013 -0.01463
Ni2 -0.00002 0.00071 -0.00278
Ni3 0.00097 0.00004 -0.00598
Ni4 -0.02215 0.00200 0.17911
Ni5 -0.00739 -0.01164 -0.01216
Ni6 0.00713 0.00344 0.02045
Ni7 -0.00056 0.00025 -0.00293
Ni8 -0.00722 0.01128 -0.01134
Cu1 -0.00364 -0.00013 -0.00638
Cu2 -0.00020 0.00085 -0.00301
Cu3 -0.00032 0.00038 -0.00104
Cu4 0.00046 -0.00046 -0.00299
Cu5 0.00210 0.00300 -0.00748
Cu6 -0.00070 0.00079 -0.00302
Cu7 0.00222 -0.00306 -0.00797
Cu8 0.00004 -0.00047 -0.00298

Ni4 moved by -0.00156 0.00000 0.01492
O1 -0.00336 -0.00495 0.02519
O2 0.02584 -0.00364 0.03799
O3 0.00030 -0.00085 -0.00329
O4 0.00095 -0.00176 -0.00354
O5 0.00020 0.00021 -0.00374
O6 0.00003 -0.00029 -0.00312
O7 0.00074 0.00025 0.01350
O8 0.00004 -0.00097 0.00941
O9 0.00004 0.00011 -0.00315
O10 -0.00161 0.00014 -0.00379
O11 0.00035 -0.00031 -0.00318
O12 -0.00071 0.00051 -0.00324
O13 0.00333 -0.00198 0.02296
O14 -0.01744 -0.03030 0.04284
O15 0.00077 -0.00063 -0.00321
O16 0.00021 -0.00025 -0.00424
O17 0.00020 -0.00007 -0.00387
O18 0.00026 -0.00055 -0.00326
O19 -0.00425 0.00171 0.02208
O20 -0.02340 0.03267 0.04416
O21 0.00017 -0.00006 -0.00335
O22 0.00067 0.00140 -0.00319
O23 0.00049 0.00003 -0.00404
O24 -0.00025 0.00078 -0.00325
Fe1 -0.01147 0.01015 -0.03753
Fe2 0.00008 0.00046 0.00487
Fe3 0.00020 0.00016 0.00363
Fe4 0.01380 0.00196 -0.03753
Fe5 -0.00015 -0.00001 0.00423
Fe6 -0.00057 0.00040 0.00511
Fe7 -0.00037 -0.00003 0.00393
Fe8 0.00023 -0.00017 0.00428
Ni1 -0.01440 0.00007 0.01292
Ni2 -0.00027 -0.00022 0.00315
Ni3 -0.00125 0.00004 0.00727
Ni4 0.02297 -0.00193 -0.17705
Ni5 0.00720 0.01081 0.01174
Ni6 -0.00693 -0.00271 -0.02091
Ni7 0.00041 -0.00005 0.00288
Ni8 0.00715 -0.01077 0.01118
Cu1 0.00372 -0.00013 0.00641
Cu2 -0.00019 0.00080 0.00293
Cu3 -0.00046 0.00018 0.00113
Cu4 0.00043 -0.00043 0.00304
Cu5 -0.00144 -0.00327 0.00759
Cu6 -0.00067 0.00075 0.00296
Cu7 -0.00169 0.00335 0.00802
Cu8 0.00002 -0.00043 0.00311

Ni5 moved by 0.00002 -0.01500 0.00000
O1 -0.00051 0.00327 -0.00008
O2 0.00193 0.00024 -0.00246
O3 0.00271 -0.00150 -0.00243
O4 0.00158 -0.01230 -0.00059
O5 0.00049 0.00025 -0.00036
O6 0.00002 -0.00028 0.00023
O7 -0.01050 -0.03069 0.01396
O8 -0.00282 -0.00098 0.00247
O9 -0.00225 0.00006 0.00238
O10 0.01014 -0.03036 -0.01398
O11 0.00035 -0.00033 -0.00032
O12 -0.00056 0.00053 0.00033
O13 0.00843 -0.02921 -0.01281
O14 -0.00076 -0.00310 -0.00064
O15 0.00074 -0.00361 0.00047
O16 -0.00985 -0.03013 0.01309
O17 0.00005 -0.00031 -0.00024
O18 0.00018 -0.00044 0.00022
O19 -0.00092 -0.01144 0.00031
O20 -0.00003 0.00314 -0.00038
O21 -0.00016 0.00334 0.00070
O22 0.00035 0.00328 0.00016
O23 0.00034 0.00027 -0.00036
O24 -0.00034 0.00067 0.00027
Fe1 0.00008 0.01502 -0.00077
Fe2 -0.01025 -0.00324 -0.01439
Fe3 -0.00004 -0.00006 -0.00030
Fe4 0.00944 -0.00320 0.01440
Fe5 -0.00004 0.00000 0.00010
Fe6 0.00027 0.01505 0.00031
Fe7 0.00000 -0.00002 -0.00008
Fe8 0.00000 0.00005 0.00034
Ni1 -0.02720 -0.00672 -0.00534
Ni2 -0.00015 -0.01009 0.00047
Ni3 0.02587 -0.00605 0.00549
Ni4 -0.00681 -0.00314 -0.01189
Ni5 0.00279 0.20553 0.00018
Ni6 0.00016 -0.00992 -0.00037
Ni7 0.00703 -0.00277 0.01166
Ni8 0.00026 -0.05095 -0.00007
Cu1 0.00017 -0.00025 0.00018
Cu2 -0.00003 0.00071 0.00022
Cu3 -0.00056 0.00018 -0.00012
Cu4 0.00027 -0.00055 -0.00009
Cu5 0.00034 -0.00029 0.00004
Cu6 -0.00068 0.00057 0.00006
Cu7 0.00027 0.00025 0.00001
Cu8 0.00009 -0.00027 0.00008

Ni5 moved by -0.00002 0.01500 0.00000
O1 0.00063 -0.00261 -0.00028
O2 -0.00201 0.00121 0.00191
O3 -0.00180 -0.00059 0.00288
O4 -0.00108 0.01121 0.00009
O5 0.00054 0.00021 -0.00020
O6 0.00007 -0.00031 0.00040
O7 0.00973 0.02856 -0.01148
O8 0.00225 -0.00033 -0.00255
O9 0.00183 0.00102 -0.00187
O10 -0.00898 0.02861 0.01147
O11 0.00030 -0.00036 -0.00034
O12 -0.00061 0.00049 0.00031
O13 -0.01034 0.03133 0.01478
O14 -0.00101 0.00262 0.00018
O15 0.00096 0.00189 0.00019
O16 0.01187 0.03213 -0.01496
O17 0.00005 -0.00036 -0.00019
O18 0.00019 -0.00049 0.00031
O19 0.00077 0.01078 0.00022
O20 -0.00014 -0.00238 -0.00007
O21 -0.00006 -0.00254 -0.00015
O22 -0.00055 -0.00258 0.00007
O23 0.00033 0.00032 -0.00031
O24 -0.00032 0.00072 0.00033
Fe1 -0.00034 -0.01570 0.00108
Fe2 0.01077 0.00333 0.01442
Fe3 -0.00004 -0.00006 -0.00039
Fe4 -0.01045 0.00285 -0.01464
Fe5 -0.00005 -0.00001 0.00003
Fe6 -0.00030 -0.01596 -0.00054
Fe7 -0.00001 0.00000 -0.00016
Fe8 0.00001 0.00004 0.00027
Ni1 0.02738 0.00691 0.00389
Ni2 -0.00013 0.01056 -0.00003
Ni3 -0.02616 0.00614 -0.00428
Ni4 0.00702 0.00340 0.01211
Ni5 -0.00290 -0.20608 -0.00042
Ni6 0.00004 0.01065 -0.00014
Ni7 -0.00719 0.00292 -0.01182
Ni8 -0.00020 0.05133 0.00007
Cu1 -0.00018 -0.00002 -0.00016
Cu2 -0.00036 0.00093 -0.00030
Cu3 -0.00022 0.00038 0.00023
Cu4 0.00062 -0.00033 0.00013
Cu5 0.00037 0.00012 0.00003
Cu6 -0.00070 0.00098 -0.00012
Cu7 0.00032 -0.00008 -0.00001
Cu8 -0.00002 -0.00064 0.00004

Ni5 moved by -0.01299 0.00751 -0.00001
O1 0.00347 -0.00151 -0.00041
O2 0.00050 0.00270 0.00159
O3 0.00121 0.00120 0.00290
O4 -0.03069 0.00544 -0.01345
O5 0.00050 0.00021 -0.00021
O6 0.00004 -0.00033 0.00039
O7 -0.00962 0.00651 0.00029
O8 0.00258 -0.00232 -0.00035
O9 0.00229 -0.00100 -0.00019
O10 -0.02007 0.02230 0.01147
O11 0.00029 -0.00034 -0.00032
O12 -0.00063 0.00052 0.00033
O13 -0.01983 0.02458 0.01524
O14 -0.00350 0.00125 -0.00015
O15 -0.00163 0.00040 0.00016
O16 -0.00935 0.00672 0.00054
O17 0.00008 -0.00034 -0.00020
O18 0.00022 -0.00048 0.00029
O19 -0.02532 0.00437 -0.01060
O20 -0.00163 -0.00131 -0.00185
O21 -0.00154 -0.00111 -0.00187
O22 0.00262 -0.00073 -0.00002
O23 0.00037 0.00031 -0.00036
O24 -0.00029 0.00071 0.00027
Fe1 -0.00795 -0.00857 0.01529
Fe2 0.01406 -0.00771 -0.00039
Fe3 -0.00002 -0.00005 -0.00038
Fe4 0.00265 0.01038 -0.01498
Fe5 -0.00006 -0.00002 0.00005
Fe6 -0.00806 -0.00778 0.01433
Fe7 -0.00003 -0.00001 -0.00014
Fe8 0.00003 0.00004 0.00028
Ni1 -0.01976 -0.02047 0.00408
Ni2 -0.00910 0.00542 0.00004
Ni3 -0.04434 0.02590 0.00081
Ni4 0.00769 -0.00428 0.00012
Ni5 0.17506 -0.10061 -0.00551
Ni6 -0.00896 0.00556 -0.00013
Ni7 0.00103 0.00770 -0.01174
Ni8 0.00803 0.02587 -0.00501
Cu1 0.00002 0.00003 -0.00014
Cu2 -0.00020 0.00102 -0.00030
Cu3 -0.00023 0.00022 0.00007
Cu4 0.00063 -0.00048 0.00002
Cu5 0.00020 0.00000 0.00001
Cu6 -0.00086 0.00088 -0.00010
Cu7 0.00018 -0.00002 0.00008
Cu8 -0.00015 -0.00055 0.00018

Ni5 moved by 0.01299 -0.00751 0.00001
O1 -0.00321 0.00224 0.00005
O2 -0.00062 -0.00126 -0.00210
O3 -0.00025 -0.00326 -0.00245
O4 0.02847 -0.00682 0.01092
O5 0.00053 0.00026 -0.00034
O6 0.00006 -0.00026 0.00024
O7 0.01044 -0.00630 0.00003
O8 -0.00316 0.00102 0.00031
O9 -0.00270 0.00208 0.00066
O10 0.02089 -0.02419 -0.01394
O11 0.00036 -0.00035 -0.00034
O12 -0.00055 0.00051 0.00030
O13 0.01817 -0.02212 -0.01317
O14 0.00175 -0.00172 -0.00031
O15 0.00331 -0.00213 0.00051
O16 0.00965 -0.00705 -0.00024
O17 0.00002 -0.00033 -0.00024
O18 0.00015 -0.00045 0.00024
O19 0.02798 -0.00490 0.01326
O20 0.00146 0.00206 0.00139
O21 0.00134 0.00191 0.00245
O22 -0.00296 0.00135 0.00024
O23 0.00030 0.00028 -0.00031
O24 -0.00037 0.00068 0.00033
Fe1 0.00770 0.00786 -0.01489
Fe2 -0.01350 0.00778 0.00052
Fe3 -0.00006 -0.00006 -0.00032
Fe4 -0.00375 -0.01079 0.01475
Fe5 -0.00002 0.00000 0.00008
Fe6 0.00803 0.00691 -0.01465
Fe7 0.00002 -0.00002 -0.00010
Fe8 -0.00002 0.00005 0.00033
Ni1 0.01997 0.02067 -0.00552
Ni2 0.00880 -0.00495 0.00039
Ni3 0.04403 -0.02579 0.00039
Ni4 -0.00750 0.00451 -0.00006
Ni5 -0.17506 0.10008 0.00503
Ni6 0.00918 -0.00483 -0.00038
Ni7 -0.00110 -0.00751 0.01158
Ni8 -0.00797 -0.02556 0.00500
Cu1 -0.00002 -0.00030 0.00016
Cu2 -0.00019 0.00062 0.00021
Cu3 -0.00054 0.00034 0.00004
Cu4 0.00026 -0.00040 0.00002
Cu5 0.00051 -0.00016 0.00006
Cu6 -0.00052 0.00066 0.00004
Cu7 0.00042 0.00019 -0.00009
Cu8 0.00021 -0.00036 -0.00006

Ni5 moved by 0.00156 0.00000 -0.01492
O1 -0.00061 -0.00038 -0.01129
O2 -0.00059 0.00115 0.00341
O3 -0.00006 -0.00072 0.00312
O4 -0.01484 -0.00180 -0.03046
O5 0.00053 0.00022 0.00408
O6 0.00006 -0.00030 0.00460
O7 0.01113 0.01554 -0.03090
O8 -0.00068 -0.00098 0.00296
O9 -0.00076 0.00012 0.00391
O10 0.01054 -0.01642 -0.03271
O11 0.00033 -0.00034 0.00397
O12 -0.00057 0.00051 0.00466
O13 0.01111 -0.01619 -0.03338
O14 -0.00071 -0.00026 0.00567
O15 0.00105 -0.00061 0.00621
O16 0.01370 0.01889 -0.03409
O17 0.00005 -0.00034 0.00414
O18 0.00018 -0.00047 0.00462
O19 -0.01332 -0.00008 -0.02860
O20 0.00079 0.00024 0.00381
O21 0.00081 0.00042 0.00427
O22 -0.00080 0.00108 -0.01097
O23 0.00031 0.00030 0.00403
O24 -0.00036 0.00069 0.00465
Fe1 0.01669 -0.00022 -0.01639
Fe2 -0.00866 -0.01328 -0.01441
Fe3 -0.00008 -0.00006 -0.00526
Fe4 -0.00933 0.01262 -0.01445
Fe5 0.00000 0.00000 -0.00487
Fe6 0.01729 -0.00082 -0.01713
Fe7 0.00005 -0.00001 -0.00506
Fe8 -0.00004 0.00005 -0.00460
Ni1 0.00662 -0.00180 0.02324
Ni2 0.00092 0.00013 -0.00646
Ni3 0.00638 0.00239 0.02545
Ni4 -0.00702 -0.01088 -0.01179
Ni5 -0.02724 -0.00024 0.21836
Ni6 0.00121 0.00020 -0.00675
Ni7 -0.00724 0.01086 -0.01166
Ni8 -0.00678 0.00012 0.02588
Cu1 -0.00004 -0.00005 -0.00366
Cu2 -0.00024 0.00088 -0.00355
Cu3 -0.00045 0.00020 -0.00348
Cu4 0.00039 -0.00052 -0.00364
Cu5 0.00032 -0.00014 -0.00402
Cu6 -0.00071 0.00083 -0.00408
Cu7 0.00042 0.00012 -0.00372
Cu8 0.00015 -0.00046 -0.00362

Ni5 moved by -0.00156 0.00000 0.01492
O1 0.00082 0.00104 0.01105
O2 0.00048 0.00031 -0.00389
O3 0.00099 -0.00138 -0.00274
O4 0.01388 0.00068 0.02929
O5 0.00050 0.00024 -0.00463
O6 0.00004 -0.00029 -0.00398
O7 -0.01145 -0.01736 0.03244
O8 0.00009 -0.00033 -0.00298
O9 0.00037 0.00096 -0.00346
O10 -0.00982 0.01499 0.03112
O11 0.00032 -0.00035 -0.00463
O12 -0.00061 0.00051 -0.00403
O13 -0.01260 0.01807 0.03441
O14 -0.00105 -0.00021 -0.00615
O15 0.00065 -0.00111 -0.00554
O16 -0.01218 -0.01716 0.03319
O17 0.00005 -0.00033 -0.00458
O18 0.00020 -0.00045 -0.00409
O19 0.01457 -0.00060 0.02979
O20 -0.00097 0.00052 -0.00425
O21 -0.00103 0.00036 -0.00373
O22 0.00051 -0.00039 0.01108
O23 0.00036 0.00029 -0.00470
O24 -0.00030 0.00070 -0.00406
Fe1 -0.01729 -0.00045 0.01691
Fe2 0.00906 0.01309 0.01441
Fe3 0.00000 -0.00006 0.00457
Fe4 0.00844 -0.01326 0.01425
Fe5 -0.00009 -0.00002 0.00500
Fe6 -0.01696 -0.00010 0.01668
Fe7 -0.00005 -0.00002 0.00482
Fe8 0.00004 0.00003 0.00522
Ni1 -0.00643 0.00198 -0.02467
Ni2 -0.00120 0.00034 0.00689
Ni3 -0.00666 -0.00230 -0.02425
Ni4 0.00738 0.01142 0.01209
Ni5 0.02720 -0.00024 -0.21861
Ni6 -0.00101 0.00053 0.00624
Ni7 0.00698 -0.01045 0.01143
Ni8 0.00684 0.00018 -0.02589
Cu1 0.00003 -0.00022 0.00368
Cu2 -0.00015 0.00076 0.00347
Cu3 -0.00033 0.00035 0.00359
Cu4 0.00050 -0.00036 0.00369
Cu5 0.00038 -0.00002 0.00410
Cu6 -0.00066 0.00071 0.00401
Cu7 0.00017 0.00005 0.00371
Cu8 -0.00009 -0.00045 0.00375

Ni6 moved by 0.00002 -0.01500 0.00000
O1 0.00079 0.00491 -0.00047
O2 0.02770 -0.05257 -0.03100
O3 0.00051 -0.00101 0.00065
O4 0.00023 0.00179 0.00000
O5 0.00067 0.00002 0.00094
O6 -0.00007 -0.00030 0.00055
O7 -0.00149 -0.01320 0.00711
O8 -0.02317 -0.05106 0.03148
O9 -0.00024 0.00055 0.00031
O10 0.00124 0.00015 -0.00130
O11 0.00018 -0.00047 -0.00083
O12 -0.00049 0.00050 0.00055
O13 0.00273 -0.01274 -0.00655
O14 0.00019 0.00329 -0.00041
O15 0.00082 -0.00094 0.00053
O16 -0.00140 -0.00048 0.00161
O17 0.00003 -0.00040 -0.00003
O18 0.00019 -0.00029 0.00050
O19 0.00094 -0.01178 0.00160
O20 0.00067 -0.01015 0.00041
O21 -0.00012 0.00048 0.00053
O22 -0.00019 -0.00173 0.00022
O23 0.00029 0.00045 -0.00014
O24 -0.00032 0.00051 0.00055
Fe1 -0.00109 -0.07412 0.00220
Fe2 0.00056 -0.00006 0.00011
Fe3 0.00000 -0.00078 -0.00063
Fe4 -0.04065 -0.00684 -0.01091
Fe5 -0.00053 -0.00004 -0.00045
Fe6 0.00005 -0.00093 -0.00042
Fe7 0.00038 -0.00001 -0.00011
Fe8 0.00006 0.00077 0.00003
Ni1 0.00720 -0.00249 0.01076
Ni2 -0.00016 0.00066 -0.00001
Ni3 -0.00712 -0.00320 -0.01117
Ni4 0.02634 -0.00494 0.00588
Ni5 0.00005 -0.01059 -0.00026
Ni6 0.00488 0.23620 0.00030
Ni7 -0.00026 0.00013 -0.00054
Ni8 0.00024 0.00904 -0.00009
Cu1 -0.00013 0.00052 -0.00682
Cu2 -0.00020 0.00083 -0.00026
Cu3 -0.00015 0.00063 0.00633
Cu4 0.00045 -0.00044 -0.00017
Cu5 0.00042 0.00010 0.00006
Cu6 -0.00069 0.00078 -0.00023
Cu7 0.00054 -0.00011 -0.00023
Cu8 0.00003 -0.00046 -0.00015

Ni6 moved by -0.00002 0.01500 0.00000
O1 -0.00052 -0.00425 0.00021
O2 -0.03057 0.05807 0.03358
O3 0.00041 -0.00105 -0.00020
O4 0.00010 -0.00289 -0.00059
O5 0.00036 0.00044 -0.00148
O6 0.00017 -0.00029 0.00008
O7 0.00319 0.01480 -0.00817
O8 0.02006 0.04613 -0.02881
O9 -0.00018 0.00051 0.00018
O10 -0.00155 0.00030 0.00084
O11 0.00047 -0.00022 0.00018
O12 -0.00069 0.00052 0.00008
O13 -0.00217 0.01120 0.00505
O14 -0.00201 -0.00374 -0.00004
O15 0.00087 -0.00079 0.00011
O16 0.00181 0.00029 -0.00140
O17 0.00007 -0.00028 -0.00041
O18 0.00018 -0.00064 0.00003
O19 -0.00103 0.01119 -0.00098
O20 -0.00141 0.01096 -0.00121
O21 -0.00007 0.00031 0.00004
O22 -0.00009 0.00242 -0.00006
O23 0.00039 0.00014 -0.00053
O24 -0.00034 0.00088 0.00005
Fe1 0.00064 0.07344 -0.00172
Fe2 -0.00002 0.00008 0.00003
Fe3 -0.00008 0.00066 -0.00006
Fe4 0.03961 0.00629 0.01063
Fe5 0.00044 0.00002 0.00058
Fe6 -0.00003 0.00002 0.00021
Fe7 -0.00039 -0.00001 -0.00013
Fe8 -0.00005 -0.00069 0.00058
Ni1 -0.00702 0.00264 -0.01230
Ni2 -0.00013 -0.00019 0.00037
Ni3 0.00684 0.00332 0.01227
Ni4 -0.02611 0.00526 -0.00577
Ni5 -0.00009 0.00998 0.00006
Ni6 -0.00042 -0.23582 -0.00365
Ni7 0.00013 0.00007 0.00048
Ni8 -0.00026 -0.00873 0.00017
Cu1 0.00012 -0.00076 0.00685
Cu2 -0.00018 0.00082 0.00018
Cu3 -0.00064 -0.00010 -0.00621
Cu4 0.00044 -0.00044 0.00021
Cu5 0.00029 -0.00026 0.00003
Cu6 -0.00068 0.00076 0.00017
Cu7 0.00006 0.00028 0.00021
Cu8 0.00003 -0.00044 0.00027

Ni6 moved by -0.01299 0.00751 -0.00001
O1 0.00332 -0.00153 0.00013
O2 -0.03883 0.05280 0.03262
O3 0.00049 -0.00102 -0.00002
O4 -0.00087 -0.00180 -0.00169
O5 0.00053 0.00049 -0.00133
O6 0.00022 -0.00039 0.00025
O7 -0.00932 0.00609 -0.00102
O8 -0.00810 0.00579 -0.00197
O9 -0.00018 0.00049 0.00018
O10 0.00051 0.00157 0.00110
O11 0.00042 -0.00040 -0.00036
O12 -0.00054 0.00062 0.00026
O13 -0.01160 0.00662 0.00523
O14 0.00071 -0.00085 -0.00011
O15 0.00079 -0.00086 0.00028
O16 0.00214 -0.00124 0.00003
O17 0.00003 -0.00033 -0.00026
O18 0.00012 -0.00056 0.00020
O19 -0.01521 0.00607 -0.00757
O20 -0.05634 0.00957 -0.02991
O21 -0.00009 0.00039 0.00041
O22 -0.00194 0.00131 0.00011
O23 0.00017 0.00017 0.00061
O24 -0.00050 0.00079 0.00024
Fe1 0.01394 0.03684 -0.01028
Fe2 -0.00015 0.00028 0.00013
Fe3 -0.00072 0.00034 -0.00027
Fe4 -0.02716 -0.03353 0.01273
Fe5 0.00066 -0.00039 0.00014
Fe6 0.00012 -0.00019 -0.00042
Fe7 0.00023 0.00039 -0.00034
Fe8 -0.00026 -0.00037 0.00066
Ni1 0.00121 0.00772 -0.01235
Ni2 0.00022 0.00001 0.00022
Ni3 0.00773 -0.00440 0.00069
Ni4 -0.04410 0.02547 0.00004
Ni5 -0.00910 0.00488 0.00000
Ni6 0.19795 -0.11715 -0.00110
Ni7 -0.00015 -0.00009 0.00033
Ni8 -0.00631 -0.00409 0.01183
Cu1 -0.00019 -0.00072 0.00679
Cu2 -0.00018 0.00081 0.00003
Cu3 -0.00039 0.00032 0.00017
Cu4 0.00045 -0.00044 0.00008
Cu5 0.00036 -0.00011 0.00000
Cu6 -0.00069 0.00076 0.00002
Cu7 0.00050 0.00051 -0.00656
Cu8 0.00002 -0.00045 0.00009

Ni6 moved by 0.01299 -0.00751 0.00001
O1 -0.00316 0.00212 -0.00039
O2 0.03685 -0.04695 -0.03013
O3 0.00043 -0.00104 0.00047
O4 0.00120 0.00071 0.00112
O5 0.00051 -0.00002 0.00079
O6 -0.00012 -0.00020 0.00038
O7 0.01003 -0.00598 0.00143
O8 0.00774 -0.00659 0.00158
O9 -0.00025 0.00057 0.00031
O10 -0.00080 -0.00110 -0.00156
O11 0.00024 -0.00028 -0.00028
O12 -0.00064 0.00041 0.00038
O13 0.01210 -0.00820 -0.00666
O14 -0.00243 0.00047 -0.00034
O15 0.00090 -0.00087 0.00036
O16 -0.00172 0.00106 0.00016
O17 0.00007 -0.00035 -0.00018
O18 0.00025 -0.00036 0.00033
O19 0.01330 -0.00674 0.00674
O20 0.06078 -0.00829 0.03235
O21 -0.00010 0.00041 0.00016
O22 0.00165 -0.00063 0.00005
O23 0.00050 0.00042 -0.00127
O24 -0.00016 0.00059 0.00036
Fe1 -0.01433 -0.03756 0.01062
Fe2 0.00068 -0.00026 0.00000
Fe3 0.00064 -0.00046 -0.00043
Fe4 0.02623 0.03302 -0.01299
Fe5 -0.00075 0.00037 -0.00001
Fe6 -0.00010 -0.00072 0.00020
Fe7 -0.00024 -0.00042 0.00010
Fe8 0.00027 0.00045 -0.00005
Ni1 -0.00096 -0.00752 0.01080
Ni2 -0.00051 0.00046 0.00014
Ni3 -0.00798 0.00455 0.00059
Ni4 0.04435 -0.02514 0.00012
Ni5 0.00904 -0.00550 -0.00020
Ni6 -0.19981 0.11404 -0.00233
Ni7 0.00002 0.00028 -0.00039
Ni8 0.00634 0.00442 -0.01193
Cu1 0.00016 0.00048 -0.00676
Cu2 -0.00021 0.00083 -0.00012
Cu3 -0.00038 0.00023 -0.00009
Cu4 0.00044 -0.00045 -0.00004
Cu5 0.00035 -0.00005 0.00009
Cu6 -0.00068 0.00078 -0.00008
Cu7 0.00012 -0.00034 0.00657
Cu8 0.00004 -0.00046 0.00002

Ni6 moved by 0.00156 0.00000 -0.01492
O1 -0.00039 0.00030 -0.01324
O2 0.02166 -0.02861 -0.04324
O3 0.00062 -0.00127 0.00375
O4 0.00146 -0.00019 0.00316
O5 0.00038 0.00047 0.00335
O6 -0.00003 -0.00039 0.00378
O7 0.00556 0.00761 -0.02760
O8 0.01488 0.02705 -0.04213
O9 -0.00044 0.00099 0.00381
O10 -0.00069 0.00098 0.00318
O11 0.00017 -0.00059 0.00327
O12 -0.00066 0.00060 0.00382
O13 0.00509 -0.00413 -0.02386
O14 -0.00098 -0.00008 -0.00957
O15 0.00097 -0.00111 0.00360
O16 -0.00073 -0.00089 0.00325
O17 0.00003 -0.00038 0.00260
O18 0.00031 -0.00046 0.00374
O19 -0.00572 0.00136 -0.02473
O20 -0.02450 0.00483 -0.03828
O21 -0.00039 0.00084 0.00385
O22 0.00015 0.00002 0.00460
O23 0.00063 0.00032 0.00308
O24 -0.00031 0.00068 0.00374
Fe1 -0.01454 -0.00236 0.03716
Fe2 0.00083 0.00002 -0.00515
Fe3 0.00006 -0.00005 -0.00448
Fe4 0.01082 -0.01086 0.03764
Fe5 -0.00026 -0.00022 -0.00385
Fe6 -0.00031 -0.00087 -0.00520
Fe7 -0.00023 0.00020 -0.00404
Fe8 0.00035 0.00004 -0.00367
Ni1 -0.00703 0.01100 -0.01184
Ni2 -0.00029 0.00040 -0.00239
Ni3 -0.00750 -0.01096 -0.01148
Ni4 0.00718 0.00318 0.02073
Ni5 0.00114 -0.00042 -0.00657
Ni6 -0.02196 0.00196 0.18077
Ni7 0.00007 -0.00006 -0.00298
Ni8 0.01455 0.00031 -0.01391
Cu1 0.00189 -0.00320 -0.00792
Cu2 -0.00020 0.00084 -0.00299
Cu3 0.00137 0.00334 -0.00746
Cu4 0.00045 -0.00045 -0.00298
Cu5 0.00043 0.00001 -0.00105
Cu6 -0.00069 0.00078 -0.00296
Cu7 -0.00332 0.00007 -0.00637
Cu8 0.00004 -0.00047 -0.00293

Ni6 moved by -0.00156 0.00000 0.01492
O1 0.00059 0.00035 0.01292
O2 -0.02286 0.03214 0.04337
O3 0.00030 -0.00079 -0.00331
O4 -0.00113 -0.00091 -0.00378
O5 0.00066 -0.00001 -0.00391
O6 0.00013 -0.00020 -0.00316
O7 -0.00404 -0.00605 0.02695
O8 -0.01645 -0.03023 0.04264
O9 0.00002 0.00008 -0.00333
O10 0.00039 -0.00054 -0.00368
O11 0.00049 -0.00009 -0.00393
O12 -0.00051 0.00042 -0.00319
O13 -0.00470 0.00268 0.02273
O14 -0.00076 -0.00038 0.00922
O15 0.00072 -0.00062 -0.00297
O16 0.00115 0.00071 -0.00308
O17 0.00007 -0.00030 -0.00304
O18 0.00006 -0.00047 -0.00322
O19 0.00454 -0.00198 0.02465
O20 0.02543 -0.00406 0.03787
O21 0.00020 -0.00004 -0.00328
O22 -0.00043 0.00067 -0.00443
O23 0.00003 0.00026 -0.00376
O24 -0.00035 0.00070 -0.00315
Fe1 0.01424 0.00169 -0.03693
Fe2 -0.00029 0.00002 0.00530
Fe3 -0.00014 -0.00007 0.00379
Fe4 -0.01185 0.01039 -0.03803
Fe5 0.00017 0.00020 0.00398
Fe6 0.00031 -0.00004 0.00500
Fe7 0.00022 -0.00023 0.00380
Fe8 -0.00034 0.00004 0.00429
Ni1 0.00709 -0.01060 0.01025
Ni2 0.00000 0.00007 0.00277
Ni3 0.00709 0.01082 0.01251
Ni4 -0.00697 -0.00289 -0.02063
Ni5 -0.00119 -0.00018 0.00640
Ni6 0.02270 -0.00140 -0.17918
Ni7 -0.00019 0.00024 0.00293
Ni8 -0.01417 -0.00001 0.01364
Cu1 -0.00195 0.00305 0.00799
Cu2 -0.00018 0.00081 0.00291
Cu3 -0.00219 -0.00287 0.00761
Cu4 0.00044 -0.00043 0.00303
Cu5 0.00027 -0.00018 0.00109
Cu6 -0.00068 0.00076 0.00291
Cu7 0.00399 0.00010 0.00639
Cu8 0.00002 -0.00044 0.00305

Ni7 moved by 0.00002 -0.01500 0.00000
O1 0.00160 -0.00017 -0.00159
O2 -0.00004 0.00068 -0.00043
O3 -0.00048 0.00256 0.00045
O4 -0.00313 -0.01309 0.00575
O5 0.00051 0.00041 -0.00045
O6 0.00007 -0.00035 0.00021
O7 0.00020 0.00227 -0.00005
O8 -0.00032 -0.00060 -0.00022
O9 0.00132 -0.01063 0.00244
O10 -0.00051 0.00499 0.00005
O11 0.00032 -0.00054 -0.00051
O12 -0.00053 0.00067 0.00013
O13 -0.00019 -0.00221 -0.00028
O14 -0.00083 -0.00029 -0.00023
O15 0.02777 -0.05596 -0.03216
O16 -0.00023 -0.01045 0.00005
O17 -0.00006 -0.00034 -0.00038
O18 0.00035 -0.00061 0.00086
O19 -0.00152 -0.00064 0.00135
O20 -0.00011 0.00039 -0.00058
O21 -0.02785 -0.05322 0.03130
O22 -0.00057 -0.00896 -0.00349
O23 0.00046 0.00028 -0.00051
O24 -0.00047 0.00050 -0.00086
Fe1 0.00008 -0.00036 0.00081
Fe2 0.00144 -0.07399 -0.00232
Fe3 -0.00045 -0.00005 -0.00044
Fe4 -0.00052 0.00033 0.00013
Fe5 -0.00007 -0.00074 0.00027
Fe6 0.03751 -0.00721 0.00774
Fe7 -0.00005 0.00074 0.00007
Fe8 0.00049 0.00001 0.00075
Ni1 0.00008 -0.01030 -0.00073
Ni2 -0.02814 -0.00533 -0.00607
Ni3 -0.00035 0.00880 0.00044
Ni4 0.00013 -0.00016 0.00021
Ni5 0.00712 -0.00312 0.01139
Ni6 -0.00009 0.00040 -0.00039
Ni7 -0.00545 0.23726 -0.00199
Ni8 -0.00680 -0.00266 -0.01178
Cu1 -0.00001 -0.00012 0.00015
Cu2 -0.00029 0.00097 -0.00005
Cu3 -0.00039 0.00027 0.00020
Cu4 0.00019 -0.00060 0.00004
Cu5 0.00035 -0.00009 0.00017
Cu6 -0.00103 0.00124 -0.00652
Cu7 0.00030 0.00008 0.00016
Cu8 0.00011 0.00017 0.00694

Ni7 moved by -0.00002 0.01500 0.00000
O1 -0.00138 0.00086 0.00130
O2 -0.00004 0.00075 -0.00009
O3 0.00146 -0.00460 0.00000
O4 0.00253 0.01048 -0.00492
O5 0.00052 0.00005 -0.00011
O6 0.00003 -0.00024 0.00043
O7 0.00054 -0.00216 0.00046
O8 -0.00025 -0.00068 0.00014
O9 -0.00116 0.01168 -0.00165
O10 0.00014 -0.00452 -0.00053
O11 0.00033 -0.00015 -0.00016
O12 -0.00064 0.00036 0.00049
O13 -0.00018 0.00217 0.00019
O14 -0.00093 -0.00019 -0.00022
O15 -0.02330 0.05040 0.02987
O16 0.00070 0.01023 0.00020
O17 0.00016 -0.00033 -0.00006
O18 0.00002 -0.00031 -0.00035
O19 0.00146 0.00001 -0.00075
O20 -0.00010 0.00038 0.00010
O21 0.03046 0.05820 -0.03385
O22 -0.00055 0.01101 0.00490
O23 0.00022 0.00030 -0.00017
O24 -0.00018 0.00088 0.00145
Fe1 -0.00038 -0.00032 -0.00051
Fe2 -0.00075 0.07401 0.00227
Fe3 0.00037 -0.00006 -0.00025
Fe4 -0.00051 -0.00077 -0.00045
Fe5 -0.00002 0.00072 -0.00014
Fe6 -0.03756 0.00624 -0.00800
Fe7 0.00004 -0.00077 -0.00031
Fe8 -0.00048 0.00008 -0.00013
Ni1 0.00010 0.01049 -0.00077
Ni2 0.02780 0.00579 0.00646
Ni3 0.00015 -0.00870 0.00068
Ni4 0.00009 0.00046 -0.00010
Ni5 -0.00715 0.00257 -0.01155
Ni6 0.00030 0.00034 -0.00005
Ni7 0.00074 -0.23718 0.00519
Ni8 0.00686 0.00292 0.01186
Cu1 0.00000 -0.00014 -0.00013
Cu2 -0.00010 0.00067 -0.00005
Cu3 -0.00039 0.00029 -0.00009
Cu4 0.00068 -0.00028 0.00003
Cu5 0.00036 -0.00008 -0.00010
Cu6 -0.00034 0.00028 0.00646
Cu7 0.00029 0.00009 -0.00016
Cu8 -0.00004 -0.00105 -0.00683

Ni7 moved by -0.01299 0.00751 -0.00001
O1 0.00055 0.00192 0.00125
O2 -0.00008 0.00071 -0.00010
O3 0.00308 -0.00370 0.00003
O4 -0.00913 0.00397 -0.00020
O5 0.00046 0.00015 -0.00011
O6 0.00001 -0.00025 0.00043
O7 -0.00058 -0.00111 -0.00085
O8 -0.00029 -0.00064 0.00032
O9 -0.06475 0.00296 -0.03357
O10 0.00368 -0.00238 -0.00053
O11 0.00016 -0.00025 -0.00015
O12 -0.00083 0.00049 0.00145
O13 -0.00204 0.00106 0.00011
O14 -0.00088 -0.00018 -0.00023
O15 -0.03160 0.04568 0.02995
O16 -0.01010 0.00341 -0.00410
O17 0.00020 -0.00043 -0.00005
O18 0.00013 -0.00024 -0.00035
O19 0.00185 -0.00154 0.00048
O20 -0.00010 0.00034 -0.00007
O21 -0.00932 0.00678 -0.00156
O22 -0.00925 0.00624 0.00489
O23 0.00039 0.00040 -0.00017
O24 -0.00016 0.00066 0.00047
Fe1 -0.00049 -0.00012 -0.00013
Fe2 0.01332 0.03605 -0.00784
Fe3 0.00060 -0.00047 -0.00054
Fe4 -0.00004 -0.00049 -0.00044
Fe5 -0.00069 0.00033 -0.00013
Fe6 -0.06321 0.03703 0.00197
Fe7 -0.00022 -0.00037 -0.00003
Fe8 0.00022 0.00048 -0.00014
Ni1 -0.00891 0.00532 -0.00072
Ni2 -0.01897 -0.02112 0.00649
Ni3 -0.00611 -0.00442 0.01265
Ni4 0.00020 0.00031 -0.00043
Ni5 0.00100 0.00729 -0.01153
Ni6 0.00002 0.00019 -0.00004
Ni7 0.20375 -0.11913 0.00429
Ni8 0.00752 -0.00451 0.00010
Cu1 -0.00001 -0.00014 -0.00014
Cu2 -0.00010 0.00066 -0.00007
Cu3 -0.00040 0.00028 -0.00010
Cu4 0.00102 -0.00069 -0.00684
Cu5 0.00036 -0.00008 -0.00009
Cu6 -0.00039 0.00024 0.00645
Cu7 0.00030 0.00009 -0.00014
Cu8 -0.00023 -0.00057 0.00006

Ni7 moved by 0.01299 -0.00751 0.00001
O1 -0.00036 -0.00124 -0.00154
O2 0.00000 0.00072 -0.00043
O3 -0.00220 0.00160 0.00043
O4 0.00947 -0.00513 -0.00034
O5 0.00057 0.00032 -0.00045
O6 0.00009 -0.00034 0.00020
O7 0.00132 0.00121 0.00125
O8 -0.00027 -0.00064 -0.00039
O9 0.05934 -0.00223 0.03096
O10 -0.00396 0.00290 0.00005
O11 0.00049 -0.00044 -0.00051
O12 -0.00034 0.00054 -0.00083
O13 0.00169 -0.00109 -0.00021
O14 -0.00089 -0.00031 -0.00021
O15 0.03526 -0.05173 -0.03226
O16 0.01223 -0.00354 0.00568
O17 -0.00010 -0.00024 -0.00039
O18 0.00024 -0.00068 0.00086
O19 -0.00193 0.00091 0.00014
O20 -0.00011 0.00043 -0.00041
O21 0.00884 -0.00651 0.00242
O22 0.00823 -0.00415 -0.00349
O23 0.00029 0.00019 -0.00050
O24 -0.00049 0.00072 0.00011
Fe1 0.00019 -0.00056 0.00042
Fe2 -0.01271 -0.03600 0.00794
Fe3 -0.00067 0.00036 -0.00015
Fe4 -0.00098 0.00005 0.00011
Fe5 0.00060 -0.00035 0.00027
Fe6 0.06315 -0.03808 -0.00238
Fe7 0.00020 0.00035 -0.00021
Fe8 -0.00021 -0.00039 0.00075
Ni1 0.00911 -0.00512 -0.00078
Ni2 0.01872 0.02163 -0.00610
Ni3 0.00587 0.00450 -0.01135
Ni4 0.00002 -0.00001 0.00055
Ni5 -0.00111 -0.00789 0.01137
Ni6 0.00019 0.00055 -0.00040
Ni7 -0.20150 0.12324 -0.00104
Ni8 -0.00751 0.00475 -0.00019
Cu1 0.00000 -0.00013 0.00016
Cu2 -0.00028 0.00098 -0.00004
Cu3 -0.00037 0.00028 0.00022
Cu4 -0.00015 -0.00018 0.00687
Cu5 0.00034 -0.00008 0.00016
Cu6 -0.00097 0.00129 -0.00652
Cu7 0.00029 0.00008 0.00014
Cu8 0.00030 -0.00032 0.00008

Ni7 moved by 0.00156 0.00000 -0.01492
O1 -0.00072 0.00155 0.00334
O2 -0.00031 0.00031 0.00321
O3 0.00038 -0.00143 -0.00938
O4 0.00525 0.00282 -0.02329
O5 0.00065 0.00023 0.00335
O6 0.00003 -0.00025 0.00321
O7 0.00192 0.00000 0.00390
O8 -0.00008 -0.00033 0.00359
O9 -0.02664 -0.00164 -0.03804
O10 -0.00047 0.00023 -0.01354
O11 0.00034 -0.00035 0.00319
O12 -0.00026 0.00048 0.00386
O13 -0.00024 -0.00015 0.00430
O14 -0.00077 0.00013 0.00344
O15 0.02024 -0.03264 -0.04305
O16 -0.00260 -0.00164 -0.02153
O17 -0.00002 -0.00045 0.00338
O18 0.00002 -0.00020 0.00399
O19 -0.00085 -0.00164 0.00358
O20 -0.00039 -0.00007 0.00347
O21 0.02237 0.03181 -0.04403
O22 0.00242 -0.00254 -0.02291
O23 0.00026 0.00039 0.00329
O24 -0.00048 0.00044 0.00401
Fe1 0.00037 0.00040 -0.00527
Fe2 -0.01455 0.00280 0.03751
Fe3 -0.00027 -0.00027 -0.00440
Fe4 -0.00035 0.00011 -0.00521
Fe5 0.00005 -0.00002 -0.00420
Fe6 0.00965 0.00803 0.03519
Fe7 0.00036 0.00001 -0.00423
Fe8 -0.00022 0.00027 -0.00373
Ni1 0.00105 0.00021 -0.00756
Ni2 0.00739 -0.00316 0.02192
Ni3 0.01432 -0.00020 -0.01283
Ni4 -0.00033 -0.00003 -0.00285
Ni5 -0.00716 0.01053 -0.01160
Ni6 0.00025 -0.00011 -0.00318
Ni7 -0.02363 -0.00312 0.17633
Ni8 -0.00697 -0.01106 -0.01140
Cu1 0.00001 -0.00011 -0.00308
Cu2 -0.00012 0.00067 -0.00112
Cu3 -0.00040 0.00025 -0.00299
Cu4 -0.00333 -0.00042 -0.00664
Cu5 0.00033 -0.00010 -0.00303
Cu6 0.00116 -0.00243 -0.00793
Cu7 0.00030 0.00010 -0.00312
Cu8 0.00196 0.00277 -0.00787

Ni7 moved by -0.00156 0.00000 0.01492
O1 0.00092 -0.00085 -0.00359
O2 0.00023 0.00113 -0.00372
O3 0.00052 -0.00060 0.00975
O4 -0.00567 -0.00535 0.02377
O5 0.00038 0.00024 -0.00390
O6 0.00007 -0.00034 -0.00257
O7 -0.00117 0.00011 -0.00345
O8 -0.00048 -0.00095 -0.00366
O9 0.02507 0.00275 0.03845
O10 0.00017 0.00024 0.01312
O11 0.00031 -0.00034 -0.00385
O12 -0.00089 0.00054 -0.00322
O13 -0.00012 0.00011 -0.00441
O14 -0.00100 -0.00061 -0.00387
O15 -0.01744 0.02890 0.04308
O16 0.00407 0.00141 0.02243
O17 0.00012 -0.00023 -0.00381
O18 0.00035 -0.00071 -0.00346
O19 0.00077 0.00100 -0.00293
O20 0.00018 0.00083 -0.00394
O21 -0.02149 -0.02890 0.04396
O22 -0.00342 0.00450 0.02402
O23 0.00041 0.00020 -0.00395
O24 -0.00019 0.00093 -0.00341
Fe1 -0.00069 -0.00110 0.00555
Fe2 0.01507 -0.00279 -0.03732
Fe3 0.00019 0.00016 0.00370
Fe4 -0.00067 -0.00055 0.00485
Fe5 -0.00014 0.00000 0.00432
Fe6 -0.00961 -0.00895 -0.03535
Fe7 -0.00036 -0.00003 0.00398
Fe8 0.00022 -0.00019 0.00434
Ni1 -0.00086 -0.00002 0.00603
Ni2 -0.00766 0.00358 -0.02150
Ni3 -0.01492 0.00029 0.01430
Ni4 0.00057 0.00033 0.00296
Ni5 0.00724 -0.01133 0.01150
Ni6 -0.00005 0.00086 0.00273
Ni7 0.02292 0.00338 -0.17838
Ni8 0.00717 0.01159 0.01157
Cu1 -0.00001 -0.00015 0.00309
Cu2 -0.00027 0.00097 0.00105
Cu3 -0.00038 0.00031 0.00310
Cu4 0.00412 -0.00046 0.00666
Cu5 0.00038 -0.00006 0.00310
Cu6 -0.00249 0.00386 0.00783
Cu7 0.00029 0.00007 0.00312
Cu8 -0.00184 -0.00356 0.00794

Ni8 moved by 0.00002 -0.01500 0.00000
O1 0.00168 -0.01078 -0.00037
O2 -0.00165 0.00058 0.00132
O3 -0.00151 -0.00108 0.00213
O4 -0.00029 0.00319 -0.00008
O5 0.00054 0.00023 -0.00030
O6 0.00007 -0.00030 0.00029
O7 0.00489 -0.01652 -0.00547
O8 0.00152 -0.00072 -0.00220
O9 0.00140 0.00033 -0.00136
O10 -0.00443 -0.01536 0.00452
O11 0.00031 -0.00035 -0.00041
O12 -0.00061 0.00051 0.00024
O13 -0.00678 -0.02029 0.00878
O14 -0.00089 0.00286 0.00027
O15 0.00081 0.00196 0.00026
O16 0.00628 -0.02086 -0.00946
O17 0.00004 -0.00037 -0.00027
O18 0.00019 -0.00049 0.00023
O19 0.00046 0.00344 0.00030
O20 -0.00025 -0.00243 0.00000
O21 0.00009 -0.00253 -0.00017
O22 -0.00137 -0.01006 -0.00016
O23 0.00033 0.00032 -0.00040
O24 -0.00032 0.00072 0.00025
Fe1 -0.00036 -0.01555 0.00049
Fe2 0.01038 -0.00247 0.01461
Fe3 -0.00004 -0.00006 -0.00029
Fe4 -0.01110 -0.00310 -0.01486
Fe5 -0.00004 -0.00001 0.00012
Fe6 0.00002 -0.01557 -0.00038
Fe7 0.00000 -0.00001 -0.00006
Fe8 0.00000 0.00004 0.00037
Ni1 0.02644 -0.00566 0.00445
Ni2 -0.00035 0.00917 -0.00021
Ni3 -0.02775 -0.00638 -0.00417
Ni4 0.00741 -0.00227 0.01197
Ni5 0.00010 -0.05148 -0.00014
Ni6 0.00037 0.00926 -0.00008
Ni7 -0.00703 -0.00267 -0.01219
Ni8 0.00151 0.17402 0.00201
Cu1 -0.00013 -0.00011 0.00000
Cu2 -0.00032 0.00084 -0.00015
Cu3 -0.00026 0.00029 0.00028
Cu4 0.00057 -0.00043 0.00013
Cu5 0.00039 0.00013 0.00008
Cu6 -0.00071 0.00096 -0.00004
Cu7 0.00031 -0.00011 0.00007
Cu8 0.00001 -0.00064 0.00009

Ni8 moved by -0.00002 0.01500 0.00000
O1 -0.00153 0.01144 0.00007
O2 0.00156 0.00080 -0.00185
O3 0.00244 -0.00093 -0.00169
O4 0.00073 -0.00428 -0.00041
O5 0.00049 0.00024 -0.00025
O6 0.00003 -0.00030 0.00034
O7 -0.00543 0.01872 0.00761
O8 -0.00209 -0.00050 0.00213
O9 -0.00181 0.00068 0.00186
O10 0.00532 0.01786 -0.00665
O11 0.00035 -0.00034 -0.00025
O12 -0.00056 0.00051 0.00040
O13 0.00506 0.01819 -0.00710
O14 -0.00083 -0.00335 -0.00069
O15 0.00083 -0.00368 0.00035
O16 -0.00451 0.01856 0.00787
O17 0.00006 -0.00030 -0.00016
O18 0.00018 -0.00043 0.00030
O19 -0.00061 -0.00404 0.00023
O20 0.00003 0.00320 -0.00050
O21 -0.00026 0.00333 0.00076
O22 0.00109 0.01082 0.00032
O23 0.00034 0.00026 -0.00028
O24 -0.00033 0.00066 0.00035
Fe1 0.00004 0.01488 -0.00029
Fe2 -0.00988 0.00239 -0.01459
Fe3 -0.00003 -0.00005 -0.00040
Fe4 0.01010 0.00258 0.01466
Fe5 -0.00005 -0.00001 0.00001
Fe6 0.00002 0.01468 0.00025
Fe7 -0.00001 -0.00002 -0.00018
Fe8 0.00000 0.00004 0.00024
Ni1 -0.02625 0.00585 -0.00589
Ni2 -0.00002 -0.00869 0.00063
Ni3 0.02748 0.00647 0.00537
Ni4 -0.00716 0.00263 -0.01174
Ni5 -0.00016 0.05081 -0.00012
Ni6 -0.00008 -0.00851 -0.00042
Ni7 0.00690 0.00291 0.01202
Ni8 -0.00139 -0.17365 -0.00204
Cu1 0.00012 -0.00016 0.00002
Cu2 -0.00007 0.00081 0.00007
Cu3 -0.00051 0.00027 -0.00017
Cu4 0.00032 -0.00046 -0.00009
Cu5 0.00032 -0.00029 -0.00001
Cu6 -0.00066 0.00058 -0.00001
Cu7 0.00028 0.00028 -0.00006
Cu8 0.00006 -0.00026 0.00002

Ni8 moved by -0.01299 0.00751 -0.00001
O1 -0.02153 0.00628 -0.00707
O2 0.00218 -0.00058 -0.00027
O3 0.00297 -0.00238 0.00025
O4 0.00312 -0.00288 -0.00031
O5 0.00047 0.00025 -0.00021
O6 0.00001 -0.00028 0.00037
O7 -0.01592 0.01449 0.00742
O8 0.00058 0.00103 0.00247
O9 0.00050 0.00192 0.00185
O10 -0.00984 0.00443 -0.00001
O11 0.00031 -0.00037 -0.00023
O12 -0.00061 0.00050 0.00042
O13 -0.00919 0.00531 0.00006
O14 -0.00187 -0.00196 -0.00265
O15 -0.00026 -0.00251 -0.00154
O16 -0.01388 0.01294 0.00782
O17 0.00007 -0.00032 -0.00018
O18 0.00020 -0.00045 0.00030
O19 0.00238 -0.00180 0.00035
O20 -0.00237 0.00172 -0.00010
O21 -0.00254 0.00200 0.00080
O22 -0.02065 0.00469 -0.00784
O23 0.00038 0.00027 -0.00027
O24 -0.00029 0.00068 0.00036
Fe1 -0.01300 0.00705 -0.00013
Fe2 0.00333 0.00993 -0.01469
Fe3 -0.00002 -0.00005 -0.00043
Fe4 0.01293 -0.00762 0.00006
Fe5 -0.00006 -0.00001 -0.00001
Fe6 -0.01306 0.00715 0.00023
Fe7 -0.00002 -0.00001 -0.00020
Fe8 0.00002 0.00004 0.00022
Ni1 -0.04379 0.02542 -0.00085
Ni2 -0.00611 -0.00444 0.01210
Ni3 -0.01949 -0.02040 0.00521
Ni4 0.00117 0.00751 -0.01158
Ni5 0.00802 0.02550 -0.00519
Ni6 -0.00619 -0.00388 0.01159
Ni7 0.00754 -0.00438 0.00033
Ni8 0.15466 -0.08543 0.00176
Cu1 0.00019 -0.00026 -0.00005
Cu2 -0.00004 0.00071 -0.00004
Cu3 -0.00035 0.00042 -0.00016
Cu4 0.00052 -0.00034 -0.00011
Cu5 0.00026 -0.00020 0.00013
Cu6 -0.00074 0.00066 0.00007
Cu7 0.00009 0.00021 -0.00007
Cu8 -0.00014 -0.00038 0.00000

Ni8 moved by 0.01299 -0.00751 0.00001
O1 0.02414 -0.00540 0.00853
O2 -0.00229 0.00197 -0.00023
O3 -0.00203 0.00037 0.00017
O4 -0.00281 0.00171 -0.00018
O5 0.00056 0.00021 -0.00035
O6 0.00008 -0.00031 0.00025
O7 0.01561 -0.01233 -0.00537
O8 -0.00119 -0.00228 -0.00257
O9 -0.00088 -0.00090 -0.00136
O10 0.00949 -0.00393 -0.00045
O11 0.00034 -0.00032 -0.00043
O12 -0.00056 0.00053 0.00021
O13 0.00888 -0.00535 -0.00017
O14 0.00015 0.00146 0.00218
O15 0.00190 0.00080 0.00218
O16 0.01549 -0.01541 -0.00945
O17 0.00002 -0.00036 -0.00026
O18 0.00017 -0.00048 0.00022
O19 -0.00239 0.00128 0.00018
O20 0.00217 -0.00095 -0.00040
O21 0.00235 -0.00122 -0.00021
O22 0.01787 -0.00402 0.00619
O23 0.00029 0.00032 -0.00040
O24 -0.00037 0.00070 0.00024
Fe1 0.01271 -0.00769 0.00033
Fe2 -0.00270 -0.00994 0.01472
Fe3 -0.00006 -0.00006 -0.00026
Fe4 -0.01397 0.00714 -0.00036
Fe5 -0.00002 -0.00001 0.00014
Fe6 0.01307 -0.00806 -0.00035
Fe7 0.00002 -0.00001 -0.00004
Fe8 -0.00002 0.00004 0.00039
Ni1 0.04401 -0.02525 -0.00059
Ni2 0.00578 0.00494 -0.01184
Ni3 0.01919 0.02048 -0.00401
Ni4 -0.00101 -0.00721 0.01180
Ni5 -0.00808 -0.02610 0.00493
Ni6 0.00644 0.00460 -0.01192
Ni7 -0.00764 0.00465 -0.00034
Ni8 -0.15471 0.08572 -0.00152
Cu1 -0.00020 -0.00001 0.00006
Cu2 -0.00035 0.00094 -0.00004
Cu3 -0.00043 0.00015 0.00027
Cu4 0.00037 -0.00054 0.00015
Cu5 0.00045 0.00003 -0.00006
Cu6 -0.00064 0.00088 -0.00012
Cu7 0.00050 -0.00004 0.00007
Cu8 0.00021 -0.00052 0.00012

Ni8 moved by 0.00156 0.00000 -0.01492
O1 -0.00985 -0.00097 -0.02617
O2 -0.00103 -0.00053 0.00396
O3 -0.00039 -0.00187 0.00348
O4 0.00016 -0.00124 -0.01226
O5 0.00054 0.00022 0.00433
O6 0.00006 -0.00030 0.00484
O7 0.00620 -0.00881 -0.02597
O8 -0.00125 0.00033 0.00334
O9 -0.00121 0.00176 0.00441
O10 0.00709 0.01031 -0.02606
O11 0.00033 -0.00034 0.00422
O12 -0.00057 0.00051 0.00491
O13 0.00815 0.01088 -0.02780
O14 0.00053 -0.00024 0.00354
O15 0.00217 -0.00077 0.00394
O16 0.00893 -0.01283 -0.02983
O17 0.00004 -0.00036 0.00433
O18 0.00017 -0.00046 0.00480
O19 0.00003 0.00062 -0.01153
O20 0.00025 0.00059 0.00577
O21 0.00023 0.00028 0.00626
O22 -0.01064 0.00045 -0.02562
O23 0.00031 0.00029 0.00434
O24 -0.00036 0.00070 0.00496
Fe1 0.00160 -0.00018 -0.00942
Fe2 -0.00888 0.01298 -0.01362
Fe3 -0.00007 -0.00006 -0.00553
Fe4 -0.00944 -0.01324 -0.01393
Fe5 -0.00001 0.00000 -0.00514
Fe6 0.00184 -0.00070 -0.00928
Fe7 0.00004 -0.00001 -0.00533
Fe8 -0.00003 0.00006 -0.00488
Ni1 0.00679 0.00234 0.02435
Ni2 0.01421 0.00008 -0.01350
Ni3 0.00663 -0.00168 0.02491
Ni4 -0.00706 0.01076 -0.01113
Ni5 -0.00681 -0.00039 0.02576
Ni6 0.01427 0.00023 -0.01386
Ni7 -0.00726 -0.01107 -0.01161
Ni8 -0.01571 0.00203 0.18741
Cu1 -0.00006 -0.00015 -0.00391
Cu2 -0.00026 0.00080 -0.00376
Cu3 -0.00045 0.00028 -0.00367
Cu4 0.00041 -0.00043 -0.00387
Cu5 0.00042 -0.00009 -0.00373
Cu6 -0.00062 0.00080 -0.00377
Cu7 0.00037 0.00015 -0.00436
Cu8 0.00011 -0.00053 -0.00429

Ni8 moved by -0.00156 0.00000 0.01492
O1 0.01123 0.00166 0.02645
O2 0.00092 0.00191 -0.00445
O3 0.00133 -0.00013 -0.00308
O4 0.00019 0.00014 0.01164
O5 0.00050 0.00024 -0.00488
O6 0.00004 -0.00029 -0.00421
O7 -0.00632 0.01053 0.02736
O8 0.00067 -0.00155 -0.00336
O9 0.00081 -0.00075 -0.00395
O10 -0.00659 -0.00826 0.02463
O11 0.00032 -0.00035 -0.00487
O12 -0.00060 0.00051 -0.00427
O13 -0.00944 -0.01258 0.02871
O14 -0.00225 -0.00023 -0.00394
O15 -0.00053 -0.00094 -0.00335
O16 -0.00756 0.01093 0.02904
O17 0.00006 -0.00032 -0.00477
O18 0.00020 -0.00046 -0.00427
O19 -0.00009 -0.00122 0.01218
O20 -0.00047 0.00017 -0.00628
O21 -0.00040 0.00050 -0.00566
O22 0.00920 0.00030 0.02522
O23 0.00036 0.00029 -0.00501
O24 -0.00030 0.00069 -0.00436
Fe1 -0.00190 -0.00049 0.00959
Fe2 0.00927 -0.01274 0.01362
Fe3 0.00000 -0.00005 0.00484
Fe4 0.00855 0.01303 0.01374
Fe5 -0.00008 -0.00002 0.00527
Fe6 -0.00182 -0.00019 0.00919
Fe7 -0.00005 -0.00002 0.00508
Fe8 0.00004 0.00003 0.00549
Ni1 -0.00661 -0.00214 -0.02579
Ni2 -0.01417 0.00040 0.01359
Ni3 -0.00691 0.00178 -0.02371
Ni4 0.00742 -0.01067 0.01141
Ni5 0.00675 -0.00019 -0.02602
Ni6 -0.01439 0.00052 0.01370
Ni7 0.00699 0.01104 0.01137
Ni8 0.01575 -0.00170 -0.18742
Cu1 0.00005 -0.00012 0.00393
Cu2 -0.00012 0.00084 0.00368
Cu3 -0.00033 0.00028 0.00378
Cu4 0.00048 -0.00045 0.00391
Cu5 0.00030 -0.00008 0.00379
Cu6 -0.00076 0.00074 0.00372
Cu7 0.00022 0.00002 0.00437
Cu8 -0.00004 -0.00038 0.00439

Cu1 moved by 0.00002 -0.01500 0.00000
O1 0.00052 0.00008 0.00059
O2 0.00025 -0.00806 0.00202
O3 0.00046 -0.00104 0.00019
O4 0.00013 -0.00054 -0.00033
O5 0.00058 -0.00846 0.00018
O6 -0.00004 0.00020 0.00030
O7 0.00073 0.00050 -0.00013
O8 -0.00003 -0.00194 0.00050
O9 -0.00021 0.00055 0.00021
O10 -0.00014 0.00018 -0.00029
O11 0.00038 -0.00150 -0.00068
O12 -0.00056 -0.00027 0.00028
O13 -0.00018 -0.00051 0.00024
O14 -0.00165 -0.00020 0.00012
O15 0.00086 -0.00085 0.00027
O16 0.00020 -0.00003 0.00008
O17 -0.00063 -0.00038 -0.00051
O18 -0.00041 -0.00096 -0.00082
O19 -0.00044 -0.00079 -0.00035
O20 0.00026 0.00054 0.00003
O21 -0.00011 0.00041 0.00027
O22 -0.00011 0.00034 0.00005
O23 0.00093 0.00024 -0.00046
O24 0.00032 0.00002 0.00131
Fe1 -0.00132 -0.00218 0.00386
Fe2 0.00027 -0.00001 0.00012
Fe3 -0.00011 -0.00033 -0.00282
Fe4 -0.00073 -0.00043 -0.00049
Fe5 -0.00040 -0.00020 0.00004
Fe6 0.00002 -0.00046 -0.00005
Fe7 0.00011 0.00012 0.00007
Fe8 0.00032 0.00059 0.00284
Ni1 0.00013 -0.00010 -0.00062
Ni2 -0.00015 0.00024 0.00020
Ni3 -0.00017 0.00021 0.00065
Ni4 0.00060 -0.00001 0.00011
Ni5 0.00009 -0.00042 -0.00003
Ni6 -0.00022 0.00107 -0.00342
Ni7 -0.00007 0.00011 -0.00001
Ni8 -0.00010 0.00018 -0.00003
Cu1 0.00077 0.02216 -0.00358
Cu2 -0.00020 0.00085 -0.00002
Cu3 -0.00056 0.00214 0.00002
Cu4 0.00045 -0.00051 0.00005
Cu5 0.00175 -0.00038 0.00008
Cu6 -0.00073 0.00074 0.00012
Cu7 -0.00101 -0.00021 -0.00011
Cu8 0.00007 -0.00050 -0.00004

Cu1 moved by -0.00002 0.01500 0.00000
O1 -0.00033 0.00063 -0.00088
O2 -0.00033 0.00961 -0.00214
O3 0.00046 -0.00102 0.00025
O4 0.00023 -0.00057 -0.00025
O5 0.00049 0.00897 -0.00106
O6 0.00008 -0.00079 0.00035
O7 0.00003 -0.00039 0.00053
O8 -0.00056 0.00074 -0.00041
O9 -0.00021 0.00051 0.00028
O10 -0.00017 0.00030 -0.00017
O11 0.00030 0.00082 -0.00016
O12 -0.00060 0.00129 0.00036
O13 -0.00018 0.00047 -0.00031
O14 -0.00007 -0.00029 -0.00046
O15 0.00084 -0.00088 0.00037
O16 0.00021 -0.00019 0.00013
O17 0.00072 -0.00028 -0.00004
O18 0.00080 0.00009 0.00134
O19 0.00036 0.00015 0.00097
O20 -0.00045 0.00024 -0.00039
O21 -0.00008 0.00039 0.00030
O22 -0.00018 0.00035 0.00009
O23 -0.00027 0.00034 -0.00033
O24 -0.00096 0.00131 -0.00071
Fe1 0.00093 0.00119 -0.00360
Fe2 0.00026 0.00003 0.00002
Fe3 0.00009 -0.00001 0.00216
Fe4 -0.00035 0.00000 0.00005
Fe5 0.00010 0.00019 0.00005
Fe6 0.00001 -0.00045 -0.00016
Fe7 -0.00006 -0.00015 -0.00021
Fe8 -0.00025 -0.00027 -0.00220
Ni1 0.00006 0.00029 -0.00080
Ni2 -0.00014 0.00024 0.00017
Ni3 -0.00012 -0.00012 0.00055
Ni4 -0.00026 0.00032 0.00002
Ni5 -0.00015 -0.00019 -0.00023
Ni6 0.00043 -0.00022 0.00293
Ni7 -0.00006 0.00009 -0.00005
Ni8 0.00016 0.00013 0.00002
Cu1 -0.00077 -0.02239 0.00356
Cu2 -0.00019 0.00080 -0.00007
Cu3 -0.00022 -0.00167 0.00010
Cu4 0.00045 -0.00037 -0.00001
Cu5 -0.00106 0.00020 -0.00001
Cu6 -0.00064 0.00081 -0.00018
Cu7 0.00160 0.00039 0.00011
Cu8 -0.00001 -0.00041 0.00015

Cu1 moved by -0.01299 0.00751 -0.00001
O1 -0.00005 0.00105 -0.00106
O2 -0.00798 0.00519 -0.00055
O3 0.00047 -0.00103 0.00026
O4 0.00026 -0.00060 -0.00027
O5 -0.00709 0.00462 -0.00071
O6 -0.00080 -0.00054 0.00136
O7 -0.00043 -0.00015 0.00125
O8 -0.00008 -0.00002 -0.00018
O9 -0.00020 0.00052 0.00027
O10 -0.00024 0.00028 -0.00021
O11 0.00059 0.00021 -0.00038
O12 -0.00127 0.00091 0.00034
O13 -0.00055 0.00022 -0.00004
O14 -0.00138 -0.00081 -0.00006
O15 0.00084 -0.00086 0.00033
O16 0.00018 -0.00015 0.00012
O17 -0.00031 -0.00083 -0.00027
O18 0.00066 -0.00070 0.00029
O19 0.00023 -0.00049 0.00030
O20 -0.00053 0.00068 -0.00017
O21 -0.00008 0.00038 0.00028
O22 -0.00011 0.00038 0.00009
O23 -0.00062 0.00082 -0.00041
O24 -0.00049 0.00150 -0.00072
Fe1 0.00018 -0.00014 -0.00005
Fe2 0.00024 0.00002 0.00005
Fe3 0.00011 -0.00028 0.00214
Fe4 -0.00050 -0.00023 -0.00016
Fe5 0.00003 0.00005 -0.00241
Fe6 0.00002 -0.00044 -0.00013
Fe7 0.00000 -0.00003 -0.00008
Fe8 -0.00001 0.00016 0.00028
Ni1 -0.00012 0.00021 -0.00073
Ni2 -0.00014 0.00023 0.00018
Ni3 -0.00027 -0.00006 0.00066
Ni4 0.00025 0.00042 -0.00317
Ni5 0.00002 -0.00009 -0.00020
Ni6 -0.00002 -0.00003 0.00299
Ni7 -0.00007 0.00009 -0.00003
Ni8 0.00022 0.00003 -0.00003
Cu1 0.01799 -0.01059 0.00075
Cu2 -0.00025 0.00080 -0.00018
Cu3 -0.00118 -0.00056 0.00015
Cu4 0.00038 -0.00041 0.00001
Cu5 0.00065 0.00101 0.00000
Cu6 -0.00066 0.00076 -0.00004
Cu7 0.00200 -0.00089 0.00003
Cu8 0.00002 -0.00040 0.00017

Cu1 moved by 0.01299 -0.00751 0.00001
O1 0.00022 -0.00035 0.00078
O2 0.00799 -0.00361 0.00043
O3 0.00045 -0.00103 0.00019
O4 0.00010 -0.00050 -0.00030
O5 0.00810 -0.00416 -0.00015
O6 0.00084 -0.00004 -0.00073
O7 0.00120 0.00025 -0.00084
O8 -0.00052 -0.00122 0.00022
O9 -0.00022 0.00054 0.00022
O10 -0.00007 0.00020 -0.00025
O11 0.00008 -0.00089 -0.00040
O12 0.00010 0.00010 0.00030
O13 0.00021 -0.00024 -0.00003
O14 -0.00035 0.00032 -0.00028
O15 0.00085 -0.00087 0.00031
O16 0.00023 -0.00006 0.00008
O17 0.00040 0.00017 -0.00028
O18 -0.00026 -0.00017 0.00025
O19 -0.00031 -0.00015 0.00031
O20 0.00031 0.00008 -0.00012
O21 -0.00011 0.00042 0.00029
O22 -0.00018 0.00031 0.00006
O23 0.00128 -0.00026 -0.00044
O24 -0.00013 -0.00016 0.00131
Fe1 -0.00062 -0.00079 0.00040
Fe2 0.00029 -0.00001 0.00009
Fe3 -0.00001 0.00000 -0.00281
Fe4 -0.00048 -0.00013 -0.00029
Fe5 -0.00036 0.00000 0.00256
Fe6 0.00000 -0.00047 -0.00007
Fe7 -0.00003 -0.00004 -0.00006
Fe8 0.00012 0.00012 0.00029
Ni1 0.00031 -0.00002 -0.00070
Ni2 -0.00016 0.00024 0.00019
Ni3 -0.00002 0.00015 0.00054
Ni4 0.00008 -0.00018 0.00323
Ni5 -0.00007 -0.00051 -0.00006
Ni6 0.00012 0.00084 -0.00347
Ni7 -0.00006 0.00011 -0.00002
Ni8 -0.00016 0.00028 0.00002
Cu1 -0.01799 0.01034 -0.00080
Cu2 -0.00014 0.00084 0.00009
Cu3 0.00040 0.00109 -0.00004
Cu4 0.00051 -0.00048 0.00003
Cu5 0.00004 -0.00119 0.00007
Cu6 -0.00071 0.00079 -0.00002
Cu7 -0.00140 0.00106 -0.00003
Cu8 0.00005 -0.00051 -0.00005

Cu1 moved by 0.00156 0.00000 -0.01492
O1 0.00107 -0.00138 0.00417
O2 -0.00014 0.00088 -0.17639
O3 0.00062 -0.00128 0.00392
O4 0.00007 -0.00031 0.00362
O5 0.00107 -0.00052 -0.15398
O6 -0.00206 -0.00028 0.00426
O7 -0.00157 0.00003 0.00448
O8 0.00022 -0.00189 -0.00481
O9 -0.00050 0.00102 0.00403
O10 -0.00007 0.00003 0.00404
O11 0.00069 -0.00031 -0.00474
O12 -0.00051 0.00049 0.00368
O13 -0.00044 -0.00060 0.00386
O14 -0.00190 -0.00024 -0.00499
O15 0.00098 -0.00114 0.00402
O16 0.00002 0.00013 0.00404
O17 -0.00002 0.00010 -0.00459
O18 0.00127 0.00153 0.00439
O19 0.00071 0.00110 0.00444
O20 -0.00013 0.00024 -0.00489
O21 -0.00039 0.00092 0.00408
O22 0.00000 0.00015 0.00419
O23 0.00024 -0.00013 -0.00482
O24 0.00076 -0.00127 0.00446
Fe1 0.00769 0.01346 -0.01148
Fe2 0.00051 -0.00048 -0.00540
Fe3 0.00589 -0.01033 -0.00964
Fe4 -0.00055 -0.00038 -0.00091
Fe5 -0.01184 -0.00001 -0.00885
Fe6 0.00031 -0.00090 -0.00558
Fe7 0.00001 -0.00002 -0.00040
Fe8 0.00587 0.01022 -0.00914
Ni1 0.00012 0.00010 -0.00498
Ni2 -0.00021 0.00037 -0.00290
Ni3 -0.00003 0.00010 -0.00325
Ni4 -0.00763 -0.00008 -0.00683
Ni5 -0.00012 -0.00015 -0.00381
Ni6 0.00402 -0.00648 -0.00806
Ni7 -0.00015 0.00024 -0.00313
Ni8 -0.00006 0.00015 -0.00393
Cu1 -0.00360 -0.00396 0.37133
Cu2 -0.00033 0.00085 -0.00320
Cu3 -0.00018 0.00032 0.00774
Cu4 0.00046 -0.00046 -0.00322
Cu5 0.00020 -0.00012 0.00774
Cu6 -0.00063 0.00091 -0.00320
Cu7 0.00009 0.00017 0.00781
Cu8 0.00012 -0.00059 -0.00318

Cu1 moved by -0.00156 0.00000 0.01492
O1 -0.00086 0.00203 -0.00446
O2 -0.00009 0.00089 0.16122
O3 0.00029 -0.00078 -0.00347
O4 0.00029 -0.00079 -0.00419
O5 0.00027 0.00107 0.16749
O6 0.00216 -0.00031 -0.00364
O7 0.00228 0.00006 -0.00407
O8 -0.00080 0.00063 0.00465
O9 0.00008 0.00004 -0.00353
O10 -0.00023 0.00045 -0.00449
O11 -0.00003 -0.00038 0.00416
O12 -0.00066 0.00054 -0.00303
O13 0.00009 0.00057 -0.00394
O14 0.00018 -0.00024 0.00446
O15 0.00072 -0.00059 -0.00338
O16 0.00038 -0.00034 -0.00383
O17 0.00011 -0.00078 0.00423
O18 -0.00090 -0.00246 -0.00387
O19 -0.00077 -0.00169 -0.00382
O20 -0.00007 0.00052 0.00433
O21 0.00021 -0.00012 -0.00351
O22 -0.00029 0.00054 -0.00404
O23 0.00043 0.00072 0.00421
O24 -0.00141 0.00265 -0.00387
Fe1 -0.00793 -0.01401 0.01159
Fe2 0.00002 0.00050 0.00553
Fe3 -0.00602 0.01033 0.00913
Fe4 -0.00047 -0.00005 0.00059
Fe5 0.01187 -0.00001 0.00914
Fe6 -0.00029 -0.00001 0.00536
Fe7 -0.00002 -0.00001 0.00015
Fe8 -0.00593 -0.01025 0.00993
Ni1 0.00007 0.00010 0.00353
Ni2 -0.00008 0.00011 0.00327
Ni3 -0.00025 -0.00002 0.00445
Ni4 0.00772 0.00038 0.00679
Ni5 0.00006 -0.00044 0.00355
Ni6 -0.00375 0.00709 0.00744
Ni7 0.00002 -0.00004 0.00307
Ni8 0.00012 0.00015 0.00392
Cu1 0.00342 0.00325 -0.37072
Cu2 -0.00005 0.00080 0.00311
Cu3 -0.00059 0.00025 -0.00763
Cu4 0.00043 -0.00042 0.00325
Cu5 0.00051 -0.00004 -0.00767
Cu6 -0.00074 0.00063 0.00314
Cu7 0.00050 0.00000 -0.00780
Cu8 -0.00005 -0.00032 0.00329

Cu2 moved by 0.00002 -0.01500 0.00000
O1 0.00015 0.00033 -0.00017
O2 -0.00004 0.00071 -0.00029
O3 0.00029 -0.00839 0.00229
O4 -0.00031 -0.00111 -0.00120
O5 0.00046 0.00076 -0.00031
O6 0.00007 -0.00767 0.00126
O7 0.00035 0.00013 0.00018
O8 -0.00029 -0.00062 -0.00007
O9 -0.00008 -0.00011 0.00063
O10 -0.00013 -0.00020 -0.00001
O11 0.00034 -0.00111 -0.00037
O12 -0.00056 -0.00041 0.00008
O13 -0.00017 -0.00010 -0.00009
O14 -0.00087 -0.00024 -0.00027
O15 0.00004 -0.00103 0.00047
O16 0.00041 0.00023 -0.00009
O17 -0.00056 -0.00084 -0.00127
O18 -0.00038 -0.00050 0.00012
O19 -0.00008 -0.00029 0.00027
O20 -0.00011 0.00040 -0.00025
O21 0.00019 0.00045 0.00065
O22 0.00031 0.00006 0.00095
O23 0.00098 -0.00031 0.00065
O24 0.00016 0.00067 0.00016
Fe1 -0.00014 -0.00035 0.00020
Fe2 0.00118 0.00025 0.00039
Fe3 0.00013 0.00028 0.00227
Fe4 -0.00051 -0.00020 -0.00012
Fe5 0.00002 0.00003 0.00019
Fe6 -0.00071 -0.00174 0.00344
Fe7 -0.00023 -0.00006 -0.00012
Fe8 0.00002 -0.00014 -0.00230
Ni1 0.00011 -0.00011 -0.00065
Ni2 -0.00047 0.00071 -0.00298
Ni3 -0.00016 0.00023 0.00065
Ni4 0.00012 0.00014 0.00008
Ni5 0.00014 -0.00040 -0.00005
Ni6 0.00010 0.00038 -0.00021
Ni7 -0.00015 0.00025 -0.00016
Ni8 -0.00010 0.00016 -0.00003
Cu1 -0.00001 -0.00011 0.00004
Cu2 0.00036 0.01862 -0.00404
Cu3 -0.00039 0.00022 0.00008
Cu4 0.00030 0.00148 -0.00001
Cu5 0.00031 -0.00013 0.00018
Cu6 0.00062 0.00055 0.00000
Cu7 0.00034 0.00003 -0.00009
Cu8 -0.00114 -0.00071 -0.00005

Cu2 moved by -0.00002 0.01500 0.00000
O1 0.00006 0.00033 -0.00012
O2 -0.00004 0.00073 -0.00023
O3 0.00070 0.00624 -0.00217
O4 0.00068 0.00005 0.00062
O5 0.00063 -0.00029 -0.00026
O6 0.00001 0.00703 -0.00024
O7 0.00036 -0.00002 0.00023
O8 -0.00028 -0.00065 -0.00001
O9 -0.00029 0.00110 -0.00032
O10 -0.00016 0.00068 -0.00047
O11 0.00030 0.00042 -0.00029
O12 -0.00063 0.00142 0.00074
O13 -0.00018 0.00006 0.00002
O14 -0.00089 -0.00024 -0.00017
O15 0.00164 -0.00068 0.00006
O16 -0.00004 -0.00045 0.00031
O17 0.00064 0.00010 0.00083
O18 0.00075 -0.00044 0.00052
O19 0.00001 -0.00031 0.00034
O20 -0.00009 0.00038 -0.00022
O21 -0.00037 0.00030 -0.00019
O22 -0.00058 0.00059 -0.00079
O23 -0.00032 0.00095 -0.00132
O24 -0.00081 0.00073 0.00055
Fe1 -0.00016 -0.00033 0.00008
Fe2 -0.00090 -0.00023 -0.00029
Fe3 -0.00027 -0.00064 -0.00298
Fe4 -0.00051 -0.00024 -0.00021
Fe5 -0.00017 -0.00004 -0.00016
Fe6 0.00079 0.00113 -0.00360
Fe7 0.00044 0.00003 -0.00007
Fe8 -0.00008 0.00047 0.00289
Ni1 0.00008 0.00030 -0.00080
Ni2 0.00018 -0.00035 0.00339
Ni3 -0.00012 -0.00015 0.00056
Ni4 0.00011 0.00016 0.00003
Ni5 -0.00020 -0.00019 -0.00021
Ni6 0.00011 0.00036 -0.00024
Ni7 0.00005 -0.00005 0.00016
Ni8 0.00015 0.00013 0.00003
Cu1 0.00000 -0.00016 -0.00002
Cu2 -0.00074 -0.01700 0.00388
Cu3 -0.00039 0.00035 0.00003
Cu4 0.00058 -0.00227 0.00005
Cu5 0.00039 -0.00004 -0.00011
Cu6 -0.00199 0.00099 -0.00006
Cu7 0.00025 0.00014 0.00009
Cu8 0.00119 -0.00018 0.00016

Cu2 moved by -0.01299 0.00751 -0.00001
O1 0.00013 0.00037 -0.00013
O2 -0.00004 0.00072 -0.00022
O3 -0.00600 0.00239 -0.00195
O4 0.00061 -0.00053 -0.00009
O5 -0.00016 -0.00005 0.00076
O6 -0.00630 0.00340 -0.00008
O7 0.00034 0.00001 0.00023
O8 -0.00027 -0.00065 -0.00001
O9 0.00001 0.00073 -0.00022
O10 -0.00053 0.00047 -0.00047
O11 -0.00032 0.00006 -0.00030
O12 -0.00038 0.00094 0.00057
O13 -0.00025 0.00002 0.00000
O14 -0.00089 -0.00023 -0.00020
O15 0.00028 -0.00147 0.00009
O16 -0.00054 -0.00022 0.00100
O17 0.00046 -0.00070 -0.00022
O18 -0.00012 -0.00094 0.00049
O19 0.00004 -0.00035 0.00032
O20 -0.00009 0.00037 -0.00023
O21 -0.00054 0.00076 -0.00025
O22 -0.00016 0.00085 -0.00081
O23 0.00009 0.00119 -0.00133
O24 -0.00111 0.00120 0.00070
Fe1 -0.00014 -0.00032 0.00009
Fe2 -0.00137 0.00012 -0.00339
Fe3 -0.00030 -0.00040 -0.00028
Fe4 -0.00052 -0.00023 -0.00019
Fe5 0.00003 0.00008 -0.00015
Fe6 0.00077 0.00041 -0.00045
Fe7 0.00058 -0.00012 -0.00276
Fe8 -0.00030 0.00033 0.00290
Ni1 -0.00007 0.00021 -0.00080
Ni2 0.00016 -0.00033 0.00340
Ni3 -0.00019 -0.00007 0.00064
Ni4 0.00009 0.00016 0.00003
Ni5 -0.00004 -0.00010 -0.00020
Ni6 0.00012 0.00036 -0.00024
Ni7 0.00002 -0.00008 0.00015
Ni8 0.00018 0.00003 -0.00004
Cu1 -0.00006 -0.00015 -0.00013
Cu2 0.01545 -0.00761 0.00353
Cu3 -0.00044 0.00031 0.00003
Cu4 -0.00036 -0.00125 0.00012
Cu5 0.00037 -0.00010 0.00002
Cu6 -0.00022 0.00200 -0.00009
Cu7 0.00028 0.00015 0.00010
Cu8 0.00164 -0.00153 0.00006

Cu2 moved by 0.01299 -0.00751 0.00001
O1 0.00008 0.00029 -0.00016
O2 -0.00004 0.00072 -0.00031
O3 0.00695 -0.00456 0.00207
O4 -0.00023 -0.00054 -0.00047
O5 0.00126 0.00050 -0.00132
O6 0.00646 -0.00400 0.00110
O7 0.00037 0.00010 0.00017
O8 -0.00030 -0.00063 -0.00007
O9 -0.00041 0.00030 0.00060
O10 0.00021 -0.00001 0.00000
O11 0.00098 -0.00074 -0.00036
O12 -0.00081 0.00008 0.00017
O13 -0.00011 -0.00006 -0.00008
O14 -0.00088 -0.00025 -0.00024
O15 0.00140 -0.00024 0.00044
O16 0.00091 0.00002 -0.00080
O17 -0.00039 -0.00003 -0.00024
O18 0.00050 0.00001 0.00014
O19 -0.00010 -0.00026 0.00029
O20 -0.00011 0.00040 -0.00024
O21 0.00038 -0.00004 0.00063
O22 -0.00009 -0.00019 0.00096
O23 0.00055 -0.00056 0.00066
O24 0.00046 0.00020 0.00009
Fe1 -0.00017 -0.00036 0.00019
Fe2 0.00162 -0.00001 0.00358
Fe3 0.00011 0.00010 -0.00035
Fe4 -0.00050 -0.00021 -0.00014
Fe5 -0.00009 -0.00005 0.00018
Fe6 -0.00063 -0.00110 0.00020
Fe7 -0.00034 0.00002 0.00250
Fe8 0.00012 -0.00007 -0.00231
Ni1 0.00027 -0.00001 -0.00066
Ni2 -0.00035 0.00074 -0.00299
Ni3 -0.00009 0.00015 0.00057
Ni4 0.00013 0.00014 0.00008
Ni5 -0.00002 -0.00049 -0.00005
Ni6 0.00009 0.00038 -0.00021
Ni7 -0.00017 0.00024 -0.00015
Ni8 -0.00013 0.00026 0.00004
Cu1 0.00005 -0.00012 0.00015
Cu2 -0.01582 0.00924 -0.00369
Cu3 -0.00033 0.00025 0.00008
Cu4 0.00125 0.00039 -0.00008
Cu5 0.00033 -0.00007 0.00005
Cu6 -0.00115 -0.00047 0.00003
Cu7 0.00031 0.00002 -0.00010
Cu8 -0.00165 0.00067 0.00006

Cu2 moved by 0.00156 0.00000 -0.01492
O1 0.00024 0.00041 0.00391
O2 -0.00029 0.00029 0.00343
O3 0.00086 0.00045 -0.15418
O4 0.00111 0.00084 0.00414
O5 -0.00160 0.00025 0.00364
O6 0.00148 -0.00144 -0.17594
O7 0.00041 0.00024 0.00423
O8 -0.00012 -0.00028 0.00363
O9 0.00031 -0.00065 -0.00416
O10 0.00006 -0.00012 0.00345
O11 0.00041 -0.00037 0.00291
O12 -0.00025 0.00057 -0.00438
O13 -0.00029 -0.00028 0.00395
O14 -0.00073 0.00009 0.00346
O15 0.00065 -0.00040 -0.00405
O16 -0.00136 -0.00022 0.00440
O17 0.00114 0.00165 0.00386
O18 0.00006 -0.00011 -0.00434
O19 -0.00018 -0.00047 0.00413
O20 -0.00040 -0.00002 0.00349
O21 0.00066 -0.00067 -0.00411
O22 0.00077 -0.00123 0.00437
O23 0.00143 -0.00167 0.00378
O24 -0.00050 0.00036 -0.00444
Fe1 0.00010 -0.00002 -0.00532
Fe2 -0.01334 0.00005 -0.00948
Fe3 0.00600 0.01034 -0.01004
Fe4 -0.00028 0.00010 -0.00562
Fe5 -0.00006 -0.00002 -0.00013
Fe6 0.00685 0.01154 -0.01021
Fe7 -0.01212 -0.00001 -0.00929
Fe8 0.00609 -0.01044 -0.00920
Ni1 0.00008 0.00014 -0.00484
Ni2 0.00357 -0.00612 -0.00739
Ni3 -0.00002 0.00006 -0.00305
Ni4 0.00004 -0.00005 -0.00292
Ni5 -0.00018 -0.00006 -0.00365
Ni6 0.00006 0.00015 -0.00318
Ni7 -0.00009 0.00011 -0.00112
Ni8 -0.00004 0.00006 -0.00372
Cu1 -0.00014 -0.00011 -0.00314
Cu2 -0.00051 -0.00287 0.37357
Cu3 -0.00039 0.00025 -0.00307
Cu4 0.00064 -0.00045 0.00769
Cu5 0.00041 0.00003 -0.00309
Cu6 -0.00083 0.00071 0.00749
Cu7 0.00038 -0.00003 -0.00318
Cu8 -0.00013 -0.00040 0.00772

Cu2 moved by -0.00156 0.00000 0.01492
O1 -0.00003 0.00025 -0.00419
O2 0.00021 0.00115 -0.00395
O3 0.00051 -0.00293 0.16867
O4 -0.00076 -0.00194 -0.00473
O5 0.00263 0.00022 -0.00418
O6 -0.00157 0.00074 0.16194
O7 0.00030 -0.00013 -0.00383
O8 -0.00045 -0.00100 -0.00371
O9 -0.00073 0.00169 0.00472
O10 -0.00036 0.00059 -0.00390
O11 0.00024 -0.00032 -0.00359
O12 -0.00092 0.00046 0.00494
O13 -0.00006 0.00024 -0.00403
O14 -0.00103 -0.00058 -0.00390
O15 0.00103 -0.00133 0.00475
O16 0.00177 0.00002 -0.00421
O17 -0.00104 -0.00233 -0.00428
O18 0.00032 -0.00082 0.00480
O19 0.00011 -0.00014 -0.00352
O20 0.00020 0.00079 -0.00396
O21 -0.00084 0.00147 0.00474
O22 -0.00105 0.00192 -0.00422
O23 -0.00075 0.00226 -0.00444
O24 -0.00015 0.00102 0.00497
Fe1 -0.00040 -0.00066 0.00560
Fe2 0.01400 -0.00004 0.00976
Fe3 -0.00601 -0.01034 0.00916
Fe4 -0.00074 -0.00053 0.00528
Fe5 -0.00003 0.00001 0.00027
Fe6 -0.00689 -0.01258 0.01017
Fe7 0.01199 -0.00002 0.00889
Fe8 -0.00602 0.01041 0.00963
Ni1 0.00011 0.00005 0.00340
Ni2 -0.00392 0.00672 0.00794
Ni3 -0.00027 0.00003 0.00425
Ni4 0.00019 0.00035 0.00303
Ni5 0.00012 -0.00054 0.00339
Ni6 0.00015 0.00059 0.00273
Ni7 -0.00004 0.00009 0.00107
Ni8 0.00010 0.00025 0.00372
Cu1 0.00013 -0.00016 0.00316
Cu2 -0.00015 0.00506 -0.37305
Cu3 -0.00039 0.00031 0.00318
Cu4 0.00025 -0.00044 -0.00765
Cu5 0.00030 -0.00020 0.00316
Cu6 -0.00054 0.00083 -0.00754
Cu7 0.00021 0.00020 0.00318
Cu8 0.00020 -0.00051 -0.00761

Cu3 moved by 0.00002 -0.01500 0.00000
O1 -0.00034 -0.00005 -0.00108
O2 -0.00016 0.00015 -0.00069
O3 0.00046 -0.00101 0.00026
O4 0.00022 -0.00054 -0.00025
O5 0.00049 -0.00064 -0.00004
O6 0.00004 -0.00104 0.00036
O7 0.00040 -0.00038 0.00003
O8 -0.00027 -0.00781 -0.00213
O9 -0.00021 0.00052 0.00027
O10 -0.00015 0.00032 -0.00020
O11 0.00040 -0.00760 -0.00133
O12 -0.00054 0.00103 0.00035
O13 -0.00040 0.00032 0.00022
O14 -0.00010 -0.00041 -0.00037
O15 0.00084 -0.00086 0.00037
O16 0.00019 -0.00018 0.00015
O17 0.00059 -0.00038 -0.00009
O18 0.00079 -0.00096 0.00132
O19 0.00041 -0.00079 0.00114
O20 -0.00043 0.00046 -0.00059
O21 -0.00008 0.00041 0.00030
O22 -0.00019 0.00034 0.00010
O23 -0.00014 0.00027 -0.00021
O24 -0.00096 0.00010 -0.00069
Fe1 0.00056 -0.00156 -0.00348
Fe2 0.00027 0.00003 0.00003
Fe3 -0.00005 -0.00024 0.00228
Fe4 -0.00091 0.00007 -0.00019
Fe5 -0.00012 0.00005 -0.00006
Fe6 0.00001 -0.00046 -0.00016
Fe7 0.00019 -0.00009 -0.00011
Fe8 -0.00017 0.00036 -0.00231
Ni1 0.00009 0.00030 -0.00075
Ni2 -0.00014 0.00024 0.00017
Ni3 -0.00017 -0.00015 0.00052
Ni4 0.00017 0.00030 0.00014
Ni5 -0.00015 -0.00039 -0.00022
Ni6 0.00037 0.00067 0.00290
Ni7 -0.00007 0.00009 -0.00006
Ni8 0.00019 0.00016 0.00002
Cu1 0.00015 0.00182 0.00006
Cu2 -0.00019 0.00076 -0.00007
Cu3 -0.00117 0.01765 0.00402
Cu4 0.00045 -0.00042 -0.00001
Cu5 -0.00102 -0.00026 0.00002
Cu6 -0.00065 0.00073 -0.00018
Cu7 0.00143 -0.00021 0.00011
Cu8 -0.00001 -0.00050 0.00015

Cu3 moved by -0.00002 0.01500 0.00000
O1 0.00053 0.00066 0.00078
O2 0.00002 0.00121 0.00036
O3 0.00046 -0.00105 0.00019
O4 0.00014 -0.00056 -0.00032
O5 0.00056 0.00110 -0.00071
O6 0.00007 0.00045 0.00027
O7 0.00030 0.00049 0.00039
O8 -0.00037 0.00643 0.00235
O9 -0.00021 0.00054 0.00022
O10 -0.00016 0.00016 -0.00026
O11 0.00027 0.00686 0.00028
O12 -0.00069 -0.00001 0.00031
O13 0.00009 -0.00036 -0.00031
O14 -0.00165 -0.00005 0.00003
O15 0.00086 -0.00086 0.00027
O16 0.00021 -0.00003 0.00005
O17 -0.00050 -0.00031 -0.00046
O18 -0.00040 -0.00002 -0.00079
O19 -0.00049 0.00022 -0.00053
O20 0.00021 0.00028 0.00023
O21 -0.00011 0.00039 0.00027
O22 -0.00010 0.00035 0.00005
O23 0.00081 0.00033 -0.00058
O24 0.00032 0.00134 0.00129
Fe1 -0.00094 0.00120 0.00373
Fe2 0.00027 -0.00001 0.00011
Fe3 0.00004 0.00038 -0.00295
Fe4 0.00015 -0.00051 -0.00010
Fe5 0.00009 -0.00007 0.00029
Fe6 0.00002 -0.00045 -0.00005
Fe7 -0.00042 0.00006 -0.00019
Fe8 0.00023 -0.00052 0.00295
Ni1 0.00010 -0.00011 -0.00070
Ni2 -0.00015 0.00023 0.00020
Ni3 -0.00012 0.00024 0.00069
Ni4 0.00001 0.00000 -0.00008
Ni5 0.00010 -0.00020 -0.00004
Ni6 -0.00016 -0.00005 -0.00339
Ni7 -0.00006 0.00011 0.00000
Ni8 -0.00013 0.00014 -0.00002
Cu1 -0.00016 -0.00200 -0.00004
Cu2 -0.00019 0.00089 -0.00001
Cu3 0.00039 -0.01711 -0.00382
Cu4 0.00044 -0.00047 0.00004
Cu5 0.00172 0.00009 0.00006
Cu6 -0.00073 0.00081 0.00012
Cu7 -0.00082 0.00039 -0.00011
Cu8 0.00007 -0.00040 -0.00003

Cu3 moved by -0.01299 0.00751 -0.00001
O1 0.00045 0.00010 -0.00017
O2 0.00025 0.00100 -0.00009
O3 0.00047 -0.00104 0.00022
O4 0.00021 -0.00052 -0.00031
O5 0.00077 0.00070 -0.00048
O6 -0.00060 0.00006 0.00030
O7 -0.00006 0.00031 0.00018
O8 -0.00685 0.00309 -0.00001
O9 -0.00021 0.00054 0.00026
O10 -0.00018 0.00020 -0.00023
O11 -0.00598 0.00331 -0.00061
O12 -0.00140 0.00027 0.00134
O13 -0.00064 -0.00018 0.00064
O14 -0.00225 0.00057 -0.00013
O15 0.00085 -0.00087 0.00029
O16 0.00014 -0.00007 0.00009
O17 -0.00078 0.00015 -0.00032
O18 0.00003 0.00032 -0.00078
O19 -0.00014 0.00022 -0.00038
O20 -0.00018 -0.00001 -0.00025
O21 -0.00010 0.00041 0.00027
O22 -0.00008 0.00031 0.00007
O23 0.00005 -0.00016 -0.00027
O24 0.00011 0.00048 0.00030
Fe1 -0.00032 0.00062 0.00355
Fe2 0.00025 0.00000 0.00009
Fe3 -0.00013 0.00019 -0.00040
Fe4 -0.00103 -0.00064 -0.00346
Fe5 0.00009 -0.00015 0.00013
Fe6 0.00003 -0.00046 -0.00009
Fe7 -0.00003 0.00015 -0.00276
Fe8 0.00011 -0.00029 0.00295
Ni1 0.00002 0.00002 -0.00066
Ni2 -0.00014 0.00024 0.00018
Ni3 -0.00029 0.00013 0.00062
Ni4 0.00011 0.00014 0.00004
Ni5 0.00010 -0.00039 -0.00014
Ni6 0.00006 0.00035 -0.00023
Ni7 -0.00008 0.00010 -0.00002
Ni8 0.00006 0.00025 -0.00005
Cu1 -0.00095 -0.00122 0.00007
Cu2 -0.00025 0.00085 -0.00004
Cu3 0.01570 -0.00907 0.00035
Cu4 0.00038 -0.00045 -0.00010
Cu5 0.00224 -0.00117 0.00000
Cu6 -0.00070 0.00083 0.00010
Cu7 0.00076 0.00147 -0.00010
Cu8 0.00006 -0.00046 0.00007

Cu3 moved by 0.01299 -0.00751 0.00001
O1 -0.00026 0.00052 -0.00014
O2 -0.00035 0.00040 -0.00032
O3 0.00045 -0.00102 0.00023
O4 0.00015 -0.00059 -0.00027
O5 0.00028 -0.00024 -0.00018
O6 0.00069 -0.00067 0.00033
O7 0.00078 -0.00020 0.00024
O8 0.00626 -0.00443 0.00024
O9 -0.00021 0.00052 0.00023
O10 -0.00013 0.00028 -0.00023
O11 0.00661 -0.00404 -0.00045
O12 0.00017 0.00077 -0.00071
O13 0.00033 0.00013 -0.00072
O14 0.00052 -0.00100 -0.00014
O15 0.00084 -0.00085 0.00035
O16 0.00026 -0.00014 0.00011
O17 0.00087 -0.00085 -0.00030
O18 0.00038 -0.00129 0.00130
O19 0.00004 -0.00080 0.00099
O20 -0.00004 0.00075 -0.00011
O21 -0.00009 0.00039 0.00030
O22 -0.00021 0.00038 0.00008
O23 0.00062 0.00076 -0.00052
O24 -0.00074 0.00096 0.00031
Fe1 -0.00019 -0.00108 -0.00329
Fe2 0.00028 0.00002 0.00005
Fe3 0.00017 -0.00011 -0.00034
Fe4 0.00029 0.00013 0.00310
Fe5 -0.00021 0.00008 0.00010
Fe6 -0.00001 -0.00045 -0.00011
Fe7 -0.00021 -0.00010 0.00254
Fe8 0.00007 0.00021 -0.00232
Ni1 0.00017 0.00018 -0.00078
Ni2 -0.00015 0.00023 0.00019
Ni3 0.00001 -0.00005 0.00060
Ni4 0.00013 0.00018 0.00003
Ni5 -0.00016 -0.00020 -0.00013
Ni6 0.00009 0.00029 -0.00020
Ni7 -0.00005 0.00009 -0.00003
Ni8 0.00001 0.00004 0.00005
Cu1 0.00095 0.00098 -0.00006
Cu2 -0.00014 0.00079 -0.00005
Cu3 -0.01647 0.00963 -0.00014
Cu4 0.00050 -0.00043 0.00014
Cu5 -0.00154 0.00101 0.00006
Cu6 -0.00067 0.00071 -0.00016
Cu7 -0.00016 -0.00128 0.00010
Cu8 0.00001 -0.00044 0.00005

Cu3 moved by 0.00156 0.00000 -0.01492
O1 0.00115 0.00204 0.00446
O2 0.00052 0.00188 -0.00474
O3 0.00058 -0.00127 0.00385
O4 0.00006 -0.00041 0.00356
O5 0.00086 0.00021 -0.00491
O6 0.00013 -0.00029 0.00359
O7 0.00060 0.00040 0.00392
O8 -0.00037 -0.00153 -0.16573
O9 -0.00045 0.00101 0.00396
O10 -0.00012 0.00007 0.00379
O11 0.00143 0.00042 -0.16213
O12 -0.00269 0.00050 0.00423
O13 -0.00176 0.00003 0.00428
O14 -0.00110 -0.00089 -0.00462
O15 0.00097 -0.00106 0.00395
O16 0.00011 0.00012 0.00413
O17 -0.00010 -0.00068 -0.00476
O18 0.00127 -0.00246 0.00433
O19 0.00084 -0.00171 0.00463
O20 0.00052 0.00141 -0.00473
O21 -0.00039 0.00083 0.00402
O22 -0.00004 0.00026 0.00412
O23 0.00017 0.00064 -0.00502
O24 0.00075 0.00265 0.00442
Fe1 0.00705 -0.01313 -0.01086
Fe2 0.00054 -0.00047 -0.00528
Fe3 0.00597 0.01036 -0.00974
Fe4 -0.01462 -0.00023 -0.01017
Fe5 -0.00006 -0.00003 -0.00014
Fe6 0.00030 -0.00094 -0.00548
Fe7 -0.01199 0.00003 -0.00910
Fe8 0.00599 -0.01023 -0.00918
Ni1 0.00027 0.00010 -0.00434
Ni2 -0.00021 0.00039 -0.00285
Ni3 -0.00017 0.00010 -0.00358
Ni4 0.00006 0.00017 -0.00105
Ni5 -0.00012 -0.00046 -0.00367
Ni6 0.00389 0.00665 -0.00764
Ni7 -0.00016 0.00024 -0.00308
Ni8 -0.00010 0.00036 -0.00374
Cu1 0.00018 -0.00016 0.00770
Cu2 -0.00020 0.00085 -0.00317
Cu3 0.00024 0.00456 0.37099
Cu4 0.00032 -0.00046 -0.00314
Cu5 0.00022 -0.00001 0.00749
Cu6 -0.00063 0.00066 -0.00315
Cu7 0.00013 0.00001 0.00771
Cu8 0.00011 -0.00034 -0.00312

Cu3 moved by -0.00156 0.00000 0.01492
O1 -0.00094 -0.00139 -0.00476
O2 -0.00060 -0.00046 0.00415
O3 0.00034 -0.00079 -0.00341
O4 0.00030 -0.00069 -0.00414
O5 0.00018 0.00026 0.00443
O6 -0.00003 -0.00030 -0.00294
O7 0.00011 -0.00030 -0.00352
O8 -0.00067 -0.00015 0.15176
O9 0.00003 0.00005 -0.00347
O10 -0.00019 0.00041 -0.00425
O11 -0.00052 -0.00120 0.17611
O12 0.00152 0.00053 -0.00361
O13 0.00141 -0.00006 -0.00435
O14 -0.00064 0.00040 0.00412
O15 0.00072 -0.00067 -0.00331
O16 0.00030 -0.00034 -0.00392
O17 0.00019 0.00001 0.00440
O18 -0.00090 0.00154 -0.00382
O19 -0.00089 0.00111 -0.00401
O20 -0.00073 -0.00064 0.00419
O21 0.00020 -0.00003 -0.00345
O22 -0.00025 0.00043 -0.00397
O23 0.00050 -0.00004 0.00442
O24 -0.00141 -0.00126 -0.00383
Fe1 -0.00729 0.01233 0.01097
Fe2 -0.00001 0.00048 0.00542
Fe3 -0.00611 -0.01059 0.00923
Fe4 0.01347 -0.00021 0.00969
Fe5 -0.00003 0.00002 0.00027
Fe6 -0.00028 0.00003 0.00527
Fe7 0.01210 -0.00006 0.00901
Fe8 -0.00604 0.01043 0.00998
Ni1 -0.00008 0.00009 0.00290
Ni2 -0.00008 0.00008 0.00322
Ni3 -0.00012 -0.00001 0.00478
Ni4 0.00017 0.00013 0.00115
Ni5 0.00006 -0.00014 0.00341
Ni6 -0.00361 -0.00579 0.00702
Ni7 0.00003 -0.00004 0.00303
Ni8 0.00016 -0.00005 0.00373
Cu1 -0.00019 -0.00011 -0.00768
Cu2 -0.00019 0.00080 0.00308
Cu3 -0.00079 -0.00349 -0.37165
Cu4 0.00057 -0.00042 0.00318
Cu5 0.00049 -0.00015 -0.00743
Cu6 -0.00074 0.00088 0.00310
Cu7 0.00046 0.00016 -0.00771
Cu8 -0.00005 -0.00057 0.00324

Cu4 moved by 0.00002 -0.01500 0.00000
O1 0.00007 0.00033 -0.00013
O2 -0.00004 0.00073 -0.00023
O3 0.00022 -0.00222 -0.00028
O4 0.00059 -0.00103 0.00034
O5 0.00050 -0.00052 -0.00024
O6 0.00000 -0.00143 0.00066
O7 0.00035 -0.00001 0.00026
O8 -0.00028 -0.00065 -0.00001
O9 -0.00041 -0.00812 -0.00159
O10 -0.00050 0.00070 0.00005
O11 0.00043 0.00016 -0.00032
O12 -0.00059 -0.00806 0.00004
O13 -0.00017 0.00006 -0.00002
O14 -0.00089 -0.00023 -0.00018
O15 0.00161 -0.00085 0.00001
O16 0.00023 -0.00059 -0.00013
O17 0.00064 -0.00082 0.00085
O18 0.00084 -0.00049 0.00058
O19 0.00001 -0.00029 0.00034
O20 -0.00009 0.00040 -0.00023
O21 -0.00046 0.00057 0.00004
O22 -0.00055 0.00010 -0.00065
O23 -0.00031 -0.00038 -0.00135
O24 -0.00092 0.00064 0.00042
Fe1 -0.00016 -0.00035 0.00009
Fe2 0.00048 -0.00023 0.00036
Fe3 -0.00037 0.00053 -0.00288
Fe4 -0.00051 -0.00024 -0.00021
Fe5 0.00035 -0.00022 0.00013
Fe6 0.00112 -0.00225 -0.00387
Fe7 -0.00012 0.00013 -0.00033
Fe8 0.00004 -0.00032 0.00282
Ni1 0.00010 0.00027 -0.00074
Ni2 0.00008 0.00093 0.00336
Ni3 -0.00017 -0.00014 0.00051
Ni4 0.00011 0.00016 0.00004
Ni5 -0.00014 -0.00041 -0.00022
Ni6 0.00011 0.00037 -0.00024
Ni7 -0.00051 -0.00006 -0.00006
Ni8 0.00015 0.00017 0.00002
Cu1 0.00000 -0.00020 -0.00001
Cu2 -0.00005 0.00264 -0.00004
Cu3 -0.00038 0.00031 0.00004
Cu4 -0.00029 0.02149 0.00298
Cu5 0.00039 -0.00011 -0.00011
Cu6 -0.00210 0.00050 -0.00010
Cu7 0.00025 0.00004 0.00010
Cu8 0.00129 -0.00078 0.00016

Cu4 moved by -0.00002 0.01500 0.00000
O1 0.00015 0.00034 -0.00015
O2 -0.00004 0.00070 -0.00029
O3 0.00072 0.00022 0.00056
O4 -0.00022 -0.00010 -0.00092
O5 0.00052 0.00099 -0.00032
O6 0.00008 0.00085 0.00015
O7 0.00037 0.00012 0.00015
O8 -0.00029 -0.00063 -0.00006
O9 -0.00002 0.00930 0.00169
O10 0.00014 -0.00023 -0.00050
O11 0.00028 -0.00085 -0.00035
O12 -0.00062 0.00913 0.00091
O13 -0.00018 -0.00010 -0.00006
O14 -0.00087 -0.00025 -0.00026
O15 0.00004 -0.00088 0.00052
O16 0.00018 0.00039 0.00032
O17 -0.00056 0.00020 -0.00128
O18 -0.00047 -0.00042 0.00005
O19 -0.00007 -0.00031 0.00027
O20 -0.00011 0.00038 -0.00024
O21 0.00027 0.00023 0.00043
O22 0.00028 0.00065 0.00081
O23 0.00097 0.00091 0.00068
O24 0.00027 0.00073 0.00029
Fe1 -0.00015 -0.00033 0.00019
Fe2 0.00010 0.00026 -0.00012
Fe3 0.00023 -0.00041 0.00217
Fe4 -0.00051 -0.00020 -0.00013
Fe5 -0.00023 0.00020 0.00005
Fe6 -0.00101 0.00103 0.00367
Fe7 0.00006 -0.00015 -0.00001
Fe8 -0.00009 0.00017 -0.00223
Ni1 0.00010 -0.00008 -0.00070
Ni2 -0.00036 -0.00034 -0.00295
Ni3 -0.00011 0.00023 0.00068
Ni4 0.00011 0.00014 0.00007
Ni5 0.00009 -0.00019 -0.00003
Ni6 0.00010 0.00037 -0.00021
Ni7 0.00026 0.00026 -0.00002
Ni8 -0.00009 0.00014 -0.00003
Cu1 0.00000 -0.00007 0.00003
Cu2 -0.00033 -0.00110 -0.00005
Cu3 -0.00039 0.00025 0.00008
Cu4 0.00117 -0.02233 -0.00291
Cu5 0.00031 -0.00005 0.00018
Cu6 0.00075 0.00103 0.00004
Cu7 0.00034 0.00013 -0.00010
Cu8 -0.00123 -0.00013 -0.00004

Cu4 moved by -0.01299 0.00751 -0.00001
O1 0.00018 0.00030 -0.00015
O2 -0.00003 0.00071 -0.00027
O3 0.00088 -0.00033 0.00042
O4 0.00001 0.00003 -0.00092
O5 -0.00014 0.00061 -0.00031
O6 0.00034 0.00030 0.00010
O7 0.00028 0.00008 0.00016
O8 -0.00028 -0.00063 -0.00003
O9 -0.00797 0.00475 0.00153
O10 -0.00065 0.00001 0.00052
O11 -0.00053 -0.00059 0.00069
O12 -0.00807 0.00485 0.00075
O13 -0.00021 -0.00005 -0.00005
O14 -0.00088 -0.00026 -0.00026
O15 -0.00037 -0.00047 0.00065
O16 -0.00021 0.00016 0.00033
O17 -0.00010 0.00046 -0.00127
O18 -0.00080 0.00007 0.00011
O19 0.00000 -0.00027 0.00028
O20 -0.00010 0.00040 -0.00026
O21 -0.00013 0.00001 0.00041
O22 0.00011 -0.00012 -0.00019
O23 0.00079 0.00009 -0.00035
O24 -0.00067 0.00019 0.00030
Fe1 -0.00014 -0.00034 0.00017
Fe2 0.00014 0.00028 -0.00011
Fe3 0.00011 -0.00047 0.00216
Fe4 -0.00053 -0.00021 -0.00014
Fe5 -0.00006 0.00014 -0.00246
Fe6 -0.00077 0.00112 0.00365
Fe7 0.00010 -0.00014 -0.00003
Fe8 -0.00008 0.00030 0.00028
Ni1 -0.00005 0.00005 -0.00063
Ni2 -0.00044 0.00006 0.00019
Ni3 -0.00032 0.00011 0.00068
Ni4 0.00011 0.00015 0.00007
Ni5 0.00012 -0.00040 -0.00012
Ni6 0.00011 0.00037 -0.00021
Ni7 0.00054 -0.00001 -0.00319
Ni8 0.00011 0.00026 -0.00003
Cu1 -0.00006 -0.00010 0.00002
Cu2 -0.00114 -0.00025 0.00003
Cu3 -0.00045 0.00027 -0.00005
Cu4 0.01900 -0.01201 -0.00265
Cu5 0.00034 -0.00003 0.00017
Cu6 0.00112 -0.00011 -0.00001
Cu7 0.00032 0.00007 0.00001
Cu8 0.00039 0.00081 -0.00001

Cu4 moved by 0.01299 -0.00751 0.00001
O1 0.00003 0.00037 -0.00014
O2 -0.00005 0.00072 -0.00025
O3 0.00006 -0.00169 -0.00008
O4 0.00037 -0.00115 0.00033
O5 0.00118 -0.00013 -0.00025
O6 -0.00025 -0.00089 0.00064
O7 0.00043 0.00003 0.00025
O8 -0.00029 -0.00064 -0.00004
O9 0.00744 -0.00362 -0.00143
O10 0.00028 0.00047 -0.00096
O11 0.00124 -0.00011 -0.00135
O12 0.00688 -0.00377 0.00021
O13 -0.00015 0.00001 -0.00003
O14 -0.00089 -0.00022 -0.00018
O15 0.00200 -0.00125 -0.00017
O16 0.00060 -0.00038 -0.00013
O17 0.00016 -0.00109 0.00083
O18 0.00118 -0.00097 0.00059
O19 -0.00007 -0.00034 0.00033
O20 -0.00010 0.00038 -0.00021
O21 -0.00005 0.00080 0.00005
O22 -0.00037 0.00086 0.00035
O23 -0.00014 0.00045 -0.00034
O24 0.00002 0.00118 0.00041
Fe1 -0.00017 -0.00034 0.00011
Fe2 0.00036 -0.00030 0.00036
Fe3 -0.00036 0.00053 -0.00288
Fe4 -0.00049 -0.00023 -0.00019
Fe5 0.00020 -0.00023 0.00256
Fe6 0.00102 -0.00227 -0.00385
Fe7 -0.00008 0.00016 -0.00032
Fe8 -0.00002 -0.00040 0.00038
Ni1 0.00025 0.00014 -0.00081
Ni2 0.00021 0.00053 0.00015
Ni3 0.00003 -0.00002 0.00051
Ni4 0.00011 0.00015 0.00004
Ni5 -0.00018 -0.00021 -0.00014
Ni6 0.00010 0.00037 -0.00023
Ni7 -0.00077 0.00026 0.00318
Ni8 -0.00005 0.00005 0.00003
Cu1 0.00006 -0.00017 -0.00001
Cu2 0.00075 0.00187 -0.00012
Cu3 -0.00032 0.00029 0.00016
Cu4 -0.01814 0.01115 0.00272
Cu5 0.00037 -0.00013 -0.00011
Cu6 -0.00241 0.00160 -0.00006
Cu7 0.00027 0.00009 -0.00002
Cu8 -0.00033 -0.00171 0.00013

Cu4 moved by 0.00156 0.00000 -0.01492
O1 0.00028 0.00052 0.00398
O2 -0.00034 0.00028 0.00350
O3 0.00106 0.00021 -0.00435
O4 0.00093 -0.00199 0.00376
O5 0.00059 0.00023 0.00307
O6 0.00041 -0.00035 -0.00417
O7 0.00045 0.00028 0.00448
O8 -0.00007 -0.00027 0.00370
O9 0.00027 0.00126 -0.15948
O10 -0.00216 0.00017 0.00401
O11 -0.00178 -0.00035 0.00362
O12 -0.00057 0.00158 -0.16701
O13 -0.00038 -0.00030 0.00387
O14 -0.00073 0.00017 0.00352
O15 -0.00042 -0.00086 -0.00427
O16 -0.00004 0.00046 0.00396
O17 0.00114 -0.00233 0.00390
O18 0.00015 -0.00090 -0.00419
O19 -0.00017 -0.00057 0.00417
O20 -0.00041 -0.00010 0.00355
O21 -0.00016 0.00067 -0.00411
O22 0.00088 0.00217 0.00451
O23 0.00141 0.00224 0.00383
O24 -0.00042 0.00112 -0.00426
Fe1 0.00010 -0.00006 -0.00543
Fe2 0.00019 0.00013 -0.00079
Fe3 0.00590 -0.01032 -0.00993
Fe4 -0.00031 0.00009 -0.00574
Fe5 -0.01194 0.00005 -0.00897
Fe6 0.00807 -0.01436 -0.01189
Fe7 0.00000 -0.00005 -0.00040
Fe8 0.00596 0.01045 -0.00919
Ni1 0.00026 0.00007 -0.00449
Ni2 0.00379 0.00697 -0.00736
Ni3 -0.00014 0.00014 -0.00368
Ni4 0.00005 -0.00005 -0.00297
Ni5 -0.00010 -0.00039 -0.00379
Ni6 0.00007 0.00018 -0.00323
Ni7 -0.00792 0.00012 -0.00704
Ni8 -0.00007 0.00025 -0.00389
Cu1 0.00000 -0.00011 -0.00323
Cu2 0.00001 0.00082 0.00763
Cu3 -0.00053 0.00025 -0.00310
Cu4 -0.00315 0.00238 0.36884
Cu5 0.00041 -0.00022 -0.00314
Cu6 -0.00087 0.00082 0.00763
Cu7 0.00038 0.00022 -0.00324
Cu8 -0.00016 -0.00053 0.00781

Cu4 moved by -0.00156 0.00000 0.01492
O1 -0.00007 0.00014 -0.00427
O2 0.00026 0.00116 -0.00403
O3 -0.00013 -0.00225 0.00488
O4 -0.00058 0.00090 -0.00436
O5 0.00044 0.00024 -0.00365
O6 -0.00032 -0.00024 0.00472
O7 0.00026 -0.00017 -0.00408
O8 -0.00049 -0.00101 -0.00378
O9 -0.00059 0.00011 0.17451
O10 0.00185 0.00029 -0.00447
O11 0.00243 -0.00034 -0.00427
O12 -0.00093 -0.00045 0.15362
O13 0.00002 0.00026 -0.00395
O14 -0.00104 -0.00066 -0.00397
O15 0.00208 -0.00086 0.00499
O16 0.00044 -0.00066 -0.00375
O17 -0.00104 0.00165 -0.00433
O18 0.00024 -0.00002 0.00465
O19 0.00011 -0.00004 -0.00356
O20 0.00021 0.00088 -0.00403
O21 -0.00003 0.00013 0.00477
O22 -0.00116 -0.00148 -0.00437
O23 -0.00074 -0.00166 -0.00449
O24 -0.00022 0.00026 0.00479
Fe1 -0.00041 -0.00062 0.00571
Fe2 0.00033 -0.00010 0.00091
Fe3 -0.00592 0.01009 0.00906
Fe4 -0.00071 -0.00053 0.00541
Fe5 0.01174 -0.00006 0.00895
Fe6 -0.00811 0.01357 0.01185
Fe7 -0.00001 0.00002 0.00016
Fe8 -0.00589 -0.01024 0.00963
Ni1 -0.00007 0.00012 0.00305
Ni2 -0.00415 -0.00663 0.00790
Ni3 -0.00015 -0.00004 0.00489
Ni4 0.00017 0.00035 0.00308
Ni5 0.00005 -0.00021 0.00354
Ni6 0.00014 0.00056 0.00279
Ni7 0.00793 0.00008 0.00714
Ni8 0.00013 0.00005 0.00389
Cu1 -0.00001 -0.00016 0.00325
Cu2 -0.00040 0.00083 -0.00771
Cu3 -0.00025 0.00031 0.00321
Cu4 0.00428 -0.00371 -0.36932
Cu5 0.00030 0.00005 0.00321
Cu6 -0.00051 0.00073 -0.00769
Cu7 0.00021 -0.00005 0.00324
Cu8 0.00022 -0.00038 -0.00770

Cu5 moved by 0.00002 -0.01500 0.00000
O1 0.00013 -0.00010 -0.00033
O2 -0.00037 0.00074 -0.00059
O3 0.00047 -0.00102 0.00022
O4 0.00018 -0.00047 -0.00028
O5 0.00007 0.00022 -0.00015
O6 -0.00059 -0.00091 -0.00070
O7 -0.00009 -0.00037 -0.00077
O8 0.00045 -0.00082 -0.00017
O9 -0.00023 0.00054 0.00027
O10 -0.00011 0.00025 -0.00021
O11 0.00087 -0.00036 -0.00020
O12 0.00002 0.00001 0.00136
O13 0.00026 -0.00048 0.00077
O14 -0.00093 -0.00749 -0.00190
O15 0.00084 -0.00088 0.00033
O16 0.00016 -0.00011 0.00011
O17 0.00009 -0.00761 -0.00074
O18 0.00024 0.00007 0.00027
O19 -0.00023 0.00004 0.00053
O20 -0.00018 -0.00018 -0.00064
O21 -0.00010 0.00042 0.00030
O22 -0.00016 0.00027 0.00010
O23 0.00029 -0.00059 -0.00011
O24 -0.00032 -0.00005 0.00031
Fe1 -0.00040 -0.00003 0.00018
Fe2 0.00028 0.00001 0.00006
Fe3 -0.00008 -0.00003 -0.00046
Fe4 0.00010 -0.00127 -0.00366
Fe5 -0.00003 -0.00017 0.00268
Fe6 0.00001 -0.00048 -0.00013
Fe7 -0.00013 0.00025 -0.00276
Fe8 0.00016 -0.00004 0.00030
Ni1 0.00026 0.00009 -0.00069
Ni2 -0.00015 0.00025 0.00017
Ni3 -0.00026 -0.00005 0.00052
Ni4 0.00037 0.00041 0.00321
Ni5 -0.00005 -0.00050 -0.00019
Ni6 0.00016 0.00055 -0.00014
Ni7 -0.00007 0.00010 -0.00005
Ni8 0.00002 0.00036 -0.00001
Cu1 0.00111 -0.00042 0.00008
Cu2 -0.00024 0.00078 0.00007
Cu3 -0.00175 0.00010 -0.00002
Cu4 0.00048 -0.00048 -0.00011
Cu5 -0.00040 0.01729 0.00319
Cu6 -0.00069 0.00080 -0.00004
Cu7 0.00044 0.00208 -0.00003
Cu8 0.00003 -0.00052 0.00005

Cu5 moved by -0.00002 0.01500 0.00000
O1 0.00007 0.00076 0.00005
O2 0.00028 0.00065 0.00018
O3 0.00045 -0.00104 0.00023
O4 0.00018 -0.00063 -0.00029
O5 0.00096 0.00026 -0.00052
O6 0.00070 0.00037 0.00133
O7 0.00078 0.00043 0.00116
O8 -0.00101 -0.00043 0.00020
O9 -0.00020 0.00052 0.00022
O10 -0.00020 0.00023 -0.00025
O11 -0.00022 -0.00034 -0.00057
O12 -0.00117 0.00096 -0.00072
O13 -0.00062 0.00047 -0.00085
O14 -0.00092 0.00691 0.00175
O15 0.00085 -0.00085 0.00031
O16 0.00025 -0.00010 0.00010
O17 0.00003 0.00689 -0.00008
O18 0.00007 -0.00099 0.00027
O19 0.00021 -0.00065 0.00007
O20 -0.00007 0.00089 0.00036
O21 -0.00009 0.00038 0.00027
O22 -0.00013 0.00042 0.00004
O23 0.00041 0.00117 -0.00076
O24 -0.00032 0.00143 0.00029
Fe1 0.00036 -0.00065 0.00014
Fe2 0.00025 0.00001 0.00008
Fe3 0.00007 -0.00009 -0.00013
Fe4 -0.00119 0.00115 0.00329
Fe5 0.00000 0.00040 -0.00252
Fe6 0.00001 -0.00043 -0.00008
Fe7 0.00018 -0.00052 0.00254
Fe8 -0.00038 0.00013 0.00026
Ni1 -0.00007 0.00010 -0.00076
Ni2 -0.00015 0.00023 0.00019
Ni3 -0.00002 0.00015 0.00068
Ni4 -0.00015 -0.00023 -0.00314
Ni5 0.00000 -0.00010 -0.00006
Ni6 0.00002 0.00019 -0.00035
Ni7 -0.00006 0.00010 -0.00001
Ni8 0.00004 -0.00006 0.00000
Cu1 -0.00110 0.00016 -0.00006
Cu2 -0.00015 0.00086 -0.00015
Cu3 0.00098 0.00045 0.00013
Cu4 0.00041 -0.00041 0.00015
Cu5 0.00110 -0.01747 -0.00303
Cu6 -0.00069 0.00074 -0.00002
Cu7 0.00015 -0.00184 0.00002
Cu8 0.00003 -0.00039 0.00007

Cu5 moved by -0.01299 0.00751 -0.00001
O1 -0.00030 0.00059 -0.00015
O2 -0.00013 0.00032 -0.00028
O3 0.00046 -0.00103 0.00023
O4 0.00016 -0.00059 -0.00027
O5 0.00024 -0.00020 -0.00022
O6 0.00050 -0.00051 0.00034
O7 0.00072 -0.00014 0.00023
O8 -0.00161 0.00021 0.00005
O9 -0.00020 0.00051 0.00024
O10 -0.00013 0.00027 -0.00023
O11 -0.00052 0.00011 -0.00043
O12 -0.00074 0.00129 -0.00071
O13 -0.00027 0.00048 -0.00071
O14 -0.00745 0.00352 -0.00052
O15 0.00085 -0.00086 0.00035
O16 0.00027 -0.00014 0.00012
O17 -0.00630 0.00330 -0.00095
O18 -0.00065 -0.00070 0.00131
O19 -0.00053 -0.00043 0.00101
O20 0.00016 0.00067 -0.00010
O21 -0.00009 0.00039 0.00030
O22 -0.00020 0.00038 0.00009
O23 0.00061 0.00076 -0.00054
O24 -0.00096 0.00106 0.00032
Fe1 -0.00086 -0.00076 -0.00328
Fe2 0.00028 0.00002 0.00004
Fe3 0.00009 -0.00016 -0.00028
Fe4 -0.00058 0.00056 0.00310
Fe5 -0.00017 0.00021 0.00004
Fe6 -0.00001 -0.00044 -0.00012
Fe7 0.00008 -0.00028 0.00255
Fe8 0.00001 0.00021 -0.00232
Ni1 0.00012 0.00020 -0.00079
Ni2 -0.00015 0.00023 0.00018
Ni3 -0.00001 -0.00005 0.00058
Ni4 0.00012 0.00019 0.00003
Ni5 -0.00018 -0.00021 -0.00013
Ni6 0.00012 0.00035 -0.00023
Ni7 -0.00006 0.00010 -0.00004
Ni8 -0.00005 0.00008 0.00004
Cu1 0.00046 0.00123 -0.00006
Cu2 -0.00017 0.00081 -0.00005
Cu3 0.00150 -0.00082 0.00010
Cu4 0.00043 -0.00039 0.00013
Cu5 0.01650 -0.00941 0.00103
Cu6 -0.00074 0.00075 -0.00016
Cu7 -0.00066 -0.00103 0.00011
Cu8 -0.00002 -0.00042 0.00005

Cu5 moved by 0.01299 -0.00751 0.00001
O1 0.00052 0.00008 -0.00012
O2 0.00004 0.00108 -0.00013
O3 0.00046 -0.00103 0.00021
O4 0.00020 -0.00051 -0.00031
O5 0.00079 0.00068 -0.00045
O6 -0.00037 -0.00004 0.00031
O7 -0.00004 0.00020 0.00015
O8 0.00107 -0.00143 0.00005
O9 -0.00022 0.00055 0.00025
O10 -0.00018 0.00021 -0.00023
O11 0.00117 -0.00081 -0.00041
O12 -0.00039 -0.00031 0.00134
O13 -0.00011 -0.00049 0.00062
O14 0.00566 -0.00407 0.00038
O15 0.00084 -0.00086 0.00029
O16 0.00013 -0.00007 0.00009
O17 0.00637 -0.00401 0.00012
O18 0.00096 -0.00021 -0.00079
O19 0.00051 -0.00018 -0.00041
O20 -0.00039 0.00008 -0.00027
O21 -0.00010 0.00041 0.00027
O22 -0.00009 0.00032 0.00005
O23 0.00008 -0.00018 -0.00024
O24 0.00030 0.00032 0.00028
Fe1 0.00084 0.00001 0.00353
Fe2 0.00025 0.00000 0.00010
Fe3 -0.00020 -0.00001 -0.00031
Fe4 -0.00065 -0.00078 -0.00346
Fe5 0.00019 -0.00003 0.00004
Fe6 0.00004 -0.00047 -0.00009
Fe7 0.00009 0.00008 -0.00277
Fe8 -0.00025 -0.00005 0.00295
Ni1 0.00008 -0.00002 -0.00066
Ni2 -0.00014 0.00024 0.00019
Ni3 -0.00027 0.00015 0.00062
Ni4 0.00004 0.00001 0.00010
Ni5 0.00012 -0.00039 -0.00011
Ni6 0.00011 0.00041 -0.00026
Ni7 -0.00007 0.00010 -0.00002
Ni8 0.00010 0.00023 -0.00005
Cu1 -0.00046 -0.00149 0.00007
Cu2 -0.00022 0.00084 -0.00003
Cu3 -0.00227 0.00137 0.00001
Cu4 0.00046 -0.00050 -0.00009
Cu5 -0.01579 0.00924 -0.00086
Cu6 -0.00063 0.00079 0.00011
Cu7 0.00126 0.00122 -0.00012
Cu8 0.00009 -0.00048 0.00007

Cu5 moved by 0.00156 0.00000 -0.01492
O1 0.00035 0.00063 0.00359
O2 0.00057 0.00172 -0.00474
O3 0.00058 -0.00131 0.00386
O4 0.00001 -0.00037 0.00357
O5 0.00034 0.00059 -0.00494
O6 0.00114 0.00169 0.00439
O7 0.00136 0.00186 0.00481
O8 -0.00040 -0.00133 -0.00442
O9 -0.00049 0.00104 0.00397
O10 -0.00007 0.00003 0.00379
O11 0.00024 -0.00074 -0.00491
O12 0.00050 -0.00147 0.00441
O13 0.00071 -0.00144 0.00427
O14 -0.00130 -0.00037 -0.16431
O15 0.00101 -0.00110 0.00395
O16 0.00012 0.00015 0.00398
O17 0.00114 0.00063 -0.16108
O18 -0.00195 -0.00047 0.00413
O19 -0.00168 -0.00017 0.00463
O20 0.00044 0.00147 -0.00470
O21 -0.00039 0.00087 0.00402
O22 -0.00004 0.00022 0.00427
O23 0.00069 0.00019 -0.00500
O24 -0.00024 0.00068 0.00360
Fe1 -0.01429 -0.00036 -0.00984
Fe2 0.00056 -0.00045 -0.00531
Fe3 -0.00006 -0.00008 -0.00051
Fe4 0.00664 -0.01291 -0.01114
Fe5 0.00593 0.01033 -0.00933
Fe6 0.00026 -0.00091 -0.00547
Fe7 0.00603 -0.01036 -0.00954
Fe8 -0.01191 0.00008 -0.00868
Ni1 0.00001 0.00025 -0.00434
Ni2 -0.00023 0.00038 -0.00283
Ni3 -0.00025 -0.00008 -0.00308
Ni4 0.00386 0.00642 -0.00736
Ni5 -0.00004 -0.00029 -0.00419
Ni6 0.00006 0.00037 -0.00131
Ni7 -0.00014 0.00023 -0.00310
Ni8 0.00017 0.00020 -0.00375
Cu1 -0.00014 -0.00024 0.00772
Cu2 -0.00013 0.00097 -0.00316
Cu3 -0.00058 0.00040 0.00751
Cu4 0.00052 -0.00059 -0.00316
Cu5 0.00133 0.00335 0.36836
Cu6 -0.00084 0.00079 -0.00313
Cu7 0.00046 0.00013 0.00768
Cu8 0.00005 -0.00047 -0.00313

Cu5 moved by -0.00156 0.00000 0.01492
O1 -0.00014 0.00003 -0.00388
O2 -0.00066 -0.00029 0.00415
O3 0.00033 -0.00075 -0.00341
O4 0.00035 -0.00073 -0.00414
O5 0.00069 -0.00012 0.00446
O6 -0.00104 -0.00228 -0.00377
O7 -0.00065 -0.00176 -0.00441
O8 -0.00015 0.00006 0.00429
O9 0.00007 0.00001 -0.00348
O10 -0.00024 0.00045 -0.00425
O11 0.00040 0.00005 0.00433
O12 -0.00167 0.00250 -0.00378
O13 -0.00106 0.00140 -0.00434
O14 -0.00098 -0.00043 0.15008
O15 0.00068 -0.00063 -0.00331
O16 0.00028 -0.00037 -0.00377
O17 -0.00079 -0.00142 0.17521
O18 0.00232 -0.00046 -0.00362
O19 0.00161 -0.00042 -0.00401
O20 -0.00065 -0.00071 0.00415
O21 0.00020 -0.00007 -0.00345
O22 -0.00025 0.00047 -0.00413
O23 -0.00001 0.00040 0.00440
O24 -0.00041 0.00070 -0.00299
Fe1 0.01386 -0.00031 0.00998
Fe2 -0.00003 0.00046 0.00545
Fe3 -0.00002 -0.00003 -0.00018
Fe4 -0.00759 0.01234 0.01064
Fe5 -0.00608 -0.01046 0.00965
Fe6 -0.00024 0.00000 0.00526
Fe7 -0.00610 0.01046 0.00949
Fe8 0.01204 0.00000 0.00945
Ni1 0.00019 -0.00006 0.00290
Ni2 -0.00006 0.00009 0.00320
Ni3 -0.00003 0.00016 0.00428
Ni4 -0.00357 -0.00600 0.00730
Ni5 -0.00002 -0.00031 0.00393
Ni6 0.00015 0.00036 0.00086
Ni7 0.00001 -0.00003 0.00304
Ni8 -0.00011 0.00011 0.00375
Cu1 0.00014 -0.00003 -0.00770
Cu2 -0.00026 0.00067 0.00308
Cu3 -0.00019 0.00016 -0.00740
Cu4 0.00037 -0.00029 0.00320
Cu5 -0.00036 -0.00307 -0.36911
Cu6 -0.00054 0.00076 0.00307
Cu7 0.00013 0.00004 -0.00768
Cu8 0.00001 -0.00044 0.00324

Cu6 moved by 0.00002 -0.01500 0.00000
O1 0.00011 0.00025 -0.00018
O2 -0.00003 0.00073 -0.00029
O3 -0.00035 -0.00119 0.00033
O4 0.00037 -0.00020 -0.00046
O5 -0.00009 -0.00028 -0.00132
O6 -0.00051 -0.00033 0.00020
O7 0.00031 0.00006 0.00018
O8 -0.00030 -0.00063 -0.00004
O9 0.00009 0.00058 0.00059
O10 0.00030 -0.00008 0.00067
O11 0.00097 -0.00096 0.00068
O12 -0.00011 0.00049 0.00018
O13 -0.00013 -0.00002 -0.00005
O14 -0.00088 -0.00026 -0.00024
O15 0.00069 -0.00829 0.00193
O16 -0.00027 -0.00064 -0.00078
O17 0.00000 0.00019 -0.00023
O18 0.00021 -0.00788 0.00084
O19 -0.00004 -0.00022 0.00030
O20 -0.00010 0.00041 -0.00025
O21 0.00005 -0.00022 0.00061
O22 -0.00011 -0.00009 0.00030
O23 0.00035 -0.00047 -0.00036
O24 -0.00030 -0.00022 0.00010
Fe1 -0.00015 -0.00036 0.00017
Fe2 -0.00037 -0.00114 0.00355
Fe3 -0.00024 -0.00011 -0.00036
Fe4 -0.00052 -0.00022 -0.00015
Fe5 -0.00003 -0.00014 -0.00254
Fe6 0.00084 -0.00023 0.00019
Fe7 0.00013 0.00027 0.00249
Fe8 0.00005 0.00005 0.00041
Ni1 0.00026 -0.00001 -0.00065
Ni2 -0.00022 0.00040 0.00006
Ni3 -0.00027 0.00005 0.00056
Ni4 0.00012 0.00015 0.00008
Ni5 -0.00002 -0.00050 -0.00007
Ni6 0.00010 0.00038 -0.00021
Ni7 -0.00039 0.00052 -0.00321
Ni8 0.00001 0.00034 0.00003
Cu1 -0.00004 -0.00017 0.00015
Cu2 0.00111 0.00060 0.00003
Cu3 -0.00034 0.00024 -0.00005
Cu4 -0.00072 -0.00071 -0.00005
Cu5 0.00035 -0.00005 0.00005
Cu6 -0.00015 0.01855 -0.00328
Cu7 0.00030 0.00002 0.00002
Cu8 -0.00010 0.00151 0.00009

Cu6 moved by -0.00002 0.01500 0.00000
O1 0.00010 0.00041 -0.00011
O2 -0.00005 0.00070 -0.00023
O3 0.00126 -0.00085 0.00001
O4 -0.00004 -0.00091 -0.00010
O5 0.00111 0.00068 0.00076
O6 0.00062 -0.00027 0.00054
O7 0.00040 0.00005 0.00022
O8 -0.00027 -0.00065 -0.00004
O9 -0.00050 0.00044 -0.00021
O10 -0.00059 0.00051 -0.00112
O11 -0.00033 0.00033 -0.00133
O12 -0.00105 0.00054 0.00056
O13 -0.00022 -0.00002 -0.00003
O14 -0.00088 -0.00023 -0.00021
O15 0.00108 0.00647 -0.00161
O16 0.00068 0.00046 0.00099
O17 0.00016 -0.00087 -0.00023
O18 0.00014 0.00691 0.00007
O19 -0.00003 -0.00038 0.00031
O20 -0.00011 0.00037 -0.00022
O21 -0.00019 0.00096 -0.00023
O22 -0.00016 0.00078 -0.00017
O23 0.00031 0.00105 -0.00032
O24 -0.00038 0.00160 0.00068
Fe1 -0.00016 -0.00031 0.00011
Fe2 0.00096 0.00145 -0.00336
Fe3 0.00039 -0.00001 -0.00028
Fe4 -0.00050 -0.00022 -0.00018
Fe5 -0.00012 0.00037 0.00264
Fe6 -0.00107 -0.00067 -0.00043
Fe7 -0.00020 -0.00054 -0.00276
Fe8 -0.00011 0.00003 0.00011
Ni1 -0.00007 0.00021 -0.00079
Ni2 -0.00003 0.00008 0.00036
Ni3 -0.00002 0.00004 0.00065
Ni4 0.00011 0.00016 0.00003
Ni5 -0.00004 -0.00009 -0.00020
Ni6 0.00011 0.00036 -0.00023
Ni7 0.00027 -0.00044 0.00319
Ni8 0.00005 -0.00004 -0.00003
Cu1 0.00003 -0.00010 -0.00013
Cu2 -0.00149 0.00104 -0.00012
Cu3 -0.00043 0.00032 0.00016
Cu4 0.00159 -0.00017 0.00009
Cu5 0.00036 -0.00011 0.00002
Cu6 -0.00121 -0.01703 0.00315
Cu7 0.00029 0.00015 -0.00002
Cu8 0.00016 -0.00233 0.00003

Cu6 moved by -0.01299 0.00751 -0.00001
O1 0.00004 0.00038 -0.00010
O2 -0.00004 0.00072 -0.00024
O3 -0.00010 -0.00162 -0.00002
O4 -0.00058 -0.00070 0.00061
O5 0.00091 -0.00013 -0.00028
O6 -0.00025 -0.00078 0.00057
O7 0.00043 0.00001 0.00022
O8 -0.00027 -0.00065 -0.00003
O9 -0.00066 0.00089 -0.00030
O10 -0.00015 0.00075 -0.00111
O11 0.00008 0.00057 -0.00132
O12 -0.00133 0.00100 0.00073
O13 -0.00015 0.00002 -0.00002
O14 -0.00088 -0.00023 -0.00018
O15 -0.00563 0.00260 -0.00180
O16 0.00062 -0.00008 0.00030
O17 -0.00063 -0.00063 0.00082
O18 -0.00620 0.00326 -0.00008
O19 -0.00005 -0.00035 0.00033
O20 -0.00010 0.00037 -0.00021
O21 0.00012 0.00059 -0.00018
O22 -0.00051 0.00057 -0.00016
O23 -0.00031 0.00070 -0.00031
O24 -0.00012 0.00112 0.00054
Fe1 -0.00018 -0.00032 0.00010
Fe2 0.00102 0.00086 -0.00026
Fe3 0.00058 -0.00014 -0.00297
Fe4 -0.00049 -0.00023 -0.00020
Fe5 -0.00037 0.00025 0.00264
Fe6 -0.00169 -0.00033 -0.00358
Fe7 -0.00027 -0.00037 -0.00006
Fe8 0.00009 0.00013 0.00009
Ni1 0.00009 0.00030 -0.00080
Ni2 -0.00007 0.00006 0.00037
Ni3 0.00001 -0.00007 0.00057
Ni4 0.00012 0.00016 0.00003
Ni5 -0.00020 -0.00019 -0.00020
Ni6 0.00010 0.00036 -0.00023
Ni7 0.00027 -0.00047 0.00319
Ni8 -0.00002 0.00003 0.00004
Cu1 0.00002 -0.00015 -0.00001
Cu2 0.00028 0.00206 -0.00009
Cu3 -0.00041 0.00034 0.00016
Cu4 0.00203 -0.00151 0.00001
Cu5 0.00031 -0.00009 -0.00011
Cu6 0.01501 -0.00766 0.00345
Cu7 0.00024 0.00012 -0.00002
Cu8 -0.00078 -0.00129 0.00014

Cu6 moved by 0.01299 -0.00751 0.00001
O1 0.00017 0.00029 -0.00019
O2 -0.00004 0.00071 -0.00028
O3 0.00100 -0.00041 0.00035
O4 0.00090 -0.00039 -0.00118
O5 0.00009 0.00054 -0.00030
O6 0.00036 0.00017 0.00017
O7 0.00029 0.00010 0.00019
O8 -0.00030 -0.00062 -0.00004
O9 0.00027 0.00009 0.00060
O10 -0.00013 -0.00032 0.00066
O11 0.00053 -0.00121 0.00067
O12 0.00018 0.00004 0.00009
O13 -0.00020 -0.00006 -0.00006
O14 -0.00089 -0.00025 -0.00026
O15 0.00736 -0.00444 0.00212
O16 -0.00019 -0.00010 -0.00008
O17 0.00080 -0.00006 -0.00126
O18 0.00663 -0.00419 0.00100
O19 -0.00001 -0.00025 0.00028
O20 -0.00011 0.00040 -0.00027
O21 -0.00028 0.00018 0.00064
O22 0.00022 0.00011 0.00030
O23 0.00099 -0.00010 -0.00037
O24 -0.00055 0.00027 0.00017
Fe1 -0.00013 -0.00035 0.00018
Fe2 -0.00037 -0.00063 0.00037
Fe3 -0.00042 -0.00004 0.00226
Fe4 -0.00054 -0.00021 -0.00013
Fe5 0.00010 -0.00009 -0.00253
Fe6 0.00143 -0.00048 0.00342
Fe7 0.00015 0.00015 -0.00013
Fe8 -0.00006 0.00001 0.00042
Ni1 0.00010 -0.00010 -0.00064
Ni2 -0.00024 0.00039 0.00005
Ni3 -0.00030 0.00015 0.00064
Ni4 0.00011 0.00014 0.00008
Ni5 0.00014 -0.00041 -0.00006
Ni6 0.00011 0.00038 -0.00021
Ni7 -0.00030 0.00061 -0.00321
Ni8 0.00009 0.00027 -0.00004
Cu1 -0.00003 -0.00012 0.00003
Cu2 -0.00066 -0.00042 0.00000
Cu3 -0.00037 0.00023 -0.00004
Cu4 -0.00122 0.00068 0.00003
Cu5 0.00041 -0.00007 0.00018
Cu6 -0.01637 0.00919 -0.00359
Cu7 0.00035 0.00005 0.00002
Cu8 0.00085 0.00040 -0.00002

Cu6 moved by 0.00156 0.00000 -0.01492
O1 0.00024 0.00047 0.00406
O2 -0.00033 0.00025 0.00344
O3 0.00039 -0.00049 -0.00413
O4 -0.00144 -0.00075 0.00400
O5 0.00159 0.00221 0.00381
O6 -0.00003 0.00009 -0.00433
O7 0.00047 0.00028 0.00424
O8 -0.00011 -0.00024 0.00364
O9 0.00053 -0.00057 -0.00413
O10 0.00070 -0.00144 0.00406
O11 0.00142 -0.00233 0.00375
O12 -0.00077 0.00018 -0.00441
O13 -0.00028 -0.00032 0.00380
O14 -0.00070 0.00013 0.00346
O15 0.00102 0.00007 -0.15252
O16 0.00115 0.00129 0.00452
O17 -0.00208 -0.00033 0.00366
O18 0.00158 -0.00186 -0.17501
O19 -0.00023 -0.00051 0.00413
O20 -0.00040 -0.00006 0.00349
O21 0.00041 -0.00067 -0.00409
O22 0.00009 0.00004 0.00378
O23 0.00042 0.00026 0.00294
O24 0.00001 0.00080 -0.00444
Fe1 0.00006 -0.00004 -0.00531
Fe2 0.00703 0.01187 -0.01001
Fe3 -0.01209 -0.00006 -0.00951
Fe4 -0.00027 0.00007 -0.00565
Fe5 0.00600 -0.01042 -0.00942
Fe6 -0.01366 -0.00040 -0.00963
Fe7 0.00609 0.01048 -0.00977
Fe8 -0.00002 0.00002 0.00014
Ni1 -0.00005 0.00031 -0.00433
Ni2 -0.00015 0.00026 -0.00088
Ni3 -0.00019 -0.00001 -0.00305
Ni4 0.00006 -0.00004 -0.00294
Ni5 -0.00004 -0.00022 -0.00417
Ni6 0.00005 0.00017 -0.00316
Ni7 0.00361 -0.00626 -0.00762
Ni8 0.00014 0.00014 -0.00374
Cu1 0.00007 0.00002 -0.00316
Cu2 -0.00038 0.00072 0.00747
Cu3 -0.00032 0.00013 -0.00307
Cu4 0.00031 -0.00036 0.00768
Cu5 0.00020 -0.00009 -0.00307
Cu6 -0.00070 -0.00220 0.37097
Cu7 0.00031 0.00009 -0.00318
Cu8 0.00021 -0.00052 0.00772

Cu6 moved by -0.00156 0.00000 0.01492
O1 -0.00003 0.00020 -0.00435
O2 0.00025 0.00118 -0.00396
O3 0.00052 -0.00157 0.00464
O4 0.00180 -0.00034 -0.00459
O5 -0.00056 -0.00175 -0.00436
O6 0.00014 -0.00069 0.00489
O7 0.00025 -0.00018 -0.00383
O8 -0.00045 -0.00103 -0.00372
O9 -0.00095 0.00162 0.00469
O10 -0.00101 0.00190 -0.00451
O11 -0.00076 0.00164 -0.00439
O12 -0.00039 0.00085 0.00498
O13 -0.00007 0.00028 -0.00388
O14 -0.00107 -0.00062 -0.00390
O15 0.00116 -0.00215 0.16710
O16 -0.00076 -0.00150 -0.00433
O17 0.00218 -0.00035 -0.00408
O18 -0.00141 0.00080 0.16097
O19 0.00017 -0.00009 -0.00352
O20 0.00020 0.00083 -0.00396
O21 -0.00060 0.00146 0.00473
O22 -0.00038 0.00064 -0.00363
O23 0.00025 0.00032 -0.00363
O24 -0.00068 0.00059 0.00496
Fe1 -0.00036 -0.00063 0.00559
Fe2 -0.00656 -0.01198 0.01033
Fe3 0.01189 -0.00006 0.00866
Fe4 -0.00076 -0.00051 0.00532
Fe5 -0.00603 0.01029 0.00937
Fe6 0.01381 -0.00052 0.00957
Fe7 -0.00603 -0.01038 0.00934
Fe8 0.00002 0.00007 0.00047
Ni1 0.00025 -0.00012 0.00289
Ni2 -0.00014 0.00021 0.00126
Ni3 -0.00010 0.00010 0.00425
Ni4 0.00016 0.00034 0.00305
Ni5 -0.00002 -0.00038 0.00392
Ni6 0.00016 0.00057 0.00272
Ni7 -0.00381 0.00658 0.00774
Ni8 -0.00008 0.00017 0.00374
Cu1 -0.00008 -0.00029 0.00318
Cu2 0.00000 0.00092 -0.00755
Cu3 -0.00045 0.00043 0.00318
Cu4 0.00059 -0.00052 -0.00765
Cu5 0.00051 -0.00007 0.00313
Cu6 -0.00098 0.00425 -0.37037
Cu7 0.00028 0.00008 0.00318
Cu8 -0.00014 -0.00040 -0.00760

Cu7 moved by 0.00002 -0.01500 0.00000
O1 0.00045 0.00078 -0.00045
O2 0.00034 0.00089 -0.00002
O3 0.00044 -0.00103 0.00023
O4 0.00020 -0.00063 -0.00033
O5 0.00110 0.00017 -0.00040
O6 0.00070 -0.00096 0.00134
O7 0.00080 -0.00022 0.00096
O8 -0.00106 -0.00059 0.00031
O9 -0.00020 0.00053 0.00021
O10 -0.00020 0.00025 -0.00025
O11 -0.00036 -0.00038 -0.00065
O12 -0.00118 0.00005 -0.00074
O13 -0.00060 -0.00048 -0.00069
O14 -0.00068 -0.00159 0.00032
O15 0.00085 -0.00084 0.00031
O16 0.00025 -0.00011 0.00010
O17 0.00012 -0.00150 -0.00057
O18 0.00020 -0.00121 0.00026
O19 -0.00004 -0.00080 0.00061
O20 0.00020 -0.00852 0.00188
O21 -0.00009 0.00038 0.00027
O22 -0.00015 0.00042 0.00007
O23 0.00043 -0.00836 -0.00029
O24 -0.00043 0.00120 0.00030
Fe1 -0.00036 -0.00055 -0.00015
Fe2 0.00025 0.00002 0.00008
Fe3 -0.00038 -0.00025 -0.00036
Fe4 -0.00156 -0.00191 0.00340
Fe5 -0.00013 -0.00030 -0.00240
Fe6 0.00001 -0.00043 -0.00009
Fe7 0.00026 0.00046 0.00244
Fe8 0.00009 0.00019 0.00050
Ni1 -0.00003 0.00013 -0.00076
Ni2 -0.00014 0.00023 0.00020
Ni3 -0.00002 -0.00007 0.00069
Ni4 -0.00020 0.00083 -0.00322
Ni5 -0.00005 -0.00013 -0.00009
Ni6 0.00054 0.00018 -0.00018
Ni7 -0.00006 0.00009 -0.00001
Ni8 0.00006 -0.00004 0.00008
Cu1 -0.00131 -0.00043 -0.00005
Cu2 -0.00015 0.00077 -0.00015
Cu3 0.00102 -0.00002 0.00013
Cu4 0.00041 -0.00049 0.00015
Cu5 0.00019 0.00184 0.00007
Cu6 -0.00068 0.00071 -0.00002
Cu7 0.00104 0.02235 -0.00309
Cu8 0.00003 -0.00043 0.00007

Cu7 moved by -0.00002 0.01500 0.00000
O1 -0.00019 -0.00012 0.00015
O2 -0.00042 0.00055 -0.00039
O3 0.00047 -0.00103 0.00022
O4 0.00016 -0.00047 -0.00026
O5 -0.00008 0.00028 -0.00027
O6 -0.00059 0.00032 -0.00071
O7 -0.00011 0.00038 -0.00055
O8 0.00053 -0.00069 -0.00028
O9 -0.00023 0.00053 0.00027
O10 -0.00011 0.00022 -0.00021
O11 0.00101 -0.00030 -0.00013
O12 0.00003 0.00103 0.00137
O13 0.00024 0.00041 0.00061
O14 -0.00111 0.00117 -0.00060
O15 0.00084 -0.00088 0.00033
O16 0.00016 -0.00010 0.00010
O17 0.00000 0.00083 -0.00004
O18 0.00019 0.00029 0.00027
O19 -0.00003 0.00020 0.00000
O20 -0.00040 0.00940 -0.00194
O21 -0.00010 0.00041 0.00030
O22 -0.00014 0.00027 0.00007
O23 0.00028 0.00899 -0.00071
O24 -0.00029 0.00019 0.00031
Fe1 0.00000 -0.00012 0.00033
Fe2 0.00028 0.00000 0.00006
Fe3 0.00009 0.00014 -0.00038
Fe4 0.00045 0.00117 -0.00375
Fe5 0.00010 0.00005 0.00256
Fe6 0.00002 -0.00048 -0.00012
Fe7 -0.00021 -0.00026 -0.00266
Fe8 -0.00003 -0.00010 0.00021
Ni1 0.00023 0.00007 -0.00068
Ni2 -0.00015 0.00025 0.00017
Ni3 -0.00026 0.00016 0.00051
Ni4 0.00042 -0.00042 0.00329
Ni5 -0.00001 -0.00047 -0.00017
Ni6 -0.00021 0.00056 -0.00024
Ni7 -0.00007 0.00011 -0.00005
Ni8 0.00000 0.00035 -0.00007
Cu1 0.00130 0.00017 0.00007
Cu2 -0.00024 0.00087 0.00007
Cu3 -0.00181 0.00057 -0.00002
Cu4 0.00048 -0.00039 -0.00011
Cu5 0.00051 -0.00208 0.00001
Cu6 -0.00069 0.00084 -0.00004
Cu7 -0.00044 -0.02216 0.00304
Cu8 0.00003 -0.00048 0.00005

Cu7 moved by -0.01299 0.00751 -0.00001
O1 -0.00066 0.00010 0.00088
O2 -0.00050 0.00099 -0.00017
O3 0.00046 -0.00104 0.00020
O4 0.00009 -0.00051 -0.00030
O5 -0.00042 0.00077 -0.00036
O6 -0.00010 0.00051 -0.00072
O7 0.00018 0.00081 -0.00074
O8 -0.00076 -0.00123 0.00014
O9 -0.00022 0.00054 0.00024
O10 -0.00008 0.00019 -0.00024
O11 -0.00004 -0.00084 -0.00037
O12 -0.00011 0.00026 0.00032
O13 0.00008 -0.00022 -0.00007
O14 -0.00065 0.00041 -0.00035
O15 0.00086 -0.00087 0.00032
O16 0.00023 -0.00007 0.00010
O17 0.00030 0.00022 -0.00026
O18 -0.00048 -0.00009 0.00025
O19 -0.00041 -0.00005 0.00028
O20 -0.00799 0.00498 -0.00022
O21 -0.00009 0.00041 0.00030
O22 -0.00017 0.00030 0.00007
O23 -0.00721 0.00468 -0.00034
O24 -0.00115 0.00043 0.00132
Fe1 -0.00014 -0.00032 0.00013
Fe2 0.00029 0.00000 0.00008
Fe3 -0.00005 -0.00001 -0.00284
Fe4 -0.00027 -0.00012 -0.00029
Fe5 0.00009 -0.00023 0.00255
Fe6 0.00000 -0.00047 -0.00009
Fe7 -0.00001 0.00012 -0.00016
Fe8 0.00001 -0.00001 0.00035
Ni1 0.00029 -0.00002 -0.00073
Ni2 -0.00016 0.00024 0.00018
Ni3 -0.00009 0.00024 0.00054
Ni4 -0.00003 -0.00023 0.00333
Ni5 -0.00015 -0.00041 -0.00006
Ni6 0.00028 0.00064 -0.00341
Ni7 -0.00006 0.00011 -0.00003
Ni8 -0.00018 0.00026 0.00001
Cu1 0.00170 -0.00110 -0.00002
Cu2 -0.00021 0.00088 0.00008
Cu3 -0.00008 0.00140 -0.00001
Cu4 0.00047 -0.00045 0.00002
Cu5 -0.00045 -0.00095 0.00008
Cu6 -0.00074 0.00081 -0.00003
Cu7 0.01829 -0.01039 0.00010
Cu8 -0.00003 -0.00046 -0.00006

Cu7 moved by 0.01299 -0.00751 0.00001
O1 0.00093 0.00056 -0.00117
O2 0.00041 0.00044 -0.00017
O3 0.00045 -0.00102 0.00025
O4 0.00027 -0.00059 -0.00028
O5 0.00144 -0.00032 -0.00037
O6 0.00024 -0.00115 0.00135
O7 0.00049 -0.00066 0.00114
O8 0.00022 -0.00006 -0.00011
O9 -0.00021 0.00052 0.00025
O10 -0.00023 0.00028 -0.00022
O11 0.00069 0.00017 -0.00040
O12 -0.00103 0.00081 0.00033
O13 -0.00045 0.00014 -0.00001
O14 -0.00114 -0.00086 0.00002
O15 0.00084 -0.00085 0.00032
O16 0.00017 -0.00014 0.00011
O17 -0.00019 -0.00089 -0.00029
O18 0.00084 -0.00085 0.00027
O19 0.00035 -0.00054 0.00033
O20 0.00788 -0.00406 0.00016
O21 -0.00010 0.00039 0.00026
O22 -0.00012 0.00039 0.00007
O23 0.00787 -0.00411 -0.00065
O24 0.00043 0.00097 -0.00073
Fe1 -0.00012 -0.00027 0.00003
Fe2 0.00024 0.00002 0.00006
Fe3 -0.00027 -0.00004 0.00217
Fe4 -0.00090 -0.00057 0.00002
Fe5 0.00000 0.00004 -0.00240
Fe6 0.00002 -0.00044 -0.00012
Fe7 0.00011 0.00005 -0.00013
Fe8 -0.00003 0.00004 0.00036
Ni1 -0.00010 0.00021 -0.00071
Ni2 -0.00013 0.00023 0.00019
Ni3 -0.00019 -0.00016 0.00066
Ni4 0.00014 0.00060 -0.00327
Ni5 0.00009 -0.00019 -0.00020
Ni6 0.00004 0.00004 0.00292
Ni7 -0.00007 0.00009 -0.00002
Ni8 0.00024 0.00004 0.00000
Cu1 -0.00171 0.00084 0.00005
Cu2 -0.00017 0.00076 -0.00017
Cu3 -0.00071 -0.00085 0.00013
Cu4 0.00042 -0.00043 0.00002
Cu5 0.00116 0.00076 -0.00001
Cu6 -0.00063 0.00074 -0.00003
Cu7 -0.01769 0.01057 -0.00018
Cu8 0.00009 -0.00044 0.00018

Cu7 moved by 0.00156 0.00000 -0.01492
O1 -0.00178 0.00022 0.00414
O2 -0.00014 0.00057 -0.00493
O3 0.00059 -0.00124 0.00393
O4 0.00004 -0.00038 0.00382
O5 0.00037 -0.00015 -0.00472
O6 0.00114 -0.00227 0.00446
O7 0.00134 -0.00167 0.00451
O8 -0.00134 -0.00062 -0.00482
O9 -0.00049 0.00097 0.00404
O10 -0.00006 0.00012 0.00386
O11 0.00027 0.00008 -0.00472
O12 0.00049 0.00247 0.00449
O13 0.00063 0.00130 0.00411
O14 -0.00035 -0.00140 -0.00500
O15 0.00096 -0.00110 0.00402
O16 0.00016 0.00005 0.00405
O17 0.00039 -0.00023 -0.00458
O18 0.00026 -0.00048 0.00360
O19 -0.00035 -0.00085 0.00419
O20 0.00018 0.00010 -0.17802
O21 -0.00035 0.00088 0.00409
O22 -0.00013 0.00023 0.00420
O23 0.00110 -0.00065 -0.15467
O24 -0.00241 0.00070 0.00429
Fe1 -0.00020 -0.00046 -0.00063
Fe2 0.00057 -0.00051 -0.00542
Fe3 -0.01192 -0.00005 -0.00927
Fe4 0.00732 0.01358 -0.01178
Fe5 0.00583 -0.01019 -0.00929
Fe6 0.00029 -0.00092 -0.00555
Fe7 0.00591 0.01022 -0.00956
Fe8 0.00001 0.00004 -0.00001
Ni1 0.00005 0.00005 -0.00452
Ni2 -0.00025 0.00039 -0.00290
Ni3 -0.00025 0.00024 -0.00321
Ni4 0.00404 -0.00673 -0.00782
Ni5 0.00009 -0.00029 -0.00384
Ni6 -0.00767 0.00012 -0.00710
Ni7 -0.00014 0.00026 -0.00316
Ni8 0.00001 0.00022 -0.00438
Cu1 -0.00016 -0.00010 0.00782
Cu2 -0.00013 0.00072 -0.00323
Cu3 -0.00056 0.00028 0.00777
Cu4 0.00052 -0.00034 -0.00322
Cu5 0.00058 -0.00012 0.00772
Cu6 -0.00069 0.00079 -0.00322
Cu7 -0.00375 -0.00322 0.37364
Cu8 -0.00009 -0.00046 -0.00316

Cu7 moved by -0.00156 0.00000 0.01492
O1 0.00199 0.00043 -0.00443
O2 0.00006 0.00085 0.00433
O3 0.00032 -0.00082 -0.00348
O4 0.00032 -0.00072 -0.00439
O5 0.00065 0.00062 0.00423
O6 -0.00104 0.00168 -0.00384
O7 -0.00064 0.00177 -0.00410
O8 0.00080 -0.00065 0.00465
O9 0.00007 0.00009 -0.00354
O10 -0.00025 0.00036 -0.00432
O11 0.00037 -0.00077 0.00414
O12 -0.00167 -0.00145 -0.00386
O13 -0.00098 -0.00133 -0.00417
O14 -0.00142 0.00093 0.00447
O15 0.00073 -0.00063 -0.00337
O16 0.00025 -0.00026 -0.00384
O17 -0.00029 -0.00045 0.00422
O18 0.00011 -0.00045 -0.00306
O19 0.00029 0.00026 -0.00358
O20 -0.00050 0.00096 0.16278
O21 0.00017 -0.00008 -0.00352
O22 -0.00016 0.00046 -0.00405
O23 -0.00013 0.00134 0.16811
O24 0.00176 0.00069 -0.00370
Fe1 -0.00010 -0.00021 0.00092
Fe2 -0.00004 0.00052 0.00556
Fe3 0.01196 -0.00006 0.00873
Fe4 -0.00828 -0.01389 0.01128
Fe5 -0.00598 0.01028 0.00959
Fe6 -0.00027 0.00001 0.00533
Fe7 -0.00597 -0.01037 0.00950
Fe8 0.00000 0.00005 0.00062
Ni1 0.00014 0.00014 0.00308
Ni2 -0.00004 0.00009 0.00326
Ni3 -0.00004 -0.00015 0.00441
Ni4 -0.00375 0.00690 0.00775
Ni5 -0.00015 -0.00031 0.00358
Ni6 0.00774 0.00062 0.00650
Ni7 0.00001 -0.00006 0.00310
Ni8 0.00005 0.00009 0.00437
Cu1 0.00015 -0.00016 -0.00779
Cu2 -0.00026 0.00092 0.00314
Cu3 -0.00021 0.00029 -0.00765
Cu4 0.00037 -0.00055 0.00326
Cu5 0.00013 -0.00004 -0.00765
Cu6 -0.00068 0.00076 0.00316
Cu7 0.00416 0.00297 -0.37298
Cu8 0.00015 -0.00044 0.00328

Cu8 moved by 0.00002 -0.01500 0.00000
O1 0.00011 0.00041 -0.00014
O2 -0.00005 0.00072 -0.00023
O3 0.00124 -0.00102 -0.00007
O4 0.00022 -0.00105 -0.00054
O5 0.00111 -0.00023 0.00076
O6 0.00073 -0.00033 0.00063
O7 0.00040 0.00006 0.00022
O8 -0.00027 -0.00063 -0.00004
O9 -0.00059 0.00069 0.00003
O10 -0.00059 -0.00003 -0.00098
O11 -0.00032 -0.00101 -0.00136
O12 -0.00118 0.00046 0.00042
O13 -0.00022 -0.00003 -0.00004
O14 -0.00088 -0.00022 -0.00021
O15 0.00060 -0.00208 -0.00015
O16 0.00062 -0.00057 0.00073
O17 0.00003 -0.00110 -0.00020
O18 0.00013 -0.00161 0.00057
O19 -0.00005 -0.00038 0.00034
O20 -0.00011 0.00037 -0.00023
O21 -0.00029 -0.00837 -0.00134
O22 -0.00047 0.00081 0.00034
O23 0.00044 0.00079 -0.00035
O24 -0.00033 -0.00789 0.00026
Fe1 -0.00015 -0.00032 0.00012
Fe2 0.00129 -0.00167 -0.00362
Fe3 -0.00013 0.00010 -0.00052
Fe4 -0.00050 -0.00021 -0.00018
Fe5 0.00002 -0.00031 0.00257
Fe6 0.00023 -0.00071 0.00016
Fe7 -0.00032 0.00052 -0.00266
Fe8 0.00038 -0.00016 0.00039
Ni1 -0.00002 -0.00002 -0.00081
Ni2 -0.00055 0.00007 0.00016
Ni3 -0.00001 0.00006 0.00064
Ni4 0.00011 0.00014 0.00003
Ni5 -0.00003 -0.00012 -0.00013
Ni6 0.00010 0.00036 -0.00024
Ni7 0.00015 0.00076 0.00320
Ni8 0.00000 -0.00004 -0.00009
Cu1 0.00003 -0.00018 -0.00013
Cu2 -0.00162 0.00055 -0.00013
Cu3 -0.00043 0.00023 0.00017
Cu4 0.00171 -0.00076 0.00008
Cu5 0.00035 -0.00015 0.00002
Cu6 -0.00055 0.00264 -0.00008
Cu7 0.00030 0.00011 -0.00001
Cu8 -0.00069 0.02151 0.00264

Cu8 moved by -0.00002 0.01500 0.00000
O1 0.00010 0.00026 -0.00015
O2 -0.00003 0.00072 -0.00029
O3 -0.00036 -0.00104 0.00040
O4 0.00015 -0.00004 -0.00005
O5 -0.00009 0.00076 -0.00132
O6 -0.00062 -0.00024 0.00011
O7 0.00032 0.00004 0.00018
O8 -0.00030 -0.00064 -0.00003
O9 0.00016 0.00037 0.00035
O10 0.00030 0.00056 0.00053
O11 0.00096 0.00026 0.00070
O12 0.00002 0.00055 0.00033
O13 -0.00013 -0.00001 -0.00004
O14 -0.00088 -0.00026 -0.00023
O15 0.00112 0.00041 0.00062
O16 -0.00021 0.00032 -0.00053
O17 0.00005 0.00043 -0.00024
O18 0.00022 0.00069 0.00014
O19 -0.00002 -0.00023 0.00028
O20 -0.00010 0.00040 -0.00025
O21 0.00010 0.00928 0.00151
O22 0.00013 -0.00012 -0.00018
O23 0.00029 -0.00020 -0.00034
O24 -0.00036 0.00932 0.00067
Fe1 -0.00015 -0.00036 0.00016
Fe2 -0.00067 0.00138 0.00377
Fe3 0.00000 -0.00021 -0.00027
Fe4 -0.00052 -0.00022 -0.00016
Fe5 -0.00016 0.00005 -0.00247
Fe6 -0.00015 -0.00019 -0.00026
Fe7 0.00026 -0.00031 0.00239
Fe8 -0.00016 0.00024 0.00027
Ni1 0.00021 0.00020 -0.00064
Ni2 0.00014 0.00041 0.00018
Ni3 -0.00027 0.00003 0.00056
Ni4 0.00011 0.00016 0.00007
Ni5 -0.00002 -0.00048 -0.00012
Ni6 0.00011 0.00038 -0.00021
Ni7 -0.00027 -0.00045 -0.00321
Ni8 0.00006 0.00034 0.00007
Cu1 -0.00004 -0.00009 0.00014
Cu2 0.00125 0.00108 0.00005
Cu3 -0.00035 0.00033 -0.00006
Cu4 -0.00082 -0.00012 -0.00004
Cu5 0.00036 -0.00002 0.00005
Cu6 -0.00082 -0.00119 0.00002
Cu7 0.00029 0.00006 0.00001
Cu8 0.00075 -0.02239 -0.00248

Cu8 moved by -0.01299 0.00751 -0.00001
O1 0.00007 0.00030 -0.00015
O2 -0.00003 0.00071 -0.00030
O3 -0.00077 -0.00063 0.00054
O4 -0.00025 -0.00027 -0.00005
O5 0.00035 0.00102 -0.00133
O6 -0.00097 0.00026 0.00018
O7 0.00039 0.00008 0.00018
O8 -0.00029 -0.00063 -0.00006
O9 -0.00026 0.00012 0.00037
O10 0.00011 -0.00025 -0.00049
O11 0.00078 -0.00056 -0.00034
O12 -0.00093 0.00001 0.00031
O13 -0.00010 -0.00005 -0.00005
O14 -0.00087 -0.00025 -0.00024
O15 0.00127 -0.00016 0.00051
O16 0.00002 0.00045 -0.00054
O17 -0.00061 0.00004 -0.00025
O18 0.00048 0.00014 0.00007
O19 -0.00010 -0.00028 0.00026
O20 -0.00009 0.00039 -0.00023
O21 -0.00784 0.00466 0.00169
O22 -0.00064 0.00013 0.00082
O23 -0.00050 0.00006 0.00068
O24 -0.00780 0.00503 0.00084
Fe1 -0.00017 -0.00035 0.00018
Fe2 -0.00047 0.00155 0.00380
Fe3 0.00006 -0.00017 -0.00026
Fe4 -0.00050 -0.00021 -0.00014
Fe5 -0.00015 0.00024 0.00005
Fe6 -0.00013 -0.00019 -0.00027
Fe7 0.00014 -0.00038 0.00240
Fe8 -0.00001 0.00016 -0.00224
Ni1 0.00025 0.00000 -0.00071
Ni2 0.00045 0.00015 -0.00297
Ni3 -0.00007 0.00014 0.00057
Ni4 0.00012 0.00015 0.00007
Ni5 -0.00018 -0.00035 -0.00004
Ni6 0.00010 0.00038 -0.00021
Ni7 -0.00037 -0.00008 -0.00002
Ni8 -0.00015 0.00022 0.00007
Cu1 -0.00002 -0.00007 0.00015
Cu2 0.00163 -0.00007 -0.00003
Cu3 -0.00036 0.00027 0.00007
Cu4 0.00080 0.00082 -0.00007
Cu5 0.00030 -0.00005 0.00005
Cu6 -0.00163 -0.00032 0.00006
Cu7 0.00023 0.00007 -0.00011
Cu8 0.01865 -0.01203 -0.00280

Cu8 moved by 0.01299 -0.00751 0.00001
O1 0.00014 0.00036 -0.00013
O2 -0.00005 0.00073 -0.00022
O3 0.00163 -0.00142 -0.00025
O4 0.00060 -0.00083 -0.00054
O5 0.00064 -0.00051 0.00077
O6 0.00108 -0.00083 0.00063
O7 0.00032 0.00003 0.00023
O8 -0.00028 -0.00064 -0.00001
O9 -0.00016 0.00094 0.00002
O10 -0.00039 0.00077 0.00005
O11 -0.00016 -0.00018 -0.00033
O12 -0.00024 0.00100 0.00043
O13 -0.00025 0.00001 -0.00003
O14 -0.00089 -0.00023 -0.00021
O15 0.00045 -0.00153 0.00002
O16 0.00041 -0.00069 0.00074
O17 0.00072 -0.00070 -0.00019
O18 -0.00012 -0.00106 0.00057
O19 0.00004 -0.00033 0.00035
O20 -0.00011 0.00038 -0.00024
O21 0.00756 -0.00380 -0.00152
O22 0.00029 0.00057 -0.00067
O23 0.00123 0.00052 -0.00135
O24 0.00713 -0.00359 0.00008
Fe1 -0.00014 -0.00033 0.00011
Fe2 0.00122 -0.00177 -0.00365
Fe3 -0.00011 0.00010 -0.00053
Fe4 -0.00052 -0.00023 -0.00019
Fe5 -0.00005 -0.00044 0.00013
Fe6 0.00011 -0.00076 0.00017
Fe7 -0.00032 0.00052 -0.00267
Fe8 0.00025 -0.00015 0.00282
Ni1 -0.00006 0.00018 -0.00073
Ni2 -0.00084 0.00038 0.00338
Ni3 -0.00022 -0.00005 0.00063
Ni4 0.00010 0.00015 0.00003
Ni5 0.00012 -0.00026 -0.00022
Ni6 0.00011 0.00036 -0.00024
Ni7 0.00030 0.00039 -0.00006
Ni8 0.00020 0.00008 -0.00009
Cu1 0.00001 -0.00019 -0.00013
Cu2 -0.00194 0.00167 -0.00006
Cu3 -0.00041 0.00029 0.00004
Cu4 0.00009 -0.00170 0.00011
Cu5 0.00041 -0.00011 0.00002
Cu6 0.00026 0.00184 -0.00012
Cu7 0.00036 0.00010 0.00010
Cu8 -0.01861 0.01114 0.00296

Cu8 moved by 0.00156 0.00000 -0.01492
O1 0.00016 0.00043 0.00399
O2 -0.00033 0.00032 0.00351
O3 -0.00078 -0.00100 -0.00440
O4 -0.00012 -0.00003 0.00354
O5 0.00160 -0.00174 0.00388
O6 0.00001 -0.00073 -0.00415
O7 0.00047 0.00019 0.00429
O8 -0.00011 -0.00031 0.00371
O9 -0.00034 0.00076 -0.00418
O10 0.00088 0.00208 0.00419
O11 0.00141 0.00162 0.00383
O12 -0.00073 0.00091 -0.00419
O13 -0.00025 -0.00022 0.00388
O14 -0.00074 0.00013 0.00352
O15 0.00142 0.00027 -0.00426
O16 0.00101 -0.00146 0.00418
O17 0.00013 -0.00034 0.00310
O18 0.00054 -0.00057 -0.00417
O19 -0.00021 -0.00049 0.00438
O20 -0.00037 -0.00006 0.00356
O21 0.00069 0.00143 -0.16113
O22 -0.00208 0.00037 0.00433
O23 -0.00175 0.00029 0.00366
O24 -0.00003 0.00191 -0.16784
Fe1 0.00008 -0.00003 -0.00539
Fe2 0.00828 -0.01387 -0.01174
Fe3 -0.00003 -0.00009 -0.00066
Fe4 -0.00025 0.00013 -0.00575
Fe5 0.00586 0.01030 -0.00947
Fe6 -0.00007 -0.00039 -0.00096
Fe7 0.00598 -0.01034 -0.00972
Fe8 -0.01197 0.00011 -0.00875
Ni1 0.00002 -0.00003 -0.00447
Ni2 -0.00802 0.00028 -0.00681
Ni3 -0.00022 0.00017 -0.00321
Ni4 0.00006 -0.00007 -0.00300
Ni5 0.00014 -0.00029 -0.00381
Ni6 0.00002 0.00016 -0.00322
Ni7 0.00388 0.00688 -0.00763
Ni8 0.00001 0.00019 -0.00435
Cu1 0.00007 -0.00023 -0.00322
Cu2 -0.00039 0.00084 0.00762
Cu3 -0.00033 0.00038 -0.00313
Cu4 0.00030 -0.00047 0.00777
Cu5 0.00034 -0.00009 -0.00315
Cu6 -0.00047 0.00082 0.00764
Cu7 0.00017 0.00010 -0.00322
Cu8 -0.00402 0.00199 0.37143

Cu8 moved by -0.00156 0.00000 0.01492
O1 0.00005 0.00023 -0.00428
O2 0.00025 0.00111 -0.00403
O3 0.00166 -0.00105 0.00492
O4 0.00047 -0.00106 -0.00412
O5 -0.00057 0.00220 -0.00443
O6 0.00010 0.00013 0.00471
O7 0.00024 -0.00008 -0.00389
O8 -0.00046 -0.00097 -0.00379
O9 -0.00009 0.00030 0.00475
O10 -0.00118 -0.00161 -0.00465
O11 -0.00075 -0.00230 -0.00448
O12 -0.00043 0.00011 0.00475
O13 -0.00011 0.00018 -0.00396
O14 -0.00102 -0.00062 -0.00397
O15 0.00029 -0.00197 0.00499
O16 -0.00061 0.00126 -0.00399
O17 -0.00003 -0.00033 -0.00355
O18 -0.00017 -0.00036 0.00463
O19 0.00014 -0.00011 -0.00377
O20 0.00017 0.00084 -0.00403
O21 -0.00080 -0.00036 0.17637
O22 0.00180 0.00031 -0.00419
O23 0.00242 0.00030 -0.00432
O24 -0.00093 -0.00041 0.15435
Fe1 -0.00039 -0.00065 0.00568
Fe2 -0.00782 0.01402 0.01205
Fe3 -0.00004 -0.00003 -0.00002
Fe4 -0.00077 -0.00057 0.00542
Fe5 -0.00589 -0.01020 0.00943
Fe6 0.00009 -0.00051 0.00074
Fe7 -0.00593 0.01019 0.00930
Fe8 0.01186 -0.00002 0.00921
Ni1 0.00018 0.00022 0.00303
Ni2 0.00787 0.00019 0.00733
Ni3 -0.00007 -0.00008 0.00442
Ni4 0.00016 0.00037 0.00311
Ni5 -0.00020 -0.00031 0.00355
Ni6 0.00018 0.00058 0.00278
Ni7 -0.00408 -0.00681 0.00775
Ni8 0.00005 0.00011 0.00435
Cu1 -0.00008 -0.00003 0.00324
Cu2 0.00000 0.00081 -0.00771
Cu3 -0.00045 0.00019 0.00324
Cu4 0.00059 -0.00041 -0.00774
Cu5 0.00037 -0.00007 0.00322
Cu6 -0.00090 0.00073 -0.00769
Cu7 0.00042 0.00007 0.00322
Cu8 0.00432 -0.00332 -0.37190
```

### The stretched cell

Its vectors, as rows in Å, are:

```
  0.0071   -6.0437    0.0000
 -5.2366    3.0281   -0.0012
  1.7371   -0.0021  -16.4827
```

It returned this stress in GPa, positive in tension:

```
 1.9493  -0.0002  -0.0013
-0.0002   1.9493   0.0003
-0.0013   0.0003   1.9369
```

So its pressure is -1.9429 GPa from the relaxed cell's -0.0022, at a volume +1.20% from it. The largest force left on an atom is 1.2 meV/Å. Its displaced cells returned these forces in eV/Å, with the shifts in Å:

```
at rest
O1 0.00009 0.00033 -0.00009
O2 -0.00002 0.00068 -0.00034
O3 0.00040 -0.00099 0.00031
O4 0.00016 -0.00052 -0.00029
O5 0.00048 0.00023 -0.00018
O6 0.00006 -0.00030 0.00024
O7 0.00034 0.00005 0.00022
O8 -0.00022 -0.00063 -0.00013
O9 -0.00022 0.00050 0.00034
O10 -0.00014 0.00019 -0.00023
O11 0.00032 -0.00034 -0.00025
O12 -0.00055 0.00051 0.00023
O13 -0.00017 0.00001 -0.00002
O14 -0.00082 -0.00023 -0.00030
O15 0.00079 -0.00082 0.00040
O16 0.00020 -0.00009 0.00007
O17 0.00004 -0.00034 -0.00012
O18 0.00019 -0.00047 0.00016
O19 -0.00002 -0.00026 0.00029
O20 -0.00008 0.00036 -0.00032
O21 -0.00010 0.00037 0.00038
O22 -0.00013 0.00031 0.00002
O23 0.00030 0.00029 -0.00023
O24 -0.00029 0.00068 0.00019
Fe1 -0.00021 -0.00035 0.00002
Fe2 0.00030 0.00000 0.00018
Fe3 -0.00004 -0.00006 -0.00035
Fe4 -0.00056 -0.00022 -0.00028
Fe5 -0.00004 -0.00001 0.00007
Fe6 0.00005 -0.00047 0.00002
Fe7 0.00000 -0.00001 -0.00012
Fe8 0.00000 0.00004 0.00032
Ni1 0.00009 0.00009 -0.00070
Ni2 -0.00012 0.00025 0.00028
Ni3 -0.00015 0.00004 0.00058
Ni4 0.00010 0.00016 -0.00006
Ni5 -0.00003 -0.00029 -0.00013
Ni6 0.00009 0.00037 -0.00032
Ni7 -0.00004 0.00011 0.00008
Ni8 0.00003 0.00015 0.00000
Cu1 -0.00002 -0.00016 0.00001
Cu2 -0.00020 0.00084 -0.00004
Cu3 -0.00038 0.00030 0.00005
Cu4 0.00046 -0.00047 0.00002
Cu5 0.00037 -0.00007 0.00003
Cu6 -0.00070 0.00078 -0.00003
Cu7 0.00028 0.00006 0.00000
Cu8 0.00005 -0.00048 0.00005

O1 moved by 0.00002 -0.01500 0.00000
O1 0.00676 0.13621 -0.00621
O2 0.00672 -0.00401 0.01260
O3 0.00129 -0.00095 0.00017
O4 0.00111 0.00792 -0.00152
O5 0.00036 0.00026 -0.00005
O6 0.00003 -0.00029 0.00014
O7 0.02146 -0.00607 0.00568
O8 -0.00752 -0.00566 -0.01478
O9 -0.00079 0.00049 0.00007
O10 0.00625 -0.00280 0.00800
O11 0.00040 -0.00028 -0.00058
O12 -0.00052 0.00051 0.00006
O13 -0.01999 -0.00565 -0.00451
O14 0.00069 -0.00749 0.00052
O15 0.00064 -0.00219 0.00012
O16 -0.00646 -0.00407 -0.00917
O17 0.00004 -0.00024 -0.00026
O18 0.00020 -0.00041 0.00002
O19 -0.00028 -0.04130 0.00102
O20 0.00009 0.00853 -0.00037
O21 -0.00025 0.00171 0.00031
O22 0.00002 -0.00231 0.00028
O23 0.00030 0.00018 -0.00033
O24 -0.00029 0.00063 0.00006
Fe1 -0.00234 -0.01210 -0.00153
Fe2 -0.00186 -0.00046 -0.00094
Fe3 -0.00005 -0.00031 -0.00020
Fe4 -0.00740 -0.00156 0.00281
Fe5 -0.00019 -0.00002 0.00013
Fe6 0.00003 0.00298 0.00057
Fe7 0.00013 0.00000 0.00013
Fe8 0.00002 0.00028 0.00047
Ni1 0.00602 -0.01893 -0.01082
Ni2 -0.00008 -0.00187 0.00066
Ni3 -0.00774 -0.02669 0.01362
Ni4 0.00082 -0.00992 0.00369
Ni5 -0.00046 0.00263 -0.00087
Ni6 0.00058 0.00490 -0.00028
Ni7 0.00150 -0.00041 0.00146
Ni8 0.00058 -0.01127 -0.00104
Cu1 0.00063 -0.00044 -0.00165
Cu2 -0.00016 0.00084 0.00004
Cu3 -0.00083 -0.00008 0.00174
Cu4 0.00042 -0.00047 0.00019
Cu5 0.00041 -0.00050 0.00033
Cu6 -0.00069 0.00070 0.00011
Cu7 0.00028 0.00051 -0.00008
Cu8 0.00006 -0.00040 0.00015

O1 moved by -0.00002 0.01500 0.00000
O1 -0.00775 -0.13588 0.00711
O2 -0.00664 0.00544 -0.01317
O3 -0.00050 -0.00103 0.00043
O4 -0.00088 -0.00894 0.00103
O5 0.00061 0.00019 -0.00031
O6 0.00010 -0.00030 0.00034
O7 -0.02083 0.00616 -0.00527
O8 0.00722 0.00434 0.01473
O9 0.00033 0.00052 0.00063
O10 -0.00660 0.00316 -0.00854
O11 0.00023 -0.00040 0.00008
O12 -0.00058 0.00050 0.00040
O13 0.01960 0.00562 0.00445
O14 -0.00245 0.00711 -0.00105
O15 0.00093 0.00055 0.00067
O16 0.00675 0.00390 0.00918
O17 0.00004 -0.00044 0.00002
O18 0.00019 -0.00053 0.00030
O19 0.00025 0.04100 -0.00044
O20 -0.00012 -0.00777 -0.00051
O21 0.00004 -0.00096 0.00046
O22 -0.00019 0.00293 -0.00028
O23 0.00030 0.00040 -0.00013
O24 -0.00029 0.00074 0.00032
Fe1 0.00196 0.01142 0.00162
Fe2 0.00247 0.00043 0.00128
Fe3 -0.00003 0.00019 -0.00051
Fe4 0.00561 0.00230 -0.00245
Fe5 0.00010 0.00001 0.00000
Fe6 0.00009 -0.00392 -0.00052
Fe7 -0.00014 -0.00003 -0.00038
Fe8 -0.00002 -0.00020 0.00015
Ni1 -0.00481 0.01709 0.00800
Ni2 -0.00018 0.00235 -0.00012
Ni3 0.00864 0.02889 -0.01417
Ni4 -0.00125 0.00892 -0.00286
Ni5 0.00049 -0.00321 0.00068
Ni6 -0.00047 -0.00415 -0.00041
Ni7 -0.00158 0.00065 -0.00132
Ni8 -0.00029 0.01160 0.00121
Cu1 -0.00067 0.00013 0.00168
Cu2 -0.00025 0.00084 -0.00013
Cu3 0.00008 0.00067 -0.00164
Cu4 0.00051 -0.00046 -0.00017
Cu5 0.00032 0.00036 -0.00029
Cu6 -0.00070 0.00086 -0.00016
Cu7 0.00028 -0.00039 0.00010
Cu8 0.00005 -0.00055 -0.00005

O1 moved by -0.01299 0.00751 0.00000
O1 0.10604 -0.06093 -0.00084
O2 0.00020 0.00998 -0.01358
O3 0.00088 -0.00021 0.00026
O4 -0.00640 -0.00401 0.00933
O5 0.00051 0.00014 -0.00048
O6 0.00010 -0.00033 0.00017
O7 -0.03662 0.02141 0.00032
O8 0.00644 -0.00481 -0.00052
O9 0.00087 -0.00031 0.00026
O10 -0.00016 0.00768 -0.00936
O11 0.00024 -0.00029 -0.00032
O12 -0.00055 0.00054 0.00019
O13 -0.01596 -0.01518 0.00541
O14 -0.00937 0.00447 0.00023
O15 -0.00053 -0.00027 0.00041
O16 0.00770 -0.00415 0.00047
O17 0.00012 -0.00039 -0.00018
O18 0.00020 -0.00050 0.00009
O19 0.00528 0.02111 -0.00479
O20 -0.00825 -0.00449 0.01333
O21 -0.00040 -0.00012 0.00047
O22 -0.00168 0.00172 0.00001
O23 0.00041 0.00029 0.00000
O24 -0.00032 0.00071 0.00014
Fe1 0.00482 0.00547 0.00381
Fe2 0.00348 -0.00175 -0.00023
Fe3 -0.00029 0.00006 -0.00029
Fe4 -0.00318 -0.00540 -0.00454
Fe5 0.00019 -0.00013 0.00012
Fe6 -0.00165 -0.00204 0.00151
Fe7 0.00009 0.00012 -0.00016
Fe8 -0.00008 -0.00008 0.00048
Ni1 -0.01526 0.01258 0.00747
Ni2 -0.00199 0.00134 0.00012
Ni3 -0.01132 0.00579 0.00162
Ni4 -0.01001 0.00529 -0.00072
Ni5 0.00323 -0.00228 0.00000
Ni6 0.00340 -0.00130 -0.00043
Ni7 0.00039 0.00168 -0.00123
Ni8 -0.01950 0.00730 -0.00893
Cu1 -0.00027 0.00036 0.00171
Cu2 -0.00017 0.00088 0.00004
Cu3 -0.00003 0.00009 0.00014
Cu4 0.00054 -0.00050 0.00008
Cu5 -0.00005 0.00017 0.00004
Cu6 -0.00077 0.00083 0.00001
Cu7 -0.00036 0.00009 -0.00168
Cu8 0.00002 -0.00051 0.00004

O1 moved by 0.01299 -0.00751 0.00000
O1 -0.10531 0.06247 0.00124
O2 -0.00034 -0.00872 0.01308
O3 -0.00007 -0.00177 0.00034
O4 0.00672 0.00306 -0.01004
O5 0.00046 0.00032 0.00013
O6 0.00002 -0.00026 0.00031
O7 0.03725 -0.02133 0.00004
O8 -0.00696 0.00341 0.00002
O9 -0.00133 0.00132 0.00044
O10 -0.00003 -0.00723 0.00881
O11 0.00040 -0.00038 -0.00018
O12 -0.00055 0.00047 0.00028
O13 0.01567 0.01527 -0.00548
O14 0.00778 -0.00485 -0.00081
O15 0.00211 -0.00138 0.00039
O16 -0.00727 0.00405 -0.00023
O17 -0.00004 -0.00029 -0.00005
O18 0.00019 -0.00043 0.00025
O19 -0.00527 -0.02156 0.00535
O20 0.00805 0.00508 -0.01382
O21 0.00018 0.00088 0.00033
O22 0.00135 -0.00118 -0.00001
O23 0.00020 0.00028 -0.00044
O24 -0.00026 0.00066 0.00025
Fe1 -0.00379 -0.00628 -0.00271
Fe2 -0.00288 0.00173 0.00058
Fe3 0.00021 -0.00018 -0.00043
Fe4 0.00125 0.00616 0.00499
Fe5 -0.00028 0.00012 0.00000
Fe6 0.00177 0.00108 -0.00148
Fe7 -0.00010 -0.00015 -0.00009
Fe8 0.00009 0.00017 0.00014
Ni1 0.01659 -0.01432 -0.01023
Ni2 0.00175 -0.00084 0.00041
Ni3 0.01086 -0.00592 -0.00021
Ni4 0.01033 -0.00483 0.00058
Ni5 -0.00333 0.00161 -0.00017
Ni6 -0.00317 0.00213 -0.00024
Ni7 -0.00049 -0.00145 0.00136
Ni8 0.01740 -0.00696 0.00756
Cu1 0.00023 -0.00068 -0.00170
Cu2 -0.00023 0.00080 -0.00013
Cu3 -0.00073 0.00050 -0.00003
Cu4 0.00039 -0.00044 -0.00006
Cu5 0.00078 -0.00031 0.00000
Cu6 -0.00062 0.00074 -0.00008
Cu7 0.00091 0.00003 0.00168
Cu8 0.00008 -0.00044 0.00005

O1 moved by 0.00157 0.00000 -0.01492
O1 -0.01843 -0.00724 0.16369
O2 -0.00604 0.01120 -0.01182
O3 -0.00002 -0.00068 -0.00395
O4 0.01177 -0.00190 -0.01164
O5 0.00060 0.00010 -0.00489
O6 0.00007 -0.00026 -0.00443
O7 0.00659 0.00344 0.02101
O8 -0.00824 -0.01336 -0.01553
O9 0.00004 -0.00014 -0.00402
O10 -0.00597 0.00821 -0.00979
O11 0.00042 -0.00019 -0.00490
O12 -0.00053 0.00047 -0.00449
O13 0.00519 -0.00394 0.02100
O14 -0.00067 -0.00126 0.00059
O15 0.00087 -0.00049 -0.00534
O16 -0.00483 -0.00887 -0.00899
O17 0.00004 -0.00030 -0.00467
O18 0.00016 -0.00045 -0.00454
O19 -0.00710 -0.00101 0.02213
O20 0.01406 0.00114 -0.01503
O21 0.00044 -0.00041 -0.00406
O22 0.00023 0.00024 0.00236
O23 0.00010 0.00034 -0.00499
O24 -0.00028 0.00068 -0.00449
Fe1 0.00348 0.00068 -0.02427
Fe2 0.00066 0.00285 0.00660
Fe3 0.00000 -0.00008 0.00493
Fe4 -0.00179 0.00359 -0.02283
Fe5 -0.00006 0.00005 0.00534
Fe6 -0.00219 0.00014 0.00593
Fe7 0.00001 -0.00010 0.00517
Fe8 -0.00003 0.00005 0.00557
Ni1 0.00534 -0.00700 -0.02775
Ni2 0.00025 0.00011 0.00479
Ni3 0.00875 0.01298 -0.03141
Ni4 0.00170 0.00327 -0.02313
Ni5 -0.00060 -0.00013 -0.01125
Ni6 -0.00025 -0.00005 -0.01308
Ni7 0.00060 -0.00154 0.00360
Ni8 -0.00409 -0.00010 -0.02461
Cu1 -0.00066 0.00051 0.00416
Cu2 -0.00020 0.00080 0.00396
Cu3 -0.00093 -0.00056 0.00446
Cu4 0.00045 -0.00044 0.00408
Cu5 0.00030 -0.00024 0.00366
Cu6 -0.00066 0.00074 0.00413
Cu7 0.00133 -0.00026 0.00458
Cu8 0.00004 -0.00047 0.00413

O1 moved by -0.00157 0.00000 0.01492
O1 0.01819 0.00753 -0.16410
O2 0.00615 -0.01008 0.01130
O3 0.00082 -0.00131 0.00455
O4 -0.01116 0.00081 0.01076
O5 0.00036 0.00035 0.00452
O6 0.00006 -0.00034 0.00491
O7 -0.00592 -0.00336 -0.02063
O8 0.00806 0.01245 0.01564
O9 -0.00050 0.00114 0.00473
O10 0.00557 -0.00765 0.00915
O11 0.00022 -0.00050 0.00440
O12 -0.00057 0.00054 0.00496
O13 -0.00557 0.00390 -0.02102
O14 -0.00097 0.00085 -0.00120
O15 0.00071 -0.00115 0.00612
O16 0.00511 0.00850 0.00896
O17 0.00004 -0.00038 0.00443
O18 0.00023 -0.00049 0.00486
O19 0.00704 0.00043 -0.02154
O20 -0.01463 -0.00046 0.01471
O21 -0.00066 0.00116 0.00485
O22 -0.00050 0.00036 -0.00211
O23 0.00050 0.00024 0.00455
O24 -0.00030 0.00069 0.00487
Fe1 -0.00303 -0.00139 0.02501
Fe2 -0.00005 -0.00281 -0.00625
Fe3 -0.00008 -0.00004 -0.00565
Fe4 0.00005 -0.00299 0.02320
Fe5 -0.00003 -0.00006 -0.00522
Fe6 0.00227 -0.00109 -0.00591
Fe7 -0.00002 0.00007 -0.00542
Fe8 0.00004 0.00003 -0.00495
Ni1 -0.00448 0.00596 0.02540
Ni2 -0.00049 0.00038 -0.00424
Ni3 -0.00818 -0.01132 0.03136
Ni4 -0.00206 -0.00393 0.02396
Ni5 0.00054 -0.00045 0.01088
Ni6 0.00044 0.00080 0.01259
Ni7 -0.00069 0.00174 -0.00347
Ni8 0.00339 0.00043 0.02404
Cu1 0.00063 -0.00084 -0.00412
Cu2 -0.00020 0.00087 -0.00405
Cu3 0.00019 0.00117 -0.00437
Cu4 0.00047 -0.00049 -0.00405
Cu5 0.00043 0.00011 -0.00360
Cu6 -0.00074 0.00082 -0.00419
Cu7 -0.00080 0.00039 -0.00458
Cu8 0.00006 -0.00048 -0.00403

O2 moved by 0.00002 -0.01500 0.00000
O1 0.00806 -0.00443 0.01137
O2 0.01357 0.19677 -0.02032
O3 0.00037 -0.00114 0.00079
O4 -0.00048 -0.00039 0.00001
O5 0.00045 0.00448 0.00056
O6 -0.00001 -0.00042 0.00074
O7 -0.00046 0.00827 0.00103
O8 0.00298 -0.03887 -0.00251
O9 -0.00029 0.00068 0.00085
O10 -0.00027 -0.00116 0.00024
O11 0.00037 -0.00041 0.00010
O12 -0.00055 0.00069 0.00069
O13 -0.00110 -0.00607 0.00055
O14 -0.02113 -0.00540 -0.00505
O15 0.00091 -0.00084 0.00094
O16 -0.00003 0.00128 0.00063
O17 0.00004 -0.00038 0.00037
O18 0.00034 -0.00031 0.00086
O19 -0.00771 -0.00604 -0.01067
O20 0.01598 -0.00287 0.00080
O21 -0.00018 0.00042 0.00079
O22 0.00076 0.00029 0.00073
O23 0.00028 0.00014 0.00026
O24 -0.00038 0.00069 0.00048
Fe1 -0.03729 -0.07384 0.04257
Fe2 0.00037 0.00001 -0.00045
Fe3 0.00022 -0.00053 -0.00091
Fe4 -0.00259 0.00221 -0.00029
Fe5 -0.00033 0.00012 -0.00057
Fe6 0.00005 -0.00060 -0.00070
Fe7 0.00007 -0.00003 -0.00047
Fe8 -0.00003 0.00025 -0.00029
Ni1 0.00001 -0.00269 -0.00050
Ni2 -0.00010 0.00027 -0.00012
Ni3 -0.00051 0.00282 0.00041
Ni4 0.00460 -0.01103 0.00473
Ni5 0.00199 -0.00081 0.00057
Ni6 0.02376 -0.05177 -0.02573
Ni7 -0.00007 0.00008 -0.00033
Ni8 -0.00151 0.00007 -0.00142
Cu1 -0.00006 -0.01016 -0.00109
Cu2 -0.00021 0.00083 -0.00047
Cu3 -0.00035 -0.00014 0.00117
Cu4 0.00046 -0.00045 -0.00042
Cu5 -0.00001 -0.00003 0.00098
Cu6 -0.00068 0.00080 -0.00049
Cu7 0.00062 0.00024 -0.00011
Cu8 0.00004 -0.00048 -0.00034

O2 moved by -0.00002 0.01500 0.00000
O1 -0.00807 0.00501 -0.01174
O2 -0.02037 -0.19675 0.02766
O3 0.00044 -0.00084 -0.00021
O4 0.00081 -0.00066 -0.00062
O5 0.00050 -0.00397 -0.00078
O6 0.00014 -0.00017 -0.00028
O7 0.00109 -0.00824 -0.00054
O8 -0.00350 0.03802 0.00231
O9 -0.00016 0.00032 -0.00017
O10 0.00000 0.00156 -0.00071
O11 0.00026 -0.00027 -0.00061
O12 -0.00056 0.00032 -0.00025
O13 0.00086 0.00621 -0.00065
O14 0.01969 0.00500 0.00453
O15 0.00066 -0.00080 -0.00016
O16 0.00043 -0.00149 -0.00052
O17 0.00003 -0.00030 -0.00063
O18 0.00005 -0.00062 -0.00055
O19 0.00757 0.00558 0.01119
O20 -0.01616 0.00354 -0.00143
O21 -0.00004 0.00033 -0.00003
O22 -0.00104 0.00033 -0.00067
O23 0.00033 0.00043 -0.00074
O24 -0.00019 0.00068 -0.00012
Fe1 0.04068 0.07819 -0.04668
Fe2 0.00023 -0.00001 0.00082
Fe3 -0.00029 0.00041 0.00022
Fe4 0.00165 -0.00256 -0.00024
Fe5 0.00025 -0.00013 0.00073
Fe6 0.00006 -0.00035 0.00076
Fe7 -0.00009 0.00000 0.00024
Fe8 0.00004 -0.00017 0.00094
Ni1 0.00018 0.00288 -0.00090
Ni2 -0.00015 0.00022 0.00069
Ni3 0.00023 -0.00276 0.00077
Ni4 -0.00403 0.01119 -0.00469
Ni5 -0.00206 0.00023 -0.00082
Ni6 -0.02103 0.04851 0.02227
Ni7 -0.00002 0.00014 0.00049
Ni8 0.00157 0.00023 0.00142
Cu1 0.00010 0.00967 -0.00009
Cu2 -0.00019 0.00085 0.00039
Cu3 -0.00042 0.00076 -0.00116
Cu4 0.00046 -0.00048 0.00046
Cu5 0.00076 -0.00011 -0.00096
Cu6 -0.00071 0.00077 0.00044
Cu7 -0.00008 -0.00011 0.00013
Cu8 0.00006 -0.00047 0.00045

O2 moved by -0.01299 0.00751 0.00000
O1 -0.00030 0.00850 -0.01087
O2 0.13893 -0.08037 0.00331
O3 0.00032 -0.00097 0.00033
O4 0.00113 -0.00109 -0.00024
O5 0.00420 -0.00194 -0.00007
O6 0.00019 -0.00025 0.00005
O7 -0.00760 -0.00370 0.01143
O8 0.00283 0.01688 -0.00261
O9 -0.00026 0.00048 0.00044
O10 -0.00110 0.00070 -0.00010
O11 0.00022 -0.00028 -0.00009
O12 -0.00043 0.00042 0.00027
O13 -0.00393 0.00179 0.00047
O14 -0.01460 -0.01228 0.00268
O15 0.00083 -0.00077 0.00037
O16 -0.00009 -0.00064 0.00019
O17 -0.00004 -0.00028 -0.00026
O18 0.00011 -0.00043 0.00018
O19 0.00632 -0.00392 0.00029
O20 -0.02591 0.01585 -0.00056
O21 -0.00004 0.00033 0.00042
O22 0.00021 0.00076 0.00001
O23 0.00024 0.00034 -0.00019
O24 -0.00027 0.00055 0.00043
Fe1 -0.00644 0.00505 -0.00169
Fe2 0.00027 -0.00002 0.00010
Fe3 -0.00004 0.00019 -0.00048
Fe4 0.00438 -0.00324 -0.00006
Fe5 -0.00026 -0.00015 0.00014
Fe6 0.00011 -0.00048 -0.00005
Fe7 -0.00014 0.00007 -0.00015
Fe8 0.00024 -0.00007 0.00029
Ni1 -0.00220 0.00136 -0.00069
Ni2 -0.00013 0.00025 0.00027
Ni3 -0.00153 -0.00123 0.00132
Ni4 -0.05665 0.00638 -0.02808
Ni5 0.00052 0.00167 -0.00080
Ni6 -0.03241 0.04577 0.02537
Ni7 -0.00006 0.00012 0.00005
Ni8 0.00226 -0.00120 0.00000
Cu1 -0.00867 0.00491 -0.00125
Cu2 -0.00020 0.00084 -0.00004
Cu3 -0.00017 0.00042 -0.00002
Cu4 0.00047 -0.00048 -0.00002
Cu5 0.00037 -0.00032 0.00004
Cu6 -0.00070 0.00079 -0.00005
Cu7 -0.00009 0.00025 -0.00008
Cu8 0.00006 -0.00049 0.00000

O2 moved by 0.01299 -0.00751 0.00000
O1 0.00055 -0.00781 0.01055
O2 -0.13601 0.08694 0.00194
O3 0.00049 -0.00101 0.00027
O4 -0.00081 0.00004 -0.00035
O5 -0.00322 0.00241 -0.00012
O6 -0.00007 -0.00034 0.00043
O7 0.00829 0.00387 -0.01112
O8 -0.00318 -0.01807 0.00236
O9 -0.00019 0.00052 0.00025
O10 0.00082 -0.00031 -0.00035
O11 0.00042 -0.00040 -0.00043
O12 -0.00067 0.00059 0.00020
O13 0.00353 -0.00187 -0.00052
O14 0.01300 0.01192 -0.00326
O15 0.00075 -0.00087 0.00042
O16 0.00048 0.00045 -0.00005
O17 0.00011 -0.00040 0.00000
O18 0.00028 -0.00051 0.00014
O19 -0.00634 0.00346 0.00039
O20 0.02575 -0.01510 -0.00021
O21 -0.00017 0.00042 0.00036
O22 -0.00047 -0.00014 0.00007
O23 0.00036 0.00024 -0.00025
O24 -0.00031 0.00081 -0.00005
Fe1 0.00548 -0.00676 0.00228
Fe2 0.00033 0.00002 0.00025
Fe3 -0.00003 -0.00032 -0.00023
Fe4 -0.00559 0.00268 -0.00044
Fe5 0.00017 0.00013 -0.00001
Fe6 0.00000 -0.00047 0.00009
Fe7 0.00013 -0.00010 -0.00009
Fe8 -0.00023 0.00016 0.00034
Ni1 0.00238 -0.00118 -0.00071
Ni2 -0.00012 0.00024 0.00028
Ni3 0.00124 0.00131 -0.00017
Ni4 0.05269 -0.00642 0.02545
Ni5 -0.00058 -0.00225 0.00054
Ni6 0.03439 -0.04898 -0.02859
Ni7 -0.00003 0.00010 0.00010
Ni8 -0.00221 0.00150 0.00000
Cu1 0.00856 -0.00533 -0.00004
Cu2 -0.00021 0.00083 -0.00005
Cu3 -0.00059 0.00018 0.00012
Cu4 0.00045 -0.00046 0.00005
Cu5 0.00036 0.00018 0.00001
Cu6 -0.00069 0.00078 -0.00001
Cu7 0.00065 -0.00012 0.00005
Cu8 0.00004 -0.00046 0.00010

O2 moved by 0.00157 0.00000 -0.01492
O1 -0.00838 0.01253 -0.01201
O2 -0.03149 -0.02517 0.28088
O3 0.00025 -0.00069 -0.00393
O4 0.00019 -0.00076 -0.00452
O5 0.00019 0.00060 0.00040
O6 0.00039 -0.00030 -0.00404
O7 0.01735 -0.00038 -0.01443
O8 -0.00357 0.00210 0.01850
O9 0.00017 -0.00006 -0.00402
O10 -0.00006 0.00054 -0.00609
O11 0.00031 -0.00024 -0.00402
O12 -0.00055 0.00051 -0.00398
O13 -0.00036 -0.00135 0.00143
O14 0.00525 -0.00030 0.01823
O15 0.00058 -0.00049 -0.00387
O16 0.00052 -0.00035 -0.00414
O17 0.00012 -0.00031 -0.00390
O18 0.00004 -0.00076 -0.00416
O19 -0.00573 -0.00974 -0.00802
O20 0.00239 -0.00029 0.01800
O21 0.00018 -0.00024 -0.00397
O22 -0.00046 0.00049 -0.00434
O23 0.00030 0.00029 -0.00382
O24 -0.00045 0.00099 -0.00417
Fe1 0.02894 0.05090 -0.05379
Fe2 0.00029 0.00059 0.00649
Fe3 -0.00088 0.00132 0.00470
Fe4 -0.00056 0.00099 -0.01827
Fe5 0.00158 -0.00003 0.00510
Fe6 -0.00044 -0.00020 0.00632
Fe7 0.00002 0.00000 0.00380
Fe8 -0.00081 -0.00135 0.00538
Ni1 0.00063 0.00050 0.00503
Ni2 -0.00013 0.00025 0.00387
Ni3 -0.00199 -0.00019 0.00442
Ni4 -0.02533 0.00073 -0.03665
Ni5 0.00064 -0.00270 0.00359
Ni6 0.01847 -0.03126 -0.04154
Ni7 0.00005 -0.00006 0.00349
Ni8 0.00079 0.00197 0.00430
Cu1 0.00187 0.00162 -0.14807
Cu2 -0.00016 0.00081 0.00365
Cu3 -0.00054 -0.00009 -0.00433
Cu4 0.00046 -0.00044 0.00377
Cu5 0.00016 -0.00034 -0.00436
Cu6 -0.00069 0.00074 0.00367
Cu7 0.00040 0.00020 -0.00441
Cu8 0.00002 -0.00044 0.00381

O2 moved by -0.00157 0.00000 0.01492
O1 0.00832 -0.01168 0.01159
O2 0.03001 0.02610 -0.29320
O3 0.00056 -0.00129 0.00456
O4 0.00013 -0.00028 0.00394
O5 0.00080 -0.00016 -0.00064
O6 -0.00027 -0.00030 0.00455
O7 -0.01628 0.00038 0.01455
O8 0.00313 -0.00333 -0.01883
O9 -0.00063 0.00107 0.00475
O10 -0.00021 -0.00014 0.00565
O11 0.00033 -0.00044 0.00356
O12 -0.00055 0.00050 0.00447
O13 0.00002 0.00131 -0.00136
O14 -0.00682 -0.00012 -0.01891
O15 0.00099 -0.00116 0.00468
O16 -0.00013 0.00014 0.00430
O17 -0.00005 -0.00037 0.00370
O18 0.00035 -0.00018 0.00451
O19 0.00559 0.00905 0.00856
O20 -0.00258 0.00099 -0.01882
O21 -0.00040 0.00100 0.00478
O22 0.00019 0.00012 0.00446
O23 0.00031 0.00029 0.00341
O24 -0.00012 0.00038 0.00458
Fe1 -0.02802 -0.04902 0.05343
Fe2 0.00032 -0.00059 -0.00618
Fe3 0.00081 -0.00145 -0.00544
Fe4 -0.00057 -0.00141 0.01758
Fe5 -0.00169 0.00002 -0.00500
Fe6 0.00055 -0.00075 -0.00632
Fe7 -0.00003 -0.00003 -0.00407
Fe8 0.00083 0.00145 -0.00478
Ni1 -0.00042 -0.00030 -0.00645
Ni2 -0.00012 0.00025 -0.00333
Ni3 0.00167 0.00026 -0.00330
Ni4 0.02449 -0.00042 0.03640
Ni5 -0.00070 0.00208 -0.00388
Ni6 -0.01731 0.03014 0.04018
Ni7 -0.00014 0.00029 -0.00337
Ni8 -0.00071 -0.00162 -0.00434
Cu1 -0.00183 -0.00214 0.16154
Cu2 -0.00024 0.00087 -0.00376
Cu3 -0.00021 0.00069 0.00449
Cu4 0.00047 -0.00050 -0.00377
Cu5 0.00057 0.00020 0.00449
Cu6 -0.00070 0.00082 -0.00375
Cu7 0.00015 -0.00008 0.00451
Cu8 0.00009 -0.00051 -0.00373

O3 moved by 0.00002 -0.01500 0.00000
O1 0.00102 0.00036 0.00032
O2 -0.00008 0.00054 -0.00005
O3 0.01283 0.18108 -0.02213
O4 -0.00747 -0.00625 -0.01338
O5 0.00044 0.00013 0.00012
O6 0.00009 0.00356 0.00031
O7 0.00013 0.00142 0.00061
O8 -0.00024 -0.00049 0.00017
O9 0.00198 -0.03784 -0.00214
O10 -0.00246 -0.00743 0.00017
O11 0.00034 -0.00020 0.00001
O12 -0.00052 0.00051 0.00031
O13 -0.00037 -0.00144 0.00017
O14 -0.00070 -0.00020 0.00005
O15 -0.02030 -0.00874 -0.00302
O16 -0.00066 0.00734 0.00112
O17 0.00014 -0.00020 0.00035
O18 0.00025 -0.00050 0.00055
O19 -0.00066 -0.00025 0.00039
O20 -0.00013 0.00033 -0.00013
O21 0.01586 -0.00456 0.00184
O22 0.00738 -0.00431 0.01345
O23 0.00020 0.00030 -0.00013
O24 -0.00031 0.00056 0.00045
Fe1 -0.00023 -0.00037 -0.00041
Fe2 0.00609 -0.00850 0.00610
Fe3 -0.00018 0.00010 -0.00074
Fe4 -0.00059 -0.00029 -0.00068
Fe5 0.00009 -0.00008 -0.00011
Fe6 -0.03080 -0.06438 0.03862
Fe7 -0.00017 0.00015 -0.00056
Fe8 0.00019 -0.00035 0.00003
Ni1 -0.00004 -0.00271 -0.00050
Ni2 0.02012 -0.04493 -0.02225
Ni3 -0.00044 0.00292 0.00067
Ni4 0.00012 0.00019 -0.00023
Ni5 0.00232 -0.00077 0.00051
Ni6 0.00012 0.00040 -0.00056
Ni7 -0.00110 0.00364 -0.00049
Ni8 -0.00162 0.00013 -0.00112
Cu1 -0.00003 -0.00017 -0.00024
Cu2 -0.00051 -0.00757 0.00137
Cu3 -0.00038 0.00032 -0.00020
Cu4 0.00054 -0.00157 0.00127
Cu5 0.00038 -0.00006 -0.00025
Cu6 -0.00142 0.00064 0.00045
Cu7 0.00027 0.00007 -0.00021
Cu8 0.00046 -0.00045 0.00009

O3 moved by -0.00002 0.01500 0.00000
O1 -0.00083 0.00028 -0.00051
O2 0.00005 0.00083 -0.00064
O3 -0.00546 -0.18198 0.01571
O4 0.00785 0.00511 0.01285
O5 0.00053 0.00033 -0.00048
O6 0.00006 -0.00419 0.00000
O7 0.00055 -0.00132 -0.00016
O8 -0.00020 -0.00078 -0.00040
O9 -0.00240 0.03843 0.00283
O10 0.00203 0.00768 -0.00059
O11 0.00030 -0.00049 -0.00051
O12 -0.00058 0.00051 0.00014
O13 0.00003 0.00144 -0.00019
O14 -0.00093 -0.00025 -0.00063
O15 0.02174 0.00703 0.00378
O16 0.00109 -0.00750 -0.00104
O17 -0.00007 -0.00048 -0.00059
O18 0.00013 -0.00044 -0.00022
O19 0.00061 -0.00028 0.00021
O20 -0.00003 0.00041 -0.00053
O21 -0.01609 0.00537 -0.00109
O22 -0.00750 0.00498 -0.01320
O23 0.00040 0.00027 -0.00032
O24 -0.00027 0.00081 -0.00006
Fe1 -0.00018 -0.00032 0.00043
Fe2 -0.00610 0.00860 -0.00601
Fe3 0.00009 -0.00021 0.00002
Fe4 -0.00054 -0.00016 0.00011
Fe5 -0.00016 0.00007 0.00024
Fe6 0.02761 0.05905 -0.03509
Fe7 0.00017 -0.00018 0.00030
Fe8 -0.00020 0.00043 0.00059
Ni1 0.00022 0.00287 -0.00089
Ni2 -0.02280 0.04907 0.02535
Ni3 0.00013 -0.00282 0.00048
Ni4 0.00008 0.00014 0.00012
Ni5 -0.00235 0.00018 -0.00077
Ni6 0.00007 0.00035 -0.00009
Ni7 0.00093 -0.00345 0.00060
Ni8 0.00167 0.00019 0.00110
Cu1 -0.00002 -0.00015 0.00026
Cu2 0.00002 0.00936 -0.00025
Cu3 -0.00038 0.00028 0.00029
Cu4 0.00039 0.00061 -0.00117
Cu5 0.00035 -0.00008 0.00030
Cu6 0.00001 0.00092 -0.00048
Cu7 0.00028 0.00006 0.00021
Cu8 -0.00036 -0.00050 0.00000

O3 moved by -0.01299 0.00751 0.00000
O1 0.00055 0.00107 -0.00058
O2 -0.00008 0.00073 -0.00064
O3 0.15761 -0.08634 0.01521
O4 0.00621 -0.00522 -0.00152
O5 0.00065 0.00025 -0.00065
O6 0.00345 -0.00224 -0.00001
O7 0.00007 -0.00052 0.00009
O8 -0.00026 -0.00068 -0.00032
O9 0.00346 0.01693 -0.00114
O10 -0.00770 0.00211 -0.00050
O11 0.00045 -0.00040 -0.00051
O12 -0.00067 0.00055 -0.00001
O13 -0.00146 0.00055 -0.00027
O14 -0.00078 -0.00019 -0.00064
O15 -0.01649 -0.01491 0.00369
O16 -0.00827 -0.00369 0.01294
O17 -0.00007 -0.00033 -0.00041
O18 0.00020 -0.00040 -0.00022
O19 0.00106 -0.00111 -0.00013
O20 0.00001 0.00035 -0.00062
O21 -0.03168 0.02096 0.00274
O22 -0.00076 0.00887 -0.01315
O23 0.00027 0.00020 -0.00032
O24 -0.00027 0.00071 0.00010
Fe1 -0.00014 -0.00039 0.00037
Fe2 -0.06291 0.00590 -0.03387
Fe3 0.00003 -0.00029 0.00006
Fe4 -0.00068 -0.00024 0.00015
Fe5 -0.00005 0.00014 0.00024
Fe6 -0.00418 0.00939 -0.00622
Fe7 0.00005 -0.00021 0.00026
Fe8 -0.00023 0.00041 0.00058
Ni1 -0.00237 0.00136 -0.00092
Ni2 -0.03107 0.04432 0.02531
Ni3 -0.00103 -0.00129 0.00164
Ni4 0.00006 0.00019 0.00016
Ni5 0.00067 0.00190 -0.00074
Ni6 0.00013 0.00040 -0.00006
Ni7 0.00261 -0.00249 0.00049
Ni8 0.00238 -0.00154 -0.00008
Cu1 -0.00001 -0.00016 0.00028
Cu2 -0.00772 0.00490 -0.00007
Cu3 -0.00037 0.00029 0.00028
Cu4 0.00069 -0.00013 -0.00004
Cu5 0.00036 -0.00006 0.00028
Cu6 -0.00116 0.00024 -0.00040
Cu7 0.00028 0.00005 0.00022
Cu8 -0.00085 0.00014 -0.00107

O3 moved by 0.01299 -0.00751 0.00000
O1 -0.00038 -0.00044 0.00038
O2 0.00006 0.00064 -0.00005
O3 -0.16093 0.07920 -0.02154
O4 -0.00595 0.00416 0.00087
O5 0.00031 0.00021 0.00029
O6 -0.00330 0.00161 0.00032
O7 0.00062 0.00061 0.00034
O8 -0.00017 -0.00058 0.00008
O9 -0.00395 -0.01588 0.00181
O10 0.00762 -0.00165 0.00008
O11 0.00018 -0.00028 0.00000
O12 -0.00043 0.00046 0.00049
O13 0.00113 -0.00054 0.00025
O14 -0.00086 -0.00026 0.00005
O15 0.01818 0.01334 -0.00293
O16 0.00870 0.00340 -0.01275
O17 0.00015 -0.00035 0.00018
O18 0.00019 -0.00054 0.00055
O19 -0.00111 0.00059 0.00075
O20 -0.00017 0.00039 -0.00003
O21 0.03180 -0.02043 -0.00196
O22 0.00038 -0.00836 0.01339
O23 0.00033 0.00038 -0.00013
O24 -0.00031 0.00066 0.00026
Fe1 -0.00027 -0.00030 -0.00034
Fe2 0.06882 -0.00525 0.03763
Fe3 -0.00011 0.00016 -0.00078
Fe4 -0.00044 -0.00020 -0.00073
Fe5 -0.00004 -0.00016 -0.00012
Fe6 0.00452 -0.00972 0.00597
Fe7 -0.00006 0.00018 -0.00050
Fe8 0.00024 -0.00031 0.00004
Ni1 0.00257 -0.00119 -0.00048
Ni2 0.02889 -0.03991 -0.02221
Ni3 0.00073 0.00138 -0.00050
Ni4 0.00015 0.00014 -0.00028
Ni5 -0.00072 -0.00251 0.00048
Ni6 0.00005 0.00035 -0.00059
Ni7 -0.00263 0.00278 -0.00038
Ni8 -0.00233 0.00187 0.00006
Cu1 -0.00003 -0.00016 -0.00026
Cu2 0.00727 -0.00310 0.00120
Cu3 -0.00039 0.00030 -0.00018
Cu4 0.00024 -0.00080 0.00006
Cu5 0.00037 -0.00007 -0.00022
Cu6 -0.00022 0.00134 0.00038
Cu7 0.00027 0.00008 -0.00022
Cu8 0.00097 -0.00110 0.00125

O3 moved by 0.00157 0.00000 -0.01492
O1 -0.00014 0.00010 -0.00435
O2 0.00032 0.00119 -0.00456
O3 -0.00857 -0.02061 0.28835
O4 -0.00690 -0.01143 -0.01216
O5 0.00079 0.00023 -0.00440
O6 -0.00062 0.00021 0.00129
O7 0.00028 -0.00012 -0.00415
O8 -0.00032 -0.00103 -0.00434
O9 -0.00484 0.00328 0.01886
O10 0.00153 -0.00071 0.00107
O11 0.00029 -0.00033 -0.00432
O12 -0.00059 0.00060 -0.00327
O13 0.00022 0.00031 -0.00553
O14 -0.00104 -0.00057 -0.00450
O15 0.00611 -0.00193 0.01748
O16 0.01435 -0.00037 -0.01400
O17 -0.00011 -0.00063 -0.00433
O18 0.00024 -0.00055 -0.00354
O19 0.00004 0.00009 -0.00375
O20 0.00020 0.00081 -0.00460
O21 0.00268 0.00281 0.01818
O22 -0.00916 0.01401 -0.01487
O23 0.00014 0.00060 -0.00449
O24 -0.00034 0.00078 -0.00332
Fe1 -0.00067 -0.00096 0.00631
Fe2 -0.03226 0.00082 -0.04326
Fe3 -0.00080 -0.00143 0.00459
Fe4 -0.00080 -0.00061 0.00575
Fe5 -0.00007 0.00001 0.00390
Fe6 0.02182 0.03786 -0.04900
Fe7 0.00159 -0.00004 0.00483
Fe8 -0.00078 0.00140 0.00524
Ni1 0.00030 0.00031 0.00528
Ni2 0.01672 -0.02716 -0.03915
Ni3 -0.00222 0.00000 0.00369
Ni4 0.00039 0.00041 0.00342
Ni5 0.00128 -0.00314 0.00301
Ni6 0.00004 0.00079 0.00314
Ni7 -0.00039 0.00044 -0.00936
Ni8 0.00102 0.00228 0.00345
Cu1 0.00000 -0.00019 0.00368
Cu2 -0.00025 0.00284 -0.15408
Cu3 -0.00036 0.00034 0.00366
Cu4 0.00046 -0.00080 -0.00456
Cu5 0.00037 -0.00007 0.00365
Cu6 -0.00070 0.00099 -0.00431
Cu7 0.00024 0.00006 0.00368
Cu8 0.00042 -0.00074 -0.00433

O3 moved by -0.00157 0.00000 0.01492
O1 0.00032 0.00054 0.00411
O2 -0.00035 0.00019 0.00383
O3 0.01079 0.01889 -0.27654
O4 0.00732 0.01060 0.01170
O5 0.00018 0.00023 0.00401
O6 0.00070 -0.00078 -0.00094
O7 0.00040 0.00022 0.00455
O8 -0.00011 -0.00023 0.00409
O9 0.00440 -0.00230 -0.01807
O10 -0.00185 0.00112 -0.00162
O11 0.00034 -0.00035 0.00378
O12 -0.00051 0.00041 0.00369
O13 -0.00056 -0.00032 0.00550
O14 -0.00059 0.00012 0.00390
O15 -0.00457 0.00028 -0.01661
O16 -0.01430 0.00024 0.01443
O17 0.00018 -0.00005 0.00406
O18 0.00015 -0.00039 0.00381
O19 -0.00009 -0.00063 0.00434
O20 -0.00035 -0.00006 0.00390
O21 -0.00289 -0.00205 -0.01728
O22 0.00912 -0.01370 0.01524
O23 0.00046 -0.00002 0.00400
O24 -0.00024 0.00059 0.00365
Fe1 0.00025 0.00027 -0.00624
Fe2 0.03401 -0.00080 0.04348
Fe3 0.00072 0.00130 -0.00527
Fe4 -0.00034 0.00016 -0.00628
Fe5 -0.00002 -0.00003 -0.00375
Fe6 -0.02295 -0.04106 0.04946
Fe7 -0.00158 0.00002 -0.00504
Fe8 0.00078 -0.00130 -0.00459
Ni1 -0.00012 -0.00016 -0.00666
Ni2 -0.01792 0.02939 0.04037
Ni3 0.00196 0.00010 -0.00250
Ni4 -0.00018 -0.00007 -0.00351
Ni5 -0.00134 0.00259 -0.00322
Ni6 0.00014 -0.00004 -0.00377
Ni7 0.00031 -0.00022 0.00958
Ni8 -0.00098 -0.00201 -0.00343
Cu1 -0.00004 -0.00013 -0.00364
Cu2 -0.00043 -0.00092 0.14114
Cu3 -0.00039 0.00026 -0.00354
Cu4 0.00047 -0.00013 0.00452
Cu5 0.00036 -0.00007 -0.00357
Cu6 -0.00070 0.00057 0.00420
Cu7 0.00031 0.00006 -0.00365
Cu8 -0.00032 -0.00021 0.00436

O4 moved by 0.00002 -0.01500 0.00000
O1 0.00094 0.00872 -0.00146
O2 -0.00058 0.00083 -0.00066
O3 -0.00838 -0.00666 -0.01179
O4 0.00745 0.12765 -0.00537
O5 0.00051 0.00024 -0.00042
O6 0.00013 -0.00021 -0.00015
O7 0.00739 -0.00233 0.00940
O8 0.00078 -0.00065 -0.00035
O9 0.00732 -0.00550 0.01028
O10 0.02069 -0.00543 0.00579
O11 0.00028 -0.00035 -0.00044
O12 -0.00064 0.00058 0.00030
O13 -0.00675 -0.00339 -0.00994
O14 -0.00100 0.00116 -0.00053
O15 0.00053 0.00667 0.00069
O16 -0.01843 -0.00531 -0.00469
O17 0.00004 -0.00039 -0.00033
O18 0.00019 -0.00055 0.00000
O19 0.00017 -0.00264 0.00061
O20 -0.00023 -0.00105 -0.00058
O21 0.00135 -0.00613 0.00122
O22 -0.00096 -0.04091 0.00114
O23 0.00030 0.00035 -0.00044
O24 -0.00029 0.00078 -0.00005
Fe1 -0.00018 -0.00375 0.00084
Fe2 -0.00422 -0.00331 0.00181
Fe3 -0.00004 -0.00027 -0.00015
Fe4 -0.00293 -0.00049 -0.00150
Fe5 -0.00018 -0.00005 0.00023
Fe6 0.00100 0.00607 0.00028
Fe7 0.00010 0.00003 0.00020
Fe8 0.00004 0.00025 0.00056
Ni1 -0.00605 -0.02530 0.01136
Ni2 -0.00208 -0.01070 -0.00123
Ni3 0.00158 -0.01346 -0.00604
Ni4 0.00173 -0.00009 0.00135
Ni5 0.00029 -0.01247 -0.00128
Ni6 -0.00001 0.00274 0.00001
Ni7 0.00057 -0.00805 0.00098
Ni8 -0.00052 0.00387 -0.00080
Cu1 -0.00007 -0.00014 0.00026
Cu2 -0.00055 0.00028 0.00135
Cu3 -0.00033 0.00031 0.00020
Cu4 0.00087 -0.00092 -0.00142
Cu5 0.00037 0.00002 0.00021
Cu6 -0.00067 0.00115 -0.00022
Cu7 0.00028 -0.00002 0.00018
Cu8 0.00009 -0.00097 0.00060

O4 moved by -0.00002 0.01500 0.00000
O1 -0.00066 -0.00813 0.00112
O2 0.00056 0.00056 -0.00005
O3 0.00904 0.00471 0.01219
O4 -0.00625 -0.12831 0.00411
O5 0.00045 0.00022 0.00005
O6 0.00000 -0.00039 0.00061
O7 -0.00664 0.00247 -0.00890
O8 -0.00121 -0.00062 0.00012
O9 -0.00787 0.00648 -0.00972
O10 -0.02091 0.00583 -0.00622
O11 0.00035 -0.00033 -0.00008
O12 -0.00046 0.00044 0.00015
O13 0.00651 0.00333 0.01004
O14 -0.00064 -0.00161 -0.00005
O15 0.00089 -0.00832 0.00030
O16 0.01886 0.00511 0.00486
O17 0.00004 -0.00029 0.00008
O18 0.00020 -0.00038 0.00031
O19 -0.00033 0.00211 0.00009
O20 0.00007 0.00181 -0.00011
O21 -0.00146 0.00679 -0.00049
O22 0.00064 0.04128 -0.00101
O23 0.00030 0.00023 -0.00002
O24 -0.00029 0.00059 0.00042
Fe1 -0.00022 0.00307 -0.00078
Fe2 0.00554 0.00201 -0.00253
Fe3 -0.00003 0.00015 -0.00055
Fe4 0.00180 0.00007 0.00095
Fe5 0.00009 0.00004 -0.00009
Fe6 -0.00076 -0.00701 -0.00018
Fe7 -0.00010 -0.00006 -0.00043
Fe8 -0.00004 -0.00016 0.00007
Ni1 0.00510 0.02349 -0.01121
Ni2 0.00198 0.01122 0.00187
Ni3 -0.00284 0.01543 0.00845
Ni4 -0.00153 0.00041 -0.00145
Ni5 -0.00061 0.01185 0.00081
Ni6 0.00018 -0.00199 -0.00066
Ni7 -0.00002 0.00971 -0.00184
Ni8 0.00048 -0.00357 0.00072
Cu1 0.00003 -0.00017 -0.00022
Cu2 0.00014 0.00139 -0.00143
Cu3 -0.00043 0.00029 -0.00009
Cu4 0.00004 -0.00001 0.00145
Cu5 0.00036 -0.00016 -0.00015
Cu6 -0.00073 0.00042 0.00016
Cu7 0.00027 0.00014 -0.00016
Cu8 0.00001 0.00003 -0.00048

O4 moved by -0.01299 0.00751 0.00000
O1 -0.00638 -0.00310 0.00993
O2 0.00092 0.00007 -0.00011
O3 0.00705 -0.00470 0.00046
O4 0.11642 -0.05881 0.00667
O5 0.00048 0.00024 0.00008
O6 -0.00001 -0.00026 0.00043
O7 0.00050 0.00693 -0.00935
O8 0.00007 -0.00007 0.00015
O9 -0.00147 0.00998 -0.00953
O10 -0.03569 0.01987 -0.00133
O11 0.00035 -0.00036 -0.00002
O12 -0.00054 0.00040 0.00020
O13 0.00759 -0.00388 0.00080
O14 -0.00110 -0.00078 -0.00004
O15 -0.00833 -0.00540 0.01190
O16 -0.01379 -0.01379 0.00478
O17 0.00002 -0.00032 0.00012
O18 0.00030 -0.00046 0.00057
O19 -0.00271 0.00115 -0.00013
O20 -0.00108 0.00098 0.00000
O21 -0.00504 0.00480 -0.00049
O22 0.00538 0.02137 -0.00598
O23 0.00030 0.00026 0.00000
O24 -0.00021 0.00064 0.00046
Fe1 -0.00310 0.00140 -0.00052
Fe2 -0.00376 -0.00346 -0.00248
Fe3 -0.00023 0.00005 -0.00060
Fe4 0.00270 -0.00207 -0.00060
Fe5 0.00016 -0.00007 -0.00022
Fe6 0.00591 -0.00301 -0.00005
Fe7 0.00009 0.00005 -0.00048
Fe8 -0.00011 -0.00006 0.00012
Ni1 -0.01022 0.00698 0.00008
Ni2 -0.00976 0.00501 -0.00232
Ni3 -0.01228 0.00978 0.00830
Ni4 0.00058 0.00159 -0.00130
Ni5 -0.02386 0.00698 -0.01130
Ni6 -0.00087 -0.00075 0.00056
Ni7 -0.01034 0.00361 0.00180
Ni8 0.00300 -0.00211 0.00061
Cu1 0.00006 -0.00021 -0.00020
Cu2 0.00013 0.00070 0.00009
Cu3 -0.00035 0.00033 -0.00012
Cu4 0.00028 0.00011 0.00140
Cu5 0.00034 -0.00011 -0.00021
Cu6 -0.00133 0.00076 -0.00143
Cu7 0.00019 0.00012 -0.00021
Cu8 -0.00036 -0.00019 -0.00052

O4 moved by 0.01299 -0.00751 0.00000
O1 0.00654 0.00362 -0.01003
O2 -0.00094 0.00132 -0.00060
O3 -0.00617 0.00285 0.00035
O4 -0.11681 0.05718 -0.00786
O5 0.00048 0.00021 -0.00046
O6 0.00014 -0.00034 0.00004
O7 0.00010 -0.00687 0.00986
O8 -0.00051 -0.00119 -0.00039
O9 0.00109 -0.00891 0.01009
O10 0.03563 -0.01954 0.00090
O11 0.00028 -0.00032 -0.00050
O12 -0.00057 0.00061 0.00025
O13 -0.00795 0.00377 -0.00095
O14 -0.00053 0.00033 -0.00055
O15 0.00995 0.00390 -0.01131
O16 0.01417 0.01356 -0.00462
O17 0.00006 -0.00037 -0.00037
O18 0.00008 -0.00048 -0.00026
O19 0.00270 -0.00159 0.00084
O20 0.00092 -0.00023 -0.00069
O21 0.00486 -0.00420 0.00121
O22 -0.00570 -0.02079 0.00609
O23 0.00030 0.00032 -0.00046
O24 -0.00037 0.00073 -0.00009
Fe1 0.00267 -0.00210 0.00058
Fe2 0.00514 0.00219 0.00174
Fe3 0.00015 -0.00016 -0.00010
Fe4 -0.00382 0.00163 0.00003
Fe5 -0.00025 0.00006 0.00036
Fe6 -0.00588 0.00196 0.00016
Fe7 -0.00010 -0.00008 0.00025
Fe8 0.00012 0.00014 0.00052
Ni1 0.01055 -0.00661 -0.00169
Ni2 0.00788 -0.00435 0.00181
Ni3 0.01086 -0.00793 -0.00592
Ni4 -0.00034 -0.00126 0.00120
Ni5 0.02612 -0.00755 0.01260
Ni6 0.00104 0.00152 -0.00120
Ni7 0.01016 -0.00350 -0.00158
Ni8 -0.00290 0.00250 -0.00069
Cu1 -0.00010 -0.00011 0.00023
Cu2 -0.00054 0.00099 -0.00019
Cu3 -0.00040 0.00027 0.00023
Cu4 0.00065 -0.00104 -0.00137
Cu5 0.00039 -0.00003 0.00027
Cu6 -0.00006 0.00081 0.00138
Cu7 0.00036 0.00001 0.00023
Cu8 0.00046 -0.00076 0.00064

O4 moved by 0.00157 0.00000 -0.01492
O1 0.01109 -0.00103 -0.01121
O2 0.00016 0.00107 -0.00457
O3 -0.00893 -0.01338 -0.01198
O4 -0.00879 -0.00577 0.15884
O5 0.00050 0.00022 -0.00470
O6 0.00013 -0.00014 -0.00425
O7 -0.00628 0.00832 -0.01009
O8 -0.00078 -0.00092 -0.00426
O9 -0.00696 0.01082 -0.00774
O10 0.00644 0.00237 0.02054
O11 0.00033 -0.00031 -0.00473
O12 -0.00048 0.00039 -0.00425
O13 -0.00545 -0.00858 -0.00938
O14 -0.00069 -0.00082 -0.00449
O15 0.01771 0.00050 -0.01386
O16 0.00578 -0.00279 0.02104
O17 0.00003 -0.00034 -0.00457
O18 0.00002 -0.00043 -0.00437
O19 -0.00012 -0.00019 0.00279
O20 0.00042 0.00099 -0.00604
O21 0.00083 -0.00050 0.00170
O22 -0.00623 -0.00061 0.02193
O23 0.00028 0.00030 -0.00477
O24 -0.00031 0.00072 -0.00415
Fe1 -0.00020 -0.00069 0.00722
Fe2 0.00018 0.00225 -0.02111
Fe3 0.00002 -0.00011 0.00471
Fe4 0.00005 0.00150 0.00609
Fe5 -0.00008 0.00006 0.00511
Fe6 -0.00044 -0.00095 -0.02049
Fe7 0.00000 -0.00009 0.00495
Fe8 -0.00003 0.00007 0.00534
Ni1 0.00656 0.00869 -0.02996
Ni2 -0.00360 0.00032 -0.02183
Ni3 0.00323 -0.00369 -0.02466
Ni4 0.00082 -0.00101 0.00328
Ni5 -0.00721 -0.00067 -0.02750
Ni6 -0.00128 0.00066 0.00283
Ni7 0.00314 0.00344 -0.02193
Ni8 -0.00026 0.00036 -0.01180
Cu1 -0.00004 -0.00019 0.00390
Cu2 -0.00054 -0.00002 0.00425
Cu3 -0.00038 0.00034 0.00389
Cu4 0.00010 0.00013 0.00394
Cu5 0.00040 -0.00006 0.00387
Cu6 0.00031 0.00059 0.00454
Cu7 0.00025 0.00002 0.00409
Cu8 0.00023 -0.00072 0.00386

O4 moved by -0.00157 0.00000 0.01492
O1 -0.01118 0.00169 0.01126
O2 -0.00018 0.00030 0.00386
O3 0.00946 0.01112 0.01232
O4 0.00914 0.00509 -0.15948
O5 0.00047 0.00024 0.00432
O6 0.00000 -0.00045 0.00472
O7 0.00711 -0.00841 0.01071
O8 0.00035 -0.00034 0.00402
O9 0.00638 -0.00962 0.00830
O10 -0.00672 -0.00198 -0.02094
O11 0.00030 -0.00037 0.00421
O12 -0.00062 0.00062 0.00470
O13 0.00524 0.00876 0.00953
O14 -0.00095 0.00037 0.00390
O15 -0.01568 -0.00206 0.01428
O16 -0.00539 0.00261 -0.02091
O17 0.00004 -0.00034 0.00432
O18 0.00036 -0.00050 0.00468
O19 0.00006 -0.00033 -0.00231
O20 -0.00058 -0.00024 0.00538
O21 -0.00101 0.00120 -0.00080
O22 0.00597 0.00126 -0.02180
O23 0.00032 0.00028 0.00432
O24 -0.00027 0.00065 0.00453
Fe1 -0.00022 -0.00001 -0.00719
Fe2 0.00105 -0.00335 0.02053
Fe3 -0.00010 -0.00001 -0.00541
Fe4 -0.00120 -0.00199 -0.00665
Fe5 -0.00001 -0.00008 -0.00497
Fe6 0.00051 0.00003 0.02030
Fe7 -0.00001 0.00006 -0.00519
Fe8 0.00004 0.00001 -0.00470
Ni1 -0.00719 -0.00995 0.02973
Ni2 0.00265 0.00019 0.02177
Ni3 -0.00418 0.00490 0.02674
Ni4 -0.00062 0.00136 -0.00338
Ni5 0.00805 0.00006 0.02786
Ni6 0.00148 0.00010 -0.00346
Ni7 -0.00268 -0.00223 0.02112
Ni8 0.00034 -0.00006 0.01191
Cu1 0.00000 -0.00012 -0.00386
Cu2 0.00013 0.00168 -0.00432
Cu3 -0.00038 0.00026 -0.00378
Cu4 0.00082 -0.00106 -0.00392
Cu5 0.00033 -0.00008 -0.00382
Cu6 -0.00169 0.00097 -0.00458
Cu7 0.00030 0.00010 -0.00408
Cu8 -0.00012 -0.00024 -0.00375

O5 moved by 0.00002 -0.01500 0.00000
O1 0.00000 0.00036 -0.00022
O2 -0.00009 0.00491 -0.00004
O3 0.00037 -0.00109 0.00031
O4 0.00018 -0.00051 -0.00028
O5 0.00255 0.14945 -0.00357
O6 0.00017 0.00829 0.00006
O7 0.00028 -0.00006 0.00029
O8 -0.00027 -0.00063 -0.00022
O9 -0.00024 0.00067 0.00036
O10 -0.00014 0.00025 -0.00020
O11 0.00039 -0.03977 -0.00019
O12 -0.00062 -0.01475 0.00010
O13 -0.00017 0.00010 -0.00004
O14 -0.00079 -0.00034 -0.00038
O15 0.00087 -0.00069 0.00014
O16 0.00020 -0.00014 0.00008
O17 -0.01921 -0.00662 -0.00191
O18 -0.00954 -0.00904 -0.01841
O19 0.00006 -0.00018 0.00044
O20 -0.00011 0.00024 -0.00032
O21 -0.00024 0.00052 0.00067
O22 -0.00017 0.00032 0.00007
O23 0.01936 -0.00597 0.00149
O24 0.00947 -0.00753 0.01862
Fe1 -0.00017 -0.00021 -0.00013
Fe2 0.00033 -0.00039 0.00013
Fe3 0.00808 -0.02787 -0.01571
Fe4 -0.00052 -0.00017 -0.00024
Fe5 -0.00011 -0.01358 0.00009
Fe6 0.00025 -0.00047 0.00013
Fe7 -0.00016 0.00557 -0.00021
Fe8 -0.00998 -0.03055 0.01871
Ni1 0.00009 0.00011 -0.00073
Ni2 -0.00024 0.00024 0.00016
Ni3 -0.00015 0.00001 0.00055
Ni4 0.00004 0.00030 -0.00006
Ni5 -0.00005 -0.00027 -0.00016
Ni6 0.00026 0.00017 -0.00009
Ni7 -0.00004 0.00030 0.00006
Ni8 0.00005 0.00015 -0.00003
Cu1 -0.00004 -0.01000 0.00049
Cu2 -0.00021 0.00137 -0.00004
Cu3 -0.00034 -0.00043 0.00012
Cu4 0.00045 -0.00122 0.00000
Cu5 -0.00008 -0.00006 0.00038
Cu6 -0.00135 0.00028 0.00190
Cu7 0.00080 0.00004 -0.00030
Cu8 0.00067 -0.00099 -0.00189

O5 moved by -0.00002 0.01500 0.00000
O1 0.00017 0.00029 0.00005
O2 0.00007 -0.00354 -0.00079
O3 0.00044 -0.00090 0.00032
O4 0.00013 -0.00053 -0.00027
O5 0.00296 -0.14906 -0.00325
O6 -0.00002 -0.00889 0.00035
O7 0.00040 0.00016 0.00017
O8 -0.00017 -0.00064 -0.00004
O9 -0.00021 0.00033 0.00033
O10 -0.00014 0.00013 -0.00025
O11 0.00030 0.03907 -0.00034
O12 -0.00068 0.01577 0.00032
O13 -0.00016 -0.00008 0.00002
O14 -0.00084 -0.00011 -0.00021
O15 0.00070 -0.00096 0.00069
O16 0.00020 -0.00004 0.00007
O17 0.01918 0.00586 0.00161
O18 0.01009 0.00804 0.01898
O19 -0.00011 -0.00033 0.00016
O20 -0.00006 0.00048 -0.00031
O21 0.00004 0.00022 0.00010
O22 -0.00010 0.00031 -0.00001
O23 -0.01887 0.00662 -0.00199
O24 -0.00989 0.00896 -0.01801
Fe1 -0.00024 -0.00047 0.00014
Fe2 0.00027 0.00039 0.00020
Fe3 -0.01024 0.03066 0.01755
Fe4 -0.00060 -0.00027 -0.00035
Fe5 -0.00018 0.01356 0.00000
Fe6 -0.00015 -0.00047 -0.00010
Fe7 0.00002 -0.00559 -0.00007
Fe8 0.00793 0.02779 -0.01552
Ni1 0.00009 0.00006 -0.00068
Ni2 -0.00001 0.00025 0.00039
Ni3 -0.00015 0.00007 0.00059
Ni4 0.00017 0.00002 -0.00007
Ni5 -0.00001 -0.00031 -0.00011
Ni6 -0.00008 0.00057 -0.00057
Ni7 -0.00005 -0.00008 0.00008
Ni8 0.00001 0.00015 0.00000
Cu1 -0.00009 0.00967 0.00071
Cu2 -0.00020 0.00031 -0.00005
Cu3 -0.00041 0.00103 0.00008
Cu4 0.00047 0.00029 0.00003
Cu5 0.00081 -0.00008 -0.00031
Cu6 -0.00004 0.00129 -0.00196
Cu7 -0.00026 0.00009 0.00033
Cu8 -0.00055 0.00005 0.00199

O5 moved by -0.01299 0.00751 0.00000
O1 0.00009 0.00020 0.00008
O2 0.00372 -0.00145 -0.00048
O3 0.00057 -0.00098 0.00060
O4 0.00016 -0.00050 -0.00026
O5 0.12872 -0.07650 -0.00358
O6 -0.01217 -0.00460 0.01901
O7 0.00048 0.00011 0.00003
O8 -0.00030 -0.00067 -0.00013
O9 -0.00008 0.00040 0.00034
O10 -0.00013 0.00016 -0.00026
O11 0.00441 0.01953 -0.00207
O12 -0.01364 0.00824 0.00027
O13 -0.00009 -0.00004 -0.00001
O14 -0.00082 -0.00013 -0.00028
O15 0.00069 -0.00080 0.00043
O16 0.00017 -0.00007 0.00007
O17 -0.01497 -0.01380 0.00170
O18 0.00762 -0.00470 0.00021
O19 -0.00010 -0.00021 0.00029
O20 -0.00017 0.00040 -0.00032
O21 -0.00004 0.00018 0.00011
O22 -0.00010 0.00029 0.00002
O23 -0.03367 0.01988 -0.00021
O24 -0.00272 0.01313 -0.01806
Fe1 -0.00015 -0.00045 0.00004
Fe2 -0.00002 0.00022 0.00019
Fe3 -0.02164 0.02413 0.01756
Fe4 -0.00056 -0.00022 -0.00030
Fe5 -0.02796 0.00700 -0.01550
Fe6 0.00015 -0.00030 -0.00011
Fe7 0.00493 -0.00282 -0.00011
Fe8 -0.01175 0.00691 0.00028
Ni1 0.00013 0.00007 -0.00071
Ni2 0.00004 0.00016 0.00028
Ni3 -0.00012 0.00006 0.00057
Ni4 -0.00005 0.00006 0.00017
Ni5 -0.00005 -0.00033 -0.00011
Ni6 0.00010 0.00060 -0.00056
Ni7 -0.00011 0.00001 0.00018
Ni8 -0.00001 0.00017 0.00001
Cu1 -0.00852 0.00481 0.00057
Cu2 -0.00097 0.00053 -0.00198
Cu3 -0.00018 0.00065 0.00039
Cu4 -0.00020 -0.00009 0.00001
Cu5 0.00017 -0.00040 -0.00032
Cu6 -0.00025 0.00051 -0.00004
Cu7 -0.00052 0.00052 0.00002
Cu8 -0.00011 0.00031 0.00198

O5 moved by 0.01299 -0.00751 0.00000
O1 0.00008 0.00045 -0.00025
O2 -0.00375 0.00282 -0.00035
O3 0.00024 -0.00100 0.00003
O4 0.00015 -0.00054 -0.00029
O5 -0.12993 0.07299 -0.00322
O6 0.01227 0.00383 -0.01830
O7 0.00020 -0.00001 0.00043
O8 -0.00014 -0.00060 -0.00011
O9 -0.00037 0.00059 0.00035
O10 -0.00015 0.00023 -0.00019
O11 -0.00379 -0.02007 0.00151
O12 0.01264 -0.00706 0.00016
O13 -0.00024 0.00006 0.00000
O14 -0.00082 -0.00032 -0.00030
O15 0.00089 -0.00085 0.00040
O16 0.00022 -0.00012 0.00007
O17 0.01516 0.01318 -0.00199
O18 -0.00725 0.00375 0.00004
O19 0.00006 -0.00030 0.00030
O20 0.00000 0.00033 -0.00032
O21 -0.00016 0.00056 0.00066
O22 -0.00017 0.00034 0.00004
O23 0.03425 -0.01936 -0.00027
O24 0.00201 -0.01187 0.01867
Fe1 -0.00026 -0.00024 -0.00004
Fe2 0.00063 -0.00022 0.00015
Fe3 0.02009 -0.02099 -0.01572
Fe4 -0.00058 -0.00023 -0.00028
Fe5 0.03138 -0.00667 0.01818
Fe6 -0.00004 -0.00064 0.00014
Fe7 -0.00487 0.00290 -0.00016
Fe8 0.01187 -0.00664 0.00031
Ni1 0.00005 0.00010 -0.00070
Ni2 -0.00029 0.00033 0.00027
Ni3 -0.00018 0.00002 0.00058
Ni4 0.00025 0.00027 -0.00029
Ni5 -0.00001 -0.00026 -0.00015
Ni6 0.00009 0.00014 -0.00010
Ni7 0.00002 0.00021 -0.00004
Ni8 0.00007 0.00013 -0.00003
Cu1 0.00851 -0.00507 0.00063
Cu2 0.00056 0.00114 0.00189
Cu3 -0.00057 -0.00005 -0.00027
Cu4 0.00112 -0.00084 0.00001
Cu5 0.00056 0.00027 0.00039
Cu6 -0.00115 0.00106 -0.00002
Cu7 0.00107 -0.00040 0.00008
Cu8 0.00020 -0.00127 -0.00189

O5 moved by 0.00157 0.00000 -0.01492
O1 -0.00018 0.00047 -0.00485
O2 -0.00007 0.00135 0.00015
O3 0.00002 -0.00069 -0.00398
O4 0.00033 -0.00076 -0.00479
O5 -0.01487 0.00011 0.30040
O6 0.02262 -0.00044 -0.01849
O7 0.00055 -0.00015 -0.00451
O8 -0.00048 -0.00084 -0.00368
O9 0.00006 -0.00003 -0.00387
O10 -0.00024 0.00042 -0.00496
O11 -0.00223 -0.00044 0.01851
O12 0.00101 0.00065 -0.00269
O13 -0.00002 0.00036 -0.00439
O14 -0.00078 -0.00061 -0.00387
O15 0.00073 -0.00037 -0.00383
O16 0.00032 -0.00035 -0.00444
O17 0.00398 -0.00023 0.01841
O18 -0.01067 -0.01793 -0.01534
O19 0.00003 -0.00029 -0.00423
O20 0.00027 0.00086 -0.00396
O21 0.00034 -0.00037 -0.00396
O22 -0.00025 0.00049 -0.00470
O23 0.00423 0.00008 0.01800
O24 -0.01100 0.01765 -0.01510
Fe1 -0.00167 -0.00280 0.00654
Fe2 0.00003 0.00056 0.00636
Fe3 0.01333 -0.02052 -0.04304
Fe4 -0.00082 -0.00053 0.00499
Fe5 -0.01949 0.00012 -0.04002
Fe6 -0.00027 -0.00002 0.00624
Fe7 -0.00063 -0.00004 -0.01819
Fe8 0.01328 0.02062 -0.04286
Ni1 0.00008 0.00010 0.00378
Ni2 -0.00004 0.00009 0.00382
Ni3 -0.00018 -0.00005 0.00504
Ni4 0.00138 0.00037 0.00346
Ni5 0.00000 -0.00037 0.00417
Ni6 -0.00047 0.00160 0.00322
Ni7 0.00006 -0.00006 0.00363
Ni8 0.00011 0.00013 0.00454
Cu1 0.00129 0.00070 -0.15349
Cu2 0.00106 0.00082 0.00422
Cu3 -0.00041 0.00054 -0.00456
Cu4 0.00053 -0.00042 0.00334
Cu5 0.00060 0.00008 -0.00453
Cu6 -0.00128 -0.00018 0.00388
Cu7 0.00033 -0.00002 -0.00437
Cu8 -0.00057 0.00048 0.00402

O5 moved by -0.00157 0.00000 0.01492
O1 0.00035 0.00018 0.00464
O2 0.00000 0.00002 -0.00096
O3 0.00079 -0.00129 0.00458
O4 -0.00001 -0.00028 0.00420
O5 0.01717 0.00039 -0.29066
O6 -0.02311 -0.00015 0.01938
O7 0.00013 0.00025 0.00492
O8 0.00004 -0.00043 0.00338
O9 -0.00050 0.00102 0.00453
O10 -0.00003 -0.00003 0.00447
O11 0.00285 -0.00024 -0.01895
O12 -0.00216 0.00036 0.00314
O13 -0.00031 -0.00033 0.00433
O14 -0.00086 0.00015 0.00322
O15 0.00084 -0.00128 0.00463
O16 0.00008 0.00016 0.00454
O17 -0.00391 -0.00047 -0.01857
O18 0.01131 0.01737 0.01587
O19 -0.00008 -0.00022 0.00478
O20 -0.00044 -0.00013 0.00327
O21 -0.00055 0.00110 0.00470
O22 -0.00002 0.00014 0.00472
O23 -0.00362 0.00052 -0.01837
O24 0.01068 -0.01665 0.01568
Fe1 0.00124 0.00209 -0.00648
Fe2 0.00057 -0.00055 -0.00597
Fe3 -0.01456 0.02248 0.04313
Fe4 -0.00031 0.00009 -0.00554
Fe5 0.02079 -0.00014 0.04044
Fe6 0.00037 -0.00091 -0.00616
Fe7 0.00064 0.00001 0.01811
Fe8 -0.01446 -0.02267 0.04435
Ni1 0.00010 0.00007 -0.00515
Ni2 -0.00021 0.00040 -0.00324
Ni3 -0.00012 0.00013 -0.00385
Ni4 -0.00115 -0.00004 -0.00356
Ni5 -0.00006 -0.00022 -0.00440
Ni6 0.00064 -0.00084 -0.00385
Ni7 -0.00014 0.00028 -0.00346
Ni8 -0.00004 0.00017 -0.00452
Cu1 -0.00149 -0.00102 0.14064
Cu2 -0.00148 0.00086 -0.00430
Cu3 -0.00034 0.00007 0.00459
Cu4 0.00039 -0.00051 -0.00328
Cu5 0.00013 -0.00022 0.00452
Cu6 -0.00010 0.00175 -0.00392
Cu7 0.00022 0.00015 0.00431
Cu8 0.00068 -0.00144 -0.00390

O6 moved by 0.00002 -0.01500 0.00000
O1 0.00005 0.00033 -0.00006
O2 -0.00004 0.00056 -0.00035
O3 0.00042 0.00288 0.00088
O4 0.00025 -0.00043 -0.00013
O5 0.00059 0.00882 -0.00031
O6 -0.00251 0.15066 0.00354
O7 0.00034 -0.00001 0.00022
O8 -0.00024 -0.00050 -0.00013
O9 -0.00025 0.00045 0.00024
O10 -0.00015 0.00029 -0.00026
O11 0.00045 -0.01561 -0.00035
O12 -0.00054 -0.03889 0.00034
O13 -0.00017 0.00007 -0.00001
O14 -0.00073 -0.00021 -0.00062
O15 0.00085 -0.00085 0.00031
O16 0.00016 -0.00018 0.00009
O17 -0.00999 -0.00887 -0.01915
O18 -0.01890 -0.00670 -0.00160
O19 0.00001 -0.00026 0.00027
O20 -0.00022 0.00038 -0.00003
O21 -0.00013 0.00032 0.00034
O22 -0.00021 0.00035 -0.00013
O23 0.01002 -0.00803 0.01820
O24 0.01885 -0.00568 0.00202
Fe1 0.00000 -0.00035 0.00015
Fe2 0.00015 0.00005 0.00016
Fe3 -0.00866 -0.02891 0.01627
Fe4 -0.00055 0.00017 -0.00030
Fe5 -0.00007 0.00558 0.00001
Fe6 0.00006 -0.00039 -0.00008
Fe7 0.00018 -0.01342 -0.00005
Fe8 0.01094 -0.03177 -0.01837
Ni1 0.00009 0.00011 -0.00071
Ni2 0.00003 0.00010 0.00054
Ni3 -0.00015 0.00001 0.00057
Ni4 0.00011 -0.00004 -0.00006
Ni5 -0.00005 -0.00028 -0.00013
Ni6 -0.00003 0.00037 -0.00043
Ni7 -0.00003 0.00006 0.00012
Ni8 0.00005 0.00015 -0.00001
Cu1 -0.00002 0.00035 0.00003
Cu2 -0.00014 -0.00772 -0.00107
Cu3 -0.00038 -0.00044 0.00004
Cu4 0.00049 -0.00145 -0.00004
Cu5 -0.00027 -0.00068 0.00197
Cu6 -0.00118 0.00078 0.00032
Cu7 0.00088 -0.00055 -0.00194
Cu8 0.00059 -0.00051 -0.00030

O6 moved by -0.00002 0.01500 0.00000
O1 0.00012 0.00032 -0.00014
O2 0.00000 0.00081 -0.00035
O3 0.00039 -0.00488 -0.00012
O4 0.00006 -0.00061 -0.00046
O5 0.00036 -0.00836 0.00001
O6 -0.00204 -0.15128 0.00352
O7 0.00033 0.00011 0.00021
O8 -0.00020 -0.00077 -0.00013
O9 -0.00020 0.00055 0.00044
O10 -0.00013 0.00010 -0.00021
O11 0.00038 0.01493 -0.00012
O12 -0.00062 0.03992 0.00014
O13 -0.00017 -0.00004 -0.00003
O14 -0.00090 -0.00024 -0.00001
O15 0.00072 -0.00079 0.00048
O16 0.00023 -0.00001 0.00002
O17 0.00990 0.00825 0.01866
O18 0.01940 0.00584 0.00197
O19 -0.00005 -0.00025 0.00030
O20 0.00006 0.00036 -0.00063
O21 -0.00007 0.00041 0.00039
O22 -0.00005 0.00028 0.00017
O23 -0.00957 0.00854 -0.01889
O24 -0.01932 0.00697 -0.00159
Fe1 -0.00041 -0.00034 -0.00010
Fe2 0.00044 -0.00004 0.00023
Fe3 0.01069 0.03169 -0.01958
Fe4 -0.00058 -0.00062 -0.00026
Fe5 0.00011 -0.00559 0.00016
Fe6 0.00006 -0.00056 0.00015
Fe7 0.00003 0.01340 -0.00015
Fe8 -0.00880 0.02889 0.01642
Ni1 0.00009 0.00006 -0.00067
Ni2 -0.00027 0.00039 0.00004
Ni3 -0.00015 0.00007 0.00060
Ni4 0.00009 0.00036 -0.00004
Ni5 0.00000 -0.00031 -0.00011
Ni6 0.00021 0.00038 -0.00021
Ni7 -0.00006 0.00016 0.00005
Ni8 0.00001 0.00015 0.00001
Cu1 -0.00002 -0.00067 0.00001
Cu2 -0.00020 0.00941 -0.00026
Cu3 -0.00037 0.00104 0.00006
Cu4 0.00043 0.00052 -0.00002
Cu5 0.00100 0.00054 -0.00191
Cu6 -0.00021 0.00079 -0.00039
Cu7 -0.00034 0.00067 0.00195
Cu8 -0.00048 -0.00045 0.00039

O6 moved by -0.01299 0.00751 0.00000
O1 0.00013 0.00029 -0.00011
O2 0.00008 0.00068 -0.00005
O3 0.00379 -0.00292 -0.00008
O4 0.00006 -0.00051 -0.00033
O5 -0.01173 -0.00392 0.01837
O6 0.13187 -0.07391 0.00371
O7 0.00030 0.00008 0.00021
O8 -0.00006 -0.00072 -0.00014
O9 -0.00028 0.00050 0.00036
O10 -0.00006 0.00014 -0.00021
O11 -0.01301 0.00723 -0.00017
O12 0.00355 0.02024 -0.00157
O13 -0.00016 -0.00002 -0.00005
O14 -0.00095 -0.00016 -0.00031
O15 0.00079 -0.00075 0.00047
O16 0.00032 -0.00006 -0.00010
O17 0.00760 -0.00462 0.00000
O18 -0.01498 -0.01401 0.00194
O19 -0.00002 -0.00022 0.00030
O20 -0.00005 0.00027 -0.00063
O21 -0.00016 0.00037 0.00046
O22 -0.00014 0.00023 0.00017
O23 -0.00198 0.01296 -0.01894
O24 -0.03425 0.02037 0.00008
Fe1 -0.00009 -0.00013 -0.00011
Fe2 0.00035 -0.00005 0.00030
Fe3 -0.01170 0.00666 -0.00038
Fe4 -0.00068 -0.00044 -0.00012
Fe5 0.00478 -0.00293 0.00013
Fe6 0.00003 -0.00061 0.00007
Fe7 -0.03307 0.00657 -0.01917
Fe8 -0.02061 0.02200 0.01640
Ni1 0.00012 0.00007 -0.00068
Ni2 -0.00017 0.00045 0.00004
Ni3 -0.00013 0.00006 0.00058
Ni4 -0.00008 0.00027 -0.00004
Ni5 -0.00003 -0.00032 -0.00010
Ni6 0.00026 0.00027 -0.00032
Ni7 -0.00008 0.00015 0.00005
Ni8 0.00000 0.00017 0.00002
Cu1 -0.00086 -0.00044 -0.00193
Cu2 -0.00766 0.00511 -0.00018
Cu3 -0.00102 0.00066 0.00006
Cu4 0.00070 0.00000 0.00035
Cu5 0.00081 -0.00032 0.00004
Cu6 -0.00095 0.00036 -0.00037
Cu7 0.00012 0.00093 0.00196
Cu8 -0.00080 0.00005 0.00004

O6 moved by 0.01299 -0.00751 0.00000
O1 0.00005 0.00036 -0.00009
O2 -0.00012 0.00068 -0.00065
O3 -0.00297 0.00093 0.00085
O4 0.00025 -0.00053 -0.00026
O5 0.01272 0.00455 -0.01899
O6 -0.12944 0.07734 0.00336
O7 0.00038 0.00002 0.00022
O8 -0.00038 -0.00055 -0.00012
O9 -0.00017 0.00050 0.00030
O10 -0.00022 0.00025 -0.00027
O11 0.01355 -0.00808 -0.00030
O12 -0.00465 -0.01937 0.00208
O13 -0.00017 0.00005 0.00001
O14 -0.00069 -0.00030 -0.00032
O15 0.00078 -0.00089 0.00032
O16 0.00008 -0.00013 0.00022
O17 -0.00751 0.00396 -0.00018
O18 0.01525 0.01301 -0.00157
O19 -0.00002 -0.00029 0.00027
O20 -0.00012 0.00046 -0.00003
O21 -0.00005 0.00037 0.00029
O22 -0.00013 0.00040 -0.00013
O23 0.00272 -0.01228 0.01824
O24 0.03369 -0.01895 0.00032
Fe1 -0.00032 -0.00057 0.00017
Fe2 0.00025 0.00004 0.00008
Fe3 0.01151 -0.00697 -0.00028
Fe4 -0.00045 -0.00001 -0.00043
Fe5 -0.00493 0.00281 0.00003
Fe6 0.00008 -0.00033 0.00001
Fe7 0.02946 -0.00697 0.01633
Fe8 0.02212 -0.02525 -0.01835
Ni1 0.00006 0.00010 -0.00070
Ni2 -0.00008 0.00004 0.00054
Ni3 -0.00017 0.00002 0.00059
Ni4 0.00028 0.00005 -0.00006
Ni5 -0.00002 -0.00026 -0.00014
Ni6 -0.00008 0.00048 -0.00032
Ni7 0.00000 0.00007 0.00011
Ni8 0.00007 0.00013 -0.00002
Cu1 0.00082 0.00013 0.00196
Cu2 0.00720 -0.00349 -0.00115
Cu3 0.00027 -0.00007 0.00005
Cu4 0.00022 -0.00094 -0.00034
Cu5 -0.00008 0.00018 0.00003
Cu6 -0.00045 0.00120 0.00030
Cu7 0.00044 -0.00080 -0.00194
Cu8 0.00091 -0.00100 -0.00002

O6 moved by 0.00157 0.00000 -0.01492
O1 -0.00005 0.00023 -0.00477
O2 0.00005 0.00120 -0.00466
O3 -0.00010 -0.00084 0.00149
O4 0.00017 -0.00090 -0.00476
O5 0.02363 0.00010 -0.01933
O6 -0.01626 -0.00030 0.29865
O7 0.00025 -0.00017 -0.00440
O8 -0.00043 -0.00101 -0.00423
O9 0.00021 0.00010 -0.00337
O10 -0.00023 0.00041 -0.00473
O11 0.00195 -0.00019 -0.00317
O12 -0.00304 0.00039 0.01889
O13 -0.00005 0.00032 -0.00448
O14 -0.00087 -0.00047 -0.00455
O15 0.00057 -0.00046 -0.00326
O16 0.00051 -0.00031 -0.00440
O17 -0.01122 -0.01833 -0.01596
O18 0.00421 -0.00020 0.01867
O19 0.00018 -0.00006 -0.00413
O20 0.00039 0.00068 -0.00461
O21 0.00004 -0.00019 -0.00335
O22 -0.00034 0.00064 -0.00457
O23 -0.01081 0.01781 -0.01585
O24 0.00373 0.00031 0.01845
Fe1 -0.00048 -0.00079 0.00625
Fe2 0.00180 0.00046 0.00643
Fe3 0.01484 0.02347 -0.04460
Fe4 -0.00088 -0.00061 0.00593
Fe5 -0.00060 -0.00003 -0.01820
Fe6 -0.00110 -0.00156 0.00628
Fe7 -0.02165 0.00011 -0.04068
Fe8 0.01493 -0.02332 -0.04339
Ni1 0.00009 0.00009 0.00367
Ni2 -0.00050 0.00086 0.00387
Ni3 -0.00016 -0.00004 0.00494
Ni4 0.00020 0.00040 0.00332
Ni5 0.00001 -0.00037 0.00408
Ni6 0.00014 0.00063 0.00308
Ni7 0.00003 0.00000 0.00290
Ni8 0.00009 0.00013 0.00444
Cu1 0.00126 -0.00019 0.00430
Cu2 0.00047 0.00171 -0.14833
Cu3 -0.00029 0.00035 0.00325
Cu4 0.00030 -0.00027 -0.00435
Cu5 -0.00021 -0.00100 0.00391
Cu6 -0.00053 0.00070 -0.00445
Cu7 -0.00035 0.00100 0.00395
Cu8 0.00004 -0.00034 -0.00422

O6 moved by -0.00157 0.00000 0.01492
O1 0.00023 0.00042 0.00461
O2 -0.00009 0.00016 0.00399
O3 0.00094 -0.00114 -0.00077
O4 0.00014 -0.00013 0.00422
O5 -0.02206 0.00035 0.01854
O6 0.01509 -0.00037 -0.30891
O7 0.00043 0.00027 0.00486
O8 0.00000 -0.00025 0.00400
O9 -0.00066 0.00090 0.00410
O10 -0.00005 -0.00002 0.00429
O11 -0.00127 -0.00048 0.00267
O12 0.00195 0.00062 -0.01851
O13 -0.00028 -0.00030 0.00447
O14 -0.00076 0.00002 0.00396
O15 0.00101 -0.00120 0.00412
O16 -0.00012 0.00012 0.00456
O17 0.01103 0.01726 0.01551
O18 -0.00383 -0.00071 -0.01844
O19 -0.00022 -0.00045 0.00474
O20 -0.00056 0.00005 0.00398
O21 -0.00024 0.00093 0.00415
O22 0.00008 -0.00001 0.00464
O23 0.01115 -0.01686 0.01519
O24 -0.00431 0.00103 -0.01817
Fe1 0.00007 0.00010 -0.00625
Fe2 -0.00121 -0.00046 -0.00610
Fe3 -0.01373 -0.02144 0.04305
Fe4 -0.00025 0.00017 -0.00654
Fe5 0.00049 0.00001 0.01817
Fe6 0.00121 0.00062 -0.00626
Fe7 0.02026 -0.00013 0.04018
Fe8 -0.01376 0.02131 0.04324
Ni1 0.00009 0.00008 -0.00510
Ni2 0.00026 -0.00038 -0.00333
Ni3 -0.00014 0.00011 -0.00381
Ni4 0.00000 -0.00008 -0.00345
Ni5 -0.00006 -0.00022 -0.00436
Ni6 0.00003 0.00012 -0.00375
Ni7 -0.00012 0.00022 -0.00276
Ni8 -0.00003 0.00017 -0.00447
Cu1 -0.00129 -0.00013 -0.00428
Cu2 -0.00073 0.00000 0.16166
Cu3 -0.00046 0.00025 -0.00318
Cu4 0.00063 -0.00068 0.00444
Cu5 0.00094 0.00086 -0.00387
Cu6 -0.00086 0.00088 0.00446
Cu7 0.00089 -0.00086 -0.00395
Cu8 0.00007 -0.00062 0.00439

O7 moved by 0.00002 -0.01500 0.00000
O1 0.02125 -0.00580 0.00553
O2 0.00047 0.00894 -0.00081
O3 0.00055 0.00038 0.00014
O4 0.00671 -0.00295 0.00877
O5 0.00048 0.00012 -0.00038
O6 0.00007 -0.00036 0.00002
O7 0.00930 0.13103 -0.01137
O8 0.00123 -0.00807 0.00069
O9 -0.00002 -0.00094 -0.00004
O10 0.00009 0.00860 -0.00064
O11 0.00032 -0.00024 -0.00048
O12 -0.00055 0.00057 -0.00001
O13 -0.00043 -0.04063 0.00100
O14 -0.00836 -0.00566 -0.01545
O15 -0.00019 -0.00077 0.00019
O16 -0.00021 -0.00263 0.00069
O17 0.00012 -0.00028 -0.00054
O18 0.00022 -0.00046 -0.00010
O19 -0.02012 -0.00580 -0.00421
O20 0.00690 -0.00455 0.01337
O21 0.00046 0.00043 0.00028
O22 -0.00720 -0.00230 -0.00878
O23 0.00017 0.00033 -0.00015
O24 -0.00033 0.00068 -0.00001
Fe1 -0.00778 -0.00025 0.00352
Fe2 0.00034 -0.00321 0.00026
Fe3 -0.00020 -0.00007 -0.00019
Fe4 -0.00240 -0.01239 -0.00212
Fe5 -0.00003 -0.00027 0.00032
Fe6 0.00235 -0.00087 0.00164
Fe7 0.00001 0.00024 0.00014
Fe8 0.00013 0.00005 0.00068
Ni1 0.00113 -0.01109 -0.00131
Ni2 -0.00165 0.00011 -0.00081
Ni3 -0.00058 0.00288 0.00016
Ni4 0.00040 0.00491 -0.00023
Ni5 -0.00710 -0.02553 0.01164
Ni6 0.00055 -0.01138 0.00430
Ni7 -0.00009 0.00234 0.00001
Ni8 0.00379 -0.01512 -0.00707
Cu1 0.00001 0.00028 0.00003
Cu2 -0.00021 0.00092 0.00014
Cu3 -0.00034 -0.00013 0.00041
Cu4 0.00045 -0.00053 0.00024
Cu5 -0.00008 -0.00049 0.00182
Cu6 -0.00074 0.00079 0.00019
Cu7 0.00095 -0.00024 -0.00168
Cu8 0.00009 -0.00046 0.00019

O7 moved by -0.00002 0.01500 0.00000
O1 -0.02112 0.00644 -0.00576
O2 -0.00036 -0.00757 -0.00010
O3 0.00026 -0.00236 0.00045
O4 -0.00645 0.00185 -0.00945
O5 0.00048 0.00034 0.00002
O6 0.00006 -0.00024 0.00046
O7 -0.00956 -0.13117 0.01272
O8 -0.00180 0.00689 -0.00088
O9 -0.00044 0.00195 0.00075
O10 -0.00046 -0.00821 0.00031
O11 0.00032 -0.00044 -0.00003
O12 -0.00055 0.00045 0.00047
O13 0.00011 0.04079 -0.00106
O14 0.00687 0.00515 0.01506
O15 0.00175 -0.00087 0.00060
O16 0.00071 0.00241 -0.00065
O17 -0.00005 -0.00040 0.00030
O18 0.00016 -0.00047 0.00042
O19 0.02002 0.00524 0.00479
O20 -0.00695 0.00535 -0.01390
O21 -0.00068 0.00032 0.00050
O22 0.00682 0.00296 0.00876
O23 0.00043 0.00024 -0.00030
O24 -0.00025 0.00069 0.00039
Fe1 0.00672 0.00072 -0.00260
Fe2 0.00025 0.00320 0.00008
Fe3 0.00012 -0.00005 -0.00052
Fe4 0.00130 0.01196 0.00159
Fe5 -0.00006 0.00025 -0.00019
Fe6 -0.00223 -0.00004 -0.00161
Fe7 -0.00002 -0.00027 -0.00039
Fe8 -0.00012 0.00003 -0.00005
Ni1 -0.00074 0.01130 0.00007
Ni2 0.00140 0.00037 0.00136
Ni3 0.00037 -0.00279 0.00106
Ni4 -0.00027 -0.00459 0.00006
Ni5 0.00816 0.02705 -0.01355
Ni6 -0.00107 0.01072 -0.00394
Ni7 0.00002 -0.00212 0.00015
Ni8 -0.00282 0.01356 0.00577
Cu1 -0.00004 -0.00061 0.00001
Cu2 -0.00020 0.00076 -0.00023
Cu3 -0.00042 0.00073 -0.00031
Cu4 0.00047 -0.00040 -0.00021
Cu5 0.00081 0.00035 -0.00177
Cu6 -0.00065 0.00077 -0.00025
Cu7 -0.00039 0.00037 0.00169
Cu8 0.00001 -0.00049 -0.00009

O7 moved by -0.01299 0.00751 0.00000
O1 -0.03686 0.02162 -0.00030
O2 -0.00858 -0.00421 0.01366
O3 -0.00005 -0.00185 0.00029
O4 0.00063 0.00677 -0.01035
O5 0.00059 0.00023 0.00012
O6 0.00003 -0.00026 0.00027
O7 0.10422 -0.05692 0.00543
O8 -0.00901 0.00428 0.00028
O9 -0.00141 0.00139 0.00048
O10 -0.00565 -0.00446 0.00898
O11 0.00040 -0.00039 -0.00024
O12 -0.00055 0.00048 0.00024
O13 0.00507 0.02113 -0.00528
O14 0.00621 -0.00413 -0.00013
O15 0.00203 -0.00139 0.00038
O16 -0.00152 0.00070 -0.00027
O17 -0.00004 -0.00030 -0.00010
O18 0.00020 -0.00044 0.00021
O19 -0.01585 -0.01562 0.00570
O20 0.00014 0.01009 -0.01441
O21 0.00025 0.00084 0.00033
O22 0.00679 -0.00415 -0.00031
O23 0.00033 0.00019 -0.00048
O24 -0.00025 0.00065 0.00022
Fe1 -0.00183 -0.00702 -0.00486
Fe2 -0.00262 0.00167 0.00046
Fe3 0.00020 -0.00020 -0.00039
Fe4 0.00208 0.00627 0.00228
Fe5 -0.00029 0.00013 0.00004
Fe6 0.00102 0.00173 -0.00144
Fe7 -0.00009 -0.00015 -0.00004
Fe8 0.00009 0.00018 0.00018
Ni1 -0.01750 0.00696 -0.00817
Ni2 0.00192 -0.00088 0.00044
Ni3 0.00308 -0.00195 0.00032
Ni4 0.00348 -0.00176 0.00003
Ni5 -0.01071 0.00584 0.00042
Ni6 -0.01036 0.00565 -0.00066
Ni7 -0.00106 -0.00116 0.00137
Ni8 -0.01349 0.00914 0.00534
Cu1 -0.00068 -0.00010 -0.00176
Cu2 -0.00022 0.00079 -0.00009
Cu3 -0.00080 0.00056 0.00004
Cu4 0.00039 -0.00044 -0.00003
Cu5 0.00074 -0.00025 0.00003
Cu6 -0.00063 0.00074 -0.00004
Cu7 0.00001 0.00061 0.00174
Cu8 0.00009 -0.00045 0.00008

O7 moved by 0.01299 -0.00751 0.00000
O1 0.03705 -0.02103 0.00001
O2 0.00851 0.00542 -0.01417
O3 0.00085 -0.00012 0.00032
O4 -0.00021 -0.00778 0.00965
O5 0.00038 0.00023 -0.00047
O6 0.00010 -0.00033 0.00022
O7 -0.10322 0.05777 -0.00464
O8 0.00861 -0.00547 -0.00052
O9 0.00096 -0.00038 0.00023
O10 0.00536 0.00496 -0.00953
O11 0.00023 -0.00029 -0.00026
O12 -0.00055 0.00054 0.00023
O13 -0.00535 -0.02104 0.00520
O14 -0.00792 0.00354 -0.00072
O15 -0.00046 -0.00026 0.00040
O16 0.00187 -0.00100 0.00033
O17 0.00012 -0.00038 -0.00013
O18 0.00019 -0.00050 0.00012
O19 0.01584 0.01518 -0.00514
O20 -0.00042 -0.00946 0.01394
O21 -0.00046 -0.00008 0.00045
O22 -0.00699 0.00484 0.00051
O23 0.00027 0.00039 0.00004
O24 -0.00033 0.00072 0.00017
Fe1 0.00062 0.00751 0.00587
Fe2 0.00322 -0.00166 -0.00014
Fe3 -0.00028 0.00009 -0.00033
Fe4 -0.00163 -0.00680 -0.00167
Fe5 0.00020 -0.00015 0.00008
Fe6 -0.00094 -0.00266 0.00146
Fe7 0.00008 0.00012 -0.00021
Fe8 -0.00009 -0.00010 0.00044
Ni1 0.01559 -0.00668 0.00550
Ni2 -0.00218 0.00136 0.00011
Ni3 -0.00343 0.00195 0.00092
Ni4 -0.00322 0.00217 -0.00017
Ni5 0.01050 -0.00663 -0.00044
Ni6 0.01065 -0.00476 -0.00002
Ni7 0.00098 0.00137 -0.00123
Ni8 0.01464 -0.01060 -0.00658
Cu1 0.00063 -0.00022 0.00178
Cu2 -0.00018 0.00089 -0.00001
Cu3 0.00004 0.00004 0.00005
Cu4 0.00054 -0.00049 0.00005
Cu5 -0.00001 0.00010 0.00004
Cu6 -0.00077 0.00083 -0.00002
Cu7 0.00054 -0.00049 -0.00174
Cu8 0.00002 -0.00050 0.00001

O7 moved by 0.00157 0.00000 -0.01492
O1 0.00658 0.00355 0.02072
O2 0.01421 0.00153 -0.01491
O3 0.00053 -0.00058 -0.00402
O4 -0.00613 0.00792 -0.01075
O5 0.00028 0.00029 -0.00494
O6 0.00007 -0.00029 -0.00438
O7 -0.01418 -0.01307 0.16405
O8 0.00003 -0.00169 0.00081
O9 0.00030 -0.00009 -0.00554
O10 0.01103 0.00072 -0.01238
O11 0.00034 -0.00032 -0.00479
O12 -0.00058 0.00050 -0.00451
O13 -0.00723 -0.00094 0.02178
O14 -0.00907 -0.01310 -0.01578
O15 0.00030 -0.00060 -0.00391
O16 0.00036 0.00056 0.00256
O17 0.00013 -0.00017 -0.00476
O18 0.00021 -0.00049 -0.00449
O19 0.00539 -0.00415 0.02110
O20 -0.00638 0.01128 -0.01215
O21 0.00000 -0.00009 -0.00398
O22 -0.00626 -0.00733 -0.00962
O23 0.00043 0.00014 -0.00490
O24 -0.00027 0.00072 -0.00451
Fe1 -0.00195 0.00419 -0.02196
Fe2 0.00040 0.00071 0.00762
Fe3 -0.00006 0.00000 0.00491
Fe4 0.00114 0.00069 -0.02649
Fe5 0.00001 -0.00004 0.00533
Fe6 0.00045 -0.00216 0.00643
Fe7 -0.00004 0.00000 0.00511
Fe8 0.00000 -0.00003 0.00558
Ni1 -0.00256 -0.00015 -0.02392
Ni2 0.00065 0.00158 0.00385
Ni3 -0.00053 -0.00008 -0.01028
Ni4 -0.00025 -0.00022 -0.01307
Ni5 0.00786 0.01099 -0.03032
Ni6 0.00251 0.00480 -0.02486
Ni7 -0.00134 -0.00014 0.00337
Ni8 0.00392 -0.00448 -0.02509
Cu1 0.00104 -0.00051 0.00458
Cu2 -0.00018 0.00081 0.00395
Cu3 -0.00045 0.00014 0.00367
Cu4 0.00045 -0.00041 0.00425
Cu5 -0.00016 -0.00096 0.00445
Cu6 -0.00069 0.00076 0.00396
Cu7 -0.00038 0.00075 0.00414
Cu8 0.00002 -0.00046 0.00408

O7 moved by -0.00157 0.00000 0.01492
O1 -0.00642 -0.00291 -0.02098
O2 -0.01465 -0.00022 0.01456
O3 0.00027 -0.00140 0.00463
O4 0.00631 -0.00879 0.00996
O5 0.00069 0.00016 0.00458
O6 0.00006 -0.00030 0.00486
O7 0.01446 0.01286 -0.16387
O8 -0.00047 0.00046 -0.00108
O9 -0.00075 0.00110 0.00622
O10 -0.01102 -0.00031 0.01163
O11 0.00029 -0.00036 0.00428
O12 -0.00052 0.00051 0.00497
O13 0.00689 0.00091 -0.02181
O14 0.00768 0.01300 0.01553
O15 0.00127 -0.00104 0.00471
O16 0.00004 -0.00076 -0.00228
O17 -0.00005 -0.00052 0.00452
O18 0.00018 -0.00045 0.00481
O19 -0.00549 0.00359 -0.02050
O20 0.00636 -0.01081 0.01167
O21 -0.00022 0.00083 0.00477
O22 0.00585 0.00779 0.00953
O23 0.00017 0.00044 0.00445
O24 -0.00031 0.00065 0.00489
Fe1 0.00095 -0.00389 0.02290
Fe2 0.00021 -0.00071 -0.00726
Fe3 -0.00002 -0.00012 -0.00562
Fe4 -0.00132 -0.00115 0.02664
Fe5 -0.00009 0.00003 -0.00521
Fe6 -0.00033 0.00117 -0.00640
Fe7 0.00004 -0.00003 -0.00536
Fe8 0.00000 0.00011 -0.00496
Ni1 0.00206 0.00035 0.02200
Ni2 -0.00089 -0.00106 -0.00330
Ni3 0.00022 0.00016 0.01132
Ni4 0.00047 0.00055 0.01311
Ni5 -0.00713 -0.01011 0.02893
Ni6 -0.00293 -0.00510 0.02518
Ni7 0.00123 0.00037 -0.00324
Ni8 -0.00321 0.00362 0.02413
Cu1 -0.00110 0.00019 -0.00457
Cu2 -0.00022 0.00087 -0.00404
Cu3 -0.00030 0.00047 -0.00357
Cu4 0.00048 -0.00052 -0.00422
Cu5 0.00090 0.00084 -0.00441
Cu6 -0.00070 0.00080 -0.00402
Cu7 0.00093 -0.00064 -0.00412
Cu8 0.00008 -0.00050 -0.00398

O8 moved by 0.00002 -0.01500 0.00000
O1 -0.00763 -0.00465 -0.01395
O2 -0.00208 -0.03796 0.00216
O3 0.00043 -0.00085 -0.00010
O4 0.00079 -0.00054 -0.00051
O5 0.00044 0.00023 -0.00039
O6 0.00004 -0.00016 -0.00015
O7 0.00173 -0.00750 -0.00074
O8 -0.02404 0.18121 0.02061
O9 -0.00016 0.00033 -0.00009
O10 -0.00001 0.00157 -0.00071
O11 0.00027 0.00345 -0.00054
O12 -0.00050 0.00040 -0.00020
O13 0.00057 0.00756 -0.00078
O14 0.02036 -0.00779 0.00347
O15 0.00067 -0.00081 -0.00007
O16 0.00038 -0.00161 -0.00034
O17 -0.00002 -0.00036 -0.00060
O18 0.00008 -0.00032 -0.00044
O19 0.00745 -0.00604 0.01352
O20 -0.01707 -0.00477 -0.00224
O21 -0.00004 0.00032 0.00006
O22 -0.00102 0.00035 -0.00052
O23 0.00036 0.00016 -0.00064
O24 -0.00020 0.00068 -0.00005
Fe1 0.03572 -0.06819 -0.04013
Fe2 0.00028 -0.00003 0.00072
Fe3 -0.00024 -0.00048 0.00010
Fe4 -0.00178 -0.00809 -0.00155
Fe5 -0.00017 -0.00005 0.00035
Fe6 0.00005 -0.00042 0.00061
Fe7 0.00023 0.00014 0.00046
Fe8 0.00009 0.00025 0.00083
Ni1 -0.00006 0.00323 -0.00076
Ni2 -0.00015 0.00024 0.00062
Ni3 -0.00006 -0.00288 0.00060
Ni4 0.00150 0.00360 0.00046
Ni5 -0.00219 -0.00064 -0.00074
Ni6 -0.01624 -0.04094 0.02096
Ni7 -0.00003 0.00014 0.00038
Ni8 0.00188 0.00007 0.00120
Cu1 -0.00011 -0.00138 -0.00128
Cu2 -0.00020 0.00085 0.00031
Cu3 -0.00006 -0.00792 -0.00042
Cu4 0.00047 -0.00048 0.00038
Cu5 0.00113 -0.00024 -0.00059
Cu6 -0.00071 0.00079 0.00036
Cu7 -0.00030 0.00012 -0.00002
Cu8 0.00006 -0.00047 0.00038

O8 moved by -0.00002 0.01500 0.00000
O1 0.00766 0.00534 0.01359
O2 0.00202 0.03894 -0.00286
O3 0.00037 -0.00114 0.00070
O4 -0.00048 -0.00051 -0.00008
O5 0.00052 0.00023 0.00003
O6 0.00009 -0.00043 0.00062
O7 -0.00091 0.00747 0.00114
O8 0.01697 -0.18105 -0.01394
O9 -0.00029 0.00067 0.00077
O10 -0.00027 -0.00117 0.00023
O11 0.00035 -0.00417 0.00019
O12 -0.00061 0.00061 0.00065
O13 -0.00095 -0.00749 0.00081
O14 -0.02188 0.00730 -0.00402
O15 0.00090 -0.00084 0.00086
O16 0.00002 0.00141 0.00047
O17 0.00009 -0.00032 0.00035
O18 0.00030 -0.00061 0.00076
O19 -0.00757 0.00544 -0.01300
O20 0.01695 0.00556 0.00162
O21 -0.00017 0.00043 0.00070
O22 0.00074 0.00028 0.00058
O23 0.00024 0.00042 0.00016
O24 -0.00038 0.00068 0.00041
Fe1 -0.03265 0.06299 0.03655
Fe2 0.00032 0.00003 -0.00035
Fe3 0.00017 0.00037 -0.00080
Fe4 0.00139 0.00767 0.00129
Fe5 0.00007 0.00004 -0.00022
Fe6 0.00005 -0.00052 -0.00056
Fe7 -0.00025 -0.00017 -0.00069
Fe8 -0.00008 -0.00017 -0.00020
Ni1 0.00026 -0.00304 -0.00063
Ni2 -0.00010 0.00025 -0.00005
Ni3 -0.00023 0.00294 0.00057
Ni4 -0.00120 -0.00330 -0.00053
Ni5 0.00213 0.00004 0.00050
Ni6 0.01867 0.04519 -0.02404
Ni7 -0.00006 0.00008 -0.00022
Ni8 -0.00181 0.00024 -0.00119
Cu1 0.00006 0.00104 0.00123
Cu2 -0.00020 0.00082 -0.00039
Cu3 -0.00064 0.00864 -0.00066
Cu4 0.00046 -0.00046 -0.00035
Cu5 -0.00038 0.00010 0.00062
Cu6 -0.00069 0.00077 -0.00041
Cu7 0.00085 0.00000 0.00003
Cu8 0.00004 -0.00048 -0.00026

O8 moved by -0.01299 0.00751 0.00000
O1 0.00693 -0.00355 0.00001
O2 0.00560 0.02263 -0.00397
O3 0.00033 -0.00108 0.00039
O4 0.00064 0.00035 -0.00061
O5 0.00040 0.00019 -0.00033
O6 0.00023 -0.00038 0.00025
O7 -0.00840 0.00505 0.00003
O8 0.17959 -0.10562 0.00362
O9 -0.00035 0.00060 0.00036
O10 -0.00055 -0.00064 0.00000
O11 0.00369 -0.00226 -0.00014
O12 -0.00044 0.00058 0.00007
O13 -0.00960 -0.00397 0.01395
O14 -0.03883 0.02171 -0.00025
O15 0.00093 -0.00087 0.00040
O16 -0.00132 0.00084 0.00003
O17 0.00009 -0.00037 -0.00011
O18 0.00020 -0.00063 0.00035
O19 -0.00106 0.01014 -0.01386
O20 -0.01573 -0.01483 0.00343
O21 -0.00007 0.00043 0.00031
O22 0.00119 -0.00050 -0.00002
O23 0.00026 0.00038 -0.00002
O24 -0.00041 0.00078 0.00020
Fe1 -0.03793 0.05613 0.03317
Fe2 0.00018 0.00005 0.00022
Fe3 -0.00007 -0.00003 -0.00039
Fe4 -0.06884 0.00426 -0.03460
Fe5 0.00007 -0.00009 0.00009
Fe6 0.00011 -0.00042 -0.00002
Fe7 -0.00014 0.00001 -0.00020
Fe8 -0.00006 0.00011 0.00033
Ni1 -0.00077 -0.00164 0.00051
Ni2 -0.00007 0.00023 0.00028
Ni3 -0.00278 0.00163 0.00042
Ni4 0.00149 -0.00058 -0.00031
Ni5 0.00268 -0.00233 0.00000
Ni6 -0.00880 0.00612 -0.00181
Ni7 -0.00008 0.00007 0.00010
Ni8 0.00090 0.00178 -0.00127
Cu1 0.00035 0.00066 0.00113
Cu2 -0.00019 0.00083 -0.00007
Cu3 -0.00809 0.00453 -0.00073
Cu4 0.00047 -0.00046 0.00002
Cu5 -0.00087 0.00058 0.00007
Cu6 -0.00069 0.00077 -0.00007
Cu7 -0.00023 -0.00060 -0.00103
Cu8 0.00005 -0.00046 0.00005

O8 moved by 0.01299 -0.00751 0.00000
O1 -0.00675 0.00419 -0.00022
O2 -0.00571 -0.02147 0.00339
O3 0.00047 -0.00090 0.00019
O4 -0.00030 -0.00140 -0.00001
O5 0.00057 0.00027 -0.00006
O6 -0.00010 -0.00021 0.00021
O7 0.00903 -0.00504 0.00036
O8 -0.17647 0.11077 0.00472
O9 -0.00010 0.00041 0.00031
O10 0.00027 0.00104 -0.00049
O11 -0.00305 0.00157 -0.00024
O12 -0.00066 0.00043 0.00037
O13 0.00928 0.00415 -0.01411
O14 0.03724 -0.02213 -0.00025
O15 0.00064 -0.00077 0.00037
O16 0.00171 -0.00104 0.00008
O17 -0.00001 -0.00031 -0.00014
O18 0.00019 -0.00031 -0.00005
O19 0.00116 -0.01058 0.01433
O20 0.01539 0.01539 -0.00401
O21 -0.00014 0.00032 0.00044
O22 -0.00146 0.00112 0.00007
O23 0.00034 0.00019 -0.00046
O24 -0.00017 0.00059 0.00015
Fe1 0.04011 -0.06229 -0.03701
Fe2 0.00042 -0.00005 0.00017
Fe3 -0.00001 -0.00009 -0.00029
Fe4 0.06193 -0.00512 0.03036
Fe5 -0.00016 0.00008 0.00006
Fe6 -0.00001 -0.00052 0.00009
Fe7 0.00014 -0.00005 -0.00001
Fe8 0.00005 -0.00003 0.00032
Ni1 0.00096 0.00182 -0.00188
Ni2 -0.00018 0.00026 0.00030
Ni3 0.00248 -0.00156 0.00074
Ni4 -0.00132 0.00082 0.00023
Ni5 -0.00275 0.00173 -0.00022
Ni6 0.00891 -0.00563 0.00123
Ni7 -0.00001 0.00016 0.00007
Ni8 -0.00083 -0.00147 0.00129
Cu1 -0.00039 -0.00099 -0.00114
Cu2 -0.00021 0.00085 0.00000
Cu3 0.00730 -0.00395 -0.00027
Cu4 0.00046 -0.00047 0.00003
Cu5 0.00160 -0.00071 -0.00012
Cu6 -0.00071 0.00080 0.00003
Cu7 0.00077 0.00073 0.00101
Cu8 0.00006 -0.00049 0.00007

O8 moved by 0.00157 0.00000 -0.01492
O1 -0.00918 -0.01374 -0.01592
O2 -0.00482 -0.00207 0.01810
O3 0.00034 -0.00071 -0.00390
O4 0.00025 -0.00087 -0.00435
O5 0.00043 0.00014 -0.00367
O6 0.00004 -0.00029 -0.00385
O7 0.00225 0.00068 0.00138
O8 -0.01206 0.01884 0.27269
O9 0.00011 -0.00006 -0.00390
O10 -0.00019 0.00033 -0.00461
O11 -0.00022 -0.00074 0.00088
O12 -0.00025 0.00051 -0.00403
O13 0.01459 -0.00020 -0.01474
O14 0.00478 0.00127 0.01669
O15 0.00057 -0.00062 -0.00380
O16 0.00056 -0.00055 -0.00555
O17 0.00009 -0.00023 -0.00378
O18 0.00004 -0.00017 -0.00408
O19 -0.00705 0.01064 -0.01121
O20 0.00349 -0.00227 0.01794
O21 0.00017 -0.00010 -0.00390
O22 -0.00035 0.00053 -0.00421
O23 0.00027 0.00017 -0.00376
O24 -0.00045 0.00038 -0.00410
Fe1 0.02634 -0.04201 -0.04912
Fe2 0.00003 0.00055 0.00613
Fe3 -0.00081 -0.00144 0.00461
Fe4 -0.03509 0.00232 -0.04278
Fe5 -0.00008 -0.00002 0.00394
Fe6 -0.00046 0.00032 0.00625
Fe7 0.00160 -0.00002 0.00486
Fe8 -0.00077 0.00141 0.00527
Ni1 -0.00236 0.00058 0.00236
Ni2 -0.00015 -0.00010 0.00384
Ni3 0.00007 -0.00048 0.00663
Ni4 -0.00009 -0.00019 -0.00939
Ni5 0.00087 0.00249 0.00296
Ni6 0.01554 0.02870 -0.03989
Ni7 0.00027 -0.00006 0.00364
Ni8 0.00148 -0.00222 0.00354
Cu1 -0.00005 0.00020 -0.00459
Cu2 -0.00019 0.00080 0.00358
Cu3 -0.00046 -0.00154 -0.13868
Cu4 0.00048 -0.00044 0.00370
Cu5 0.00039 -0.00029 -0.00416
Cu6 -0.00069 0.00078 0.00361
Cu7 0.00066 0.00038 -0.00439
Cu8 0.00002 -0.00048 0.00375

O8 moved by -0.00157 0.00000 0.01492
O1 0.00915 0.01409 0.01545
O2 0.00479 0.00342 -0.01891
O3 0.00046 -0.00128 0.00452
O4 0.00008 -0.00019 0.00378
O5 0.00053 0.00031 0.00334
O6 0.00009 -0.00030 0.00434
O7 -0.00153 -0.00057 -0.00086
O8 0.01011 -0.01982 -0.28415
O9 -0.00056 0.00107 0.00461
O10 -0.00009 0.00007 0.00417
O11 0.00089 0.00008 -0.00127
O12 -0.00085 0.00050 0.00451
O13 -0.01458 0.00025 0.01441
O14 -0.00638 -0.00172 -0.01736
O15 0.00100 -0.00102 0.00461
O16 -0.00016 0.00034 0.00569
O17 -0.00002 -0.00045 0.00358
O18 0.00034 -0.00077 0.00443
O19 0.00689 -0.01095 0.01167
O20 -0.00366 0.00301 -0.01875
O21 -0.00038 0.00085 0.00470
O22 0.00008 0.00010 0.00432
O23 0.00033 0.00040 0.00335
O24 -0.00013 0.00099 0.00451
Fe1 -0.02550 0.03908 0.04876
Fe2 0.00058 -0.00055 -0.00580
Fe3 0.00075 0.00133 -0.00534
Fe4 0.03295 -0.00271 0.04241
Fe5 -0.00001 0.00000 -0.00383
Fe6 0.00056 -0.00126 -0.00624
Fe7 -0.00163 -0.00001 -0.00513
Fe8 0.00079 -0.00134 -0.00467
Ni1 0.00251 -0.00039 -0.00379
Ni2 -0.00010 0.00059 -0.00330
Ni3 -0.00036 0.00055 -0.00549
Ni4 0.00029 0.00051 0.00921
Ni5 -0.00092 -0.00304 -0.00324
Ni6 -0.01447 -0.02627 0.03865
Ni7 -0.00035 0.00029 -0.00351
Ni8 -0.00140 0.00249 -0.00358
Cu1 0.00000 -0.00052 0.00468
Cu2 -0.00022 0.00087 -0.00369
Cu3 -0.00001 0.00237 0.15150
Cu4 0.00045 -0.00049 -0.00369
Cu5 0.00035 0.00015 0.00427
Cu6 -0.00070 0.00079 -0.00368
Cu7 -0.00010 -0.00025 0.00447
Cu8 0.00009 -0.00047 -0.00366

O9 moved by 0.00002 -0.01500 0.00000
O1 -0.00086 0.00030 -0.00084
O2 0.00007 0.00087 -0.00090
O3 -0.00267 -0.03893 0.00277
O4 0.00765 -0.00648 0.01081
O5 0.00047 0.00040 -0.00071
O6 0.00003 -0.00035 -0.00017
O7 0.00053 -0.00139 -0.00036
O8 -0.00021 -0.00080 -0.00068
O9 -0.01890 0.19687 0.01965
O10 0.00109 0.00864 -0.00153
O11 0.00039 -0.00047 -0.00082
O12 -0.00051 0.00470 -0.00049
O13 0.00007 0.00140 -0.00063
O14 -0.00094 -0.00028 -0.00090
O15 0.02186 -0.00578 0.00508
O16 0.00139 -0.00626 -0.00059
O17 -0.00010 -0.00019 -0.00087
O18 0.00017 -0.00052 -0.00041
O19 0.00056 -0.00017 -0.00001
O20 0.00000 0.00043 -0.00080
O21 -0.01577 -0.00172 -0.00101
O22 -0.00839 -0.00501 -0.01213
O23 0.00040 0.00030 -0.00058
O24 -0.00027 0.00054 -0.00037
Fe1 -0.00021 -0.00043 0.00083
Fe2 0.00255 0.00170 0.00075
Fe3 0.00000 0.00015 0.00031
Fe4 -0.00058 -0.00018 0.00046
Fe5 0.00024 0.00012 0.00078
Fe6 0.03821 -0.07492 -0.04297
Fe7 -0.00009 -0.00003 0.00029
Fe8 -0.00023 -0.00040 0.00093
Ni1 0.00010 0.00303 -0.00068
Ni2 -0.02194 -0.05086 0.02509
Ni3 0.00003 -0.00287 0.00049
Ni4 0.00012 0.00014 0.00036
Ni5 -0.00210 -0.00079 -0.00082
Ni6 0.00006 0.00040 0.00011
Ni7 -0.00362 -0.01170 -0.00252
Ni8 0.00156 0.00000 0.00145
Cu1 -0.00002 -0.00014 0.00049
Cu2 -0.00029 0.00033 -0.00117
Cu3 -0.00037 0.00029 0.00052
Cu4 0.00034 -0.01033 0.00158
Cu5 0.00035 -0.00006 0.00053
Cu6 -0.00024 0.00084 -0.00106
Cu7 0.00028 0.00006 0.00044
Cu8 -0.00025 -0.00031 0.00026

O9 moved by -0.00002 0.01500 0.00000
O1 0.00105 0.00033 0.00065
O2 -0.00009 0.00051 0.00021
O3 0.00355 0.03737 -0.00220
O4 -0.00724 0.00550 -0.01133
O5 0.00050 0.00006 0.00035
O6 0.00009 -0.00025 0.00064
O7 0.00014 0.00150 0.00080
O8 -0.00023 -0.00046 0.00046
O9 0.02532 -0.19730 -0.02707
O10 -0.00132 -0.00833 0.00100
O11 0.00025 -0.00021 0.00032
O12 -0.00059 -0.00363 0.00080
O13 -0.00041 -0.00141 0.00063
O14 -0.00069 -0.00017 0.00033
O15 -0.02045 0.00415 -0.00437
O16 -0.00108 0.00622 0.00079
O17 0.00018 -0.00049 0.00063
O18 0.00022 -0.00042 0.00074
O19 -0.00061 -0.00036 0.00063
O20 -0.00015 0.00031 0.00014
O21 0.01556 0.00239 0.00175
O22 0.00831 0.00558 0.01238
O23 0.00021 0.00028 0.00014
O24 -0.00032 0.00082 0.00077
Fe1 -0.00021 -0.00027 -0.00081
Fe2 -0.00214 -0.00163 -0.00044
Fe3 -0.00008 -0.00027 -0.00103
Fe4 -0.00055 -0.00026 -0.00105
Fe5 -0.00032 -0.00013 -0.00066
Fe6 -0.04198 0.07909 0.04727
Fe7 0.00009 0.00000 -0.00055
Fe8 0.00023 0.00049 -0.00032
Ni1 0.00006 -0.00287 -0.00074
Ni2 0.01923 0.04733 -0.02174
Ni3 -0.00034 0.00298 0.00067
Ni4 0.00009 0.00019 -0.00048
Ni5 0.00207 0.00021 0.00056
Ni6 0.00012 0.00035 -0.00077
Ni7 0.00312 0.01182 0.00253
Ni8 -0.00150 0.00030 -0.00148
Cu1 -0.00002 -0.00017 -0.00048
Cu2 -0.00010 0.00137 0.00117
Cu3 -0.00038 0.00031 -0.00043
Cu4 0.00051 0.00922 -0.00035
Cu5 0.00038 -0.00008 -0.00049
Cu6 -0.00117 0.00072 0.00104
Cu7 0.00027 0.00006 -0.00044
Cu8 0.00037 -0.00064 -0.00017

O9 moved by -0.01299 0.00751 0.00000
O1 0.00139 -0.00016 0.00060
O2 -0.00012 0.00054 0.00027
O3 0.00680 0.02008 -0.00449
O4 -0.00110 0.00903 -0.01134
O5 0.00062 0.00013 0.00034
O6 0.00001 -0.00029 0.00081
O7 -0.00084 0.00096 0.00085
O8 -0.00032 -0.00049 0.00045
O9 0.15990 -0.12044 -0.02717
O10 -0.00932 -0.00477 0.01247
O11 0.00037 -0.00026 0.00010
O12 0.00307 -0.00153 0.00080
O13 -0.00068 -0.00086 0.00071
O14 -0.00065 -0.00022 0.00026
O15 -0.03370 0.01545 -0.00207
O16 -0.00452 0.00424 0.00082
O17 0.00010 -0.00054 0.00063
O18 0.00013 -0.00047 0.00056
O19 0.00031 0.00019 0.00067
O20 -0.00009 0.00037 0.00014
O21 -0.00977 -0.01223 0.00176
O22 0.00758 -0.00288 0.00114
O23 0.00022 0.00041 0.00034
O24 -0.00040 0.00078 0.00077
Fe1 -0.00017 -0.00025 -0.00083
Fe2 0.00292 0.00132 -0.00032
Fe3 0.00017 -0.00012 -0.00102
Fe4 -0.00056 -0.00024 -0.00107
Fe5 -0.00054 0.00002 -0.00056
Fe6 -0.04835 0.07578 0.04740
Fe7 -0.00006 -0.00009 -0.00054
Fe8 0.00024 0.00022 -0.00041
Ni1 -0.00143 -0.00150 -0.00003
Ni2 -0.01199 0.00325 0.00285
Ni3 -0.00262 0.00166 0.00069
Ni4 0.00007 0.00017 -0.00049
Ni5 0.00254 -0.00179 -0.00015
Ni6 0.00012 0.00034 -0.00074
Ni7 -0.05137 0.00692 -0.02239
Ni8 0.00078 0.00162 -0.00149
Cu1 -0.00001 -0.00017 -0.00048
Cu2 0.00009 0.00122 0.00104
Cu3 -0.00038 0.00030 -0.00040
Cu4 -0.00800 0.00432 -0.00048
Cu5 0.00037 -0.00009 -0.00048
Cu6 -0.00120 0.00096 0.00114
Cu7 0.00027 0.00008 -0.00046
Cu8 0.00004 -0.00083 -0.00020

O9 moved by 0.01299 -0.00751 0.00000
O1 -0.00120 0.00079 -0.00079
O2 0.00009 0.00084 -0.00096
O3 -0.00593 -0.02191 0.00501
O4 0.00132 -0.01011 0.01082
O5 0.00034 0.00032 -0.00070
O6 0.00012 -0.00030 -0.00033
O7 0.00151 -0.00085 -0.00041
O8 -0.00012 -0.00077 -0.00067
O9 -0.16258 0.11476 0.01966
O10 0.00899 0.00496 -0.01276
O11 0.00026 -0.00042 -0.00060
O12 -0.00421 0.00256 -0.00049
O13 0.00034 0.00085 -0.00072
O14 -0.00098 -0.00023 -0.00084
O15 0.03489 -0.01696 0.00283
O16 0.00482 -0.00428 -0.00062
O17 -0.00002 -0.00014 -0.00086
O18 0.00026 -0.00047 -0.00024
O19 -0.00037 -0.00072 -0.00005
O20 -0.00007 0.00038 -0.00079
O21 0.00962 0.01293 -0.00103
O22 -0.00780 0.00342 -0.00112
O23 0.00038 0.00016 -0.00078
O24 -0.00018 0.00059 -0.00037
Fe1 -0.00025 -0.00045 0.00085
Fe2 -0.00228 -0.00112 0.00064
Fe3 -0.00024 0.00000 0.00030
Fe4 -0.00057 -0.00020 0.00048
Fe5 0.00046 -0.00003 0.00067
Fe6 0.04591 -0.07078 -0.04308
Fe7 0.00005 0.00005 0.00029
Fe8 -0.00025 -0.00014 0.00102
Ni1 0.00159 0.00166 -0.00138
Ni2 0.01204 -0.00245 -0.00242
Ni3 0.00231 -0.00156 0.00047
Ni4 0.00014 0.00016 0.00037
Ni5 -0.00257 0.00122 -0.00012
Ni6 0.00006 0.00041 0.00009
Ni7 0.05606 -0.00658 0.02537
Ni8 -0.00072 -0.00132 0.00147
Cu1 -0.00003 -0.00015 0.00050
Cu2 -0.00049 0.00047 -0.00109
Cu3 -0.00038 0.00030 0.00049
Cu4 0.00913 -0.00528 0.00171
Cu5 0.00036 -0.00005 0.00052
Cu6 -0.00022 0.00061 -0.00111
Cu7 0.00028 0.00005 0.00046
Cu8 0.00006 -0.00013 0.00030

O9 moved by 0.00157 0.00000 -0.01492
O1 -0.00027 0.00009 -0.00457
O2 0.00040 0.00121 -0.00475
O3 -0.00332 -0.00369 0.01891
O4 -0.00561 0.00855 -0.00820
O5 0.00047 0.00024 -0.00443
O6 0.00005 -0.00039 -0.00357
O7 0.00038 -0.00037 -0.00573
O8 -0.00042 -0.00107 -0.00444
O9 -0.03122 0.02575 0.29254
O10 0.01688 0.00077 -0.01480
O11 0.00064 -0.00034 -0.00458
O12 -0.00076 0.00008 0.00068
O13 0.00020 0.00032 -0.00425
O14 -0.00105 -0.00072 -0.00465
O15 0.00730 -0.00096 0.01851
O16 0.00014 0.00074 0.00113
O17 -0.00013 -0.00005 -0.00447
O18 0.00030 -0.00049 -0.00361
O19 0.00000 -0.00001 -0.00386
O20 0.00022 0.00096 -0.00474
O21 0.00278 0.00063 0.01886
O22 -0.00851 -0.01221 -0.01238
O23 0.00014 -0.00001 -0.00463
O24 -0.00028 0.00068 -0.00355
Fe1 -0.00065 -0.00045 0.00650
Fe2 0.00057 -0.00170 -0.01738
Fe3 -0.00088 0.00131 0.00473
Fe4 -0.00051 -0.00060 0.00621
Fe5 0.00160 -0.00004 0.00516
Fe6 0.02913 -0.04899 -0.05319
Fe7 0.00001 0.00000 0.00385
Fe8 -0.00081 -0.00135 0.00544
Ni1 -0.00198 0.00054 0.00306
Ni2 0.01592 0.02948 -0.04042
Ni3 0.00039 -0.00053 0.00635
Ni4 0.00018 0.00039 0.00332
Ni5 0.00053 0.00204 0.00366
Ni6 0.00005 0.00044 0.00322
Ni7 -0.02416 0.00185 -0.03636
Ni8 0.00079 -0.00164 0.00432
Cu1 -0.00002 -0.00019 0.00381
Cu2 -0.00039 0.00119 -0.00448
Cu3 -0.00034 0.00033 0.00378
Cu4 0.00226 -0.00211 -0.15983
Cu5 0.00037 -0.00003 0.00377
Cu6 -0.00089 0.00108 -0.00446
Cu7 0.00024 0.00002 0.00380
Cu8 0.00017 -0.00059 -0.00430

O9 moved by -0.00157 0.00000 0.01492
O1 0.00045 0.00053 0.00432
O2 -0.00042 0.00017 0.00402
O3 0.00412 0.00175 -0.01822
O4 0.00604 -0.00974 0.00767
O5 0.00050 0.00021 0.00403
O6 0.00008 -0.00020 0.00400
O7 0.00029 0.00046 0.00614
O8 -0.00001 -0.00020 0.00418
O9 0.03224 -0.02529 -0.28044
O10 -0.01755 -0.00045 0.01466
O11 -0.00001 -0.00033 0.00403
O12 -0.00036 0.00091 -0.00035
O13 -0.00053 -0.00033 0.00420
O14 -0.00058 0.00027 0.00405
O15 -0.00576 -0.00067 -0.01762
O16 0.00026 -0.00096 -0.00108
O17 0.00020 -0.00063 0.00419
O18 0.00009 -0.00044 0.00388
O19 -0.00006 -0.00052 0.00444
O20 -0.00038 -0.00021 0.00403
O21 -0.00296 0.00009 -0.01794
O22 0.00847 0.01304 0.01265
O23 0.00046 0.00059 0.00414
O24 -0.00030 0.00069 0.00388
Fe1 0.00023 -0.00024 -0.00642
Fe2 0.00003 0.00173 0.01786
Fe3 0.00079 -0.00142 -0.00541
Fe4 -0.00062 0.00016 -0.00674
Fe5 -0.00167 0.00003 -0.00500
Fe6 -0.03045 0.05070 0.05369
Fe7 -0.00002 -0.00003 -0.00406
Fe8 0.00080 0.00142 -0.00477
Ni1 0.00218 -0.00038 -0.00442
Ni2 -0.01708 -0.03084 0.04166
Ni3 -0.00071 0.00064 -0.00516
Ni4 0.00003 -0.00005 -0.00340
Ni5 -0.00058 -0.00266 -0.00388
Ni6 0.00013 0.00032 -0.00384
Ni7 0.02508 -0.00170 0.03668
Ni8 -0.00074 0.00198 -0.00429
Cu1 -0.00002 -0.00012 -0.00375
Cu2 -0.00001 0.00050 0.00433
Cu3 -0.00042 0.00026 -0.00366
Cu4 -0.00141 0.00099 0.14653
Cu5 0.00036 -0.00011 -0.00369
Cu6 -0.00051 0.00050 0.00434
Cu7 0.00031 0.00010 -0.00377
Cu8 -0.00007 -0.00036 0.00432

O10 moved by 0.00002 -0.01500 0.00000
O1 0.00703 -0.00265 0.00865
O2 -0.00021 -0.00067 -0.00004
O3 -0.00171 -0.00850 -0.00088
O4 0.01974 -0.00617 0.00395
O5 0.00047 0.00029 0.00004
O6 0.00005 -0.00020 0.00045
O7 -0.00019 0.00846 0.00059
O8 -0.00040 0.00074 0.00000
O9 -0.00100 0.00899 0.00097
O10 -0.00847 0.13123 0.00620
O11 0.00031 -0.00040 -0.00005
O12 -0.00056 0.00040 0.00043
O13 0.00058 -0.00248 -0.00034
O14 0.00014 -0.00020 -0.00010
O15 0.00832 -0.00583 0.01552
O16 0.00068 -0.04069 -0.00097
O17 0.00001 -0.00033 0.00012
O18 0.00011 -0.00043 0.00055
O19 -0.00638 -0.00221 -0.00851
O20 -0.00064 0.00048 -0.00024
O21 -0.00710 -0.00515 -0.01386
O22 -0.02206 -0.00615 -0.00553
O23 0.00034 0.00028 -0.00005
O24 -0.00015 0.00073 0.00008
Fe1 -0.00237 -0.00089 -0.00169
Fe2 0.00237 -0.01323 0.00308
Fe3 -0.00015 -0.00005 -0.00070
Fe4 -0.00065 -0.00343 -0.00028
Fe5 -0.00007 -0.00027 -0.00016
Fe6 0.00901 -0.00330 -0.00043
Fe7 -0.00003 0.00024 -0.00036
Fe8 0.00018 0.00003 0.00017
Ni1 0.00053 0.00291 -0.00014
Ni2 -0.00119 -0.00903 -0.00201
Ni3 -0.00168 -0.01061 0.00018
Ni4 0.00017 0.00233 0.00004
Ni5 0.00714 -0.02542 -0.01118
Ni6 0.00160 0.00031 0.00064
Ni7 -0.00029 0.00483 0.00007
Ni8 -0.00315 -0.01407 0.00672
Cu1 -0.00002 -0.00022 -0.00020
Cu2 -0.00018 0.00040 -0.00041
Cu3 -0.00038 0.00038 -0.00012
Cu4 0.00046 -0.00001 -0.00006
Cu5 0.00041 -0.00006 -0.00018
Cu6 -0.00024 0.00047 -0.00169
Cu7 0.00023 0.00008 -0.00012
Cu8 -0.00070 -0.00078 0.00184

O10 moved by -0.00002 0.01500 0.00000
O1 -0.00675 0.00331 -0.00877
O2 0.00019 0.00205 -0.00069
O3 0.00265 0.00660 0.00143
O4 -0.01936 0.00509 -0.00452
O5 0.00049 0.00017 -0.00041
O6 0.00008 -0.00039 0.00002
O7 0.00096 -0.00836 -0.00029
O8 -0.00004 -0.00200 -0.00022
O9 0.00041 -0.00798 -0.00007
O10 0.00908 -0.13124 -0.00742
O11 0.00032 -0.00028 -0.00046
O12 -0.00054 0.00062 0.00003
O13 -0.00102 0.00245 0.00041
O14 -0.00177 -0.00025 -0.00048
O15 -0.00689 0.00413 -0.01495
O16 -0.00031 0.04066 0.00114
O17 0.00006 -0.00035 -0.00036
O18 0.00027 -0.00051 -0.00023
O19 0.00639 0.00162 0.00920
O20 0.00048 0.00027 -0.00044
O21 0.00680 0.00595 0.01449
O22 0.02183 0.00678 0.00563
O23 0.00026 0.00029 -0.00041
O24 -0.00043 0.00064 0.00029
Fe1 0.00195 0.00022 0.00173
Fe2 -0.00180 0.01322 -0.00276
Fe3 0.00008 -0.00007 0.00000
Fe4 -0.00047 0.00298 -0.00027
Fe5 -0.00001 0.00025 0.00029
Fe6 -0.00818 0.00365 -0.00059
Fe7 0.00002 -0.00027 0.00012
Fe8 -0.00017 0.00005 0.00046
Ni1 -0.00044 -0.00273 -0.00132
Ni2 0.00159 0.00820 0.00167
Ni3 0.00116 0.01067 0.00081
Ni4 0.00003 -0.00200 -0.00015
Ni5 -0.00832 0.02692 0.01254
Ni6 -0.00142 0.00043 -0.00127
Ni7 0.00028 -0.00461 0.00013
Ni8 0.00237 0.01257 -0.00546
Cu1 -0.00003 -0.00009 0.00023
Cu2 -0.00022 0.00127 0.00034
Cu3 -0.00038 0.00022 0.00022
Cu4 0.00045 -0.00093 0.00008
Cu5 0.00032 -0.00008 0.00024
Cu6 -0.00116 0.00110 0.00164
Cu7 0.00032 0.00005 0.00013
Cu8 0.00080 -0.00016 -0.00174

O10 moved by -0.01299 0.00751 0.00000
O1 -0.00025 0.00734 -0.00910
O2 -0.00094 0.00126 -0.00057
O3 -0.00735 0.00080 0.00140
O4 -0.03495 0.02032 0.00066
O5 0.00050 0.00020 -0.00039
O6 0.00014 -0.00035 0.00006
O7 -0.00474 -0.00397 0.00905
O8 -0.00047 -0.00120 -0.00025
O9 -0.00843 -0.00266 0.01408
O10 0.11223 -0.07344 -0.00456
O11 0.00028 -0.00032 -0.00042
O12 -0.00044 0.00060 0.00036
O13 -0.00255 0.00198 0.00029
O14 -0.00054 0.00029 -0.00045
O15 0.00042 0.00813 -0.01470
O16 0.00504 0.01966 -0.00419
O17 0.00007 -0.00038 -0.00031
O18 0.00018 -0.00056 -0.00019
O19 0.00683 -0.00521 -0.00058
O20 0.00083 -0.00020 -0.00044
O21 0.00704 -0.00437 0.00010
O22 -0.01683 -0.01555 0.00554
O23 0.00030 0.00033 -0.00038
O24 -0.00039 0.00073 0.00003
Fe1 0.00286 -0.00190 0.00013
Fe2 -0.00050 0.00916 -0.00113
Fe3 0.00017 -0.00020 -0.00016
Fe4 -0.00339 0.00125 -0.00003
Fe5 -0.00029 0.00010 0.00026
Fe6 -0.01003 0.00795 -0.00284
Fe7 -0.00006 -0.00012 0.00019
Fe8 0.00009 0.00019 0.00042
Ni1 0.00282 -0.00083 -0.00144
Ni2 -0.00752 0.00294 0.00182
Ni3 -0.01355 0.00429 -0.00586
Ni4 -0.00097 -0.00075 0.00107
Ni5 -0.01946 0.02024 0.01237
Ni6 0.00072 0.00162 -0.00114
Ni7 0.00372 -0.00255 0.00022
Ni8 -0.00993 0.00443 0.00017
Cu1 -0.00010 -0.00012 0.00019
Cu2 -0.00058 0.00107 0.00031
Cu3 -0.00040 0.00026 0.00017
Cu4 -0.00016 -0.00095 -0.00178
Cu5 0.00039 -0.00004 0.00021
Cu6 -0.00072 0.00134 0.00159
Cu7 0.00035 0.00002 0.00015
Cu8 0.00047 -0.00070 0.00008

O10 moved by 0.01299 -0.00751 0.00000
O1 0.00035 -0.00677 0.00899
O2 0.00091 0.00012 -0.00015
O3 0.00801 -0.00286 -0.00085
O4 0.03511 -0.02126 -0.00123
O5 0.00047 0.00026 0.00001
O6 -0.00002 -0.00024 0.00041
O7 0.00542 0.00398 -0.00854
O8 0.00003 -0.00006 0.00002
O9 0.00798 0.00377 -0.01353
O10 -0.11259 0.07287 0.00338
O11 0.00035 -0.00036 -0.00009
O12 -0.00066 0.00041 0.00009
O13 0.00227 -0.00190 -0.00022
O14 -0.00109 -0.00074 -0.00013
O15 0.00127 -0.00968 0.01528
O16 -0.00465 -0.01992 0.00436
O17 0.00001 -0.00031 0.00006
O18 0.00020 -0.00038 0.00051
O19 -0.00696 0.00460 0.00107
O20 -0.00099 0.00095 -0.00023
O21 -0.00718 0.00524 0.00088
O22 0.01653 0.01612 -0.00544
O23 0.00030 0.00025 -0.00008
O24 -0.00019 0.00063 0.00035
Fe1 -0.00327 0.00122 -0.00011
Fe2 -0.00045 -0.00914 0.00037
Fe3 -0.00025 0.00009 -0.00055
Fe4 0.00226 -0.00171 -0.00052
Fe5 0.00020 -0.00011 -0.00012
Fe6 0.01016 -0.00888 0.00284
Fe7 0.00005 0.00009 -0.00043
Fe8 -0.00008 -0.00011 0.00022
Ni1 -0.00259 0.00108 -0.00002
Ni2 0.00811 -0.00367 -0.00216
Ni3 0.01528 -0.00436 0.00831
Ni4 0.00117 0.00110 -0.00118
Ni5 0.01821 -0.01882 -0.01103
Ni6 -0.00052 -0.00087 0.00051
Ni7 -0.00385 0.00271 -0.00002
Ni8 0.01011 -0.00396 -0.00033
Cu1 0.00006 -0.00020 -0.00015
Cu2 0.00017 0.00061 -0.00038
Cu3 -0.00036 0.00033 -0.00007
Cu4 0.00109 0.00003 0.00181
Cu5 0.00034 -0.00010 -0.00015
Cu6 -0.00067 0.00023 -0.00164
Cu7 0.00020 0.00011 -0.00014
Cu8 -0.00036 -0.00024 0.00002

O10 moved by 0.00157 0.00000 -0.01492
O1 -0.00590 0.00778 -0.00953
O2 0.00053 0.00118 -0.00617
O3 0.00136 -0.00037 0.00159
O4 0.00540 0.00326 0.02030
O5 0.00046 0.00025 -0.00490
O6 0.00007 -0.00032 -0.00426
O7 0.01122 -0.00043 -0.01165
O8 -0.00016 -0.00111 -0.00450
O9 0.01480 -0.00091 -0.01481
O10 -0.01372 0.00758 0.16570
O11 0.00032 -0.00035 -0.00486
O12 -0.00076 0.00046 -0.00449
O13 0.00002 -0.00040 0.00223
O14 -0.00129 -0.00059 -0.00461
O15 -0.00760 0.01198 -0.01479
O16 -0.00674 0.00111 0.02179
O17 0.00004 -0.00031 -0.00476
O18 0.00029 -0.00061 -0.00440
O19 -0.00599 -0.00828 -0.00981
O20 0.00005 0.00085 -0.00478
O21 -0.00656 -0.01152 -0.01230
O22 0.00644 -0.00281 0.02085
O23 0.00033 0.00025 -0.00492
O24 -0.00015 0.00083 -0.00448
Fe1 0.00014 0.00141 0.00645
Fe2 0.00186 0.00265 -0.02797
Fe3 -0.00006 0.00000 0.00488
Fe4 -0.00043 -0.00086 0.00726
Fe5 0.00001 -0.00002 0.00529
Fe6 -0.00303 -0.00196 -0.02694
Fe7 -0.00003 -0.00001 0.00508
Fe8 0.00000 -0.00004 0.00556
Ni1 -0.00024 0.00025 -0.01126
Ni2 0.00288 -0.00297 -0.02280
Ni3 -0.00217 -0.00006 -0.02184
Ni4 -0.00118 0.00059 0.00315
Ni5 0.00698 -0.01004 -0.02927
Ni6 0.00088 -0.00087 0.00319
Ni7 -0.00067 0.00044 -0.01315
Ni8 0.00300 0.00268 -0.02293
Cu1 -0.00003 -0.00022 0.00423
Cu2 -0.00029 0.00105 0.00354
Cu3 -0.00036 0.00034 0.00404
Cu4 0.00154 -0.00017 0.00458
Cu5 0.00038 -0.00005 0.00401
Cu6 -0.00122 0.00162 0.00411
Cu7 0.00024 0.00004 0.00404
Cu8 -0.00069 -0.00118 0.00427

O10 moved by -0.00157 0.00000 0.01492
O1 0.00622 -0.00731 0.00948
O2 -0.00056 0.00020 0.00547
O3 -0.00054 -0.00158 -0.00094
O4 -0.00505 -0.00433 -0.02089
O5 0.00051 0.00020 0.00452
O6 0.00005 -0.00027 0.00473
O7 -0.01082 0.00054 0.01237
O8 -0.00027 -0.00015 0.00426
O9 -0.01483 0.00183 0.01514
O10 0.01384 -0.00780 -0.16580
O11 0.00031 -0.00033 0.00434
O12 -0.00035 0.00055 0.00494
O13 -0.00035 0.00040 -0.00239
O14 -0.00033 0.00014 0.00402
O15 0.00893 -0.01327 0.01525
O16 0.00714 -0.00133 -0.02165
O17 0.00004 -0.00038 0.00451
O18 0.00010 -0.00033 0.00471
O19 0.00608 0.00793 0.01061
O20 -0.00020 -0.00010 0.00409
O21 0.00622 0.01197 0.01287
O22 -0.00669 0.00343 -0.02072
O23 0.00027 0.00032 0.00446
O24 -0.00043 0.00054 0.00485
Fe1 -0.00056 -0.00215 -0.00641
Fe2 -0.00219 -0.00259 0.02760
Fe3 -0.00002 -0.00011 -0.00558
Fe4 -0.00071 0.00041 -0.00783
Fe5 -0.00009 0.00001 -0.00515
Fe6 0.00376 0.00221 0.02590
Fe7 0.00002 -0.00002 -0.00532
Fe8 0.00001 0.00012 -0.00493
Ni1 0.00044 -0.00008 0.00998
Ni2 -0.00257 0.00253 0.02247
Ni3 0.00255 0.00011 0.02352
Ni4 0.00141 -0.00025 -0.00324
Ni5 -0.00786 0.01092 0.03014
Ni6 -0.00070 0.00165 -0.00382
Ni7 0.00057 -0.00022 0.01315
Ni8 -0.00353 -0.00349 0.02387
Cu1 -0.00001 -0.00009 -0.00420
Cu2 -0.00012 0.00063 -0.00363
Cu3 -0.00040 0.00026 -0.00393
Cu4 -0.00060 -0.00076 -0.00453
Cu5 0.00036 -0.00009 -0.00395
Cu6 -0.00018 -0.00004 -0.00416
Cu7 0.00031 0.00008 -0.00403
Cu8 0.00079 0.00022 -0.00417

O11 moved by 0.00002 -0.01500 0.00000
O1 0.00017 0.00038 0.00008
O2 0.00001 0.00061 -0.00024
O3 0.00042 -0.00085 0.00033
O4 0.00012 -0.00053 -0.00025
O5 0.00059 -0.03918 -0.00028
O6 0.00000 -0.01557 0.00036
O7 0.00034 0.00015 0.00025
O8 -0.00023 0.00317 -0.00061
O9 -0.00020 0.00037 0.00035
O10 -0.00015 0.00014 -0.00024
O11 0.00334 0.15037 -0.00422
O12 -0.00060 0.00909 0.00022
O13 -0.00013 -0.00007 -0.00005
O14 -0.00085 -0.00027 -0.00019
O15 0.00069 -0.00080 0.00071
O16 0.00020 -0.00004 0.00007
O17 0.01899 -0.00664 0.00158
O18 0.01016 -0.00902 0.01906
O19 -0.00011 -0.00018 0.00015
O20 -0.00005 0.00029 -0.00030
O21 0.00005 0.00038 0.00009
O22 -0.00009 0.00031 -0.00001
O23 -0.01903 -0.00602 -0.00208
O24 -0.01002 -0.00760 -0.01829
Fe1 -0.00020 -0.00027 0.00011
Fe2 0.00028 0.00039 0.00020
Fe3 -0.01121 -0.03249 0.01883
Fe4 -0.00050 -0.00018 -0.00032
Fe5 -0.00003 0.00557 0.00014
Fe6 -0.00015 -0.00047 -0.00011
Fe7 0.00009 -0.01338 -0.00002
Fe8 0.00827 -0.02799 -0.01567
Ni1 0.00009 0.00006 -0.00070
Ni2 0.00000 0.00024 0.00039
Ni3 -0.00014 0.00007 0.00059
Ni4 0.00009 0.00012 -0.00009
Ni5 -0.00001 -0.00028 -0.00012
Ni6 -0.00005 0.00026 -0.00058
Ni7 -0.00005 -0.00009 0.00007
Ni8 0.00000 0.00015 0.00000
Cu1 -0.00006 -0.00116 0.00005
Cu2 -0.00019 0.00008 -0.00006
Cu3 -0.00034 -0.00814 0.00076
Cu4 0.00047 0.00004 0.00002
Cu5 0.00082 -0.00006 -0.00032
Cu6 -0.00005 0.00017 -0.00197
Cu7 -0.00027 0.00004 0.00035
Cu8 -0.00055 -0.00109 0.00198

O11 moved by -0.00002 0.01500 0.00000
O1 0.00000 0.00027 -0.00025
O2 -0.00005 0.00075 -0.00045
O3 0.00039 -0.00114 0.00030
O4 0.00019 -0.00051 -0.00030
O5 0.00043 0.03966 -0.00012
O6 -0.00007 0.01497 0.00007
O7 0.00034 -0.00005 0.00021
O8 -0.00020 -0.00445 0.00021
O9 -0.00024 0.00063 0.00035
O10 -0.00013 0.00025 -0.00022
O11 0.00196 -0.15104 -0.00286
O12 -0.00049 -0.00807 0.00017
O13 -0.00020 0.00009 0.00003
O14 -0.00078 -0.00018 -0.00039
O15 0.00088 -0.00085 0.00012
O16 0.00019 -0.00015 0.00008
O17 -0.01903 0.00603 -0.00188
O18 -0.00961 0.00814 -0.01849
O19 0.00007 -0.00033 0.00045
O20 -0.00012 0.00043 -0.00032
O21 -0.00025 0.00036 0.00068
O22 -0.00017 0.00032 0.00007
O23 0.01952 0.00652 0.00158
O24 0.00960 0.00890 0.01890
Fe1 -0.00022 -0.00043 -0.00010
Fe2 0.00033 -0.00039 0.00014
Fe3 0.00899 0.02939 -0.01693
Fe4 -0.00062 -0.00026 -0.00028
Fe5 -0.00018 -0.00559 -0.00005
Fe6 0.00025 -0.00048 0.00014
Fe7 -0.00032 0.01336 -0.00027
Fe8 -0.01035 0.03094 0.01887
Ni1 0.00009 0.00011 -0.00071
Ni2 -0.00024 0.00026 0.00016
Ni3 -0.00015 0.00001 0.00055
Ni4 0.00012 0.00021 -0.00003
Ni5 -0.00004 -0.00031 -0.00014
Ni6 0.00022 0.00049 -0.00008
Ni7 -0.00004 0.00031 0.00007
Ni8 0.00006 0.00015 -0.00002
Cu1 0.00002 0.00085 0.00007
Cu2 -0.00022 0.00160 -0.00003
Cu3 -0.00049 0.00876 0.00058
Cu4 0.00045 -0.00098 0.00000
Cu5 -0.00009 -0.00007 0.00040
Cu6 -0.00134 0.00140 0.00191
Cu7 0.00081 0.00009 -0.00033
Cu8 0.00066 0.00013 -0.00188

O11 moved by -0.01299 0.00751 0.00000
O1 0.00001 0.00037 -0.00008
O2 -0.00011 0.00076 -0.00040
O3 0.00054 -0.00105 0.00030
O4 0.00019 -0.00055 -0.00028
O5 0.00456 0.02007 -0.00194
O6 -0.01317 0.00744 0.00014
O7 0.00042 0.00000 0.00025
O8 0.00313 -0.00258 -0.00013
O9 -0.00014 0.00063 0.00064
O10 -0.00017 0.00022 -0.00022
O11 0.12919 -0.07704 -0.00268
O12 -0.01269 -0.00395 0.01890
O13 -0.00008 0.00004 -0.00013
O14 -0.00076 -0.00024 -0.00030
O15 0.00075 -0.00092 0.00012
O16 0.00019 -0.00012 0.00005
O17 -0.03386 0.01926 -0.00018
O18 -0.00227 0.01232 -0.01845
O19 -0.00001 -0.00035 0.00043
O20 -0.00019 0.00039 -0.00024
O21 -0.00021 0.00045 0.00039
O22 -0.00013 0.00035 0.00007
O23 -0.01478 -0.01325 0.00146
O24 0.00719 -0.00367 0.00015
Fe1 -0.00023 -0.00031 -0.00010
Fe2 0.00021 -0.00017 0.00030
Fe3 -0.01138 0.00683 -0.00045
Fe4 -0.00063 -0.00019 -0.00024
Fe5 0.00475 -0.00268 0.00002
Fe6 0.00038 -0.00069 -0.00001
Fe7 -0.02952 0.00697 -0.01658
Fe8 -0.02165 0.02440 0.01891
Ni1 0.00012 0.00009 -0.00072
Ni2 -0.00007 0.00035 0.00016
Ni3 -0.00012 0.00003 0.00056
Ni4 0.00008 0.00017 -0.00006
Ni5 -0.00006 -0.00028 -0.00013
Ni6 0.00018 0.00031 -0.00033
Ni7 -0.00022 0.00021 0.00007
Ni8 0.00002 0.00013 -0.00001
Cu1 0.00025 0.00037 0.00037
Cu2 -0.00085 0.00123 -0.00003
Cu3 -0.00770 0.00462 0.00057
Cu4 -0.00037 -0.00069 -0.00192
Cu5 -0.00034 0.00033 0.00011
Cu6 -0.00091 0.00164 0.00191
Cu7 -0.00006 -0.00044 -0.00031
Cu8 0.00050 -0.00072 0.00005

O11 moved by 0.01299 -0.00751 0.00000
O1 0.00017 0.00028 -0.00008
O2 0.00007 0.00060 -0.00026
O3 0.00027 -0.00094 0.00033
O4 0.00013 -0.00049 -0.00028
O5 -0.00360 -0.01948 0.00152
O6 0.01339 -0.00787 0.00029
O7 0.00025 0.00010 0.00021
O8 -0.00358 0.00130 -0.00028
O9 -0.00030 0.00037 0.00006
O10 -0.00011 0.00017 -0.00023
O11 -0.13083 0.07234 -0.00440
O12 0.01157 0.00479 -0.01821
O13 -0.00025 -0.00002 0.00011
O14 -0.00088 -0.00021 -0.00031
O15 0.00082 -0.00073 0.00071
O16 0.00020 -0.00007 0.00010
O17 0.03390 -0.01999 -0.00008
O18 0.00252 -0.01337 0.01901
O19 -0.00003 -0.00016 0.00017
O20 0.00002 0.00033 -0.00038
O21 0.00000 0.00029 0.00039
O22 -0.00013 0.00028 -0.00001
O23 0.01551 0.01389 -0.00197
O24 -0.00777 0.00502 0.00016
Fe1 -0.00017 -0.00037 0.00012
Fe2 0.00040 0.00017 0.00004
Fe3 0.01141 -0.00675 -0.00031
Fe4 -0.00049 -0.00024 -0.00035
Fe5 -0.00478 0.00278 0.00008
Fe6 -0.00027 -0.00026 0.00004
Fe7 0.03312 -0.00664 0.01894
Fe8 0.02019 -0.02108 -0.01570
Ni1 0.00006 0.00008 -0.00069
Ni2 -0.00018 0.00014 0.00039
Ni3 -0.00018 0.00005 0.00059
Ni4 0.00012 0.00015 -0.00006
Ni5 0.00000 -0.00031 -0.00014
Ni6 -0.00001 0.00043 -0.00033
Ni7 0.00013 0.00002 0.00007
Ni8 0.00004 0.00017 -0.00002
Cu1 -0.00029 -0.00068 -0.00032
Cu2 0.00045 0.00045 -0.00006
Cu3 0.00699 -0.00394 0.00078
Cu4 0.00130 -0.00026 0.00195
Cu5 0.00107 -0.00047 0.00004
Cu6 -0.00049 -0.00008 -0.00197
Cu7 0.00061 0.00058 0.00033
Cu8 -0.00040 -0.00023 0.00005

O11 moved by 0.00157 0.00000 -0.01492
O1 -0.00018 -0.00001 -0.00479
O2 0.00039 0.00103 -0.00411
O3 0.00024 -0.00074 -0.00377
O4 0.00033 -0.00070 -0.00475
O5 -0.00204 0.00029 0.01859
O6 0.00166 -0.00041 -0.00268
O7 0.00021 -0.00018 -0.00434
O8 -0.00079 -0.00099 0.00090
O9 -0.00015 -0.00007 -0.00400
O10 -0.00020 0.00040 -0.00485
O11 -0.01428 -0.00110 0.30888
O12 0.02199 0.00058 -0.01850
O13 0.00018 0.00029 -0.00451
O14 -0.00105 -0.00070 -0.00403
O15 0.00075 -0.00073 -0.00380
O16 0.00029 -0.00036 -0.00444
O17 0.00400 -0.00064 0.01842
O18 -0.01076 0.01703 -0.01527
O19 0.00004 0.00016 -0.00418
O20 0.00009 0.00085 -0.00415
O21 0.00036 0.00001 -0.00393
O22 -0.00024 0.00042 -0.00467
O23 0.00438 0.00062 0.01830
O24 -0.01117 -0.01657 -0.01541
Fe1 -0.00137 0.00095 0.00650
Fe2 -0.00007 0.00056 0.00631
Fe3 0.01382 0.02160 -0.04349
Fe4 0.00094 -0.00059 0.00608
Fe5 -0.00056 0.00005 -0.01809
Fe6 -0.00028 0.00014 0.00618
Fe7 -0.02022 0.00003 -0.04042
Fe8 0.01339 -0.02065 -0.04274
Ni1 0.00005 0.00010 0.00364
Ni2 -0.00004 0.00006 0.00377
Ni3 -0.00013 -0.00005 0.00504
Ni4 0.00017 0.00034 0.00275
Ni5 -0.00001 -0.00028 0.00412
Ni6 -0.00027 -0.00016 0.00322
Ni7 0.00008 -0.00007 0.00354
Ni8 0.00010 0.00007 0.00448
Cu1 -0.00016 -0.00037 -0.00441
Cu2 -0.00011 0.00080 0.00318
Cu3 -0.00006 -0.00068 -0.16187
Cu4 0.00172 -0.00045 0.00430
Cu5 0.00050 0.00003 -0.00448
Cu6 -0.00127 0.00170 0.00386
Cu7 0.00024 -0.00008 -0.00434
Cu8 -0.00056 -0.00141 0.00401

O11 moved by -0.00157 0.00000 0.01492
O1 0.00035 0.00066 0.00458
O2 -0.00042 0.00033 0.00338
O3 0.00056 -0.00125 0.00436
O4 -0.00002 -0.00035 0.00416
O5 0.00299 0.00016 -0.01888
O6 -0.00158 -0.00018 0.00315
O7 0.00046 0.00027 0.00476
O8 0.00033 -0.00027 -0.00126
O9 -0.00029 0.00107 0.00467
O10 -0.00007 -0.00001 0.00436
O11 0.01625 0.00040 -0.29865
O12 -0.02371 0.00043 0.01937
O13 -0.00051 -0.00026 0.00446
O14 -0.00059 0.00024 0.00338
O15 0.00083 -0.00092 0.00459
O16 0.00011 0.00017 0.00455
O17 -0.00392 -0.00002 -0.01857
O18 0.01141 -0.01835 0.01579
O19 -0.00008 -0.00067 0.00473
O20 -0.00026 -0.00012 0.00346
O21 -0.00056 0.00072 0.00467
O22 -0.00003 0.00021 0.00469
O23 -0.00377 -0.00007 -0.01866
O24 0.01085 0.01832 0.01600
Fe1 0.00095 -0.00163 -0.00644
Fe2 0.00067 -0.00056 -0.00592
Fe3 -0.01506 -0.02383 0.04356
Fe4 -0.00205 0.00015 -0.00663
Fe5 0.00049 -0.00006 0.01838
Fe6 0.00038 -0.00109 -0.00610
Fe7 0.02159 -0.00006 0.04043
Fe8 -0.01457 0.02286 0.04421
Ni1 0.00013 0.00007 -0.00502
Ni2 -0.00020 0.00043 -0.00320
Ni3 -0.00017 0.00012 -0.00385
Ni4 0.00004 -0.00001 -0.00284
Ni5 -0.00004 -0.00030 -0.00434
Ni6 0.00045 0.00090 -0.00384
Ni7 -0.00017 0.00029 -0.00337
Ni8 -0.00004 0.00023 -0.00447
Cu1 0.00011 0.00004 0.00437
Cu2 -0.00030 0.00088 -0.00323
Cu3 -0.00088 0.00128 0.14855
Cu4 -0.00081 -0.00048 -0.00427
Cu5 0.00023 -0.00016 0.00447
Cu6 -0.00012 -0.00014 -0.00390
Cu7 0.00030 0.00020 0.00428
Cu8 0.00067 0.00046 -0.00389

O12 moved by 0.00002 -0.01500 0.00000
O1 0.00012 0.00033 -0.00013
O2 -0.00001 0.00087 -0.00034
O3 0.00046 -0.00100 0.00041
O4 0.00007 -0.00045 -0.00042
O5 0.00061 -0.01503 -0.00002
O6 0.00012 -0.03971 0.00015
O7 0.00034 0.00011 0.00021
O8 -0.00019 -0.00074 -0.00013
O9 -0.00019 0.00467 0.00000
O10 -0.00009 0.00009 -0.00028
O11 0.00024 0.00824 -0.00018
O12 -0.00205 0.14971 0.00251
O13 -0.00017 -0.00004 -0.00002
O14 -0.00091 -0.00009 -0.00003
O15 0.00075 -0.00095 0.00049
O16 0.00020 0.00000 0.00009
O17 0.00974 -0.00891 0.01833
O18 0.01927 -0.00680 0.00185
O19 -0.00005 -0.00025 0.00031
O20 0.00006 0.00050 -0.00060
O21 -0.00008 0.00023 0.00037
O22 -0.00005 0.00036 0.00017
O23 -0.00948 -0.00791 -0.01876
O24 -0.01953 -0.00552 -0.00159
Fe1 -0.00040 -0.00034 -0.00011
Fe2 0.00026 0.00005 0.00014
Fe3 0.00962 -0.02994 -0.01813
Fe4 -0.00058 -0.00058 -0.00026
Fe5 0.00023 -0.01356 0.00020
Fe6 0.00004 -0.00033 0.00016
Fe7 0.00013 0.00555 -0.00001
Fe8 -0.00842 -0.02845 0.01619
Ni1 0.00009 0.00006 -0.00069
Ni2 -0.00027 0.00006 0.00004
Ni3 -0.00014 0.00006 0.00060
Ni4 0.00009 0.00034 -0.00005
Ni5 -0.00001 -0.00027 -0.00011
Ni6 0.00021 0.00036 -0.00021
Ni7 0.00001 0.00026 0.00006
Ni8 0.00001 0.00015 0.00001
Cu1 -0.00001 -0.00094 0.00000
Cu2 -0.00024 0.00007 -0.00008
Cu3 -0.00037 0.00082 0.00006
Cu4 0.00054 -0.01019 -0.00025
Cu5 0.00100 -0.00058 -0.00191
Cu6 -0.00023 0.00079 -0.00036
Cu7 -0.00034 -0.00045 0.00194
Cu8 -0.00047 -0.00049 0.00037

O12 moved by -0.00002 0.01500 0.00000
O1 0.00005 0.00032 -0.00007
O2 -0.00002 0.00050 -0.00035
O3 0.00035 -0.00099 0.00020
O4 0.00024 -0.00059 -0.00016
O5 0.00055 0.01549 -0.00031
O6 -0.00006 0.03910 0.00034
O7 0.00034 -0.00001 0.00022
O8 -0.00025 -0.00053 -0.00015
O9 -0.00027 -0.00366 0.00083
O10 -0.00019 0.00030 -0.00020
O11 0.00038 -0.00892 -0.00026
O12 -0.00360 -0.14879 0.00438
O13 -0.00016 0.00006 -0.00002
O14 -0.00072 -0.00036 -0.00059
O15 0.00083 -0.00070 0.00029
O16 0.00019 -0.00018 0.00003
O17 -0.00983 0.00817 -0.01882
O18 -0.01878 0.00580 -0.00148
O19 0.00001 -0.00026 0.00026
O20 -0.00023 0.00023 -0.00006
O21 -0.00012 0.00051 0.00036
O22 -0.00021 0.00027 -0.00013
O23 0.00993 0.00856 0.01807
O24 0.01907 0.00696 0.00201
Fe1 -0.00001 -0.00035 0.00016
Fe2 0.00033 -0.00005 0.00023
Fe3 -0.00766 0.02700 0.01489
Fe4 -0.00055 0.00014 -0.00029
Fe5 -0.00011 0.01354 -0.00003
Fe6 0.00008 -0.00061 -0.00009
Fe7 -0.00001 -0.00558 -0.00020
Fe8 0.01053 0.03147 -0.01813
Ni1 0.00009 0.00011 -0.00070
Ni2 0.00002 0.00043 0.00053
Ni3 -0.00015 0.00001 0.00057
Ni4 0.00011 -0.00002 -0.00005
Ni5 -0.00005 -0.00031 -0.00013
Ni6 -0.00003 0.00038 -0.00042
Ni7 -0.00010 -0.00004 0.00010
Ni8 0.00005 0.00015 0.00000
Cu1 -0.00003 0.00062 0.00003
Cu2 -0.00017 0.00161 -0.00010
Cu3 -0.00038 -0.00022 0.00005
Cu4 0.00047 0.00924 -0.00088
Cu5 -0.00028 0.00044 0.00197
Cu6 -0.00116 0.00078 0.00028
Cu7 0.00089 0.00058 -0.00192
Cu8 0.00058 -0.00045 -0.00029

O12 moved by -0.01299 0.00751 0.00000
O1 0.00008 0.00035 -0.00006
O2 0.00011 0.00060 -0.00034
O3 0.00027 -0.00096 0.00020
O4 0.00017 -0.00063 -0.00017
O5 -0.01271 0.00779 -0.00024
O6 0.00414 0.01940 -0.00142
O7 0.00034 0.00002 0.00019
O8 -0.00009 -0.00053 0.00013
O9 0.00342 -0.00154 0.00083
O10 -0.00006 0.00024 -0.00039
O11 -0.01179 -0.00461 0.01820
O12 0.12944 -0.07143 0.00385
O13 -0.00019 0.00003 -0.00002
O14 -0.00083 -0.00039 -0.00058
O15 0.00081 -0.00078 0.00030
O16 0.00028 -0.00014 0.00003
O17 -0.00232 0.01246 -0.01879
O18 -0.03364 0.01913 0.00029
O19 0.00001 -0.00028 0.00028
O20 -0.00018 0.00042 -0.00033
O21 -0.00021 0.00046 0.00036
O22 -0.00020 0.00041 0.00005
O23 0.00767 -0.00400 -0.00022
O24 -0.01544 -0.01289 0.00204
Fe1 0.00010 -0.00052 0.00002
Fe2 0.00032 -0.00005 0.00023
Fe3 -0.01982 0.02012 0.01494
Fe4 -0.00084 -0.00005 -0.00027
Fe5 -0.03161 0.00670 -0.01807
Fe6 0.00016 -0.00055 -0.00009
Fe7 0.00477 -0.00279 -0.00017
Fe8 -0.01168 0.00670 0.00029
Ni1 0.00013 0.00009 -0.00071
Ni2 0.00003 0.00022 0.00031
Ni3 -0.00011 0.00003 0.00056
Ni4 0.00006 0.00008 0.00005
Ni5 -0.00006 -0.00028 -0.00011
Ni6 0.00013 0.00047 -0.00042
Ni7 -0.00028 0.00008 0.00033
Ni8 0.00000 0.00013 0.00001
Cu1 -0.00070 0.00024 0.00002
Cu2 0.00004 0.00124 0.00027
Cu3 -0.00114 0.00008 -0.00188
Cu4 -0.00798 0.00438 -0.00104
Cu5 0.00018 0.00071 0.00197
Cu6 -0.00137 0.00113 -0.00011
Cu7 0.00073 -0.00021 0.00001
Cu8 -0.00023 -0.00092 -0.00031

O12 moved by 0.01299 -0.00751 0.00000
O1 0.00009 0.00030 -0.00013
O2 -0.00014 0.00077 -0.00036
O3 0.00053 -0.00102 0.00039
O4 0.00014 -0.00041 -0.00042
O5 0.01358 -0.00750 -0.00008
O6 -0.00401 -0.02012 0.00195
O7 0.00034 0.00008 0.00024
O8 -0.00035 -0.00074 -0.00040
O9 -0.00386 0.00255 0.00000
O10 -0.00022 0.00014 -0.00009
O11 0.01245 0.00410 -0.01894
O12 -0.12829 0.07635 0.00303
O13 -0.00014 -0.00001 -0.00002
O14 -0.00080 -0.00006 -0.00004
O15 0.00076 -0.00087 0.00051
O16 0.00012 -0.00005 0.00009
O17 0.00253 -0.01303 0.01830
O18 0.03406 -0.02002 0.00005
O19 -0.00005 -0.00023 0.00028
O20 0.00001 0.00031 -0.00033
O21 0.00001 0.00028 0.00037
O22 -0.00006 0.00022 -0.00002
O23 -0.00706 0.00459 -0.00017
O24 0.01475 0.01420 -0.00161
Fe1 -0.00051 -0.00017 0.00003
Fe2 0.00028 0.00006 0.00015
Fe3 0.02117 -0.02341 -0.01818
Fe4 -0.00029 -0.00039 -0.00027
Fe5 0.02799 -0.00705 0.01564
Fe6 -0.00006 -0.00039 0.00016
Fe7 -0.00484 0.00265 -0.00004
Fe8 0.01158 -0.00680 0.00038
Ni1 0.00005 0.00008 -0.00067
Ni2 -0.00028 0.00027 0.00027
Ni3 -0.00019 0.00005 0.00061
Ni4 0.00015 0.00024 -0.00015
Ni5 0.00001 -0.00031 -0.00013
Ni6 0.00005 0.00028 -0.00021
Ni7 0.00019 0.00014 -0.00017
Ni8 0.00006 0.00017 0.00000
Cu1 0.00066 -0.00056 0.00001
Cu2 -0.00044 0.00043 -0.00038
Cu3 0.00039 0.00053 0.00198
Cu4 0.00888 -0.00539 -0.00009
Cu5 0.00056 -0.00084 -0.00190
Cu6 -0.00003 0.00044 -0.00004
Cu7 -0.00018 0.00033 0.00002
Cu8 0.00033 -0.00003 0.00040

O12 moved by 0.00157 0.00000 -0.01492
O1 -0.00006 0.00016 -0.00482
O2 0.00028 0.00115 -0.00452
O3 0.00018 -0.00091 -0.00317
O4 0.00017 -0.00044 -0.00475
O5 0.00210 0.00012 -0.00310
O6 -0.00247 -0.00021 0.01889
O7 0.00021 -0.00019 -0.00452
O8 -0.00066 -0.00106 -0.00447
O9 -0.00029 -0.00015 0.00094
O10 0.00012 0.00039 -0.00488
O11 0.02345 -0.00028 -0.01940
O12 -0.01703 -0.00049 0.29030
O13 -0.00001 0.00032 -0.00447
O14 -0.00089 -0.00083 -0.00459
O15 0.00084 -0.00058 -0.00305
O16 0.00031 -0.00038 -0.00427
O17 -0.01103 0.01731 -0.01562
O18 0.00404 -0.00064 0.01844
O19 0.00018 0.00001 -0.00418
O20 0.00038 0.00108 -0.00466
O21 0.00024 -0.00020 -0.00331
O22 -0.00040 0.00014 -0.00469
O23 -0.01070 -0.01716 -0.01590
O24 0.00370 0.00091 0.01848
Fe1 -0.00048 -0.00062 0.00632
Fe2 0.00000 0.00053 0.00530
Fe3 0.01420 -0.02220 -0.04402
Fe4 -0.00079 -0.00061 0.00604
Fe5 -0.02095 0.00003 -0.04032
Fe6 -0.00148 0.00213 0.00647
Fe7 -0.00063 0.00004 -0.01834
Fe8 0.01475 0.02322 -0.04347
Ni1 0.00004 0.00011 0.00367
Ni2 -0.00061 -0.00091 0.00386
Ni3 -0.00014 -0.00005 0.00507
Ni4 0.00017 0.00039 0.00341
Ni5 0.00000 -0.00028 0.00413
Ni6 0.00015 0.00059 0.00312
Ni7 0.00123 -0.00007 0.00365
Ni8 0.00011 0.00007 0.00450
Cu1 0.00006 -0.00020 0.00330
Cu2 -0.00022 0.00060 -0.00458
Cu3 0.00090 0.00032 0.00431
Cu4 0.00187 -0.00122 -0.14026
Cu5 -0.00022 0.00090 0.00392
Cu6 -0.00044 0.00062 -0.00451
Cu7 -0.00035 -0.00092 0.00397
Cu8 0.00010 -0.00040 -0.00425

O12 moved by -0.00157 0.00000 0.01492
O1 0.00024 0.00050 0.00466
O2 -0.00032 0.00021 0.00386
O3 0.00063 -0.00107 0.00383
O4 0.00014 -0.00060 0.00421
O5 -0.00109 0.00034 0.00274
O6 0.00262 -0.00038 -0.01850
O7 0.00047 0.00029 0.00498
O8 0.00022 -0.00020 0.00423
O9 -0.00013 0.00115 -0.00013
O10 -0.00040 -0.00001 0.00445
O11 -0.02220 -0.00040 0.01847
O12 0.01456 0.00153 -0.29992
O13 -0.00032 -0.00030 0.00447
O14 -0.00074 0.00037 0.00400
O15 0.00074 -0.00107 0.00390
O16 0.00008 0.00020 0.00443
O17 0.01085 -0.01762 0.01518
O18 -0.00365 -0.00032 -0.01821
O19 -0.00022 -0.00052 0.00478
O20 -0.00055 -0.00035 0.00404
O21 -0.00045 0.00094 0.00411
O22 0.00013 0.00049 0.00476
O23 0.01104 0.01737 0.01524
O24 -0.00428 0.00049 -0.01820
Fe1 0.00007 -0.00007 -0.00632
Fe2 0.00060 -0.00053 -0.00497
Fe3 -0.01311 0.01997 0.04247
Fe4 -0.00034 0.00017 -0.00664
Fe5 0.01948 -0.00005 0.04018
Fe6 0.00160 -0.00309 -0.00645
Fe7 0.00060 -0.00007 0.01793
Fe8 -0.01358 -0.02103 0.04330
Ni1 0.00015 0.00007 -0.00509
Ni2 0.00037 0.00141 -0.00332
Ni3 -0.00016 0.00013 -0.00393
Ni4 0.00004 -0.00007 -0.00354
Ni5 -0.00005 -0.00031 -0.00441
Ni6 0.00003 0.00016 -0.00378
Ni7 -0.00133 0.00029 -0.00352
Ni8 -0.00005 0.00023 -0.00454
Cu1 -0.00009 -0.00012 -0.00331
Cu2 -0.00018 0.00109 0.00456
Cu3 -0.00164 0.00027 -0.00422
Cu4 -0.00077 0.00026 0.15313
Cu5 0.00094 -0.00103 -0.00388
Cu6 -0.00096 0.00095 0.00452
Cu7 0.00090 0.00104 -0.00398
Cu8 0.00001 -0.00055 0.00442

O13 moved by 0.00002 -0.01500 0.00000
O1 -0.02076 -0.00532 -0.00627
O2 -0.00150 -0.00549 -0.00182
O3 0.00020 -0.00243 0.00060
O4 -0.00625 -0.00386 -0.00972
O5 0.00047 0.00032 0.00017
O6 0.00005 -0.00024 0.00055
O7 0.00118 -0.04074 -0.00064
O8 -0.00047 0.00690 -0.00050
O9 -0.00040 0.00190 0.00065
O10 0.00073 -0.00225 -0.00059
O11 0.00031 -0.00042 0.00002
O12 -0.00055 0.00046 0.00054
O13 -0.00829 0.13072 0.00796
O14 0.00754 -0.00573 0.01091
O15 0.00171 -0.00082 0.00066
O16 -0.00037 0.00861 0.00054
O17 -0.00002 -0.00027 0.00035
O18 0.00017 -0.00045 0.00050
O19 0.01892 -0.00587 0.00477
O20 -0.00751 -0.00507 -0.01024
O21 -0.00070 0.00040 0.00056
O22 0.00648 -0.00392 0.00924
O23 0.00040 0.00036 -0.00018
O24 -0.00025 0.00068 0.00048
Fe1 0.00580 -0.00299 -0.00065
Fe2 0.00051 0.00360 0.00031
Fe3 0.00010 -0.00010 -0.00064
Fe4 -0.00127 0.00590 -0.00013
Fe5 -0.00008 0.00019 -0.00030
Fe6 -0.00216 -0.00139 -0.00180
Fe7 -0.00001 -0.00022 -0.00045
Fe8 -0.00009 0.00008 -0.00012
Ni1 0.00054 0.00380 -0.00002
Ni2 0.00145 -0.00006 0.00136
Ni3 -0.00163 -0.01179 0.00041
Ni4 0.00094 -0.01129 0.00199
Ni5 0.00786 -0.02821 -0.01417
Ni6 -0.00047 -0.00776 -0.00044
Ni7 -0.00007 -0.00207 -0.00007
Ni8 -0.00228 -0.01482 0.00782
Cu1 -0.00004 -0.00064 -0.00059
Cu2 -0.00020 0.00076 -0.00031
Cu3 -0.00035 0.00065 0.00010
Cu4 0.00047 -0.00039 -0.00027
Cu5 0.00066 -0.00053 -0.00140
Cu6 -0.00065 0.00079 -0.00033
Cu7 -0.00018 -0.00038 0.00130
Cu8 0.00001 -0.00049 -0.00016

O13 moved by -0.00002 0.01500 0.00000
O1 0.02088 0.00596 0.00602
O2 0.00137 0.00678 0.00116
O3 0.00060 0.00045 0.00001
O4 0.00649 0.00286 0.00904
O5 0.00049 0.00014 -0.00053
O6 0.00007 -0.00035 -0.00007
O7 -0.00044 0.04068 0.00103
O8 0.00018 -0.00816 0.00007
O9 -0.00005 -0.00090 0.00004
O10 -0.00091 0.00267 0.00004
O11 0.00033 -0.00026 -0.00053
O12 -0.00055 0.00055 -0.00008
O13 0.00686 -0.13058 -0.00718
O14 -0.00902 0.00531 -0.01130
O15 -0.00015 -0.00082 0.00013
O16 0.00067 -0.00881 -0.00029
O17 0.00009 -0.00041 -0.00058
O18 0.00021 -0.00048 -0.00017
O19 -0.01901 0.00533 -0.00420
O20 0.00745 0.00578 0.00970
O21 0.00049 0.00035 0.00023
O22 -0.00686 0.00450 -0.00926
O23 0.00020 0.00022 -0.00026
O24 -0.00033 0.00069 -0.00009
Fe1 -0.00687 0.00104 0.00176
Fe2 0.00011 -0.00360 0.00005
Fe3 -0.00018 -0.00002 -0.00008
Fe4 0.00000 -0.00634 -0.00051
Fe5 0.00000 -0.00020 0.00042
Fe6 0.00228 0.00041 0.00183
Fe7 0.00000 0.00019 0.00020
Fe8 0.00009 0.00000 0.00075
Ni1 -0.00026 -0.00362 -0.00130
Ni2 -0.00170 0.00057 -0.00082
Ni3 0.00163 0.01190 0.00099
Ni4 -0.00087 0.01161 -0.00215
Ni5 -0.00667 0.02554 0.01231
Ni6 0.00001 0.00995 0.00077
Ni7 -0.00003 0.00230 0.00020
Ni8 0.00333 0.01702 -0.00916
Cu1 -0.00001 0.00033 0.00061
Cu2 -0.00020 0.00092 0.00022
Cu3 -0.00040 -0.00004 0.00001
Cu4 0.00045 -0.00054 0.00030
Cu5 0.00007 0.00039 0.00145
Cu6 -0.00074 0.00078 0.00027
Cu7 0.00074 0.00050 -0.00129
Cu8 0.00009 -0.00047 0.00026

O13 moved by -0.01299 0.00751 0.00000
O1 -0.01521 -0.01402 0.00493
O2 -0.00346 0.00297 -0.00017
O3 -0.00090 -0.00045 0.00034
O4 0.00782 -0.00453 0.00028
O5 0.00056 0.00018 -0.00022
O6 0.00007 -0.00032 0.00018
O7 0.00501 0.02019 -0.00497
O8 -0.00911 -0.00379 0.01183
O9 -0.00052 0.00001 0.00047
O10 -0.00259 0.00208 -0.00017
O11 0.00042 -0.00026 -0.00008
O12 -0.00057 0.00053 0.00020
O13 0.12337 -0.07133 -0.00031
O14 -0.00243 0.00879 -0.01129
O15 0.00127 -0.00004 0.00036
O16 -0.00616 -0.00410 0.00899
O17 0.00003 -0.00045 -0.00036
O18 0.00022 -0.00049 0.00011
O19 -0.03301 0.01885 0.00031
O20 0.00604 -0.00367 -0.00037
O21 0.00100 -0.00046 0.00031
O22 0.00035 0.00781 -0.00840
O23 0.00022 0.00033 -0.00027
O24 -0.00029 0.00071 0.00017
Fe1 -0.00966 0.00550 -0.00060
Fe2 -0.00135 -0.00158 0.00153
Fe3 0.00004 0.00004 -0.00040
Fe4 0.00614 -0.00379 -0.00053
Fe5 -0.00012 -0.00011 0.00020
Fe6 0.00308 -0.00214 -0.00038
Fe7 -0.00020 0.00009 -0.00007
Fe8 0.00019 -0.00005 0.00036
Ni1 0.00257 -0.00136 -0.00054
Ni2 0.00026 0.00182 -0.00098
Ni3 -0.02584 0.00546 -0.01382
Ni4 -0.00806 0.00635 -0.00280
Ni5 -0.01653 0.01828 0.01289
Ni6 -0.01018 0.00592 0.00231
Ni7 -0.00189 0.00120 -0.00011
Ni8 -0.00981 0.00478 0.00074
Cu1 -0.00038 0.00008 0.00005
Cu2 -0.00027 0.00088 -0.00002
Cu3 -0.00099 -0.00007 -0.00143
Cu4 0.00043 -0.00050 -0.00001
Cu5 0.00035 0.00054 0.00153
Cu6 -0.00067 0.00082 0.00004
Cu7 0.00056 -0.00008 0.00008
Cu8 0.00013 -0.00051 0.00010

O13 moved by 0.01299 -0.00751 0.00000
O1 0.01539 0.01464 -0.00517
O2 0.00352 -0.00147 -0.00044
O3 0.00170 -0.00153 0.00026
O4 -0.00746 0.00357 -0.00075
O5 0.00041 0.00028 -0.00014
O6 0.00006 -0.00027 0.00029
O7 -0.00434 -0.02011 0.00540
O8 0.00868 0.00245 -0.01191
O9 0.00007 0.00100 0.00023
O10 0.00225 -0.00176 -0.00039
O11 0.00021 -0.00041 -0.00043
O12 -0.00053 0.00049 0.00026
O13 -0.12301 0.07229 0.00163
O14 0.00073 -0.00929 0.01086
O15 0.00030 -0.00160 0.00042
O16 0.00657 0.00400 -0.00896
O17 0.00005 -0.00023 0.00012
O18 0.00016 -0.00044 0.00021
O19 0.03291 -0.01940 0.00031
O20 -0.00627 0.00431 -0.00046
O21 -0.00122 0.00121 0.00046
O22 -0.00056 -0.00713 0.00839
O23 0.00038 0.00025 -0.00018
O24 -0.00028 0.00066 0.00021
Fe1 0.00922 -0.00620 0.00064
Fe2 0.00198 0.00156 -0.00118
Fe3 -0.00011 -0.00016 -0.00031
Fe4 -0.00721 0.00345 -0.00014
Fe5 0.00003 0.00009 -0.00007
Fe6 -0.00298 0.00118 0.00044
Fe7 0.00019 -0.00011 -0.00017
Fe8 -0.00019 0.00014 0.00027
Ni1 -0.00243 0.00147 -0.00080
Ni2 -0.00053 -0.00133 0.00154
Ni3 0.02313 -0.00529 0.01330
Ni4 0.00976 -0.00610 0.00360
Ni5 0.01779 -0.02097 -0.01483
Ni6 0.00953 -0.00391 -0.00206
Ni7 0.00181 -0.00097 0.00025
Ni8 0.00971 -0.00469 -0.00057
Cu1 0.00034 -0.00039 -0.00002
Cu2 -0.00013 0.00080 -0.00007
Cu3 0.00023 0.00066 0.00153
Cu4 0.00049 -0.00043 0.00004
Cu5 0.00038 -0.00068 -0.00148
Cu6 -0.00072 0.00075 -0.00009
Cu7 -0.00002 0.00020 -0.00006
Cu8 -0.00002 -0.00044 0.00000

O13 moved by 0.00157 0.00000 -0.01492
O1 0.00690 -0.00205 0.02103
O2 0.00139 0.00137 0.00115
O3 0.00038 -0.00079 -0.00527
O4 -0.00517 -0.00987 -0.00985
O5 0.00045 0.00020 -0.00456
O6 0.00003 -0.00028 -0.00425
O7 -0.00573 0.00109 0.02210
O8 0.01633 -0.00145 -0.01427
O9 0.00028 -0.00015 -0.00386
O10 0.00019 -0.00026 0.00217
O11 0.00015 -0.00038 -0.00479
O12 -0.00054 0.00051 -0.00426
O13 -0.01146 0.00855 0.15973
O14 -0.00928 0.01159 -0.01140
O15 0.00048 -0.00045 -0.00363
O16 0.01172 -0.00060 -0.01041
O17 0.00009 -0.00046 -0.00459
O18 0.00020 -0.00044 -0.00431
O19 0.00517 0.00233 0.02121
O20 -0.00672 -0.00965 -0.00877
O21 0.00015 -0.00031 -0.00383
O22 -0.00540 0.00864 -0.00892
O23 0.00039 0.00041 -0.00473
O24 -0.00027 0.00065 -0.00433
Fe1 -0.00303 -0.00443 -0.02105
Fe2 -0.00198 0.00080 0.00600
Fe3 -0.00007 -0.00015 0.00471
Fe4 -0.00127 -0.00002 -0.02035
Fe5 -0.00007 -0.00003 0.00509
Fe6 0.00039 0.00215 0.00600
Fe7 0.00006 0.00000 0.00494
Fe8 -0.00001 0.00011 0.00539
Ni1 -0.00025 0.00034 -0.01277
Ni2 0.00064 -0.00139 0.00373
Ni3 -0.00967 0.00019 -0.02838
Ni4 -0.00134 0.00147 -0.02129
Ni5 0.00859 -0.01241 -0.03237
Ni6 0.00300 -0.00218 -0.02091
Ni7 0.00024 -0.00013 0.00440
Ni8 0.00469 0.00619 -0.02684
Cu1 0.00016 0.00010 0.00389
Cu2 -0.00017 0.00078 0.00395
Cu3 0.00061 0.00057 0.00462
Cu4 0.00046 -0.00044 0.00391
Cu5 0.00005 0.00069 0.00420
Cu6 -0.00068 0.00077 0.00380
Cu7 -0.00014 -0.00055 0.00400
Cu8 0.00003 -0.00047 0.00395

O13 moved by -0.00157 0.00000 0.01492
O1 -0.00668 0.00269 -0.02129
O2 -0.00145 -0.00003 -0.00197
O3 0.00043 -0.00119 0.00585
O4 0.00538 0.00862 0.00906
O5 0.00051 0.00025 0.00419
O6 0.00009 -0.00031 0.00473
O7 0.00639 -0.00098 -0.02171
O8 -0.01722 0.00025 0.01443
O9 -0.00074 0.00115 0.00456
O10 -0.00045 0.00065 -0.00248
O11 0.00049 -0.00030 0.00429
O12 -0.00056 0.00050 0.00471
O13 0.01107 -0.00810 -0.15978
O14 0.00790 -0.01232 0.01107
O15 0.00109 -0.00119 0.00442
O16 -0.01106 0.00039 0.01029
O17 -0.00002 -0.00022 0.00435
O18 0.00019 -0.00050 0.00463
O19 -0.00521 -0.00286 -0.02061
O20 0.00669 0.01058 0.00822
O21 -0.00036 0.00107 0.00461
O22 0.00502 -0.00786 0.00885
O23 0.00021 0.00017 0.00427
O24 -0.00031 0.00072 0.00471
Fe1 0.00200 0.00260 0.02211
Fe2 0.00255 -0.00080 -0.00565
Fe3 -0.00001 0.00003 -0.00542
Fe4 0.00017 -0.00040 0.02000
Fe5 -0.00001 0.00002 -0.00496
Fe6 -0.00027 -0.00306 -0.00596
Fe7 -0.00007 -0.00003 -0.00519
Fe8 0.00001 -0.00003 -0.00476
Ni1 0.00043 -0.00016 0.01126
Ni2 -0.00089 0.00185 -0.00318
Ni3 0.00842 -0.00006 0.02889
Ni4 0.00223 -0.00115 0.02180
Ni5 -0.00776 0.01035 0.03099
Ni6 -0.00338 0.00394 0.02121
Ni7 -0.00032 0.00035 -0.00425
Ni8 -0.00396 -0.00469 0.02585
Cu1 -0.00021 -0.00043 -0.00386
Cu2 -0.00023 0.00090 -0.00403
Cu3 -0.00139 0.00003 -0.00453
Cu4 0.00046 -0.00049 -0.00388
Cu5 0.00069 -0.00084 -0.00415
Cu6 -0.00071 0.00080 -0.00386
Cu7 0.00070 0.00068 -0.00398
Cu8 0.00007 -0.00048 -0.00385

O14 moved by 0.00002 -0.01500 0.00000
O1 0.00134 -0.00704 -0.00105
O2 -0.01696 -0.00449 -0.00221
O3 0.00046 -0.00097 -0.00004
O4 0.00032 0.00086 -0.00088
O5 0.00053 0.00011 -0.00057
O6 0.00015 -0.00028 -0.00001
O7 -0.00730 -0.00534 -0.01377
O8 0.02084 -0.00820 0.00361
O9 -0.00025 0.00044 -0.00016
O10 0.00047 0.00022 -0.00053
O11 0.00027 -0.00038 -0.00074
O12 -0.00066 0.00064 -0.00039
O13 0.00705 -0.00555 0.01274
O14 -0.02269 0.18035 0.01963
O15 0.00077 -0.00091 -0.00004
O16 -0.00071 -0.00011 -0.00055
O17 -0.00001 0.00343 -0.00040
O18 0.00023 -0.00057 -0.00028
O19 0.00088 0.00733 -0.00053
O20 -0.00205 -0.03799 0.00207
O21 -0.00007 0.00043 -0.00005
O22 -0.00002 -0.00109 -0.00053
O23 0.00028 0.00031 -0.00044
O24 -0.00033 0.00081 -0.00023
Fe1 -0.00150 -0.00838 -0.00138
Fe2 0.00020 0.00005 0.00082
Fe3 -0.00015 -0.00012 -0.00002
Fe4 0.03426 -0.06623 -0.03930
Fe5 -0.00025 -0.00041 0.00050
Fe6 0.00005 -0.00033 0.00064
Fe7 0.00008 0.00019 0.00040
Fe8 0.00026 0.00019 0.00088
Ni1 0.00194 -0.00008 0.00045
Ni2 -0.00010 0.00018 0.00064
Ni3 -0.00226 -0.00040 -0.00002
Ni4 -0.01671 -0.04184 0.02170
Ni5 0.00004 -0.00318 -0.00017
Ni6 0.00142 0.00386 -0.00002
Ni7 0.00000 0.00006 0.00044
Ni8 -0.00011 0.00330 -0.00003
Cu1 -0.00058 -0.00010 -0.00002
Cu2 -0.00019 0.00084 0.00029
Cu3 0.00034 0.00014 -0.00052
Cu4 0.00045 -0.00045 0.00042
Cu5 0.00068 -0.00835 0.00006
Cu6 -0.00069 0.00077 0.00034
Cu7 0.00021 -0.00119 -0.00119
Cu8 0.00005 -0.00046 0.00042

O14 moved by -0.00002 0.01500 0.00000
O1 -0.00102 0.00757 0.00082
O2 0.01697 0.00591 0.00155
O3 0.00035 -0.00102 0.00064
O4 0.00000 -0.00191 0.00028
O5 0.00044 0.00034 0.00018
O6 -0.00003 -0.00031 0.00047
O7 0.00782 0.00547 0.01404
O8 -0.02116 0.00689 -0.00381
O9 -0.00020 0.00056 0.00085
O10 -0.00075 0.00017 0.00007
O11 0.00036 -0.00029 0.00022
O12 -0.00044 0.00037 0.00084
O13 -0.00746 0.00549 -0.01284
O14 0.01447 -0.17957 -0.01339
O15 0.00081 -0.00074 0.00083
O16 0.00110 -0.00008 0.00067
O17 0.00007 -0.00415 0.00031
O18 0.00016 -0.00037 0.00059
O19 -0.00096 -0.00780 0.00118
O20 0.00188 0.03837 -0.00273
O21 -0.00013 0.00031 0.00081
O22 -0.00024 0.00170 0.00059
O23 0.00032 0.00027 0.00000
O24 -0.00025 0.00056 0.00060
Fe1 0.00187 0.00772 0.00175
Fe2 0.00040 -0.00005 -0.00045
Fe3 0.00006 0.00001 -0.00068
Fe4 -0.03198 0.06138 0.03520
Fe5 0.00017 0.00039 -0.00035
Fe6 0.00006 -0.00061 -0.00059
Fe7 -0.00008 -0.00021 -0.00064
Fe8 -0.00026 -0.00011 -0.00024
Ni1 -0.00176 0.00026 -0.00183
Ni2 -0.00015 0.00031 -0.00007
Ni3 0.00195 0.00047 0.00119
Ni4 0.01919 0.04566 -0.02426
Ni5 -0.00009 0.00257 -0.00008
Ni6 -0.00115 -0.00314 -0.00058
Ni7 -0.00008 0.00016 -0.00029
Ni8 0.00018 -0.00298 0.00004
Cu1 0.00053 -0.00022 0.00005
Cu2 -0.00021 0.00084 -0.00037
Cu3 -0.00108 0.00045 0.00059
Cu4 0.00048 -0.00048 -0.00039
Cu5 0.00011 0.00833 -0.00118
Cu6 -0.00070 0.00080 -0.00039
Cu7 0.00034 0.00129 0.00112
Cu8 0.00005 -0.00050 -0.00031

O14 moved by -0.01299 0.00751 0.00000
O1 -0.00832 0.00528 -0.00035
O2 -0.01563 -0.01449 0.00336
O3 0.00047 -0.00091 0.00027
O4 -0.00029 -0.00137 0.00005
O5 0.00047 0.00031 0.00003
O6 -0.00007 -0.00023 0.00029
O7 0.00737 -0.00384 0.00024
O8 -0.03819 0.02141 0.00003
O9 -0.00011 0.00042 0.00039
O10 0.00031 0.00101 -0.00043
O11 0.00038 -0.00035 -0.00022
O12 -0.00056 0.00036 0.00045
O13 -0.00116 0.00998 -0.01369
O14 0.17987 -0.10302 0.00487
O15 0.00064 -0.00079 0.00045
O16 0.00159 -0.00092 0.00016
O17 0.00338 -0.00224 0.00001
O18 0.00033 -0.00040 0.00003
O19 -0.00983 -0.00387 0.01438
O20 0.00543 0.02215 -0.00396
O21 -0.00015 0.00034 0.00053
O22 -0.00158 0.00115 0.00018
O23 0.00020 0.00026 -0.00036
O24 -0.00013 0.00059 0.00025
Fe1 -0.07077 0.00393 -0.03548
Fe2 0.00042 -0.00004 0.00005
Fe3 0.00008 -0.00012 -0.00043
Fe4 -0.03718 0.05444 0.03186
Fe5 -0.00007 0.00003 0.00003
Fe6 -0.00002 -0.00052 -0.00002
Fe7 -0.00008 0.00007 -0.00011
Fe8 -0.00012 0.00006 0.00023
Ni1 0.00092 0.00173 -0.00196
Ni2 -0.00019 0.00028 0.00023
Ni3 0.00258 -0.00198 0.00066
Ni4 -0.00868 0.00602 -0.00144
Ni5 -0.00263 0.00125 -0.00023
Ni6 0.00150 -0.00045 -0.00029
Ni7 -0.00004 0.00017 0.00000
Ni8 -0.00091 -0.00144 0.00119
Cu1 -0.00056 -0.00082 -0.00100
Cu2 -0.00021 0.00085 -0.00007
Cu3 -0.00161 0.00097 -0.00003
Cu4 0.00047 -0.00048 -0.00005
Cu5 -0.00735 0.00415 -0.00116
Cu6 -0.00069 0.00079 -0.00004
Cu7 0.00064 0.00086 0.00109
Cu8 0.00006 -0.00049 0.00000

O14 moved by 0.01299 -0.00751 0.00000
O1 0.00845 -0.00473 0.00009
O2 0.01542 0.01568 -0.00397
O3 0.00033 -0.00108 0.00030
O4 0.00062 0.00033 -0.00067
O5 0.00050 0.00015 -0.00042
O6 0.00020 -0.00036 0.00017
O7 -0.00670 0.00393 0.00020
O8 0.03776 -0.02263 -0.00018
O9 -0.00034 0.00058 0.00028
O10 -0.00058 -0.00061 -0.00006
O11 0.00025 -0.00033 -0.00030
O12 -0.00055 0.00065 -0.00002
O13 0.00097 -0.00989 0.01353
O14 -0.17778 0.10886 0.00307
O15 0.00094 -0.00086 0.00032
O16 -0.00119 0.00072 -0.00006
O17 -0.00330 0.00156 -0.00012
O18 0.00005 -0.00054 0.00027
O19 0.00979 0.00352 -0.01392
O20 -0.00567 -0.02162 0.00340
O21 -0.00006 0.00041 0.00022
O22 0.00130 -0.00053 -0.00013
O23 0.00040 0.00032 -0.00012
O24 -0.00044 0.00078 0.00011
Fe1 0.06451 -0.00509 0.03179
Fe2 0.00018 0.00004 0.00034
Fe3 -0.00015 0.00001 -0.00026
Fe4 0.03859 -0.06024 -0.03622
Fe5 -0.00002 -0.00005 0.00014
Fe6 0.00012 -0.00042 0.00010
Fe7 0.00006 -0.00009 -0.00010
Fe8 0.00014 0.00002 0.00042
Ni1 -0.00073 -0.00155 0.00059
Ni2 -0.00006 0.00021 0.00034
Ni3 -0.00289 0.00205 0.00053
Ni4 0.00882 -0.00595 0.00140
Ni5 0.00257 -0.00185 -0.00002
Ni6 -0.00137 0.00111 -0.00033
Ni7 -0.00005 0.00005 0.00017
Ni8 0.00097 0.00175 -0.00117
Cu1 0.00051 0.00050 0.00099
Cu2 -0.00020 0.00083 0.00001
Cu3 0.00086 -0.00037 0.00002
Cu4 0.00045 -0.00045 0.00009
Cu5 0.00806 -0.00432 0.00014
Cu6 -0.00070 0.00078 0.00001
Cu7 -0.00009 -0.00074 -0.00111
Cu8 0.00004 -0.00046 0.00013

O14 moved by 0.00157 0.00000 -0.01492
O1 0.00209 0.00094 0.00103
O2 0.00354 -0.00194 0.01788
O3 0.00019 -0.00067 -0.00389
O4 0.00036 -0.00074 -0.00448
O5 0.00044 0.00014 -0.00372
O6 -0.00009 -0.00061 -0.00401
O7 -0.00859 -0.01449 -0.01561
O8 0.00528 0.00088 0.01686
O9 0.00004 -0.00009 -0.00394
O10 -0.00030 0.00028 -0.00450
O11 0.00037 -0.00023 -0.00391
O12 -0.00069 0.00079 -0.00406
O13 -0.00687 0.01028 -0.01112
O14 -0.01167 0.01830 0.27135
O15 0.00065 -0.00053 -0.00375
O16 0.00014 -0.00023 -0.00398
O17 -0.00059 -0.00065 0.00105
O18 0.00050 -0.00046 -0.00405
O19 0.01492 -0.00106 -0.01445
O20 -0.00484 -0.00231 0.01816
O21 0.00029 -0.00018 -0.00393
O22 -0.00010 0.00041 -0.00577
O23 0.00024 0.00020 -0.00370
O24 -0.00031 0.00067 -0.00395
Fe1 -0.03588 0.00200 -0.04310
Fe2 -0.00020 0.00030 0.00642
Fe3 -0.00007 -0.00008 0.00351
Fe4 0.02522 -0.04050 -0.04886
Fe5 -0.00081 -0.00137 0.00502
Fe6 0.00006 0.00004 0.00620
Fe7 -0.00078 0.00137 0.00485
Fe8 0.00159 0.00004 0.00529
Ni1 0.00145 -0.00216 0.00268
Ni2 -0.00001 0.00008 0.00361
Ni3 0.00072 0.00282 0.00390
Ni4 0.01603 0.02908 -0.03999
Ni5 0.00013 -0.00071 0.00570
Ni6 -0.00015 0.00007 -0.00967
Ni7 -0.00007 0.00011 0.00364
Ni8 -0.00238 0.00063 0.00328
Cu1 0.00035 0.00015 -0.00438
Cu2 -0.00021 0.00079 0.00359
Cu3 -0.00036 0.00006 -0.00414
Cu4 0.00043 -0.00042 0.00371
Cu5 0.00021 -0.00160 -0.13753
Cu6 -0.00065 0.00076 0.00361
Cu7 0.00026 0.00043 -0.00461
Cu8 0.00004 -0.00046 0.00375

O14 moved by -0.00157 0.00000 0.01492
O1 -0.00188 -0.00029 -0.00116
O2 -0.00359 0.00331 -0.01873
O3 0.00061 -0.00132 0.00451
O4 -0.00004 -0.00031 0.00390
O5 0.00052 0.00031 0.00339
O6 0.00022 0.00002 0.00451
O7 0.00907 0.01429 0.01579
O8 -0.00568 -0.00215 -0.01718
O9 -0.00050 0.00110 0.00466
O10 0.00003 0.00011 0.00407
O11 0.00026 -0.00044 0.00344
O12 -0.00041 0.00022 0.00454
O13 0.00643 -0.01006 0.01094
O14 0.00847 -0.01844 -0.28309
O15 0.00093 -0.00111 0.00456
O16 0.00025 0.00004 0.00413
O17 0.00071 -0.00002 -0.00118
O18 -0.00012 -0.00047 0.00440
O19 -0.01462 0.00057 0.01477
O20 0.00468 0.00303 -0.01894
O21 -0.00051 0.00093 0.00473
O22 -0.00017 0.00020 0.00586
O23 0.00036 0.00038 0.00329
O24 -0.00027 0.00069 0.00435
Fe1 0.03446 -0.00264 0.04335
Fe2 0.00081 -0.00031 -0.00609
Fe3 -0.00001 -0.00004 -0.00424
Fe4 -0.02510 0.03784 0.04788
Fe5 0.00074 0.00137 -0.00491
Fe6 0.00005 -0.00099 -0.00619
Fe7 0.00078 -0.00141 -0.00511
Fe8 -0.00160 0.00004 -0.00468
Ni1 -0.00125 0.00230 -0.00411
Ni2 -0.00024 0.00041 -0.00307
Ni3 -0.00101 -0.00270 -0.00277
Ni4 -0.01491 -0.02704 0.03928
Ni5 -0.00018 0.00011 -0.00597
Ni6 0.00032 0.00068 0.00895
Ni7 -0.00002 0.00012 -0.00351
Ni8 0.00241 -0.00032 -0.00332
Cu1 -0.00039 -0.00047 0.00448
Cu2 -0.00020 0.00089 -0.00370
Cu3 -0.00039 0.00053 0.00429
Cu4 0.00049 -0.00051 -0.00370
Cu5 0.00083 0.00165 0.15022
Cu6 -0.00074 0.00080 -0.00368
Cu7 0.00029 -0.00031 0.00468
Cu8 0.00007 -0.00049 -0.00366

O15 moved by 0.00002 -0.01500 0.00000
O1 -0.00006 -0.00105 0.00022
O2 0.00003 0.00067 0.00000
O3 -0.02052 -0.00891 -0.00303
O4 -0.00085 0.00698 0.00083
O5 0.00058 0.00036 0.00028
O6 0.00013 -0.00033 0.00062
O7 -0.00028 0.00009 0.00038
O8 -0.00027 -0.00062 0.00008
O9 0.01565 -0.00444 0.00185
O10 0.00735 -0.00476 0.01334
O11 0.00022 -0.00032 -0.00017
O12 -0.00057 0.00038 0.00048
O13 0.00074 0.00001 0.00046
O14 -0.00082 -0.00031 0.00000
O15 0.01110 0.18000 -0.02154
O16 -0.00715 -0.00559 -0.01258
O17 0.00000 -0.00044 0.00017
O18 0.00021 0.00338 0.00024
O19 -0.00024 0.00109 0.00078
O20 -0.00010 0.00045 -0.00004
O21 0.00197 -0.03769 -0.00192
O22 -0.00229 -0.00711 0.00040
O23 0.00032 0.00043 0.00003
O24 -0.00026 0.00069 0.00027
Fe1 -0.00017 -0.00024 -0.00036
Fe2 -0.02940 -0.06215 0.03775
Fe3 -0.00019 0.00011 -0.00077
Fe4 -0.00048 -0.00015 -0.00072
Fe5 0.00015 -0.00038 -0.00020
Fe6 0.00599 -0.00917 0.00606
Fe7 -0.00015 0.00013 -0.00049
Fe8 0.00013 -0.00003 0.00014
Ni1 0.00236 -0.00046 -0.00008
Ni2 -0.00111 0.00383 -0.00013
Ni3 -0.00180 -0.00007 -0.00049
Ni4 0.00007 0.00009 -0.00029
Ni5 -0.00015 -0.00307 0.00013
Ni6 0.00005 0.00031 -0.00058
Ni7 0.02071 -0.04576 -0.02289
Ni8 -0.00027 0.00302 0.00005
Cu1 -0.00001 -0.00014 -0.00026
Cu2 -0.00093 0.00070 0.00036
Cu3 -0.00039 0.00030 -0.00015
Cu4 0.00087 -0.00044 0.00003
Cu5 0.00036 -0.00008 -0.00021
Cu6 -0.00099 -0.00767 0.00100
Cu7 0.00028 0.00008 -0.00024
Cu8 0.00013 -0.00159 0.00120

O15 moved by -0.00002 0.01500 0.00000
O1 0.00023 0.00168 -0.00042
O2 -0.00006 0.00071 -0.00069
O3 0.02119 0.00686 0.00360
O4 0.00120 -0.00799 -0.00147
O5 0.00038 0.00009 -0.00065
O6 0.00000 -0.00027 -0.00014
O7 0.00096 -0.00001 0.00006
O8 -0.00017 -0.00064 -0.00031
O9 -0.01612 0.00551 -0.00118
O10 -0.00747 0.00519 -0.01363
O11 0.00041 -0.00036 -0.00034
O12 -0.00053 0.00063 -0.00001
O13 -0.00106 0.00000 -0.00047
O14 -0.00081 -0.00014 -0.00058
O15 -0.00303 -0.18071 0.01538
O16 0.00761 0.00532 0.01277
O17 0.00008 -0.00025 -0.00041
O18 0.00019 -0.00435 -0.00008
O19 0.00019 -0.00160 -0.00017
O20 -0.00006 0.00030 -0.00062
O21 -0.00216 0.03805 0.00270
O22 0.00188 0.00760 -0.00029
O23 0.00029 0.00015 -0.00048
O24 -0.00032 0.00069 0.00010
Fe1 -0.00025 -0.00045 0.00039
Fe2 0.02679 0.05788 -0.03398
Fe3 0.00012 -0.00023 0.00005
Fe4 -0.00065 -0.00029 0.00015
Fe5 -0.00024 0.00037 0.00033
Fe6 -0.00652 0.00834 -0.00631
Fe7 0.00013 -0.00015 0.00025
Fe8 -0.00011 0.00012 0.00049
Ni1 -0.00215 0.00062 -0.00132
Ni2 0.00078 -0.00336 0.00065
Ni3 0.00150 0.00016 0.00163
Ni4 0.00014 0.00024 0.00018
Ni5 0.00009 0.00247 -0.00038
Ni6 0.00013 0.00044 -0.00007
Ni7 -0.02326 0.04965 0.02560
Ni8 0.00032 -0.00270 -0.00007
Cu1 -0.00003 -0.00017 0.00029
Cu2 0.00051 0.00098 -0.00042
Cu3 -0.00037 0.00030 0.00025
Cu4 0.00006 -0.00049 -0.00001
Cu5 0.00037 -0.00006 0.00026
Cu6 -0.00049 0.00934 0.00014
Cu7 0.00027 0.00004 0.00024
Cu8 -0.00002 0.00062 -0.00102

O15 moved by -0.01299 0.00751 0.00000
O1 -0.00122 0.00088 -0.00034
O2 0.00006 0.00080 -0.00069
O3 -0.01696 -0.01522 0.00366
O4 -0.00854 -0.00449 0.01270
O5 0.00037 0.00024 -0.00047
O6 0.00007 -0.00023 -0.00013
O7 0.00141 -0.00081 -0.00020
O8 -0.00011 -0.00074 -0.00039
O9 -0.03172 0.02115 0.00276
O10 -0.00053 0.00921 -0.01373
O11 0.00028 -0.00043 -0.00034
O12 -0.00054 0.00054 0.00015
O13 0.00033 0.00080 -0.00041
O14 -0.00097 -0.00020 -0.00058
O15 0.16092 -0.08737 0.01584
O16 0.00603 -0.00453 -0.00105
O17 0.00021 -0.00032 -0.00058
O18 0.00356 -0.00240 -0.00006
O19 -0.00032 -0.00082 0.00018
O20 -0.00011 0.00035 -0.00052
O21 0.00356 0.01678 -0.00115
O22 -0.00751 0.00212 -0.00031
O23 0.00044 0.00023 -0.00047
O24 -0.00041 0.00073 -0.00005
Fe1 -0.00030 -0.00039 0.00044
Fe2 -0.00408 0.00984 -0.00601
Fe3 0.00001 -0.00025 0.00001
Fe4 -0.00051 -0.00021 0.00009
Fe5 -0.00027 0.00036 0.00033
Fe6 -0.06537 0.00570 -0.03524
Fe7 0.00006 -0.00024 0.00029
Fe8 0.00000 0.00018 0.00048
Ni1 0.00084 0.00235 -0.00136
Ni2 0.00249 -0.00236 0.00077
Ni3 0.00219 -0.00161 0.00049
Ni4 0.00014 0.00018 0.00013
Ni5 -0.00250 0.00100 -0.00035
Ni6 0.00005 0.00039 -0.00010
Ni7 -0.03147 0.04494 0.02569
Ni8 -0.00089 -0.00130 0.00108
Cu1 -0.00003 -0.00016 0.00026
Cu2 -0.00068 0.00029 -0.00049
Cu3 -0.00037 0.00029 0.00026
Cu4 -0.00044 0.00013 -0.00112
Cu5 0.00037 -0.00007 0.00029
Cu6 -0.00822 0.00487 -0.00001
Cu7 0.00028 0.00006 0.00022
Cu8 0.00028 -0.00013 0.00003

O15 moved by 0.01299 -0.00751 0.00000
O1 0.00141 -0.00024 0.00013
O2 -0.00009 0.00057 -0.00001
O3 0.01788 0.01332 -0.00309
O4 0.00890 0.00335 -0.01323
O5 0.00059 0.00022 0.00011
O6 0.00006 -0.00036 0.00062
O7 -0.00074 0.00092 0.00065
O8 -0.00033 -0.00052 0.00016
O9 0.03160 -0.02037 -0.00207
O10 0.00013 -0.00894 0.01344
O11 0.00035 -0.00025 -0.00016
O12 -0.00057 0.00048 0.00030
O13 -0.00067 -0.00080 0.00039
O14 -0.00066 -0.00025 -0.00001
O15 -0.16363 0.08059 -0.02211
O16 -0.00569 0.00433 0.00113
O17 -0.00013 -0.00036 0.00034
O18 -0.00315 0.00143 0.00022
O19 0.00027 0.00030 0.00042
O20 -0.00005 0.00039 -0.00014
O21 -0.00381 -0.01598 0.00190
O22 0.00744 -0.00144 0.00043
O23 0.00016 0.00035 0.00002
O24 -0.00017 0.00064 0.00045
Fe1 -0.00012 -0.00031 -0.00042
Fe2 0.00490 -0.00926 0.00610
Fe3 -0.00009 0.00014 -0.00072
Fe4 -0.00062 -0.00023 -0.00067
Fe5 0.00019 -0.00036 -0.00021
Fe6 0.07095 -0.00600 0.03879
Fe7 -0.00006 0.00021 -0.00054
Fe8 0.00000 -0.00010 0.00014
Ni1 -0.00066 -0.00220 -0.00005
Ni2 -0.00267 0.00291 -0.00025
Ni3 -0.00250 0.00171 0.00066
Ni4 0.00007 0.00015 -0.00024
Ni5 0.00246 -0.00159 0.00010
Ni6 0.00013 0.00036 -0.00055
Ni7 0.02941 -0.04074 -0.02297
Ni8 0.00095 0.00161 -0.00111
Cu1 -0.00002 -0.00016 -0.00024
Cu2 0.00029 0.00140 0.00044
Cu3 -0.00038 0.00031 -0.00016
Cu4 0.00138 -0.00108 0.00122
Cu5 0.00036 -0.00007 -0.00024
Cu6 0.00677 -0.00318 0.00115
Cu7 0.00027 0.00007 -0.00022
Cu8 -0.00018 -0.00082 0.00007

O15 moved by 0.00157 0.00000 -0.01492
O1 0.00011 0.00005 -0.00585
O2 0.00026 0.00123 -0.00459
O3 0.00560 -0.00217 0.01737
O4 0.01456 -0.00027 -0.01445
O5 0.00035 -0.00006 -0.00444
O6 0.00010 -0.00038 -0.00345
O7 0.00012 -0.00006 -0.00409
O8 -0.00048 -0.00109 -0.00433
O9 0.00255 0.00300 0.01808
O10 -0.00889 0.01438 -0.01517
O11 0.00016 -0.00003 -0.00447
O12 -0.00061 0.00061 -0.00328
O13 -0.00016 0.00017 -0.00401
O14 -0.00097 -0.00066 -0.00446
O15 -0.00744 -0.01975 0.28741
O16 -0.00651 -0.01036 -0.01140
O17 0.00033 -0.00035 -0.00430
O18 -0.00053 0.00000 0.00123
O19 0.00020 -0.00005 -0.00381
O20 0.00033 0.00090 -0.00463
O21 -0.00470 0.00303 0.01891
O22 0.00158 -0.00062 0.00127
O23 0.00028 0.00031 -0.00432
O24 -0.00033 0.00077 -0.00330
Fe1 -0.00017 -0.00068 0.00626
Fe2 0.02138 0.03714 -0.04851
Fe3 0.00155 -0.00009 0.00458
Fe4 -0.00100 -0.00034 0.00604
Fe5 -0.00083 0.00134 0.00499
Fe6 -0.03336 0.00060 -0.04394
Fe7 -0.00077 -0.00139 0.00482
Fe8 -0.00002 0.00007 0.00415
Ni1 0.00135 -0.00275 0.00261
Ni2 -0.00052 0.00054 -0.00917
Ni3 0.00077 0.00207 0.00392
Ni4 0.00006 0.00024 0.00341
Ni5 0.00015 -0.00015 0.00568
Ni6 0.00017 0.00059 0.00292
Ni7 0.01724 -0.02781 -0.03963
Ni8 -0.00204 0.00009 0.00326
Cu1 -0.00004 -0.00021 0.00368
Cu2 -0.00017 0.00108 -0.00432
Cu3 -0.00038 0.00035 0.00366
Cu4 0.00084 -0.00075 -0.00434
Cu5 0.00041 -0.00005 0.00364
Cu6 -0.00092 0.00239 -0.15279
Cu7 0.00026 0.00005 0.00368
Cu8 0.00006 -0.00079 -0.00452

O15 moved by -0.00157 0.00000 0.01492
O1 0.00006 0.00057 0.00562
O2 -0.00028 0.00016 0.00386
O3 -0.00483 0.00018 -0.01669
O4 -0.01458 -0.00073 0.01414
O5 0.00062 0.00051 0.00404
O6 0.00003 -0.00021 0.00388
O7 0.00056 0.00014 0.00448
O8 0.00004 -0.00018 0.00408
O9 -0.00299 -0.00198 -0.01726
O10 0.00884 -0.01431 0.01500
O11 0.00048 -0.00064 0.00393
O12 -0.00049 0.00040 0.00370
O13 -0.00017 -0.00017 0.00397
O14 -0.00066 0.00021 0.00386
O15 0.01048 0.01840 -0.27548
O16 0.00699 0.01037 0.01166
O17 -0.00026 -0.00033 0.00403
O18 0.00088 -0.00092 -0.00102
O19 -0.00025 -0.00048 0.00440
O20 -0.00048 -0.00014 0.00393
O21 0.00449 -0.00230 -0.01803
O22 -0.00189 0.00126 -0.00128
O23 0.00032 0.00027 0.00385
O24 -0.00025 0.00060 0.00364
Fe1 -0.00025 -0.00002 -0.00619
Fe2 -0.02200 -0.03937 0.04931
Fe3 -0.00161 -0.00002 -0.00527
Fe4 -0.00013 -0.00011 -0.00657
Fe5 0.00073 -0.00134 -0.00483
Fe6 0.03461 -0.00152 0.04383
Fe7 0.00075 0.00135 -0.00504
Fe8 0.00003 0.00001 -0.00350
Ni1 -0.00117 0.00296 -0.00397
Ni2 0.00028 -0.00005 0.00980
Ni3 -0.00109 -0.00201 -0.00274
Ni4 0.00015 0.00010 -0.00350
Ni5 -0.00021 -0.00045 -0.00591
Ni6 0.00001 0.00017 -0.00354
Ni7 -0.01830 0.02979 0.04044
Ni8 0.00213 0.00023 -0.00324
Cu1 0.00000 -0.00011 -0.00364
Cu2 -0.00024 0.00060 0.00419
Cu3 -0.00037 0.00025 -0.00354
Cu4 0.00009 -0.00018 0.00430
Cu5 0.00032 -0.00009 -0.00356
Cu6 -0.00077 -0.00062 0.13996
Cu7 0.00029 0.00008 -0.00365
Cu8 0.00005 -0.00017 0.00456

O16 moved by 0.00002 -0.01500 0.00000
O1 -0.00690 -0.00369 -0.00953
O2 0.00016 0.00207 -0.00058
O3 0.00054 0.00644 0.00009
O4 -0.01861 -0.00574 -0.00498
O5 0.00048 0.00018 -0.00045
O6 0.00006 -0.00038 0.00002
O7 -0.00019 -0.00246 0.00087
O8 0.00000 -0.00214 -0.00055
O9 0.00115 -0.00577 0.00131
O10 -0.00083 -0.04058 0.00096
O11 0.00032 -0.00028 -0.00053
O12 -0.00055 0.00060 -0.00007
O13 0.00026 0.00871 -0.00054
O14 -0.00177 -0.00024 -0.00053
O15 -0.00757 -0.00626 -0.01099
O16 0.01087 0.13116 -0.01097
O17 0.00006 -0.00033 -0.00041
O18 0.00025 -0.00038 -0.00027
O19 0.00629 -0.00401 0.00986
O20 0.00048 0.00038 -0.00051
O21 0.00725 -0.00525 0.00998
O22 0.02057 -0.00545 0.00608
O23 0.00027 0.00028 -0.00047
O24 -0.00037 0.00075 0.00019
Fe1 0.00216 -0.00111 0.00196
Fe2 0.00099 0.00622 0.00021
Fe3 0.00005 -0.00002 0.00003
Fe4 -0.00053 0.00346 -0.00028
Fe5 0.00000 0.00019 0.00038
Fe6 -0.00554 -0.00100 0.00345
Fe7 0.00000 -0.00022 0.00016
Fe8 -0.00013 0.00000 0.00055
Ni1 0.00079 -0.01229 -0.00160
Ni2 -0.00005 -0.00930 0.00164
Ni3 -0.00069 0.00379 0.00002
Ni4 0.00009 -0.00204 0.00011
Ni5 -0.00842 -0.02907 0.01480
Ni6 -0.00147 0.00000 -0.00132
Ni7 -0.00195 -0.01052 -0.00163
Ni8 0.00241 -0.01530 -0.00798
Cu1 -0.00003 -0.00008 0.00025
Cu2 -0.00015 0.00119 -0.00014
Cu3 -0.00038 0.00022 0.00029
Cu4 0.00050 -0.00095 0.00060
Cu5 0.00032 -0.00007 0.00029
Cu6 -0.00102 0.00025 0.00138
Cu7 0.00031 0.00006 0.00017
Cu8 0.00046 -0.00091 -0.00129

O16 moved by -0.00002 0.01500 0.00000
O1 0.00719 0.00428 0.00942
O2 -0.00018 -0.00070 -0.00012
O3 0.00011 -0.00842 0.00071
O4 0.01896 0.00468 0.00441
O5 0.00048 0.00028 0.00007
O6 0.00007 -0.00021 0.00045
O7 0.00076 0.00258 -0.00035
O8 -0.00043 0.00089 0.00030
O9 -0.00149 0.00668 -0.00067
O10 0.00050 0.04078 -0.00139
O11 0.00031 -0.00039 0.00001
O12 -0.00055 0.00042 0.00052
O13 -0.00049 -0.00871 0.00040
O14 0.00015 -0.00021 -0.00005
O15 0.00899 0.00464 0.01158
O16 -0.00927 -0.13124 0.01017
O17 0.00001 -0.00036 0.00016
O18 0.00013 -0.00055 0.00058
O19 -0.00627 0.00352 -0.00916
O20 -0.00063 0.00037 -0.00017
O21 -0.00756 0.00597 -0.00933
O22 -0.02078 0.00608 -0.00596
O23 0.00034 0.00029 0.00000
O24 -0.00020 0.00062 0.00018
Fe1 -0.00259 0.00039 -0.00191
Fe2 -0.00025 -0.00621 0.00021
Fe3 -0.00013 -0.00010 -0.00073
Fe4 -0.00062 -0.00391 -0.00029
Fe5 -0.00008 -0.00020 -0.00024
Fe6 0.00626 -0.00113 -0.00435
Fe7 -0.00001 0.00019 -0.00039
Fe8 0.00014 0.00008 0.00009
Ni1 -0.00089 0.01243 -0.00003
Ni2 0.00046 0.01126 -0.00213
Ni3 0.00030 -0.00371 0.00107
Ni4 0.00012 0.00237 -0.00019
Ni5 0.00712 0.02635 -0.01338
Ni6 0.00165 0.00077 0.00069
Ni7 0.00200 0.01076 0.00185
Ni8 -0.00339 0.01754 0.00931
Cu1 -0.00002 -0.00024 -0.00022
Cu2 -0.00026 0.00050 0.00005
Cu3 -0.00037 0.00038 -0.00018
Cu4 0.00043 0.00002 -0.00055
Cu5 0.00041 -0.00007 -0.00022
Cu6 -0.00038 0.00131 -0.00142
Cu7 0.00024 0.00007 -0.00015
Cu8 -0.00036 -0.00004 0.00139

O16 moved by -0.01299 0.00751 0.00000
O1 0.00777 -0.00345 0.00069
O2 -0.00050 -0.00020 0.00000
O3 -0.00861 -0.00541 0.01187
O4 -0.01376 -0.01409 0.00448
O5 0.00046 0.00025 0.00004
O6 0.00017 -0.00029 0.00062
O7 -0.00133 0.00096 -0.00012
O8 -0.00175 0.00028 0.00025
O9 -0.00492 0.00461 -0.00065
O10 0.00527 0.02097 -0.00630
O11 0.00031 -0.00036 -0.00005
O12 -0.00047 0.00046 0.00048
O13 -0.00699 -0.00488 0.00949
O14 0.00060 -0.00100 -0.00012
O15 0.00714 -0.00441 0.00050
O16 0.11474 -0.05742 0.00693
O17 0.00004 -0.00033 0.00012
O18 0.00012 -0.00043 0.00034
O19 0.00113 0.00742 -0.00872
O20 0.00046 0.00119 -0.00027
O21 -0.00135 0.00974 -0.00955
O22 -0.03553 0.01992 -0.00106
O23 0.00033 0.00026 -0.00001
O24 -0.00027 0.00058 0.00014
Fe1 0.00057 0.00228 -0.00220
Fe2 0.00621 -0.00264 0.00009
Fe3 0.00006 0.00000 -0.00069
Fe4 -0.00217 -0.00218 0.00122
Fe5 -0.00016 -0.00010 -0.00011
Fe6 -0.00280 -0.00625 -0.00442
Fe7 -0.00020 0.00009 -0.00034
Fe8 0.00021 -0.00002 0.00005
Ni1 -0.02512 0.00731 -0.01302
Ni2 -0.01065 0.00399 0.00192
Ni3 0.00290 -0.00221 0.00119
Ni4 -0.00178 0.00125 -0.00032
Ni5 -0.01017 0.00630 0.00077
Ni6 0.00201 -0.00082 -0.00052
Ni7 -0.00779 0.00510 -0.00110
Ni8 -0.01322 0.01214 0.00949
Cu1 -0.00005 -0.00021 -0.00026
Cu2 -0.00083 0.00084 -0.00143
Cu3 -0.00045 0.00033 -0.00015
Cu4 0.00006 -0.00020 -0.00053
Cu5 0.00044 -0.00011 -0.00016
Cu6 -0.00038 0.00065 0.00012
Cu7 0.00031 0.00011 -0.00011
Cu8 -0.00013 0.00011 0.00144

O16 moved by 0.01299 -0.00751 0.00000
O1 -0.00763 0.00398 -0.00103
O2 0.00047 0.00158 -0.00071
O3 0.00946 0.00357 -0.01147
O4 0.01407 0.01301 -0.00504
O5 0.00051 0.00020 -0.00042
O6 -0.00004 -0.00031 -0.00016
O7 0.00205 -0.00077 0.00063
O8 0.00131 -0.00154 -0.00050
O9 0.00450 -0.00375 0.00129
O10 -0.00558 -0.02061 0.00587
O11 0.00032 -0.00032 -0.00047
O12 -0.00063 0.00055 -0.00003
O13 0.00663 0.00476 -0.00940
O14 -0.00223 0.00055 -0.00046
O15 -0.00549 0.00289 0.00049
O16 -0.11509 0.05624 -0.00782
O17 0.00003 -0.00036 -0.00037
O18 0.00027 -0.00051 -0.00002
O19 -0.00127 -0.00800 0.00941
O20 -0.00062 -0.00045 -0.00041
O21 0.00121 -0.00893 0.01019
O22 0.03547 -0.01936 0.00118
O23 0.00027 0.00031 -0.00045
O24 -0.00031 0.00079 0.00023
Fe1 -0.00096 -0.00297 0.00225
Fe2 -0.00568 0.00253 0.00033
Fe3 -0.00014 -0.00012 -0.00001
Fe4 0.00101 0.00176 -0.00177
Fe5 0.00007 0.00008 0.00025
Fe6 0.00361 0.00418 0.00352
Fe7 0.00019 -0.00011 0.00011
Fe8 -0.00020 0.00011 0.00059
Ni1 0.02773 -0.00715 0.01327
Ni2 0.01031 -0.00361 -0.00129
Ni3 -0.00315 0.00237 -0.00010
Ni4 0.00198 -0.00092 0.00024
Ni5 0.01030 -0.00663 -0.00126
Ni6 -0.00182 0.00159 -0.00012
Ni7 0.00619 -0.00471 0.00029
Ni8 0.01208 -0.00995 -0.00813
Cu1 0.00000 -0.00011 0.00029
Cu2 0.00043 0.00084 0.00136
Cu3 -0.00031 0.00027 0.00026
Cu4 0.00086 -0.00074 0.00057
Cu5 0.00029 -0.00003 0.00022
Cu6 -0.00101 0.00093 -0.00018
Cu7 0.00024 0.00002 0.00012
Cu8 0.00024 -0.00105 -0.00133

O16 moved by 0.00157 0.00000 -0.01492
O1 -0.00523 -0.00804 -0.00905
O2 0.00050 0.00128 -0.00456
O3 0.01710 0.00023 -0.01388
O4 0.00562 -0.00331 0.02067
O5 0.00049 0.00023 -0.00469
O6 -0.00011 -0.00026 -0.00430
O7 0.00061 0.00076 0.00257
O8 -0.00030 -0.00105 -0.00577
O9 0.00071 -0.00033 0.00162
O10 -0.00628 -0.00091 0.02160
O11 0.00029 -0.00034 -0.00476
O12 -0.00058 0.00054 -0.00413
O13 0.01106 0.00047 -0.01024
O14 -0.00115 -0.00074 -0.00438
O15 -0.00815 -0.01280 -0.01148
O16 -0.01193 -0.01156 0.15824
O17 0.00004 -0.00036 -0.00460
O18 0.00025 -0.00032 -0.00434
O19 -0.00522 0.00893 -0.00911
O20 0.00019 0.00103 -0.00455
O21 -0.00685 0.01068 -0.00776
O22 0.00645 0.00251 0.02107
O23 0.00032 0.00032 -0.00475
O24 -0.00021 0.00057 -0.00430
Fe1 0.00024 -0.00279 0.00624
Fe2 -0.00020 -0.00057 -0.02012
Fe3 -0.00004 -0.00014 0.00473
Fe4 -0.00275 -0.00070 0.00568
Fe5 -0.00008 0.00001 0.00510
Fe6 -0.00150 0.00405 -0.01898
Fe7 0.00006 -0.00005 0.00496
Fe8 -0.00002 0.00012 0.00538
Ni1 -0.00818 -0.00036 -0.02913
Ni2 0.00369 0.00472 -0.02243
Ni3 -0.00054 0.00007 -0.01153
Ni4 0.00038 0.00042 0.00427
Ni5 0.00790 0.01078 -0.03118
Ni6 0.00078 0.00206 0.00296
Ni7 -0.00205 0.00008 -0.02057
Ni8 0.00428 -0.00532 -0.02689
Cu1 -0.00002 -0.00018 0.00393
Cu2 0.00080 0.00063 0.00453
Cu3 -0.00035 0.00036 0.00406
Cu4 0.00064 -0.00069 0.00384
Cu5 0.00038 -0.00005 0.00388
Cu6 -0.00102 -0.00005 0.00425
Cu7 0.00026 0.00005 0.00392
Cu8 -0.00033 0.00012 0.00400

O16 moved by -0.00157 0.00000 0.01492
O1 0.00553 0.00884 0.00899
O2 -0.00053 0.00009 0.00384
O3 -0.01585 -0.00214 0.01410
O4 -0.00532 0.00227 -0.02126
O5 0.00048 0.00022 0.00432
O6 0.00024 -0.00033 0.00477
O7 0.00006 -0.00067 -0.00229
O8 -0.00013 -0.00021 0.00556
O9 -0.00113 0.00130 -0.00080
O10 0.00601 0.00132 -0.02201
O11 0.00035 -0.00033 0.00425
O12 -0.00053 0.00048 0.00460
O13 -0.01166 -0.00049 0.01047
O14 -0.00048 0.00029 0.00379
O15 0.00947 0.01089 0.01201
O16 0.01242 0.01157 -0.15818
O17 0.00003 -0.00033 0.00436
O18 0.00013 -0.00062 0.00465
O19 0.00528 -0.00966 0.00991
O20 -0.00034 -0.00028 0.00387
O21 0.00650 -0.00974 0.00841
O22 -0.00673 -0.00189 -0.02093
O23 0.00029 0.00026 0.00430
O24 -0.00037 0.00080 0.00468
Fe1 -0.00066 0.00214 -0.00619
Fe2 0.00077 0.00059 0.02025
Fe3 -0.00004 0.00002 -0.00543
Fe4 0.00166 0.00026 -0.00623
Fe5 -0.00001 -0.00003 -0.00497
Fe6 0.00216 -0.00598 0.01813
Fe7 -0.00006 0.00002 -0.00520
Fe8 0.00003 -0.00003 -0.00475
Ni1 0.00931 0.00051 0.02838
Ni2 -0.00335 -0.00318 0.02198
Ni3 0.00025 0.00001 0.01280
Ni4 -0.00017 -0.00008 -0.00438
Ni5 -0.00880 -0.01285 0.03206
Ni6 -0.00060 -0.00133 -0.00360
Ni7 0.00131 0.00015 0.02011
Ni8 -0.00494 0.00685 0.02788
Cu1 -0.00003 -0.00013 -0.00390
Cu2 -0.00118 0.00105 -0.00460
Cu3 -0.00040 0.00024 -0.00396
Cu4 0.00029 -0.00025 -0.00381
Cu5 0.00035 -0.00009 -0.00382
Cu6 -0.00038 0.00160 -0.00430
Cu7 0.00029 0.00007 -0.00391
Cu8 0.00043 -0.00107 -0.00390

O17 moved by 0.00002 -0.01500 0.00000
O1 0.00009 0.00042 -0.00004
O2 0.00002 0.00064 -0.00029
O3 0.00049 -0.00086 0.00003
O4 0.00015 -0.00057 -0.00028
O5 -0.01875 -0.00605 -0.00211
O6 -0.00976 -0.00889 -0.01856
O7 0.00042 0.00011 0.00041
O8 -0.00026 -0.00065 -0.00001
O9 -0.00036 0.00065 0.00063
O10 -0.00018 0.00020 -0.00020
O11 0.01931 -0.00664 0.00141
O12 0.00931 -0.00801 0.01896
O13 -0.00025 0.00008 -0.00014
O14 -0.00083 0.00356 -0.00070
O15 0.00076 -0.00092 0.00040
O16 0.00022 -0.00008 0.00006
O17 0.00263 0.14997 -0.00329
O18 0.00021 0.00814 0.00008
O19 0.00002 -0.00034 0.00028
O20 -0.00008 0.00030 -0.00022
O21 -0.00011 0.00054 0.00039
O22 -0.00013 0.00038 0.00004
O23 0.00036 -0.03912 -0.00041
O24 -0.00028 -0.01457 0.00019
Fe1 -0.00016 -0.00031 -0.00004
Fe2 0.00050 0.00000 0.00030
Fe3 -0.00008 0.00558 -0.00032
Fe4 -0.00054 -0.00017 -0.00026
Fe5 -0.01069 -0.03148 0.01877
Fe6 0.00008 -0.00087 -0.00001
Fe7 0.00852 -0.02846 -0.01593
Fe8 -0.00015 -0.01342 0.00036
Ni1 0.00006 0.00008 -0.00071
Ni2 -0.00012 0.00043 0.00027
Ni3 -0.00013 0.00006 0.00057
Ni4 -0.00003 0.00005 -0.00032
Ni5 -0.00002 -0.00027 -0.00013
Ni6 0.00008 0.00032 -0.00036
Ni7 -0.00016 0.00010 -0.00004
Ni8 0.00003 0.00012 -0.00002
Cu1 -0.00056 -0.00019 0.00038
Cu2 -0.00085 0.00033 0.00190
Cu3 0.00010 0.00028 -0.00025
Cu4 0.00108 -0.00100 -0.00193
Cu5 0.00038 -0.00851 0.00100
Cu6 -0.00071 0.00131 -0.00002
Cu7 0.00025 -0.00094 0.00011
Cu8 0.00004 -0.00124 0.00005

O17 moved by -0.00002 0.01500 0.00000
O1 0.00009 0.00023 -0.00012
O2 -0.00006 0.00072 -0.00037
O3 0.00031 -0.00113 0.00060
O4 0.00016 -0.00047 -0.00028
O5 0.01960 0.00643 0.00169
O6 0.01005 0.00823 0.01928
O7 0.00025 -0.00001 0.00004
O8 -0.00017 -0.00062 -0.00023
O9 -0.00009 0.00035 0.00007
O10 -0.00010 0.00019 -0.00026
O11 -0.01879 0.00603 -0.00197
O12 -0.01025 0.00908 -0.01826
O13 -0.00008 -0.00006 0.00012
O14 -0.00081 -0.00402 -0.00006
O15 0.00082 -0.00073 0.00043
O16 0.00017 -0.00011 0.00009
O17 0.00206 -0.15069 -0.00353
O18 0.00020 -0.00908 0.00018
O19 -0.00006 -0.00017 0.00032
O20 -0.00009 0.00043 -0.00042
O21 -0.00009 0.00020 0.00037
O22 -0.00014 0.00025 0.00002
O23 0.00030 0.03970 -0.00007
O24 -0.00048 0.01594 0.00015
Fe1 -0.00024 -0.00038 0.00005
Fe2 0.00010 0.00000 0.00004
Fe3 -0.00013 -0.00569 -0.00043
Fe4 -0.00059 -0.00028 -0.00033
Fe5 0.00850 0.02854 -0.01607
Fe6 0.00003 -0.00008 0.00003
Fe7 -0.01064 0.03135 0.01825
Fe8 -0.00006 0.01350 0.00023
Ni1 0.00012 0.00009 -0.00070
Ni2 -0.00013 0.00006 0.00028
Ni3 -0.00017 0.00002 0.00058
Ni4 0.00023 0.00028 0.00019
Ni5 -0.00003 -0.00032 -0.00013
Ni6 0.00011 0.00043 -0.00030
Ni7 0.00007 0.00012 0.00018
Ni8 0.00003 0.00019 0.00000
Cu1 0.00051 -0.00013 -0.00034
Cu2 0.00045 0.00134 -0.00199
Cu3 -0.00086 0.00032 0.00037
Cu4 -0.00014 0.00006 0.00196
Cu5 0.00028 0.00839 0.00030
Cu6 -0.00068 0.00025 -0.00005
Cu7 0.00031 0.00107 -0.00001
Cu8 0.00005 0.00029 0.00005

O17 moved by -0.01299 0.00751 0.00000
O1 0.00017 0.00027 -0.00009
O2 -0.00011 0.00070 -0.00028
O3 0.00030 -0.00097 0.00032
O4 0.00013 -0.00050 -0.00029
O5 -0.01454 -0.01325 0.00158
O6 0.00760 -0.00462 0.00027
O7 0.00026 0.00009 0.00021
O8 -0.00017 -0.00067 -0.00013
O9 -0.00016 0.00030 0.00006
O10 -0.00010 0.00017 -0.00024
O11 -0.03359 0.01922 -0.00023
O12 -0.00304 0.01320 -0.01823
O13 -0.00016 -0.00007 0.00010
O14 0.00250 -0.00217 -0.00043
O15 0.00095 -0.00081 0.00069
O16 0.00020 -0.00008 0.00008
O17 0.12844 -0.07720 -0.00343
O18 -0.01227 -0.00485 0.01916
O19 0.00007 -0.00022 0.00016
O20 -0.00015 0.00042 -0.00039
O21 0.00004 0.00027 0.00037
O22 -0.00012 0.00028 -0.00001
O23 0.00441 0.02017 -0.00193
O24 -0.01349 0.00848 0.00021
Fe1 -0.00024 -0.00032 0.00013
Fe2 0.00040 0.00017 0.00005
Fe3 0.00478 -0.00280 -0.00036
Fe4 -0.00061 -0.00016 -0.00034
Fe5 -0.01160 0.00671 0.00001
Fe6 -0.00027 -0.00025 0.00004
Fe7 -0.02193 0.02484 0.01828
Fe8 -0.02847 0.00700 -0.01567
Ni1 0.00008 0.00007 -0.00068
Ni2 -0.00019 0.00015 0.00039
Ni3 -0.00018 0.00005 0.00060
Ni4 0.00018 0.00010 -0.00005
Ni5 0.00000 -0.00030 -0.00013
Ni6 0.00007 0.00039 -0.00033
Ni7 0.00012 0.00002 0.00008
Ni8 0.00005 0.00016 -0.00001
Cu1 -0.00034 -0.00066 -0.00032
Cu2 0.00025 0.00057 -0.00005
Cu3 -0.00109 0.00071 0.00005
Cu4 0.00031 0.00032 0.00197
Cu5 -0.00698 0.00423 0.00040
Cu6 -0.00146 0.00047 -0.00198
Cu7 0.00055 0.00062 0.00031
Cu8 -0.00061 -0.00010 0.00006

O17 moved by 0.01299 -0.00751 0.00000
O1 0.00001 0.00037 -0.00007
O2 0.00007 0.00065 -0.00038
O3 0.00051 -0.00102 0.00031
O4 0.00018 -0.00054 -0.00027
O5 0.01562 0.01377 -0.00200
O6 -0.00748 0.00401 0.00014
O7 0.00042 0.00001 0.00025
O8 -0.00026 -0.00059 -0.00012
O9 -0.00028 0.00070 0.00064
O10 -0.00018 0.00022 -0.00021
O11 0.03421 -0.01996 -0.00030
O12 0.00181 -0.01230 0.01892
O13 -0.00017 0.00009 -0.00012
O14 -0.00415 0.00170 -0.00032
O15 0.00062 -0.00084 0.00013
O16 0.00019 -0.00011 0.00006
O17 -0.13058 0.07250 -0.00338
O18 0.01263 0.00374 -0.01859
O19 -0.00011 -0.00029 0.00043
O20 -0.00002 0.00030 -0.00023
O21 -0.00025 0.00047 0.00040
O22 -0.00014 0.00035 0.00007
O23 -0.00381 -0.01946 0.00142
O24 0.01301 -0.00694 0.00012
Fe1 -0.00017 -0.00036 -0.00012
Fe2 0.00020 -0.00017 0.00029
Fe3 -0.00479 0.00280 -0.00038
Fe4 -0.00051 -0.00027 -0.00025
Fe5 0.01162 -0.00653 0.00007
Fe6 0.00038 -0.00069 -0.00002
Fe7 0.02043 -0.02157 -0.01595
Fe8 0.03201 -0.00656 0.01887
Ni1 0.00010 0.00010 -0.00073
Ni2 -0.00006 0.00034 0.00016
Ni3 -0.00012 0.00002 0.00055
Ni4 0.00002 0.00023 -0.00007
Ni5 -0.00006 -0.00028 -0.00014
Ni6 0.00011 0.00035 -0.00033
Ni7 -0.00021 0.00020 0.00006
Ni8 0.00001 0.00014 -0.00001
Cu1 0.00031 0.00034 0.00037
Cu2 -0.00066 0.00112 -0.00004
Cu3 0.00033 -0.00012 0.00014
Cu4 0.00061 -0.00126 -0.00194
Cu5 0.00776 -0.00429 0.00090
Cu6 0.00006 0.00109 0.00192
Cu7 0.00001 -0.00048 -0.00028
Cu8 0.00072 -0.00085 0.00004

O17 moved by 0.00157 0.00000 -0.01492
O1 -0.00007 0.00019 -0.00467
O2 0.00013 0.00118 -0.00416
O3 0.00034 -0.00053 -0.00389
O4 0.00033 -0.00072 -0.00473
O5 0.00458 0.00048 0.01836
O6 -0.01089 -0.01788 -0.01539
O7 0.00012 -0.00038 -0.00447
O8 -0.00048 -0.00110 -0.00387
O9 0.00020 -0.00024 -0.00394
O10 -0.00022 0.00044 -0.00489
O11 0.00420 -0.00059 0.01828
O12 -0.01135 0.01775 -0.01507
O13 -0.00017 0.00048 -0.00450
O14 -0.00136 -0.00058 0.00077
O15 0.00041 -0.00054 -0.00384
O16 0.00031 -0.00038 -0.00442
O17 -0.01504 -0.00026 0.30778
O18 0.02308 -0.00052 -0.01863
O19 0.00038 -0.00006 -0.00419
O20 0.00035 0.00073 -0.00412
O21 0.00019 -0.00015 -0.00381
O22 -0.00027 0.00046 -0.00468
O23 -0.00220 0.00043 0.01853
O24 0.00120 0.00071 -0.00273
Fe1 0.00134 -0.00069 0.00642
Fe2 -0.00001 0.00047 0.00634
Fe3 -0.00058 0.00004 -0.01859
Fe4 -0.00166 0.00095 0.00616
Fe5 0.01349 0.02107 -0.04288
Fe6 -0.00022 0.00005 0.00612
Fe7 0.01347 -0.02088 -0.04300
Fe8 -0.01963 0.00009 -0.03985
Ni1 0.00012 0.00006 0.00364
Ni2 -0.00003 0.00007 0.00376
Ni3 -0.00010 -0.00001 0.00498
Ni4 -0.00026 -0.00038 0.00353
Ni5 -0.00003 -0.00032 0.00418
Ni6 0.00015 0.00056 0.00244
Ni7 0.00005 -0.00004 0.00362
Ni8 0.00004 0.00010 0.00448
Cu1 -0.00006 -0.00028 -0.00432
Cu2 -0.00079 -0.00013 0.00385
Cu3 -0.00024 0.00039 -0.00441
Cu4 -0.00015 0.00051 0.00394
Cu5 0.00047 -0.00060 -0.16131
Cu6 0.00058 0.00078 0.00419
Cu7 0.00015 -0.00016 -0.00437
Cu8 0.00011 -0.00045 0.00334

O17 moved by -0.00157 0.00000 0.01492
O1 0.00024 0.00046 0.00446
O2 -0.00016 0.00019 0.00343
O3 0.00046 -0.00145 0.00449
O4 -0.00002 -0.00032 0.00413
O5 -0.00361 -0.00005 -0.01864
O6 0.01128 0.01767 0.01607
O7 0.00056 0.00047 0.00488
O8 0.00004 -0.00017 0.00357
O9 -0.00065 0.00123 0.00460
O10 -0.00006 -0.00005 0.00439
O11 -0.00357 -0.00006 -0.01870
O12 0.01050 -0.01711 0.01573
O13 -0.00017 -0.00046 0.00445
O14 -0.00030 0.00012 -0.00148
O15 0.00117 -0.00111 0.00463
O16 0.00008 0.00019 0.00452
O17 0.01642 -0.00043 -0.29737
O18 -0.02332 -0.00041 0.01937
O19 -0.00042 -0.00045 0.00475
O20 -0.00051 0.00000 0.00343
O21 -0.00039 0.00088 0.00454
O22 0.00000 0.00017 0.00470
O23 0.00279 0.00015 -0.01890
O24 -0.00182 0.00066 0.00310
Fe1 -0.00174 0.00000 -0.00636
Fe2 0.00061 -0.00047 -0.00595
Fe3 0.00052 -0.00016 0.01804
Fe4 0.00053 -0.00138 -0.00670
Fe5 -0.01474 -0.02320 0.04382
Fe6 0.00033 -0.00099 -0.00605
Fe7 -0.01465 0.02294 0.04355
Fe8 0.02103 -0.00001 0.04075
Ni1 0.00007 0.00011 -0.00502
Ni2 -0.00022 0.00042 -0.00318
Ni3 -0.00019 0.00009 -0.00379
Ni4 0.00046 0.00070 -0.00362
Ni5 -0.00002 -0.00027 -0.00441
Ni6 0.00003 0.00019 -0.00307
Ni7 -0.00013 0.00026 -0.00345
Ni8 0.00002 0.00020 -0.00446
Cu1 0.00001 -0.00005 0.00428
Cu2 0.00040 0.00182 -0.00391
Cu3 -0.00051 0.00022 0.00445
Cu4 0.00108 -0.00145 -0.00389
Cu5 0.00008 0.00049 0.14799
Cu6 -0.00198 0.00079 -0.00425
Cu7 0.00040 0.00028 0.00432
Cu8 -0.00001 -0.00050 -0.00321

O18 moved by 0.00002 -0.01500 0.00000
O1 0.00008 0.00039 -0.00008
O2 0.00012 0.00084 -0.00063
O3 0.00047 -0.00102 0.00022
O4 0.00012 -0.00061 -0.00026
O5 -0.00943 -0.00828 -0.01907
O6 -0.01909 -0.00653 -0.00151
O7 0.00038 0.00005 0.00020
O8 -0.00032 -0.00049 0.00016
O9 -0.00025 0.00045 0.00030
O10 -0.00022 0.00023 -0.00039
O11 0.01012 -0.00895 0.01847
O12 0.01852 -0.00583 0.00209
O13 -0.00019 0.00003 0.00001
O14 -0.00079 -0.00033 -0.00031
O15 0.00080 0.00303 0.00095
O16 0.00029 -0.00001 0.00022
O17 0.00006 0.00827 -0.00017
O18 -0.00194 0.15007 0.00280
O19 -0.00002 -0.00031 0.00029
O20 -0.00006 0.00052 -0.00030
O21 -0.00013 0.00032 0.00029
O22 -0.00014 0.00041 -0.00001
O23 0.00036 -0.01499 -0.00021
O24 -0.00022 -0.03871 0.00034
Fe1 -0.00022 -0.00075 0.00003
Fe2 0.00029 0.00006 0.00008
Fe3 0.00033 -0.01354 -0.00021
Fe4 -0.00075 -0.00020 -0.00041
Fe5 0.01037 -0.03098 -0.01813
Fe6 -0.00008 -0.00042 0.00001
Fe7 -0.00880 -0.02911 0.01624
Fe8 0.00003 0.00568 0.00031
Ni1 0.00007 0.00010 -0.00070
Ni2 -0.00011 0.00019 0.00032
Ni3 -0.00013 0.00004 0.00058
Ni4 0.00021 0.00016 0.00004
Ni5 -0.00003 -0.00027 -0.00014
Ni6 0.00007 0.00056 -0.00032
Ni7 0.00011 -0.00003 0.00033
Ni8 0.00003 0.00012 -0.00001
Cu1 -0.00065 -0.00070 0.00196
Cu2 -0.00069 0.00083 0.00027
Cu3 0.00026 -0.00021 -0.00191
Cu4 0.00098 -0.00049 -0.00036
Cu5 0.00038 0.00046 0.00003
Cu6 -0.00063 -0.00780 -0.00133
Cu7 0.00028 -0.00069 -0.00001
Cu8 0.00008 -0.00147 -0.00005

O18 moved by -0.00002 0.01500 0.00000
O1 0.00009 0.00026 -0.00012
O2 -0.00015 0.00053 -0.00007
O3 0.00034 -0.00096 0.00037
O4 0.00019 -0.00043 -0.00032
O5 0.01023 0.00880 0.01846
O6 0.01933 0.00601 0.00204
O7 0.00030 0.00004 0.00023
O8 -0.00012 -0.00078 -0.00043
O9 -0.00019 0.00054 0.00036
O10 -0.00006 0.00016 -0.00009
O11 -0.00964 0.00821 -0.01922
O12 -0.01951 0.00677 -0.00158
O13 -0.00014 0.00000 -0.00005
O14 -0.00084 -0.00013 -0.00032
O15 0.00077 -0.00470 0.00001
O16 0.00011 -0.00018 -0.00010
O17 -0.00001 -0.00895 -0.00001
O18 -0.00229 -0.15106 0.00410
O19 -0.00002 -0.00020 0.00028
O20 -0.00011 0.00021 -0.00035
O21 -0.00007 0.00042 0.00046
O22 -0.00012 0.00022 0.00004
O23 0.00044 0.01556 -0.00021
O24 -0.00042 0.04008 0.00006
Fe1 -0.00019 0.00005 0.00003
Fe2 0.00032 -0.00007 0.00030
Fe3 -0.00019 0.01342 -0.00045
Fe4 -0.00038 -0.00024 -0.00014
Fe5 -0.00836 0.02805 0.01571
Fe6 0.00018 -0.00052 0.00006
Fe7 0.01092 0.03202 -0.01907
Fe8 0.00010 -0.00560 0.00035
Ni1 0.00012 0.00007 -0.00068
Ni2 -0.00014 0.00030 0.00025
Ni3 -0.00017 0.00004 0.00059
Ni4 -0.00001 0.00017 -0.00014
Ni5 -0.00003 -0.00032 -0.00010
Ni6 0.00010 0.00019 -0.00031
Ni7 -0.00020 0.00025 -0.00017
Ni8 0.00003 0.00018 0.00001
Cu1 0.00059 0.00039 -0.00193
Cu2 0.00029 0.00085 -0.00037
Cu3 -0.00102 0.00081 0.00201
Cu4 -0.00005 -0.00044 0.00037
Cu5 0.00035 -0.00060 0.00004
Cu6 -0.00069 0.00938 0.00004
Cu7 0.00028 0.00082 0.00002
Cu8 0.00002 0.00052 0.00006

O18 moved by -0.01299 0.00751 0.00000
O1 0.00010 0.00030 -0.00014
O2 -0.00010 0.00073 -0.00035
O3 0.00041 -0.00092 0.00038
O4 0.00028 -0.00048 -0.00045
O5 0.00793 -0.00398 -0.00005
O6 -0.01508 -0.01378 0.00205
O7 0.00034 0.00007 0.00024
O8 -0.00022 -0.00080 -0.00042
O9 -0.00028 0.00050 0.00044
O10 -0.00015 0.00010 -0.00009
O11 -0.00201 0.01257 -0.01919
O12 -0.03438 0.02012 0.00011
O13 -0.00014 -0.00001 -0.00003
O14 -0.00067 -0.00015 -0.00003
O15 0.00415 -0.00275 -0.00001
O16 0.00011 -0.00008 0.00003
O17 -0.01241 -0.00457 0.01866
O18 0.13110 -0.07355 0.00357
O19 -0.00004 -0.00023 0.00028
O20 0.00004 0.00032 -0.00035
O21 -0.00016 0.00037 0.00039
O22 -0.00006 0.00026 0.00005
O23 -0.01295 0.00780 -0.00015
O24 0.00379 0.02036 -0.00164
Fe1 -0.00052 -0.00016 0.00004
Fe2 0.00028 -0.00014 0.00022
Fe3 -0.03239 0.00660 -0.01904
Fe4 -0.00027 -0.00041 -0.00027
Fe5 -0.02033 0.02126 0.01576
Fe6 0.00012 -0.00052 0.00014
Fe7 -0.01159 0.00669 -0.00015
Fe8 0.00478 -0.00286 0.00039
Ni1 0.00008 0.00005 -0.00067
Ni2 -0.00016 0.00029 0.00025
Ni3 -0.00018 0.00005 0.00060
Ni4 0.00015 0.00025 -0.00014
Ni5 0.00001 -0.00031 -0.00011
Ni6 0.00003 0.00029 -0.00021
Ni7 -0.00009 0.00031 -0.00017
Ni8 0.00005 0.00017 0.00000
Cu1 0.00044 -0.00042 0.00002
Cu2 -0.00046 0.00042 -0.00040
Cu3 -0.00056 0.00108 0.00201
Cu4 -0.00036 0.00005 0.00001
Cu5 -0.00042 -0.00028 -0.00191
Cu6 -0.00817 0.00507 -0.00005
Cu7 -0.00038 0.00044 0.00002
Cu8 0.00029 -0.00001 0.00041

O18 moved by 0.01299 -0.00751 0.00000
O1 0.00007 0.00035 -0.00006
O2 0.00006 0.00064 -0.00035
O3 0.00040 -0.00106 0.00021
O4 0.00003 -0.00056 -0.00014
O5 -0.00696 0.00445 -0.00025
O6 0.01508 0.01313 -0.00152
O7 0.00034 0.00002 0.00019
O8 -0.00022 -0.00047 0.00015
O9 -0.00017 0.00049 0.00024
O10 -0.00013 0.00028 -0.00039
O11 0.00278 -0.01314 0.01844
O12 0.03330 -0.01905 0.00038
O13 -0.00019 0.00004 -0.00001
O14 -0.00096 -0.00031 -0.00059
O15 -0.00256 0.00109 0.00097
O16 0.00029 -0.00010 0.00009
O17 0.01252 0.00407 -0.01915
O18 -0.12846 0.07658 0.00332
O19 0.00000 -0.00028 0.00029
O20 -0.00020 0.00041 -0.00031
O21 -0.00004 0.00037 0.00034
O22 -0.00021 0.00037 -0.00001
O23 0.01346 -0.00739 -0.00026
O24 -0.00436 -0.01913 0.00207
Fe1 0.00011 -0.00054 0.00002
Fe2 0.00033 0.00014 0.00017
Fe3 0.02877 -0.00707 0.01576
Fe4 -0.00085 -0.00003 -0.00028
Fe5 0.02172 -0.02455 -0.01819
Fe6 -0.00001 -0.00043 -0.00008
Fe7 0.01147 -0.00691 -0.00004
Fe8 -0.00484 0.00284 0.00027
Ni1 0.00010 0.00012 -0.00071
Ni2 -0.00008 0.00021 0.00032
Ni3 -0.00011 0.00002 0.00057
Ni4 0.00006 0.00008 0.00004
Ni5 -0.00006 -0.00028 -0.00013
Ni6 0.00014 0.00046 -0.00043
Ni7 0.00000 -0.00009 0.00034
Ni8 0.00001 0.00013 0.00001
Cu1 -0.00048 0.00010 0.00002
Cu2 0.00005 0.00126 0.00030
Cu3 -0.00018 -0.00048 -0.00190
Cu4 0.00129 -0.00098 -0.00007
Cu5 0.00115 0.00015 0.00197
Cu6 0.00673 -0.00356 -0.00125
Cu7 0.00093 -0.00032 -0.00001
Cu8 -0.00019 -0.00095 -0.00032

O18 moved by 0.00157 0.00000 -0.01492
O1 -0.00009 0.00019 -0.00479
O2 0.00042 0.00137 -0.00460
O3 0.00018 -0.00062 -0.00337
O4 0.00053 -0.00067 -0.00474
O5 -0.01061 -0.01754 -0.01589
O6 0.00404 -0.00005 0.01874
O7 0.00024 -0.00021 -0.00443
O8 -0.00033 -0.00122 -0.00437
O9 -0.00009 -0.00007 -0.00337
O10 -0.00031 0.00059 -0.00480
O11 -0.01085 0.01747 -0.01588
O12 0.00348 0.00016 0.01853
O13 -0.00003 0.00035 -0.00446
O14 -0.00122 -0.00066 -0.00459
O15 0.00032 -0.00066 0.00160
O16 0.00016 -0.00052 -0.00443
O17 0.02353 -0.00036 -0.01933
O18 -0.01647 -0.00117 0.29743
O19 0.00018 -0.00002 -0.00411
O20 0.00022 0.00086 -0.00449
O21 0.00035 -0.00002 -0.00337
O22 -0.00025 0.00045 -0.00450
O23 0.00184 0.00031 -0.00314
O24 -0.00277 0.00054 0.01884
Fe1 -0.00043 -0.00070 0.00621
Fe2 -0.00083 -0.00103 0.00645
Fe3 -0.02123 0.00005 -0.04082
Fe4 -0.00082 -0.00052 0.00597
Fe5 0.01455 -0.02280 -0.04347
Fe6 0.00155 -0.00004 0.00626
Fe7 0.01486 0.02351 -0.04406
Fe8 -0.00056 0.00001 -0.01805
Ni1 0.00013 0.00005 0.00361
Ni2 -0.00006 0.00013 0.00307
Ni3 -0.00012 -0.00002 0.00494
Ni4 0.00017 0.00036 0.00340
Ni5 -0.00003 -0.00033 0.00415
Ni6 0.00016 0.00060 0.00307
Ni7 -0.00041 0.00072 0.00371
Ni8 0.00005 0.00012 0.00445
Cu1 -0.00064 -0.00116 0.00394
Cu2 -0.00007 0.00074 -0.00443
Cu3 -0.00097 0.00128 0.00393
Cu4 0.00043 -0.00033 -0.00426
Cu5 0.00166 -0.00006 0.00426
Cu6 -0.00016 0.00134 -0.14783
Cu7 0.00034 0.00005 0.00327
Cu8 -0.00010 -0.00031 -0.00427

O18 moved by -0.00157 0.00000 0.01492
O1 0.00026 0.00046 0.00464
O2 -0.00045 -0.00001 0.00394
O3 0.00063 -0.00138 0.00404
O4 -0.00022 -0.00037 0.00419
O5 0.01132 0.01762 0.01532
O6 -0.00391 -0.00051 -0.01836
O7 0.00044 0.00031 0.00490
O8 -0.00011 -0.00005 0.00413
O9 -0.00036 0.00107 0.00410
O10 0.00003 -0.00020 0.00436
O11 0.01122 -0.01777 0.01517
O12 -0.00459 0.00083 -0.01816
O13 -0.00030 -0.00032 0.00445
O14 -0.00042 0.00021 0.00400
O15 0.00128 -0.00098 -0.00069
O16 0.00023 0.00034 0.00458
O17 -0.02284 -0.00032 0.01867
O18 0.01559 0.00016 -0.30778
O19 -0.00022 -0.00049 0.00471
O20 -0.00039 -0.00013 0.00387
O21 -0.00056 0.00076 0.00417
O22 -0.00001 0.00017 0.00458
O23 -0.00120 0.00027 0.00269
O24 0.00221 0.00084 -0.01855
Fe1 0.00002 0.00001 -0.00621
Fe2 0.00144 0.00104 -0.00612
Fe3 0.01977 -0.00017 0.03985
Fe4 -0.00030 0.00008 -0.00658
Fe5 -0.01348 0.02070 0.04281
Fe6 -0.00145 -0.00090 -0.00624
Fe7 -0.01370 -0.02142 0.04302
Fe8 0.00055 0.00008 0.01852
Ni1 0.00005 0.00012 -0.00503
Ni2 -0.00019 0.00036 -0.00253
Ni3 -0.00018 0.00010 -0.00380
Ni4 0.00003 -0.00004 -0.00353
Ni5 -0.00002 -0.00025 -0.00442
Ni6 0.00002 0.00014 -0.00373
Ni7 0.00033 -0.00051 -0.00358
Ni8 0.00002 0.00019 -0.00448
Cu1 0.00059 0.00083 -0.00392
Cu2 -0.00033 0.00094 0.00442
Cu3 0.00021 -0.00068 -0.00384
Cu4 0.00050 -0.00062 0.00436
Cu5 -0.00091 -0.00007 -0.00420
Cu6 -0.00109 0.00028 0.16114
Cu7 0.00022 0.00008 -0.00329
Cu8 0.00021 -0.00065 0.00443

O19 moved by 0.00002 -0.01500 0.00000
O1 0.00097 -0.04094 -0.00075
O2 -0.00759 -0.00514 -0.01052
O3 -0.00057 -0.00097 0.00056
O4 0.00042 -0.00290 -0.00025
O5 0.00058 0.00030 -0.00021
O6 0.00010 -0.00030 0.00044
O7 -0.02065 -0.00547 -0.00590
O8 0.00850 -0.00635 0.01176
O9 0.00035 0.00059 0.00067
O10 -0.00695 -0.00169 -0.00912
O11 0.00025 -0.00026 0.00016
O12 -0.00058 0.00051 0.00049
O13 0.01869 -0.00560 0.00456
O14 -0.00062 0.00734 -0.00121
O15 0.00092 0.00052 0.00063
O16 0.00687 -0.00389 0.01007
O17 0.00003 -0.00043 0.00007
O18 0.00019 -0.00052 0.00040
O19 -0.00537 0.12745 0.00214
O20 -0.00162 -0.00601 -0.00163
O21 0.00004 -0.00108 0.00061
O22 -0.00134 0.00847 0.00144
O23 0.00029 0.00039 0.00006
O24 -0.00030 0.00074 0.00042
Fe1 -0.00120 0.00612 -0.00012
Fe2 0.00273 -0.00012 0.00119
Fe3 -0.00009 0.00015 -0.00064
Fe4 0.00440 -0.00575 0.00089
Fe5 0.00009 -0.00005 -0.00013
Fe6 -0.00003 -0.00381 -0.00075
Fe7 -0.00011 0.00004 -0.00047
Fe8 0.00002 -0.00017 0.00007
Ni1 -0.00154 -0.01262 0.00555
Ni2 0.00002 0.00259 -0.00005
Ni3 0.00566 -0.02481 -0.01067
Ni4 -0.00117 -0.00631 0.00038
Ni5 -0.00101 -0.01183 0.00011
Ni6 0.00098 -0.01139 0.00149
Ni7 -0.00166 -0.00024 -0.00145
Ni8 0.00047 0.00387 0.00101
Cu1 -0.00049 -0.00062 0.00139
Cu2 -0.00025 0.00085 -0.00022
Cu3 -0.00006 -0.00019 -0.00137
Cu4 0.00051 -0.00046 -0.00025
Cu5 0.00043 0.00029 0.00016
Cu6 -0.00070 0.00087 -0.00024
Cu7 0.00026 -0.00043 -0.00058
Cu8 0.00004 -0.00055 -0.00014

O19 moved by -0.00002 0.01500 0.00000
O1 -0.00073 0.04135 0.00049
O2 0.00767 0.00648 0.00996
O3 0.00137 -0.00101 0.00004
O4 0.00001 0.00185 -0.00043
O5 0.00038 0.00016 -0.00015
O6 0.00003 -0.00029 0.00004
O7 0.02128 0.00557 0.00631
O8 -0.00879 0.00512 -0.01179
O9 -0.00080 0.00041 0.00003
O10 0.00660 0.00214 0.00859
O11 0.00038 -0.00042 -0.00066
O12 -0.00053 0.00050 -0.00003
O13 -0.01908 0.00560 -0.00462
O14 -0.00086 -0.00779 0.00044
O15 0.00066 -0.00217 0.00016
O16 -0.00658 0.00364 -0.01005
O17 0.00005 -0.00025 -0.00031
O18 0.00019 -0.00042 -0.00007
O19 0.00441 -0.12753 -0.00097
O20 0.00136 0.00667 0.00100
O21 -0.00026 0.00184 0.00019
O22 0.00097 -0.00790 -0.00123
O23 0.00031 0.00019 -0.00050
O24 -0.00028 0.00063 -0.00004
Fe1 0.00065 -0.00682 0.00009
Fe2 -0.00212 0.00015 -0.00085
Fe3 0.00001 -0.00026 -0.00008
Fe4 -0.00629 0.00395 -0.00026
Fe5 -0.00018 0.00004 0.00026
Fe6 0.00013 0.00287 0.00077
Fe7 0.00010 -0.00006 0.00022
Fe8 -0.00001 0.00025 0.00056
Ni1 0.00262 0.01463 -0.00819
Ni2 -0.00025 -0.00210 0.00062
Ni3 -0.00481 0.02293 0.01033
Ni4 0.00076 0.00803 0.00044
Ni5 0.00124 0.01126 -0.00014
Ni6 -0.00095 0.01214 -0.00219
Ni7 0.00158 0.00045 0.00159
Ni8 -0.00031 -0.00356 -0.00095
Cu1 0.00045 0.00030 -0.00136
Cu2 -0.00015 0.00083 0.00013
Cu3 -0.00069 0.00078 0.00147
Cu4 0.00042 -0.00048 0.00027
Cu5 0.00031 -0.00042 -0.00010
Cu6 -0.00069 0.00070 0.00018
Cu7 0.00029 0.00056 0.00057
Cu8 0.00007 -0.00040 0.00024

O19 moved by -0.01299 0.00751 0.00000
O1 0.00480 0.02069 -0.00541
O2 0.00629 -0.00307 0.00004
O3 0.00165 -0.00155 0.00030
O4 -0.00254 0.00082 -0.00074
O5 0.00040 0.00027 -0.00013
O6 0.00006 -0.00027 0.00031
O7 -0.01506 -0.01460 0.00528
O8 -0.00193 0.00872 -0.01173
O9 0.00012 0.00097 0.00028
O10 0.00699 -0.00433 -0.00059
O11 0.00031 -0.00046 -0.00042
O12 -0.00053 0.00048 0.00028
O13 -0.03308 0.01917 -0.00026
O14 -0.01023 -0.00327 0.01207
O15 0.00032 -0.00168 0.00043
O16 0.00121 0.00725 -0.00913
O17 0.00015 -0.00026 0.00014
O18 0.00017 -0.00044 0.00021
O19 0.12046 -0.06769 0.00508
O20 -0.00372 0.00254 -0.00022
O21 -0.00128 0.00126 0.00054
O22 -0.00555 -0.00463 0.00849
O23 0.00038 0.00024 -0.00018
O24 -0.00028 0.00066 0.00022
Fe1 0.00670 -0.00440 0.00010
Fe2 0.00122 0.00219 -0.00115
Fe3 -0.00011 -0.00016 -0.00033
Fe4 -0.01009 0.00615 -0.00079
Fe5 0.00002 0.00010 -0.00008
Fe6 -0.00273 0.00110 0.00028
Fe7 0.00019 -0.00013 -0.00018
Fe8 -0.00020 0.00016 0.00026
Ni1 -0.00922 0.00498 -0.00035
Ni2 -0.00110 -0.00099 0.00153
Ni3 -0.01482 0.01533 0.01080
Ni4 -0.00910 0.00426 0.00211
Ni5 -0.02365 0.00471 -0.01291
Ni6 -0.00982 0.00716 -0.00405
Ni7 0.00191 -0.00101 0.00025
Ni8 0.00245 -0.00127 -0.00014
Cu1 0.00028 -0.00028 -0.00001
Cu2 -0.00013 0.00079 -0.00008
Cu3 -0.00040 0.00093 0.00154
Cu4 0.00050 -0.00044 0.00003
Cu5 -0.00028 -0.00042 -0.00156
Cu6 -0.00072 0.00074 -0.00010
Cu7 -0.00009 0.00030 -0.00003
Cu8 -0.00002 -0.00045 -0.00001

O19 moved by 0.01299 -0.00751 0.00000
O1 -0.00464 -0.02006 0.00518
O2 -0.00637 0.00433 -0.00090
O3 -0.00085 -0.00044 0.00028
O4 0.00283 -0.00197 0.00005
O5 0.00057 0.00019 -0.00024
O6 0.00006 -0.00032 0.00016
O7 0.01573 0.01466 -0.00485
O8 0.00142 -0.01003 0.01164
O9 -0.00058 0.00004 0.00041
O10 -0.00719 0.00480 0.00027
O11 0.00032 -0.00022 -0.00009
O12 -0.00057 0.00054 0.00018
O13 0.03275 -0.01922 0.00025
O14 0.00859 0.00273 -0.01248
O15 0.00126 0.00004 0.00036
O16 -0.00074 -0.00740 0.00916
O17 -0.00007 -0.00042 -0.00038
O18 0.00022 -0.00049 0.00011
O19 -0.12014 0.06812 -0.00332
O20 0.00364 -0.00166 -0.00036
O21 0.00107 -0.00051 0.00025
O22 0.00529 0.00534 -0.00850
O23 0.00022 0.00034 -0.00027
O24 -0.00029 0.00071 0.00015
Fe1 -0.00705 0.00380 -0.00016
Fe2 -0.00065 -0.00218 0.00151
Fe3 0.00003 0.00005 -0.00038
Fe4 0.00894 -0.00658 0.00020
Fe5 -0.00011 -0.00011 0.00021
Fe6 0.00285 -0.00203 -0.00025
Fe7 -0.00020 0.00010 -0.00006
Fe8 0.00020 -0.00007 0.00037
Ni1 0.00926 -0.00500 -0.00089
Ni2 0.00086 0.00146 -0.00097
Ni3 0.01577 -0.01719 -0.01121
Ni4 0.00850 -0.00273 -0.00138
Ni5 0.02127 -0.00515 0.01106
Ni6 0.01158 -0.00648 0.00439
Ni7 -0.00200 0.00122 -0.00009
Ni8 -0.00243 0.00150 0.00018
Cu1 -0.00033 -0.00005 0.00005
Cu2 -0.00027 0.00088 -0.00001
Cu3 -0.00036 -0.00034 -0.00143
Cu4 0.00043 -0.00050 0.00000
Cu5 0.00101 0.00027 0.00161
Cu6 -0.00068 0.00083 0.00004
Cu7 0.00064 -0.00017 0.00004
Cu8 0.00012 -0.00050 0.00012

O19 moved by 0.00157 0.00000 -0.01492
O1 -0.00595 0.00107 0.02181
O2 -0.00660 -0.00930 -0.00868
O3 -0.00015 -0.00084 -0.00381
O4 0.00007 -0.00029 0.00232
O5 0.00056 0.00036 -0.00469
O6 0.00007 -0.00031 -0.00422
O7 0.00712 -0.00231 0.02113
O8 -0.00898 0.01161 -0.01163
O9 -0.00007 0.00012 -0.00379
O10 -0.00670 -0.00804 -0.01059
O11 0.00038 -0.00048 -0.00471
O12 -0.00054 0.00053 -0.00427
O13 0.00526 0.00248 0.02092
O14 0.01587 -0.00111 -0.01448
O15 0.00097 -0.00032 -0.00371
O16 -0.00534 0.00878 -0.00955
O17 -0.00014 -0.00037 -0.00465
O18 0.00019 -0.00046 -0.00427
O19 -0.00863 0.00211 0.15996
O20 0.00131 0.00113 0.00116
O21 0.00036 -0.00032 -0.00535
O22 0.01095 0.00153 -0.01117
O23 0.00028 0.00024 -0.00459
O24 -0.00031 0.00068 -0.00435
Fe1 -0.00091 -0.00022 -0.02023
Fe2 0.00098 -0.00160 0.00644
Fe3 -0.00006 -0.00009 0.00466
Fe4 -0.00201 -0.00212 -0.02373
Fe5 -0.00008 -0.00009 0.00511
Fe6 -0.00001 -0.00008 0.00704
Fe7 -0.00001 0.00006 0.00494
Fe8 0.00007 0.00005 0.00538
Ni1 0.00372 0.00411 -0.02559
Ni2 -0.00146 0.00014 0.00350
Ni3 0.00714 -0.00976 -0.02994
Ni4 0.00232 -0.00115 -0.01984
Ni5 -0.00778 -0.00019 -0.02744
Ni6 -0.00271 0.00156 -0.02297
Ni7 0.00065 0.00137 0.00342
Ni8 -0.00017 0.00013 -0.01181
Cu1 -0.00042 -0.00078 0.00400
Cu2 -0.00021 0.00081 0.00378
Cu3 -0.00071 0.00107 0.00424
Cu4 0.00045 -0.00043 0.00386
Cu5 0.00137 0.00016 0.00460
Cu6 -0.00067 0.00077 0.00379
Cu7 0.00046 0.00035 0.00387
Cu8 0.00003 -0.00044 0.00412

O19 moved by -0.00157 0.00000 0.01492
O1 0.00612 -0.00041 -0.02207
O2 0.00670 0.01086 0.00810
O3 0.00094 -0.00114 0.00441
O4 0.00026 -0.00076 -0.00278
O5 0.00040 0.00010 0.00432
O6 0.00006 -0.00028 0.00469
O7 -0.00642 0.00242 -0.02075
O8 0.00881 -0.01317 0.01165
O9 -0.00038 0.00088 0.00449
O10 0.00628 0.00825 0.00993
O11 0.00025 -0.00020 0.00420
O12 -0.00056 0.00048 0.00473
O13 -0.00559 -0.00247 -0.02095
O14 -0.01796 0.00074 0.01429
O15 0.00060 -0.00131 0.00450
O16 0.00561 -0.00880 0.00951
O17 0.00022 -0.00032 0.00441
O18 0.00019 -0.00047 0.00459
O19 0.00857 -0.00202 -0.15945
O20 -0.00150 -0.00042 -0.00195
O21 -0.00057 0.00107 0.00611
O22 -0.01095 -0.00089 0.01099
O23 0.00032 0.00034 0.00413
O24 -0.00027 0.00069 0.00472
Fe1 0.00053 -0.00045 0.02049
Fe2 -0.00037 0.00155 -0.00608
Fe3 -0.00001 -0.00003 -0.00537
Fe4 0.00019 0.00042 0.02425
Fe5 -0.00001 0.00007 -0.00498
Fe6 0.00013 -0.00087 -0.00699
Fe7 0.00000 -0.00009 -0.00518
Fe8 -0.00007 0.00004 -0.00475
Ni1 -0.00295 -0.00286 0.02329
Ni2 0.00119 0.00035 -0.00295
Ni3 -0.00657 0.00842 0.02996
Ni4 -0.00263 0.00241 0.02062
Ni5 0.00685 -0.00034 0.02658
Ni6 0.00362 -0.00082 0.02295
Ni7 -0.00073 -0.00112 -0.00328
Ni8 0.00022 0.00018 0.01169
Cu1 0.00038 0.00047 -0.00396
Cu2 -0.00020 0.00087 -0.00386
Cu3 -0.00004 -0.00049 -0.00414
Cu4 0.00048 -0.00050 -0.00384
Cu5 -0.00066 -0.00031 -0.00457
Cu6 -0.00073 0.00079 -0.00385
Cu7 0.00009 -0.00023 -0.00386
Cu8 0.00008 -0.00051 -0.00401

O20 moved by 0.00002 -0.01500 0.00000
O1 -0.00074 0.00843 0.00062
O2 0.01603 -0.00256 0.00071
O3 0.00035 -0.00103 0.00073
O4 0.00004 -0.00195 0.00030
O5 0.00045 0.00011 0.00030
O6 -0.00004 -0.00028 0.00053
O7 0.00867 -0.00493 0.01213
O8 -0.02055 -0.00577 -0.00489
O9 -0.00020 0.00056 0.00093
O10 -0.00074 0.00030 0.00018
O11 0.00031 -0.00041 0.00023
O12 -0.00041 0.00065 0.00096
O13 -0.00796 -0.00538 -0.01103
O14 0.00234 -0.03821 -0.00261
O15 0.00080 -0.00075 0.00091
O16 0.00115 -0.00009 0.00082
O17 0.00007 -0.00041 0.00024
O18 0.00022 -0.00031 0.00065
O19 -0.00121 -0.00653 0.00091
O20 0.01164 0.19655 -0.01909
O21 -0.00014 0.00032 0.00091
O22 -0.00034 0.00160 0.00075
O23 0.00026 0.00458 0.00052
O24 -0.00034 0.00055 0.00071
Fe1 -0.00226 0.00202 0.00036
Fe2 0.00041 -0.00003 -0.00057
Fe3 -0.00037 0.00006 -0.00100
Fe4 -0.03653 -0.07217 0.04112
Fe5 0.00020 -0.00043 -0.00047
Fe6 0.00006 -0.00063 -0.00075
Fe7 -0.00001 0.00022 -0.00074
Fe8 0.00007 0.00002 -0.00009
Ni1 -0.00152 0.00014 -0.00213
Ni2 -0.00012 0.00030 -0.00012
Ni3 0.00189 -0.00046 0.00125
Ni4 0.02457 -0.05348 -0.02626
Ni5 -0.00038 0.00250 -0.00029
Ni6 0.00454 -0.01093 0.00454
Ni7 -0.00009 0.00011 -0.00037
Ni8 -0.00004 -0.00266 0.00023
Cu1 0.00033 0.00000 -0.00010
Cu2 -0.00021 0.00085 -0.00044
Cu3 -0.00073 0.00038 0.00102
Cu4 0.00048 -0.00046 -0.00047
Cu5 0.00039 -0.00050 0.00107
Cu6 -0.00070 0.00081 -0.00047
Cu7 0.00029 -0.01006 -0.00137
Cu8 0.00005 -0.00049 -0.00039

O20 moved by -0.00002 0.01500 0.00000
O1 0.00087 -0.00786 -0.00077
O2 -0.01608 0.00386 -0.00137
O3 0.00045 -0.00095 -0.00014
O4 0.00029 0.00091 -0.00091
O5 0.00052 0.00035 -0.00069
O6 0.00017 -0.00031 -0.00008
O7 -0.00818 0.00496 -0.01187
O8 0.02029 0.00455 0.00472
O9 -0.00025 0.00044 -0.00025
O10 0.00047 0.00009 -0.00065
O11 0.00032 -0.00027 -0.00075
O12 -0.00069 0.00037 -0.00051
O13 0.00754 0.00546 0.01093
O14 -0.00406 0.03815 0.00206
O15 0.00077 -0.00090 -0.00014
O16 -0.00076 -0.00011 -0.00071
O17 0.00000 -0.00028 -0.00049
O18 0.00016 -0.00062 -0.00035
O19 0.00126 0.00615 -0.00039
O20 -0.01854 -0.19703 0.02649
O21 -0.00007 0.00043 -0.00015
O22 0.00008 -0.00099 -0.00070
O23 0.00033 -0.00395 -0.00082
O24 -0.00024 0.00082 -0.00035
Fe1 0.00204 -0.00262 -0.00029
Fe2 0.00020 0.00003 0.00095
Fe3 0.00029 -0.00017 0.00031
Fe4 0.03913 0.07671 -0.04577
Fe5 -0.00028 0.00042 0.00062
Fe6 0.00005 -0.00031 0.00081
Fe7 0.00000 -0.00025 0.00051
Fe8 -0.00007 0.00006 0.00073
Ni1 0.00170 0.00003 0.00074
Ni2 -0.00012 0.00019 0.00069
Ni3 -0.00221 0.00056 -0.00009
Ni4 -0.02176 0.04974 0.02327
Ni5 0.00035 -0.00310 0.00005
Ni6 -0.00400 0.01152 -0.00504
Ni7 0.00000 0.00011 0.00053
Ni8 0.00011 0.00298 -0.00024
Cu1 -0.00039 -0.00032 0.00014
Cu2 -0.00019 0.00083 0.00037
Cu3 -0.00001 0.00022 -0.00096
Cu4 0.00045 -0.00048 0.00051
Cu5 0.00033 0.00039 -0.00110
Cu6 -0.00070 0.00076 0.00042
Cu7 0.00035 0.01002 0.00016
Cu8 0.00006 -0.00046 0.00051

O20 moved by -0.01299 0.00751 0.00000
O1 -0.00759 -0.00364 0.01111
O2 -0.02583 0.01618 -0.00064
O3 0.00049 -0.00102 0.00033
O4 -0.00085 0.00006 -0.00027
O5 0.00040 0.00027 -0.00013
O6 0.00008 -0.00043 0.00049
O7 -0.00010 0.00855 -0.01100
O8 -0.01406 -0.01274 0.00287
O9 -0.00021 0.00054 0.00032
O10 0.00079 -0.00034 -0.00027
O11 0.00023 -0.00028 -0.00036
O12 -0.00064 0.00057 0.00026
O13 0.00613 -0.00372 -0.00006
O14 0.00219 0.01723 -0.00278
O15 0.00074 -0.00088 0.00048
O16 0.00054 0.00038 0.00000
O17 -0.00004 -0.00031 0.00006
O18 0.00031 -0.00052 0.00019
O19 -0.00387 0.00157 0.00072
O20 0.13880 -0.08229 0.00292
O21 -0.00018 0.00043 0.00042
O22 -0.00041 -0.00022 0.00012
O23 0.00403 -0.00190 -0.00008
O24 -0.00017 0.00073 0.00001
Fe1 0.00474 -0.00338 0.00002
Fe2 0.00033 0.00000 0.00017
Fe3 -0.00023 -0.00019 -0.00030
Fe4 -0.00654 0.00539 -0.00214
Fe5 -0.00002 0.00022 -0.00009
Fe6 0.00001 -0.00046 0.00001
Fe7 0.00022 -0.00015 -0.00016
Fe8 -0.00013 0.00012 0.00028
Ni1 0.00234 -0.00125 -0.00070
Ni2 -0.00013 0.00024 0.00023
Ni3 0.00045 0.00196 -0.00012
Ni4 -0.03309 0.04684 0.02636
Ni5 -0.00137 -0.00166 0.00062
Ni6 -0.05622 0.00667 -0.02796
Ni7 -0.00002 0.00011 0.00006
Ni8 -0.00228 0.00145 -0.00004
Cu1 -0.00037 0.00002 -0.00001
Cu2 -0.00019 0.00083 -0.00010
Cu3 -0.00036 0.00004 0.00007
Cu4 0.00046 -0.00046 -0.00001
Cu5 0.00057 0.00008 -0.00002
Cu6 -0.00069 0.00078 -0.00006
Cu7 -0.00837 0.00520 -0.00090
Cu8 0.00006 -0.00047 0.00005

O20 moved by 0.01299 -0.00751 0.00000
O1 0.00779 0.00436 -0.01144
O2 0.02581 -0.01480 -0.00016
O3 0.00032 -0.00097 0.00027
O4 0.00117 -0.00111 -0.00031
O5 0.00056 0.00019 -0.00023
O6 0.00005 -0.00017 -0.00002
O7 0.00085 -0.00840 0.01131
O8 0.01364 0.01157 -0.00310
O9 -0.00024 0.00047 0.00038
O10 -0.00107 0.00073 -0.00020
O11 0.00040 -0.00040 -0.00016
O12 -0.00046 0.00045 0.00020
O13 -0.00644 0.00378 0.00011
O14 -0.00374 -0.01760 0.00219
O15 0.00083 -0.00077 0.00031
O16 -0.00014 -0.00057 0.00013
O17 0.00012 -0.00038 -0.00031
O18 0.00008 -0.00041 0.00013
O19 0.00376 -0.00219 -0.00014
O20 -0.13609 0.08829 0.00241
O21 -0.00003 0.00032 0.00036
O22 0.00014 0.00084 -0.00004
O23 -0.00341 0.00250 -0.00019
O24 -0.00041 0.00063 0.00037
Fe1 -0.00524 0.00257 0.00008
Fe2 0.00028 -0.00001 0.00018
Fe3 0.00014 0.00007 -0.00041
Fe4 0.00489 -0.00683 0.00211
Fe5 -0.00006 -0.00024 0.00021
Fe6 0.00009 -0.00048 0.00003
Fe7 -0.00023 0.00014 -0.00008
Fe8 0.00013 -0.00003 0.00035
Ni1 -0.00216 0.00143 -0.00070
Ni2 -0.00012 0.00026 0.00032
Ni3 -0.00076 -0.00187 0.00127
Ni4 0.03511 -0.05053 -0.02910
Ni5 0.00132 0.00107 -0.00088
Ni6 0.05225 -0.00628 0.02482
Ni7 -0.00006 0.00011 0.00009
Ni8 0.00234 -0.00114 0.00002
Cu1 0.00033 -0.00033 -0.00001
Cu2 -0.00021 0.00085 0.00001
Cu3 -0.00039 0.00056 0.00003
Cu4 0.00047 -0.00047 0.00003
Cu5 0.00016 -0.00022 0.00008
Cu6 -0.00070 0.00079 0.00001
Cu7 0.00885 -0.00518 -0.00042
Cu8 0.00005 -0.00048 0.00005

O20 moved by 0.00157 0.00000 -0.01492
O1 0.01691 0.00036 -0.01490
O2 0.00256 0.00010 0.01799
O3 0.00017 -0.00079 -0.00399
O4 0.00056 -0.00074 -0.00602
O5 0.00049 0.00023 -0.00382
O6 -0.00011 0.00002 -0.00411
O7 -0.00868 0.01299 -0.01207
O8 0.00589 -0.00075 0.01845
O9 0.00004 0.00003 -0.00403
O10 -0.00028 0.00036 -0.00467
O11 0.00042 -0.00033 -0.00405
O12 -0.00070 0.00022 -0.00417
O13 -0.00619 -0.00922 -0.00847
O14 -0.00422 0.00239 0.01835
O15 0.00074 -0.00053 -0.00392
O16 0.00008 -0.00033 -0.00417
O17 0.00001 -0.00024 -0.00392
O18 0.00017 -0.00045 -0.00404
O19 -0.00017 -0.00144 0.00175
O20 -0.03123 -0.02409 0.28258
O21 0.00024 -0.00020 -0.00399
O22 -0.00004 0.00040 -0.00442
O23 0.00001 0.00058 0.00024
O24 0.00003 0.00068 -0.00417
Fe1 -0.00013 0.00068 -0.01794
Fe2 -0.00019 0.00085 0.00660
Fe3 0.00162 -0.00008 0.00472
Fe4 0.02762 0.04971 -0.05325
Fe5 -0.00087 0.00135 0.00514
Fe6 -0.00026 0.00005 0.00610
Fe7 -0.00083 -0.00142 0.00498
Fe8 0.00002 0.00006 0.00429
Ni1 0.00083 0.00191 0.00345
Ni2 0.00018 0.00008 0.00391
Ni3 0.00055 -0.00249 0.00447
Ni4 0.01908 -0.03249 -0.04200
Ni5 -0.00186 -0.00049 0.00356
Ni6 -0.02477 0.00099 -0.03678
Ni7 -0.00004 -0.00024 0.00373
Ni8 0.00064 0.00044 0.00596
Cu1 0.00009 -0.00001 -0.00439
Cu2 -0.00021 0.00082 0.00368
Cu3 -0.00058 0.00001 -0.00435
Cu4 0.00044 -0.00046 0.00380
Cu5 0.00019 -0.00044 -0.00432
Cu6 -0.00067 0.00076 0.00370
Cu7 0.00235 0.00176 -0.14935
Cu8 0.00006 -0.00046 0.00384

O20 moved by -0.00157 0.00000 0.01492
O1 -0.01634 0.00019 0.01436
O2 -0.00263 0.00124 -0.01885
O3 0.00063 -0.00119 0.00462
O4 -0.00023 -0.00031 0.00543
O5 0.00047 0.00023 0.00349
O6 0.00023 -0.00061 0.00462
O7 0.00912 -0.01266 0.01229
O8 -0.00627 -0.00048 -0.01878
O9 -0.00049 0.00098 0.00475
O10 0.00001 0.00004 0.00425
O11 0.00022 -0.00035 0.00359
O12 -0.00040 0.00079 0.00466
O13 0.00576 0.00906 0.00836
O14 0.00259 -0.00279 -0.01903
O15 0.00083 -0.00111 0.00473
O16 0.00031 0.00012 0.00433
O17 0.00007 -0.00044 0.00373
O18 0.00021 -0.00049 0.00439
O19 0.00011 0.00087 -0.00104
O20 0.02964 0.02440 -0.29493
O21 -0.00046 0.00096 0.00480
O22 -0.00023 0.00021 0.00455
O23 0.00062 -0.00001 -0.00056
O24 -0.00061 0.00069 0.00458
Fe1 -0.00029 -0.00135 0.01785
Fe2 0.00080 -0.00085 -0.00628
Fe3 -0.00171 -0.00004 -0.00546
Fe4 -0.02743 -0.04761 0.05228
Fe5 0.00079 -0.00138 -0.00504
Fe6 0.00037 -0.00100 -0.00611
Fe7 0.00083 0.00140 -0.00526
Fe8 -0.00002 0.00002 -0.00368
Ni1 -0.00063 -0.00169 -0.00488
Ni2 -0.00043 0.00042 -0.00338
Ni3 -0.00085 0.00254 -0.00335
Ni4 -0.01787 0.03091 0.04118
Ni5 0.00178 -0.00012 -0.00385
Ni6 0.02392 -0.00025 0.03599
Ni7 -0.00005 0.00046 -0.00360
Ni8 -0.00056 -0.00011 -0.00600
Cu1 -0.00013 -0.00031 0.00452
Cu2 -0.00020 0.00086 -0.00379
Cu3 -0.00017 0.00059 0.00452
Cu4 0.00049 -0.00048 -0.00380
Cu5 0.00054 0.00031 0.00444
Cu6 -0.00072 0.00081 -0.00378
Cu7 -0.00174 -0.00181 0.16290
Cu8 0.00004 -0.00049 -0.00376

O21 moved by 0.00002 -0.01500 0.00000
O1 0.00029 0.00165 -0.00086
O2 -0.00004 0.00074 -0.00097
O3 0.02141 -0.00594 0.00492
O4 0.00159 -0.00692 -0.00096
O5 0.00034 0.00037 -0.00094
O6 0.00004 -0.00034 -0.00032
O7 0.00091 0.00011 -0.00018
O8 -0.00018 -0.00068 -0.00058
O9 -0.01592 -0.00159 -0.00105
O10 -0.00880 -0.00538 -0.01286
O11 0.00041 -0.00033 -0.00060
O12 -0.00053 0.00037 -0.00033
O13 -0.00111 0.00002 -0.00080
O14 -0.00082 -0.00017 -0.00084
O15 -0.00217 -0.03850 0.00275
O16 0.00777 -0.00568 0.01117
O17 0.00003 -0.00017 -0.00063
O18 0.00016 -0.00052 -0.00024
O19 0.00015 -0.00172 -0.00037
O20 -0.00004 0.00032 -0.00090
O21 -0.01671 0.19680 0.01875
O22 0.00105 0.00860 -0.00112
O23 0.00037 0.00016 -0.00079
O24 -0.00024 0.00492 -0.00055
Fe1 -0.00022 -0.00050 0.00082
Fe2 0.03734 -0.07280 -0.04165
Fe3 -0.00012 -0.00008 0.00007
Fe4 -0.00068 -0.00026 0.00053
Fe5 -0.00028 -0.00044 0.00067
Fe6 0.00233 0.00115 0.00028
Fe7 0.00004 0.00019 0.00054
Fe8 0.00027 0.00017 0.00102
Ni1 -0.00199 -0.00041 -0.00138
Ni2 -0.00376 -0.01170 -0.00241
Ni3 0.00145 0.00002 0.00205
Ni4 0.00014 0.00019 0.00040
Ni5 -0.00004 0.00268 -0.00012
Ni6 0.00012 0.00045 0.00011
Ni7 -0.02263 -0.05248 0.02560
Ni8 0.00019 -0.00277 -0.00013
Cu1 -0.00004 -0.00015 0.00053
Cu2 0.00026 0.00091 -0.00104
Cu3 -0.00037 0.00031 0.00048
Cu4 0.00017 -0.00029 0.00026
Cu5 0.00037 -0.00005 0.00049
Cu6 -0.00079 0.00030 -0.00106
Cu7 0.00028 0.00005 0.00048
Cu8 -0.00008 -0.01047 0.00179

O21 moved by -0.00002 0.01500 0.00000
O1 -0.00011 -0.00102 0.00067
O2 0.00001 0.00064 0.00028
O3 -0.02076 0.00398 -0.00440
O4 -0.00136 0.00602 0.00044
O5 0.00062 0.00008 0.00058
O6 0.00009 -0.00025 0.00081
O7 -0.00022 -0.00001 0.00062
O8 -0.00025 -0.00058 0.00036
O9 0.01548 0.00252 0.00170
O10 0.00872 0.00572 0.01257
O11 0.00022 -0.00035 0.00010
O12 -0.00058 0.00064 0.00081
O13 0.00079 -0.00002 0.00079
O14 -0.00081 -0.00028 0.00027
O15 0.00381 0.03725 -0.00199
O16 -0.00730 0.00555 -0.01097
O17 0.00005 -0.00051 0.00040
O18 0.00022 -0.00042 0.00056
O19 -0.00021 0.00120 0.00099
O20 -0.00012 0.00042 0.00025
O21 0.02332 -0.19731 -0.02612
O22 -0.00128 -0.00805 0.00114
O23 0.00023 0.00042 0.00035
O24 -0.00032 -0.00351 0.00078
Fe1 -0.00020 -0.00019 -0.00080
Fe2 -0.04054 0.07784 0.04620
Fe3 0.00005 -0.00005 -0.00079
Fe4 -0.00045 -0.00018 -0.00111
Fe5 0.00018 0.00043 -0.00056
Fe6 -0.00241 -0.00203 -0.00028
Fe7 -0.00005 -0.00022 -0.00080
Fe8 -0.00027 -0.00008 -0.00041
Ni1 0.00220 0.00059 -0.00003
Ni2 0.00310 0.01209 0.00284
Ni3 -0.00176 0.00006 -0.00090
Ni4 0.00007 0.00014 -0.00052
Ni5 -0.00003 -0.00328 -0.00015
Ni6 0.00006 0.00030 -0.00077
Ni7 0.02003 0.04861 -0.02260
Ni8 -0.00014 0.00309 0.00013
Cu1 0.00000 -0.00017 -0.00051
Cu2 -0.00068 0.00078 0.00099
Cu3 -0.00039 0.00029 -0.00039
Cu4 0.00077 -0.00064 -0.00024
Cu5 0.00036 -0.00009 -0.00045
Cu6 -0.00059 0.00129 0.00109
Cu7 0.00027 0.00008 -0.00048
Cu8 0.00011 0.00934 -0.00048

O21 moved by -0.01299 0.00751 0.00000
O1 -0.00038 -0.00048 0.00073
O2 0.00003 0.00060 0.00022
O3 -0.03409 0.01536 -0.00212
O4 -0.00487 0.00400 0.00044
O5 0.00054 0.00003 0.00058
O6 0.00001 -0.00030 0.00064
O7 0.00070 0.00051 0.00058
O8 -0.00017 -0.00055 0.00037
O9 -0.00987 -0.01207 0.00167
O10 0.00790 -0.00307 0.00093
O11 0.00024 -0.00022 0.00032
O12 -0.00066 0.00060 0.00082
O13 0.00112 -0.00053 0.00071
O14 -0.00084 -0.00023 0.00034
O15 0.00704 0.02000 -0.00432
O16 -0.00120 0.00910 -0.01099
O17 0.00018 -0.00044 0.00041
O18 0.00014 -0.00047 0.00075
O19 -0.00122 0.00060 0.00094
O20 -0.00019 0.00037 0.00026
O21 0.15762 -0.11867 -0.02638
O22 -0.00901 -0.00432 0.01254
O23 0.00035 0.00037 0.00014
O24 0.00335 -0.00138 0.00079
Fe1 -0.00025 -0.00022 -0.00079
Fe2 -0.04665 0.07417 0.04617
Fe3 -0.00010 -0.00013 -0.00079
Fe4 -0.00043 -0.00020 -0.00110
Fe5 0.00020 0.00017 -0.00067
Fe6 0.00265 0.00088 -0.00039
Fe7 0.00021 -0.00008 -0.00081
Fe8 -0.00050 0.00007 -0.00032
Ni1 0.00271 -0.00136 -0.00076
Ni2 -0.05075 0.00712 -0.02169
Ni3 0.00056 0.00138 -0.00089
Ni4 0.00008 0.00015 -0.00051
Ni5 -0.00152 -0.00183 0.00056
Ni6 0.00007 0.00031 -0.00080
Ni7 -0.01182 0.00325 0.00261
Ni8 -0.00242 0.00178 0.00012
Cu1 -0.00001 -0.00017 -0.00051
Cu2 -0.00071 0.00100 0.00112
Cu3 -0.00038 0.00031 -0.00043
Cu4 0.00045 -0.00082 -0.00021
Cu5 0.00037 -0.00008 -0.00046
Cu6 -0.00041 0.00116 0.00099
Cu7 0.00028 0.00008 -0.00047
Cu8 -0.00843 0.00439 -0.00033

O21 moved by 0.01299 -0.00751 0.00000
O1 0.00055 0.00111 -0.00092
O2 -0.00006 0.00077 -0.00091
O3 0.03450 -0.01720 0.00270
O4 0.00510 -0.00490 -0.00096
O5 0.00042 0.00042 -0.00094
O6 0.00012 -0.00030 -0.00016
O7 -0.00002 -0.00042 -0.00014
O8 -0.00026 -0.00072 -0.00059
O9 0.00948 0.01303 -0.00102
O10 -0.00814 0.00339 -0.00145
O11 0.00040 -0.00047 -0.00082
O12 -0.00044 0.00042 -0.00033
O13 -0.00145 0.00053 -0.00071
O14 -0.00079 -0.00022 -0.00091
O15 -0.00540 -0.02150 0.00503
O16 0.00149 -0.00933 0.01119
O17 -0.00011 -0.00025 -0.00065
O18 0.00025 -0.00047 -0.00042
O19 0.00116 -0.00112 -0.00032
O20 0.00003 0.00038 -0.00091
O21 -0.16011 0.11288 0.01908
O22 0.00869 0.00475 -0.01229
O23 0.00025 0.00021 -0.00059
O24 -0.00398 0.00276 -0.00056
Fe1 -0.00017 -0.00047 0.00081
Fe2 0.04480 -0.06837 -0.04163
Fe3 0.00003 0.00001 0.00007
Fe4 -0.00070 -0.00025 0.00051
Fe5 -0.00030 -0.00018 0.00078
Fe6 -0.00251 -0.00162 0.00039
Fe7 -0.00021 0.00005 0.00056
Fe8 0.00051 0.00002 0.00093
Ni1 -0.00250 0.00155 -0.00065
Ni2 0.05524 -0.00651 0.02505
Ni3 -0.00086 -0.00130 0.00204
Ni4 0.00013 0.00018 0.00039
Ni5 0.00144 0.00123 -0.00082
Ni6 0.00011 0.00044 0.00014
Ni7 0.01203 -0.00270 -0.00260
Ni8 0.00247 -0.00145 -0.00012
Cu1 -0.00004 -0.00014 0.00053
Cu2 0.00027 0.00068 -0.00112
Cu3 -0.00037 0.00029 0.00052
Cu4 0.00046 -0.00013 0.00023
Cu5 0.00036 -0.00005 0.00051
Cu6 -0.00098 0.00043 -0.00101
Cu7 0.00027 0.00005 0.00046
Cu8 0.00873 -0.00536 0.00165

O21 moved by 0.00157 0.00000 -0.01492
O1 0.00018 0.00026 -0.00464
O2 0.00026 0.00111 -0.00475
O3 0.00682 -0.00119 0.01847
O4 0.00020 0.00016 0.00082
O5 0.00033 0.00053 -0.00460
O6 0.00016 -0.00032 -0.00354
O7 0.00013 -0.00013 -0.00422
O8 -0.00049 -0.00096 -0.00448
O9 0.00273 0.00075 0.01882
O10 -0.00906 -0.01308 -0.01300
O11 0.00015 -0.00065 -0.00464
O12 -0.00054 0.00051 -0.00354
O13 -0.00025 0.00022 -0.00428
O14 -0.00088 -0.00066 -0.00468
O15 -0.00288 -0.00333 0.01901
O16 -0.00583 0.00865 -0.00792
O17 0.00001 -0.00033 -0.00434
O18 0.00019 -0.00055 -0.00368
O19 0.00039 -0.00007 -0.00544
O20 0.00028 0.00091 -0.00475
O21 -0.03069 0.02450 0.29413
O22 0.01659 0.00046 -0.01457
O23 0.00063 0.00029 -0.00461
O24 -0.00052 0.00029 0.00060
Fe1 -0.00047 -0.00072 0.00625
Fe2 0.02856 -0.04740 -0.05226
Fe3 -0.00003 -0.00005 0.00364
Fe4 -0.00103 -0.00090 0.00628
Fe5 -0.00085 -0.00140 0.00521
Fe6 0.00044 -0.00193 -0.01748
Fe7 -0.00084 0.00137 0.00499
Fe8 0.00166 0.00001 0.00544
Ni1 0.00066 0.00249 0.00321
Ni2 -0.02374 0.00195 -0.03607
Ni3 0.00060 -0.00174 0.00478
Ni4 0.00008 0.00058 0.00356
Ni5 -0.00210 0.00012 0.00354
Ni6 0.00038 0.00062 0.00325
Ni7 0.01648 0.03025 -0.04120
Ni8 0.00062 -0.00030 0.00593
Cu1 -0.00005 -0.00018 0.00383
Cu2 -0.00036 0.00115 -0.00448
Cu3 -0.00038 0.00032 0.00380
Cu4 0.00057 -0.00061 -0.00432
Cu5 0.00039 -0.00005 0.00378
Cu6 -0.00091 0.00110 -0.00444
Cu7 0.00029 0.00004 0.00382
Cu8 0.00208 -0.00197 -0.16124

O21 moved by -0.00157 0.00000 0.01492
O1 0.00001 0.00037 0.00438
O2 -0.00028 0.00027 0.00401
O3 -0.00605 -0.00078 -0.01777
O4 0.00013 -0.00125 -0.00151
O5 0.00064 -0.00007 0.00419
O6 -0.00003 -0.00027 0.00397
O7 0.00055 0.00022 0.00461
O8 0.00005 -0.00030 0.00423
O9 -0.00314 0.00022 -0.01799
O10 0.00903 0.01369 0.01273
O11 0.00048 -0.00003 0.00409
O12 -0.00056 0.00050 0.00395
O13 -0.00008 -0.00023 0.00423
O14 -0.00075 0.00020 0.00407
O15 0.00446 0.00173 -0.01812
O16 0.00633 -0.00899 0.00813
O17 0.00006 -0.00035 0.00407
O18 0.00020 -0.00039 0.00395
O19 -0.00045 -0.00046 0.00603
O20 -0.00043 -0.00016 0.00404
O21 0.03193 -0.02427 -0.28186
O22 -0.01725 0.00009 0.01498
O23 -0.00002 0.00028 0.00412
O24 -0.00008 0.00106 -0.00036
Fe1 0.00005 0.00002 -0.00617
Fe2 -0.02936 0.05003 0.05308
Fe3 -0.00005 -0.00007 -0.00432
Fe4 -0.00010 0.00046 -0.00680
Fe5 0.00076 0.00137 -0.00504
Fe6 -0.00034 0.00101 0.01765
Fe7 0.00082 -0.00138 -0.00520
Fe8 -0.00163 0.00007 -0.00478
Ni1 -0.00047 -0.00235 -0.00457
Ni2 0.02449 -0.00152 0.03681
Ni3 -0.00091 0.00186 -0.00359
Ni4 0.00013 -0.00025 -0.00364
Ni5 0.00207 -0.00072 -0.00375
Ni6 -0.00020 0.00013 -0.00387
Ni7 -0.01750 -0.03191 0.04203
Ni8 -0.00058 0.00063 -0.00591
Cu1 0.00000 -0.00014 -0.00377
Cu2 -0.00005 0.00054 0.00433
Cu3 -0.00037 0.00028 -0.00368
Cu4 0.00035 -0.00033 0.00426
Cu5 0.00034 -0.00009 -0.00370
Cu6 -0.00049 0.00048 0.00431
Cu7 0.00026 0.00008 -0.00379
Cu8 -0.00203 0.00086 0.14791

O22 moved by 0.00002 -0.01500 0.00000
O1 0.00020 -0.00230 -0.00011
O2 0.00050 0.00067 -0.00012
O3 0.00760 -0.00566 0.01491
O4 0.00073 -0.04151 -0.00115
O5 0.00045 0.00024 -0.00001
O6 -0.00002 -0.00026 0.00055
O7 -0.00634 -0.00260 -0.00805
O8 -0.00113 -0.00060 0.00001
O9 -0.00698 -0.00477 -0.01312
O10 -0.02212 -0.00627 -0.00569
O11 0.00036 -0.00034 -0.00015
O12 -0.00042 0.00055 0.00007
O13 0.00608 -0.00420 0.00900
O14 -0.00065 -0.00162 -0.00017
O15 -0.00133 -0.00813 -0.00081
O16 0.01962 -0.00588 0.00434
O17 0.00003 -0.00028 0.00002
O18 0.00018 -0.00037 0.00030
O19 -0.00100 0.00795 0.00135
O20 0.00006 0.00167 -0.00023
O21 -0.00059 0.00871 0.00061
O22 -0.00551 0.13598 0.00125
O23 0.00030 0.00023 -0.00009
O24 -0.00030 0.00058 0.00031
Fe1 0.00002 0.00306 -0.00037
Fe2 0.00872 -0.00375 -0.00011
Fe3 -0.00006 0.00018 -0.00051
Fe4 0.00170 -0.00058 0.00094
Fe5 0.00012 -0.00002 0.00000
Fe6 0.00228 -0.01323 0.00257
Fe7 -0.00012 0.00000 -0.00038
Fe8 -0.00002 -0.00021 0.00017
Ni1 0.00760 -0.02609 -0.01277
Ni2 -0.00054 0.00477 0.00011
Ni3 -0.00565 -0.01828 0.01057
Ni4 -0.00137 -0.00039 -0.00128
Ni5 0.00042 0.00261 0.00066
Ni6 0.00001 -0.00171 -0.00065
Ni7 -0.00138 -0.00755 -0.00132
Ni8 -0.00113 -0.01065 -0.00013
Cu1 0.00002 -0.00016 -0.00017
Cu2 0.00025 0.00055 -0.00161
Cu3 -0.00042 0.00029 -0.00004
Cu4 -0.00026 -0.00076 0.00179
Cu5 0.00036 -0.00015 -0.00010
Cu6 -0.00068 0.00035 -0.00034
Cu7 0.00027 0.00014 -0.00010
Cu8 0.00007 -0.00001 0.00007

O22 moved by -0.00002 0.01500 0.00000
O1 -0.00012 0.00294 -0.00002
O2 -0.00052 0.00072 -0.00059
O3 -0.00693 0.00362 -0.01451
O4 -0.00043 0.04069 0.00058
O5 0.00051 0.00022 -0.00036
O6 0.00015 -0.00033 -0.00008
O7 0.00709 0.00265 0.00855
O8 0.00070 -0.00066 -0.00024
O9 0.00643 0.00582 0.01367
O10 0.02189 0.00667 0.00524
O11 0.00028 -0.00034 -0.00037
O12 -0.00068 0.00046 0.00038
O13 -0.00631 0.00422 -0.00891
O14 -0.00098 0.00117 -0.00042
O15 0.00303 0.00657 0.00155
O16 -0.01917 0.00566 -0.00417
O17 0.00004 -0.00040 -0.00027
O18 0.00020 -0.00056 0.00002
O19 0.00104 -0.00843 -0.00084
O20 -0.00021 -0.00092 -0.00044
O21 0.00025 -0.00795 0.00037
O22 0.00635 -0.13572 -0.00216
O23 0.00031 0.00035 -0.00037
O24 -0.00028 0.00079 0.00006
Fe1 -0.00045 -0.00374 0.00040
Fe2 -0.00739 0.00505 -0.00061
Fe3 -0.00002 -0.00030 -0.00019
Fe4 -0.00284 0.00010 -0.00150
Fe5 -0.00021 0.00000 0.00013
Fe6 -0.00220 0.01227 -0.00257
Fe7 0.00011 -0.00003 0.00014
Fe8 0.00002 0.00029 0.00046
Ni1 -0.00861 0.02836 0.01304
Ni2 0.00037 -0.00427 0.00049
Ni3 0.00438 0.01639 -0.00800
Ni4 0.00158 0.00073 0.00118
Ni5 -0.00057 -0.00320 -0.00097
Ni6 0.00018 0.00245 0.00003
Ni7 0.00187 0.00652 0.00064
Ni8 0.00096 0.01093 -0.00006
Cu1 -0.00006 -0.00016 0.00021
Cu2 -0.00066 0.00112 0.00153
Cu3 -0.00033 0.00031 0.00014
Cu4 0.00118 -0.00017 -0.00176
Cu5 0.00038 0.00001 0.00016
Cu6 -0.00071 0.00121 0.00029
Cu7 0.00028 -0.00001 0.00011
Cu8 0.00003 -0.00094 0.00003

O22 moved by -0.01299 0.00751 0.00000
O1 -0.00143 0.00176 0.00012
O2 0.00052 0.00148 -0.00067
O3 -0.00003 0.00782 -0.01479
O4 0.00501 0.01933 -0.00461
O5 0.00051 0.00019 -0.00037
O6 0.00006 -0.00038 -0.00011
O7 0.00705 -0.00473 -0.00060
O8 0.00113 -0.00141 -0.00027
O9 0.00667 -0.00402 0.00014
O10 -0.01680 -0.01560 0.00532
O11 0.00032 -0.00030 -0.00040
O12 -0.00065 0.00055 0.00007
O13 0.00048 0.00785 -0.00858
O14 -0.00228 0.00057 -0.00048
O15 -0.00670 0.00101 0.00157
O16 -0.03474 0.02070 0.00104
O17 0.00005 -0.00037 -0.00032
O18 0.00027 -0.00052 -0.00001
O19 -0.00551 -0.00541 0.00868
O20 -0.00053 -0.00046 -0.00035
O21 -0.00817 -0.00274 0.01410
O22 0.10987 -0.07327 -0.00575
O23 0.00027 0.00031 -0.00039
O24 -0.00018 0.00078 0.00032
Fe1 -0.00197 -0.00205 0.00195
Fe2 -0.00993 0.00833 -0.00248
Fe3 -0.00010 -0.00017 -0.00005
Fe4 0.00042 0.00206 -0.00178
Fe5 0.00004 0.00014 0.00016
Fe6 0.00168 0.00873 0.00054
Fe7 0.00021 -0.00016 0.00007
Fe8 -0.00024 0.00015 0.00050
Ni1 -0.02006 0.02203 0.01324
Ni2 0.00372 -0.00241 0.00043
Ni3 -0.00986 0.00449 0.00062
Ni4 0.00196 -0.00079 -0.00003
Ni5 0.00275 -0.00131 -0.00083
Ni6 -0.00169 0.00136 -0.00008
Ni7 -0.00691 0.00144 0.00052
Ni8 -0.01453 0.00431 -0.00733
Cu1 0.00001 -0.00012 0.00024
Cu2 -0.00025 0.00138 0.00157
Cu3 -0.00031 0.00027 0.00019
Cu4 0.00086 -0.00068 0.00003
Cu5 0.00030 -0.00004 0.00018
Cu6 -0.00106 0.00101 0.00031
Cu7 0.00025 0.00002 0.00007
Cu8 -0.00058 -0.00095 -0.00173

O22 moved by 0.01299 -0.00751 0.00000
O1 0.00166 -0.00105 -0.00026
O2 -0.00055 -0.00010 -0.00004
O3 0.00095 -0.00971 0.01518
O4 -0.00469 -0.02044 0.00404
O5 0.00045 0.00026 0.00000
O6 0.00007 -0.00021 0.00058
O7 -0.00644 0.00476 0.00091
O8 -0.00156 0.00015 0.00005
O9 -0.00706 0.00513 0.00075
O10 0.01649 0.01596 -0.00576
O11 0.00032 -0.00038 -0.00011
O12 -0.00046 0.00046 0.00038
O13 -0.00090 -0.00792 0.00866
O14 0.00065 -0.00102 -0.00012
O15 0.00813 -0.00273 -0.00083
O16 0.03499 -0.02078 -0.00087
O17 0.00003 -0.00032 0.00007
O18 0.00012 -0.00041 0.00033
O19 0.00546 0.00479 -0.00800
O20 0.00037 0.00120 -0.00032
O21 0.00796 0.00360 -0.01346
O22 -0.11040 0.07276 0.00477
O23 0.00033 0.00026 -0.00007
O24 -0.00039 0.00059 0.00005
Fe1 0.00154 0.00138 -0.00191
Fe2 0.01056 -0.00831 0.00280
Fe3 0.00002 0.00005 -0.00065
Fe4 -0.00153 -0.00251 0.00123
Fe5 -0.00013 -0.00016 -0.00003
Fe6 -0.00298 -0.00965 -0.00149
Fe7 -0.00022 0.00013 -0.00031
Fe8 0.00025 -0.00006 0.00013
Ni1 0.01897 -0.01976 -0.01294
Ni2 -0.00401 0.00284 0.00018
Ni3 0.00971 -0.00419 0.00035
Ni4 -0.00175 0.00114 -0.00008
Ni5 -0.00275 0.00080 0.00052
Ni6 0.00188 -0.00061 -0.00054
Ni7 0.00761 -0.00235 -0.00120
Ni8 0.01672 -0.00418 0.00870
Cu1 -0.00006 -0.00020 -0.00021
Cu2 -0.00015 0.00030 -0.00165
Cu3 -0.00045 0.00033 -0.00009
Cu4 0.00007 -0.00025 -0.00001
Cu5 0.00043 -0.00010 -0.00012
Cu6 -0.00034 0.00055 -0.00036
Cu7 0.00030 0.00011 -0.00006
Cu8 0.00068 0.00001 0.00183

O22 moved by 0.00157 0.00000 -0.01492
O1 0.00043 0.00058 0.00204
O2 0.00026 0.00129 -0.00470
O3 -0.00769 0.01165 -0.01479
O4 -0.00678 0.00059 0.02148
O5 0.00049 0.00027 -0.00488
O6 0.00016 -0.00044 -0.00434
O7 -0.00553 -0.00786 -0.00926
O8 -0.00069 -0.00108 -0.00441
O9 -0.00646 -0.01096 -0.01202
O10 0.00631 -0.00304 0.02056
O11 0.00034 -0.00038 -0.00492
O12 -0.00042 0.00065 -0.00446
O13 -0.00490 0.00841 -0.00877
O14 -0.00079 -0.00079 -0.00610
O15 0.00160 -0.00024 0.00159
O16 0.00543 0.00371 0.02092
O17 0.00000 -0.00033 -0.00480
O18 0.00020 -0.00049 -0.00437
O19 0.01110 0.00118 -0.01061
O20 0.00048 0.00112 -0.00478
O21 0.01472 -0.00090 -0.01481
O22 -0.01800 0.00229 0.16470
O23 0.00031 0.00029 -0.00489
O24 -0.00049 0.00064 -0.00455
Fe1 -0.00232 -0.00064 0.00603
Fe2 -0.00244 -0.00118 -0.02705
Fe3 -0.00007 -0.00007 0.00488
Fe4 -0.00008 -0.00285 0.00638
Fe5 -0.00005 -0.00009 0.00534
Fe6 0.00369 0.00199 -0.02620
Fe7 -0.00002 0.00005 0.00514
Fe8 0.00005 0.00004 0.00557
Ni1 0.00783 -0.01094 -0.03130
Ni2 -0.00074 0.00061 -0.01269
Ni3 0.00435 0.00527 -0.02457
Ni4 0.00067 0.00184 0.00327
Ni5 -0.00050 -0.00031 -0.01099
Ni6 0.00043 0.00053 0.00413
Ni7 0.00212 -0.00173 -0.02157
Ni8 -0.00269 0.00000 -0.02315
Cu1 -0.00003 -0.00019 0.00407
Cu2 -0.00074 0.00165 0.00411
Cu3 -0.00038 0.00033 0.00405
Cu4 -0.00026 -0.00115 0.00425
Cu5 0.00041 -0.00004 0.00419
Cu6 -0.00078 0.00100 0.00358
Cu7 0.00027 0.00006 0.00408
Cu8 0.00113 -0.00019 0.00463

O22 moved by -0.00157 0.00000 0.01492
O1 -0.00026 0.00004 -0.00242
O2 -0.00028 0.00009 0.00398
O3 0.00825 -0.01328 0.01506
O4 0.00711 -0.00169 -0.02207
O5 0.00047 0.00019 0.00451
O6 -0.00003 -0.00016 0.00481
O7 0.00633 0.00812 0.00986
O8 0.00026 -0.00018 0.00417
O9 0.00589 0.01168 0.01252
O10 -0.00657 0.00344 -0.02098
O11 0.00030 -0.00030 0.00441
O12 -0.00068 0.00037 0.00491
O13 0.00467 -0.00858 0.00891
O14 -0.00084 0.00035 0.00553
O15 -0.00001 -0.00136 -0.00076
O16 -0.00501 -0.00393 -0.02079
O17 0.00008 -0.00035 0.00455
O18 0.00018 -0.00044 0.00468
O19 -0.01143 -0.00175 0.01149
O20 -0.00064 -0.00037 0.00409
O21 -0.01452 0.00157 0.01523
O22 0.01818 -0.00233 -0.16421
O23 0.00029 0.00029 0.00443
O24 -0.00009 0.00073 0.00492
Fe1 0.00194 -0.00006 -0.00597
Fe2 0.00368 0.00239 0.02631
Fe3 -0.00001 -0.00005 -0.00558
Fe4 -0.00106 0.00245 -0.00694
Fe5 -0.00004 0.00008 -0.00520
Fe6 -0.00444 -0.00288 0.02551
Fe7 0.00001 -0.00008 -0.00538
Fe8 -0.00005 0.00005 -0.00493
Ni1 -0.00854 0.01268 0.03109
Ni2 0.00048 -0.00012 0.01310
Ni3 -0.00527 -0.00637 0.02667
Ni4 -0.00046 -0.00153 -0.00337
Ni5 0.00046 -0.00028 0.01085
Ni6 -0.00026 0.00023 -0.00477
Ni7 -0.00169 0.00108 0.02084
Ni8 0.00348 0.00027 0.02368
Cu1 -0.00001 -0.00013 -0.00404
Cu2 0.00032 0.00004 -0.00418
Cu3 -0.00038 0.00026 -0.00395
Cu4 0.00118 0.00020 -0.00422
Cu5 0.00032 -0.00010 -0.00413
Cu6 -0.00062 0.00057 -0.00364
Cu7 0.00028 0.00007 -0.00407
Cu8 -0.00101 -0.00076 -0.00451

O23 moved by 0.00002 -0.01500 0.00000
O1 0.00003 0.00022 -0.00004
O2 -0.00005 0.00054 -0.00034
O3 0.00031 -0.00098 0.00062
O4 0.00015 -0.00046 -0.00027
O5 0.01949 -0.00603 0.00157
O6 0.00993 -0.00854 0.01883
O7 0.00025 0.00009 0.00007
O8 -0.00018 -0.00076 -0.00023
O9 -0.00008 0.00051 0.00006
O10 -0.00010 0.00019 -0.00026
O11 -0.01902 -0.00665 -0.00197
O12 -0.01020 -0.00776 -0.01802
O13 -0.00008 0.00008 0.00012
O14 -0.00084 -0.00021 -0.00040
O15 0.00080 -0.00068 0.00043
O16 0.00017 -0.00010 0.00010
O17 0.00016 -0.03975 0.00003
O18 0.00006 -0.01574 0.00016
O19 -0.00002 -0.00016 0.00024
O20 -0.00015 0.00463 -0.00011
O21 -0.00009 0.00024 0.00039
O22 -0.00014 0.00026 0.00003
O23 0.00282 0.14982 -0.00454
O24 -0.00025 0.00924 0.00009
Fe1 -0.00017 -0.00029 0.00006
Fe2 0.00011 0.00000 0.00003
Fe3 0.00013 -0.01352 -0.00028
Fe4 -0.00055 -0.00012 -0.00036
Fe5 0.00779 -0.02735 -0.01543
Fe6 0.00003 -0.00008 0.00003
Fe7 -0.01051 -0.03153 0.01877
Fe8 -0.00011 0.00557 0.00027
Ni1 0.00011 0.00008 -0.00070
Ni2 -0.00013 0.00005 0.00027
Ni3 -0.00017 0.00006 0.00057
Ni4 0.00027 -0.00003 0.00019
Ni5 -0.00003 -0.00031 -0.00014
Ni6 0.00003 0.00052 -0.00031
Ni7 0.00008 0.00010 0.00018
Ni8 0.00002 0.00018 -0.00002
Cu1 0.00050 -0.00018 -0.00033
Cu2 0.00044 0.00024 -0.00198
Cu3 -0.00085 0.00030 0.00038
Cu4 -0.00013 -0.00108 0.00192
Cu5 0.00040 -0.00081 0.00003
Cu6 -0.00069 0.00003 -0.00006
Cu7 0.00028 -0.00975 0.00030
Cu8 0.00007 0.00003 0.00004

O23 moved by -0.00002 0.01500 0.00000
O1 0.00014 0.00043 -0.00013
O2 0.00001 0.00082 -0.00033
O3 0.00050 -0.00101 0.00001
O4 0.00016 -0.00058 -0.00029
O5 -0.01864 0.00655 -0.00199
O6 -0.00964 0.00802 -0.01812
O7 0.00042 0.00000 0.00039
O8 -0.00025 -0.00050 0.00000
O9 -0.00037 0.00049 0.00063
O10 -0.00018 0.00020 -0.00019
O11 0.01954 0.00590 0.00141
O12 0.00925 0.00871 0.01872
O13 -0.00025 -0.00006 -0.00014
O14 -0.00080 -0.00025 -0.00021
O15 0.00077 -0.00097 0.00039
O16 0.00023 -0.00009 0.00004
O17 -0.00003 0.03907 -0.00029
O18 0.00013 0.01481 0.00012
O19 -0.00002 -0.00035 0.00035
O20 0.00000 -0.00390 -0.00068
O21 -0.00012 0.00050 0.00038
O22 -0.00013 0.00037 0.00003
O23 0.00235 -0.14929 -0.00239
O24 -0.00031 -0.00787 0.00023
Fe1 -0.00023 -0.00040 -0.00005
Fe2 0.00050 0.00000 0.00031
Fe3 -0.00042 0.01341 -0.00047
Fe4 -0.00058 -0.00031 -0.00023
Fe5 -0.00993 0.03018 0.01811
Fe6 0.00008 -0.00086 0.00000
Fe7 0.00841 0.02861 -0.01641
Fe8 -0.00001 -0.00549 0.00033
Ni1 0.00007 0.00009 -0.00071
Ni2 -0.00012 0.00044 0.00028
Ni3 -0.00013 0.00002 0.00058
Ni4 -0.00006 0.00036 -0.00032
Ni5 -0.00003 -0.00027 -0.00013
Ni6 0.00014 0.00023 -0.00035
Ni7 -0.00016 0.00012 -0.00003
Ni8 0.00004 0.00012 0.00000
Cu1 -0.00055 -0.00014 0.00038
Cu2 -0.00083 0.00144 0.00189
Cu3 0.00009 0.00030 -0.00027
Cu4 0.00107 0.00015 -0.00190
Cu5 0.00034 0.00067 0.00012
Cu6 -0.00071 0.00154 0.00000
Cu7 0.00018 0.00986 0.00088
Cu8 0.00003 -0.00098 0.00005

O23 moved by -0.01299 0.00751 0.00000
O1 0.00022 0.00038 -0.00027
O2 -0.00008 0.00073 -0.00035
O3 0.00037 -0.00108 0.00002
O4 0.00016 -0.00055 -0.00030
O5 -0.03347 0.01987 -0.00024
O6 -0.00235 0.01227 -0.01818
O7 0.00035 -0.00009 0.00041
O8 -0.00024 -0.00051 -0.00008
O9 -0.00033 0.00058 0.00035
O10 -0.00014 0.00023 -0.00019
O11 -0.01477 -0.01388 0.00150
O12 0.00682 -0.00378 0.00020
O13 -0.00024 0.00006 0.00000
O14 -0.00092 -0.00025 -0.00031
O15 0.00092 -0.00088 0.00040
O16 0.00023 -0.00012 0.00007
O17 0.00411 0.01948 -0.00196
O18 -0.01297 0.00721 0.00006
O19 0.00006 -0.00031 0.00031
O20 0.00366 -0.00180 -0.00042
O21 -0.00002 0.00049 0.00068
O22 -0.00016 0.00034 0.00004
O23 0.12900 -0.07621 -0.00279
O24 -0.01222 -0.00369 0.01864
Fe1 -0.00021 -0.00036 -0.00001
Fe2 0.00062 -0.00022 0.00015
Fe3 -0.02894 0.00698 -0.01636
Fe4 -0.00050 -0.00031 -0.00028
Fe5 -0.02136 0.02365 0.01810
Fe6 -0.00004 -0.00065 0.00014
Fe7 -0.01157 0.00701 -0.00023
Fe8 0.00491 -0.00270 0.00027
Ni1 0.00005 0.00011 -0.00070
Ni2 -0.00030 0.00034 0.00027
Ni3 -0.00017 0.00000 0.00058
Ni4 0.00011 0.00039 -0.00031
Ni5 0.00001 -0.00028 -0.00015
Ni6 -0.00007 0.00026 -0.00011
Ni7 0.00001 0.00022 -0.00004
Ni8 0.00008 0.00013 -0.00003
Cu1 -0.00084 0.00031 0.00009
Cu2 -0.00041 0.00169 0.00189
Cu3 -0.00057 -0.00005 -0.00028
Cu4 0.00091 -0.00071 0.00001
Cu5 0.00057 0.00026 0.00041
Cu6 -0.00134 0.00118 -0.00001
Cu7 -0.00819 0.00503 0.00085
Cu8 -0.00077 -0.00069 -0.00187

O23 moved by 0.01299 -0.00751 0.00000
O1 -0.00005 0.00027 0.00010
O2 0.00004 0.00063 -0.00033
O3 0.00044 -0.00090 0.00061
O4 0.00016 -0.00049 -0.00025
O5 0.03440 -0.01946 -0.00015
O6 0.00234 -0.01297 0.01889
O7 0.00033 0.00019 0.00004
O8 -0.00019 -0.00075 -0.00015
O9 -0.00012 0.00042 0.00035
O10 -0.00014 0.00015 -0.00027
O11 0.01552 0.01326 -0.00207
O12 -0.00793 0.00478 0.00020
O13 -0.00009 -0.00004 -0.00002
O14 -0.00071 -0.00020 -0.00028
O15 0.00065 -0.00077 0.00043
O16 0.00017 -0.00007 0.00007
O17 -0.00404 -0.02003 0.00166
O18 0.01345 -0.00798 0.00022
O19 -0.00010 -0.00020 0.00028
O20 -0.00383 0.00252 -0.00037
O21 -0.00018 0.00025 0.00010
O22 -0.00010 0.00029 0.00003
O23 -0.13067 0.07281 -0.00413
O24 0.01162 0.00489 -0.01803
Fe1 -0.00021 -0.00034 0.00002
Fe2 -0.00002 0.00021 0.00019
Fe3 0.03244 -0.00674 0.01823
Fe4 -0.00063 -0.00013 -0.00031
Fe5 0.01983 -0.02046 -0.01543
Fe6 0.00015 -0.00030 -0.00012
Fe7 0.01166 -0.00685 -0.00006
Fe8 -0.00484 0.00289 0.00032
Ni1 0.00014 0.00007 -0.00071
Ni2 0.00005 0.00015 0.00027
Ni3 -0.00013 0.00007 0.00057
Ni4 0.00010 -0.00006 0.00018
Ni5 -0.00006 -0.00031 -0.00011
Ni6 0.00024 0.00049 -0.00055
Ni7 -0.00010 0.00000 0.00018
Ni8 -0.00002 0.00017 0.00000
Cu1 0.00079 -0.00062 0.00003
Cu2 0.00000 -0.00002 -0.00198
Cu3 -0.00018 0.00065 0.00040
Cu4 0.00002 -0.00022 0.00001
Cu5 0.00016 -0.00039 -0.00033
Cu6 -0.00005 0.00040 -0.00005
Cu7 0.00877 -0.00485 0.00032
Cu8 0.00087 -0.00027 0.00197

O23 moved by 0.00157 0.00000 -0.01492
O1 0.00027 0.00023 -0.00483
O2 0.00031 0.00118 -0.00395
O3 0.00036 -0.00088 -0.00394
O4 0.00030 -0.00073 -0.00483
O5 0.00448 -0.00003 0.01805
O6 -0.01081 0.01692 -0.01518
O7 0.00009 0.00014 -0.00451
O8 -0.00019 -0.00104 -0.00370
O9 0.00022 0.00013 -0.00399
O10 -0.00021 0.00037 -0.00494
O11 0.00423 -0.00015 0.01825
O12 -0.01135 -0.01662 -0.01524
O13 -0.00019 0.00004 -0.00454
O14 -0.00107 -0.00045 -0.00384
O15 0.00063 -0.00057 -0.00371
O16 0.00032 -0.00033 -0.00446
O17 -0.00250 -0.00052 0.01863
O18 0.00183 -0.00047 -0.00274
O19 0.00018 0.00003 -0.00406
O20 -0.00010 0.00103 0.00004
O21 -0.00002 -0.00020 -0.00402
O22 -0.00023 0.00045 -0.00466
O23 -0.01470 -0.00078 0.30125
O24 0.02190 0.00067 -0.01846
Fe1 -0.00046 -0.00063 0.00527
Fe2 -0.00003 0.00065 0.00641
Fe3 -0.02003 0.00006 -0.04057
Fe4 -0.00200 -0.00267 0.00620
Fe5 0.01323 -0.02031 -0.04277
Fe6 -0.00032 0.00007 0.00620
Fe7 0.01363 0.02120 -0.04351
Fe8 -0.00060 -0.00003 -0.01766
Ni1 0.00012 0.00013 0.00370
Ni2 0.00000 0.00006 0.00374
Ni3 -0.00009 -0.00010 0.00503
Ni4 -0.00047 0.00144 0.00356
Ni5 -0.00008 -0.00032 0.00417
Ni6 0.00136 0.00058 0.00316
Ni7 0.00004 -0.00008 0.00364
Ni8 0.00007 0.00010 0.00461
Cu1 0.00004 -0.00024 -0.00440
Cu2 -0.00078 0.00174 0.00388
Cu3 -0.00013 0.00044 -0.00452
Cu4 -0.00014 -0.00139 0.00398
Cu5 0.00032 0.00018 -0.00461
Cu6 -0.00060 0.00076 0.00323
Cu7 0.00181 0.00057 -0.15377
Cu8 0.00129 -0.00047 0.00438

O23 moved by -0.00157 0.00000 0.01492
O1 -0.00010 0.00042 0.00462
O2 -0.00035 0.00018 0.00322
O3 0.00045 -0.00110 0.00453
O4 0.00001 -0.00031 0.00423
O5 -0.00351 0.00051 -0.01834
O6 0.01120 -0.01789 0.01586
O7 0.00059 -0.00004 0.00492
O8 -0.00025 -0.00023 0.00340
O9 -0.00067 0.00086 0.00465
O10 -0.00007 0.00002 0.00445
O11 -0.00360 -0.00056 -0.01867
O12 0.01050 0.01801 0.01591
O13 -0.00014 -0.00002 0.00448
O14 -0.00056 -0.00001 0.00319
O15 0.00094 -0.00107 0.00449
O16 0.00008 0.00014 0.00457
O17 0.00255 -0.00017 -0.01880
O18 -0.00150 -0.00047 0.00305
O19 -0.00022 -0.00053 0.00461
O20 -0.00010 -0.00030 -0.00082
O21 -0.00018 0.00094 0.00476
O22 -0.00004 0.00018 0.00469
O23 0.01663 0.00140 -0.29164
O24 -0.02308 0.00070 0.01926
Fe1 0.00005 -0.00006 -0.00521
Fe2 0.00063 -0.00065 -0.00602
Fe3 0.02133 -0.00018 0.04012
Fe4 0.00086 0.00221 -0.00674
Fe5 -0.01449 0.02241 0.04374
Fe6 0.00043 -0.00101 -0.00612
Fe7 -0.01482 -0.02337 0.04411
Fe8 0.00062 0.00011 0.01845
Ni1 0.00006 0.00005 -0.00507
Ni2 -0.00025 0.00042 -0.00316
Ni3 -0.00021 0.00017 -0.00384
Ni4 0.00067 -0.00110 -0.00365
Ni5 0.00003 -0.00027 -0.00440
Ni6 -0.00117 0.00017 -0.00379
Ni7 -0.00013 0.00030 -0.00347
Ni8 0.00000 0.00020 -0.00460
Cu1 -0.00009 -0.00007 0.00436
Cu2 0.00038 -0.00006 -0.00395
Cu3 -0.00062 0.00015 0.00455
Cu4 0.00107 0.00046 -0.00394
Cu5 0.00041 -0.00031 0.00460
Cu6 -0.00080 0.00081 -0.00325
Cu7 -0.00140 -0.00047 0.14088
Cu8 -0.00121 -0.00048 -0.00427

O24 moved by 0.00002 -0.01500 0.00000
O1 0.00009 0.00027 -0.00010
O2 -0.00016 0.00069 -0.00006
O3 0.00036 -0.00112 0.00039
O4 0.00016 -0.00043 -0.00026
O5 0.01008 -0.00805 0.01798
O6 0.01922 -0.00666 0.00191
O7 0.00029 0.00004 0.00024
O8 -0.00011 -0.00063 -0.00043
O9 -0.00020 0.00036 0.00033
O10 -0.00006 0.00024 -0.00008
O11 -0.00955 -0.00855 -0.01893
O12 -0.01973 -0.00570 -0.00156
O13 -0.00014 0.00001 -0.00005
O14 -0.00086 -0.00010 -0.00032
O15 0.00084 -0.00083 0.00050
O16 0.00011 -0.00003 -0.00007
O17 0.00023 -0.01560 -0.00006
O18 0.00019 -0.03987 0.00003
O19 -0.00002 -0.00020 0.00028
O20 -0.00010 0.00023 -0.00034
O21 -0.00007 0.00459 0.00007
O22 -0.00008 0.00021 -0.00002
O23 0.00030 0.00884 -0.00024
O24 -0.00225 0.15016 0.00333
Fe1 -0.00019 0.00005 0.00002
Fe2 0.00030 0.00012 0.00030
Fe3 0.00004 0.00545 -0.00030
Fe4 -0.00037 -0.00022 -0.00014
Fe5 -0.00823 -0.02819 0.01613
Fe6 0.00001 -0.00042 -0.00001
Fe7 0.01012 -0.03067 -0.01836
Fe8 0.00011 -0.01343 0.00038
Ni1 0.00011 0.00010 -0.00069
Ni2 -0.00007 0.00039 0.00027
Ni3 -0.00017 0.00004 0.00059
Ni4 -0.00001 0.00016 -0.00015
Ni5 -0.00003 -0.00032 -0.00012
Ni6 0.00010 0.00018 -0.00032
Ni7 -0.00019 -0.00008 -0.00017
Ni8 0.00004 0.00018 0.00001
Cu1 0.00058 -0.00077 -0.00191
Cu2 0.00028 0.00084 -0.00036
Cu3 -0.00101 -0.00029 0.00198
Cu4 -0.00006 -0.00048 0.00037
Cu5 0.00037 -0.00081 0.00002
Cu6 -0.00073 0.00002 -0.00002
Cu7 0.00027 0.00058 0.00002
Cu8 0.00013 -0.01022 -0.00008

O24 moved by -0.00002 0.01500 0.00000
O1 0.00009 0.00038 -0.00010
O2 0.00013 0.00067 -0.00064
O3 0.00045 -0.00086 0.00020
O4 0.00015 -0.00061 -0.00033
O5 -0.00927 0.00844 -0.01858
O6 -0.01898 0.00599 -0.00139
O7 0.00038 0.00005 0.00018
O8 -0.00033 -0.00063 0.00016
O9 -0.00025 0.00064 0.00033
O10 -0.00022 0.00015 -0.00040
O11 0.01003 0.00794 0.01819
O12 0.01874 0.00678 0.00207
O13 -0.00019 0.00002 0.00001
O14 -0.00078 -0.00036 -0.00030
O15 0.00073 -0.00082 0.00031
O16 0.00028 -0.00016 0.00019
O17 0.00003 0.01492 -0.00014
O18 0.00014 0.03892 0.00031
O19 -0.00002 -0.00031 0.00029
O20 -0.00007 0.00050 -0.00033
O21 -0.00015 -0.00384 0.00083
O22 -0.00018 0.00042 0.00005
O23 0.00028 -0.00826 -0.00015
O24 -0.00291 -0.14888 0.00350
Fe1 -0.00023 -0.00074 0.00003
Fe2 0.00031 -0.00011 0.00008
Fe3 0.00001 -0.00557 -0.00038
Fe4 -0.00076 -0.00022 -0.00040
Fe5 0.01022 0.03106 -0.01858
Fe6 0.00009 -0.00052 0.00007
Fe7 -0.00806 0.02778 0.01556
Fe8 0.00011 0.01352 0.00029
Ni1 0.00007 0.00007 -0.00070
Ni2 -0.00017 0.00009 0.00031
Ni3 -0.00013 0.00004 0.00059
Ni4 0.00021 0.00016 0.00004
Ni5 -0.00003 -0.00027 -0.00012
Ni6 0.00008 0.00057 -0.00032
Ni7 0.00010 0.00029 0.00033
Ni8 0.00003 0.00012 -0.00001
Cu1 -0.00063 0.00045 0.00195
Cu2 -0.00068 0.00084 0.00026
Cu3 0.00025 0.00089 -0.00187
Cu4 0.00099 -0.00045 -0.00036
Cu5 0.00037 0.00067 0.00004
Cu6 -0.00067 0.00155 -0.00013
Cu7 0.00029 -0.00045 0.00000
Cu8 0.00006 0.00925 -0.00098

O24 moved by -0.01299 0.00751 0.00000
O1 0.00005 0.00035 -0.00009
O2 0.00003 0.00059 -0.00064
O3 0.00043 -0.00095 0.00021
O4 0.00024 -0.00057 -0.00032
O5 -0.00181 0.01279 -0.01862
O6 -0.03390 0.01938 0.00035
O7 0.00038 0.00002 0.00022
O8 -0.00035 -0.00056 -0.00013
O9 -0.00033 0.00059 0.00033
O10 -0.00021 0.00029 -0.00020
O11 0.00779 -0.00470 -0.00024
O12 -0.01574 -0.01313 0.00203
O13 -0.00017 0.00005 0.00001
O14 -0.00066 -0.00033 -0.00031
O15 0.00066 -0.00080 0.00030
O16 0.00022 -0.00020 0.00019
O17 -0.01326 0.00728 -0.00020
O18 0.00430 0.01927 -0.00148
O19 -0.00002 -0.00029 0.00027
O20 0.00002 0.00039 -0.00004
O21 0.00356 -0.00169 0.00084
O22 -0.00005 0.00036 -0.00013
O23 -0.01160 -0.00389 0.01799
O24 0.13063 -0.07176 0.00369
Fe1 -0.00033 -0.00056 0.00017
Fe2 0.00040 -0.00007 0.00007
Fe3 0.00477 -0.00285 -0.00039
Fe4 -0.00045 -0.00002 -0.00042
Fe5 -0.01180 0.00670 0.00004
Fe6 0.00008 -0.00052 0.00007
Fe7 -0.02005 0.02077 0.01555
Fe8 -0.03231 0.00668 -0.01821
Ni1 0.00005 0.00010 -0.00069
Ni2 -0.00036 0.00021 0.00053
Ni3 -0.00017 0.00002 0.00059
Ni4 0.00027 0.00007 -0.00006
Ni5 0.00001 -0.00029 -0.00014
Ni6 -0.00009 0.00048 -0.00032
Ni7 0.00012 0.00008 0.00010
Ni8 0.00007 0.00014 -0.00002
Cu1 -0.00019 0.00070 0.00195
Cu2 -0.00089 0.00120 -0.00011
Cu3 0.00006 0.00005 0.00005
Cu4 0.00018 -0.00091 -0.00033
Cu5 -0.00027 0.00030 0.00004
Cu6 -0.00046 0.00119 0.00028
Cu7 -0.00053 -0.00023 -0.00192
Cu8 -0.00840 0.00438 -0.00083

O24 moved by 0.01299 -0.00751 0.00000
O1 0.00012 0.00030 -0.00010
O2 -0.00006 0.00077 -0.00006
O3 0.00038 -0.00104 0.00040
O4 0.00008 -0.00047 -0.00026
O5 0.00291 -0.01222 0.01802
O6 0.03406 -0.01993 0.00015
O7 0.00030 0.00008 0.00021
O8 -0.00009 -0.00071 -0.00014
O9 -0.00011 0.00040 0.00033
O10 -0.00007 0.00010 -0.00028
O11 -0.00715 0.00403 -0.00020
O12 0.01452 0.01408 -0.00152
O13 -0.00017 -0.00002 -0.00005
O14 -0.00097 -0.00013 -0.00031
O15 0.00092 -0.00085 0.00049
O16 0.00018 0.00001 -0.00007
O17 0.01324 -0.00813 -0.00001
O18 -0.00391 -0.02034 0.00185
O19 -0.00002 -0.00022 0.00030
O20 -0.00019 0.00034 -0.00062
O21 -0.00377 0.00245 0.00006
O22 -0.00021 0.00027 0.00016
O23 0.01222 0.00464 -0.01867
O24 -0.12888 0.07706 0.00315
Fe1 -0.00009 -0.00013 -0.00012
Fe2 0.00019 0.00007 0.00031
Fe3 -0.00491 0.00262 -0.00028
Fe4 -0.00068 -0.00043 -0.00013
Fe5 0.01160 -0.00690 0.00013
Fe6 0.00003 -0.00041 -0.00001
Fe7 0.02149 -0.02402 -0.01835
Fe8 0.02874 -0.00695 0.01626
Ni1 0.00013 0.00007 -0.00070
Ni2 0.00011 0.00028 0.00004
Ni3 -0.00012 0.00005 0.00058
Ni4 -0.00007 0.00026 -0.00004
Ni5 -0.00006 -0.00030 -0.00010
Ni6 0.00027 0.00027 -0.00032
Ni7 -0.00020 0.00014 0.00007
Ni8 -0.00001 0.00016 0.00003
Cu1 0.00015 -0.00101 -0.00191
Cu2 0.00049 0.00048 -0.00006
Cu3 -0.00081 0.00055 0.00006
Cu4 0.00074 -0.00002 0.00034
Cu5 0.00100 -0.00044 0.00002
Cu6 -0.00093 0.00037 -0.00035
Cu7 0.00108 0.00037 0.00194
Cu8 0.00847 -0.00541 -0.00023

O24 moved by 0.00157 0.00000 -0.01492
O1 -0.00005 0.00019 -0.00478
O2 0.00043 0.00099 -0.00464
O3 0.00046 -0.00074 -0.00315
O4 0.00033 -0.00075 -0.00460
O5 -0.01051 0.01760 -0.01567
O6 0.00392 -0.00051 0.01848
O7 0.00025 -0.00014 -0.00448
O8 -0.00031 -0.00087 -0.00442
O9 0.00011 -0.00007 -0.00332
O10 -0.00038 0.00007 -0.00492
O11 -0.01083 -0.01801 -0.01607
O12 0.00350 0.00076 0.01853
O13 -0.00003 0.00029 -0.00451
O14 -0.00099 -0.00063 -0.00445
O15 0.00056 -0.00075 -0.00306
O16 0.00016 -0.00008 -0.00442
O17 0.00172 -0.00034 -0.00302
O18 -0.00236 -0.00035 0.01881
O19 0.00015 -0.00002 -0.00421
O20 0.00000 0.00089 -0.00471
O21 -0.00014 -0.00029 0.00094
O22 0.00009 0.00044 -0.00465
O23 0.02309 0.00024 -0.01930
O24 -0.01651 0.00057 0.29127
Fe1 -0.00053 -0.00071 0.00628
Fe2 -0.00124 0.00264 0.00664
Fe3 -0.00066 0.00001 -0.01846
Fe4 -0.00084 -0.00069 0.00603
Fe5 0.01467 0.02310 -0.04399
Fe6 -0.00024 0.00004 0.00512
Fe7 0.01454 -0.02269 -0.04398
Fe8 -0.02138 0.00009 -0.04018
Ni1 0.00012 0.00014 0.00366
Ni2 0.00116 0.00006 0.00382
Ni3 -0.00009 -0.00008 0.00500
Ni4 0.00017 0.00042 0.00343
Ni5 -0.00009 -0.00031 0.00414
Ni6 0.00019 0.00062 0.00305
Ni7 -0.00053 -0.00106 0.00369
Ni8 0.00007 0.00010 0.00458
Cu1 -0.00063 0.00076 0.00397
Cu2 0.00004 0.00068 -0.00453
Cu3 -0.00096 -0.00061 0.00397
Cu4 0.00052 -0.00038 -0.00434
Cu5 0.00047 -0.00005 0.00326
Cu6 -0.00071 0.00057 -0.00460
Cu7 0.00154 0.00005 0.00433
Cu8 0.00167 -0.00106 -0.14055

O24 moved by -0.00157 0.00000 0.01492
O1 0.00022 0.00046 0.00462
O2 -0.00047 0.00037 0.00398
O3 0.00035 -0.00125 0.00380
O4 -0.00002 -0.00029 0.00405
O5 0.01122 -0.01678 0.01510
O6 -0.00380 -0.00011 -0.01810
O7 0.00043 0.00024 0.00495
O8 -0.00012 -0.00039 0.00418
O9 -0.00056 0.00107 0.00404
O10 0.00010 0.00032 0.00448
O11 0.01120 0.01695 0.01535
O12 -0.00460 0.00028 -0.01816
O13 -0.00031 -0.00027 0.00450
O14 -0.00065 0.00018 0.00387
O15 0.00101 -0.00091 0.00391
O16 0.00024 -0.00011 0.00458
O17 -0.00160 -0.00035 0.00278
O18 0.00276 -0.00059 -0.01857
O19 -0.00019 -0.00049 0.00482
O20 -0.00017 -0.00017 0.00408
O21 -0.00003 0.00103 -0.00006
O22 -0.00035 0.00019 0.00473
O23 -0.02188 0.00033 0.01843
O24 0.01459 0.00081 -0.30093
Fe1 0.00012 0.00002 -0.00628
Fe2 0.00185 -0.00265 -0.00631
Fe3 0.00056 -0.00013 0.01759
Fe4 -0.00028 0.00025 -0.00663
Fe5 -0.01358 -0.02098 0.04328
Fe6 0.00035 -0.00099 -0.00510
Fe7 -0.01337 0.02054 0.04290
Fe8 0.02001 -0.00001 0.04055
Ni1 0.00006 0.00003 -0.00508
Ni2 -0.00142 0.00043 -0.00327
Ni3 -0.00020 0.00016 -0.00386
Ni4 0.00004 -0.00010 -0.00356
Ni5 0.00004 -0.00027 -0.00442
Ni6 -0.00001 0.00013 -0.00372
Ni7 0.00045 0.00129 -0.00356
Ni8 0.00000 0.00020 -0.00461
Cu1 0.00058 -0.00107 -0.00396
Cu2 -0.00045 0.00100 0.00451
Cu3 0.00020 0.00121 -0.00389
Cu4 0.00041 -0.00055 0.00443
Cu5 0.00026 -0.00009 -0.00324
Cu6 -0.00068 0.00101 0.00460
Cu7 -0.00097 0.00007 -0.00433
Cu8 -0.00141 0.00008 0.15352

Fe1 moved by 0.00002 -0.01500 0.00000
O1 0.00009 -0.01145 0.00099
O2 -0.03913 -0.07809 0.04815
O3 0.00034 -0.00101 -0.00032
O4 0.00022 -0.00393 -0.00061
O5 0.00044 0.00037 -0.00263
O6 0.00031 -0.00030 -0.00019
O7 -0.00799 -0.00111 0.00289
O8 0.02852 -0.06380 -0.03590
O9 -0.00015 0.00042 0.00025
O10 -0.00226 -0.00033 0.00133
O11 0.00040 -0.00027 0.00106
O12 -0.00075 0.00051 -0.00007
O13 0.00579 -0.00129 -0.00351
O14 -0.00048 -0.00827 0.00196
O15 0.00080 -0.00072 0.00007
O16 0.00280 -0.00087 -0.00214
O17 0.00008 -0.00031 -0.00045
O18 0.00018 -0.00087 -0.00020
O19 -0.00096 0.00622 0.00034
O20 -0.00225 0.00266 0.00046
O21 -0.00005 0.00022 0.00002
O22 -0.00017 0.00371 -0.00027
O23 0.00032 0.00034 -0.00051
O24 -0.00031 0.00108 -0.00018
Fe1 -0.00263 0.25038 -0.01442
Fe2 -0.00015 0.00008 0.00015
Fe3 -0.00013 0.00166 0.00006
Fe4 0.05886 -0.00899 0.01571
Fe5 0.00103 -0.00002 0.00110
Fe6 0.00001 0.00041 0.00054
Fe7 -0.00091 0.00000 -0.00043
Fe8 -0.00008 -0.00166 0.00074
Ni1 -0.00992 -0.00248 -0.01470
Ni2 -0.00010 -0.00024 0.00058
Ni3 0.01019 -0.00280 0.01427
Ni4 -0.04084 -0.00600 -0.01498
Ni5 -0.00067 0.01503 -0.00004
Ni6 0.00040 -0.07125 -0.00239
Ni7 0.00022 0.00009 0.00086
Ni8 -0.00022 -0.01532 0.00015
Cu1 -0.00056 -0.00166 0.01372
Cu2 -0.00018 0.00083 0.00030
Cu3 -0.00026 -0.00076 -0.01259
Cu4 0.00045 -0.00047 0.00030
Cu5 0.00016 0.00021 -0.00004
Cu6 -0.00069 0.00076 0.00028
Cu7 0.00015 -0.00011 -0.00011
Cu8 0.00005 -0.00045 0.00037

Fe1 moved by -0.00002 0.01500 0.00000
O1 0.00011 0.01206 -0.00108
O2 0.03520 0.07396 -0.04455
O3 0.00047 -0.00096 0.00093
O4 0.00012 0.00289 0.00007
O5 0.00053 0.00010 0.00229
O6 -0.00019 -0.00029 0.00066
O7 0.00935 -0.00014 -0.00340
O8 -0.03255 0.06740 0.03933
O9 -0.00029 0.00057 0.00044
O10 0.00199 0.00077 -0.00179
O11 0.00024 -0.00043 -0.00155
O12 -0.00035 0.00050 0.00053
O13 -0.00542 0.00274 0.00237
O14 -0.00180 0.00782 -0.00292
O15 0.00077 -0.00093 0.00074
O16 -0.00239 0.00063 0.00227
O17 -0.00001 -0.00038 0.00023
O18 0.00020 -0.00007 0.00052
O19 0.00105 -0.00671 0.00031
O20 0.00195 -0.00198 -0.00112
O21 -0.00016 0.00052 0.00074
O22 -0.00014 -0.00308 0.00030
O23 0.00028 0.00024 0.00005
O24 -0.00027 0.00029 0.00056
Fe1 0.00940 -0.25051 0.00867
Fe2 0.00076 -0.00009 0.00020
Fe3 0.00006 -0.00178 -0.00076
Fe4 -0.06004 0.00873 -0.01625
Fe5 -0.00111 0.00002 -0.00097
Fe6 0.00011 -0.00135 -0.00050
Fe7 0.00091 -0.00004 0.00018
Fe8 0.00007 0.00175 -0.00012
Ni1 0.01004 0.00280 0.01326
Ni2 -0.00015 0.00073 -0.00003
Ni3 -0.01052 0.00275 -0.01317
Ni4 0.04088 0.00621 0.01482
Ni5 0.00051 -0.01562 -0.00011
Ni6 -0.00021 0.07198 0.00163
Ni7 -0.00031 0.00014 -0.00072
Ni8 0.00034 0.01563 -0.00010
Cu1 0.00046 0.00126 -0.01361
Cu2 -0.00022 0.00085 -0.00038
Cu3 -0.00055 0.00142 0.01277
Cu4 0.00047 -0.00046 -0.00028
Cu5 0.00056 -0.00036 -0.00004
Cu6 -0.00070 0.00081 -0.00034
Cu7 0.00040 0.00023 0.00017
Cu8 0.00005 -0.00050 -0.00027

Fe1 moved by -0.01299 0.00751 0.00000
O1 0.00254 0.00440 0.00199
O2 -0.00669 0.00536 -0.00164
O3 0.00049 -0.00100 0.00023
O4 -0.00274 0.00119 -0.00040
O5 0.00058 0.00019 -0.00019
O6 0.00016 -0.00012 0.00023
O7 0.00023 -0.00663 -0.00364
O8 -0.03878 0.06455 0.04083
O9 -0.00021 0.00054 0.00002
O10 0.00292 -0.00138 -0.00051
O11 0.00026 -0.00038 -0.00191
O12 -0.00024 0.00033 0.00016
O13 -0.00924 0.00646 -0.00133
O14 -0.06665 0.00243 -0.03756
O15 0.00071 -0.00084 0.00059
O16 0.00087 0.00232 0.00176
O17 0.00000 -0.00032 0.00140
O18 -0.00012 -0.00028 0.00011
O19 0.00687 -0.00432 0.00036
O20 0.00490 -0.00262 -0.00025
O21 -0.00018 0.00044 0.00033
O22 -0.00178 -0.00118 -0.00185
O23 0.00031 0.00029 -0.00031
O24 -0.00039 0.00050 0.00008
Fe1 0.21872 -0.13364 -0.00153
Fe2 0.00015 -0.00034 0.00080
Fe3 -0.00048 -0.00086 0.00032
Fe4 -0.09693 0.05523 -0.00061
Fe5 0.00037 0.00076 -0.00048
Fe6 0.00070 -0.00091 0.00012
Fe7 0.00135 -0.00079 -0.00005
Fe8 -0.00132 0.00083 0.00037
Ni1 0.01297 -0.00737 -0.00041
Ni2 0.00000 0.00048 -0.00014
Ni3 0.00295 0.00994 -0.01296
Ni4 -0.02436 -0.03038 0.01231
Ni5 -0.00740 -0.00772 0.01350
Ni6 0.01342 0.03555 -0.01059
Ni7 -0.00042 0.00033 0.00011
Ni8 -0.01302 0.00769 0.00016
Cu1 0.00008 -0.00027 -0.00015
Cu2 -0.00019 0.00085 0.00001
Cu3 -0.00021 0.00144 0.01269
Cu4 0.00048 -0.00047 0.00009
Cu5 -0.00031 -0.00048 -0.01222
Cu6 -0.00072 0.00080 0.00000
Cu7 0.00026 0.00002 0.00004
Cu8 0.00004 -0.00049 0.00009

Fe1 moved by 0.01299 -0.00751 0.00000
O1 -0.00392 -0.00366 -0.00329
O2 0.00705 -0.00329 0.00054
O3 0.00032 -0.00098 0.00039
O4 0.00305 -0.00225 -0.00015
O5 0.00039 0.00026 -0.00014
O6 -0.00003 -0.00048 0.00024
O7 0.00126 0.00543 0.00305
O8 0.03562 -0.06022 -0.03732
O9 -0.00023 0.00046 0.00067
O10 -0.00318 0.00181 0.00002
O11 0.00038 -0.00031 0.00142
O12 -0.00086 0.00068 0.00029
O13 0.00890 -0.00651 0.00144
O14 0.07100 -0.00253 0.04062
O15 0.00086 -0.00081 0.00021
O16 -0.00044 -0.00254 -0.00164
O17 0.00006 -0.00036 -0.00162
O18 0.00051 -0.00066 0.00021
O19 -0.00695 0.00375 0.00029
O20 -0.00502 0.00342 -0.00041
O21 -0.00003 0.00030 0.00043
O22 0.00147 0.00183 0.00190
O23 0.00029 0.00028 -0.00015
O24 -0.00019 0.00087 0.00030
Fe1 -0.22238 0.12700 -0.00374
Fe2 0.00045 0.00034 -0.00045
Fe3 0.00041 0.00073 -0.00103
Fe4 0.09588 -0.05555 0.00012
Fe5 -0.00048 -0.00077 0.00061
Fe6 -0.00060 -0.00003 -0.00007
Fe7 -0.00136 0.00076 -0.00019
Fe8 0.00133 -0.00074 0.00025
Ni1 -0.01273 0.00764 -0.00087
Ni2 -0.00025 0.00001 0.00070
Ni3 -0.00314 -0.00990 0.01408
Ni4 0.02476 0.03080 -0.01248
Ni5 0.00727 0.00725 -0.01379
Ni6 -0.01329 -0.03467 0.00992
Ni7 0.00033 -0.00011 0.00004
Ni8 0.01307 -0.00742 -0.00010
Cu1 -0.00011 -0.00003 0.00004
Cu2 -0.00021 0.00083 -0.00009
Cu3 -0.00059 -0.00077 -0.01251
Cu4 0.00045 -0.00047 -0.00006
Cu5 0.00112 0.00034 0.01235
Cu6 -0.00067 0.00077 -0.00005
Cu7 0.00029 0.00011 0.00002
Cu8 0.00006 -0.00047 0.00001

Fe1 moved by 0.00157 0.00000 -0.01492
O1 0.00214 -0.00100 -0.02515
O2 0.02571 0.04774 -0.05390
O3 0.00057 -0.00140 0.00666
O4 0.00034 0.00028 0.00697
O5 0.00044 0.00009 0.00649
O6 -0.00005 -0.00019 0.00651
O7 -0.00320 0.00336 -0.02291
O8 0.02002 -0.04106 -0.04932
O9 -0.00072 0.00131 0.00681
O10 -0.00123 -0.00127 0.00604
O11 0.00025 -0.00024 0.00635
O12 -0.00066 0.00039 0.00658
O13 -0.00049 -0.00125 -0.02193
O14 -0.03145 -0.00165 -0.04317
O15 0.00106 -0.00120 0.00667
O16 -0.00149 0.00156 0.00605
O17 0.00016 -0.00039 0.00613
O18 0.00024 -0.00047 0.00641
O19 -0.00069 -0.00026 -0.02017
O20 -0.00042 0.00088 -0.01828
O21 -0.00055 0.00117 0.00658
O22 0.00205 -0.00009 0.00648
O23 0.00031 0.00034 0.00507
O24 -0.00012 0.00068 0.00653
Fe1 -0.03133 -0.01115 0.18620
Fe2 0.00112 -0.00139 -0.00912
Fe3 0.00067 -0.00006 -0.00753
Fe4 0.01666 0.00913 0.05706
Fe5 -0.00050 0.00043 -0.00697
Fe6 0.00048 -0.00122 -0.00870
Fe7 -0.00045 -0.00043 -0.00714
Fe8 0.00021 0.00007 -0.00720
Ni1 -0.00885 -0.01347 -0.01364
Ni2 -0.00075 0.00052 -0.00495
Ni3 -0.00987 0.01338 -0.01348
Ni4 0.01408 -0.00638 0.03692
Ni5 0.01752 -0.00125 -0.01621
Ni6 -0.01270 0.00242 0.03623
Ni7 0.00006 0.00075 -0.00525
Ni8 0.00160 0.00057 -0.00960
Cu1 0.00182 0.00348 -0.01187
Cu2 -0.00023 0.00090 -0.00546
Cu3 0.00138 -0.00317 -0.01112
Cu4 0.00047 -0.00052 -0.00550
Cu5 -0.00327 -0.00002 -0.00856
Cu6 -0.00072 0.00082 -0.00544
Cu7 0.00022 -0.00012 -0.00072
Cu8 0.00009 -0.00050 -0.00542

Fe1 moved by -0.00157 0.00000 0.01492
O1 -0.00279 0.00168 0.02429
O2 -0.02722 -0.04917 0.05374
O3 0.00024 -0.00057 -0.00602
O4 -0.00002 -0.00132 -0.00747
O5 0.00052 0.00037 -0.00682
O6 0.00018 -0.00040 -0.00602
O7 0.00444 -0.00424 0.02245
O8 -0.02184 0.04226 0.04962
O9 0.00028 -0.00032 -0.00609
O10 0.00095 0.00169 -0.00652
O11 0.00038 -0.00045 -0.00682
O12 -0.00044 0.00062 -0.00609
O13 0.00079 0.00247 0.02083
O14 0.03100 0.00118 0.04245
O15 0.00050 -0.00045 -0.00583
O16 0.00189 -0.00178 -0.00593
O17 -0.00008 -0.00030 -0.00634
O18 0.00014 -0.00047 -0.00606
O19 0.00067 -0.00024 0.02054
O20 0.00021 -0.00021 0.01759
O21 0.00035 -0.00043 -0.00579
O22 -0.00233 0.00072 -0.00644
O23 0.00029 0.00024 -0.00547
O24 -0.00046 0.00069 -0.00614
Fe1 0.03221 0.01055 -0.18462
Fe2 -0.00051 0.00136 0.00943
Fe3 -0.00075 -0.00005 0.00679
Fe4 -0.01771 -0.00945 -0.05735
Fe5 0.00042 -0.00045 0.00707
Fe6 -0.00037 0.00028 0.00872
Fe7 0.00045 0.00041 0.00687
Fe8 -0.00021 0.00001 0.00780
Ni1 0.00886 0.01343 0.01212
Ni2 0.00048 -0.00003 0.00548
Ni3 0.00941 -0.01309 0.01453
Ni4 -0.01381 0.00662 -0.03670
Ni5 -0.01726 0.00066 0.01574
Ni6 0.01278 -0.00166 -0.03662
Ni7 -0.00014 -0.00052 0.00537
Ni8 -0.00151 -0.00027 0.00968
Cu1 -0.00189 -0.00386 0.01188
Cu2 -0.00017 0.00078 0.00536
Cu3 -0.00216 0.00383 0.01120
Cu4 0.00045 -0.00041 0.00551
Cu5 0.00405 -0.00012 0.00854
Cu6 -0.00067 0.00075 0.00536
Cu7 0.00033 0.00024 0.00068
Cu8 0.00001 -0.00045 0.00551

Fe2 moved by 0.00002 -0.01500 0.00000
O1 -0.00219 -0.00015 0.00252
O2 -0.00003 0.00069 0.00025
O3 0.00232 -0.00958 0.00152
O4 -0.00503 -0.00246 0.00256
O5 0.00051 -0.00016 0.00038
O6 0.00004 -0.00025 0.00068
O7 0.00040 -0.00315 0.00093
O8 -0.00018 -0.00067 0.00042
O9 0.00221 0.00213 -0.00113
O10 0.00275 -0.01302 0.00264
O11 0.00034 0.00005 0.00031
O12 -0.00059 0.00055 0.00076
O13 0.00013 0.00361 0.00083
O14 -0.00083 -0.00018 0.00000
O15 -0.02133 -0.05854 0.03463
O16 0.00073 0.00612 -0.00049
O17 0.00023 -0.00034 0.00037
O18 0.00006 -0.00041 -0.00090
O19 0.00241 -0.00037 -0.00103
O20 -0.00009 0.00034 0.00053
O21 0.04073 -0.07769 -0.04672
O22 0.00656 -0.00482 -0.00045
O23 0.00005 0.00029 0.00040
O24 -0.00031 0.00081 0.00283
Fe1 -0.00055 -0.00026 -0.00140
Fe2 -0.00082 0.25180 0.01176
Fe3 0.00081 -0.00008 -0.00029
Fe4 -0.00054 -0.00088 -0.00111
Fe5 0.00006 0.00166 -0.00060
Fe6 -0.06596 -0.00965 -0.01867
Fe7 0.00012 -0.00168 -0.00076
Fe8 -0.00108 0.00007 -0.00092
Ni1 0.00067 0.01587 -0.00120
Ni2 0.03872 -0.00617 0.01329
Ni3 -0.00012 -0.01533 0.00009
Ni4 0.00006 0.00072 -0.00052
Ni5 -0.01081 -0.00360 -0.01418
Ni6 0.00038 0.00030 -0.00030
Ni7 -0.00124 -0.07171 0.00284
Ni8 0.01008 -0.00215 0.01375
Cu1 -0.00001 -0.00018 -0.00047
Cu2 -0.00006 0.00104 0.00007
Cu3 -0.00038 0.00032 -0.00043
Cu4 0.00062 -0.00066 0.00012
Cu5 0.00038 -0.00007 -0.00043
Cu6 -0.00053 -0.00023 0.01185
Cu7 0.00026 0.00007 -0.00052
Cu8 0.00097 -0.00186 -0.01381

Fe2 moved by -0.00002 0.01500 0.00000
O1 0.00236 0.00075 -0.00269
O2 0.00000 0.00067 -0.00094
O3 -0.00089 0.00754 -0.00053
O4 0.00456 0.00286 -0.00206
O5 0.00046 0.00062 -0.00075
O6 0.00009 -0.00034 -0.00024
O7 0.00025 0.00325 -0.00052
O8 -0.00026 -0.00060 -0.00068
O9 -0.00253 -0.00119 0.00182
O10 -0.00309 0.01343 -0.00324
O11 0.00029 -0.00073 -0.00082
O12 -0.00051 0.00046 -0.00030
O13 -0.00041 -0.00359 -0.00083
O14 -0.00080 -0.00028 -0.00061
O15 0.02605 0.06149 -0.03736
O16 -0.00046 -0.00631 0.00054
O17 -0.00016 -0.00034 -0.00062
O18 0.00032 -0.00054 0.00120
O19 -0.00247 -0.00009 0.00162
O20 -0.00007 0.00039 -0.00118
O21 -0.03697 0.07296 0.04321
O22 -0.00759 0.00398 0.00164
O23 0.00055 0.00029 -0.00086
O24 -0.00028 0.00058 -0.00248
Fe1 0.00014 -0.00042 0.00144
Fe2 -0.00527 -0.25086 -0.00599
Fe3 -0.00089 -0.00006 -0.00042
Fe4 -0.00059 0.00043 0.00055
Fe5 -0.00015 -0.00167 0.00073
Fe6 0.06628 0.00889 0.01877
Fe7 -0.00011 0.00165 0.00053
Fe8 0.00108 0.00003 0.00156
Ni1 -0.00038 -0.01571 -0.00029
Ni2 -0.03889 0.00658 -0.01273
Ni3 -0.00023 0.01544 0.00101
Ni4 0.00014 -0.00039 0.00041
Ni5 0.01083 0.00288 0.01400
Ni6 -0.00020 0.00044 -0.00035
Ni7 0.00115 0.07190 -0.00258
Ni8 -0.01000 0.00259 -0.01370
Cu1 -0.00003 -0.00014 0.00050
Cu2 -0.00034 0.00063 -0.00002
Cu3 -0.00038 0.00028 0.00053
Cu4 0.00030 -0.00027 -0.00015
Cu5 0.00035 -0.00007 0.00049
Cu6 -0.00083 0.00186 -0.01197
Cu7 0.00029 0.00005 0.00053
Cu8 -0.00080 0.00082 0.01384

Fe2 moved by -0.01299 0.00751 0.00000
O1 0.00331 -0.00134 -0.00085
O2 0.00000 0.00074 -0.00065
O3 -0.06599 0.00825 -0.03746
O4 -0.00477 -0.00272 -0.00200
O5 0.00016 0.00045 -0.00074
O6 0.00006 -0.00045 0.00130
O7 -0.00259 0.00170 -0.00038
O8 -0.00037 -0.00063 -0.00066
O9 0.00235 0.00164 0.00172
O10 0.00028 0.00858 0.00074
O11 0.00019 -0.00055 -0.00087
O12 -0.00053 0.00045 -0.00029
O13 -0.00184 -0.00163 -0.00256
O14 -0.00074 -0.00034 -0.00089
O15 -0.00604 0.00463 -0.00050
O16 0.00618 -0.00261 0.00052
O17 0.00014 -0.00017 -0.00062
O18 0.00022 -0.00051 -0.00032
O19 0.00089 0.00193 0.00177
O20 0.00000 0.00047 -0.00117
O21 -0.04441 0.06864 0.04319
O22 -0.00987 0.00952 -0.00284
O23 0.00065 0.00012 -0.00080
O24 -0.00018 0.00063 -0.00249
Fe1 -0.00041 -0.00078 0.00140
Fe2 0.22022 -0.12050 -0.00567
Fe3 0.00040 0.00068 -0.00043
Fe4 -0.00043 0.00014 -0.00003
Fe5 -0.00058 -0.00094 0.00131
Fe6 -0.04167 -0.05360 0.01908
Fe7 -0.00141 0.00091 0.00053
Fe8 0.00151 -0.00071 0.00097
Ni1 -0.00805 -0.00782 0.01337
Ni2 -0.06281 0.03515 -0.00232
Ni3 -0.01347 0.00785 0.00090
Ni4 0.00064 -0.00013 0.00038
Ni5 0.01390 -0.00776 0.00019
Ni6 -0.00035 0.00067 0.00012
Ni7 0.01393 0.03697 -0.01289
Ni8 0.00302 0.01011 -0.01377
Cu1 -0.00004 -0.00014 0.00047
Cu2 -0.00107 0.00151 -0.01202
Cu3 -0.00039 0.00029 0.00053
Cu4 0.00038 -0.00023 -0.00014
Cu5 0.00038 -0.00005 0.00051
Cu6 -0.00045 0.00081 0.00001
Cu7 0.00030 0.00005 0.00053
Cu8 -0.00070 0.00087 0.01384

Fe2 moved by 0.01299 -0.00751 0.00000
O1 -0.00316 0.00195 0.00069
O2 -0.00002 0.00063 -0.00004
O3 0.06125 -0.01068 0.03454
O4 0.00421 0.00308 0.00252
O5 0.00081 0.00001 0.00036
O6 0.00008 -0.00015 -0.00085
O7 0.00328 -0.00158 0.00079
O8 -0.00007 -0.00063 0.00040
O9 -0.00282 -0.00077 -0.00102
O10 0.00117 -0.00827 -0.00003
O11 0.00044 -0.00012 0.00036
O12 -0.00057 0.00056 0.00076
O13 0.00155 0.00163 0.00253
O14 -0.00090 -0.00012 0.00028
O15 0.00736 -0.00685 0.00169
O16 -0.00573 0.00253 -0.00047
O17 -0.00006 -0.00051 0.00037
O18 0.00016 -0.00043 0.00061
O19 -0.00097 -0.00241 -0.00118
O20 -0.00017 0.00026 0.00052
O21 0.04695 -0.07407 -0.04669
O22 0.00963 -0.00883 0.00276
O23 -0.00005 0.00046 0.00035
O24 -0.00040 0.00076 0.00284
Fe1 -0.00001 0.00009 -0.00136
Fe2 -0.21714 0.12676 0.01139
Fe3 -0.00046 -0.00080 -0.00028
Fe4 -0.00069 -0.00059 -0.00053
Fe5 0.00049 0.00093 -0.00117
Fe6 0.04151 0.05257 -0.01899
Fe7 0.00139 -0.00095 -0.00076
Fe8 -0.00151 0.00080 -0.00034
Ni1 0.00831 0.00786 -0.01470
Ni2 0.06259 -0.03467 0.00299
Ni3 0.01318 -0.00771 0.00019
Ni4 -0.00043 0.00046 -0.00049
Ni5 -0.01399 0.00708 -0.00054
Ni6 0.00053 0.00007 -0.00076
Ni7 -0.01398 -0.03686 0.01304
Ni8 -0.00309 -0.00976 0.01382
Cu1 0.00000 -0.00018 -0.00044
Cu2 0.00059 0.00016 0.01187
Cu3 -0.00037 0.00031 -0.00043
Cu4 0.00055 -0.00070 0.00012
Cu5 0.00035 -0.00008 -0.00046
Cu6 -0.00093 0.00075 0.00006
Cu7 0.00025 0.00008 -0.00052
Cu8 0.00084 -0.00192 -0.01381

Fe2 moved by 0.00157 0.00000 -0.01492
O1 -0.00128 -0.00057 0.00616
O2 -0.00047 0.00004 0.00593
O3 -0.03014 0.00436 -0.04270
O4 -0.00050 0.00272 -0.02061
O5 0.00052 0.00019 0.00600
O6 0.00017 -0.00031 0.00634
O7 0.00108 0.00013 0.00769
O8 0.00013 -0.00010 0.00589
O9 -0.00087 0.00081 -0.01736
O10 0.00103 0.00286 -0.02781
O11 0.00050 -0.00031 0.00591
O12 -0.00053 0.00047 0.00537
O13 0.00166 0.00012 0.00625
O14 -0.00063 0.00041 0.00601
O15 0.01732 0.03894 -0.04941
O16 -0.00069 -0.00015 -0.02007
O17 -0.00005 -0.00024 0.00604
O18 0.00016 -0.00058 0.00655
O19 -0.00123 0.00052 0.00636
O20 -0.00054 -0.00040 0.00610
O21 0.02903 -0.04875 -0.05266
O22 -0.00258 -0.00089 -0.02601
O23 0.00017 0.00017 0.00599
O24 -0.00038 0.00080 0.00680
Fe1 0.00054 -0.00031 -0.00924
Fe2 -0.03167 0.00887 0.18797
Fe3 -0.00043 0.00037 -0.00720
Fe4 -0.00083 0.00038 -0.00959
Fe5 0.00066 0.00011 -0.00696
Fe6 0.01972 -0.01258 0.06061
Fe7 0.00021 -0.00010 -0.00749
Fe8 -0.00052 -0.00037 -0.00661
Ni1 0.01737 0.00045 -0.01719
Ni2 0.01243 0.00445 0.03505
Ni3 0.00169 -0.00022 -0.00866
Ni4 -0.00008 -0.00017 -0.00477
Ni5 -0.00962 -0.01313 -0.01401
Ni6 0.00022 0.00038 -0.00545
Ni7 -0.01226 -0.00237 0.03682
Ni8 -0.00919 0.01317 -0.01304
Cu1 -0.00001 -0.00011 -0.00538
Cu2 -0.00379 0.00105 -0.00830
Cu3 -0.00038 0.00025 -0.00525
Cu4 0.00035 -0.00029 -0.00074
Cu5 0.00032 -0.00009 -0.00530
Cu6 0.00086 0.00418 -0.01046
Cu7 0.00029 0.00008 -0.00542
Cu8 0.00217 -0.00412 -0.01216

Fe2 moved by -0.00157 0.00000 0.01492
O1 0.00144 0.00119 -0.00633
O2 0.00044 0.00132 -0.00665
O3 0.02977 -0.00633 0.04337
O4 0.00017 -0.00263 0.02101
O5 0.00044 0.00026 -0.00639
O6 -0.00004 -0.00028 -0.00590
O7 -0.00042 -0.00004 -0.00732
O8 -0.00057 -0.00117 -0.00617
O9 0.00046 0.00012 0.01808
O10 -0.00040 -0.00251 0.02804
O11 0.00014 -0.00037 -0.00644
O12 -0.00057 0.00055 -0.00496
O13 -0.00197 -0.00010 -0.00626
O14 -0.00100 -0.00088 -0.00665
O15 -0.01450 -0.03824 0.04963
O16 0.00108 -0.00002 0.02038
O17 0.00012 -0.00044 -0.00631
O18 0.00022 -0.00036 -0.00626
O19 0.00118 -0.00100 -0.00577
O20 0.00037 0.00114 -0.00678
O21 -0.02770 0.04666 0.05281
O22 0.00167 0.00031 0.02715
O23 0.00044 0.00041 -0.00647
O24 -0.00020 0.00057 -0.00646
Fe1 -0.00097 -0.00036 0.00932
Fe2 0.03107 -0.00830 -0.18914
Fe3 0.00035 -0.00048 0.00652
Fe4 -0.00027 -0.00083 0.00906
Fe5 -0.00074 -0.00012 0.00712
Fe6 -0.01969 0.01176 -0.06082
Fe7 -0.00022 0.00007 0.00727
Fe8 0.00052 0.00045 0.00727
Ni1 -0.01751 -0.00028 0.01602
Ni2 -0.01273 -0.00402 -0.03473
Ni3 -0.00202 0.00030 0.00972
Ni4 0.00029 0.00050 0.00467
Ni5 0.00973 0.01275 0.01388
Ni6 -0.00005 0.00035 0.00483
Ni7 0.01226 0.00260 -0.03693
Ni8 0.00942 -0.01309 0.01314
Cu1 -0.00003 -0.00021 0.00543
Cu2 0.00334 0.00063 0.00829
Cu3 -0.00037 0.00035 0.00537
Cu4 0.00057 -0.00065 0.00081
Cu5 0.00041 -0.00005 0.00538
Cu6 -0.00222 -0.00254 0.01042
Cu7 0.00026 0.00005 0.00545
Cu8 -0.00204 0.00311 0.01228

Fe3 moved by 0.00002 -0.01500 0.00000
O1 0.00008 0.00008 -0.00011
O2 0.00000 0.00022 0.00104
O3 0.00024 -0.00083 -0.00108
O4 0.00015 -0.00073 -0.00033
O5 0.01061 -0.03056 -0.02208
O6 -0.01054 -0.03212 0.02304
O7 0.00017 0.00004 0.00026
O8 -0.00043 -0.00106 -0.00155
O9 -0.00017 0.00070 0.00173
O10 -0.00030 0.00020 -0.00019
O11 -0.00875 -0.02973 0.02030
O12 0.00723 -0.02648 -0.01890
O13 -0.00007 -0.00003 -0.00010
O14 -0.00093 -0.00029 -0.00034
O15 0.00066 -0.00066 0.00036
O16 0.00029 -0.00005 -0.00001
O17 0.00012 0.00530 -0.00001
O18 0.00009 -0.01395 0.00012
O19 -0.00002 -0.00005 0.00026
O20 -0.00016 0.00048 -0.00036
O21 -0.00019 0.00035 0.00038
O22 -0.00011 0.00056 0.00002
O23 0.00074 -0.01318 0.00013
O24 -0.00034 0.00620 0.00025
Fe1 -0.00013 0.00137 0.00002
Fe2 0.00115 0.00000 0.00070
Fe3 0.00207 0.26780 -0.00335
Fe4 0.00032 -0.00026 0.00023
Fe5 0.06469 -0.00721 0.02272
Fe6 0.00016 -0.00214 -0.00005
Fe7 -0.06519 -0.00683 -0.02302
Fe8 0.00014 -0.11939 0.00036
Ni1 0.00009 0.00008 -0.00070
Ni2 -0.00010 0.00101 0.00031
Ni3 -0.00014 0.00005 0.00058
Ni4 -0.00036 0.00015 -0.00032
Ni5 -0.00002 -0.00029 -0.00012
Ni6 0.00014 -0.00037 -0.00031
Ni7 -0.00053 0.00011 -0.00019
Ni8 0.00003 0.00015 -0.00001
Cu1 -0.00029 -0.00013 -0.01032
Cu2 -0.00011 0.00121 0.01030
Cu3 -0.00024 0.00027 0.01047
Cu4 0.00010 0.00000 -0.01019
Cu5 0.00032 0.00000 -0.00002
Cu6 -0.00076 0.00065 -0.00006
Cu7 0.00022 -0.00016 0.00007
Cu8 0.00001 -0.00033 0.00004

Fe3 moved by -0.00002 0.01500 0.00000
O1 0.00009 0.00057 -0.00007
O2 -0.00004 0.00116 -0.00175
O3 0.00058 -0.00114 0.00171
O4 0.00016 -0.00031 -0.00023
O5 -0.00774 0.02797 0.01930
O6 0.00875 0.02849 -0.02011
O7 0.00051 0.00006 0.00018
O8 -0.00001 -0.00021 0.00128
O9 -0.00027 0.00028 -0.00103
O10 0.00003 0.00018 -0.00027
O11 0.01135 0.03217 -0.02328
O12 -0.01019 0.03046 0.02173
O13 -0.00026 0.00005 0.00007
O14 -0.00071 -0.00016 -0.00027
O15 0.00091 -0.00100 0.00046
O16 0.00010 -0.00013 0.00014
O17 0.00008 -0.00598 -0.00021
O18 -0.00022 0.01302 -0.00018
O19 -0.00002 -0.00046 0.00032
O20 0.00000 0.00025 -0.00030
O21 -0.00001 0.00038 0.00037
O22 -0.00015 0.00007 0.00003
O23 0.00037 0.01375 -0.00020
O24 -0.00037 -0.00483 0.00010
Fe1 -0.00029 -0.00206 0.00001
Fe2 -0.00055 0.00001 -0.00034
Fe3 -0.00225 -0.26791 0.00266
Fe4 -0.00145 -0.00019 -0.00080
Fe5 -0.06477 0.00719 -0.02259
Fe6 -0.00006 0.00120 0.00009
Fe7 0.06518 0.00680 0.02278
Fe8 -0.00014 0.11947 0.00029
Ni1 0.00009 0.00010 -0.00070
Ni2 -0.00014 -0.00052 0.00026
Ni3 -0.00015 0.00003 0.00058
Ni4 0.00056 0.00018 0.00021
Ni5 -0.00003 -0.00029 -0.00013
Ni6 0.00005 0.00111 -0.00033
Ni7 0.00044 0.00010 0.00034
Ni8 0.00003 0.00016 0.00000
Cu1 0.00028 -0.00024 0.01031
Cu2 -0.00033 0.00041 -0.01035
Cu3 -0.00048 0.00039 -0.01041
Cu4 0.00079 -0.00088 0.01026
Cu5 0.00041 -0.00014 0.00004
Cu6 -0.00065 0.00091 -0.00009
Cu7 0.00034 0.00029 0.00003
Cu8 0.00010 -0.00062 0.00010

Fe3 moved by -0.01299 0.00751 0.00000
O1 -0.00017 0.00044 -0.00007
O2 0.00009 0.00114 -0.00177
O3 0.00049 -0.00119 0.00035
O4 -0.00004 -0.00042 -0.00023
O5 -0.01955 0.02119 0.01938
O6 -0.01143 0.00672 -0.00006
O7 0.00058 -0.00008 0.00020
O8 -0.00025 -0.00060 -0.00012
O9 -0.00002 0.00043 -0.00104
O10 0.00009 0.00009 -0.00025
O11 -0.01124 0.00617 -0.00014
O12 -0.02191 0.02376 0.02176
O13 -0.00007 0.00015 0.00002
O14 -0.00070 -0.00029 -0.00030
O15 0.00082 -0.00105 0.00181
O16 0.00030 -0.00004 0.00012
O17 0.00480 -0.00319 -0.00014
O18 -0.02855 0.00652 -0.01978
O19 -0.00011 -0.00040 0.00028
O20 -0.00039 0.00002 0.00110
O21 -0.00016 0.00030 0.00037
O22 -0.00021 0.00017 -0.00001
O23 -0.03216 0.00716 -0.02278
O24 0.00458 -0.00200 0.00012
Fe1 -0.00074 -0.00128 0.00058
Fe2 0.00072 0.00074 -0.00033
Fe3 0.23086 -0.13195 0.00135
Fe4 -0.00004 0.00073 -0.00084
Fe5 -0.10299 0.05953 0.00004
Fe6 -0.00135 0.00046 0.00010
Fe7 -0.03875 -0.05312 0.02277
Fe8 0.02629 0.05999 -0.02243
Ni1 0.00006 0.00011 -0.00067
Ni2 -0.00037 -0.00018 0.00056
Ni3 -0.00017 0.00004 0.00061
Ni4 0.00081 -0.00024 -0.00009
Ni5 -0.00001 -0.00029 -0.00016
Ni6 -0.00061 0.00078 -0.00031
Ni7 0.00064 -0.00025 0.00005
Ni8 0.00005 0.00015 -0.00003
Cu1 0.00012 -0.00040 0.01030
Cu2 -0.00035 0.00086 -0.00009
Cu3 -0.00057 0.00041 0.00007
Cu4 0.00065 -0.00095 0.01026
Cu5 0.00050 -0.00015 0.00002
Cu6 -0.00025 0.00067 -0.01034
Cu7 0.00046 0.00006 -0.01033
Cu8 0.00015 -0.00059 0.00010

Fe3 moved by 0.01299 -0.00751 0.00000
O1 0.00034 0.00021 -0.00011
O2 -0.00013 0.00023 0.00107
O3 0.00032 -0.00080 0.00028
O4 0.00035 -0.00062 -0.00034
O5 0.02220 -0.02391 -0.02216
O6 0.01182 -0.00686 0.00015
O7 0.00009 0.00018 0.00024
O8 -0.00019 -0.00067 -0.00015
O9 -0.00042 0.00056 0.00174
O10 -0.00037 0.00030 -0.00022
O11 0.01161 -0.00731 0.00001
O12 0.01916 -0.01966 -0.01892
O13 -0.00026 -0.00013 -0.00005
O14 -0.00094 -0.00017 -0.00030
O15 0.00074 -0.00060 -0.00098
O16 0.00010 -0.00015 0.00001
O17 -0.00479 0.00240 -0.00008
O18 0.03251 -0.00733 0.02252
O19 0.00007 -0.00011 0.00031
O20 0.00024 0.00071 -0.00176
O21 -0.00004 0.00044 0.00038
O22 -0.00005 0.00045 0.00006
O23 0.02914 -0.00671 0.01988
O24 -0.00510 0.00348 0.00024
Fe1 0.00032 0.00060 -0.00054
Fe2 -0.00013 -0.00074 0.00069
Fe3 -0.23092 0.13193 -0.00205
Fe4 -0.00108 -0.00118 0.00027
Fe5 0.10290 -0.05954 0.00011
Fe6 0.00146 -0.00140 -0.00006
Fe7 0.03874 0.05309 -0.02301
Fe8 -0.02629 -0.05991 0.02306
Ni1 0.00012 0.00007 -0.00073
Ni2 0.00013 0.00066 0.00000
Ni3 -0.00013 0.00004 0.00055
Ni4 -0.00060 0.00057 -0.00003
Ni5 -0.00004 -0.00029 -0.00009
Ni6 0.00079 -0.00003 -0.00033
Ni7 -0.00073 0.00047 0.00010
Ni8 0.00001 0.00015 0.00002
Cu1 -0.00013 0.00002 -0.01031
Cu2 -0.00005 0.00083 -0.00008
Cu3 -0.00019 0.00018 0.00013
Cu4 0.00024 0.00007 -0.01019
Cu5 0.00023 0.00001 0.00000
Cu6 -0.00108 0.00090 0.01033
Cu7 0.00002 0.00007 0.01030
Cu8 -0.00005 -0.00036 0.00004

Fe3 moved by 0.00157 0.00000 -0.01492
O1 0.00028 0.00048 0.00522
O2 -0.00050 0.00009 0.00477
O3 0.00067 -0.00135 0.00534
O4 0.00001 -0.00032 0.00475
O5 0.01252 -0.01815 -0.04397
O6 0.01179 0.01759 -0.04335
O7 0.00038 0.00023 0.00549
O8 -0.00001 -0.00016 0.00495
O9 -0.00063 0.00116 0.00546
O10 -0.00013 -0.00014 0.00500
O11 0.01302 0.01941 -0.04446
O12 0.01044 -0.01587 -0.04278
O13 -0.00040 -0.00028 0.00503
O14 -0.00074 0.00011 0.00358
O15 0.00097 -0.00122 0.00519
O16 0.00001 0.00027 0.00513
O17 -0.00050 -0.00029 -0.01846
O18 -0.01548 -0.00039 -0.03958
O19 -0.00014 -0.00053 0.00530
O20 -0.00036 -0.00026 0.00456
O21 -0.00034 0.00080 0.00434
O22 0.00013 0.00016 0.00528
O23 -0.01631 0.00034 -0.04024
O24 -0.00092 0.00072 -0.01781
Fe1 0.00088 0.00008 -0.00710
Fe2 0.00016 -0.00003 -0.00666
Fe3 -0.02795 -0.00326 0.16787
Fe4 -0.00069 0.00068 -0.00730
Fe5 0.02147 0.01579 0.05245
Fe6 0.00059 -0.00108 -0.00730
Fe7 0.02172 -0.01591 0.05252
Fe8 -0.02931 0.00004 0.05692
Ni1 0.00009 0.00007 -0.00562
Ni2 0.00013 0.00044 -0.00366
Ni3 -0.00017 0.00014 -0.00441
Ni4 -0.00018 -0.00030 -0.00392
Ni5 -0.00003 -0.00025 -0.00491
Ni6 0.00009 0.00009 -0.00436
Ni7 -0.00037 0.00005 -0.00386
Ni8 -0.00003 0.00021 -0.00506
Cu1 0.00136 -0.00249 -0.00955
Cu2 0.00124 0.00327 -0.00975
Cu3 0.00106 0.00279 -0.00966
Cu4 0.00180 -0.00277 -0.00957
Cu5 0.00030 -0.00018 -0.00005
Cu6 -0.00359 0.00079 -0.00785
Cu7 -0.00249 0.00011 -0.00774
Cu8 0.00010 -0.00056 -0.00020

Fe3 moved by -0.00157 0.00000 0.01492
O1 -0.00011 0.00017 -0.00540
O2 0.00046 0.00127 -0.00546
O3 0.00014 -0.00063 -0.00473
O4 0.00030 -0.00072 -0.00532
O5 -0.01055 0.01679 0.04272
O6 -0.01270 -0.02007 0.04474
O7 0.00030 -0.00013 -0.00505
O8 -0.00044 -0.00110 -0.00521
O9 0.00019 -0.00017 -0.00477
O10 -0.00014 0.00053 -0.00546
O11 -0.01137 -0.01825 0.04307
O12 -0.01256 0.01873 0.04417
O13 0.00006 0.00030 -0.00506
O14 -0.00090 -0.00057 -0.00420
O15 0.00060 -0.00043 -0.00437
O16 0.00039 -0.00046 -0.00500
O17 0.00058 -0.00039 0.01817
O18 0.01693 -0.00054 0.04019
O19 0.00010 0.00002 -0.00472
O20 0.00019 0.00098 -0.00522
O21 0.00014 -0.00006 -0.00357
O22 -0.00039 0.00047 -0.00523
O23 0.01586 0.00024 0.03949
O24 0.00033 0.00064 0.01824
Fe1 -0.00128 -0.00077 0.00714
Fe2 0.00045 0.00002 0.00702
Fe3 0.02790 0.00315 -0.16868
Fe4 -0.00044 -0.00112 0.00673
Fe5 -0.02156 -0.01581 -0.05233
Fe6 -0.00049 0.00014 0.00735
Fe7 -0.02173 0.01588 -0.05277
Fe8 0.02932 0.00004 -0.05630
Ni1 0.00009 0.00010 0.00423
Ni2 -0.00038 0.00005 0.00423
Ni3 -0.00013 -0.00007 0.00556
Ni4 0.00038 0.00062 0.00380
Ni5 -0.00002 -0.00033 0.00466
Ni6 0.00009 0.00066 0.00371
Ni7 0.00029 0.00017 0.00401
Ni8 0.00009 0.00010 0.00505
Cu1 -0.00137 0.00211 0.00956
Cu2 -0.00167 -0.00166 0.00970
Cu3 -0.00178 -0.00212 0.00973
Cu4 -0.00091 0.00190 0.00962
Cu5 0.00043 0.00004 0.00015
Cu6 0.00225 0.00078 0.00778
Cu7 0.00299 0.00001 0.00777
Cu8 0.00000 -0.00039 0.00026

Fe4 moved by 0.00002 -0.01500 0.00000
O1 -0.00735 -0.00229 0.00191
O2 -0.00214 0.00304 0.00064
O3 0.00034 -0.00106 -0.00008
O4 -0.00214 -0.00078 0.00121
O5 0.00052 0.00028 -0.00049
O6 0.00004 0.00010 -0.00016
O7 0.00089 -0.01214 0.00126
O8 0.00042 -0.00850 0.00236
O9 -0.00023 0.00054 -0.00004
O10 -0.00026 -0.00301 -0.00087
O11 0.00036 -0.00030 -0.00061
O12 -0.00056 0.00015 -0.00016
O13 -0.00076 0.00614 0.00014
O14 0.02684 -0.06167 -0.03485
O15 0.00084 -0.00076 0.00029
O16 0.00003 0.00358 -0.00044
O17 0.00014 -0.00030 0.00107
O18 -0.00001 -0.00045 -0.00017
O19 0.00493 -0.00435 -0.00111
O20 -0.03800 -0.07679 0.04696
O21 -0.00010 0.00033 -0.00030
O22 0.00231 -0.00005 -0.00238
O23 0.00026 0.00040 -0.00267
O24 -0.00005 0.00068 -0.00026
Fe1 0.05875 -0.00912 0.01556
Fe2 0.00034 -0.00066 0.00079
Fe3 0.00105 -0.00009 0.00066
Fe4 -0.00327 0.25099 -0.01583
Fe5 -0.00014 0.00167 0.00051
Fe6 0.00038 -0.00049 0.00120
Fe7 -0.00009 -0.00172 0.00034
Fe8 -0.00089 0.00005 0.00010
Ni1 -0.00014 -0.01530 -0.00040
Ni2 -0.00044 0.00025 0.00016
Ni3 -0.00081 0.01577 0.00080
Ni4 0.00065 -0.07157 -0.00228
Ni5 0.01044 -0.00332 0.01371
Ni6 -0.04104 -0.00586 -0.01540
Ni7 -0.00003 0.00070 0.00042
Ni8 -0.01010 -0.00257 -0.01398
Cu1 -0.00016 -0.00033 -0.00015
Cu2 -0.00020 0.00086 0.00029
Cu3 -0.00058 0.00056 0.00001
Cu4 0.00046 -0.00049 0.00034
Cu5 0.00038 -0.00099 -0.01249
Cu6 -0.00071 0.00079 0.00028
Cu7 -0.00028 -0.00131 0.01369
Cu8 0.00006 -0.00047 0.00042

Fe4 moved by -0.00002 0.01500 0.00000
O1 0.00823 0.00158 -0.00306
O2 0.00196 -0.00173 -0.00134
O3 0.00047 -0.00093 0.00070
O4 0.00246 -0.00021 -0.00179
O5 0.00045 0.00017 0.00012
O6 0.00008 -0.00069 0.00063
O7 -0.00015 0.01220 -0.00070
O8 -0.00151 0.00726 -0.00297
O9 -0.00022 0.00046 0.00072
O10 0.00001 0.00340 0.00043
O11 0.00027 -0.00037 0.00013
O12 -0.00054 0.00087 0.00062
O13 0.00055 -0.00610 -0.00009
O14 -0.03197 0.06596 0.03785
O15 0.00074 -0.00089 0.00052
O16 0.00032 -0.00378 0.00055
O17 -0.00005 -0.00040 -0.00129
O18 0.00040 -0.00049 0.00048
O19 -0.00418 0.00536 0.00048
O20 0.03403 0.07210 -0.04338
O21 -0.00011 0.00041 0.00106
O22 -0.00257 0.00063 0.00242
O23 0.00035 0.00020 0.00224
O24 -0.00053 0.00069 0.00063
Fe1 -0.05921 0.00861 -0.01551
Fe2 0.00026 0.00065 -0.00043
Fe3 -0.00112 -0.00001 -0.00137
Fe4 0.00900 -0.25093 0.00976
Fe5 0.00006 -0.00168 -0.00037
Fe6 -0.00027 -0.00045 -0.00116
Fe7 0.00007 0.00169 -0.00059
Fe8 0.00090 0.00002 0.00053
Ni1 0.00038 0.01548 -0.00093
Ni2 0.00019 0.00024 0.00040
Ni3 0.00041 -0.01569 0.00045
Ni4 -0.00043 0.07189 0.00205
Ni5 -0.01053 0.00261 -0.01402
Ni6 0.04105 0.00650 0.01471
Ni7 -0.00005 -0.00048 -0.00026
Ni8 0.01010 0.00302 0.01392
Cu1 0.00012 0.00001 0.00023
Cu2 -0.00020 0.00082 -0.00037
Cu3 -0.00018 0.00003 -0.00004
Cu4 0.00046 -0.00045 -0.00031
Cu5 0.00030 0.00092 0.01262
Cu6 -0.00068 0.00078 -0.00033
Cu7 0.00078 0.00135 -0.01361
Cu8 0.00004 -0.00048 -0.00031

Fe4 moved by -0.01299 0.00751 0.00000
O1 -0.00108 -0.00500 -0.00324
O2 0.00496 -0.00230 -0.00043
O3 0.00030 -0.00098 0.00029
O4 0.00340 -0.00240 -0.00029
O5 0.00050 0.00024 -0.00025
O6 -0.00003 -0.00048 0.00015
O7 0.00017 0.00457 0.00028
O8 -0.06395 0.00200 -0.03628
O9 -0.00023 0.00047 0.00058
O10 -0.00295 0.00171 -0.00007
O11 0.00025 -0.00030 0.00123
O12 -0.00083 0.00068 0.00020
O13 0.00650 -0.00362 0.00000
O14 -0.03817 0.06306 0.03938
O15 0.00086 -0.00078 0.00009
O16 -0.00132 -0.00189 -0.00177
O17 -0.00004 -0.00035 -0.00166
O18 0.00049 -0.00064 0.00012
O19 -0.00915 0.00674 -0.00090
O20 -0.00652 0.00525 -0.00177
O21 -0.00003 0.00029 0.00033
O22 0.00077 0.00243 0.00188
O23 0.00040 0.00026 -0.00022
O24 -0.00020 0.00085 0.00019
Fe1 -0.09634 0.05552 0.00021
Fe2 0.00042 0.00035 -0.00036
Fe3 0.00037 0.00073 -0.00087
Fe4 0.21814 -0.13376 -0.00088
Fe5 -0.00048 -0.00079 0.00065
Fe6 -0.00048 -0.00010 0.00002
Fe7 -0.00133 0.00078 -0.00009
Fe8 0.00132 -0.00072 0.00037
Ni1 -0.01292 0.00752 -0.00070
Ni2 -0.00025 -0.00002 0.00075
Ni3 -0.00772 -0.00737 0.01423
Ni4 0.01329 0.03519 -0.01018
Ni5 0.00301 0.00980 -0.01383
Ni6 -0.02450 -0.03025 0.01212
Ni7 0.00045 -0.00019 0.00009
Ni8 0.01322 -0.00749 0.00020
Cu1 -0.00003 -0.00021 0.00009
Cu2 -0.00021 0.00083 -0.00001
Cu3 -0.00094 -0.00021 -0.01216
Cu4 0.00044 -0.00046 0.00002
Cu5 0.00062 0.00092 0.01254
Cu6 -0.00067 0.00077 0.00004
Cu7 0.00036 -0.00001 -0.00018
Cu8 0.00006 -0.00047 0.00010

Fe4 moved by 0.01299 -0.00751 0.00000
O1 0.00206 0.00433 0.00201
O2 -0.00495 0.00374 -0.00026
O3 0.00051 -0.00100 0.00033
O4 -0.00306 0.00140 -0.00031
O5 0.00047 0.00022 -0.00012
O6 0.00016 -0.00011 0.00032
O7 -0.00117 -0.00440 -0.00105
O8 0.06940 -0.00297 0.03963
O9 -0.00022 0.00053 0.00010
O10 0.00266 -0.00134 -0.00037
O11 0.00037 -0.00038 -0.00173
O12 -0.00027 0.00034 0.00026
O13 -0.00687 0.00359 0.00004
O14 0.03388 -0.05807 -0.03631
O15 0.00071 -0.00087 0.00071
O16 0.00167 0.00172 0.00189
O17 0.00013 -0.00034 0.00144
O18 -0.00011 -0.00030 0.00020
O19 0.00908 -0.00735 0.00166
O20 0.00673 -0.00382 0.00071
O21 -0.00017 0.00045 0.00043
O22 -0.00100 -0.00184 -0.00183
O23 0.00021 0.00032 -0.00021
O24 -0.00038 0.00052 0.00018
Fe1 0.09600 -0.05608 -0.00009
Fe2 0.00018 -0.00035 0.00072
Fe3 -0.00046 -0.00084 0.00016
Fe4 -0.22230 0.12762 -0.00474
Fe5 0.00041 0.00076 -0.00052
Fe6 0.00059 -0.00084 0.00002
Fe7 0.00133 -0.00079 -0.00016
Fe8 -0.00132 0.00080 0.00027
Ni1 0.01309 -0.00737 -0.00062
Ni2 0.00001 0.00051 -0.00019
Ni3 0.00734 0.00757 -0.01311
Ni4 -0.01313 -0.03473 0.01004
Ni5 -0.00296 -0.01042 0.01354
Ni6 0.02486 0.03108 -0.01283
Ni7 -0.00054 0.00040 0.00006
Ni8 -0.01311 0.00789 -0.00009
Cu1 -0.00001 -0.00011 -0.00001
Cu2 -0.00019 0.00085 -0.00007
Cu3 0.00027 0.00080 0.01233
Cu4 0.00048 -0.00047 0.00001
Cu5 0.00007 -0.00098 -0.01241
Cu6 -0.00072 0.00080 -0.00009
Cu7 0.00019 0.00015 0.00005
Cu8 0.00004 -0.00048 0.00001

Fe4 moved by 0.00157 0.00000 -0.01492
O1 -0.00292 0.00312 -0.02381
O2 -0.00030 0.00085 -0.01832
O3 0.00069 -0.00138 0.00639
O4 -0.00117 -0.00147 0.00587
O5 0.00050 0.00028 0.00513
O6 0.00023 -0.00032 0.00654
O7 0.00101 -0.00159 -0.02670
O8 -0.02973 -0.00192 -0.04236
O9 -0.00068 0.00125 0.00678
O10 0.00049 0.00019 0.00740
O11 0.00037 -0.00037 0.00597
O12 -0.00051 0.00052 0.00661
O13 -0.00104 0.00027 -0.02031
O14 0.01878 -0.03949 -0.04891
O15 0.00096 -0.00127 0.00679
O16 0.00210 -0.00009 0.00645
O17 0.00002 -0.00031 0.00644
O18 0.00009 -0.00059 0.00646
O19 0.00093 0.00041 -0.02409
O20 0.02472 0.04616 -0.05303
O21 -0.00056 0.00120 0.00693
O22 -0.00141 0.00127 0.00649
O23 0.00028 0.00023 0.00641
O24 -0.00041 0.00079 0.00654
Fe1 0.01668 0.00940 0.05732
Fe2 0.00008 -0.00083 -0.00916
Fe3 -0.00049 0.00036 -0.00742
Fe4 -0.03145 -0.01229 0.18827
Fe5 0.00063 -0.00002 -0.00712
Fe6 0.00090 -0.00068 -0.00932
Fe7 0.00020 0.00002 -0.00763
Fe8 -0.00042 -0.00036 -0.00673
Ni1 0.00172 0.00044 -0.01012
Ni2 -0.00003 0.00015 -0.00506
Ni3 0.01741 -0.00084 -0.01597
Ni4 -0.01270 0.00240 0.03681
Ni5 -0.00969 0.01293 -0.01411
Ni6 0.01424 -0.00624 0.03689
Ni7 -0.00025 0.00040 -0.00487
Ni8 -0.00909 -0.01322 -0.01329
Cu1 -0.00008 -0.00036 -0.00069
Cu2 -0.00021 0.00089 -0.00545
Cu3 -0.00391 0.00031 -0.00855
Cu4 0.00048 -0.00051 -0.00550
Cu5 0.00204 -0.00340 -0.01112
Cu6 -0.00073 0.00081 -0.00547
Cu7 0.00210 0.00354 -0.01188
Cu8 0.00007 -0.00049 -0.00548

Fe4 moved by -0.00157 0.00000 0.01492
O1 0.00367 -0.00348 0.02271
O2 0.00023 0.00045 0.01759
O3 0.00012 -0.00060 -0.00575
O4 0.00148 0.00047 -0.00646
O5 0.00047 0.00018 -0.00546
O6 -0.00011 -0.00028 -0.00604
O7 -0.00121 0.00171 0.02645
O8 0.03044 0.00064 0.04201
O9 0.00023 -0.00025 -0.00606
O10 -0.00075 0.00018 -0.00779
O11 0.00026 -0.00031 -0.00644
O12 -0.00059 0.00049 -0.00613
O13 0.00072 -0.00024 0.02008
O14 -0.02176 0.04145 0.04886
O15 0.00061 -0.00039 -0.00595
O16 -0.00173 -0.00010 -0.00633
O17 0.00006 -0.00038 -0.00665
O18 0.00029 -0.00035 -0.00612
O19 -0.00026 0.00039 0.02354
O20 -0.02632 -0.04815 0.05292
O21 0.00036 -0.00045 -0.00615
O22 0.00116 -0.00067 -0.00645
O23 0.00033 0.00035 -0.00683
O24 -0.00017 0.00057 -0.00614
Fe1 -0.01701 -0.00996 -0.05703
Fe2 0.00049 0.00082 0.00948
Fe3 0.00042 -0.00048 0.00668
Fe4 0.03154 0.01187 -0.18721
Fe5 -0.00073 0.00001 0.00722
Fe6 -0.00078 -0.00024 0.00932
Fe7 -0.00021 -0.00005 0.00737
Fe8 0.00043 0.00044 0.00733
Ni1 -0.00151 -0.00027 0.00882
Ni2 -0.00021 0.00032 0.00560
Ni3 -0.01738 0.00091 0.01690
Ni4 0.01282 -0.00206 -0.03667
Ni5 0.00947 -0.01330 0.01375
Ni6 -0.01401 0.00691 -0.03721
Ni7 0.00016 -0.00018 0.00501
Ni8 0.00898 0.01330 0.01316
Cu1 0.00003 0.00004 0.00067
Cu2 -0.00020 0.00079 0.00534
Cu3 0.00321 0.00029 0.00857
Cu4 0.00044 -0.00042 0.00551
Cu5 -0.00134 0.00332 0.01116
Cu6 -0.00066 0.00076 0.00539
Cu7 -0.00158 -0.00348 0.01187
Cu8 0.00003 -0.00046 0.00556

Fe5 moved by 0.00002 -0.01500 0.00000
O1 -0.00007 0.00031 -0.00005
O2 -0.00011 0.00080 -0.00039
O3 0.00053 -0.00106 0.00034
O4 0.00005 -0.00057 -0.00022
O5 0.00083 -0.01334 0.00017
O6 -0.00009 0.00529 0.00020
O7 0.00035 -0.00021 0.00019
O8 -0.00034 -0.00068 -0.00015
O9 -0.00012 0.00062 0.00032
O10 -0.00017 -0.00007 -0.00025
O11 0.00045 0.00524 -0.00018
O12 -0.00064 -0.01304 0.00013
O13 -0.00017 0.00021 -0.00004
O14 -0.00100 -0.00063 -0.00171
O15 0.00099 -0.00121 0.00178
O16 0.00020 0.00010 0.00008
O17 -0.00871 -0.02882 0.01990
O18 0.00866 -0.02846 -0.01954
O19 0.00008 -0.00030 0.00022
O20 -0.00007 -0.00006 0.00104
O21 -0.00015 -0.00006 -0.00101
O22 0.00003 0.00030 -0.00004
O23 0.01012 -0.02998 -0.02200
O24 -0.01052 -0.03046 0.02260
Fe1 0.00067 -0.00037 0.00055
Fe2 0.00019 0.00167 0.00028
Fe3 0.06470 -0.00725 0.02233
Fe4 -0.00049 0.00146 -0.00030
Fe5 0.00062 0.26761 -0.00116
Fe6 -0.00081 -0.00046 -0.00047
Fe7 0.00013 -0.11949 -0.00006
Fe8 -0.06513 -0.00674 -0.02253
Ni1 0.00009 0.00010 -0.00069
Ni2 0.00037 0.00021 0.00057
Ni3 -0.00015 0.00005 0.00059
Ni4 0.00015 -0.00058 -0.00005
Ni5 -0.00003 -0.00029 -0.00012
Ni6 -0.00038 0.00035 -0.00058
Ni7 -0.00007 -0.00064 0.00006
Ni8 0.00003 0.00015 0.00001
Cu1 -0.00006 -0.00038 0.00008
Cu2 -0.00014 0.00091 -0.00003
Cu3 -0.00044 0.00039 0.00000
Cu4 0.00051 -0.00071 0.00003
Cu5 0.00049 -0.00011 0.01039
Cu6 -0.00080 0.00076 -0.01035
Cu7 0.00001 0.00006 -0.01026
Cu8 0.00035 -0.00049 0.01033

Fe5 moved by -0.00002 0.01500 0.00000
O1 0.00024 0.00034 -0.00013
O2 0.00008 0.00056 -0.00032
O3 0.00028 -0.00092 0.00027
O4 0.00026 -0.00048 -0.00035
O5 0.00063 0.01380 -0.00017
O6 0.00009 -0.00588 0.00025
O7 0.00033 0.00031 0.00025
O8 -0.00010 -0.00058 -0.00010
O9 -0.00032 0.00038 0.00038
O10 -0.00011 0.00046 -0.00022
O11 0.00032 -0.00592 -0.00031
O12 -0.00096 0.01406 -0.00004
O13 -0.00016 -0.00018 0.00001
O14 -0.00064 0.00017 0.00108
O15 0.00059 -0.00046 -0.00095
O16 0.00019 -0.00029 0.00005
O17 0.01071 0.03121 -0.02258
O18 -0.01020 0.03058 0.02228
O19 -0.00012 -0.00021 0.00036
O20 -0.00010 0.00080 -0.00170
O21 -0.00005 0.00081 0.00178
O22 -0.00030 0.00033 0.00009
O23 -0.00764 0.02756 0.01915
O24 0.00804 0.02880 -0.01978
Fe1 -0.00108 -0.00033 -0.00051
Fe2 0.00042 -0.00167 0.00008
Fe3 -0.06478 0.00714 -0.02304
Fe4 -0.00064 -0.00190 -0.00028
Fe5 -0.00069 -0.26770 0.00128
Fe6 0.00092 -0.00050 0.00051
Fe7 -0.00014 0.11944 -0.00018
Fe8 0.06514 0.00682 0.02316
Ni1 0.00009 0.00007 -0.00070
Ni2 -0.00062 0.00028 -0.00001
Ni3 -0.00015 0.00003 0.00057
Ni4 0.00006 0.00091 -0.00006
Ni5 -0.00002 -0.00030 -0.00013
Ni6 0.00056 0.00040 -0.00007
Ni7 -0.00002 0.00086 0.00008
Ni8 0.00003 0.00015 -0.00001
Cu1 0.00003 0.00007 0.00004
Cu2 -0.00026 0.00077 -0.00002
Cu3 -0.00032 0.00021 0.00006
Cu4 0.00040 -0.00022 -0.00010
Cu5 0.00027 0.00003 -0.01037
Cu6 -0.00062 0.00087 0.01034
Cu7 0.00058 0.00001 0.01023
Cu8 -0.00027 -0.00052 -0.01019

Fe5 moved by -0.01299 0.00751 0.00000
O1 0.00032 0.00021 -0.00010
O2 -0.00032 0.00037 0.00105
O3 0.00040 -0.00085 0.00027
O4 0.00034 -0.00061 -0.00033
O5 -0.03100 0.00694 -0.02215
O6 0.00495 -0.00311 0.00027
O7 0.00009 0.00019 0.00025
O8 -0.00010 -0.00071 -0.00014
O9 -0.00064 0.00068 0.00175
O10 -0.00038 0.00030 -0.00021
O11 0.00505 -0.00312 -0.00023
O12 -0.02857 0.00745 -0.01935
O13 -0.00026 -0.00012 -0.00004
O14 -0.00086 -0.00021 -0.00030
O15 0.00056 -0.00048 -0.00096
O16 0.00010 -0.00016 0.00001
O17 -0.01165 0.00615 -0.00001
O18 -0.02172 0.02399 0.02231
O19 0.00007 -0.00011 0.00031
O20 0.00004 0.00079 -0.00173
O21 0.00006 0.00039 0.00040
O22 -0.00004 0.00046 0.00007
O23 -0.01948 0.02077 0.01922
O24 -0.01184 0.00775 -0.00004
Fe1 0.00032 0.00059 -0.00055
Fe2 -0.00012 -0.00075 0.00068
Fe3 -0.10298 0.05947 -0.00043
Fe4 -0.00110 -0.00114 0.00026
Fe5 0.22998 -0.13318 0.00000
Fe6 0.00146 -0.00141 -0.00007
Fe7 0.02630 0.05996 -0.02291
Fe8 -0.03868 -0.05304 0.02314
Ni1 0.00012 0.00007 -0.00074
Ni2 0.00009 0.00069 0.00000
Ni3 -0.00013 0.00004 0.00054
Ni4 -0.00060 0.00057 -0.00003
Ni5 -0.00004 -0.00029 -0.00010
Ni6 0.00079 -0.00004 -0.00034
Ni7 -0.00071 0.00046 0.00009
Ni8 0.00001 0.00015 0.00001
Cu1 0.00021 -0.00017 -0.01026
Cu2 -0.00012 0.00086 -0.00002
Cu3 -0.00024 0.00020 0.00005
Cu4 0.00066 -0.00019 -0.01023
Cu5 0.00017 0.00006 0.00005
Cu6 -0.00083 0.00076 0.01035
Cu7 0.00038 -0.00016 0.01022
Cu8 -0.00014 -0.00031 -0.00004

Fe5 moved by 0.01299 -0.00751 0.00000
O1 -0.00015 0.00044 -0.00008
O2 0.00030 0.00099 -0.00175
O3 0.00041 -0.00114 0.00034
O4 -0.00003 -0.00043 -0.00024
O5 0.02842 -0.00661 0.01937
O6 -0.00476 0.00263 0.00019
O7 0.00058 -0.00009 0.00018
O8 -0.00033 -0.00055 -0.00011
O9 0.00018 0.00032 -0.00105
O10 0.00011 0.00009 -0.00026
O11 -0.00448 0.00233 -0.00026
O12 0.03103 -0.00632 0.02223
O13 -0.00007 0.00015 0.00000
O14 -0.00078 -0.00025 -0.00032
O15 0.00103 -0.00119 0.00179
O16 0.00030 -0.00003 0.00012
O17 0.01146 -0.00728 0.00015
O18 0.02040 -0.02173 -0.01957
O19 -0.00011 -0.00040 0.00027
O20 -0.00022 -0.00005 0.00106
O21 -0.00026 0.00035 0.00037
O22 -0.00022 0.00017 -0.00002
O23 0.02174 -0.02331 -0.02208
O24 0.01151 -0.00594 0.00003
Fe1 -0.00072 -0.00128 0.00058
Fe2 0.00073 0.00074 -0.00033
Fe3 0.10292 -0.05959 -0.00029
Fe4 -0.00004 0.00071 -0.00083
Fe5 -0.23005 0.13311 0.00011
Fe6 -0.00136 0.00046 0.00012
Fe7 -0.02631 -0.05999 0.02266
Fe8 0.03869 0.05312 -0.02251
Ni1 0.00006 0.00010 -0.00066
Ni2 -0.00035 -0.00019 0.00057
Ni3 -0.00017 0.00004 0.00062
Ni4 0.00080 -0.00025 -0.00007
Ni5 -0.00001 -0.00029 -0.00016
Ni6 -0.00061 0.00079 -0.00031
Ni7 0.00063 -0.00024 0.00006
Ni8 0.00005 0.00015 -0.00002
Cu1 -0.00032 -0.00015 0.01025
Cu2 -0.00028 0.00082 -0.00003
Cu3 -0.00051 0.00040 0.00001
Cu4 0.00034 -0.00075 0.01030
Cu5 0.00056 -0.00021 0.00010
Cu6 -0.00060 0.00087 -0.01036
Cu7 0.00020 0.00023 -0.01025
Cu8 0.00025 -0.00063 0.00005

Fe5 moved by 0.00157 0.00000 -0.01492
O1 0.00017 0.00041 0.00520
O2 -0.00026 0.00006 0.00451
O3 0.00050 -0.00118 0.00416
O4 -0.00011 -0.00035 0.00473
O5 -0.01576 0.00025 -0.04010
O6 -0.00050 -0.00036 -0.01793
O7 0.00049 0.00030 0.00550
O8 -0.00004 -0.00034 0.00377
O9 -0.00048 0.00118 0.00523
O10 -0.00002 -0.00003 0.00499
O11 -0.00023 -0.00025 -0.01852
O12 -0.01570 0.00058 -0.03939
O13 -0.00021 -0.00034 0.00501
O14 -0.00062 0.00022 0.00477
O15 0.00096 -0.00111 0.00541
O16 0.00018 0.00021 0.00510
O17 0.01252 0.01890 -0.04414
O18 0.01145 -0.01734 -0.04278
O19 -0.00032 -0.00046 0.00531
O20 -0.00059 -0.00020 0.00480
O21 -0.00060 0.00101 0.00553
O22 -0.00008 0.00023 0.00530
O23 0.01239 -0.01821 -0.04419
O24 0.01111 0.01797 -0.04323
Fe1 -0.00036 0.00057 -0.00697
Fe2 0.00140 -0.00067 -0.00682
Fe3 0.02150 0.01571 0.05204
Fe4 0.00043 0.00023 -0.00742
Fe5 -0.02876 -0.00127 0.16750
Fe6 -0.00002 -0.00156 -0.00685
Fe7 -0.02932 -0.00004 0.05651
Fe8 0.02170 -0.01579 0.05300
Ni1 0.00008 0.00007 -0.00559
Ni2 -0.00043 0.00064 -0.00359
Ni3 -0.00018 0.00014 -0.00438
Ni4 0.00010 -0.00013 -0.00412
Ni5 -0.00001 -0.00026 -0.00494
Ni6 -0.00019 -0.00009 -0.00413
Ni7 -0.00008 0.00032 -0.00407
Ni8 -0.00002 0.00020 -0.00509
Cu1 -0.00278 -0.00012 -0.00773
Cu2 -0.00028 0.00095 -0.00020
Cu3 -0.00045 0.00019 -0.00006
Cu4 -0.00224 -0.00048 -0.00771
Cu5 0.00182 0.00241 -0.00967
Cu6 0.00071 -0.00161 -0.00960
Cu7 0.00167 -0.00226 -0.00961
Cu8 0.00139 0.00183 -0.00955

Fe5 moved by -0.00157 0.00000 0.01492
O1 0.00000 0.00024 -0.00538
O2 0.00023 0.00130 -0.00520
O3 0.00031 -0.00080 -0.00353
O4 0.00042 -0.00069 -0.00530
O5 0.01566 0.00021 0.03943
O6 0.00063 -0.00023 0.01845
O7 0.00019 -0.00020 -0.00506
O8 -0.00040 -0.00093 -0.00405
O9 0.00003 -0.00019 -0.00454
O10 -0.00025 0.00042 -0.00546
O11 0.00087 -0.00043 0.01795
O12 0.01565 0.00043 0.04016
O13 -0.00012 0.00037 -0.00504
O14 -0.00101 -0.00068 -0.00537
O15 0.00062 -0.00054 -0.00460
O16 0.00021 -0.00040 -0.00497
O17 -0.01144 -0.01775 0.04301
O18 -0.01207 0.01822 0.04398
O19 0.00028 -0.00005 -0.00473
O20 0.00042 0.00093 -0.00545
O21 0.00040 -0.00027 -0.00478
O22 -0.00018 0.00039 -0.00525
O23 -0.01078 0.01694 0.04282
O24 -0.01271 -0.01847 0.04452
Fe1 -0.00006 -0.00126 0.00701
Fe2 -0.00081 0.00067 0.00718
Fe3 -0.02157 -0.01583 -0.05274
Fe4 -0.00155 -0.00067 0.00685
Fe5 0.02868 0.00130 -0.16736
Fe6 0.00013 0.00062 0.00689
Fe7 0.02931 0.00001 -0.05675
Fe8 -0.02169 0.01588 -0.05238
Ni1 0.00010 0.00010 0.00420
Ni2 0.00019 -0.00015 0.00415
Ni3 -0.00012 -0.00007 0.00554
Ni4 0.00010 0.00046 0.00401
Ni5 -0.00004 -0.00033 0.00469
Ni6 0.00037 0.00083 0.00348
Ni7 -0.00001 -0.00010 0.00423
Ni8 0.00008 0.00010 0.00508
Cu1 0.00269 -0.00019 0.00778
Cu2 -0.00013 0.00073 0.00007
Cu3 -0.00030 0.00040 0.00021
Cu4 0.00321 -0.00046 0.00772
Cu5 -0.00105 -0.00248 0.00970
Cu6 -0.00214 0.00325 0.00958
Cu7 -0.00108 0.00232 0.00959
Cu8 -0.00132 -0.00284 0.00968

Fe6 moved by 0.00002 -0.01500 0.00000
O1 0.00031 0.00377 0.00056
O2 -0.00009 0.00055 -0.00008
O3 -0.02264 -0.06036 0.03560
O4 0.00099 0.00602 -0.00072
O5 0.00068 0.00022 0.00028
O6 -0.00006 -0.00022 -0.00088
O7 0.00262 -0.00034 -0.00121
O8 -0.00013 -0.00058 0.00068
O9 0.04201 -0.07929 -0.04779
O10 0.00720 -0.00403 -0.00094
O11 0.00007 -0.00033 0.00034
O12 -0.00057 0.00066 0.00284
O13 -0.00261 -0.00092 0.00235
O14 -0.00079 -0.00009 0.00022
O15 0.00290 -0.00962 0.00189
O16 -0.00613 0.00064 0.00496
O17 0.00006 -0.00074 0.00040
O18 0.00017 -0.00042 0.00057
O19 -0.00015 -0.00360 0.00067
O20 -0.00016 0.00020 0.00019
O21 0.00232 0.00193 -0.00084
O22 0.00309 -0.01243 0.00276
O23 0.00033 0.00068 0.00031
O24 -0.00033 0.00073 0.00070
Fe1 -0.00021 0.00054 -0.00074
Fe2 -0.06621 -0.00917 -0.01908
Fe3 0.00008 -0.00173 -0.00096
Fe4 -0.00015 -0.00025 -0.00046
Fe5 -0.00112 0.00002 -0.00114
Fe6 -0.00110 0.25141 0.01001
Fe7 0.00086 -0.00004 -0.00001
Fe8 0.00009 0.00173 -0.00032
Ni1 -0.01041 -0.00306 -0.01448
Ni2 -0.00106 -0.07142 0.00287
Ni3 0.00983 -0.00222 0.01449
Ni4 -0.00018 0.00018 -0.00095
Ni5 0.00053 0.01517 -0.00049
Ni6 0.00012 -0.00013 -0.00073
Ni7 0.03852 -0.00629 0.01288
Ni8 0.00006 -0.01522 -0.00031
Cu1 -0.00001 -0.00017 -0.00042
Cu2 -0.00010 -0.00028 0.01198
Cu3 -0.00039 0.00029 -0.00044
Cu4 0.00138 -0.00195 -0.01388
Cu5 0.00037 -0.00010 -0.00043
Cu6 -0.00054 0.00097 0.00011
Cu7 0.00028 0.00009 -0.00046
Cu8 0.00021 -0.00068 0.00010

Fe6 moved by -0.00002 0.01500 0.00000
O1 -0.00008 -0.00312 -0.00072
O2 0.00006 0.00080 -0.00061
O3 0.02670 0.06307 -0.03860
O4 -0.00081 -0.00706 0.00007
O5 0.00028 0.00023 -0.00065
O6 0.00018 -0.00039 0.00133
O7 -0.00196 0.00049 0.00165
O8 -0.00031 -0.00068 -0.00094
O9 -0.03839 0.07473 0.04414
O10 -0.00824 0.00293 0.00161
O11 0.00056 -0.00034 -0.00085
O12 -0.00054 0.00038 -0.00241
O13 0.00227 0.00089 -0.00238
O14 -0.00083 -0.00037 -0.00083
O15 -0.00070 0.00790 -0.00070
O16 0.00583 0.00051 -0.00385
O17 0.00001 0.00005 -0.00065
O18 0.00022 -0.00052 -0.00029
O19 0.00009 0.00309 -0.00011
O20 0.00000 0.00053 -0.00084
O21 -0.00240 -0.00125 0.00162
O22 -0.00339 0.01307 -0.00282
O23 0.00028 -0.00010 -0.00077
O24 -0.00025 0.00064 -0.00032
Fe1 -0.00021 -0.00123 0.00078
Fe2 0.06703 0.00937 0.01948
Fe3 -0.00014 0.00161 0.00026
Fe4 -0.00098 -0.00020 -0.00010
Fe5 0.00103 -0.00002 0.00128
Fe6 -0.00580 -0.25131 -0.00430
Fe7 -0.00087 0.00000 -0.00023
Fe8 -0.00009 -0.00165 0.00094
Ni1 0.01068 0.00310 0.01315
Ni2 0.00081 0.07188 -0.00220
Ni3 -0.01010 0.00243 -0.01328
Ni4 0.00038 0.00015 0.00085
Ni5 -0.00047 -0.01577 0.00013
Ni6 0.00006 0.00088 0.00009
Ni7 -0.03853 0.00642 -0.01273
Ni8 -0.00005 0.01555 0.00024
Cu1 -0.00003 -0.00015 0.00046
Cu2 -0.00026 0.00203 -0.01213
Cu3 -0.00036 0.00031 0.00054
Cu4 -0.00039 0.00093 0.01383
Cu5 0.00037 -0.00004 0.00049
Cu6 -0.00085 0.00059 -0.00003
Cu7 0.00027 0.00004 0.00047
Cu8 -0.00011 -0.00027 -0.00006

Fe6 moved by -0.01299 0.00751 0.00000
O1 -0.00171 -0.00144 -0.00253
O2 0.00007 0.00074 -0.00090
O3 -0.00635 0.00434 -0.00059
O4 0.00607 -0.00297 0.00012
O5 0.00058 0.00040 -0.00067
O6 0.00009 -0.00034 -0.00023
O7 0.00129 0.00226 0.00150
O8 -0.00021 -0.00065 -0.00097
O9 -0.04599 0.07054 0.04424
O10 -0.00979 0.00939 -0.00322
O11 0.00067 -0.00052 -0.00081
O12 -0.00045 0.00043 -0.00243
O13 0.00296 -0.00148 -0.00070
O14 -0.00090 -0.00030 -0.00057
O15 -0.06801 0.00866 -0.03853
O16 -0.00336 -0.00460 -0.00390
O17 -0.00029 -0.00012 -0.00066
O18 0.00021 -0.00061 0.00124
O19 -0.00278 0.00135 -0.00027
O20 -0.00008 0.00045 -0.00086
O21 0.00247 0.00156 0.00173
O22 0.00248 0.00859 0.00305
O23 0.00018 0.00008 -0.00083
O24 -0.00027 0.00063 -0.00033
Fe1 0.00042 -0.00083 0.00083
Fe2 -0.04118 -0.05270 0.01914
Fe3 -0.00145 0.00086 0.00028
Fe4 -0.00115 0.00007 0.00050
Fe5 0.00147 -0.00077 0.00070
Fe6 0.22006 -0.12071 -0.00528
Fe7 0.00044 0.00074 -0.00021
Fe8 -0.00054 -0.00090 0.00155
Ni1 0.01370 -0.00728 -0.00040
Ni2 0.01374 0.03682 -0.01264
Ni3 0.00271 0.00981 -0.01323
Ni4 0.00000 -0.00004 0.00088
Ni5 -0.00805 -0.00786 0.01382
Ni6 0.00021 0.00066 -0.00037
Ni7 -0.06232 0.03482 -0.00245
Ni8 -0.01328 0.00787 0.00035
Cu1 -0.00001 -0.00015 0.00050
Cu2 0.00005 0.00085 -0.00001
Cu3 -0.00035 0.00030 0.00055
Cu4 -0.00030 0.00100 0.01386
Cu5 0.00034 -0.00005 0.00047
Cu6 -0.00167 0.00142 -0.01210
Cu7 0.00026 0.00005 0.00048
Cu8 -0.00004 -0.00023 -0.00009

Fe6 moved by 0.01299 -0.00751 0.00000
O1 0.00193 0.00206 0.00235
O2 -0.00011 0.00062 0.00022
O3 0.00690 -0.00691 0.00158
O4 -0.00569 0.00204 -0.00077
O5 0.00038 0.00005 0.00031
O6 0.00003 -0.00025 0.00067
O7 -0.00065 -0.00212 -0.00106
O8 -0.00024 -0.00061 0.00071
O9 0.04838 -0.07586 -0.04792
O10 0.00953 -0.00896 0.00263
O11 -0.00003 -0.00016 0.00030
O12 -0.00067 0.00060 0.00286
O13 -0.00332 0.00145 0.00069
O14 -0.00073 -0.00015 -0.00004
O15 0.06387 -0.01074 0.03570
O16 0.00296 0.00567 0.00499
O17 0.00037 -0.00056 0.00041
O18 0.00019 -0.00033 -0.00094
O19 0.00275 -0.00184 0.00083
O20 -0.00008 0.00028 0.00021
O21 -0.00270 -0.00096 -0.00096
O22 -0.00117 -0.00805 -0.00194
O23 0.00042 0.00050 0.00038
O24 -0.00031 0.00074 0.00070
Fe1 -0.00082 0.00014 -0.00080
Fe2 0.04150 0.05260 -0.01873
Fe3 0.00136 -0.00099 -0.00098
Fe4 0.00002 -0.00052 -0.00106
Fe5 -0.00155 0.00075 -0.00058
Fe6 -0.21731 0.12636 0.01113
Fe7 -0.00043 -0.00077 -0.00002
Fe8 0.00053 0.00099 -0.00092
Ni1 -0.01356 0.00735 -0.00109
Ni2 -0.01395 -0.03644 0.01320
Ni3 -0.00314 -0.00968 0.01444
Ni4 0.00020 0.00037 -0.00098
Ni5 0.00807 0.00714 -0.01401
Ni6 -0.00003 0.00009 -0.00027
Ni7 0.06226 -0.03461 0.00271
Ni8 0.01335 -0.00750 -0.00042
Cu1 -0.00003 -0.00017 -0.00047
Cu2 -0.00045 0.00081 0.00005
Cu3 -0.00041 0.00030 -0.00045
Cu4 0.00127 -0.00203 -0.01391
Cu5 0.00039 -0.00008 -0.00042
Cu6 0.00020 0.00015 0.01198
Cu7 0.00029 0.00008 -0.00047
Cu8 0.00015 -0.00071 0.00013

Fe6 moved by 0.00157 0.00000 -0.01492
O1 0.00234 0.00087 0.00631
O2 -0.00053 -0.00005 0.00595
O3 0.01753 0.03990 -0.04983
O4 -0.00060 -0.00038 -0.02061
O5 0.00038 0.00032 0.00603
O6 0.00003 -0.00041 0.00661
O7 -0.00066 0.00144 0.00649
O8 0.00004 -0.00005 0.00618
O9 0.02988 -0.04996 -0.05345
O10 -0.00297 -0.00122 -0.02603
O11 0.00019 -0.00045 0.00589
O12 -0.00064 0.00063 0.00683
O13 -0.00192 -0.00158 0.00575
O14 -0.00052 0.00039 0.00591
O15 -0.03088 0.00464 -0.04314
O16 -0.00166 0.00491 -0.01800
O17 0.00010 -0.00036 0.00599
O18 0.00030 -0.00048 0.00625
O19 0.00018 -0.00100 0.00730
O20 -0.00054 -0.00041 0.00575
O21 -0.00082 0.00037 -0.01729
O22 0.00253 0.00262 -0.02568
O23 0.00047 0.00031 0.00598
O24 -0.00027 0.00065 0.00531
Fe1 0.00013 0.00018 -0.00870
Fe2 0.02040 -0.01160 0.06080
Fe3 0.00018 -0.00014 -0.00771
Fe4 0.00015 0.00090 -0.00959
Fe5 -0.00056 -0.00041 -0.00684
Fe6 -0.03257 0.00672 0.18578
Fe7 -0.00041 0.00041 -0.00696
Fe8 0.00070 0.00014 -0.00671
Ni1 -0.00944 -0.01280 -0.01453
Ni2 -0.01230 -0.00201 0.03669
Ni3 -0.00931 0.01337 -0.01232
Ni4 0.00024 -0.00050 -0.00516
Ni5 0.01731 0.00012 -0.01624
Ni6 -0.00046 0.00006 -0.00530
Ni7 0.01232 0.00426 0.03461
Ni8 0.00177 -0.00014 -0.00942
Cu1 -0.00002 -0.00010 -0.00539
Cu2 0.00138 0.00430 -0.01050
Cu3 -0.00040 0.00024 -0.00527
Cu4 0.00259 -0.00420 -0.01218
Cu5 0.00034 -0.00010 -0.00528
Cu6 -0.00432 0.00098 -0.00826
Cu7 0.00031 0.00009 -0.00537
Cu8 -0.00005 -0.00032 -0.00069

Fe6 moved by -0.00157 0.00000 0.01492
O1 -0.00214 -0.00022 -0.00648
O2 0.00049 0.00140 -0.00667
O3 -0.01545 -0.03950 0.04988
O4 0.00090 -0.00065 0.02023
O5 0.00059 0.00014 -0.00642
O6 0.00009 -0.00019 -0.00616
O7 0.00133 -0.00131 -0.00605
O8 -0.00049 -0.00121 -0.00647
O9 -0.02876 0.04807 0.05354
O10 0.00206 0.00043 0.02663
O11 0.00045 -0.00024 -0.00643
O12 -0.00047 0.00038 -0.00640
O13 0.00158 0.00157 -0.00577
O14 -0.00110 -0.00084 -0.00654
O15 0.03125 -0.00627 0.04402
O16 0.00149 -0.00408 0.01906
O17 -0.00002 -0.00032 -0.00626
O18 0.00008 -0.00045 -0.00597
O19 -0.00024 0.00050 -0.00679
O20 0.00037 0.00114 -0.00643
O21 0.00066 0.00031 0.01809
O22 -0.00195 -0.00203 0.02642
O23 0.00013 0.00027 -0.00646
O24 -0.00031 0.00072 -0.00498
Fe1 -0.00054 -0.00087 0.00875
Fe2 -0.01987 0.01173 -0.06072
Fe3 -0.00026 0.00002 0.00702
Fe4 -0.00130 -0.00137 0.00907
Fe5 0.00046 0.00039 0.00700
Fe6 0.03142 -0.00699 -0.18724
Fe7 0.00040 -0.00043 0.00675
Fe8 -0.00069 -0.00006 0.00736
Ni1 0.00979 0.01318 0.01325
Ni2 0.01215 0.00251 -0.03640
Ni3 0.00919 -0.01352 0.01360
Ni4 -0.00004 0.00084 0.00508
Ni5 -0.01768 -0.00071 0.01621
Ni6 0.00066 0.00069 0.00469
Ni7 -0.01246 -0.00410 -0.03471
Ni8 -0.00174 0.00046 0.00932
Cu1 -0.00002 -0.00022 0.00544
Cu2 -0.00175 -0.00256 0.01044
Cu3 -0.00035 0.00036 0.00539
Cu4 -0.00163 0.00321 0.01222
Cu5 0.00040 -0.00004 0.00535
Cu6 0.00288 0.00059 0.00828
Cu7 0.00024 0.00004 0.00540
Cu8 0.00016 -0.00063 0.00085

Fe7 moved by 0.00002 -0.01500 0.00000
O1 0.00025 0.00034 -0.00016
O2 0.00007 0.00066 -0.00032
O3 0.00027 -0.00083 0.00027
O4 0.00025 -0.00047 -0.00036
O5 0.00046 0.00581 -0.00021
O6 -0.00008 -0.01371 0.00020
O7 0.00033 0.00030 0.00023
O8 -0.00009 -0.00048 -0.00013
O9 -0.00032 0.00048 0.00035
O10 -0.00012 0.00045 -0.00023
O11 0.00076 -0.01371 0.00003
O12 -0.00054 0.00607 0.00028
O13 -0.00017 -0.00019 0.00000
O14 -0.00062 -0.00002 0.00111
O15 0.00061 -0.00068 -0.00098
O16 0.00020 -0.00030 0.00003
O17 0.01055 -0.03178 -0.02239
O18 -0.01059 -0.03257 0.02295
O19 -0.00013 -0.00021 0.00036
O20 -0.00012 0.00059 -0.00175
O21 -0.00006 0.00056 0.00177
O22 -0.00029 0.00033 0.00007
O23 -0.00813 -0.02827 0.01998
O24 0.00777 -0.02704 -0.01943
Fe1 -0.00110 -0.00032 -0.00050
Fe2 0.00041 -0.00166 0.00010
Fe3 -0.06527 -0.00687 -0.02324
Fe4 -0.00064 -0.00193 -0.00025
Fe5 0.00013 -0.11946 0.00011
Fe6 0.00092 -0.00048 0.00053
Fe7 0.00074 0.26806 -0.00139
Fe8 0.06475 -0.00720 0.02303
Ni1 0.00009 0.00008 -0.00069
Ni2 -0.00061 0.00025 0.00001
Ni3 -0.00015 0.00002 0.00058
Ni4 0.00006 0.00092 -0.00005
Ni5 -0.00002 -0.00030 -0.00012
Ni6 0.00057 0.00037 -0.00005
Ni7 -0.00002 0.00089 0.00010
Ni8 0.00004 0.00016 0.00001
Cu1 0.00003 -0.00003 -0.00001
Cu2 -0.00027 0.00071 -0.00007
Cu3 -0.00032 0.00014 0.00015
Cu4 0.00040 -0.00033 -0.00001
Cu5 0.00026 0.00025 -0.01038
Cu6 -0.00064 0.00114 0.01038
Cu7 0.00057 0.00044 0.01026
Cu8 -0.00028 -0.00004 -0.01019

Fe7 moved by -0.00002 0.01500 0.00000
O1 -0.00008 0.00031 -0.00002
O2 -0.00011 0.00070 -0.00036
O3 0.00053 -0.00116 0.00036
O4 0.00006 -0.00057 -0.00022
O5 0.00063 -0.00535 -0.00014
O6 -0.00032 0.01311 -0.00011
O7 0.00035 -0.00021 0.00021
O8 -0.00034 -0.00079 -0.00014
O9 -0.00013 0.00051 0.00033
O10 -0.00016 -0.00006 -0.00024
O11 0.00039 0.01303 -0.00015
O12 -0.00069 -0.00506 0.00016
O13 -0.00016 0.00022 -0.00003
O14 -0.00102 -0.00042 -0.00173
O15 0.00097 -0.00096 0.00181
O16 0.00020 0.00011 0.00010
O17 -0.00854 0.02804 0.01973
O18 0.00904 0.02856 -0.02018
O19 0.00008 -0.00030 0.00022
O20 -0.00006 0.00012 0.00109
O21 -0.00014 0.00016 -0.00100
O22 0.00003 0.00030 -0.00002
O23 0.01064 0.03189 -0.02288
O24 -0.01024 0.03142 0.02221
Fe1 0.00068 -0.00036 0.00053
Fe2 0.00018 0.00166 0.00025
Fe3 0.06519 0.00676 0.02253
Fe4 -0.00048 0.00149 -0.00031
Fe5 -0.00022 0.11947 0.00002
Fe6 -0.00081 -0.00045 -0.00049
Fe7 -0.00075 -0.26801 0.00115
Fe8 -0.06475 0.00728 -0.02240
Ni1 0.00009 0.00010 -0.00071
Ni2 0.00037 0.00024 0.00055
Ni3 -0.00015 0.00006 0.00058
Ni4 0.00015 -0.00059 -0.00007
Ni5 -0.00003 -0.00028 -0.00013
Ni6 -0.00039 0.00037 -0.00059
Ni7 -0.00007 -0.00067 0.00006
Ni8 0.00003 0.00014 -0.00001
Cu1 -0.00008 -0.00029 0.00000
Cu2 -0.00014 0.00097 -0.00011
Cu3 -0.00043 0.00045 0.00005
Cu4 0.00053 -0.00061 0.00008
Cu5 0.00051 -0.00044 0.01039
Cu6 -0.00079 0.00037 -0.01040
Cu7 0.00001 -0.00026 -0.01029
Cu8 0.00035 -0.00085 0.01033

Fe7 moved by -0.01299 0.00751 0.00000
O1 0.00017 0.00043 -0.00003
O2 -0.00016 0.00076 -0.00034
O3 0.00043 -0.00123 0.00172
O4 0.00025 -0.00046 -0.00023
O5 0.00535 -0.00270 -0.00020
O6 -0.02942 0.00650 -0.02017
O7 0.00027 -0.00006 0.00017
O8 -0.00029 -0.00050 0.00127
O9 -0.00028 0.00043 0.00034
O10 -0.00022 0.00004 -0.00027
O11 -0.03282 0.00642 -0.02304
O12 0.00429 -0.00215 0.00016
O13 -0.00037 0.00011 0.00001
O14 -0.00095 -0.00025 -0.00171
O15 0.00087 -0.00102 0.00045
O16 0.00001 0.00001 0.00012
O17 -0.02028 0.02129 0.01971
O18 -0.01123 0.00652 -0.00014
O19 0.00017 -0.00037 0.00027
O20 0.00015 0.00024 -0.00032
O21 0.00011 0.00030 -0.00101
O22 0.00010 0.00021 0.00001
O23 -0.01148 0.00693 -0.00011
O24 -0.02186 0.02473 0.02225
Fe1 0.00114 -0.00114 -0.00003
Fe2 -0.00110 0.00093 0.00026
Fe3 -0.03876 -0.05312 0.02250
Fe4 -0.00189 0.00056 -0.00026
Fe5 0.02625 0.05993 -0.02266
Fe6 0.00048 0.00029 -0.00049
Fe7 0.23306 -0.13324 0.00151
Fe8 -0.10301 0.05962 0.00028
Ni1 0.00011 0.00009 -0.00073
Ni2 0.00056 -0.00012 0.00026
Ni3 -0.00013 0.00004 0.00055
Ni4 -0.00010 -0.00016 0.00023
Ni5 -0.00006 -0.00029 -0.00009
Ni6 0.00029 0.00072 -0.00061
Ni7 -0.00029 -0.00032 0.00035
Ni8 0.00001 0.00015 0.00003
Cu1 0.00003 -0.00017 0.00001
Cu2 0.00021 0.00073 -0.01041
Cu3 -0.00013 0.00052 -0.01036
Cu4 0.00056 -0.00059 0.00006
Cu5 0.00037 -0.00046 0.01041
Cu6 -0.00084 0.00080 -0.00008
Cu7 0.00012 0.00013 0.00003
Cu8 0.00021 -0.00094 0.01034

Fe7 moved by 0.01299 -0.00751 0.00000
O1 0.00001 0.00022 -0.00015
O2 0.00012 0.00060 -0.00034
O3 0.00037 -0.00076 -0.00108
O4 0.00006 -0.00058 -0.00034
O5 -0.00445 0.00304 -0.00015
O6 0.03318 -0.00696 0.02310
O7 0.00041 0.00016 0.00027
O8 -0.00013 -0.00077 -0.00154
O9 -0.00016 0.00057 0.00034
O10 -0.00006 0.00035 -0.00020
O11 0.02981 -0.00722 0.02007
O12 -0.00533 0.00328 0.00028
O13 0.00004 -0.00009 -0.00004
O14 -0.00069 -0.00019 0.00108
O15 0.00071 -0.00063 0.00038
O16 0.00039 -0.00020 0.00001
O17 0.02206 -0.02518 -0.02238
O18 0.01188 -0.00701 0.00007
O19 -0.00021 -0.00014 0.00032
O20 -0.00032 0.00049 -0.00034
O21 -0.00031 0.00042 0.00178
O22 -0.00036 0.00042 0.00004
O23 0.01183 -0.00680 0.00004
O24 0.01961 -0.02022 -0.01946
Fe1 -0.00155 0.00045 0.00005
Fe2 0.00170 -0.00093 0.00010
Fe3 0.03868 0.05301 -0.02321
Fe4 0.00076 -0.00101 -0.00030
Fe5 -0.02633 -0.05995 0.02280
Fe6 -0.00039 -0.00123 0.00054
Fe7 -0.23310 0.13326 -0.00174
Fe8 0.10300 -0.05953 0.00036
Ni1 0.00007 0.00008 -0.00066
Ni2 -0.00081 0.00061 0.00031
Ni3 -0.00017 0.00003 0.00061
Ni4 0.00030 0.00049 -0.00034
Ni5 0.00000 -0.00030 -0.00016
Ni6 -0.00010 0.00003 -0.00004
Ni7 0.00021 0.00054 -0.00020
Ni8 0.00005 0.00015 -0.00003
Cu1 -0.00007 -0.00014 -0.00002
Cu2 -0.00055 0.00095 0.01036
Cu3 -0.00069 0.00008 0.01042
Cu4 0.00036 -0.00034 0.00000
Cu5 0.00039 0.00027 -0.01039
Cu6 -0.00055 0.00078 -0.00007
Cu7 0.00042 -0.00001 0.00007
Cu8 -0.00014 0.00004 -0.01020

Fe7 moved by 0.00157 0.00000 -0.01492
O1 0.00017 0.00056 0.00522
O2 -0.00025 0.00032 0.00356
O3 0.00060 -0.00140 0.00510
O4 -0.00010 -0.00022 0.00476
O5 -0.00011 0.00017 -0.01835
O6 -0.01596 -0.00028 -0.03959
O7 0.00060 0.00031 0.00549
O8 0.00000 -0.00009 0.00472
O9 -0.00045 0.00093 0.00428
O10 0.00008 -0.00004 0.00499
O11 -0.01674 -0.00026 -0.04037
O12 -0.00116 0.00059 -0.01788
O13 -0.00027 -0.00031 0.00503
O14 -0.00052 0.00028 0.00479
O15 0.00105 -0.00117 0.00544
O16 0.00012 0.00018 0.00513
O17 0.01237 -0.01923 -0.04408
O18 0.01178 0.01719 -0.04317
O19 -0.00031 -0.00059 0.00532
O20 -0.00051 -0.00026 0.00484
O21 -0.00053 0.00102 0.00551
O22 -0.00008 0.00007 0.00529
O23 0.01282 0.01971 -0.04473
O24 0.01089 -0.01619 -0.04303
Fe1 -0.00041 -0.00056 -0.00697
Fe2 0.00083 -0.00065 -0.00717
Fe3 0.02173 -0.01598 0.05230
Fe4 -0.00009 0.00025 -0.00776
Fe5 -0.02941 -0.00002 0.05669
Fe6 -0.00009 -0.00046 -0.00680
Fe7 -0.02720 -0.00137 0.16884
Fe8 0.02157 0.01589 0.05270
Ni1 0.00007 0.00008 -0.00559
Ni2 -0.00045 0.00020 -0.00361
Ni3 -0.00018 0.00014 -0.00437
Ni4 0.00038 -0.00011 -0.00399
Ni5 -0.00002 -0.00026 -0.00494
Ni6 -0.00022 0.00035 -0.00413
Ni7 0.00021 0.00031 -0.00391
Ni8 -0.00002 0.00020 -0.00508
Cu1 0.00001 -0.00007 -0.00015
Cu2 -0.00310 0.00087 -0.00787
Cu3 -0.00331 0.00028 -0.00773
Cu4 0.00051 -0.00057 -0.00020
Cu5 0.00182 -0.00259 -0.00964
Cu6 0.00075 0.00322 -0.00971
Cu7 0.00166 0.00245 -0.00964
Cu8 0.00141 -0.00277 -0.00954

Fe7 moved by -0.00157 0.00000 0.01492
O1 0.00000 0.00009 -0.00540
O2 0.00021 0.00104 -0.00426
O3 0.00021 -0.00058 -0.00448
O4 0.00041 -0.00082 -0.00533
O5 0.00108 0.00029 0.01793
O6 0.01715 -0.00032 0.04035
O7 0.00008 -0.00021 -0.00505
O8 -0.00044 -0.00118 -0.00498
O9 0.00000 0.00007 -0.00358
O10 -0.00036 0.00043 -0.00546
O11 0.01632 -0.00042 0.03957
O12 0.00005 0.00042 0.01839
O13 -0.00006 0.00034 -0.00506
O14 -0.00111 -0.00073 -0.00540
O15 0.00052 -0.00047 -0.00463
O16 0.00028 -0.00036 -0.00500
O17 -0.01129 0.01672 0.04295
O18 -0.01241 -0.01998 0.04438
O19 0.00027 0.00008 -0.00474
O20 0.00034 0.00098 -0.00549
O21 0.00033 -0.00030 -0.00476
O22 -0.00018 0.00056 -0.00524
O23 -0.01119 -0.01725 0.04336
O24 -0.01249 0.01941 0.04433
Fe1 -0.00001 -0.00014 0.00700
Fe2 -0.00023 0.00065 0.00753
Fe3 -0.02180 0.01586 -0.05300
Fe4 -0.00104 -0.00069 0.00718
Fe5 0.02932 -0.00001 -0.05656
Fe6 0.00021 -0.00049 0.00685
Fe7 0.02719 0.00131 -0.16909
Fe8 -0.02156 -0.01581 -0.05207
Ni1 0.00011 0.00009 0.00419
Ni2 0.00021 0.00030 0.00417
Ni3 -0.00011 -0.00006 0.00553
Ni4 -0.00017 0.00044 0.00388
Ni5 -0.00004 -0.00033 0.00469
Ni6 0.00040 0.00039 0.00348
Ni7 -0.00030 -0.00009 0.00407
Ni8 0.00008 0.00010 0.00508
Cu1 -0.00005 -0.00025 0.00023
Cu2 0.00274 0.00081 0.00777
Cu3 0.00250 0.00032 0.00785
Cu4 0.00041 -0.00036 0.00019
Cu5 -0.00105 0.00238 0.00967
Cu6 -0.00218 -0.00172 0.00968
Cu7 -0.00108 -0.00226 0.00962
Cu8 -0.00134 0.00188 0.00967

Fe8 moved by 0.00002 -0.01500 0.00000
O1 0.00008 0.00056 -0.00008
O2 -0.00003 0.00089 -0.00176
O3 0.00059 -0.00139 0.00169
O4 0.00016 -0.00032 -0.00025
O5 -0.00763 -0.02745 0.01942
O6 0.00887 -0.02908 -0.01998
O7 0.00050 0.00006 0.00017
O8 -0.00002 -0.00042 0.00126
O9 -0.00027 0.00006 -0.00105
O10 0.00003 0.00019 -0.00029
O11 0.01054 -0.03131 -0.02240
O12 -0.01105 -0.03100 0.02270
O13 -0.00025 0.00005 0.00004
O14 -0.00071 -0.00008 -0.00030
O15 0.00091 -0.00090 0.00044
O16 0.00010 -0.00013 0.00013
O17 0.00040 -0.01380 0.00015
O18 0.00009 0.00517 0.00011
O19 -0.00001 -0.00046 0.00029
O20 0.00000 0.00035 -0.00029
O21 0.00000 0.00049 0.00036
O22 -0.00015 0.00006 0.00002
O23 0.00033 0.00582 -0.00029
O24 -0.00041 -0.01279 0.00009
Fe1 -0.00028 -0.00205 0.00004
Fe2 -0.00056 0.00001 -0.00033
Fe3 0.00013 -0.11949 -0.00030
Fe4 -0.00144 -0.00020 -0.00078
Fe5 -0.06522 -0.00679 -0.02275
Fe6 -0.00006 0.00122 0.00012
Fe7 0.06475 -0.00725 0.02262
Fe8 -0.00071 0.26798 0.00083
Ni1 0.00009 0.00009 -0.00069
Ni2 -0.00015 -0.00051 0.00027
Ni3 -0.00015 0.00004 0.00060
Ni4 0.00056 0.00017 0.00021
Ni5 -0.00003 -0.00029 -0.00011
Ni6 0.00004 0.00112 -0.00033
Ni7 0.00045 0.00008 0.00036
Ni8 0.00003 0.00015 0.00001
Cu1 0.00031 0.00027 0.01023
Cu2 -0.00031 0.00079 -0.01042
Cu3 -0.00052 0.00065 -0.01030
Cu4 0.00076 -0.00052 0.01036
Cu5 0.00044 -0.00023 0.00013
Cu6 -0.00064 0.00084 -0.00003
Cu7 0.00031 0.00020 -0.00002
Cu8 0.00008 -0.00071 0.00007

Fe8 moved by -0.00002 0.01500 0.00000
O1 0.00009 0.00009 -0.00010
O2 -0.00001 0.00046 0.00105
O3 0.00022 -0.00061 -0.00106
O4 0.00015 -0.00072 -0.00032
O5 0.01046 0.03089 -0.02220
O6 -0.01071 0.03160 0.02290
O7 0.00017 0.00004 0.00027
O8 -0.00042 -0.00084 -0.00154
O9 -0.00017 0.00095 0.00175
O10 -0.00031 0.00020 -0.00017
O11 -0.00800 0.02762 0.01947
O12 0.00802 0.02893 -0.01980
O13 -0.00008 -0.00003 -0.00007
O14 -0.00093 -0.00037 -0.00032
O15 0.00067 -0.00075 0.00036
O16 0.00030 -0.00005 0.00000
O17 0.00019 0.01312 -0.00002
O18 0.00017 -0.00611 0.00019
O19 -0.00003 -0.00005 0.00028
O20 -0.00016 0.00038 -0.00035
O21 -0.00020 0.00025 0.00041
O22 -0.00011 0.00057 0.00003
O23 0.00040 -0.00524 -0.00014
O24 -0.00068 0.01416 -0.00009
Fe1 -0.00012 0.00136 0.00000
Fe2 0.00117 -0.00002 0.00068
Fe3 -0.00020 0.11937 -0.00044
Fe4 0.00031 -0.00023 0.00021
Fe5 0.06513 0.00677 0.02288
Fe6 0.00017 -0.00216 -0.00006
Fe7 -0.06476 0.00723 -0.02286
Fe8 0.00084 -0.26790 -0.00023
Ni1 0.00010 0.00008 -0.00071
Ni2 -0.00010 0.00100 0.00029
Ni3 -0.00015 0.00004 0.00056
Ni4 -0.00035 0.00015 -0.00032
Ni5 -0.00002 -0.00030 -0.00014
Ni6 0.00014 -0.00038 -0.00032
Ni7 -0.00053 0.00015 -0.00021
Ni8 0.00003 0.00015 -0.00002
Cu1 -0.00032 -0.00053 -0.01024
Cu2 -0.00013 0.00094 0.01038
Cu3 -0.00020 -0.00010 0.01036
Cu4 0.00014 -0.00047 -0.01029
Cu5 0.00030 0.00009 0.00002
Cu6 -0.00075 0.00073 0.00001
Cu7 0.00024 -0.00008 -0.00001
Cu8 0.00001 -0.00024 -0.00006

Fe8 moved by -0.01299 0.00751 0.00000
O1 0.00001 0.00022 -0.00013
O2 0.00021 0.00055 -0.00034
O3 0.00018 -0.00063 -0.00107
O4 0.00006 -0.00059 -0.00034
O5 -0.01142 0.00686 -0.00006
O6 -0.02212 0.02503 0.02294
O7 0.00041 0.00015 0.00026
O8 -0.00034 -0.00066 -0.00152
O9 -0.00007 0.00052 0.00036
O10 -0.00005 0.00035 -0.00019
O11 -0.01975 0.02087 0.01946
O12 -0.01202 0.00753 0.00000
O13 0.00002 -0.00008 -0.00004
O14 -0.00086 -0.00008 0.00107
O15 0.00079 -0.00068 0.00037
O16 0.00039 -0.00019 0.00003
O17 -0.03207 0.00625 -0.02228
O18 0.00504 -0.00326 0.00019
O19 -0.00022 -0.00014 0.00033
O20 -0.00022 0.00043 -0.00033
O21 -0.00053 0.00054 0.00179
O22 -0.00038 0.00042 0.00005
O23 0.00514 -0.00257 -0.00020
O24 -0.02908 0.00744 -0.01989
Fe1 -0.00153 0.00044 0.00005
Fe2 0.00170 -0.00094 0.00009
Fe3 0.02624 0.05987 -0.02310
Fe4 0.00075 -0.00100 -0.00032
Fe5 -0.03871 -0.05305 0.02286
Fe6 -0.00038 -0.00124 0.00053
Fe7 -0.10301 0.05955 -0.00019
Fe8 0.23216 -0.13453 0.00009
Ni1 0.00007 0.00008 -0.00067
Ni2 -0.00080 0.00060 0.00029
Ni3 -0.00017 0.00003 0.00060
Ni4 0.00030 0.00048 -0.00034
Ni5 0.00000 -0.00030 -0.00017
Ni6 -0.00013 0.00005 -0.00005
Ni7 0.00018 0.00056 -0.00021
Ni8 0.00005 0.00015 -0.00004
Cu1 -0.00016 -0.00009 0.00004
Cu2 -0.00031 0.00083 0.01039
Cu3 -0.00036 -0.00013 0.01037
Cu4 0.00028 -0.00030 -0.00009
Cu5 0.00062 0.00015 -0.01035
Cu6 -0.00061 0.00080 0.00000
Cu7 0.00034 0.00003 0.00000
Cu8 0.00026 -0.00021 -0.01025

Fe8 moved by 0.01299 -0.00751 0.00000
O1 0.00016 0.00043 -0.00005
O2 -0.00024 0.00082 -0.00036
O3 0.00064 -0.00136 0.00170
O4 0.00025 -0.00045 -0.00023
O5 0.01212 -0.00684 0.00007
O6 0.02053 -0.02238 -0.02002
O7 0.00027 -0.00006 0.00018
O8 -0.00011 -0.00060 0.00124
O9 -0.00038 0.00048 0.00034
O10 -0.00023 0.00004 -0.00028
O11 0.02206 -0.02470 -0.02239
O12 0.01117 -0.00607 0.00008
O13 -0.00036 0.00011 0.00001
O14 -0.00076 -0.00038 -0.00170
O15 0.00079 -0.00097 0.00044
O16 0.00001 0.00000 0.00011
O17 0.02857 -0.00705 0.01962
O18 -0.00459 0.00244 0.00011
O19 0.00018 -0.00037 0.00025
O20 0.00005 0.00029 -0.00031
O21 0.00031 0.00020 -0.00102
O22 0.00011 0.00021 0.00000
O23 -0.00460 0.00304 -0.00023
O24 0.03212 -0.00595 0.02271
Fe1 0.00111 -0.00114 -0.00001
Fe2 -0.00110 0.00094 0.00028
Fe3 -0.02631 -0.05998 0.02239
Fe4 -0.00187 0.00056 -0.00026
Fe5 0.03862 0.05304 -0.02273
Fe6 0.00049 0.00029 -0.00049
Fe7 0.10301 -0.05959 -0.00007
Fe8 -0.23217 0.13451 0.00052
Ni1 0.00011 0.00009 -0.00073
Ni2 0.00055 -0.00011 0.00026
Ni3 -0.00013 0.00004 0.00056
Ni4 -0.00009 -0.00016 0.00023
Ni5 -0.00006 -0.00028 -0.00008
Ni6 0.00030 0.00070 -0.00060
Ni7 -0.00027 -0.00034 0.00036
Ni8 0.00001 0.00015 0.00004
Cu1 0.00011 -0.00024 0.00008
Cu2 -0.00012 0.00091 -0.01043
Cu3 -0.00036 0.00068 -0.01031
Cu4 0.00065 -0.00062 0.00002
Cu5 0.00005 -0.00028 0.01036
Cu6 -0.00079 0.00076 -0.00001
Cu7 0.00021 0.00010 -0.00003
Cu8 -0.00009 -0.00074 0.01039

Fe8 moved by 0.00157 0.00000 -0.01492
O1 0.00038 0.00048 0.00521
O2 -0.00043 0.00007 0.00478
O3 0.00057 -0.00129 0.00533
O4 0.00008 -0.00028 0.00473
O5 0.01280 0.01912 -0.04447
O6 0.01152 -0.01769 -0.04290
O7 0.00038 0.00040 0.00550
O8 0.00009 -0.00013 0.00496
O9 -0.00070 0.00114 0.00548
O10 -0.00013 0.00003 0.00502
O11 0.01276 -0.01939 -0.04441
O12 0.01075 0.01764 -0.04297
O13 -0.00039 -0.00041 0.00504
O14 -0.00061 0.00030 0.00453
O15 0.00087 -0.00101 0.00425
O16 0.00000 0.00015 0.00511
O17 -0.01661 -0.00029 -0.04013
O18 -0.00033 -0.00049 -0.01810
O19 -0.00020 -0.00050 0.00533
O20 -0.00035 -0.00005 0.00362
O21 -0.00037 0.00105 0.00529
O22 0.00003 0.00017 0.00529
O23 -0.00033 0.00026 -0.01831
O24 -0.01581 0.00070 -0.03955
Fe1 0.00028 0.00009 -0.00746
Fe2 0.00023 -0.00112 -0.00671
Fe3 -0.02937 -0.00009 0.05626
Fe4 -0.00074 -0.00034 -0.00729
Fe5 0.02167 -0.01588 0.05276
Fe6 0.00117 -0.00111 -0.00697
Fe7 0.02157 0.01582 0.05227
Fe8 -0.02808 0.00065 0.16863
Ni1 0.00010 0.00007 -0.00562
Ni2 -0.00015 0.00046 -0.00383
Ni3 -0.00017 0.00014 -0.00441
Ni4 -0.00021 0.00016 -0.00392
Ni5 -0.00003 -0.00026 -0.00491
Ni6 0.00038 0.00010 -0.00419
Ni7 -0.00036 0.00050 -0.00384
Ni8 -0.00003 0.00021 -0.00506
Cu1 0.00136 0.00221 -0.00963
Cu2 0.00122 -0.00156 -0.00964
Cu3 0.00105 -0.00220 -0.00967
Cu4 0.00179 0.00184 -0.00956
Cu5 -0.00256 -0.00010 -0.00776
Cu6 -0.00079 0.00088 -0.00015
Cu7 0.00032 0.00016 -0.00020
Cu8 -0.00266 -0.00047 -0.00769

Fe8 moved by -0.00157 0.00000 0.01492
O1 -0.00021 0.00017 -0.00539
O2 0.00039 0.00129 -0.00546
O3 0.00024 -0.00070 -0.00471
O4 0.00023 -0.00076 -0.00530
O5 -0.01081 -0.01680 0.04317
O6 -0.01240 0.01892 0.04424
O7 0.00029 -0.00030 -0.00506
O8 -0.00053 -0.00113 -0.00521
O9 0.00026 -0.00014 -0.00480
O10 -0.00015 0.00035 -0.00548
O11 -0.01110 0.01686 0.04298
O12 -0.01286 -0.01846 0.04431
O13 0.00006 0.00044 -0.00507
O14 -0.00102 -0.00076 -0.00515
O15 0.00070 -0.00064 -0.00342
O16 0.00040 -0.00033 -0.00498
O17 0.01562 -0.00039 0.03958
O18 0.00071 -0.00045 0.01847
O19 0.00016 -0.00001 -0.00475
O20 0.00019 0.00078 -0.00429
O21 0.00016 -0.00031 -0.00453
O22 -0.00029 0.00046 -0.00524
O23 0.00093 0.00031 0.01780
O24 0.01629 0.00066 0.04021
Fe1 -0.00068 -0.00078 0.00748
Fe2 0.00038 0.00112 0.00707
Fe3 0.02929 -0.00003 -0.05695
Fe4 -0.00040 -0.00010 0.00672
Fe5 -0.02175 0.01586 -0.05262
Fe6 -0.00107 0.00016 0.00701
Fe7 -0.02158 -0.01584 -0.05250
Fe8 0.02806 -0.00057 -0.16789
Ni1 0.00008 0.00010 0.00423
Ni2 -0.00009 0.00003 0.00439
Ni3 -0.00013 -0.00006 0.00557
Ni4 0.00041 0.00017 0.00381
Ni5 -0.00002 -0.00032 0.00465
Ni6 -0.00019 0.00065 0.00355
Ni7 0.00028 -0.00029 0.00399
Ni8 0.00009 0.00009 0.00505
Cu1 -0.00137 -0.00246 0.00963
Cu2 -0.00166 0.00331 0.00959
Cu3 -0.00178 0.00273 0.00974
Cu4 -0.00090 -0.00284 0.00961
Cu5 0.00324 -0.00004 0.00784
Cu6 -0.00061 0.00068 0.00006
Cu7 0.00024 -0.00003 0.00025
Cu8 0.00281 -0.00048 0.00778

Ni1 moved by 0.00002 -0.01500 0.00000
O1 0.00461 -0.01663 -0.00524
O2 -0.00016 -0.00210 0.00003
O3 0.00028 -0.00378 0.00054
O4 -0.00541 -0.02394 0.00752
O5 0.00048 0.00026 -0.00017
O6 0.00006 -0.00027 0.00024
O7 0.00177 -0.01116 0.00013
O8 -0.00038 0.00251 0.00036
O9 -0.00036 0.00345 0.00079
O10 0.00043 0.00302 0.00003
O11 0.00031 -0.00037 -0.00024
O12 -0.00056 0.00048 0.00025
O13 0.00030 0.00372 0.00026
O14 0.00098 -0.00037 -0.00236
O15 0.00310 -0.00138 -0.00223
O16 0.00150 -0.01244 -0.00020
O17 0.00002 -0.00034 -0.00015
O18 0.00017 -0.00045 0.00012
O19 -0.00271 -0.01482 0.00435
O20 -0.00161 0.00040 0.00132
O21 -0.00207 -0.00012 0.00261
O22 0.00900 -0.02797 -0.01193
O23 0.00032 0.00028 -0.00018
O24 -0.00026 0.00070 0.00025
Fe1 -0.01041 -0.00302 -0.01451
Fe2 0.00036 0.01579 0.00053
Fe3 -0.00002 -0.00007 -0.00036
Fe4 -0.00086 -0.01562 0.00000
Fe5 -0.00006 0.00001 0.00005
Fe6 -0.01020 -0.00352 -0.01416
Fe7 -0.00001 -0.00002 -0.00013
Fe8 0.00000 0.00005 0.00030
Ni1 -0.00192 0.17425 0.00933
Ni2 0.00693 -0.00251 0.01126
Ni3 0.00030 -0.04896 0.00027
Ni4 0.00026 0.00885 -0.00008
Ni5 -0.02657 -0.00663 -0.00516
Ni6 0.00732 -0.00203 0.01096
Ni7 -0.00002 -0.01047 0.00022
Ni8 0.02506 -0.00526 0.00511
Cu1 -0.00001 -0.00036 0.00001
Cu2 -0.00019 0.00063 0.00000
Cu3 -0.00035 0.00051 0.00005
Cu4 0.00051 -0.00028 -0.00001
Cu5 0.00049 -0.00007 0.00020
Cu6 -0.00052 0.00068 0.00021
Cu7 0.00015 0.00009 -0.00007
Cu8 -0.00012 -0.00058 -0.00010

Ni1 moved by -0.00002 0.01500 0.00000
O1 -0.00569 0.01937 0.00675
O2 0.00012 0.00347 -0.00075
O3 0.00054 0.00180 0.00009
O4 0.00709 0.02485 -0.00989
O5 0.00049 0.00020 -0.00020
O6 0.00007 -0.00032 0.00023
O7 -0.00109 0.01123 0.00033
O8 -0.00001 -0.00377 -0.00059
O9 -0.00012 -0.00245 -0.00012
O10 -0.00062 -0.00263 -0.00041
O11 0.00032 -0.00031 -0.00027
O12 -0.00054 0.00053 0.00021
O13 -0.00071 -0.00371 -0.00035
O14 -0.00261 -0.00004 0.00176
O15 -0.00154 -0.00031 0.00303
O16 -0.00100 0.01228 0.00039
O17 0.00005 -0.00034 -0.00010
O18 0.00022 -0.00048 0.00020
O19 0.00151 0.01241 -0.00224
O20 0.00143 0.00029 -0.00199
O21 0.00187 0.00089 -0.00183
O22 -0.00784 0.02649 0.01006
O23 0.00028 0.00029 -0.00027
O24 -0.00032 0.00067 0.00013
Fe1 0.01002 0.00226 0.01467
Fe2 0.00019 -0.01579 -0.00018
Fe3 -0.00006 -0.00005 -0.00034
Fe4 -0.00029 0.01517 -0.00065
Fe5 -0.00003 -0.00002 0.00008
Fe6 0.01029 0.00265 0.01410
Fe7 0.00000 0.00000 -0.00011
Fe8 0.00000 0.00004 0.00034
Ni1 0.00162 -0.17415 -0.01026
Ni2 -0.00720 0.00295 -0.01081
Ni3 -0.00060 0.04905 0.00087
Ni4 0.00002 -0.00851 -0.00007
Ni5 0.02650 0.00604 0.00490
Ni6 -0.00711 0.00283 -0.01149
Ni7 -0.00006 0.01069 0.00000
Ni8 -0.02500 0.00557 -0.00513
Cu1 -0.00004 0.00004 0.00002
Cu2 -0.00021 0.00104 -0.00008
Cu3 -0.00040 0.00009 0.00005
Cu4 0.00041 -0.00065 0.00004
Cu5 0.00024 -0.00006 -0.00014
Cu6 -0.00087 0.00089 -0.00026
Cu7 0.00040 0.00003 0.00007
Cu8 0.00022 -0.00037 0.00021

Ni1 moved by -0.01299 0.00751 0.00000
O1 -0.01621 0.01504 0.00660
O2 -0.00227 0.00201 -0.00034
O3 -0.00207 0.00029 0.00012
O4 -0.00991 0.00683 -0.00003
O5 0.00053 0.00021 -0.00019
O6 0.00010 -0.00031 0.00024
O7 -0.01536 0.00649 -0.00270
O8 -0.00105 -0.00235 -0.00259
O9 -0.00168 -0.00095 -0.00185
O10 0.00253 -0.00083 -0.00029
O11 0.00035 -0.00033 -0.00029
O12 -0.00051 0.00052 0.00017
O13 0.00231 -0.00146 -0.00021
O14 0.00002 0.00147 0.00208
O15 0.00152 0.00139 0.00301
O16 -0.02770 0.00668 -0.01110
O17 0.00002 -0.00036 -0.00009
O18 0.00018 -0.00050 0.00021
O19 -0.00923 0.00472 0.00048
O20 0.00211 -0.00107 -0.00036
O21 0.00245 -0.00117 -0.00009
O22 -0.01922 0.01978 0.01003
O23 0.00026 0.00031 -0.00023
O24 -0.00033 0.00069 0.00018
Fe1 0.01276 -0.00766 0.00047
Fe2 -0.00769 -0.00744 0.01428
Fe3 -0.00007 -0.00005 -0.00035
Fe4 -0.01355 0.00725 -0.00047
Fe5 -0.00001 -0.00002 0.00007
Fe6 0.01354 -0.00802 -0.00039
Fe7 0.00002 -0.00001 -0.00013
Fe8 -0.00002 0.00003 0.00033
Ni1 0.15462 -0.08827 -0.00617
Ni2 0.00114 0.00772 -0.01091
Ni3 0.00755 0.02449 -0.00449
Ni4 -0.00594 -0.00397 0.01162
Ni5 -0.01872 -0.01982 0.00468
Ni6 0.00110 0.00766 -0.01136
Ni7 -0.00925 0.00537 -0.00006
Ni8 -0.04197 0.02478 0.00013
Cu1 -0.00023 -0.00003 0.00002
Cu2 -0.00038 0.00095 -0.00009
Cu3 -0.00047 0.00019 0.00020
Cu4 0.00029 -0.00056 0.00016
Cu5 0.00041 0.00008 -0.00013
Cu6 -0.00070 0.00098 -0.00027
Cu7 0.00046 -0.00006 0.00001
Cu8 0.00024 -0.00052 0.00007

Ni1 moved by 0.01299 -0.00751 0.00000
O1 0.01536 -0.01232 -0.00517
O2 0.00225 -0.00063 -0.00038
O3 0.00287 -0.00228 0.00051
O4 0.01018 -0.00794 -0.00050
O5 0.00044 0.00024 -0.00018
O6 0.00003 -0.00028 0.00023
O7 0.01822 -0.00629 0.00465
O8 0.00065 0.00107 0.00232
O9 0.00121 0.00196 0.00254
O10 -0.00285 0.00115 -0.00009
O11 0.00029 -0.00035 -0.00022
O12 -0.00060 0.00049 0.00028
O13 -0.00259 0.00156 0.00012
O14 -0.00169 -0.00190 -0.00270
O15 0.00009 -0.00305 -0.00221
O16 0.02556 -0.00707 0.00933
O17 0.00006 -0.00032 -0.00015
O18 0.00020 -0.00044 0.00011
O19 0.00921 -0.00530 0.00013
O20 -0.00230 0.00176 -0.00027
O21 -0.00264 0.00194 0.00082
O22 0.02013 -0.02146 -0.01195
O23 0.00035 0.00027 -0.00023
O24 -0.00025 0.00068 0.00019
Fe1 -0.01318 0.00695 -0.00038
Fe2 0.00823 0.00749 -0.01403
Fe3 0.00000 -0.00007 -0.00036
Fe4 0.01245 -0.00767 -0.00018
Fe5 -0.00007 0.00000 0.00007
Fe6 -0.01341 0.00712 0.00042
Fe7 -0.00003 -0.00002 -0.00011
Fe8 0.00003 0.00005 0.00031
Ni1 -0.15417 0.08883 0.00548
Ni2 -0.00133 -0.00723 0.01137
Ni3 -0.00784 -0.02440 0.00563
Ni4 0.00619 0.00427 -0.01163
Ni5 0.01867 0.01924 -0.00495
Ni6 -0.00098 -0.00692 0.01082
Ni7 0.00916 -0.00515 0.00029
Ni8 0.04199 -0.02446 -0.00016
Cu1 0.00019 -0.00028 0.00001
Cu2 -0.00003 0.00073 0.00001
Cu3 -0.00029 0.00041 -0.00010
Cu4 0.00064 -0.00037 -0.00013
Cu5 0.00032 -0.00021 0.00018
Cu6 -0.00069 0.00059 0.00022
Cu7 0.00008 0.00019 0.00000
Cu8 -0.00013 -0.00042 0.00004

Ni1 moved by 0.00157 0.00000 -0.01492
O1 0.00605 -0.00881 -0.02606
O2 0.00038 0.00088 0.00537
O3 0.00057 -0.00078 0.00629
O4 0.00977 0.01215 -0.03045
O5 0.00046 0.00020 0.00428
O6 0.00006 -0.00032 0.00462
O7 -0.00545 -0.00075 -0.02290
O8 0.00125 -0.00067 0.00338
O9 0.00074 0.00052 0.00439
O10 -0.00097 0.00073 -0.01092
O11 0.00030 -0.00033 0.00408
O12 -0.00057 0.00051 0.00461
O13 0.00003 0.00061 -0.01195
O14 -0.00184 0.00074 0.00286
O15 0.00017 -0.00046 0.00347
O16 -0.01284 -0.00098 -0.02937
O17 0.00006 -0.00035 0.00421
O18 0.00021 -0.00047 0.00448
O19 0.00511 0.00609 -0.02349
O20 -0.00110 -0.00092 0.00367
O21 -0.00072 -0.00007 0.00412
O22 0.00989 -0.01427 -0.03160
O23 0.00031 0.00029 0.00416
O24 -0.00028 0.00069 0.00455
Fe1 -0.00887 -0.01310 -0.01278
Fe2 0.01728 -0.00049 -0.01661
Fe3 0.00000 -0.00006 -0.00528
Fe4 0.00114 0.00007 -0.00980
Fe5 -0.00009 0.00000 -0.00483
Fe6 -0.00857 -0.01322 -0.01383
Fe7 -0.00004 -0.00001 -0.00501
Fe8 0.00005 0.00005 -0.00460
Ni1 -0.01975 0.01000 0.18826
Ni2 -0.00705 0.01041 -0.01078
Ni3 -0.00721 0.00026 0.02611
Ni4 0.01393 -0.00005 -0.01296
Ni5 0.00684 -0.00237 0.02360
Ni6 -0.00685 0.01058 -0.01072
Ni7 0.00113 0.00015 -0.00683
Ni8 0.00653 0.00278 0.02461
Cu1 0.00005 -0.00007 -0.00421
Cu2 -0.00022 0.00092 -0.00416
Cu3 -0.00031 0.00027 -0.00357
Cu4 0.00058 -0.00049 -0.00374
Cu5 0.00029 -0.00005 -0.00358
Cu6 -0.00076 0.00084 -0.00362
Cu7 0.00023 0.00003 -0.00378
Cu8 0.00001 -0.00055 -0.00367

Ni1 moved by -0.00157 0.00000 0.01492
O1 -0.00668 0.01102 0.02678
O2 -0.00043 0.00047 -0.00608
O3 0.00024 -0.00119 -0.00564
O4 -0.00845 -0.01147 0.02876
O5 0.00050 0.00025 -0.00465
O6 0.00007 -0.00028 -0.00415
O7 0.00713 0.00084 0.02385
O8 -0.00165 -0.00058 -0.00359
O9 -0.00122 0.00046 -0.00374
O10 0.00069 -0.00034 0.01043
O11 0.00034 -0.00035 -0.00459
O12 -0.00053 0.00050 -0.00416
O13 -0.00036 -0.00058 0.01197
O14 0.00020 -0.00114 -0.00343
O15 0.00142 -0.00122 -0.00272
O16 0.01196 0.00079 0.02891
O17 0.00001 -0.00034 -0.00445
O18 0.00018 -0.00046 -0.00417
O19 -0.00590 -0.00801 0.02493
O20 0.00091 0.00160 -0.00429
O21 0.00055 0.00083 -0.00341
O22 -0.00911 0.01307 0.03051
O23 0.00029 0.00029 -0.00461
O24 -0.00030 0.00068 -0.00419
Fe1 0.00859 0.01264 0.01295
Fe2 -0.01639 0.00048 0.01673
Fe3 -0.00008 -0.00006 0.00457
Fe4 -0.00227 -0.00051 0.00912
Fe5 0.00000 -0.00001 0.00497
Fe6 0.00856 0.01207 0.01373
Fe7 0.00003 -0.00002 0.00477
Fe8 -0.00004 0.00003 0.00524
Ni1 0.01966 -0.00985 -0.18906
Ni2 0.00668 -0.00972 0.01118
Ni3 0.00691 -0.00019 -0.02496
Ni4 -0.01404 0.00039 0.01311
Ni5 -0.00689 0.00178 -0.02385
Ni6 0.00717 -0.01004 0.01024
Ni7 -0.00121 0.00006 0.00705
Ni8 -0.00646 -0.00248 -0.02463
Cu1 -0.00009 -0.00025 0.00426
Cu2 -0.00019 0.00077 0.00407
Cu3 -0.00044 0.00033 0.00367
Cu4 0.00034 -0.00045 0.00378
Cu5 0.00044 -0.00008 0.00363
Cu6 -0.00063 0.00072 0.00357
Cu7 0.00032 0.00009 0.00379
Cu8 0.00010 -0.00039 0.00379

Ni2 moved by 0.00002 -0.01500 0.00000
O1 0.00013 -0.00178 -0.00023
O2 0.00001 0.00071 -0.00034
O3 0.02319 -0.04980 -0.02723
O4 -0.00073 -0.01149 -0.00029
O5 0.00037 0.00022 -0.00035
O6 0.00021 -0.00044 0.00087
O7 -0.00103 -0.00010 0.00140
O8 -0.00024 -0.00064 -0.00048
O9 -0.02405 -0.04664 0.02664
O10 -0.00169 -0.00777 -0.00254
O11 0.00044 -0.00035 -0.00043
O12 -0.00069 0.00032 -0.00095
O13 0.00147 -0.00029 -0.00147
O14 -0.00081 -0.00029 -0.00047
O15 -0.00015 0.00278 0.00060
O16 -0.00178 -0.01108 0.00454
O17 0.00003 -0.00016 -0.00030
O18 0.00021 -0.00052 0.00005
O19 -0.00007 0.00209 0.00019
O20 -0.00006 0.00042 -0.00049
O21 0.00123 -0.01152 0.00239
O22 -0.00059 0.00483 0.00034
O23 0.00030 0.00009 -0.00041
O24 -0.00024 0.00083 0.00000
Fe1 -0.00022 -0.00083 0.00029
Fe2 0.03700 -0.00640 0.00827
Fe3 -0.00008 0.00071 -0.00016
Fe4 -0.00087 -0.00021 -0.00040
Fe5 0.00044 -0.00005 0.00052
Fe6 0.00100 -0.07211 -0.00223
Fe7 -0.00042 -0.00001 -0.00021
Fe8 -0.00002 -0.00071 0.00053
Ni1 0.00716 -0.00262 0.01022
Ni2 -0.00523 0.21952 -0.00153
Ni3 -0.00698 -0.00272 -0.01087
Ni4 0.00031 0.00016 0.00043
Ni5 -0.00002 -0.01081 -0.00026
Ni6 0.00007 0.00081 -0.00016
Ni7 -0.02684 -0.00497 -0.00639
Ni8 -0.00019 0.00910 -0.00022
Cu1 -0.00003 -0.00016 0.00015
Cu2 -0.00051 0.00130 -0.00650
Cu3 -0.00037 0.00030 0.00022
Cu4 0.00057 0.00016 0.00684
Cu5 0.00037 -0.00006 0.00018
Cu6 -0.00077 0.00093 -0.00002
Cu7 0.00028 0.00005 0.00016
Cu8 -0.00016 -0.00066 0.00012

Ni2 moved by -0.00002 0.01500 0.00000
O1 0.00004 0.00243 0.00003
O2 -0.00004 0.00066 -0.00035
O3 -0.01985 0.04420 0.02519
O4 0.00112 0.01043 -0.00024
O5 0.00059 0.00023 -0.00002
O6 -0.00009 -0.00015 -0.00041
O7 0.00171 0.00017 -0.00097
O8 -0.00020 -0.00063 0.00023
O9 0.02616 0.05157 -0.02876
O10 0.00061 0.00946 0.00325
O11 0.00020 -0.00033 -0.00008
O12 -0.00041 0.00069 0.00140
O13 -0.00180 0.00033 0.00144
O14 -0.00082 -0.00016 -0.00014
O15 0.00178 -0.00441 0.00021
O16 0.00131 0.00948 -0.00309
O17 0.00004 -0.00053 0.00005
O18 0.00018 -0.00042 0.00028
O19 0.00005 -0.00260 0.00041
O20 -0.00010 0.00031 -0.00016
O21 -0.00094 0.01226 -0.00138
O22 0.00027 -0.00421 -0.00031
O23 0.00030 0.00049 -0.00005
O24 -0.00034 0.00053 0.00037
Fe1 -0.00019 0.00014 -0.00026
Fe2 -0.03645 0.00635 -0.00795
Fe3 0.00000 -0.00082 -0.00055
Fe4 -0.00026 -0.00023 -0.00016
Fe5 -0.00053 0.00003 -0.00038
Fe6 -0.00074 0.07118 0.00209
Fe7 0.00042 -0.00002 -0.00003
Fe8 0.00003 0.00079 0.00011
Ni1 -0.00695 0.00284 -0.01152
Ni2 0.00083 -0.21917 0.00496
Ni3 0.00668 0.00276 0.01211
Ni4 -0.00010 0.00016 -0.00054
Ni5 -0.00005 0.01022 -0.00005
Ni6 0.00010 -0.00007 -0.00049
Ni7 0.02671 0.00518 0.00657
Ni8 0.00032 -0.00879 0.00014
Cu1 -0.00002 -0.00016 -0.00012
Cu2 0.00011 0.00036 0.00641
Cu3 -0.00039 0.00030 -0.00011
Cu4 0.00036 -0.00106 -0.00683
Cu5 0.00037 -0.00008 -0.00012
Cu6 -0.00062 0.00064 -0.00005
Cu7 0.00027 0.00008 -0.00015
Cu8 0.00025 -0.00029 0.00002

Ni2 moved by -0.01299 0.00751 0.00000
O1 -0.00178 0.00143 0.00009
O2 -0.00002 0.00069 -0.00035
O3 -0.02867 0.03908 0.02515
O4 -0.00836 0.00321 -0.00338
O5 0.00064 0.00013 -0.00002
O6 0.00002 -0.00009 -0.00042
O7 0.00231 -0.00122 0.00044
O8 -0.00017 -0.00065 0.00004
O9 -0.01010 0.00704 -0.00139
O10 -0.00845 0.00397 0.00328
O11 0.00037 -0.00023 -0.00009
O12 -0.00040 0.00047 0.00040
O13 0.00019 0.00153 0.00151
O14 -0.00087 -0.00017 -0.00013
O15 0.00336 -0.00346 0.00018
O16 -0.00965 0.00478 0.00013
O17 -0.00002 -0.00043 0.00004
O18 0.00015 -0.00043 0.00027
O19 -0.00090 -0.00132 -0.00090
O20 -0.00010 0.00034 0.00002
O21 -0.05771 0.00316 -0.02876
O22 0.00374 -0.00231 -0.00029
O23 0.00013 0.00038 -0.00004
O24 -0.00052 0.00065 0.00137
Fe1 -0.00006 -0.00008 -0.00064
Fe2 -0.06139 0.03666 0.00241
Fe3 -0.00025 -0.00042 -0.00025
Fe4 -0.00070 -0.00049 -0.00017
Fe5 0.00018 0.00044 -0.00038
Fe6 0.01304 0.03461 -0.00814
Fe7 0.00065 -0.00044 -0.00031
Fe8 -0.00067 0.00040 0.00011
Ni1 0.00131 0.00757 -0.01156
Ni2 0.18932 -0.11020 0.00493
Ni3 0.00739 -0.00466 0.00066
Ni4 -0.00020 0.00034 -0.00021
Ni5 -0.00916 0.00494 -0.00013
Ni6 0.00047 0.00014 -0.00049
Ni7 -0.01794 -0.02062 0.00653
Ni8 -0.00568 -0.00446 0.01142
Cu1 -0.00001 -0.00017 -0.00011
Cu2 0.00001 0.00032 0.00643
Cu3 -0.00037 0.00030 -0.00009
Cu4 0.00020 -0.00055 0.00001
Cu5 0.00036 -0.00008 -0.00012
Cu6 -0.00061 0.00065 -0.00005
Cu7 0.00027 0.00007 -0.00017
Cu8 0.00062 -0.00066 -0.00683

Ni2 moved by 0.01299 -0.00751 0.00000
O1 0.00196 -0.00077 -0.00029
O2 -0.00001 0.00068 -0.00034
O3 0.03134 -0.04506 -0.02719
O4 0.01038 -0.00422 0.00413
O5 0.00032 0.00033 -0.00035
O6 0.00010 -0.00050 0.00088
O7 -0.00164 0.00129 0.00002
O8 -0.00027 -0.00062 -0.00029
O9 0.00940 -0.00648 0.00232
O10 0.00742 -0.00223 -0.00255
O11 0.00026 -0.00045 -0.00042
O12 -0.00071 0.00054 0.00005
O13 -0.00054 -0.00150 -0.00154
O14 -0.00076 -0.00028 -0.00048
O15 -0.00183 0.00177 0.00063
O16 0.01002 -0.00504 0.00005
O17 0.00010 -0.00025 -0.00029
O18 0.00023 -0.00051 0.00005
O19 0.00088 0.00080 0.00148
O20 -0.00007 0.00039 -0.00067
O21 0.05280 -0.00266 0.02670
O22 -0.00397 0.00299 0.00032
O23 0.00048 0.00019 -0.00041
O24 -0.00005 0.00072 -0.00101
Fe1 -0.00035 -0.00061 0.00068
Fe2 0.06192 -0.03678 -0.00223
Fe3 0.00017 0.00031 -0.00046
Fe4 -0.00043 0.00005 -0.00039
Fe5 -0.00026 -0.00045 0.00052
Fe6 -0.01285 -0.03554 0.00814
Fe7 -0.00066 0.00041 0.00007
Fe8 0.00068 -0.00031 0.00052
Ni1 -0.00118 -0.00741 0.01026
Ni2 -0.18736 0.11421 -0.00151
Ni3 -0.00773 0.00468 0.00043
Ni4 0.00040 -0.00001 0.00010
Ni5 0.00912 -0.00551 -0.00018
Ni6 -0.00029 0.00061 -0.00015
Ni7 0.01789 0.02087 -0.00636
Ni8 0.00578 0.00474 -0.01134
Cu1 -0.00003 -0.00015 0.00014
Cu2 -0.00040 0.00135 -0.00652
Cu3 -0.00038 0.00029 0.00019
Cu4 0.00073 -0.00036 0.00005
Cu5 0.00037 -0.00006 0.00018
Cu6 -0.00079 0.00092 -0.00003
Cu7 0.00028 0.00005 0.00018
Cu8 -0.00054 -0.00028 0.00692

Ni2 moved by 0.00157 0.00000 -0.01492
O1 0.00037 0.00071 0.00440
O2 -0.00026 0.00028 0.00324
O3 0.01684 -0.02777 -0.03988
O4 -0.00140 -0.00187 -0.02164
O5 0.00040 0.00012 0.00333
O6 -0.00009 -0.00006 0.00387
O7 -0.00026 -0.00089 0.00368
O8 -0.00004 -0.00030 0.00346
O9 0.01945 0.02688 -0.04071
O10 0.00178 -0.00089 -0.02246
O11 0.00024 -0.00024 0.00322
O12 -0.00069 0.00027 0.00386
O13 -0.00114 0.00095 0.00328
O14 -0.00067 0.00012 0.00304
O15 0.00088 -0.00110 -0.00906
O16 0.00405 0.00114 -0.02154
O17 0.00018 -0.00035 0.00336
O18 0.00017 -0.00044 0.00295
O19 0.00135 -0.00060 0.00381
O20 -0.00037 -0.00004 0.00326
O21 -0.02232 -0.00189 -0.03585
O22 -0.00053 0.00017 -0.01283
O23 0.00032 0.00028 0.00322
O24 0.00002 0.00066 0.00363
Fe1 -0.00051 -0.00005 -0.00517
Fe2 0.00998 0.00888 0.03479
Fe3 0.00032 -0.00003 -0.00429
Fe4 -0.00007 -0.00030 -0.00557
Fe5 -0.00026 0.00023 -0.00380
Fe6 -0.01497 0.00211 0.03629
Fe7 -0.00024 -0.00023 -0.00400
Fe8 0.00010 0.00003 -0.00379
Ni1 -0.00688 0.01022 -0.01162
Ni2 -0.02122 -0.00262 0.16429
Ni3 -0.00686 -0.01065 -0.01006
Ni4 0.00023 0.00026 -0.00297
Ni5 0.00103 -0.00003 -0.00702
Ni6 -0.00002 0.00018 -0.00286
Ni7 0.00748 -0.00349 0.02130
Ni8 0.01364 -0.00026 -0.01274
Cu1 -0.00002 -0.00014 -0.00304
Cu2 0.00154 -0.00214 -0.00759
Cu3 -0.00039 0.00028 -0.00295
Cu4 0.00225 0.00254 -0.00757
Cu5 0.00036 -0.00008 -0.00295
Cu6 -0.00062 0.00067 -0.00100
Cu7 0.00029 0.00008 -0.00303
Cu8 -0.00351 -0.00045 -0.00628

Ni2 moved by -0.00157 0.00000 0.01492
O1 -0.00020 -0.00006 -0.00461
O2 0.00022 0.00109 -0.00392
O3 -0.01505 0.02400 0.03993
O4 0.00272 0.00080 0.02174
O5 0.00056 0.00033 -0.00369
O6 0.00021 -0.00052 -0.00339
O7 0.00093 0.00095 -0.00320
O8 -0.00040 -0.00097 -0.00371
O9 -0.01894 -0.02399 0.04080
O10 -0.00274 0.00247 0.02291
O11 0.00039 -0.00044 -0.00372
O12 -0.00042 0.00073 -0.00340
O13 0.00079 -0.00089 -0.00327
O14 -0.00096 -0.00058 -0.00365
O15 0.00067 -0.00053 0.00980
O16 -0.00439 -0.00267 0.02272
O17 -0.00010 -0.00034 -0.00359
O18 0.00021 -0.00050 -0.00263
O19 -0.00136 0.00009 -0.00319
O20 0.00021 0.00077 -0.00390
O21 0.02110 0.00267 0.03652
O22 0.00027 0.00045 0.01292
O23 0.00028 0.00029 -0.00367
O24 -0.00058 0.00071 -0.00325
Fe1 0.00013 -0.00065 0.00520
Fe2 -0.00936 -0.00888 -0.03438
Fe3 -0.00040 -0.00008 0.00358
Fe4 -0.00107 -0.00012 0.00500
Fe5 0.00017 -0.00024 0.00393
Fe6 0.01507 -0.00307 -0.03621
Fe7 0.00023 0.00021 0.00376
Fe8 -0.00009 0.00005 0.00441
Ni1 0.00718 -0.01023 0.01036
Ni2 0.02047 0.00319 -0.16569
Ni3 0.00669 0.01094 0.01137
Ni4 -0.00004 0.00005 0.00285
Ni5 -0.00109 -0.00056 0.00669
Ni6 0.00020 0.00056 0.00220
Ni7 -0.00755 0.00365 -0.02110
Ni8 -0.01388 0.00056 0.01298
Cu1 -0.00003 -0.00018 0.00306
Cu2 -0.00189 0.00372 0.00747
Cu3 -0.00036 0.00032 0.00305
Cu4 -0.00128 -0.00336 0.00755
Cu5 0.00037 -0.00006 0.00300
Cu6 -0.00077 0.00090 0.00097
Cu7 0.00026 0.00005 0.00304
Cu8 0.00352 -0.00050 0.00637

Ni3 moved by 0.00002 -0.01500 0.00000
O1 -0.00994 -0.02854 0.01211
O2 0.00015 0.00347 -0.00054
O3 0.00050 0.00188 0.00026
O4 0.00264 -0.01594 -0.00520
O5 0.00049 0.00020 -0.00027
O6 0.00007 -0.00032 0.00016
O7 -0.00033 0.00288 -0.00001
O8 -0.00007 -0.00354 -0.00063
O9 -0.00004 -0.00242 -0.00021
O10 -0.00129 -0.01042 -0.00044
O11 0.00032 -0.00031 -0.00034
O12 -0.00055 0.00053 0.00014
O13 -0.00080 -0.01186 0.00003
O14 -0.00340 -0.00068 0.00220
O15 -0.00120 -0.00091 0.00225
O16 -0.00024 0.00366 0.00008
O17 0.00006 -0.00032 -0.00017
O18 0.00021 -0.00047 0.00010
O19 0.00431 -0.02317 -0.00745
O20 0.00184 -0.00013 -0.00266
O21 0.00144 0.00033 -0.00126
O22 -0.00452 -0.01598 0.00453
O23 0.00027 0.00031 -0.00037
O24 -0.00031 0.00068 0.00006
Fe1 0.00965 -0.00307 0.01442
Fe2 0.00042 -0.01538 -0.00003
Fe3 -0.00003 -0.00005 -0.00025
Fe4 -0.00006 0.01551 -0.00113
Fe5 -0.00004 0.00000 0.00017
Fe6 0.00994 -0.00284 0.01454
Fe7 -0.00001 -0.00003 -0.00002
Fe8 -0.00001 0.00004 0.00041
Ni1 -0.00002 -0.04892 -0.00046
Ni2 -0.00711 -0.00248 -0.01136
Ni3 0.00563 0.17400 -0.00765
Ni4 0.00009 -0.01041 -0.00005
Ni5 0.02535 -0.00603 0.00514
Ni6 -0.00693 -0.00279 -0.01157
Ni7 -0.00016 0.00888 -0.00018
Ni8 -0.02617 -0.00581 -0.00483
Cu1 -0.00004 0.00001 0.00008
Cu2 -0.00022 0.00103 -0.00003
Cu3 -0.00039 0.00010 0.00011
Cu4 0.00043 -0.00066 0.00010
Cu5 0.00019 -0.00016 -0.00012
Cu6 -0.00082 0.00079 -0.00010
Cu7 0.00044 -0.00005 0.00023
Cu8 0.00018 -0.00046 0.00020

Ni3 moved by -0.00002 0.01500 0.00000
O1 0.00866 0.02705 -0.01035
O2 -0.00014 -0.00210 -0.00013
O3 0.00026 -0.00386 0.00033
O4 -0.00115 0.01295 0.00306
O5 0.00048 0.00026 -0.00010
O6 0.00006 -0.00027 0.00031
O7 0.00092 -0.00279 0.00036
O8 -0.00038 0.00228 0.00037
O9 -0.00039 0.00342 0.00093
O10 0.00098 0.01086 -0.00004
O11 0.00031 -0.00037 -0.00017
O12 -0.00056 0.00048 0.00032
O13 0.00039 0.01183 -0.00012
O14 0.00177 0.00019 -0.00280
O15 0.00278 -0.00069 -0.00144
O16 0.00072 -0.00384 0.00012
O17 0.00001 -0.00036 -0.00008
O18 0.00017 -0.00047 0.00022
O19 -0.00568 0.02458 0.00980
O20 -0.00200 0.00090 0.00198
O21 -0.00164 0.00036 0.00204
O22 0.00549 0.01867 -0.00614
O23 0.00033 0.00027 -0.00009
O24 -0.00027 0.00069 0.00031
Fe1 -0.01004 0.00247 -0.01430
Fe2 0.00020 0.01539 0.00047
Fe3 -0.00005 -0.00007 -0.00046
Fe4 -0.00102 -0.01595 0.00058
Fe5 -0.00005 -0.00002 -0.00004
Fe6 -0.00987 0.00181 -0.01461
Fe7 0.00000 0.00000 -0.00022
Fe8 0.00001 0.00005 0.00022
Ni1 0.00020 0.04909 -0.00092
Ni2 0.00686 0.00301 0.01181
Ni3 -0.00544 -0.17386 0.00835
Ni4 0.00010 0.01073 -0.00014
Ni5 -0.02539 0.00544 -0.00538
Ni6 0.00710 0.00350 0.01103
Ni7 0.00000 -0.00865 0.00036
Ni8 0.02625 0.00612 0.00483
Cu1 0.00000 -0.00033 -0.00005
Cu2 -0.00019 0.00064 -0.00006
Cu3 -0.00037 0.00050 -0.00001
Cu4 0.00049 -0.00028 -0.00008
Cu5 0.00054 0.00002 0.00017
Cu6 -0.00057 0.00078 0.00005
Cu7 0.00011 0.00018 -0.00022
Cu8 -0.00007 -0.00050 -0.00010

Ni3 moved by -0.01299 0.00751 0.00000
O1 -0.01041 0.00719 0.00000
O2 -0.00164 -0.00104 -0.00200
O3 -0.00071 -0.00267 -0.00160
O4 -0.01073 0.00762 0.00313
O5 0.00051 0.00024 -0.00016
O6 0.00008 -0.00028 0.00027
O7 0.00368 -0.00175 0.00025
O8 -0.00288 0.00091 0.00004
O9 -0.00269 0.00211 0.00087
O10 -0.01581 0.00425 -0.00457
O11 0.00035 -0.00035 -0.00019
O12 -0.00051 0.00050 0.00029
O13 -0.02387 0.00455 -0.00962
O14 0.00215 -0.00184 -0.00060
O15 0.00331 -0.00217 0.00044
O16 0.00319 -0.00243 0.00006
O17 0.00000 -0.00033 -0.00006
O18 0.00016 -0.00045 0.00022
O19 -0.01580 0.01730 0.01017
O20 0.00057 0.00241 0.00162
O21 0.00066 0.00175 0.00203
O22 -0.00994 0.00466 0.00025
O23 0.00028 0.00026 -0.00010
O24 -0.00031 0.00067 0.00029
Fe1 0.00305 0.01003 -0.01465
Fe2 -0.01307 0.00773 0.00055
Fe3 -0.00006 -0.00006 -0.00043
Fe4 -0.00861 -0.00865 0.01450
Fe5 -0.00003 -0.00001 -0.00001
Fe6 0.00306 0.00932 -0.01455
Fe7 0.00002 -0.00001 -0.00020
Fe8 -0.00001 0.00004 0.00024
Ni1 0.00807 0.02502 -0.00611
Ni2 0.00753 -0.00426 0.00064
Ni3 0.14881 -0.08226 0.00323
Ni4 -0.00923 0.00551 -0.00011
Ni5 -0.04257 0.02420 -0.00023
Ni6 0.00800 -0.00409 -0.00039
Ni7 -0.00594 -0.00450 0.01176
Ni8 -0.01849 -0.01982 0.00496
Cu1 -0.00015 -0.00027 0.00007
Cu2 -0.00026 0.00072 0.00006
Cu3 -0.00054 0.00038 -0.00002
Cu4 0.00028 -0.00040 -0.00005
Cu5 0.00053 -0.00013 0.00001
Cu6 -0.00054 0.00067 -0.00003
Cu7 0.00031 0.00023 -0.00020
Cu8 0.00013 -0.00037 -0.00008

Ni3 moved by 0.01299 -0.00751 0.00000
O1 0.01066 -0.00645 -0.00027
O2 0.00165 0.00239 0.00131
O3 0.00147 0.00071 0.00222
O4 0.01209 -0.01063 -0.00524
O5 0.00045 0.00021 -0.00020
O6 0.00004 -0.00031 0.00021
O7 -0.00297 0.00191 0.00010
O8 0.00245 -0.00215 -0.00030
O9 0.00224 -0.00113 -0.00016
O10 0.01330 -0.00389 0.00257
O11 0.00029 -0.00033 -0.00032
O12 -0.00059 0.00052 0.00017
O13 0.02614 -0.00442 0.01155
O14 -0.00379 0.00135 0.00003
O15 -0.00172 0.00057 0.00035
O16 -0.00284 0.00217 0.00014
O17 0.00007 -0.00035 -0.00018
O18 0.00023 -0.00049 0.00010
O19 0.01455 -0.01563 -0.00772
O20 -0.00077 -0.00166 -0.00227
O21 -0.00082 -0.00105 -0.00126
O22 0.00964 -0.00399 -0.00019
O23 0.00032 0.00031 -0.00034
O24 -0.00026 0.00070 0.00008
Fe1 -0.00355 -0.01069 0.01478
Fe2 0.01365 -0.00774 -0.00012
Fe3 -0.00002 -0.00006 -0.00028
Fe4 0.00754 0.00817 -0.01496
Fe5 -0.00006 0.00000 0.00014
Fe6 -0.00285 -0.01028 0.01448
Fe7 -0.00002 -0.00002 -0.00004
Fe8 0.00002 0.00004 0.00038
Ni1 -0.00789 -0.02484 0.00472
Ni2 -0.00774 0.00481 -0.00004
Ni3 -0.14937 0.08195 -0.00280
Ni4 0.00944 -0.00519 -0.00008
Ni5 0.04255 -0.02479 0.00001
Ni6 -0.00786 0.00477 -0.00030
Ni7 0.00582 0.00474 -0.01172
Ni8 0.01855 0.02011 -0.00495
Cu1 0.00011 -0.00005 -0.00004
Cu2 -0.00015 0.00096 -0.00014
Cu3 -0.00022 0.00022 0.00012
Cu4 0.00064 -0.00054 0.00008
Cu5 0.00020 -0.00001 0.00004
Cu6 -0.00085 0.00090 -0.00003
Cu7 0.00024 -0.00010 0.00020
Cu8 -0.00003 -0.00058 0.00018

Ni3 moved by 0.00157 0.00000 -0.01492
O1 0.01045 0.01407 -0.03065
O2 0.00094 0.00054 0.00383
O3 0.00179 -0.00086 0.00375
O4 0.00582 -0.00867 -0.02625
O5 0.00046 0.00021 0.00427
O6 0.00005 -0.00031 0.00461
O7 -0.00062 -0.00035 -0.01062
O8 -0.00008 -0.00062 0.00591
O9 0.00014 0.00038 0.00609
O10 -0.00713 0.00004 -0.02360
O11 0.00030 -0.00032 0.00419
O12 -0.00057 0.00052 0.00473
O13 -0.01219 -0.00014 -0.02873
O14 -0.00131 -0.00063 0.00292
O15 -0.00010 -0.00168 0.00352
O16 0.00030 -0.00056 -0.01207
O17 0.00006 -0.00035 0.00426
O18 0.00021 -0.00048 0.00453
O19 0.00762 -0.01039 -0.02897
O20 -0.00071 0.00083 0.00347
O21 -0.00111 0.00164 0.00436
O22 0.00725 0.01083 -0.02581
O23 0.00031 0.00029 0.00421
O24 -0.00028 0.00069 0.00461
Fe1 -0.00878 0.01211 -0.01382
Fe2 0.00205 -0.00046 -0.00897
Fe3 0.00000 -0.00006 -0.00533
Fe4 0.01606 0.00004 -0.01667
Fe5 -0.00009 0.00001 -0.00489
Fe6 -0.00889 0.01239 -0.01296
Fe7 -0.00004 -0.00001 -0.00507
Fe8 0.00004 0.00006 -0.00467
Ni1 -0.00686 -0.00027 0.02485
Ni2 -0.00716 -0.01059 -0.01054
Ni3 -0.01961 -0.00846 0.18932
Ni4 0.00129 -0.00014 -0.00688
Ni5 0.00674 0.00212 0.02438
Ni6 -0.00686 -0.01006 -0.01162
Ni7 0.01402 0.00005 -0.01291
Ni8 0.00654 -0.00202 0.02397
Cu1 0.00010 -0.00010 -0.00382
Cu2 -0.00013 0.00089 -0.00369
Cu3 -0.00039 0.00022 -0.00412
Cu4 0.00053 -0.00055 -0.00426
Cu5 0.00028 -0.00015 -0.00364
Cu6 -0.00078 0.00076 -0.00366
Cu7 0.00025 0.00015 -0.00378
Cu8 0.00002 -0.00045 -0.00374

Ni3 moved by -0.00157 0.00000 0.01492
O1 -0.01133 -0.01529 0.03162
O2 -0.00094 0.00081 -0.00448
O3 -0.00103 -0.00111 -0.00318
O4 -0.00472 0.00619 0.02481
O5 0.00050 0.00025 -0.00463
O6 0.00008 -0.00028 -0.00414
O7 0.00130 0.00044 0.01110
O8 -0.00036 -0.00063 -0.00620
O9 -0.00057 0.00060 -0.00538
O10 0.00584 0.00038 0.02262
O11 0.00033 -0.00036 -0.00469
O12 -0.00053 0.00049 -0.00427
O13 0.01315 0.00012 0.02930
O14 -0.00035 0.00014 -0.00347
O15 0.00168 0.00008 -0.00275
O16 0.00009 0.00037 0.01216
O17 0.00001 -0.00033 -0.00450
O18 0.00017 -0.00046 -0.00421
O19 -0.00868 0.01157 0.03065
O20 0.00051 -0.00007 -0.00407
O21 0.00093 -0.00095 -0.00363
O22 -0.00673 -0.00868 0.02497
O23 0.00029 0.00029 -0.00465
O24 -0.00030 0.00068 -0.00424
Fe1 0.00850 -0.01299 0.01398
Fe2 -0.00145 0.00047 0.00944
Fe3 -0.00008 -0.00006 0.00462
Fe4 -0.01748 -0.00048 0.01634
Fe5 0.00000 -0.00002 0.00502
Fe6 0.00885 -0.01312 0.01287
Fe7 0.00003 -0.00002 0.00483
Fe8 -0.00003 0.00003 0.00530
Ni1 0.00704 0.00044 -0.02624
Ni2 0.00679 0.01086 0.01093
Ni3 0.01957 0.00861 -0.18876
Ni4 -0.00109 0.00046 0.00670
Ni5 -0.00679 -0.00270 -0.02462
Ni6 0.00716 0.01103 0.01115
Ni7 -0.01380 0.00016 0.01279
Ni8 -0.00648 0.00233 -0.02397
Cu1 -0.00014 -0.00022 0.00384
Cu2 -0.00028 0.00079 0.00361
Cu3 -0.00036 0.00038 0.00423
Cu4 0.00039 -0.00038 0.00427
Cu5 0.00045 0.00000 0.00369
Cu6 -0.00061 0.00081 0.00361
Cu7 0.00030 -0.00002 0.00378
Cu8 0.00008 -0.00050 0.00385

Ni4 moved by 0.00002 -0.01500 0.00000
O1 0.00090 -0.00843 0.00294
O2 0.00081 -0.01040 0.00022
O3 0.00045 -0.00097 0.00056
O4 0.00166 -0.00078 -0.00131
O5 0.00044 0.00037 0.00002
O6 0.00007 -0.00050 0.00048
O7 0.00084 0.00479 -0.00010
O8 0.00093 0.00283 -0.00036
O9 -0.00023 0.00048 0.00056
O10 0.00003 0.00236 0.00021
O11 0.00031 -0.00039 -0.00008
O12 -0.00054 0.00069 0.00046
O13 0.00038 -0.01143 0.00136
O14 -0.02040 -0.04571 0.02726
O15 0.00076 -0.00090 0.00048
O16 0.00018 -0.00230 0.00032
O17 -0.00010 -0.00045 -0.00067
O18 0.00029 -0.00047 0.00037
O19 0.00028 -0.00810 -0.00212
O20 0.02505 -0.04925 -0.02800
O21 -0.00009 0.00039 0.00079
O22 -0.00157 -0.00024 0.00157
O23 0.00044 0.00009 0.00107
O24 -0.00040 0.00068 0.00044
Fe1 -0.03904 -0.00651 -0.01060
Fe2 0.00028 0.00056 -0.00016
Fe3 -0.00052 -0.00008 -0.00087
Fe4 -0.00175 -0.07196 0.00196
Fe5 0.00000 -0.00075 -0.00022
Fe6 -0.00018 -0.00046 -0.00068
Fe7 0.00006 0.00074 -0.00039
Fe8 0.00038 0.00005 0.00035
Ni1 0.00032 0.00877 -0.00087
Ni2 0.00008 0.00025 0.00041
Ni3 -0.00006 -0.01054 0.00031
Ni4 0.00413 0.21616 0.00082
Ni5 -0.00693 -0.00340 -0.01166
Ni6 0.02548 -0.00431 0.00565
Ni7 -0.00004 -0.00021 -0.00010
Ni8 0.00702 -0.00220 0.01109
Cu1 0.00021 -0.00033 -0.00020
Cu2 -0.00020 0.00083 -0.00024
Cu3 -0.00034 0.00043 0.00008
Cu4 0.00046 -0.00046 -0.00018
Cu5 0.00064 0.00021 0.00629
Cu6 -0.00069 0.00078 -0.00021
Cu7 0.00014 0.00069 -0.00686
Cu8 0.00005 -0.00048 -0.00017

Ni4 moved by -0.00002 0.01500 0.00000
O1 0.00009 0.01041 -0.00440
O2 -0.00130 0.01182 -0.00121
O3 0.00035 -0.00102 0.00006
O4 -0.00134 -0.00029 0.00074
O5 0.00052 0.00009 -0.00038
O6 0.00005 -0.00010 -0.00001
O7 -0.00010 -0.00471 0.00056
O8 -0.00143 -0.00407 0.00010
O9 -0.00021 0.00052 0.00012
O10 -0.00034 -0.00197 -0.00068
O11 0.00033 -0.00029 -0.00043
O12 -0.00056 0.00033 0.00000
O13 -0.00080 0.01146 -0.00142
O14 0.01639 0.04180 -0.02533
O15 0.00082 -0.00075 0.00033
O16 0.00022 0.00211 -0.00018
O17 0.00017 -0.00023 0.00044
O18 0.00010 -0.00046 -0.00005
O19 0.00046 0.00622 0.00151
O20 -0.02786 0.05396 0.03027
O21 -0.00011 0.00034 -0.00003
O22 0.00131 0.00089 -0.00151
O23 0.00016 0.00048 -0.00151
O24 -0.00017 0.00068 -0.00006
Fe1 0.03861 0.00569 0.01069
Fe2 0.00033 -0.00056 0.00052
Fe3 0.00044 -0.00004 0.00016
Fe4 0.00047 0.07151 -0.00234
Fe5 -0.00008 0.00074 0.00035
Fe6 0.00028 -0.00049 0.00072
Fe7 -0.00006 -0.00077 0.00015
Fe8 -0.00037 0.00003 0.00028
Ni1 -0.00021 -0.00859 -0.00045
Ni2 -0.00033 0.00025 0.00015
Ni3 -0.00022 0.01060 0.00091
Ni4 0.00031 -0.21627 -0.00385
Ni5 0.00687 0.00285 0.01131
Ni6 -0.02528 0.00508 -0.00630
Ni7 -0.00004 0.00043 0.00026
Ni8 -0.00698 0.00246 -0.01118
Cu1 -0.00024 0.00002 0.00021
Cu2 -0.00020 0.00085 0.00016
Cu3 -0.00042 0.00016 0.00004
Cu4 0.00046 -0.00048 0.00021
Cu5 0.00009 -0.00037 -0.00623
Cu6 -0.00070 0.00079 0.00016
Cu7 0.00041 -0.00053 0.00688
Cu8 0.00005 -0.00047 0.00027

Ni4 moved by -0.01299 0.00751 0.00000
O1 -0.00976 0.00595 -0.00133
O2 -0.05086 0.01014 -0.02661
O3 0.00035 -0.00099 0.00043
O4 0.00069 0.00101 0.00100
O5 0.00032 0.00011 0.00080
O6 -0.00012 -0.00019 0.00018
O7 0.00360 -0.00207 0.00045
O8 0.00129 -0.00114 0.00003
O9 -0.00025 0.00052 0.00030
O10 -0.00128 -0.00082 -0.00169
O11 0.00030 -0.00033 -0.00029
O12 -0.00061 0.00041 0.00017
O13 -0.00973 0.00651 -0.00378
O14 -0.00925 0.00634 -0.00201
O15 0.00082 -0.00082 0.00034
O16 -0.00168 0.00099 -0.00001
O17 0.00012 -0.00040 -0.00015
O18 0.00025 -0.00037 0.00013
O19 -0.00886 0.00181 0.00180
O20 -0.03675 0.04833 0.02937
O21 -0.00011 0.00039 0.00015
O22 0.00171 -0.00066 -0.00014
O23 0.00032 0.00053 -0.00135
O24 -0.00012 0.00059 0.00013
Fe1 -0.02574 -0.03273 0.01278
Fe2 0.00083 -0.00032 0.00024
Fe3 0.00067 -0.00045 -0.00029
Fe4 0.01343 0.03615 -0.01100
Fe5 -0.00074 0.00040 0.00014
Fe6 -0.00007 -0.00072 0.00046
Fe7 -0.00025 -0.00043 0.00023
Fe8 0.00023 0.00043 0.00007
Ni1 -0.00606 -0.00414 0.01088
Ni2 -0.00042 0.00042 0.00031
Ni3 -0.00953 0.00530 0.00080
Ni4 0.18064 -0.10813 -0.00137
Ni5 0.00766 -0.00463 0.00004
Ni6 -0.04238 0.02457 -0.00029
Ni7 0.00006 0.00029 -0.00022
Ni8 0.00131 0.00756 -0.01125
Cu1 0.00022 0.00027 -0.00653
Cu2 -0.00022 0.00085 -0.00001
Cu3 -0.00035 0.00028 0.00000
Cu4 0.00046 -0.00047 0.00005
Cu5 0.00034 0.00000 0.00012
Cu6 -0.00069 0.00079 0.00002
Cu7 0.00009 -0.00051 0.00679
Cu8 0.00006 -0.00048 0.00011

Ni4 moved by 0.01299 -0.00751 0.00000
O1 0.00996 -0.00526 0.00111
O2 0.05522 -0.00831 0.02861
O3 0.00046 -0.00100 0.00019
O4 -0.00035 -0.00207 -0.00156
O5 0.00064 0.00035 -0.00116
O6 0.00024 -0.00041 0.00029
O7 -0.00297 0.00209 0.00000
O8 -0.00169 -0.00002 -0.00029
O9 -0.00020 0.00047 0.00039
O10 0.00098 0.00123 0.00123
O11 0.00034 -0.00035 -0.00022
O12 -0.00049 0.00060 0.00029
O13 0.00777 -0.00649 0.00251
O14 0.00779 -0.00639 0.00112
O15 0.00075 -0.00083 0.00047
O16 0.00207 -0.00119 0.00016
O17 -0.00005 -0.00028 -0.00008
O18 0.00014 -0.00057 0.00019
O19 0.00961 -0.00368 -0.00235
O20 0.03475 -0.04335 -0.02720
O21 -0.00009 0.00035 0.00061
O22 -0.00196 0.00132 0.00018
O23 0.00029 0.00005 0.00091
O24 -0.00046 0.00078 0.00025
Fe1 0.02542 0.03197 -0.01267
Fe2 -0.00023 0.00031 0.00011
Fe3 -0.00075 0.00033 -0.00042
Fe4 -0.01465 -0.03663 0.01050
Fe5 0.00065 -0.00042 -0.00001
Fe6 0.00018 -0.00023 -0.00043
Fe7 0.00025 0.00040 -0.00047
Fe8 -0.00023 -0.00035 0.00056
Ni1 0.00621 0.00435 -0.01238
Ni2 0.00018 0.00007 0.00025
Ni3 0.00922 -0.00525 0.00041
Ni4 -0.18247 0.10460 -0.00174
Ni5 -0.00767 0.00411 -0.00022
Ni6 0.04258 -0.02379 -0.00031
Ni7 -0.00015 -0.00007 0.00036
Ni8 -0.00119 -0.00726 0.01115
Cu1 -0.00022 -0.00059 0.00657
Cu2 -0.00019 0.00083 -0.00007
Cu3 -0.00040 0.00032 0.00012
Cu4 0.00047 -0.00046 -0.00003
Cu5 0.00039 -0.00015 -0.00009
Cu6 -0.00070 0.00078 -0.00008
Cu7 0.00044 0.00066 -0.00677
Cu8 0.00004 -0.00048 -0.00001

Ni4 moved by 0.00157 0.00000 -0.01492
O1 0.00274 0.00410 -0.02408
O2 -0.02116 0.00489 -0.03649
O3 0.00056 -0.00117 0.00376
O4 -0.00063 0.00068 0.00287
O5 0.00077 0.00024 0.00323
O6 0.00009 -0.00030 0.00361
O7 -0.00006 -0.00014 -0.01289
O8 -0.00049 -0.00027 -0.00940
O9 -0.00047 0.00091 0.00367
O10 0.00132 0.00028 0.00324
O11 0.00030 -0.00036 0.00253
O12 -0.00043 0.00051 0.00370
O13 -0.00210 0.00197 -0.02185
O14 0.01245 0.02363 -0.03986
O15 0.00086 -0.00105 0.00387
O16 0.00020 0.00006 0.00437
O17 -0.00010 -0.00057 0.00348
O18 0.00012 -0.00039 0.00361
O19 0.00341 -0.00078 -0.02033
O20 0.01976 -0.02567 -0.04141
O21 -0.00035 0.00082 0.00395
O22 -0.00095 -0.00074 0.00319
O23 0.00016 0.00052 0.00342
O24 -0.00037 0.00060 0.00366
Fe1 0.01090 -0.01089 0.03651
Fe2 0.00048 -0.00045 -0.00449
Fe3 -0.00028 -0.00027 -0.00421
Fe4 -0.01507 -0.00245 0.03625
Fe5 0.00006 -0.00001 -0.00398
Fe6 0.00064 -0.00134 -0.00506
Fe7 0.00036 0.00000 -0.00404
Fe8 -0.00022 0.00026 -0.00354
Ni1 0.01434 0.00009 -0.01385
Ni2 0.00000 0.00072 -0.00263
Ni3 0.00099 0.00008 -0.00618
Ni4 -0.02022 0.00216 0.16441
Ni5 -0.00713 -0.01120 -0.01150
Ni6 0.00711 0.00370 0.01990
Ni7 -0.00053 0.00027 -0.00277
Ni8 -0.00703 0.01092 -0.01080
Cu1 -0.00348 -0.00016 -0.00612
Cu2 -0.00021 0.00087 -0.00299
Cu3 -0.00033 0.00038 -0.00097
Cu4 0.00048 -0.00049 -0.00297
Cu5 0.00200 0.00282 -0.00719
Cu6 -0.00072 0.00081 -0.00300
Cu7 0.00210 -0.00291 -0.00767
Cu8 0.00006 -0.00050 -0.00297

Ni4 moved by -0.00157 0.00000 0.01492
O1 -0.00188 -0.00219 0.02292
O2 0.02216 -0.00352 0.03586
O3 0.00024 -0.00082 -0.00315
O4 0.00095 -0.00176 -0.00348
O5 0.00019 0.00021 -0.00359
O6 0.00004 -0.00029 -0.00314
O7 0.00073 0.00022 0.01330
O8 0.00007 -0.00097 0.00922
O9 0.00003 0.00008 -0.00299
O10 -0.00163 0.00011 -0.00374
O11 0.00033 -0.00031 -0.00304
O12 -0.00067 0.00050 -0.00326
O13 0.00080 -0.00195 0.02117
O14 -0.01501 -0.02582 0.03978
O15 0.00072 -0.00059 -0.00307
O16 0.00021 -0.00024 -0.00421
O17 0.00018 -0.00010 -0.00372
O18 0.00026 -0.00055 -0.00330
O19 -0.00282 -0.00093 0.01999
O20 -0.02096 0.02835 0.04138
O21 0.00016 -0.00009 -0.00320
O22 0.00069 0.00140 -0.00317
O23 0.00045 0.00005 -0.00388
O24 -0.00021 0.00077 -0.00330
Fe1 -0.01133 0.01016 -0.03652
Fe2 0.00012 0.00046 0.00487
Fe3 0.00020 0.00015 0.00350
Fe4 0.01395 0.00202 -0.03687
Fe5 -0.00015 -0.00001 0.00412
Fe6 -0.00052 0.00038 0.00510
Fe7 -0.00037 -0.00003 0.00381
Fe8 0.00023 -0.00018 0.00417
Ni1 -0.01385 0.00009 0.01220
Ni2 -0.00024 -0.00021 0.00319
Ni3 -0.00129 -0.00001 0.00741
Ni4 0.02098 -0.00209 -0.16267
Ni5 0.00695 0.01040 0.01109
Ni6 -0.00694 -0.00296 -0.02055
Ni7 0.00043 -0.00005 0.00293
Ni8 0.00696 -0.01042 0.01065
Cu1 0.00352 -0.00016 0.00617
Cu2 -0.00019 0.00081 0.00291
Cu3 -0.00042 0.00022 0.00105
Cu4 0.00045 -0.00045 0.00301
Cu5 -0.00132 -0.00304 0.00728
Cu6 -0.00068 0.00076 0.00295
Cu7 -0.00160 0.00315 0.00773
Cu8 0.00004 -0.00045 0.00308

Ni5 moved by 0.00002 -0.01500 0.00000
O1 -0.00052 0.00324 -0.00003
O2 0.00195 0.00017 -0.00255
O3 0.00267 -0.00148 -0.00234
O4 0.00161 -0.01268 -0.00047
O5 0.00045 0.00025 -0.00026
O6 0.00004 -0.00028 0.00015
O7 -0.00834 -0.02730 0.01094
O8 -0.00276 -0.00099 0.00238
O9 -0.00226 0.00001 0.00250
O10 0.00800 -0.02703 -0.01093
O11 0.00034 -0.00032 -0.00024
O12 -0.00052 0.00052 0.00025
O13 0.00627 -0.02583 -0.00978
O14 -0.00069 -0.00310 -0.00071
O15 0.00069 -0.00359 0.00055
O16 -0.00760 -0.02675 0.01009
O17 0.00004 -0.00032 -0.00014
O18 0.00019 -0.00044 0.00012
O19 -0.00100 -0.01183 0.00026
O20 -0.00002 0.00316 -0.00049
O21 -0.00017 0.00334 0.00079
O22 0.00037 0.00322 0.00010
O23 0.00030 0.00027 -0.00025
O24 -0.00030 0.00066 0.00016
Fe1 0.00004 0.01498 -0.00093
Fe2 -0.01017 -0.00320 -0.01398
Fe3 -0.00004 -0.00006 -0.00032
Fe4 0.00940 -0.00314 0.01401
Fe5 -0.00004 0.00000 0.00010
Fe6 0.00032 0.01500 0.00043
Fe7 0.00000 -0.00002 -0.00009
Fe8 0.00000 0.00005 0.00035
Ni1 -0.02611 -0.00626 -0.00555
Ni2 -0.00016 -0.01027 0.00058
Ni3 0.02488 -0.00570 0.00564
Ni4 -0.00677 -0.00298 -0.01158
Ni5 0.00254 0.19013 0.00004
Ni6 0.00014 -0.01011 -0.00045
Ni7 0.00701 -0.00265 0.01141
Ni8 0.00026 -0.04888 -0.00008
Cu1 0.00015 -0.00027 0.00019
Cu2 -0.00003 0.00074 0.00022
Cu3 -0.00055 0.00021 -0.00014
Cu4 0.00029 -0.00057 -0.00011
Cu5 0.00035 -0.00027 0.00003
Cu6 -0.00069 0.00058 0.00005
Cu7 0.00025 0.00024 0.00002
Cu8 0.00010 -0.00029 0.00007

Ni5 moved by -0.00002 0.01500 0.00000
O1 0.00060 -0.00260 -0.00023
O2 -0.00198 0.00122 0.00184
O3 -0.00187 -0.00053 0.00295
O4 -0.00121 0.01164 -0.00005
O5 0.00051 0.00021 -0.00010
O6 0.00009 -0.00031 0.00031
O7 0.00766 0.02528 -0.00860
O8 0.00233 -0.00031 -0.00264
O9 0.00181 0.00101 -0.00180
O10 -0.00693 0.02531 0.00859
O11 0.00029 -0.00036 -0.00027
O12 -0.00058 0.00049 0.00021
O13 -0.00804 0.02790 0.01163
O14 -0.00095 0.00265 0.00009
O15 0.00090 0.00195 0.00027
O16 0.00950 0.02866 -0.01188
O17 0.00003 -0.00037 -0.00010
O18 0.00019 -0.00049 0.00020
O19 0.00091 0.01126 0.00028
O20 -0.00011 -0.00244 -0.00013
O21 -0.00007 -0.00261 -0.00005
O22 -0.00054 -0.00260 0.00003
O23 0.00030 0.00031 -0.00020
O24 -0.00028 0.00071 0.00021
Fe1 -0.00041 -0.01567 0.00098
Fe2 0.01075 0.00327 0.01423
Fe3 -0.00004 -0.00006 -0.00039
Fe4 -0.01051 0.00279 -0.01449
Fe5 -0.00005 -0.00001 0.00003
Fe6 -0.00026 -0.01594 -0.00041
Fe7 -0.00001 0.00000 -0.00016
Fe8 0.00001 0.00004 0.00028
Ni1 0.02628 0.00642 0.00415
Ni2 -0.00008 0.01076 0.00006
Ni3 -0.02518 0.00578 -0.00448
Ni4 0.00697 0.00327 0.01157
Ni5 -0.00264 -0.19070 -0.00027
Ni6 0.00002 0.01085 -0.00026
Ni7 -0.00712 0.00282 -0.01136
Ni8 -0.00020 0.04926 0.00008
Cu1 -0.00019 -0.00004 -0.00016
Cu2 -0.00037 0.00094 -0.00031
Cu3 -0.00021 0.00039 0.00024
Cu4 0.00064 -0.00036 0.00013
Cu5 0.00038 0.00014 0.00003
Cu6 -0.00071 0.00099 -0.00011
Cu7 0.00030 -0.00011 -0.00001
Cu8 0.00000 -0.00066 0.00004

Ni5 moved by -0.01299 0.00751 0.00000
O1 0.00343 -0.00151 -0.00036
O2 0.00055 0.00271 0.00150
O3 0.00115 0.00126 0.00297
O4 -0.02652 0.00580 -0.01034
O5 0.00047 0.00020 -0.00012
O6 0.00005 -0.00033 0.00030
O7 -0.01004 0.00663 0.00030
O8 0.00268 -0.00234 -0.00042
O9 0.00231 -0.00104 -0.00010
O10 -0.01830 0.01886 0.00860
O11 0.00028 -0.00033 -0.00025
O12 -0.00059 0.00051 0.00024
O13 -0.01789 0.02090 0.01203
O14 -0.00344 0.00128 -0.00024
O15 -0.00170 0.00045 0.00023
O16 -0.00968 0.00700 0.00037
O17 0.00007 -0.00035 -0.00011
O18 0.00023 -0.00048 0.00018
O19 -0.02130 0.00452 -0.00758
O20 -0.00162 -0.00136 -0.00198
O21 -0.00157 -0.00112 -0.00179
O22 0.00262 -0.00075 -0.00005
O23 0.00034 0.00030 -0.00026
O24 -0.00025 0.00070 0.00015
Fe1 -0.00793 -0.00856 0.01487
Fe2 0.01408 -0.00771 -0.00029
Fe3 -0.00002 -0.00005 -0.00038
Fe4 0.00264 0.01036 -0.01484
Fe5 -0.00006 -0.00001 0.00006
Fe6 -0.00793 -0.00776 0.01415
Fe7 -0.00003 -0.00001 -0.00013
Fe8 0.00003 0.00004 0.00030
Ni1 -0.01877 -0.01973 0.00435
Ni2 -0.00924 0.00551 0.00014
Ni3 -0.04255 0.02484 0.00079
Ni4 0.00773 -0.00427 0.00004
Ni5 0.16132 -0.09316 -0.00551
Ni6 -0.00915 0.00566 -0.00024
Ni7 0.00111 0.00760 -0.01127
Ni8 0.00784 0.02483 -0.00517
Cu1 0.00000 0.00001 -0.00014
Cu2 -0.00020 0.00104 -0.00030
Cu3 -0.00022 0.00023 0.00006
Cu4 0.00065 -0.00051 0.00002
Cu5 0.00021 0.00002 0.00001
Cu6 -0.00087 0.00089 -0.00009
Cu7 0.00016 -0.00004 0.00010
Cu8 -0.00013 -0.00057 0.00019

Ni5 moved by 0.01299 -0.00751 0.00000
O1 -0.00322 0.00223 0.00009
O2 -0.00062 -0.00133 -0.00219
O3 -0.00031 -0.00326 -0.00236
O4 0.02443 -0.00708 0.00798
O5 0.00050 0.00025 -0.00025
O6 0.00007 -0.00026 0.00017
O7 0.01080 -0.00647 0.00008
O8 -0.00313 0.00105 0.00020
O9 -0.00274 0.00207 0.00077
O10 0.01911 -0.02067 -0.01092
O11 0.00035 -0.00035 -0.00026
O12 -0.00051 0.00050 0.00022
O13 0.01630 -0.01854 -0.01007
O14 0.00182 -0.00171 -0.00038
O15 0.00327 -0.00211 0.00059
O16 0.01000 -0.00728 -0.00018
O17 0.00001 -0.00033 -0.00013
O18 0.00016 -0.00045 0.00014
O19 0.02379 -0.00500 0.01004
O20 0.00148 0.00208 0.00133
O21 0.00134 0.00187 0.00257
O22 -0.00293 0.00130 0.00018
O23 0.00026 0.00028 -0.00019
O24 -0.00033 0.00067 0.00023
Fe1 0.00757 0.00783 -0.01472
Fe2 -0.01345 0.00775 0.00063
Fe3 -0.00006 -0.00006 -0.00033
Fe4 -0.00385 -0.01077 0.01437
Fe5 -0.00002 0.00000 0.00007
Fe6 0.00798 0.00687 -0.01421
Fe7 0.00002 -0.00002 -0.00011
Fe8 -0.00003 0.00005 0.00033
Ni1 0.01897 0.01991 -0.00574
Ni2 0.00899 -0.00503 0.00049
Ni3 0.04223 -0.02474 0.00037
Ni4 -0.00756 0.00454 -0.00019
Ni5 -0.16131 0.09262 0.00504
Ni6 0.00934 -0.00492 -0.00047
Ni7 -0.00114 -0.00739 0.01132
Ni8 -0.00777 -0.02451 0.00517
Cu1 -0.00005 -0.00032 0.00016
Cu2 -0.00020 0.00064 0.00021
Cu3 -0.00054 0.00036 0.00003
Cu4 0.00028 -0.00042 0.00001
Cu5 0.00053 -0.00015 0.00005
Cu6 -0.00052 0.00067 0.00003
Cu7 0.00040 0.00017 -0.00009
Cu8 0.00023 -0.00038 -0.00008

Ni5 moved by 0.00157 0.00000 -0.01492
O1 -0.00063 -0.00040 -0.01115
O2 -0.00060 0.00117 0.00328
O3 -0.00015 -0.00062 0.00320
O4 -0.01177 -0.00163 -0.02864
O5 0.00050 0.00021 0.00410
O6 0.00008 -0.00031 0.00445
O7 0.00936 0.01249 -0.02866
O8 -0.00066 -0.00104 0.00286
O9 -0.00080 0.00004 0.00397
O10 0.00879 -0.01327 -0.03036
O11 0.00033 -0.00033 0.00398
O12 -0.00053 0.00051 0.00450
O13 0.00926 -0.01302 -0.03097
O14 -0.00065 -0.00027 0.00551
O15 0.00098 -0.00056 0.00622
O16 0.01170 0.01564 -0.03180
O17 0.00004 -0.00034 0.00417
O18 0.00019 -0.00048 0.00444
O19 -0.01032 -0.00006 -0.02682
O20 0.00088 0.00023 0.00369
O21 0.00087 0.00038 0.00433
O22 -0.00080 0.00107 -0.01094
O23 0.00027 0.00029 0.00407
O24 -0.00032 0.00068 0.00447
Fe1 0.01629 -0.00022 -0.01592
Fe2 -0.00849 -0.01299 -0.01373
Fe3 -0.00008 -0.00006 -0.00514
Fe4 -0.00924 0.01236 -0.01406
Fe5 0.00000 0.00000 -0.00474
Fe6 0.01697 -0.00082 -0.01640
Fe7 0.00004 -0.00001 -0.00493
Fe8 -0.00004 0.00005 -0.00447
Ni1 0.00660 -0.00214 0.02299
Ni2 0.00096 0.00014 -0.00654
Ni3 0.00636 0.00262 0.02505
Ni4 -0.00680 -0.01043 -0.01125
Ni5 -0.02575 -0.00037 0.20345
Ni6 0.00121 0.00018 -0.00702
Ni7 -0.00701 0.01049 -0.01100
Ni8 -0.00693 0.00011 0.02551
Cu1 -0.00006 -0.00006 -0.00364
Cu2 -0.00025 0.00091 -0.00354
Cu3 -0.00045 0.00021 -0.00348
Cu4 0.00041 -0.00056 -0.00363
Cu5 0.00034 -0.00013 -0.00402
Cu6 -0.00072 0.00085 -0.00407
Cu7 0.00041 0.00011 -0.00369
Cu8 0.00018 -0.00048 -0.00361

Ni5 moved by -0.00157 0.00000 0.01492
O1 0.00081 0.00105 0.01101
O2 0.00053 0.00022 -0.00393
O3 0.00097 -0.00140 -0.00264
O4 0.01087 0.00057 0.02750
O5 0.00047 0.00025 -0.00446
O6 0.00005 -0.00029 -0.00399
O7 -0.00962 -0.01416 0.03017
O8 0.00020 -0.00026 -0.00306
O9 0.00039 0.00098 -0.00333
O10 -0.00812 0.01191 0.02883
O11 0.00030 -0.00035 -0.00448
O12 -0.00057 0.00050 -0.00404
O13 -0.01065 0.01481 0.03200
O14 -0.00098 -0.00017 -0.00615
O15 0.00059 -0.00108 -0.00538
O16 -0.01027 -0.01402 0.03088
O17 0.00004 -0.00034 -0.00442
O18 0.00020 -0.00045 -0.00413
O19 0.01148 -0.00052 0.02795
O20 -0.00102 0.00049 -0.00430
O21 -0.00110 0.00034 -0.00361
O22 0.00053 -0.00044 0.01095
O23 0.00033 0.00029 -0.00452
O24 -0.00026 0.00068 -0.00410
Fe1 -0.01700 -0.00046 0.01619
Fe2 0.00896 0.01279 0.01395
Fe3 0.00000 -0.00006 0.00443
Fe4 0.00825 -0.01300 0.01362
Fe5 -0.00008 -0.00002 0.00488
Fe6 -0.01657 -0.00014 0.01620
Fe7 -0.00005 -0.00002 0.00469
Fe8 0.00005 0.00003 0.00510
Ni1 -0.00642 0.00230 -0.02438
Ni2 -0.00120 0.00035 0.00716
Ni3 -0.00665 -0.00255 -0.02389
Ni4 0.00714 0.01098 0.01132
Ni5 0.02572 -0.00012 -0.20370
Ni6 -0.00104 0.00056 0.00632
Ni7 0.00679 -0.01007 0.01098
Ni8 0.00699 0.00019 -0.02552
Cu1 0.00001 -0.00025 0.00367
Cu2 -0.00015 0.00077 0.00346
Cu3 -0.00031 0.00038 0.00357
Cu4 0.00052 -0.00037 0.00367
Cu5 0.00039 0.00000 0.00409
Cu6 -0.00067 0.00072 0.00400
Cu7 0.00015 0.00002 0.00370
Cu8 -0.00008 -0.00047 0.00373

Ni6 moved by 0.00002 -0.01500 0.00000
O1 0.00075 0.00485 -0.00044
O2 0.02448 -0.04750 -0.02712
O3 0.00045 -0.00097 0.00073
O4 0.00020 0.00184 0.00000
O5 0.00063 0.00003 0.00106
O6 -0.00006 -0.00030 0.00048
O7 0.00040 -0.01031 0.00449
O8 -0.01952 -0.04542 0.02687
O9 -0.00025 0.00052 0.00040
O10 0.00127 0.00012 -0.00135
O11 0.00019 -0.00045 -0.00079
O12 -0.00045 0.00050 0.00046
O13 0.00081 -0.00954 -0.00367
O14 0.00028 0.00329 -0.00050
O15 0.00076 -0.00089 0.00062
O16 -0.00142 -0.00046 0.00161
O17 0.00003 -0.00039 0.00006
O18 0.00020 -0.00029 0.00039
O19 0.00104 -0.01203 0.00160
O20 0.00076 -0.01084 0.00030
O21 -0.00013 0.00045 0.00062
O22 -0.00019 -0.00177 0.00017
O23 0.00026 0.00044 -0.00002
O24 -0.00028 0.00049 0.00044
Fe1 -0.00115 -0.07196 0.00210
Fe2 0.00061 -0.00007 0.00022
Fe3 0.00000 -0.00080 -0.00064
Fe4 -0.03953 -0.00646 -0.01099
Fe5 -0.00054 -0.00004 -0.00045
Fe6 0.00009 -0.00098 -0.00029
Fe7 0.00039 -0.00001 -0.00010
Fe8 0.00006 0.00079 0.00005
Ni1 0.00709 -0.00236 0.01037
Ni2 -0.00014 0.00069 0.00009
Ni3 -0.00709 -0.00309 -0.01079
Ni4 0.02538 -0.00452 0.00595
Ni5 0.00004 -0.01078 -0.00028
Ni6 0.00427 0.21742 0.00041
Ni7 -0.00024 0.00014 -0.00043
Ni8 0.00026 0.00907 -0.00010
Cu1 -0.00017 0.00048 -0.00681
Cu2 -0.00021 0.00085 -0.00026
Cu3 -0.00014 0.00061 0.00631
Cu4 0.00047 -0.00047 -0.00018
Cu5 0.00041 0.00009 0.00004
Cu6 -0.00070 0.00080 -0.00023
Cu7 0.00049 -0.00015 -0.00023
Cu8 0.00005 -0.00049 -0.00016

Ni6 moved by -0.00002 0.01500 0.00000
O1 -0.00052 -0.00421 0.00027
O2 -0.02711 0.05277 0.02929
O3 0.00036 -0.00102 -0.00012
O4 0.00008 -0.00289 -0.00059
O5 0.00033 0.00042 -0.00142
O6 0.00018 -0.00029 0.00000
O7 0.00115 0.01179 -0.00538
O8 0.01673 0.04070 -0.02462
O9 -0.00020 0.00048 0.00029
O10 -0.00154 0.00025 0.00088
O11 0.00045 -0.00023 0.00029
O12 -0.00065 0.00052 0.00000
O13 -0.00033 0.00816 0.00238
O14 -0.00197 -0.00371 -0.00011
O15 0.00081 -0.00076 0.00019
O16 0.00182 0.00030 -0.00147
O17 0.00005 -0.00029 -0.00031
O18 0.00019 -0.00065 -0.00007
O19 -0.00114 0.01151 -0.00102
O20 -0.00138 0.01162 -0.00124
O21 -0.00008 0.00029 0.00014
O22 -0.00007 0.00239 -0.00010
O23 0.00034 0.00014 -0.00042
O24 -0.00030 0.00088 -0.00006
Fe1 0.00059 0.07127 -0.00187
Fe2 -0.00001 0.00007 0.00013
Fe3 -0.00008 0.00068 -0.00007
Fe4 0.03839 0.00590 0.01047
Fe5 0.00045 0.00002 0.00058
Fe6 0.00002 0.00003 0.00033
Fe7 -0.00040 -0.00001 -0.00014
Fe8 -0.00005 -0.00071 0.00059
Ni1 -0.00693 0.00249 -0.01186
Ni2 -0.00011 -0.00019 0.00047
Ni3 0.00679 0.00320 0.01186
Ni4 -0.02516 0.00487 -0.00606
Ni5 -0.00008 0.01018 0.00009
Ni6 -0.00007 -0.21707 -0.00378
Ni7 0.00016 0.00008 0.00058
Ni8 -0.00028 -0.00875 0.00017
Cu1 0.00012 -0.00077 0.00685
Cu2 -0.00019 0.00083 0.00018
Cu3 -0.00063 -0.00004 -0.00621
Cu4 0.00046 -0.00047 0.00021
Cu5 0.00032 -0.00023 0.00003
Cu6 -0.00069 0.00077 0.00017
Cu7 0.00007 0.00027 0.00022
Cu8 0.00005 -0.00046 0.00027

Ni6 moved by -0.01299 0.00751 0.00000
O1 0.00330 -0.00152 0.00017
O2 -0.03602 0.04721 0.02839
O3 0.00044 -0.00099 0.00006
O4 -0.00089 -0.00178 -0.00173
O5 0.00050 0.00047 -0.00127
O6 0.00024 -0.00040 0.00018
O7 -0.00957 0.00629 -0.00097
O8 -0.00865 0.00601 -0.00194
O9 -0.00020 0.00046 0.00028
O10 0.00054 0.00153 0.00116
O11 0.00041 -0.00040 -0.00029
O12 -0.00050 0.00061 0.00018
O13 -0.01002 0.00352 0.00262
O14 0.00072 -0.00082 -0.00020
O15 0.00074 -0.00082 0.00037
O16 0.00215 -0.00124 0.00001
O17 0.00001 -0.00033 -0.00017
O18 0.00013 -0.00057 0.00010
O19 -0.01164 0.00643 -0.00485
O20 -0.05052 0.00984 -0.02609
O21 -0.00009 0.00036 0.00051
O22 -0.00193 0.00127 0.00007
O23 0.00014 0.00017 0.00076
O24 -0.00047 0.00079 0.00013
Fe1 0.01369 0.03576 -0.01060
Fe2 -0.00014 0.00028 0.00024
Fe3 -0.00074 0.00035 -0.00029
Fe4 -0.02625 -0.03272 0.01266
Fe5 0.00067 -0.00040 0.00013
Fe6 0.00017 -0.00019 -0.00030
Fe7 0.00023 0.00041 -0.00036
Fe8 -0.00026 -0.00038 0.00067
Ni1 0.00126 0.00755 -0.01192
Ni2 0.00026 0.00001 0.00032
Ni3 0.00776 -0.00442 0.00065
Ni4 -0.04231 0.02446 -0.00007
Ni5 -0.00928 0.00498 0.00000
Ni6 0.18242 -0.10812 -0.00103
Ni7 -0.00013 -0.00008 0.00043
Ni8 -0.00615 -0.00410 0.01140
Cu1 -0.00020 -0.00075 0.00677
Cu2 -0.00019 0.00083 0.00003
Cu3 -0.00044 0.00036 0.00016
Cu4 0.00047 -0.00046 0.00007
Cu5 0.00040 -0.00010 0.00000
Cu6 -0.00070 0.00078 0.00002
Cu7 0.00052 0.00047 -0.00655
Cu8 0.00004 -0.00047 0.00008

Ni6 moved by 0.01299 -0.00751 0.00000
O1 -0.00317 0.00210 -0.00034
O2 0.03417 -0.04167 -0.02631
O3 0.00037 -0.00100 0.00056
O4 0.00118 0.00075 0.00116
O5 0.00047 -0.00002 0.00091
O6 -0.00011 -0.00020 0.00030
O7 0.01026 -0.00617 0.00138
O8 0.00838 -0.00688 0.00142
O9 -0.00025 0.00054 0.00040
O10 -0.00080 -0.00115 -0.00162
O11 0.00022 -0.00028 -0.00021
O12 -0.00060 0.00040 0.00028
O13 0.01049 -0.00490 -0.00385
O14 -0.00231 0.00046 -0.00042
O15 0.00083 -0.00083 0.00044
O16 -0.00174 0.00108 0.00011
O17 0.00006 -0.00036 -0.00008
O18 0.00026 -0.00036 0.00022
O19 0.00989 -0.00699 0.00414
O20 0.05474 -0.00865 0.02810
O21 -0.00011 0.00038 0.00025
O22 0.00166 -0.00066 0.00000
O23 0.00046 0.00041 -0.00120
O24 -0.00011 0.00058 0.00024
Fe1 -0.01419 -0.03649 0.01069
Fe2 0.00075 -0.00028 0.00012
Fe3 0.00066 -0.00047 -0.00043
Fe4 0.02521 0.03222 -0.01316
Fe5 -0.00076 0.00038 0.00000
Fe6 -0.00006 -0.00075 0.00034
Fe7 -0.00024 -0.00043 0.00011
Fe8 0.00027 0.00046 -0.00004
Ni1 -0.00102 -0.00738 0.01043
Ni2 -0.00051 0.00048 0.00024
Ni3 -0.00802 0.00456 0.00058
Ni4 0.04254 -0.02409 0.00000
Ni5 0.00922 -0.00559 -0.00020
Ni6 -0.18420 0.10518 -0.00242
Ni7 0.00005 0.00030 -0.00028
Ni8 0.00618 0.00444 -0.01151
Cu1 0.00013 0.00046 -0.00673
Cu2 -0.00022 0.00085 -0.00011
Cu3 -0.00032 0.00023 -0.00009
Cu4 0.00046 -0.00047 -0.00004
Cu5 0.00034 -0.00003 0.00007
Cu6 -0.00069 0.00079 -0.00007
Cu7 0.00007 -0.00035 0.00657
Cu8 0.00006 -0.00048 0.00002

Ni6 moved by 0.00157 0.00000 -0.01492
O1 -0.00042 0.00033 -0.01296
O2 0.01936 -0.02454 -0.04069
O3 0.00056 -0.00123 0.00378
O4 0.00147 -0.00018 0.00313
O5 0.00035 0.00044 0.00340
O6 -0.00001 -0.00039 0.00363
O7 0.00394 0.00472 -0.02524
O8 0.01265 0.02271 -0.03930
O9 -0.00045 0.00094 0.00385
O10 -0.00070 0.00097 0.00311
O11 0.00018 -0.00057 0.00330
O12 -0.00063 0.00060 0.00366
O13 0.00355 -0.00118 -0.02154
O14 -0.00087 -0.00007 -0.00956
O15 0.00091 -0.00107 0.00363
O16 -0.00074 -0.00091 0.00316
O17 0.00002 -0.00037 0.00263
O18 0.00032 -0.00047 0.00356
O19 -0.00307 0.00146 -0.02294
O20 -0.02081 0.00466 -0.03635
O21 -0.00039 0.00080 0.00388
O22 0.00016 -0.00002 0.00449
O23 0.00058 0.00031 0.00314
O24 -0.00027 0.00068 0.00356
Fe1 -0.01479 -0.00240 0.03623
Fe2 0.00087 0.00001 -0.00492
Fe3 0.00006 -0.00005 -0.00437
Fe4 0.01057 -0.01090 0.03643
Fe5 -0.00026 -0.00021 -0.00373
Fe6 -0.00027 -0.00088 -0.00495
Fe7 -0.00023 0.00021 -0.00392
Fe8 0.00035 0.00004 -0.00355
Ni1 -0.00682 0.01059 -0.01123
Ni2 -0.00027 0.00041 -0.00225
Ni3 -0.00730 -0.01058 -0.01089
Ni4 0.00716 0.00345 0.02017
Ni5 0.00118 -0.00040 -0.00675
Ni6 -0.02005 0.00212 0.16608
Ni7 0.00009 -0.00004 -0.00282
Ni8 0.01404 0.00030 -0.01321
Cu1 0.00176 -0.00305 -0.00762
Cu2 -0.00021 0.00086 -0.00297
Cu3 0.00126 0.00315 -0.00716
Cu4 0.00047 -0.00048 -0.00296
Cu5 0.00042 0.00000 -0.00098
Cu6 -0.00070 0.00080 -0.00294
Cu7 -0.00315 0.00005 -0.00611
Cu8 0.00006 -0.00049 -0.00291

Ni6 moved by -0.00157 0.00000 0.01492
O1 0.00058 0.00031 0.01274
O2 -0.02042 0.02781 0.04062
O3 0.00025 -0.00076 -0.00317
O4 -0.00119 -0.00087 -0.00374
O5 0.00062 0.00000 -0.00377
O6 0.00014 -0.00020 -0.00317
O7 -0.00252 -0.00331 0.02469
O8 -0.01399 -0.02568 0.03959
O9 0.00000 0.00006 -0.00317
O10 0.00043 -0.00061 -0.00361
O11 0.00046 -0.00010 -0.00381
O12 -0.00047 0.00041 -0.00321
O13 -0.00321 -0.00004 0.02054
O14 -0.00074 -0.00036 0.00902
O15 0.00067 -0.00058 -0.00283
O16 0.00115 0.00076 -0.00306
O17 0.00005 -0.00031 -0.00287
O18 0.00006 -0.00047 -0.00325
O19 0.00201 -0.00199 0.02286
O20 0.02166 -0.00392 0.03577
O21 0.00018 -0.00007 -0.00313
O22 -0.00042 0.00064 -0.00441
O23 0.00001 0.00027 -0.00359
O24 -0.00031 0.00069 -0.00319
Fe1 0.01439 0.00172 -0.03624
Fe2 -0.00025 0.00001 0.00528
Fe3 -0.00014 -0.00007 0.00367
Fe4 -0.01171 0.01042 -0.03705
Fe5 0.00018 0.00020 0.00387
Fe6 0.00035 -0.00006 0.00499
Fe7 0.00022 -0.00023 0.00368
Fe8 -0.00034 0.00004 0.00418
Ni1 0.00687 -0.01022 0.00969
Ni2 0.00002 0.00008 0.00283
Ni3 0.00688 0.01044 0.01189
Ni4 -0.00696 -0.00313 -0.02029
Ni5 -0.00122 -0.00020 0.00658
Ni6 0.02072 -0.00159 -0.16479
Ni7 -0.00017 0.00025 0.00298
Ni8 -0.01368 0.00000 0.01296
Cu1 -0.00186 0.00284 0.00770
Cu2 -0.00019 0.00082 0.00289
Cu3 -0.00206 -0.00264 0.00729
Cu4 0.00045 -0.00045 0.00299
Cu5 0.00031 -0.00014 0.00101
Cu6 -0.00069 0.00077 0.00289
Cu7 0.00378 0.00007 0.00613
Cu8 0.00004 -0.00046 0.00302

Ni7 moved by 0.00002 -0.01500 0.00000
O1 0.00159 -0.00019 -0.00158
O2 -0.00002 0.00065 -0.00052
O3 -0.00056 0.00256 0.00054
O4 -0.00129 -0.01010 0.00309
O5 0.00048 0.00041 -0.00036
O6 0.00008 -0.00035 0.00013
O7 0.00018 0.00228 -0.00005
O8 -0.00025 -0.00061 -0.00031
O9 0.00111 -0.01126 0.00240
O10 -0.00048 0.00491 0.00005
O11 0.00031 -0.00054 -0.00043
O12 -0.00050 0.00065 0.00004
O13 -0.00018 -0.00217 -0.00027
O14 -0.00078 -0.00028 -0.00031
O15 0.02402 -0.05035 -0.02763
O16 -0.00023 -0.01074 0.00001
O17 -0.00007 -0.00035 -0.00028
O18 0.00035 -0.00060 0.00079
O19 -0.00151 -0.00061 0.00138
O20 -0.00009 0.00036 -0.00067
O21 -0.02459 -0.04817 0.02749
O22 -0.00236 -0.00610 -0.00103
O23 0.00042 0.00028 -0.00040
O24 -0.00043 0.00050 -0.00101
Fe1 0.00004 -0.00037 0.00068
Fe2 0.00149 -0.07180 -0.00227
Fe3 -0.00046 -0.00005 -0.00045
Fe4 -0.00057 0.00037 0.00001
Fe5 -0.00007 -0.00076 0.00028
Fe6 0.03652 -0.00686 0.00804
Fe7 -0.00005 0.00076 0.00007
Fe8 0.00050 0.00000 0.00077
Ni1 0.00005 -0.01050 -0.00068
Ni2 -0.02702 -0.00484 -0.00614
Ni3 -0.00037 0.00881 0.00044
Ni4 0.00013 -0.00016 0.00010
Ni5 0.00706 -0.00301 0.01101
Ni6 -0.00012 0.00040 -0.00049
Ni7 -0.00502 0.21865 -0.00225
Ni8 -0.00671 -0.00251 -0.01134
Cu1 -0.00002 -0.00015 0.00016
Cu2 -0.00027 0.00098 -0.00005
Cu3 -0.00038 0.00029 0.00020
Cu4 0.00023 -0.00064 0.00006
Cu5 0.00036 -0.00007 0.00016
Cu6 -0.00103 0.00121 -0.00650
Cu7 0.00028 0.00006 0.00017
Cu8 0.00015 0.00013 0.00693

Ni7 moved by -0.00002 0.01500 0.00000
O1 -0.00141 0.00086 0.00140
O2 -0.00001 0.00071 -0.00018
O3 0.00143 -0.00453 0.00008
O4 0.00074 0.00765 -0.00240
O5 0.00049 0.00004 -0.00001
O6 0.00005 -0.00025 0.00035
O7 0.00052 -0.00218 0.00049
O8 -0.00018 -0.00066 0.00006
O9 -0.00105 0.01225 -0.00146
O10 0.00015 -0.00453 -0.00054
O11 0.00032 -0.00014 -0.00008
O12 -0.00060 0.00036 0.00040
O13 -0.00016 0.00219 0.00022
O14 -0.00086 -0.00017 -0.00030
O15 -0.01988 0.04506 0.02576
O16 0.00072 0.01054 0.00018
O17 0.00015 -0.00034 0.00004
O18 0.00004 -0.00033 -0.00048
O19 0.00147 0.00007 -0.00080
O20 -0.00008 0.00036 0.00002
O21 0.02700 0.05292 -0.02961
O22 0.00137 0.00797 0.00220
O23 0.00018 0.00030 -0.00005
O24 -0.00015 0.00087 0.00137
Fe1 -0.00045 -0.00032 -0.00064
Fe2 -0.00074 0.07180 0.00244
Fe3 0.00038 -0.00006 -0.00025
Fe4 -0.00056 -0.00081 -0.00057
Fe5 -0.00001 0.00075 -0.00014
Fe6 -0.03648 0.00586 -0.00804
Fe7 0.00004 -0.00079 -0.00031
Fe8 -0.00050 0.00008 -0.00013
Ni1 0.00011 0.01066 -0.00077
Ni2 0.02673 0.00531 0.00672
Ni3 0.00015 -0.00872 0.00064
Ni4 0.00008 0.00048 -0.00021
Ni5 -0.00708 0.00247 -0.01117
Ni6 0.00030 0.00035 -0.00015
Ni7 0.00058 -0.21857 0.00546
Ni8 0.00677 0.00277 0.01142
Cu1 -0.00002 -0.00017 -0.00013
Cu2 -0.00013 0.00070 -0.00005
Cu3 -0.00038 0.00031 -0.00010
Cu4 0.00068 -0.00029 0.00000
Cu5 0.00037 -0.00006 -0.00011
Cu6 -0.00036 0.00034 0.00644
Cu7 0.00027 0.00007 -0.00016
Cu8 -0.00004 -0.00105 -0.00684

Ni7 moved by -0.01299 0.00751 0.00000
O1 0.00053 0.00193 0.00134
O2 -0.00004 0.00068 -0.00018
O3 0.00299 -0.00366 0.00011
O4 -0.00945 0.00413 -0.00017
O5 0.00042 0.00014 -0.00002
O6 0.00002 -0.00026 0.00035
O7 -0.00061 -0.00112 -0.00087
O8 -0.00022 -0.00063 0.00024
O9 -0.05854 0.00326 -0.02935
O10 0.00368 -0.00239 -0.00055
O11 0.00014 -0.00024 -0.00007
O12 -0.00078 0.00048 0.00140
O13 -0.00202 0.00108 0.00015
O14 -0.00082 -0.00016 -0.00031
O15 -0.02868 0.04002 0.02584
O16 -0.00675 0.00353 -0.00159
O17 0.00020 -0.00044 0.00005
O18 0.00014 -0.00027 -0.00048
O19 0.00186 -0.00150 0.00048
O20 -0.00009 0.00032 -0.00015
O21 -0.00992 0.00699 -0.00137
O22 -0.00762 0.00305 0.00220
O23 0.00035 0.00040 -0.00005
O24 -0.00013 0.00065 0.00036
Fe1 -0.00057 -0.00011 -0.00025
Fe2 0.01315 0.03493 -0.00791
Fe3 0.00061 -0.00048 -0.00055
Fe4 -0.00006 -0.00051 -0.00056
Fe5 -0.00071 0.00034 -0.00014
Fe6 -0.06127 0.03593 0.00215
Fe7 -0.00022 -0.00038 -0.00002
Fe8 0.00023 0.00048 -0.00014
Ni1 -0.00908 0.00540 -0.00070
Ni2 -0.01797 -0.02040 0.00675
Ni3 -0.00592 -0.00443 0.01214
Ni4 0.00020 0.00032 -0.00054
Ni5 0.00107 0.00719 -0.01114
Ni6 0.00000 0.00019 -0.00015
Ni7 0.18779 -0.10967 0.00460
Ni8 0.00754 -0.00453 0.00009
Cu1 -0.00003 -0.00016 -0.00014
Cu2 -0.00012 0.00070 -0.00007
Cu3 -0.00039 0.00030 -0.00011
Cu4 0.00102 -0.00069 -0.00684
Cu5 0.00037 -0.00007 -0.00010
Cu6 -0.00044 0.00028 0.00643
Cu7 0.00028 0.00007 -0.00014
Cu8 -0.00021 -0.00056 0.00003

Ni7 moved by 0.01299 -0.00751 0.00000
O1 -0.00038 -0.00127 -0.00153
O2 0.00001 0.00069 -0.00051
O3 -0.00222 0.00164 0.00051
O4 0.00973 -0.00526 -0.00034
O5 0.00054 0.00032 -0.00035
O6 0.00010 -0.00034 0.00012
O7 0.00131 0.00121 0.00131
O8 -0.00021 -0.00063 -0.00049
O9 0.05334 -0.00251 0.02717
O10 -0.00392 0.00282 0.00007
O11 0.00049 -0.00044 -0.00044
O12 -0.00032 0.00053 -0.00096
O13 0.00169 -0.00105 -0.00019
O14 -0.00082 -0.00029 -0.00029
O15 0.03215 -0.04572 -0.02772
O16 0.00873 -0.00368 0.00295
O17 -0.00012 -0.00024 -0.00029
O18 0.00024 -0.00067 0.00079
O19 -0.00192 0.00096 0.00012
O20 -0.00008 0.00040 -0.00050
O21 0.00946 -0.00670 0.00239
O22 0.00666 -0.00117 -0.00103
O23 0.00025 0.00018 -0.00040
O24 -0.00045 0.00072 0.00000
Fe1 0.00016 -0.00059 0.00029
Fe2 -0.01246 -0.03491 0.00823
Fe3 -0.00069 0.00037 -0.00016
Fe4 -0.00107 0.00007 -0.00001
Fe5 0.00062 -0.00036 0.00027
Fe6 0.06129 -0.03701 -0.00230
Fe7 0.00021 0.00035 -0.00022
Fe8 -0.00022 -0.00040 0.00077
Ni1 0.00928 -0.00521 -0.00075
Ni2 0.01775 0.02092 -0.00617
Ni3 0.00565 0.00449 -0.01090
Ni4 0.00001 0.00000 0.00043
Ni5 -0.00117 -0.00778 0.01098
Ni6 0.00017 0.00056 -0.00050
Ni7 -0.18557 0.11360 -0.00134
Ni8 -0.00752 0.00477 -0.00016
Cu1 -0.00002 -0.00015 0.00017
Cu2 -0.00029 0.00097 -0.00003
Cu3 -0.00036 0.00030 0.00022
Cu4 -0.00013 -0.00024 0.00686
Cu5 0.00036 -0.00007 0.00016
Cu6 -0.00094 0.00127 -0.00649
Cu7 0.00027 0.00005 0.00015
Cu8 0.00032 -0.00037 0.00010

Ni7 moved by 0.00157 0.00000 -0.01492
O1 -0.00076 0.00157 0.00331
O2 -0.00028 0.00028 0.00305
O3 0.00033 -0.00142 -0.00917
O4 0.00378 0.00020 -0.02120
O5 0.00061 0.00022 0.00337
O6 0.00005 -0.00026 0.00306
O7 0.00193 -0.00001 0.00385
O8 -0.00002 -0.00034 0.00343
O9 -0.02288 -0.00166 -0.03596
O10 -0.00045 0.00019 -0.01333
O11 0.00034 -0.00034 0.00319
O12 -0.00024 0.00048 0.00371
O13 -0.00023 -0.00011 0.00426
O14 -0.00071 0.00014 0.00328
O15 0.01766 -0.02811 -0.04006
O16 -0.00015 -0.00163 -0.01985
O17 -0.00003 -0.00044 0.00340
O18 0.00004 -0.00023 0.00383
O19 -0.00085 -0.00161 0.00350
O20 -0.00037 -0.00009 0.00332
O21 0.01997 0.02752 -0.04126
O22 0.00095 0.00008 -0.02078
O23 0.00022 0.00038 0.00332
O24 -0.00043 0.00044 0.00385
Fe1 0.00032 0.00040 -0.00525
Fe2 -0.01468 0.00279 0.03679
Fe3 -0.00027 -0.00027 -0.00428
Fe4 -0.00041 0.00012 -0.00519
Fe5 0.00005 -0.00001 -0.00408
Fe6 0.00967 0.00823 0.03441
Fe7 0.00036 0.00001 -0.00410
Fe8 -0.00022 0.00027 -0.00360
Ni1 0.00106 0.00019 -0.00770
Ni2 0.00735 -0.00341 0.02150
Ni3 0.01376 -0.00020 -0.01213
Ni4 -0.00034 -0.00002 -0.00290
Ni5 -0.00696 0.01018 -0.01106
Ni6 0.00023 -0.00010 -0.00322
Ni7 -0.02161 -0.00340 0.16215
Ni8 -0.00674 -0.01065 -0.01077
Cu1 -0.00001 -0.00013 -0.00304
Cu2 -0.00014 0.00072 -0.00104
Cu3 -0.00039 0.00027 -0.00297
Cu4 -0.00312 -0.00044 -0.00636
Cu5 0.00034 -0.00009 -0.00301
Cu6 0.00105 -0.00221 -0.00760
Cu7 0.00028 0.00009 -0.00309
Cu8 0.00187 0.00259 -0.00759

Ni7 moved by -0.00157 0.00000 0.01492
O1 0.00092 -0.00088 -0.00345
O2 0.00025 0.00108 -0.00373
O3 0.00046 -0.00055 0.00971
O4 -0.00417 -0.00253 0.02163
O5 0.00035 0.00024 -0.00373
O6 0.00008 -0.00033 -0.00259
O7 -0.00122 0.00011 -0.00337
O8 -0.00041 -0.00093 -0.00369
O9 0.02141 0.00271 0.03656
O10 0.00019 0.00019 0.01290
O11 0.00030 -0.00034 -0.00370
O12 -0.00085 0.00053 -0.00325
O13 -0.00011 0.00014 -0.00432
O14 -0.00093 -0.00058 -0.00389
O15 -0.01508 0.02464 0.04031
O16 0.00150 0.00142 0.02065
O17 0.00011 -0.00024 -0.00364
O18 0.00034 -0.00069 -0.00351
O19 0.00080 0.00107 -0.00288
O20 0.00019 0.00081 -0.00396
O21 -0.01920 -0.02486 0.04142
O22 -0.00186 0.00168 0.02173
O23 0.00038 0.00020 -0.00376
O24 -0.00015 0.00091 -0.00347
Fe1 -0.00074 -0.00111 0.00528
Fe2 0.01527 -0.00280 -0.03639
Fe3 0.00020 0.00016 0.00356
Fe4 -0.00072 -0.00056 0.00460
Fe5 -0.00014 0.00000 0.00420
Fe6 -0.00954 -0.00918 -0.03432
Fe7 -0.00036 -0.00003 0.00385
Fe8 0.00022 -0.00019 0.00422
Ni1 -0.00089 -0.00002 0.00622
Ni2 -0.00758 0.00385 -0.02090
Ni3 -0.01436 0.00028 0.01354
Ni4 0.00056 0.00034 0.00279
Ni5 0.00703 -0.01096 0.01095
Ni6 -0.00006 0.00086 0.00257
Ni7 0.02099 0.00367 -0.16389
Ni8 0.00693 0.01117 0.01093
Cu1 -0.00003 -0.00018 0.00307
Cu2 -0.00026 0.00096 0.00098
Cu3 -0.00037 0.00033 0.00307
Cu4 0.00396 -0.00049 0.00638
Cu5 0.00039 -0.00004 0.00306
Cu6 -0.00239 0.00368 0.00751
Cu7 0.00027 0.00004 0.00309
Cu8 -0.00172 -0.00343 0.00766

Ni8 moved by 0.00002 -0.01500 0.00000
O1 0.00174 -0.01111 -0.00018
O2 -0.00163 0.00058 0.00129
O3 -0.00158 -0.00100 0.00225
O4 -0.00032 0.00320 -0.00009
O5 0.00051 0.00023 -0.00020
O6 0.00008 -0.00030 0.00022
O7 0.00290 -0.01331 -0.00274
O8 0.00161 -0.00069 -0.00230
O9 0.00139 0.00032 -0.00131
O10 -0.00244 -0.01218 0.00182
O11 0.00030 -0.00034 -0.00034
O12 -0.00057 0.00051 0.00015
O13 -0.00452 -0.01688 0.00587
O14 -0.00082 0.00291 0.00018
O15 0.00074 0.00204 0.00033
O16 0.00410 -0.01749 -0.00654
O17 0.00003 -0.00038 -0.00017
O18 0.00020 -0.00050 0.00012
O19 0.00048 0.00346 0.00028
O20 -0.00022 -0.00246 -0.00007
O21 0.00008 -0.00256 -0.00006
O22 -0.00146 -0.01045 -0.00025
O23 0.00030 0.00032 -0.00028
O24 -0.00028 0.00071 0.00014
Fe1 -0.00042 -0.01582 0.00037
Fe2 0.01038 -0.00242 0.01440
Fe3 -0.00004 -0.00006 -0.00030
Fe4 -0.01106 -0.00306 -0.01465
Fe5 -0.00004 -0.00001 0.00012
Fe6 0.00006 -0.01585 -0.00024
Fe7 0.00000 -0.00001 -0.00007
Fe8 0.00000 0.00004 0.00037
Ni1 0.02545 -0.00533 0.00461
Ni2 -0.00029 0.00920 -0.00014
Ni3 -0.02663 -0.00593 -0.00440
Ni4 0.00733 -0.00214 0.01149
Ni5 0.00009 -0.04940 -0.00014
Ni6 0.00036 0.00929 -0.00018
Ni7 -0.00695 -0.00251 -0.01167
Ni8 0.00125 0.15860 0.00189
Cu1 -0.00015 -0.00013 -0.00001
Cu2 -0.00033 0.00086 -0.00016
Cu3 -0.00025 0.00031 0.00027
Cu4 0.00059 -0.00045 0.00013
Cu5 0.00040 0.00015 0.00007
Cu6 -0.00072 0.00098 -0.00004
Cu7 0.00029 -0.00014 0.00006
Cu8 0.00003 -0.00067 0.00009

Ni8 moved by -0.00002 0.01500 0.00000
O1 -0.00158 0.01175 -0.00001
O2 0.00158 0.00074 -0.00199
O3 0.00240 -0.00093 -0.00164
O4 0.00071 -0.00424 -0.00041
O5 0.00046 0.00023 -0.00016
O6 0.00004 -0.00030 0.00025
O7 -0.00336 0.01536 0.00475
O8 -0.00205 -0.00052 0.00205
O9 -0.00183 0.00063 0.00200
O10 0.00325 0.01446 -0.00379
O11 0.00034 -0.00034 -0.00017
O12 -0.00053 0.00051 0.00031
O13 0.00293 0.01496 -0.00429
O14 -0.00076 -0.00336 -0.00077
O15 0.00079 -0.00368 0.00046
O16 -0.00245 0.01534 0.00504
O17 0.00004 -0.00031 -0.00007
O18 0.00019 -0.00044 0.00019
O19 -0.00060 -0.00397 0.00023
O20 0.00004 0.00319 -0.00060
O21 -0.00027 0.00330 0.00084
O22 0.00117 0.01113 0.00030
O23 0.00030 0.00026 -0.00017
O24 -0.00029 0.00066 0.00023
Fe1 -0.00001 0.01513 -0.00042
Fe2 -0.00981 0.00233 -0.01416
Fe3 -0.00003 -0.00005 -0.00041
Fe4 0.00996 0.00254 0.01421
Fe5 -0.00005 -0.00001 0.00001
Fe6 0.00006 0.01493 0.00036
Fe7 -0.00001 -0.00002 -0.00018
Fe8 0.00000 0.00004 0.00026
Ni1 -0.02527 0.00550 -0.00601
Ni2 -0.00002 -0.00870 0.00074
Ni3 0.02635 0.00601 0.00556
Ni4 -0.00709 0.00252 -0.01149
Ni5 -0.00014 0.04874 -0.00012
Ni6 -0.00010 -0.00853 -0.00050
Ni7 0.00686 0.00278 0.01171
Ni8 -0.00114 -0.15822 -0.00192
Cu1 0.00011 -0.00019 0.00004
Cu2 -0.00007 0.00083 0.00007
Cu3 -0.00051 0.00029 -0.00018
Cu4 0.00033 -0.00048 -0.00010
Cu5 0.00033 -0.00028 -0.00002
Cu6 -0.00067 0.00059 -0.00001
Cu7 0.00026 0.00026 -0.00005
Cu8 0.00008 -0.00028 0.00001

Ni8 moved by -0.01299 0.00751 0.00000
O1 -0.01785 0.00649 -0.00445
O2 0.00224 -0.00063 -0.00035
O3 0.00294 -0.00237 0.00035
O4 0.00309 -0.00285 -0.00031
O5 0.00044 0.00025 -0.00011
O6 0.00003 -0.00028 0.00029
O7 -0.01413 0.01102 0.00463
O8 0.00063 0.00102 0.00240
O9 0.00051 0.00188 0.00200
O10 -0.01013 0.00449 -0.00001
O11 0.00030 -0.00036 -0.00015
O12 -0.00058 0.00049 0.00033
O13 -0.00945 0.00553 0.00003
O14 -0.00179 -0.00193 -0.00274
O15 -0.00030 -0.00250 -0.00149
O16 -0.01206 0.00957 0.00496
O17 0.00006 -0.00032 -0.00009
O18 0.00021 -0.00045 0.00019
O19 0.00236 -0.00174 0.00035
O20 -0.00236 0.00172 -0.00020
O21 -0.00256 0.00197 0.00089
O22 -0.01680 0.00478 -0.00505
O23 0.00035 0.00027 -0.00016
O24 -0.00025 0.00068 0.00025
Fe1 -0.01328 0.00716 -0.00026
Fe2 0.00338 0.00988 -0.01427
Fe3 -0.00002 -0.00006 -0.00043
Fe4 0.01280 -0.00757 -0.00005
Fe5 -0.00006 -0.00001 -0.00001
Fe6 -0.01325 0.00726 0.00034
Fe7 -0.00003 -0.00001 -0.00019
Fe8 0.00002 0.00004 0.00024
Ni1 -0.04204 0.02441 -0.00081
Ni2 -0.00593 -0.00445 0.01179
Ni3 -0.01854 -0.01969 0.00541
Ni4 0.00122 0.00740 -0.01134
Ni5 0.00783 0.02447 -0.00534
Ni6 -0.00604 -0.00387 0.01107
Ni7 0.00758 -0.00436 0.00044
Ni8 0.14156 -0.07794 0.00209
Cu1 0.00017 -0.00028 -0.00004
Cu2 -0.00004 0.00072 -0.00004
Cu3 -0.00033 0.00044 -0.00017
Cu4 0.00054 -0.00037 -0.00012
Cu5 0.00027 -0.00018 0.00013
Cu6 -0.00075 0.00067 0.00007
Cu7 0.00007 0.00019 -0.00006
Cu8 -0.00013 -0.00040 -0.00001

Ni8 moved by 0.01299 -0.00751 0.00000
O1 0.02028 -0.00567 0.00584
O2 -0.00230 0.00195 -0.00033
O3 -0.00211 0.00043 0.00023
O4 -0.00282 0.00174 -0.00019
O5 0.00053 0.00021 -0.00025
O6 0.00010 -0.00031 0.00018
O7 0.01383 -0.00902 -0.00271
O8 -0.00111 -0.00226 -0.00267
O9 -0.00091 -0.00092 -0.00131
O10 0.00982 -0.00404 -0.00048
O11 0.00033 -0.00032 -0.00036
O12 -0.00052 0.00052 0.00012
O13 0.00914 -0.00554 -0.00006
O14 0.00020 0.00146 0.00212
O15 0.00182 0.00087 0.00229
O16 0.01360 -0.01185 -0.00650
O17 0.00001 -0.00036 -0.00016
O18 0.00017 -0.00049 0.00012
O19 -0.00236 0.00130 0.00017
O20 0.00220 -0.00097 -0.00049
O21 0.00234 -0.00125 -0.00011
O22 0.01419 -0.00415 0.00348
O23 0.00026 0.00031 -0.00029
O24 -0.00033 0.00069 0.00013
Fe1 0.01289 -0.00781 0.00021
Fe2 -0.00268 -0.00990 0.01452
Fe3 -0.00006 -0.00006 -0.00027
Fe4 -0.01394 0.00709 -0.00049
Fe5 -0.00002 -0.00001 0.00014
Fe6 0.01333 -0.00821 -0.00021
Fe7 0.00002 -0.00001 -0.00005
Fe8 -0.00002 0.00004 0.00040
Ni1 0.04225 -0.02426 -0.00059
Ni2 0.00565 0.00497 -0.01134
Ni3 0.01823 0.01976 -0.00425
Ni4 -0.00108 -0.00707 0.01134
Ni5 -0.00789 -0.02506 0.00509
Ni6 0.00625 0.00460 -0.01160
Ni7 -0.00764 0.00465 -0.00025
Ni8 -0.14162 0.07824 -0.00187
Cu1 -0.00022 -0.00004 0.00007
Cu2 -0.00036 0.00096 -0.00004
Cu3 -0.00042 0.00016 0.00027
Cu4 0.00039 -0.00057 0.00015
Cu5 0.00046 0.00005 -0.00007
Cu6 -0.00064 0.00090 -0.00013
Cu7 0.00048 -0.00006 0.00007
Cu8 0.00023 -0.00055 0.00011

Ni8 moved by 0.00157 0.00000 -0.01492
O1 -0.00727 -0.00084 -0.02458
O2 -0.00103 -0.00060 0.00381
O3 -0.00049 -0.00190 0.00353
O4 0.00014 -0.00122 -0.01213
O5 0.00050 0.00021 0.00434
O6 0.00008 -0.00031 0.00469
O7 0.00462 -0.00594 -0.02381
O8 -0.00123 0.00038 0.00320
O9 -0.00125 0.00177 0.00444
O10 0.00540 0.00725 -0.02389
O11 0.00033 -0.00033 0.00422
O12 -0.00054 0.00051 0.00474
O13 0.00640 0.00799 -0.02561
O14 0.00066 -0.00024 0.00343
O15 0.00218 -0.00073 0.00400
O16 0.00715 -0.00975 -0.02759
O17 0.00003 -0.00035 0.00435
O18 0.00018 -0.00048 0.00462
O19 0.00004 0.00068 -0.01142
O20 0.00029 0.00060 0.00562
O21 0.00025 0.00021 0.00629
O22 -0.00792 0.00041 -0.02409
O23 0.00027 0.00028 0.00437
O24 -0.00032 0.00069 0.00477
Fe1 0.00161 -0.00019 -0.00966
Fe2 -0.00871 0.01270 -0.01294
Fe3 -0.00007 -0.00006 -0.00541
Fe4 -0.00934 -0.01294 -0.01342
Fe5 -0.00001 0.00000 -0.00501
Fe6 0.00195 -0.00074 -0.00928
Fe7 0.00004 -0.00001 -0.00519
Fe8 -0.00004 0.00006 -0.00474
Ni1 0.00677 0.00256 0.02394
Ni2 0.01372 0.00011 -0.01271
Ni3 0.00660 -0.00201 0.02457
Ni4 -0.00686 0.01039 -0.01070
Ni5 -0.00698 -0.00041 0.02539
Ni6 0.01376 0.00023 -0.01328
Ni7 -0.00702 -0.01062 -0.01087
Ni8 -0.01389 0.00193 0.17326
Cu1 -0.00008 -0.00017 -0.00389
Cu2 -0.00028 0.00083 -0.00375
Cu3 -0.00044 0.00030 -0.00367
Cu4 0.00043 -0.00046 -0.00386
Cu5 0.00043 -0.00008 -0.00372
Cu6 -0.00063 0.00082 -0.00376
Cu7 0.00035 0.00014 -0.00434
Cu8 0.00013 -0.00055 -0.00429

Ni8 moved by -0.00157 0.00000 0.01492
O1 0.00852 0.00151 0.02494
O2 0.00097 0.00191 -0.00447
O3 0.00132 -0.00003 -0.00296
O4 0.00017 0.00018 0.01152
O5 0.00047 0.00025 -0.00471
O6 0.00004 -0.00028 -0.00422
O7 -0.00471 0.00750 0.02517
O8 0.00078 -0.00159 -0.00340
O9 0.00083 -0.00082 -0.00379
O10 -0.00494 -0.00544 0.02251
O11 0.00030 -0.00035 -0.00472
O12 -0.00057 0.00050 -0.00429
O13 -0.00758 -0.00949 0.02651
O14 -0.00225 -0.00020 -0.00399
O15 -0.00066 -0.00091 -0.00324
O16 -0.00587 0.00802 0.02678
O17 0.00004 -0.00033 -0.00459
O18 0.00021 -0.00046 -0.00430
O19 -0.00008 -0.00119 0.01204
O20 -0.00048 0.00011 -0.00630
O21 -0.00044 0.00051 -0.00550
O22 0.00659 0.00028 0.02362
O23 0.00033 0.00030 -0.00483
O24 -0.00026 0.00067 -0.00440
Fe1 -0.00202 -0.00049 0.00958
Fe2 0.00917 -0.01248 0.01317
Fe3 0.00000 -0.00005 0.00470
Fe4 0.00835 0.01272 0.01299
Fe5 -0.00007 -0.00002 0.00514
Fe6 -0.00184 -0.00018 0.00944
Fe7 -0.00005 -0.00002 0.00495
Fe8 0.00004 0.00002 0.00537
Ni1 -0.00659 -0.00239 -0.02534
Ni2 -0.01366 0.00038 0.01301
Ni3 -0.00689 0.00210 -0.02342
Ni4 0.00721 -0.01028 0.01076
Ni5 0.00693 -0.00017 -0.02564
Ni6 -0.01389 0.00052 0.01290
Ni7 0.00680 0.01062 0.01085
Ni8 0.01392 -0.00160 -0.17328
Cu1 0.00003 -0.00015 0.00392
Cu2 -0.00012 0.00086 0.00367
Cu3 -0.00031 0.00030 0.00376
Cu4 0.00050 -0.00048 0.00389
Cu5 0.00031 -0.00005 0.00377
Cu6 -0.00077 0.00075 0.00371
Cu7 0.00020 -0.00001 0.00436
Cu8 -0.00002 -0.00040 0.00437

Cu1 moved by 0.00002 -0.01500 0.00000
O1 0.00051 0.00006 0.00063
O2 0.00018 -0.00918 0.00173
O3 0.00040 -0.00100 0.00027
O4 0.00011 -0.00051 -0.00033
O5 0.00053 -0.00958 0.00056
O6 0.00000 0.00021 0.00021
O7 0.00069 0.00049 -0.00011
O8 0.00003 -0.00181 0.00034
O9 -0.00022 0.00051 0.00031
O10 -0.00013 0.00013 -0.00030
O11 0.00035 -0.00134 -0.00054
O12 -0.00053 -0.00027 0.00019
O13 -0.00018 -0.00047 0.00025
O14 -0.00153 -0.00017 -0.00002
O15 0.00080 -0.00081 0.00035
O16 0.00019 -0.00001 0.00004
O17 -0.00056 -0.00037 -0.00036
O18 -0.00042 -0.00099 -0.00091
O19 -0.00043 -0.00073 -0.00037
O20 0.00021 0.00052 -0.00009
O21 -0.00011 0.00038 0.00036
O22 -0.00009 0.00031 0.00000
O23 0.00082 0.00026 -0.00030
O24 0.00035 0.00005 0.00118
Fe1 -0.00123 -0.00195 0.00360
Fe2 0.00031 -0.00002 0.00023
Fe3 -0.00022 -0.00011 -0.00268
Fe4 -0.00075 -0.00039 -0.00056
Fe5 -0.00029 -0.00023 0.00007
Fe6 0.00006 -0.00048 0.00008
Fe7 0.00008 0.00012 0.00002
Fe8 0.00035 0.00056 0.00271
Ni1 0.00012 -0.00011 -0.00060
Ni2 -0.00013 0.00025 0.00030
Ni3 -0.00018 0.00021 0.00063
Ni4 0.00056 -0.00001 0.00000
Ni5 0.00010 -0.00041 -0.00002
Ni6 -0.00025 0.00105 -0.00335
Ni7 -0.00004 0.00012 0.00010
Ni8 -0.00009 0.00018 -0.00003
Cu1 0.00073 0.02236 -0.00367
Cu2 -0.00021 0.00087 -0.00001
Cu3 -0.00054 0.00304 -0.00001
Cu4 0.00046 -0.00053 0.00005
Cu5 0.00213 -0.00018 0.00006
Cu6 -0.00074 0.00075 0.00013
Cu7 -0.00138 -0.00007 -0.00011
Cu8 0.00009 -0.00052 -0.00004

Cu1 moved by -0.00002 0.01500 0.00000
O1 -0.00036 0.00064 -0.00082
O2 -0.00021 0.01064 -0.00209
O3 0.00041 -0.00098 0.00034
O4 0.00020 -0.00054 -0.00024
O5 0.00047 0.01008 -0.00118
O6 0.00007 -0.00080 0.00027
O7 0.00004 -0.00040 0.00053
O8 -0.00048 0.00061 -0.00043
O9 -0.00022 0.00048 0.00038
O10 -0.00015 0.00026 -0.00017
O11 0.00030 0.00067 -0.00013
O12 -0.00056 0.00129 0.00027
O13 -0.00016 0.00050 -0.00028
O14 -0.00007 -0.00029 -0.00049
O15 0.00078 -0.00084 0.00046
O16 0.00021 -0.00017 0.00009
O17 0.00063 -0.00030 0.00001
O18 0.00082 0.00011 0.00122
O19 0.00037 0.00019 0.00096
O20 -0.00037 0.00021 -0.00045
O21 -0.00009 0.00036 0.00040
O22 -0.00017 0.00032 0.00005
O23 -0.00023 0.00030 -0.00025
O24 -0.00091 0.00127 -0.00081
Fe1 0.00073 0.00096 -0.00358
Fe2 0.00029 0.00002 0.00013
Fe3 0.00020 -0.00023 0.00200
Fe4 -0.00044 -0.00004 -0.00012
Fe5 0.00000 0.00022 0.00002
Fe6 0.00005 -0.00046 -0.00004
Fe7 -0.00003 -0.00014 -0.00017
Fe8 -0.00029 -0.00025 -0.00205
Ni1 0.00006 0.00029 -0.00078
Ni2 -0.00012 0.00024 0.00026
Ni3 -0.00013 -0.00013 0.00052
Ni4 -0.00023 0.00034 -0.00009
Ni5 -0.00015 -0.00018 -0.00023
Ni6 0.00042 -0.00020 0.00266
Ni7 -0.00004 0.00010 0.00005
Ni8 0.00016 0.00012 0.00002
Cu1 -0.00078 -0.02268 0.00366
Cu2 -0.00020 0.00081 -0.00007
Cu3 -0.00022 -0.00248 0.00011
Cu4 0.00046 -0.00040 -0.00001
Cu5 -0.00141 0.00004 0.00000
Cu6 -0.00065 0.00082 -0.00018
Cu7 0.00193 0.00020 0.00012
Cu8 0.00001 -0.00043 0.00015

Cu1 moved by -0.01299 0.00751 0.00000
O1 -0.00007 0.00105 -0.00100
O2 -0.00872 0.00563 -0.00046
O3 0.00041 -0.00099 0.00034
O4 0.00024 -0.00057 -0.00027
O5 -0.00804 0.00515 -0.00045
O6 -0.00079 -0.00055 0.00127
O7 -0.00044 -0.00016 0.00124
O8 -0.00003 -0.00008 -0.00026
O9 -0.00021 0.00049 0.00036
O10 -0.00022 0.00023 -0.00022
O11 0.00057 0.00013 -0.00030
O12 -0.00123 0.00090 0.00024
O13 -0.00052 0.00025 -0.00002
O14 -0.00124 -0.00074 -0.00014
O15 0.00078 -0.00082 0.00041
O16 0.00017 -0.00014 0.00008
O17 -0.00026 -0.00078 -0.00018
O18 0.00067 -0.00070 0.00018
O19 0.00024 -0.00045 0.00028
O20 -0.00041 0.00059 -0.00025
O21 -0.00009 0.00035 0.00037
O22 -0.00010 0.00035 0.00004
O23 -0.00052 0.00074 -0.00030
O24 -0.00045 0.00149 -0.00082
Fe1 0.00006 -0.00018 -0.00016
Fe2 0.00028 0.00002 0.00016
Fe3 0.00013 -0.00042 0.00201
Fe4 -0.00054 -0.00022 -0.00029
Fe5 0.00015 0.00010 -0.00229
Fe6 0.00006 -0.00046 -0.00001
Fe7 0.00003 -0.00006 -0.00008
Fe8 -0.00009 0.00020 0.00029
Ni1 -0.00012 0.00020 -0.00070
Ni2 -0.00011 0.00024 0.00027
Ni3 -0.00027 -0.00007 0.00064
Ni4 0.00029 0.00041 -0.00311
Ni5 0.00002 -0.00009 -0.00020
Ni6 -0.00003 -0.00003 0.00271
Ni7 -0.00005 0.00010 0.00007
Ni8 0.00023 0.00003 -0.00003
Cu1 0.01823 -0.01076 0.00043
Cu2 -0.00026 0.00082 -0.00018
Cu3 -0.00121 -0.00096 0.00015
Cu4 0.00040 -0.00043 0.00000
Cu5 0.00101 0.00127 -0.00002
Cu6 -0.00067 0.00077 -0.00004
Cu7 0.00264 -0.00130 0.00003
Cu8 0.00004 -0.00042 0.00017

Cu1 moved by 0.01299 -0.00751 0.00000
O1 0.00021 -0.00036 0.00082
O2 0.00877 -0.00413 0.00010
O3 0.00040 -0.00099 0.00027
O4 0.00008 -0.00047 -0.00030
O5 0.00899 -0.00472 -0.00015
O6 0.00085 -0.00003 -0.00080
O7 0.00117 0.00024 -0.00081
O8 -0.00043 -0.00115 0.00010
O9 -0.00023 0.00051 0.00032
O10 -0.00005 0.00016 -0.00025
O11 0.00008 -0.00081 -0.00032
O12 0.00012 0.00010 0.00021
O13 0.00020 -0.00021 0.00000
O14 -0.00035 0.00028 -0.00037
O15 0.00079 -0.00083 0.00040
O16 0.00022 -0.00005 0.00005
O17 0.00033 0.00011 -0.00017
O18 -0.00025 -0.00018 0.00015
O19 -0.00030 -0.00010 0.00030
O20 0.00023 0.00013 -0.00022
O21 -0.00011 0.00039 0.00039
O22 -0.00017 0.00028 0.00001
O23 0.00111 -0.00018 -0.00032
O24 -0.00009 -0.00016 0.00119
Fe1 -0.00060 -0.00076 0.00025
Fe2 0.00033 -0.00002 0.00020
Fe3 -0.00004 0.00014 -0.00269
Fe4 -0.00054 -0.00015 -0.00040
Fe5 -0.00047 -0.00005 0.00244
Fe6 0.00004 -0.00048 0.00005
Fe7 -0.00007 -0.00002 -0.00006
Fe8 0.00020 0.00006 0.00030
Ni1 0.00031 -0.00003 -0.00068
Ni2 -0.00013 0.00025 0.00029
Ni3 -0.00003 0.00014 0.00052
Ni4 0.00002 -0.00015 0.00295
Ni5 -0.00007 -0.00050 -0.00006
Ni6 0.00011 0.00084 -0.00339
Ni7 -0.00004 0.00012 0.00008
Ni8 -0.00016 0.00028 0.00002
Cu1 -0.01827 0.01044 -0.00047
Cu2 -0.00015 0.00086 0.00009
Cu3 0.00045 0.00155 -0.00004
Cu4 0.00052 -0.00050 0.00003
Cu5 -0.00029 -0.00141 0.00008
Cu6 -0.00072 0.00080 -0.00002
Cu7 -0.00208 0.00142 -0.00002
Cu8 0.00007 -0.00053 -0.00006

Cu1 moved by 0.00157 0.00000 -0.01492
O1 0.00107 -0.00140 0.00422
O2 0.00002 0.00034 -0.16217
O3 0.00057 -0.00124 0.00398
O4 0.00004 -0.00028 0.00359
O5 0.00156 0.00012 -0.14074
O6 -0.00207 -0.00029 0.00416
O7 -0.00162 0.00005 0.00448
O8 0.00032 -0.00186 -0.00475
O9 -0.00051 0.00098 0.00410
O10 -0.00006 -0.00002 0.00400
O11 0.00068 -0.00035 -0.00456
O12 -0.00047 0.00049 0.00354
O13 -0.00043 -0.00058 0.00381
O14 -0.00186 -0.00020 -0.00493
O15 0.00092 -0.00110 0.00408
O16 0.00002 0.00014 0.00397
O17 -0.00008 0.00007 -0.00439
O18 0.00129 0.00153 0.00427
O19 0.00074 0.00117 0.00440
O20 -0.00013 0.00020 -0.00484
O21 -0.00040 0.00088 0.00415
O22 0.00001 0.00012 0.00409
O23 0.00020 -0.00012 -0.00459
O24 0.00080 -0.00129 0.00433
Fe1 0.00760 0.01337 -0.01132
Fe2 0.00055 -0.00049 -0.00520
Fe3 0.00584 -0.01022 -0.00934
Fe4 -0.00061 -0.00039 -0.00096
Fe5 -0.01179 0.00000 -0.00857
Fe6 0.00036 -0.00091 -0.00536
Fe7 0.00000 -0.00002 -0.00032
Fe8 0.00584 0.01014 -0.00876
Ni1 0.00012 0.00008 -0.00494
Ni2 -0.00019 0.00038 -0.00278
Ni3 -0.00003 0.00010 -0.00325
Ni4 -0.00766 -0.00008 -0.00671
Ni5 -0.00011 -0.00014 -0.00379
Ni6 0.00399 -0.00646 -0.00785
Ni7 -0.00013 0.00026 -0.00299
Ni8 -0.00006 0.00014 -0.00391
Cu1 -0.00400 -0.00406 0.34196
Cu2 -0.00035 0.00087 -0.00321
Cu3 -0.00016 0.00034 0.00755
Cu4 0.00048 -0.00049 -0.00323
Cu5 0.00015 -0.00014 0.00755
Cu6 -0.00064 0.00093 -0.00321
Cu7 0.00001 0.00016 0.00761
Cu8 0.00014 -0.00062 -0.00319

Cu1 moved by -0.00157 0.00000 0.01492
O1 -0.00091 0.00205 -0.00440
O2 -0.00018 0.00131 0.14782
O3 0.00024 -0.00074 -0.00337
O4 0.00027 -0.00076 -0.00415
O5 -0.00036 0.00034 0.15349
O6 0.00219 -0.00030 -0.00370
O7 0.00229 0.00004 -0.00403
O8 -0.00077 0.00062 0.00441
O9 0.00006 0.00002 -0.00341
O10 -0.00022 0.00041 -0.00446
O11 -0.00004 -0.00033 0.00412
O12 -0.00063 0.00052 -0.00307
O13 0.00010 0.00062 -0.00384
O14 0.00026 -0.00025 0.00424
O15 0.00066 -0.00055 -0.00327
O16 0.00038 -0.00033 -0.00383
O17 0.00015 -0.00076 0.00422
O18 -0.00091 -0.00247 -0.00396
O19 -0.00077 -0.00167 -0.00381
O20 -0.00003 0.00052 0.00411
O21 0.00020 -0.00015 -0.00339
O22 -0.00028 0.00051 -0.00404
O23 0.00040 0.00070 0.00420
O24 -0.00138 0.00266 -0.00396
Fe1 -0.00795 -0.01394 0.01119
Fe2 0.00006 0.00049 0.00555
Fe3 -0.00598 0.01022 0.00881
Fe4 -0.00052 -0.00004 0.00040
Fe5 0.01182 -0.00002 0.00885
Fe6 -0.00025 -0.00003 0.00540
Fe7 -0.00001 -0.00001 0.00007
Fe8 -0.00589 -0.01017 0.00956
Ni1 0.00007 0.00010 0.00354
Ni2 -0.00006 0.00011 0.00333
Ni3 -0.00026 -0.00003 0.00441
Ni4 0.00773 0.00040 0.00646
Ni5 0.00006 -0.00044 0.00353
Ni6 -0.00374 0.00708 0.00703
Ni7 0.00005 -0.00004 0.00314
Ni8 0.00012 0.00016 0.00390
Cu1 0.00383 0.00341 -0.34137
Cu2 -0.00006 0.00081 0.00312
Cu3 -0.00059 0.00026 -0.00745
Cu4 0.00045 -0.00044 0.00325
Cu5 0.00058 0.00000 -0.00749
Cu6 -0.00075 0.00064 0.00316
Cu7 0.00054 -0.00004 -0.00760
Cu8 -0.00004 -0.00033 0.00329

Cu2 moved by 0.00002 -0.01500 0.00000
O1 0.00013 0.00032 -0.00012
O2 -0.00002 0.00067 -0.00038
O3 0.00018 -0.00949 0.00205
O4 -0.00033 -0.00106 -0.00119
O5 0.00046 0.00075 -0.00022
O6 0.00008 -0.00888 0.00125
O7 0.00033 0.00013 0.00019
O8 -0.00022 -0.00062 -0.00016
O9 -0.00006 -0.00005 0.00061
O10 -0.00012 -0.00024 -0.00003
O11 0.00032 -0.00110 -0.00029
O12 -0.00054 -0.00026 0.00008
O13 -0.00016 -0.00007 -0.00007
O14 -0.00081 -0.00023 -0.00036
O15 0.00007 -0.00095 0.00052
O16 0.00038 0.00025 -0.00012
O17 -0.00058 -0.00087 -0.00117
O18 -0.00029 -0.00048 0.00006
O19 -0.00007 -0.00025 0.00025
O20 -0.00009 0.00037 -0.00034
O21 0.00013 0.00041 0.00065
O22 0.00033 0.00000 0.00089
O23 0.00093 -0.00028 0.00075
O24 0.00013 0.00069 0.00012
Fe1 -0.00020 -0.00036 0.00008
Fe2 0.00108 0.00021 0.00047
Fe3 0.00019 0.00023 0.00214
Fe4 -0.00057 -0.00020 -0.00024
Fe5 -0.00001 0.00006 0.00014
Fe6 -0.00056 -0.00148 0.00343
Fe7 -0.00010 -0.00014 -0.00008
Fe8 -0.00012 0.00008 -0.00216
Ni1 0.00010 -0.00012 -0.00063
Ni2 -0.00044 0.00066 -0.00269
Ni3 -0.00017 0.00023 0.00063
Ni4 0.00011 0.00015 -0.00003
Ni5 0.00014 -0.00039 -0.00004
Ni6 0.00008 0.00038 -0.00030
Ni7 -0.00010 0.00025 -0.00003
Ni8 -0.00010 0.00016 -0.00003
Cu1 -0.00002 -0.00013 0.00004
Cu2 0.00037 0.01918 -0.00377
Cu3 -0.00038 0.00024 0.00008
Cu4 0.00033 0.00229 -0.00002
Cu5 0.00032 -0.00011 0.00018
Cu6 0.00096 0.00072 0.00000
Cu7 0.00032 0.00002 -0.00009
Cu8 -0.00150 -0.00056 -0.00006

Cu2 moved by -0.00002 0.01500 0.00000
O1 0.00004 0.00033 -0.00006
O2 -0.00002 0.00069 -0.00031
O3 0.00070 0.00743 -0.00168
O4 0.00065 0.00005 0.00062
O5 0.00056 -0.00030 -0.00016
O6 0.00002 0.00824 -0.00047
O7 0.00035 -0.00003 0.00025
O8 -0.00022 -0.00065 -0.00009
O9 -0.00033 0.00099 -0.00011
O10 -0.00014 0.00063 -0.00045
O11 0.00030 0.00042 -0.00022
O12 -0.00059 0.00127 0.00056
O13 -0.00017 0.00009 0.00004
O14 -0.00083 -0.00023 -0.00025
O15 0.00150 -0.00068 0.00019
O16 -0.00002 -0.00044 0.00027
O17 0.00064 0.00013 0.00092
O18 0.00068 -0.00047 0.00036
O19 0.00003 -0.00027 0.00033
O20 -0.00007 0.00036 -0.00030
O21 -0.00032 0.00029 0.00000
O22 -0.00058 0.00058 -0.00083
O23 -0.00035 0.00092 -0.00120
O24 -0.00070 0.00069 0.00036
Fe1 -0.00021 -0.00033 -0.00004
Fe2 -0.00072 -0.00021 -0.00015
Fe3 -0.00032 -0.00058 -0.00287
Fe4 -0.00056 -0.00024 -0.00033
Fe5 -0.00014 -0.00008 -0.00010
Fe6 0.00073 0.00083 -0.00334
Fe7 0.00031 0.00012 -0.00011
Fe8 0.00006 0.00024 0.00276
Ni1 0.00008 0.00029 -0.00078
Ni2 0.00020 -0.00029 0.00328
Ni3 -0.00012 -0.00016 0.00053
Ni4 0.00010 0.00017 -0.00009
Ni5 -0.00020 -0.00019 -0.00021
Ni6 0.00010 0.00037 -0.00034
Ni7 0.00005 -0.00003 0.00023
Ni8 0.00016 0.00013 0.00003
Cu1 -0.00002 -0.00019 -0.00001
Cu2 -0.00078 -0.01749 0.00362
Cu3 -0.00038 0.00036 0.00002
Cu4 0.00059 -0.00318 0.00005
Cu5 0.00041 -0.00003 -0.00013
Cu6 -0.00236 0.00084 -0.00005
Cu7 0.00023 0.00011 0.00010
Cu8 0.00159 -0.00039 0.00017

Cu2 moved by -0.01299 0.00751 0.00000
O1 0.00011 0.00036 -0.00007
O2 -0.00002 0.00068 -0.00029
O3 -0.00708 0.00295 -0.00150
O4 0.00058 -0.00052 -0.00010
O5 -0.00023 -0.00005 0.00085
O6 -0.00734 0.00401 -0.00032
O7 0.00032 0.00000 0.00025
O8 -0.00021 -0.00064 -0.00010
O9 -0.00004 0.00066 -0.00003
O10 -0.00051 0.00042 -0.00046
O11 -0.00033 0.00006 -0.00022
O12 -0.00035 0.00086 0.00040
O13 -0.00024 0.00005 0.00003
O14 -0.00082 -0.00022 -0.00028
O15 0.00029 -0.00137 0.00021
O16 -0.00052 -0.00022 0.00096
O17 0.00046 -0.00068 -0.00011
O18 -0.00006 -0.00089 0.00035
O19 0.00005 -0.00030 0.00031
O20 -0.00008 0.00035 -0.00032
O21 -0.00046 0.00070 -0.00004
O22 -0.00016 0.00083 -0.00085
O23 0.00007 0.00116 -0.00121
O24 -0.00094 0.00110 0.00050
Fe1 -0.00019 -0.00032 -0.00004
Fe2 -0.00105 0.00006 -0.00314
Fe3 -0.00031 -0.00026 -0.00033
Fe4 -0.00057 -0.00023 -0.00031
Fe5 0.00005 0.00004 -0.00009
Fe6 0.00073 0.00029 -0.00030
Fe7 0.00057 -0.00004 -0.00264
Fe8 -0.00018 0.00009 0.00277
Ni1 -0.00008 0.00020 -0.00077
Ni2 0.00014 -0.00029 0.00329
Ni3 -0.00020 -0.00007 0.00061
Ni4 0.00008 0.00017 -0.00008
Ni5 -0.00003 -0.00009 -0.00020
Ni6 0.00010 0.00036 -0.00034
Ni7 0.00004 -0.00004 0.00022
Ni8 0.00019 0.00003 -0.00004
Cu1 -0.00008 -0.00018 -0.00013
Cu2 0.01591 -0.00782 0.00331
Cu3 -0.00043 0.00033 0.00002
Cu4 -0.00038 -0.00172 0.00012
Cu5 0.00039 -0.00009 0.00000
Cu6 0.00008 0.00225 -0.00008
Cu7 0.00026 0.00013 0.00010
Cu8 0.00240 -0.00197 0.00006

Cu2 moved by 0.01299 -0.00751 0.00000
O1 0.00006 0.00029 -0.00012
O2 -0.00002 0.00068 -0.00039
O3 0.00792 -0.00504 0.00187
O4 -0.00024 -0.00049 -0.00046
O5 0.00125 0.00049 -0.00122
O6 0.00751 -0.00460 0.00110
O7 0.00036 0.00009 0.00019
O8 -0.00023 -0.00063 -0.00016
O9 -0.00038 0.00031 0.00061
O10 0.00023 -0.00005 -0.00002
O11 0.00097 -0.00072 -0.00029
O12 -0.00077 0.00015 0.00015
O13 -0.00009 -0.00003 -0.00006
O14 -0.00081 -0.00024 -0.00033
O15 0.00126 -0.00026 0.00050
O16 0.00088 0.00004 -0.00083
O17 -0.00041 -0.00006 -0.00015
O18 0.00045 -0.00006 0.00007
O19 -0.00009 -0.00021 0.00027
O20 -0.00009 0.00038 -0.00033
O21 0.00028 -0.00004 0.00062
O22 -0.00007 -0.00024 0.00090
O23 0.00049 -0.00054 0.00076
O24 0.00038 0.00028 0.00005
Fe1 -0.00022 -0.00037 0.00007
Fe2 0.00137 0.00003 0.00354
Fe3 0.00013 -0.00005 -0.00033
Fe4 -0.00055 -0.00021 -0.00026
Fe5 -0.00011 0.00000 0.00013
Fe6 -0.00050 -0.00102 0.00031
Fe7 -0.00034 -0.00006 0.00238
Fe8 0.00001 0.00017 -0.00217
Ni1 0.00027 -0.00002 -0.00063
Ni2 -0.00029 0.00072 -0.00269
Ni3 -0.00009 0.00015 0.00055
Ni4 0.00012 0.00016 -0.00003
Ni5 -0.00003 -0.00049 -0.00004
Ni6 0.00008 0.00038 -0.00030
Ni7 -0.00014 0.00022 -0.00002
Ni8 -0.00013 0.00027 0.00004
Cu1 0.00004 -0.00014 0.00016
Cu2 -0.01632 0.00950 -0.00346
Cu3 -0.00032 0.00027 0.00008
Cu4 0.00131 0.00080 -0.00009
Cu5 0.00034 -0.00005 0.00005
Cu6 -0.00148 -0.00068 0.00002
Cu7 0.00029 0.00000 -0.00009
Cu8 -0.00233 0.00104 0.00004

Cu2 moved by 0.00157 0.00000 -0.01492
O1 0.00022 0.00040 0.00393
O2 -0.00026 0.00025 0.00333
O3 0.00129 -0.00032 -0.14070
O4 0.00109 0.00090 0.00413
O5 -0.00165 0.00023 0.00372
O6 0.00121 -0.00072 -0.16152
O7 0.00040 0.00023 0.00422
O8 -0.00006 -0.00028 0.00352
O9 0.00030 -0.00066 -0.00395
O10 0.00009 -0.00018 0.00339
O11 0.00040 -0.00036 0.00295
O12 -0.00020 0.00052 -0.00433
O13 -0.00028 -0.00025 0.00396
O14 -0.00067 0.00010 0.00336
O15 0.00057 -0.00036 -0.00384
O16 -0.00139 -0.00019 0.00435
O17 0.00114 0.00166 0.00394
O18 0.00005 -0.00010 -0.00433
O19 -0.00017 -0.00042 0.00409
O20 -0.00038 -0.00004 0.00338
O21 0.00063 -0.00069 -0.00390
O22 0.00080 -0.00130 0.00433
O23 0.00139 -0.00170 0.00387
O24 -0.00044 0.00033 -0.00441
Fe1 0.00004 -0.00001 -0.00536
Fe2 -0.01325 0.00001 -0.00911
Fe3 0.00594 0.01027 -0.00969
Fe4 -0.00033 0.00011 -0.00566
Fe5 -0.00005 -0.00002 -0.00006
Fe6 0.00689 0.01145 -0.00981
Fe7 -0.01203 0.00000 -0.00897
Fe8 0.00603 -0.01034 -0.00891
Ni1 0.00008 0.00012 -0.00481
Ni2 0.00357 -0.00608 -0.00695
Ni3 -0.00002 0.00006 -0.00307
Ni4 0.00002 -0.00004 -0.00302
Ni5 -0.00018 -0.00005 -0.00364
Ni6 0.00004 0.00016 -0.00326
Ni7 -0.00007 0.00012 -0.00094
Ni8 -0.00005 0.00005 -0.00371
Cu1 -0.00015 -0.00013 -0.00315
Cu2 -0.00059 -0.00270 0.34370
Cu3 -0.00038 0.00027 -0.00309
Cu4 0.00065 -0.00046 0.00749
Cu5 0.00042 0.00004 -0.00311
Cu6 -0.00090 0.00067 0.00732
Cu7 0.00036 -0.00005 -0.00319
Cu8 -0.00019 -0.00036 0.00753

Cu2 moved by -0.00157 0.00000 0.01492
O1 -0.00005 0.00025 -0.00411
O2 0.00023 0.00111 -0.00402
O3 -0.00008 -0.00200 0.15440
O4 -0.00079 -0.00194 -0.00471
O5 0.00261 0.00022 -0.00407
O6 -0.00130 0.00009 0.14835
O7 0.00028 -0.00013 -0.00377
O8 -0.00038 -0.00098 -0.00378
O9 -0.00075 0.00165 0.00471
O10 -0.00036 0.00056 -0.00384
O11 0.00023 -0.00032 -0.00347
O12 -0.00091 0.00050 0.00472
O13 -0.00005 0.00027 -0.00399
O14 -0.00096 -0.00055 -0.00397
O15 0.00099 -0.00129 0.00472
O16 0.00179 0.00002 -0.00423
O17 -0.00106 -0.00235 -0.00417
O18 0.00035 -0.00084 0.00458
O19 0.00013 -0.00009 -0.00351
O20 0.00021 0.00076 -0.00403
O21 -0.00083 0.00143 0.00472
O22 -0.00106 0.00192 -0.00427
O23 -0.00079 0.00228 -0.00431
O24 -0.00013 0.00105 0.00472
Fe1 -0.00046 -0.00068 0.00540
Fe2 0.01398 -0.00001 0.00960
Fe3 -0.00596 -0.01027 0.00881
Fe4 -0.00079 -0.00055 0.00509
Fe5 -0.00003 0.00001 0.00019
Fe6 -0.00684 -0.01252 0.01002
Fe7 0.01190 -0.00003 0.00858
Fe8 -0.00597 0.01031 0.00936
Ni1 0.00011 0.00005 0.00341
Ni2 -0.00388 0.00669 0.00768
Ni3 -0.00028 0.00002 0.00422
Ni4 0.00018 0.00036 0.00290
Ni5 0.00012 -0.00054 0.00338
Ni6 0.00014 0.00059 0.00261
Ni7 -0.00002 0.00010 0.00110
Ni8 0.00011 0.00026 0.00370
Cu1 0.00011 -0.00019 0.00318
Cu2 -0.00001 0.00478 -0.34320
Cu3 -0.00037 0.00033 0.00319
Cu4 0.00027 -0.00048 -0.00746
Cu5 0.00031 -0.00018 0.00317
Cu6 -0.00049 0.00090 -0.00737
Cu7 0.00019 0.00018 0.00320
Cu8 0.00030 -0.00059 -0.00743

Cu3 moved by 0.00002 -0.01500 0.00000
O1 -0.00037 -0.00008 -0.00101
O2 -0.00016 0.00020 -0.00065
O3 0.00041 -0.00098 0.00035
O4 0.00020 -0.00051 -0.00025
O5 0.00047 -0.00050 -0.00004
O6 0.00006 -0.00104 0.00028
O7 0.00038 -0.00038 0.00007
O8 -0.00014 -0.00895 -0.00197
O9 -0.00022 0.00049 0.00038
O10 -0.00013 0.00027 -0.00019
O11 0.00040 -0.00880 -0.00139
O12 -0.00054 0.00103 0.00027
O13 -0.00036 0.00035 0.00023
O14 -0.00012 -0.00037 -0.00042
O15 0.00078 -0.00083 0.00046
O16 0.00019 -0.00017 0.00012
O17 0.00050 -0.00036 -0.00004
O18 0.00081 -0.00101 0.00121
O19 0.00042 -0.00072 0.00112
O20 -0.00034 0.00042 -0.00059
O21 -0.00009 0.00038 0.00040
O22 -0.00017 0.00031 0.00006
O23 -0.00011 0.00030 -0.00017
O24 -0.00091 0.00013 -0.00079
Fe1 0.00040 -0.00128 -0.00345
Fe2 0.00030 0.00002 0.00013
Fe3 0.00009 0.00000 0.00213
Fe4 -0.00087 0.00004 -0.00029
Fe5 -0.00008 0.00008 0.00000
Fe6 0.00005 -0.00048 -0.00004
Fe7 0.00005 -0.00017 -0.00015
Fe8 -0.00022 0.00030 -0.00218
Ni1 0.00008 0.00030 -0.00073
Ni2 -0.00011 0.00025 0.00026
Ni3 -0.00017 -0.00016 0.00050
Ni4 0.00014 0.00030 0.00000
Ni5 -0.00015 -0.00038 -0.00023
Ni6 0.00035 0.00064 0.00260
Ni7 -0.00005 0.00010 0.00004
Ni8 0.00019 0.00016 0.00001
Cu1 0.00012 0.00262 0.00007
Cu2 -0.00020 0.00078 -0.00007
Cu3 -0.00118 0.01824 0.00388
Cu4 0.00046 -0.00044 -0.00002
Cu5 -0.00135 -0.00009 0.00002
Cu6 -0.00066 0.00074 -0.00018
Cu7 0.00178 -0.00006 0.00013
Cu8 0.00001 -0.00052 0.00014

Cu3 moved by -0.00002 0.01500 0.00000
O1 0.00053 0.00067 0.00082
O2 0.00008 0.00110 0.00015
O3 0.00040 -0.00101 0.00027
O4 0.00011 -0.00053 -0.00032
O5 0.00051 0.00095 -0.00051
O6 0.00008 0.00045 0.00019
O7 0.00028 0.00048 0.00039
O8 -0.00038 0.00760 0.00193
O9 -0.00022 0.00051 0.00031
O10 -0.00014 0.00011 -0.00027
O11 0.00026 0.00808 0.00056
O12 -0.00062 -0.00001 0.00021
O13 0.00007 -0.00033 -0.00027
O14 -0.00150 -0.00006 -0.00009
O15 0.00080 -0.00082 0.00035
O16 0.00021 -0.00001 0.00001
O17 -0.00043 -0.00033 -0.00031
O18 -0.00041 0.00001 -0.00089
O19 -0.00048 0.00025 -0.00054
O20 0.00017 0.00027 0.00004
O21 -0.00011 0.00036 0.00036
O22 -0.00009 0.00032 -0.00001
O23 0.00070 0.00029 -0.00038
O24 0.00035 0.00130 0.00117
Fe1 -0.00088 0.00090 0.00345
Fe2 0.00030 -0.00002 0.00023
Fe3 -0.00011 0.00012 -0.00282
Fe4 -0.00001 -0.00049 -0.00023
Fe5 0.00005 -0.00010 0.00023
Fe6 0.00006 -0.00046 0.00009
Fe7 -0.00028 0.00014 -0.00014
Fe8 0.00028 -0.00045 0.00283
Ni1 0.00009 -0.00012 -0.00067
Ni2 -0.00013 0.00024 0.00030
Ni3 -0.00012 0.00024 0.00067
Ni4 0.00003 0.00003 -0.00016
Ni5 0.00010 -0.00020 -0.00003
Ni6 -0.00018 -0.00001 -0.00328
Ni7 -0.00004 0.00012 0.00011
Ni8 -0.00013 0.00014 -0.00002
Cu1 -0.00016 -0.00290 -0.00004
Cu2 -0.00020 0.00090 -0.00001
Cu3 0.00043 -0.01762 -0.00370
Cu4 0.00046 -0.00049 0.00004
Cu5 0.00208 -0.00005 0.00004
Cu6 -0.00074 0.00082 0.00013
Cu7 -0.00122 0.00019 -0.00012
Cu8 0.00009 -0.00042 -0.00004

Cu3 moved by -0.01299 0.00751 0.00000
O1 0.00042 0.00010 -0.00012
O2 0.00026 0.00092 -0.00021
O3 0.00041 -0.00100 0.00030
O4 0.00018 -0.00048 -0.00030
O5 0.00071 0.00062 -0.00036
O6 -0.00058 0.00006 0.00022
O7 -0.00008 0.00030 0.00020
O8 -0.00784 0.00372 -0.00005
O9 -0.00022 0.00051 0.00036
O10 -0.00016 0.00016 -0.00023
O11 -0.00703 0.00392 -0.00037
O12 -0.00136 0.00026 0.00124
O13 -0.00063 -0.00015 0.00067
O14 -0.00203 0.00049 -0.00022
O15 0.00079 -0.00083 0.00037
O16 0.00013 -0.00006 0.00005
O17 -0.00067 0.00007 -0.00021
O18 0.00004 0.00032 -0.00087
O19 -0.00013 0.00027 -0.00040
O20 -0.00013 0.00000 -0.00031
O21 -0.00011 0.00037 0.00037
O22 -0.00006 0.00028 0.00002
O23 0.00007 -0.00011 -0.00016
O24 0.00016 0.00046 0.00019
Fe1 -0.00036 0.00043 0.00330
Fe2 0.00029 -0.00001 0.00020
Fe3 -0.00016 0.00017 -0.00040
Fe4 -0.00092 -0.00056 -0.00346
Fe5 0.00008 -0.00013 0.00012
Fe6 0.00008 -0.00048 0.00003
Fe7 0.00011 0.00014 -0.00260
Fe8 0.00014 -0.00037 0.00280
Ni1 0.00001 0.00001 -0.00063
Ni2 -0.00012 0.00025 0.00028
Ni3 -0.00030 0.00013 0.00060
Ni4 0.00013 0.00014 -0.00008
Ni5 0.00011 -0.00039 -0.00013
Ni6 -0.00001 0.00038 -0.00033
Ni7 -0.00006 0.00012 0.00008
Ni8 0.00006 0.00026 -0.00006
Cu1 -0.00100 -0.00167 0.00008
Cu2 -0.00026 0.00087 -0.00003
Cu3 0.01623 -0.00935 0.00011
Cu4 0.00040 -0.00048 -0.00010
Cu5 0.00290 -0.00154 0.00000
Cu6 -0.00071 0.00084 0.00011
Cu7 0.00107 0.00167 -0.00010
Cu8 0.00008 -0.00049 0.00006

Cu3 moved by 0.01299 -0.00751 0.00000
O1 -0.00028 0.00051 -0.00009
O2 -0.00032 0.00041 -0.00037
O3 0.00040 -0.00098 0.00031
O4 0.00013 -0.00056 -0.00027
O5 0.00026 -0.00017 -0.00011
O6 0.00070 -0.00067 0.00025
O7 0.00076 -0.00020 0.00025
O8 0.00738 -0.00504 0.00002
O9 -0.00022 0.00049 0.00033
O10 -0.00011 0.00023 -0.00023
O11 0.00765 -0.00464 -0.00046
O12 0.00021 0.00077 -0.00078
O13 0.00034 0.00016 -0.00070
O14 0.00042 -0.00089 -0.00022
O15 0.00078 -0.00082 0.00044
O16 0.00026 -0.00013 0.00008
O17 0.00073 -0.00077 -0.00021
O18 0.00039 -0.00130 0.00118
O19 0.00006 -0.00075 0.00098
O20 -0.00005 0.00070 -0.00023
O21 -0.00010 0.00036 0.00039
O22 -0.00020 0.00035 0.00003
O23 0.00052 0.00070 -0.00039
O24 -0.00071 0.00096 0.00020
Fe1 -0.00025 -0.00091 -0.00329
Fe2 0.00031 0.00001 0.00016
Fe3 0.00019 -0.00010 -0.00035
Fe4 0.00006 0.00005 0.00285
Fe5 -0.00019 0.00006 0.00011
Fe6 0.00003 -0.00046 0.00001
Fe7 -0.00034 -0.00010 0.00238
Fe8 0.00004 0.00029 -0.00215
Ni1 0.00016 0.00017 -0.00076
Ni2 -0.00013 0.00024 0.00028
Ni3 0.00001 -0.00005 0.00058
Ni4 0.00009 0.00020 -0.00008
Ni5 -0.00016 -0.00019 -0.00012
Ni6 0.00013 0.00027 -0.00029
Ni7 -0.00003 0.00010 0.00007
Ni8 0.00001 0.00004 0.00005
Cu1 0.00096 0.00137 -0.00005
Cu2 -0.00015 0.00081 -0.00005
Cu3 -0.01698 0.00996 0.00009
Cu4 0.00052 -0.00046 0.00013
Cu5 -0.00218 0.00140 0.00005
Cu6 -0.00068 0.00073 -0.00016
Cu7 -0.00051 -0.00153 0.00010
Cu8 0.00003 -0.00046 0.00005

Cu3 moved by 0.00157 0.00000 -0.01492
O1 0.00114 0.00205 0.00449
O2 0.00054 0.00183 -0.00471
O3 0.00053 -0.00123 0.00392
O4 0.00003 -0.00038 0.00354
O5 0.00085 0.00025 -0.00468
O6 0.00014 -0.00031 0.00346
O7 0.00059 0.00040 0.00387
O8 0.00032 -0.00071 -0.15159
O9 -0.00046 0.00097 0.00403
O10 -0.00010 0.00003 0.00375
O11 0.00129 -0.00026 -0.14860
O12 -0.00268 0.00050 0.00413
O13 -0.00178 0.00005 0.00429
O14 -0.00105 -0.00086 -0.00458
O15 0.00091 -0.00102 0.00402
O16 0.00010 0.00014 0.00407
O17 -0.00014 -0.00070 -0.00455
O18 0.00129 -0.00248 0.00422
O19 0.00086 -0.00170 0.00461
O20 0.00053 0.00138 -0.00471
O21 -0.00039 0.00080 0.00409
O22 -0.00003 0.00023 0.00404
O23 0.00015 0.00066 -0.00477
O24 0.00079 0.00267 0.00428
Fe1 0.00699 -0.01302 -0.01066
Fe2 0.00058 -0.00048 -0.00510
Fe3 0.00592 0.01026 -0.00948
Fe4 -0.01460 -0.00019 -0.01001
Fe5 -0.00005 -0.00003 -0.00006
Fe6 0.00035 -0.00095 -0.00528
Fe7 -0.01190 0.00002 -0.00879
Fe8 0.00593 -0.01015 -0.00882
Ni1 0.00027 0.00009 -0.00431
Ni2 -0.00019 0.00041 -0.00272
Ni3 -0.00018 0.00010 -0.00359
Ni4 0.00005 0.00018 -0.00108
Ni5 -0.00012 -0.00046 -0.00366
Ni6 0.00386 0.00664 -0.00741
Ni7 -0.00015 0.00026 -0.00295
Ni8 -0.00010 0.00036 -0.00372
Cu1 0.00016 -0.00020 0.00751
Cu2 -0.00021 0.00087 -0.00318
Cu3 -0.00014 0.00434 0.34131
Cu4 0.00034 -0.00049 -0.00315
Cu5 0.00017 0.00005 0.00731
Cu6 -0.00064 0.00068 -0.00317
Cu7 0.00003 -0.00007 0.00753
Cu8 0.00014 -0.00036 -0.00314

Cu3 moved by -0.00157 0.00000 0.01492
O1 -0.00097 -0.00141 -0.00468
O2 -0.00058 -0.00048 0.00396
O3 0.00028 -0.00075 -0.00331
O4 0.00028 -0.00066 -0.00411
O5 0.00012 0.00021 0.00439
O6 -0.00002 -0.00029 -0.00297
O7 0.00009 -0.00031 -0.00344
O8 -0.00116 -0.00087 0.13840
O9 0.00002 0.00002 -0.00335
O10 -0.00018 0.00036 -0.00422
O11 -0.00040 -0.00043 0.16174
O12 0.00158 0.00051 -0.00369
O13 0.00144 -0.00002 -0.00431
O14 -0.00057 0.00040 0.00391
O15 0.00066 -0.00063 -0.00321
O16 0.00029 -0.00033 -0.00393
O17 0.00020 0.00002 0.00438
O18 -0.00091 0.00155 -0.00391
O19 -0.00089 0.00119 -0.00402
O20 -0.00070 -0.00066 0.00400
O21 0.00019 -0.00006 -0.00333
O22 -0.00024 0.00040 -0.00399
O23 0.00044 -0.00008 0.00438
O24 -0.00137 -0.00130 -0.00392
Fe1 -0.00733 0.01221 0.01053
Fe2 0.00003 0.00048 0.00546
Fe3 -0.00606 -0.01049 0.00895
Fe4 0.01335 -0.00025 0.00931
Fe5 -0.00003 0.00002 0.00019
Fe6 -0.00024 0.00001 0.00532
Fe7 0.01201 -0.00005 0.00870
Fe8 -0.00599 0.01035 0.00963
Ni1 -0.00009 0.00009 0.00291
Ni2 -0.00005 0.00008 0.00328
Ni3 -0.00012 -0.00002 0.00475
Ni4 0.00016 0.00015 0.00096
Ni5 0.00007 -0.00013 0.00340
Ni6 -0.00361 -0.00577 0.00661
Ni7 0.00006 -0.00004 0.00310
Ni8 0.00017 -0.00006 0.00372
Cu1 -0.00021 -0.00012 -0.00748
Cu2 -0.00020 0.00081 0.00310
Cu3 -0.00046 -0.00338 -0.34195
Cu4 0.00059 -0.00044 0.00318
Cu5 0.00056 -0.00019 -0.00727
Cu6 -0.00075 0.00089 0.00311
Cu7 0.00053 0.00020 -0.00752
Cu8 -0.00003 -0.00059 0.00325

Cu4 moved by 0.00002 -0.01500 0.00000
O1 0.00005 0.00032 -0.00007
O2 -0.00002 0.00070 -0.00031
O3 0.00017 -0.00205 -0.00013
O4 0.00056 -0.00099 0.00035
O5 0.00047 -0.00053 -0.00014
O6 0.00002 -0.00128 0.00052
O7 0.00033 -0.00002 0.00028
O8 -0.00022 -0.00064 -0.00010
O9 -0.00032 -0.00922 -0.00138
O10 -0.00046 0.00066 0.00004
O11 0.00039 0.00017 -0.00024
O12 -0.00053 -0.00919 -0.00039
O13 -0.00016 0.00009 0.00001
O14 -0.00083 -0.00021 -0.00026
O15 0.00149 -0.00080 0.00014
O16 0.00023 -0.00057 -0.00015
O17 0.00064 -0.00084 0.00093
O18 0.00077 -0.00048 0.00042
O19 0.00002 -0.00024 0.00033
O20 -0.00007 0.00037 -0.00031
O21 -0.00040 0.00054 0.00016
O22 -0.00054 0.00005 -0.00069
O23 -0.00034 -0.00035 -0.00122
O24 -0.00081 0.00066 0.00027
Fe1 -0.00021 -0.00035 -0.00004
Fe2 0.00049 -0.00019 0.00043
Fe3 -0.00040 0.00049 -0.00275
Fe4 -0.00057 -0.00024 -0.00033
Fe5 0.00024 -0.00025 0.00010
Fe6 0.00102 -0.00206 -0.00360
Fe7 -0.00009 0.00013 -0.00028
Fe8 0.00015 -0.00009 0.00267
Ni1 0.00009 0.00027 -0.00072
Ni2 0.00012 0.00091 0.00329
Ni3 -0.00018 -0.00015 0.00048
Ni4 0.00010 0.00017 -0.00008
Ni5 -0.00014 -0.00040 -0.00023
Ni6 0.00010 0.00037 -0.00034
Ni7 -0.00047 -0.00006 0.00006
Ni8 0.00015 0.00017 0.00002
Cu1 -0.00002 -0.00022 -0.00001
Cu2 -0.00007 0.00355 -0.00002
Cu3 -0.00037 0.00033 0.00003
Cu4 -0.00027 0.02169 0.00322
Cu5 0.00041 -0.00010 -0.00012
Cu6 -0.00248 0.00069 -0.00008
Cu7 0.00023 0.00002 0.00010
Cu8 0.00167 -0.00063 0.00016

Cu4 moved by -0.00002 0.01500 0.00000
O1 0.00013 0.00033 -0.00011
O2 -0.00002 0.00066 -0.00037
O3 0.00066 0.00012 0.00059
O4 -0.00024 -0.00008 -0.00093
O5 0.00048 0.00099 -0.00022
O6 0.00008 0.00069 0.00012
O7 0.00035 0.00012 0.00017
O8 -0.00022 -0.00062 -0.00015
O9 -0.00013 0.01032 0.00176
O10 0.00013 -0.00027 -0.00049
O11 0.00030 -0.00085 -0.00028
O12 -0.00061 0.01024 0.00110
O13 -0.00017 -0.00007 -0.00004
O14 -0.00081 -0.00024 -0.00035
O15 0.00005 -0.00085 0.00057
O16 0.00017 0.00040 0.00028
O17 -0.00058 0.00022 -0.00117
O18 -0.00038 -0.00044 0.00000
O19 -0.00006 -0.00027 0.00025
O20 -0.00010 0.00036 -0.00033
O21 0.00019 0.00020 0.00050
O22 0.00030 0.00063 0.00075
O23 0.00093 0.00088 0.00077
O24 0.00024 0.00070 0.00021
Fe1 -0.00020 -0.00034 0.00007
Fe2 0.00017 0.00020 0.00003
Fe3 0.00027 -0.00038 0.00202
Fe4 -0.00056 -0.00020 -0.00024
Fe5 -0.00012 0.00024 0.00008
Fe6 -0.00082 0.00082 0.00365
Fe7 0.00003 -0.00015 -0.00006
Fe8 -0.00020 -0.00005 -0.00207
Ni1 0.00009 -0.00010 -0.00068
Ni2 -0.00036 -0.00031 -0.00269
Ni3 -0.00012 0.00023 0.00066
Ni4 0.00010 0.00015 -0.00004
Ni5 0.00009 -0.00019 -0.00002
Ni6 0.00008 0.00037 -0.00031
Ni7 0.00026 0.00029 0.00007
Ni8 -0.00009 0.00014 -0.00003
Cu1 -0.00002 -0.00009 0.00004
Cu2 -0.00033 -0.00192 -0.00007
Cu3 -0.00038 0.00027 0.00007
Cu4 0.00119 -0.02262 -0.00316
Cu5 0.00032 -0.00003 0.00018
Cu6 0.00110 0.00087 0.00003
Cu7 0.00032 0.00011 -0.00010
Cu8 -0.00156 -0.00032 -0.00006

Cu4 moved by -0.01299 0.00751 0.00000
O1 0.00016 0.00029 -0.00010
O2 -0.00001 0.00067 -0.00036
O3 0.00080 -0.00036 0.00046
O4 0.00000 0.00005 -0.00092
O5 -0.00018 0.00061 -0.00021
O6 0.00033 0.00022 0.00007
O7 0.00026 0.00007 0.00018
O8 -0.00022 -0.00063 -0.00013
O9 -0.00883 0.00533 0.00164
O10 -0.00064 -0.00003 0.00051
O11 -0.00051 -0.00059 0.00075
O12 -0.00898 0.00542 0.00096
O13 -0.00020 -0.00002 -0.00003
O14 -0.00081 -0.00025 -0.00035
O15 -0.00031 -0.00049 0.00068
O16 -0.00020 0.00018 0.00028
O17 -0.00013 0.00047 -0.00116
O18 -0.00066 0.00000 0.00005
O19 0.00002 -0.00022 0.00026
O20 -0.00009 0.00037 -0.00035
O21 -0.00010 0.00003 0.00049
O22 0.00013 -0.00014 -0.00023
O23 0.00075 0.00005 -0.00024
O24 -0.00056 0.00024 0.00021
Fe1 -0.00019 -0.00035 0.00005
Fe2 0.00020 0.00022 0.00004
Fe3 0.00008 -0.00050 0.00201
Fe4 -0.00058 -0.00021 -0.00025
Fe5 0.00016 0.00013 -0.00231
Fe6 -0.00064 0.00090 0.00364
Fe7 0.00011 -0.00011 -0.00006
Fe8 -0.00016 0.00023 0.00032
Ni1 -0.00006 0.00003 -0.00060
Ni2 -0.00043 0.00009 0.00028
Ni3 -0.00033 0.00011 0.00066
Ni4 0.00010 0.00016 -0.00003
Ni5 0.00013 -0.00039 -0.00011
Ni6 0.00009 0.00038 -0.00031
Ni7 0.00055 0.00003 -0.00293
Ni8 0.00011 0.00026 -0.00003
Cu1 -0.00008 -0.00012 0.00003
Cu2 -0.00118 -0.00065 0.00002
Cu3 -0.00044 0.00029 -0.00006
Cu4 0.01928 -0.01217 -0.00295
Cu5 0.00035 -0.00002 0.00017
Cu6 0.00180 -0.00051 -0.00003
Cu7 0.00030 0.00005 0.00002
Cu8 0.00073 0.00101 -0.00003

Cu4 moved by 0.01299 -0.00751 0.00000
O1 0.00001 0.00036 -0.00008
O2 -0.00003 0.00069 -0.00032
O3 0.00003 -0.00159 0.00005
O4 0.00034 -0.00112 0.00034
O5 0.00115 -0.00014 -0.00015
O6 -0.00022 -0.00081 0.00051
O7 0.00041 0.00003 0.00027
O8 -0.00022 -0.00064 -0.00013
O9 0.00829 -0.00428 -0.00126
O10 0.00031 0.00043 -0.00096
O11 0.00120 -0.00010 -0.00125
O12 0.00787 -0.00435 -0.00026
O13 -0.00014 0.00004 0.00000
O14 -0.00082 -0.00021 -0.00026
O15 0.00182 -0.00116 -0.00003
O16 0.00059 -0.00037 -0.00016
O17 0.00016 -0.00111 0.00092
O18 0.00105 -0.00092 0.00044
O19 -0.00006 -0.00029 0.00032
O20 -0.00008 0.00035 -0.00029
O21 -0.00010 0.00072 0.00016
O22 -0.00037 0.00081 0.00029
O23 -0.00018 0.00047 -0.00022
O24 -0.00001 0.00112 0.00026
Fe1 -0.00022 -0.00034 -0.00002
Fe2 0.00036 -0.00026 0.00042
Fe3 -0.00033 0.00054 -0.00274
Fe4 -0.00055 -0.00023 -0.00032
Fe5 -0.00003 -0.00021 0.00241
Fe6 0.00097 -0.00207 -0.00359
Fe7 -0.00009 0.00013 -0.00027
Fe8 0.00006 -0.00033 0.00035
Ni1 0.00025 0.00013 -0.00080
Ni2 0.00024 0.00051 0.00026
Ni3 0.00003 -0.00003 0.00049
Ni4 0.00011 0.00017 -0.00008
Ni5 -0.00018 -0.00020 -0.00014
Ni6 0.00009 0.00037 -0.00034
Ni7 -0.00074 0.00024 0.00312
Ni8 -0.00005 0.00005 0.00003
Cu1 0.00004 -0.00019 -0.00001
Cu2 0.00077 0.00232 -0.00010
Cu3 -0.00032 0.00031 0.00015
Cu4 -0.01835 0.01123 0.00301
Cu5 0.00038 -0.00012 -0.00012
Cu6 -0.00315 0.00205 -0.00003
Cu7 0.00025 0.00007 -0.00002
Cu8 -0.00063 -0.00196 0.00014

Cu4 moved by 0.00157 0.00000 -0.01492
O1 0.00026 0.00051 0.00399
O2 -0.00031 0.00024 0.00340
O3 0.00103 0.00023 -0.00413
O4 0.00092 -0.00198 0.00375
O5 0.00055 0.00021 0.00312
O6 0.00042 -0.00031 -0.00414
O7 0.00044 0.00028 0.00446
O8 -0.00001 -0.00027 0.00359
O9 0.00020 0.00160 -0.14622
O10 -0.00217 0.00011 0.00399
O11 -0.00180 -0.00034 0.00368
O12 0.00000 0.00084 -0.15307
O13 -0.00036 -0.00027 0.00386
O14 -0.00066 0.00018 0.00342
O15 -0.00048 -0.00085 -0.00405
O16 -0.00006 0.00048 0.00385
O17 0.00114 -0.00234 0.00398
O18 0.00010 -0.00088 -0.00419
O19 -0.00016 -0.00052 0.00412
O20 -0.00039 -0.00012 0.00344
O21 -0.00019 0.00065 -0.00389
O22 0.00091 0.00215 0.00445
O23 0.00138 0.00226 0.00392
O24 -0.00039 0.00110 -0.00425
Fe1 0.00005 -0.00006 -0.00546
Fe2 0.00023 0.00012 -0.00060
Fe3 0.00586 -0.01024 -0.00956
Fe4 -0.00037 0.00011 -0.00577
Fe5 -0.01189 0.00004 -0.00868
Fe6 0.00806 -0.01427 -0.01147
Fe7 0.00000 -0.00005 -0.00032
Fe8 0.00592 0.01035 -0.00888
Ni1 0.00026 0.00005 -0.00445
Ni2 0.00378 0.00697 -0.00697
Ni3 -0.00015 0.00013 -0.00369
Ni4 0.00003 -0.00003 -0.00305
Ni5 -0.00010 -0.00039 -0.00378
Ni6 0.00005 0.00018 -0.00330
Ni7 -0.00789 0.00015 -0.00668
Ni8 -0.00007 0.00026 -0.00388
Cu1 -0.00001 -0.00013 -0.00323
Cu2 0.00001 0.00083 0.00744
Cu3 -0.00052 0.00027 -0.00312
Cu4 -0.00334 0.00262 0.33969
Cu5 0.00042 -0.00021 -0.00316
Cu6 -0.00094 0.00086 0.00745
Cu7 0.00036 0.00021 -0.00324
Cu8 -0.00020 -0.00057 0.00761

Cu4 moved by -0.00157 0.00000 0.01492
O1 -0.00009 0.00014 -0.00418
O2 0.00028 0.00112 -0.00409
O3 -0.00021 -0.00219 0.00482
O4 -0.00061 0.00095 -0.00434
O5 0.00041 0.00024 -0.00350
O6 -0.00030 -0.00029 0.00454
O7 0.00024 -0.00018 -0.00403
O8 -0.00043 -0.00100 -0.00385
O9 -0.00055 -0.00033 0.16046
O10 0.00189 0.00026 -0.00446
O11 0.00244 -0.00034 -0.00418
O12 -0.00137 0.00021 0.14046
O13 0.00003 0.00030 -0.00390
O14 -0.00097 -0.00063 -0.00403
O15 0.00202 -0.00080 0.00494
O16 0.00045 -0.00066 -0.00371
O17 -0.00107 0.00166 -0.00421
O18 0.00029 -0.00005 0.00444
O19 0.00012 0.00001 -0.00355
O20 0.00022 0.00085 -0.00409
O21 -0.00002 0.00008 0.00473
O22 -0.00117 -0.00153 -0.00440
O23 -0.00078 -0.00168 -0.00436
O24 -0.00018 0.00027 0.00455
Fe1 -0.00046 -0.00063 0.00550
Fe2 0.00037 -0.00012 0.00094
Fe3 -0.00588 0.01001 0.00868
Fe4 -0.00076 -0.00055 0.00520
Fe5 0.01168 -0.00005 0.00867
Fe6 -0.00802 0.01345 0.01168
Fe7 0.00000 0.00002 0.00008
Fe8 -0.00586 -0.01015 0.00934
Ni1 -0.00008 0.00012 0.00305
Ni2 -0.00410 -0.00661 0.00770
Ni3 -0.00015 -0.00005 0.00485
Ni4 0.00017 0.00036 0.00294
Ni5 0.00005 -0.00019 0.00353
Ni6 0.00013 0.00056 0.00266
Ni7 0.00794 0.00007 0.00698
Ni8 0.00013 0.00005 0.00388
Cu1 -0.00003 -0.00019 0.00326
Cu2 -0.00042 0.00086 -0.00752
Cu3 -0.00023 0.00033 0.00322
Cu4 0.00445 -0.00389 -0.34016
Cu5 0.00031 0.00008 0.00322
Cu6 -0.00046 0.00071 -0.00750
Cu7 0.00019 -0.00008 0.00325
Cu8 0.00031 -0.00038 -0.00751

Cu5 moved by 0.00002 -0.01500 0.00000
O1 0.00011 -0.00011 -0.00026
O2 -0.00029 0.00070 -0.00059
O3 0.00042 -0.00098 0.00031
O4 0.00016 -0.00044 -0.00027
O5 0.00009 0.00024 -0.00012
O6 -0.00057 -0.00088 -0.00076
O7 -0.00011 -0.00040 -0.00074
O8 0.00044 -0.00079 -0.00023
O9 -0.00024 0.00051 0.00038
O10 -0.00010 0.00020 -0.00021
O11 0.00078 -0.00034 -0.00016
O12 0.00006 -0.00003 0.00126
O13 0.00027 -0.00043 0.00080
O14 -0.00078 -0.00861 -0.00182
O15 0.00078 -0.00084 0.00042
O16 0.00015 -0.00010 0.00008
O17 0.00009 -0.00881 -0.00082
O18 0.00022 0.00006 0.00018
O19 -0.00020 0.00010 0.00050
O20 -0.00019 -0.00011 -0.00062
O21 -0.00011 0.00039 0.00040
O22 -0.00015 0.00023 0.00006
O23 0.00026 -0.00045 -0.00008
O24 -0.00028 -0.00005 0.00020
Fe1 -0.00039 -0.00006 0.00006
Fe2 0.00032 0.00000 0.00016
Fe3 -0.00006 0.00001 -0.00042
Fe4 -0.00005 -0.00103 -0.00363
Fe5 0.00010 0.00004 0.00255
Fe6 0.00006 -0.00050 -0.00001
Fe7 -0.00019 0.00022 -0.00263
Fe8 0.00005 -0.00012 0.00028
Ni1 0.00026 0.00008 -0.00067
Ni2 -0.00012 0.00026 0.00027
Ni3 -0.00027 -0.00005 0.00049
Ni4 0.00036 0.00040 0.00289
Ni5 -0.00005 -0.00050 -0.00019
Ni6 0.00012 0.00053 -0.00027
Ni7 -0.00005 0.00011 0.00005
Ni8 0.00002 0.00037 -0.00002
Cu1 0.00146 -0.00027 0.00010
Cu2 -0.00024 0.00080 0.00006
Cu3 -0.00209 0.00028 -0.00001
Cu4 0.00050 -0.00050 -0.00013
Cu5 -0.00040 0.01785 0.00316
Cu6 -0.00070 0.00081 -0.00004
Cu7 0.00041 0.00286 0.00000
Cu8 0.00005 -0.00054 0.00004

Cu5 moved by -0.00002 0.01500 0.00000
O1 0.00005 0.00075 0.00009
O2 0.00025 0.00062 0.00001
O3 0.00039 -0.00100 0.00031
O4 0.00015 -0.00061 -0.00030
O5 0.00086 0.00023 -0.00035
O6 0.00071 0.00034 0.00123
O7 0.00077 0.00044 0.00117
O8 -0.00087 -0.00045 0.00008
O9 -0.00021 0.00048 0.00031
O10 -0.00018 0.00018 -0.00026
O11 -0.00015 -0.00035 -0.00045
O12 -0.00114 0.00098 -0.00081
O13 -0.00061 0.00049 -0.00083
O14 -0.00093 0.00806 0.00143
O15 0.00079 -0.00081 0.00039
O16 0.00024 -0.00009 0.00005
O17 0.00001 0.00809 0.00027
O18 0.00011 -0.00100 0.00016
O19 0.00019 -0.00061 0.00007
O20 -0.00003 0.00078 0.00015
O21 -0.00010 0.00034 0.00035
O22 -0.00012 0.00040 -0.00001
O23 0.00036 0.00102 -0.00055
O24 -0.00028 0.00142 0.00017
Fe1 0.00023 -0.00063 0.00002
Fe2 0.00028 0.00000 0.00020
Fe3 0.00004 -0.00013 -0.00019
Fe4 -0.00114 0.00089 0.00302
Fe5 -0.00013 0.00018 -0.00239
Fe6 0.00005 -0.00044 0.00005
Fe7 0.00024 -0.00048 0.00241
Fe8 -0.00026 0.00020 0.00030
Ni1 -0.00007 0.00009 -0.00073
Ni2 -0.00012 0.00023 0.00029
Ni3 -0.00002 0.00013 0.00067
Ni4 -0.00016 -0.00019 -0.00305
Ni5 -0.00001 -0.00009 -0.00006
Ni6 0.00002 0.00021 -0.00042
Ni7 -0.00004 0.00011 0.00010
Ni8 0.00004 -0.00006 0.00001
Cu1 -0.00150 -0.00004 -0.00007
Cu2 -0.00016 0.00088 -0.00015
Cu3 0.00133 0.00032 0.00011
Cu4 0.00042 -0.00043 0.00016
Cu5 0.00113 -0.01797 -0.00302
Cu6 -0.00070 0.00075 -0.00001
Cu7 0.00014 -0.00270 0.00001
Cu8 0.00005 -0.00041 0.00007

Cu5 moved by -0.01299 0.00751 0.00000
O1 -0.00032 0.00058 -0.00010
O2 -0.00008 0.00031 -0.00034
O3 0.00040 -0.00099 0.00031
O4 0.00013 -0.00056 -0.00026
O5 0.00026 -0.00015 -0.00013
O6 0.00052 -0.00052 0.00026
O7 0.00070 -0.00015 0.00024
O8 -0.00139 0.00013 -0.00004
O9 -0.00021 0.00048 0.00033
O10 -0.00011 0.00023 -0.00023
O11 -0.00040 0.00004 -0.00035
O12 -0.00070 0.00129 -0.00078
O13 -0.00027 0.00051 -0.00069
O14 -0.00842 0.00416 -0.00047
O15 0.00079 -0.00082 0.00044
O16 0.00027 -0.00013 0.00008
O17 -0.00734 0.00390 -0.00064
O18 -0.00064 -0.00071 0.00119
O19 -0.00052 -0.00039 0.00100
O20 0.00017 0.00060 -0.00021
O21 -0.00009 0.00036 0.00039
O22 -0.00019 0.00035 0.00004
O23 0.00055 0.00068 -0.00041
O24 -0.00092 0.00105 0.00020
Fe1 -0.00073 -0.00070 -0.00328
Fe2 0.00031 0.00001 0.00015
Fe3 0.00008 -0.00016 -0.00029
Fe4 -0.00064 0.00039 0.00286
Fe5 -0.00019 0.00021 0.00004
Fe6 0.00003 -0.00046 0.00001
Fe7 0.00012 -0.00038 0.00239
Fe8 0.00013 0.00021 -0.00216
Ni1 0.00012 0.00020 -0.00077
Ni2 -0.00013 0.00024 0.00028
Ni3 -0.00001 -0.00006 0.00056
Ni4 0.00006 0.00021 -0.00008
Ni5 -0.00018 -0.00020 -0.00013
Ni6 0.00012 0.00034 -0.00033
Ni7 -0.00003 0.00011 0.00007
Ni8 -0.00005 0.00007 0.00005
Cu1 0.00078 0.00143 -0.00006
Cu2 -0.00018 0.00083 -0.00005
Cu3 0.00216 -0.00118 0.00009
Cu4 0.00045 -0.00041 0.00013
Cu5 0.01701 -0.00968 0.00069
Cu6 -0.00075 0.00077 -0.00016
Cu7 -0.00071 -0.00146 0.00011
Cu8 0.00000 -0.00045 0.00004

Cu5 moved by 0.01299 -0.00751 0.00000
O1 0.00050 0.00007 -0.00007
O2 0.00003 0.00102 -0.00024
O3 0.00041 -0.00100 0.00030
O4 0.00018 -0.00048 -0.00031
O5 0.00070 0.00062 -0.00034
O6 -0.00037 -0.00003 0.00023
O7 -0.00005 0.00020 0.00018
O8 0.00098 -0.00134 -0.00005
O9 -0.00023 0.00052 0.00035
O10 -0.00017 0.00016 -0.00024
O11 0.00103 -0.00074 -0.00033
O12 -0.00036 -0.00032 0.00124
O13 -0.00009 -0.00046 0.00065
O14 0.00677 -0.00466 0.00008
O15 0.00078 -0.00083 0.00037
O16 0.00013 -0.00005 0.00005
O17 0.00739 -0.00462 0.00008
O18 0.00097 -0.00021 -0.00087
O19 0.00052 -0.00013 -0.00042
O20 -0.00036 0.00010 -0.00033
O21 -0.00011 0.00038 0.00036
O22 -0.00007 0.00028 0.00001
O23 0.00007 -0.00011 -0.00014
O24 0.00034 0.00031 0.00017
Fe1 0.00059 -0.00006 0.00328
Fe2 0.00029 -0.00001 0.00020
Fe3 -0.00019 -0.00001 -0.00032
Fe4 -0.00069 -0.00063 -0.00346
Fe5 0.00021 -0.00004 0.00004
Fe6 0.00008 -0.00049 0.00004
Fe7 0.00004 0.00019 -0.00261
Fe8 -0.00035 -0.00006 0.00281
Ni1 0.00007 -0.00003 -0.00063
Ni2 -0.00012 0.00025 0.00028
Ni3 -0.00029 0.00014 0.00060
Ni4 0.00009 0.00002 -0.00001
Ni5 0.00013 -0.00039 -0.00011
Ni6 0.00007 0.00042 -0.00036
Ni7 -0.00005 0.00011 0.00008
Ni8 0.00010 0.00023 -0.00006
Cu1 -0.00081 -0.00174 0.00008
Cu2 -0.00023 0.00086 -0.00003
Cu3 -0.00291 0.00177 0.00001
Cu4 0.00048 -0.00052 -0.00010
Cu5 -0.01627 0.00954 -0.00053
Cu6 -0.00064 0.00080 0.00011
Cu7 0.00126 0.00159 -0.00011
Cu8 0.00011 -0.00051 0.00006

Cu5 moved by 0.00157 0.00000 -0.01492
O1 0.00034 0.00063 0.00357
O2 0.00058 0.00168 -0.00472
O3 0.00053 -0.00127 0.00393
O4 -0.00001 -0.00034 0.00354
O5 0.00032 0.00062 -0.00472
O6 0.00116 0.00170 0.00429
O7 0.00135 0.00188 0.00481
O8 -0.00035 -0.00131 -0.00439
O9 -0.00050 0.00101 0.00404
O10 -0.00005 -0.00002 0.00375
O11 0.00020 -0.00075 -0.00472
O12 0.00054 -0.00149 0.00430
O13 0.00073 -0.00143 0.00429
O14 -0.00049 0.00023 -0.15052
O15 0.00095 -0.00106 0.00402
O16 0.00012 0.00016 0.00391
O17 0.00100 -0.00002 -0.14791
O18 -0.00195 -0.00048 0.00402
O19 -0.00170 -0.00013 0.00460
O20 0.00046 0.00143 -0.00466
O21 -0.00039 0.00084 0.00409
O22 -0.00003 0.00019 0.00419
O23 0.00067 0.00024 -0.00475
O24 -0.00021 0.00068 0.00344
Fe1 -0.01429 -0.00034 -0.00970
Fe2 0.00059 -0.00046 -0.00513
Fe3 -0.00006 -0.00008 -0.00045
Fe4 0.00655 -0.01277 -0.01094
Fe5 0.00589 0.01025 -0.00905
Fe6 0.00030 -0.00093 -0.00526
Fe7 0.00596 -0.01026 -0.00921
Fe8 -0.01185 0.00007 -0.00836
Ni1 0.00000 0.00024 -0.00430
Ni2 -0.00021 0.00039 -0.00271
Ni3 -0.00026 -0.00009 -0.00309
Ni4 0.00385 0.00643 -0.00716
Ni5 -0.00003 -0.00029 -0.00417
Ni6 0.00005 0.00038 -0.00133
Ni7 -0.00012 0.00024 -0.00297
Ni8 0.00018 0.00019 -0.00374
Cu1 -0.00025 -0.00032 0.00754
Cu2 -0.00014 0.00100 -0.00318
Cu3 -0.00062 0.00047 0.00733
Cu4 0.00054 -0.00062 -0.00317
Cu5 0.00091 0.00325 0.33942
Cu6 -0.00085 0.00080 -0.00314
Cu7 0.00044 0.00008 0.00749
Cu8 0.00007 -0.00049 -0.00314

Cu5 moved by -0.00157 0.00000 0.01492
O1 -0.00017 0.00002 -0.00376
O2 -0.00062 -0.00033 0.00396
O3 0.00028 -0.00072 -0.00331
O4 0.00033 -0.00070 -0.00411
O5 0.00063 -0.00016 0.00442
O6 -0.00104 -0.00229 -0.00383
O7 -0.00067 -0.00179 -0.00437
O8 -0.00008 0.00005 0.00407
O9 0.00006 -0.00001 -0.00336
O10 -0.00022 0.00041 -0.00422
O11 0.00042 0.00007 0.00428
O12 -0.00164 0.00250 -0.00386
O13 -0.00105 0.00146 -0.00431
O14 -0.00158 -0.00094 0.13706
O15 0.00062 -0.00059 -0.00321
O16 0.00028 -0.00035 -0.00378
O17 -0.00067 -0.00070 0.16127
O18 0.00234 -0.00046 -0.00372
O19 0.00165 -0.00037 -0.00401
O20 -0.00062 -0.00072 0.00395
O21 0.00019 -0.00010 -0.00333
O22 -0.00024 0.00044 -0.00414
O23 -0.00007 0.00034 0.00437
O24 -0.00037 0.00069 -0.00305
Fe1 0.01376 -0.00035 0.00959
Fe2 0.00001 0.00046 0.00548
Fe3 -0.00002 -0.00003 -0.00026
Fe4 -0.00762 0.01220 0.01020
Fe5 -0.00604 -0.01038 0.00936
Fe6 -0.00020 -0.00001 0.00531
Fe7 -0.00603 0.01035 0.00914
Fe8 0.01197 0.00001 0.00914
Ni1 0.00018 -0.00007 0.00291
Ni2 -0.00004 0.00010 0.00327
Ni3 -0.00003 0.00017 0.00425
Ni4 -0.00358 -0.00598 0.00689
Ni5 -0.00003 -0.00030 0.00392
Ni6 0.00013 0.00037 0.00068
Ni7 0.00003 -0.00002 0.00312
Ni8 -0.00012 0.00011 0.00374
Cu1 0.00020 0.00000 -0.00751
Cu2 -0.00026 0.00068 0.00310
Cu3 -0.00014 0.00013 -0.00724
Cu4 0.00038 -0.00031 0.00320
Cu5 0.00001 -0.00306 -0.34016
Cu6 -0.00054 0.00077 0.00309
Cu7 0.00011 0.00004 -0.00748
Cu8 0.00003 -0.00046 0.00325

Cu6 moved by 0.00002 -0.01500 0.00000
O1 0.00009 0.00024 -0.00013
O2 0.00000 0.00070 -0.00038
O3 -0.00031 -0.00112 0.00039
O4 0.00032 -0.00016 -0.00045
O5 -0.00013 -0.00031 -0.00122
O6 -0.00042 -0.00031 0.00015
O7 0.00029 0.00006 0.00019
O8 -0.00023 -0.00062 -0.00013
O9 0.00002 0.00054 0.00060
O10 0.00032 -0.00015 0.00065
O11 0.00095 -0.00093 0.00074
O12 -0.00014 0.00052 0.00016
O13 -0.00012 0.00001 -0.00003
O14 -0.00082 -0.00024 -0.00032
O15 0.00057 -0.00937 0.00178
O16 -0.00027 -0.00060 -0.00081
O17 0.00001 0.00019 -0.00014
O18 0.00021 -0.00907 0.00085
O19 -0.00003 -0.00017 0.00028
O20 -0.00008 0.00039 -0.00035
O21 0.00006 -0.00015 0.00061
O22 -0.00010 -0.00012 0.00024
O23 0.00031 -0.00047 -0.00025
O24 -0.00027 -0.00008 0.00006
Fe1 -0.00020 -0.00037 0.00005
Fe2 -0.00024 -0.00090 0.00352
Fe3 -0.00014 -0.00019 -0.00034
Fe4 -0.00058 -0.00022 -0.00026
Fe5 -0.00016 0.00006 -0.00240
Fe6 0.00077 -0.00028 0.00030
Fe7 0.00020 0.00025 0.00237
Fe8 0.00003 0.00009 0.00037
Ni1 0.00026 -0.00001 -0.00062
Ni2 -0.00018 0.00039 0.00018
Ni3 -0.00028 0.00004 0.00054
Ni4 0.00011 0.00016 -0.00003
Ni5 -0.00002 -0.00050 -0.00007
Ni6 0.00009 0.00039 -0.00031
Ni7 -0.00036 0.00048 -0.00291
Ni8 0.00001 0.00035 0.00004
Cu1 -0.00006 -0.00020 0.00016
Cu2 0.00145 0.00078 0.00002
Cu3 -0.00034 0.00026 -0.00005
Cu4 -0.00108 -0.00055 -0.00007
Cu5 0.00036 -0.00004 0.00005
Cu6 -0.00014 0.01908 -0.00311
Cu7 0.00028 0.00000 0.00002
Cu8 -0.00007 0.00230 0.00007

Cu6 moved by -0.00002 0.01500 0.00000
O1 0.00008 0.00041 -0.00005
O2 -0.00003 0.00066 -0.00030
O3 0.00111 -0.00084 0.00012
O4 -0.00005 -0.00089 -0.00011
O5 0.00108 0.00070 0.00085
O6 0.00055 -0.00030 0.00043
O7 0.00039 0.00004 0.00025
O8 -0.00021 -0.00064 -0.00012
O9 -0.00045 0.00042 -0.00002
O10 -0.00059 0.00048 -0.00111
O11 -0.00033 0.00030 -0.00125
O12 -0.00095 0.00051 0.00040
O13 -0.00021 0.00001 0.00000
O14 -0.00082 -0.00021 -0.00029
O15 0.00108 0.00764 -0.00120
O16 0.00067 0.00045 0.00095
O17 0.00012 -0.00087 -0.00012
O18 0.00015 0.00810 -0.00022
O19 -0.00002 -0.00034 0.00030
O20 -0.00009 0.00034 -0.00030
O21 -0.00021 0.00083 -0.00004
O22 -0.00014 0.00074 -0.00020
O23 0.00028 0.00104 -0.00020
O24 -0.00033 0.00145 0.00049
Fe1 -0.00021 -0.00032 -0.00002
Fe2 0.00090 0.00118 -0.00311
Fe3 0.00028 0.00007 -0.00032
Fe4 -0.00055 -0.00023 -0.00031
Fe5 0.00002 0.00016 0.00251
Fe6 -0.00091 -0.00066 -0.00029
Fe7 -0.00027 -0.00052 -0.00263
Fe8 -0.00008 -0.00001 0.00016
Ni1 -0.00008 0.00019 -0.00078
Ni2 -0.00004 0.00010 0.00043
Ni3 -0.00002 0.00003 0.00062
Ni4 0.00010 0.00017 -0.00008
Ni5 -0.00004 -0.00009 -0.00020
Ni6 0.00009 0.00036 -0.00034
Ni7 0.00028 -0.00038 0.00310
Ni8 0.00005 -0.00004 -0.00004
Cu1 0.00002 -0.00012 -0.00013
Cu2 -0.00185 0.00090 -0.00010
Cu3 -0.00042 0.00034 0.00015
Cu4 0.00199 -0.00037 0.00010
Cu5 0.00037 -0.00010 0.00001
Cu6 -0.00125 -0.01751 0.00299
Cu7 0.00027 0.00013 -0.00002
Cu8 0.00018 -0.00320 0.00003

Cu6 moved by -0.01299 0.00751 0.00000
O1 0.00002 0.00037 -0.00004
O2 -0.00002 0.00068 -0.00032
O3 -0.00008 -0.00153 0.00010
O4 -0.00058 -0.00068 0.00061
O5 0.00090 -0.00011 -0.00017
O6 -0.00018 -0.00072 0.00045
O7 0.00041 0.00000 0.00024
O8 -0.00021 -0.00065 -0.00012
O9 -0.00059 0.00083 -0.00010
O10 -0.00014 0.00073 -0.00110
O11 0.00009 0.00055 -0.00124
O12 -0.00118 0.00092 0.00055
O13 -0.00014 0.00005 0.00001
O14 -0.00081 -0.00022 -0.00026
O15 -0.00668 0.00315 -0.00135
O16 0.00060 -0.00009 0.00025
O17 -0.00068 -0.00063 0.00092
O18 -0.00723 0.00385 -0.00036
O19 -0.00004 -0.00030 0.00032
O20 -0.00008 0.00035 -0.00029
O21 0.00008 0.00051 0.00000
O22 -0.00050 0.00053 -0.00020
O23 -0.00034 0.00068 -0.00019
O24 -0.00009 0.00104 0.00035
Fe1 -0.00023 -0.00033 -0.00003
Fe2 0.00096 0.00076 -0.00013
Fe3 0.00057 -0.00007 -0.00286
Fe4 -0.00054 -0.00023 -0.00032
Fe5 -0.00024 0.00002 0.00250
Fe6 -0.00137 -0.00039 -0.00332
Fe7 -0.00028 -0.00023 -0.00009
Fe8 0.00011 0.00009 0.00015
Ni1 0.00009 0.00029 -0.00078
Ni2 -0.00005 0.00009 0.00043
Ni3 0.00001 -0.00008 0.00054
Ni4 0.00011 0.00017 -0.00009
Ni5 -0.00020 -0.00018 -0.00020
Ni6 0.00008 0.00036 -0.00034
Ni7 0.00025 -0.00043 0.00310
Ni8 -0.00002 0.00003 0.00003
Cu1 0.00000 -0.00018 -0.00001
Cu2 0.00058 0.00231 -0.00008
Cu3 -0.00040 0.00036 0.00015
Cu4 0.00279 -0.00196 0.00002
Cu5 0.00031 -0.00008 -0.00012
Cu6 0.01545 -0.00788 0.00325
Cu7 0.00022 0.00010 -0.00002
Cu8 -0.00080 -0.00174 0.00014

Cu6 moved by 0.01299 -0.00751 0.00000
O1 0.00016 0.00028 -0.00014
O2 -0.00001 0.00068 -0.00037
O3 0.00087 -0.00043 0.00041
O4 0.00085 -0.00036 -0.00118
O5 0.00004 0.00051 -0.00021
O6 0.00032 0.00012 0.00013
O7 0.00027 0.00009 0.00020
O8 -0.00023 -0.00062 -0.00013
O9 0.00017 0.00009 0.00060
O10 -0.00010 -0.00038 0.00064
O11 0.00051 -0.00118 0.00073
O12 0.00009 0.00011 0.00008
O13 -0.00019 -0.00003 -0.00004
O14 -0.00082 -0.00024 -0.00035
O15 0.00829 -0.00490 0.00193
O16 -0.00019 -0.00007 -0.00011
O17 0.00081 -0.00007 -0.00116
O18 0.00766 -0.00478 0.00098
O19 0.00000 -0.00021 0.00026
O20 -0.00009 0.00038 -0.00036
O21 -0.00026 0.00019 0.00065
O22 0.00023 0.00008 0.00023
O23 0.00095 -0.00010 -0.00026
O24 -0.00050 0.00033 0.00012
Fe1 -0.00018 -0.00036 0.00006
Fe2 -0.00024 -0.00055 0.00045
Fe3 -0.00041 -0.00011 0.00213
Fe4 -0.00059 -0.00021 -0.00024
Fe5 -0.00002 0.00013 -0.00240
Fe6 0.00120 -0.00046 0.00341
Fe7 0.00016 0.00002 -0.00010
Fe8 -0.00007 0.00005 0.00039
Ni1 0.00009 -0.00011 -0.00061
Ni2 -0.00022 0.00037 0.00017
Ni3 -0.00031 0.00015 0.00062
Ni4 0.00010 0.00016 -0.00002
Ni5 0.00015 -0.00040 -0.00006
Ni6 0.00009 0.00038 -0.00031
Ni7 -0.00024 0.00059 -0.00291
Ni8 0.00009 0.00027 -0.00004
Cu1 -0.00005 -0.00014 0.00004
Cu2 -0.00099 -0.00063 -0.00001
Cu3 -0.00036 0.00024 -0.00005
Cu4 -0.00191 0.00105 0.00001
Cu5 0.00042 -0.00006 0.00018
Cu6 -0.01685 0.00945 -0.00337
Cu7 0.00033 0.00003 0.00003
Cu8 0.00090 0.00080 -0.00004

Cu6 moved by 0.00157 0.00000 -0.01492
O1 0.00022 0.00046 0.00408
O2 -0.00030 0.00022 0.00334
O3 0.00032 -0.00045 -0.00392
O4 -0.00149 -0.00071 0.00399
O5 0.00156 0.00222 0.00390
O6 -0.00005 0.00011 -0.00429
O7 0.00045 0.00028 0.00422
O8 -0.00005 -0.00025 0.00353
O9 0.00050 -0.00059 -0.00393
O10 0.00074 -0.00151 0.00405
O11 0.00142 -0.00233 0.00381
O12 -0.00072 0.00014 -0.00436
O13 -0.00027 -0.00029 0.00380
O14 -0.00063 0.00014 0.00335
O15 0.00152 -0.00051 -0.13941
O16 0.00115 0.00133 0.00447
O17 -0.00210 -0.00033 0.00375
O18 0.00131 -0.00119 -0.16105
O19 -0.00022 -0.00046 0.00409
O20 -0.00038 -0.00008 0.00338
O21 0.00041 -0.00069 -0.00389
O22 0.00012 -0.00001 0.00367
O23 0.00038 0.00026 0.00300
O24 0.00007 0.00074 -0.00441
Fe1 0.00000 -0.00004 -0.00536
Fe2 0.00706 0.01177 -0.00963
Fe3 -0.01202 -0.00005 -0.00919
Fe4 -0.00032 0.00008 -0.00569
Fe5 0.00596 -0.01034 -0.00913
Fe6 -0.01358 -0.00043 -0.00924
Fe7 0.00602 0.01038 -0.00943
Fe8 -0.00002 0.00002 0.00022
Ni1 -0.00006 0.00030 -0.00430
Ni2 -0.00013 0.00027 -0.00071
Ni3 -0.00020 -0.00002 -0.00306
Ni4 0.00005 -0.00002 -0.00303
Ni5 -0.00003 -0.00022 -0.00416
Ni6 0.00003 0.00017 -0.00324
Ni7 0.00362 -0.00622 -0.00719
Ni8 0.00014 0.00014 -0.00373
Cu1 0.00006 0.00000 -0.00317
Cu2 -0.00044 0.00069 0.00730
Cu3 -0.00032 0.00014 -0.00309
Cu4 0.00024 -0.00033 0.00749
Cu5 0.00021 -0.00008 -0.00309
Cu6 -0.00081 -0.00212 0.34193
Cu7 0.00029 0.00008 -0.00319
Cu8 0.00023 -0.00051 0.00753

Cu6 moved by -0.00157 0.00000 0.01492
O1 -0.00005 0.00019 -0.00426
O2 0.00027 0.00114 -0.00402
O3 0.00048 -0.00153 0.00460
O4 0.00181 -0.00032 -0.00457
O5 -0.00060 -0.00176 -0.00425
O6 0.00018 -0.00070 0.00469
O7 0.00023 -0.00018 -0.00378
O8 -0.00039 -0.00102 -0.00379
O9 -0.00094 0.00159 0.00468
O10 -0.00101 0.00190 -0.00451
O11 -0.00079 0.00165 -0.00430
O12 -0.00038 0.00088 0.00475
O13 -0.00006 0.00031 -0.00383
O14 -0.00100 -0.00059 -0.00396
O15 0.00048 -0.00142 0.15321
O16 -0.00076 -0.00152 -0.00435
O17 0.00217 -0.00035 -0.00397
O18 -0.00114 0.00018 0.14777
O19 0.00018 -0.00005 -0.00351
O20 0.00021 0.00081 -0.00403
O21 -0.00061 0.00142 0.00471
O22 -0.00038 0.00063 -0.00361
O23 0.00022 0.00032 -0.00347
O24 -0.00066 0.00063 0.00471
Fe1 -0.00041 -0.00065 0.00539
Fe2 -0.00652 -0.01190 0.01015
Fe3 0.01182 -0.00007 0.00833
Fe4 -0.00081 -0.00053 0.00512
Fe5 -0.00598 0.01021 0.00909
Fe6 0.01382 -0.00051 0.00943
Fe7 -0.00596 -0.01029 0.00901
Fe8 0.00002 0.00007 0.00041
Ni1 0.00024 -0.00013 0.00290
Ni2 -0.00012 0.00022 0.00128
Ni3 -0.00010 0.00010 0.00421
Ni4 0.00016 0.00035 0.00292
Ni5 -0.00002 -0.00037 0.00391
Ni6 0.00015 0.00057 0.00259
Ni7 -0.00377 0.00656 0.00751
Ni8 -0.00008 0.00016 0.00372
Cu1 -0.00010 -0.00032 0.00320
Cu2 0.00004 0.00099 -0.00738
Cu3 -0.00044 0.00046 0.00319
Cu4 0.00068 -0.00060 -0.00746
Cu5 0.00052 -0.00005 0.00314
Cu6 -0.00080 0.00407 -0.34135
Cu7 0.00026 0.00005 0.00320
Cu8 -0.00012 -0.00045 -0.00742

Cu7 moved by 0.00002 -0.01500 0.00000
O1 0.00041 0.00078 -0.00039
O2 0.00030 0.00086 -0.00013
O3 0.00039 -0.00099 0.00031
O4 0.00017 -0.00060 -0.00033
O5 0.00099 0.00020 -0.00027
O6 0.00071 -0.00094 0.00124
O7 0.00079 -0.00023 0.00096
O8 -0.00093 -0.00057 0.00017
O9 -0.00021 0.00050 0.00030
O10 -0.00018 0.00021 -0.00026
O11 -0.00029 -0.00036 -0.00051
O12 -0.00115 0.00002 -0.00082
O13 -0.00059 -0.00045 -0.00067
O14 -0.00062 -0.00144 0.00017
O15 0.00079 -0.00080 0.00039
O16 0.00024 -0.00010 0.00006
O17 0.00010 -0.00134 -0.00042
O18 0.00020 -0.00122 0.00014
O19 -0.00004 -0.00075 0.00058
O20 0.00012 -0.00962 0.00166
O21 -0.00010 0.00035 0.00036
O22 -0.00014 0.00039 0.00002
O23 0.00037 -0.00950 0.00018
O24 -0.00036 0.00120 0.00018
Fe1 -0.00039 -0.00051 -0.00023
Fe2 0.00029 0.00001 0.00020
Fe3 -0.00028 -0.00028 -0.00034
Fe4 -0.00147 -0.00170 0.00314
Fe5 -0.00023 -0.00010 -0.00225
Fe6 0.00005 -0.00045 0.00005
Fe7 0.00030 0.00045 0.00229
Fe8 0.00007 0.00018 0.00046
Ni1 -0.00004 0.00012 -0.00074
Ni2 -0.00012 0.00023 0.00030
Ni3 -0.00002 -0.00008 0.00067
Ni4 -0.00022 0.00083 -0.00316
Ni5 -0.00005 -0.00012 -0.00009
Ni6 0.00050 0.00017 -0.00028
Ni7 -0.00004 0.00010 0.00010
Ni8 0.00006 -0.00005 0.00008
Cu1 -0.00167 -0.00029 -0.00006
Cu2 -0.00016 0.00079 -0.00015
Cu3 0.00140 0.00017 0.00010
Cu4 0.00042 -0.00051 0.00016
Cu5 0.00021 0.00269 0.00003
Cu6 -0.00069 0.00072 -0.00001
Cu7 0.00099 0.02262 -0.00329
Cu8 0.00005 -0.00045 0.00007

Cu7 moved by -0.00002 0.01500 0.00000
O1 -0.00019 -0.00013 0.00019
O2 -0.00033 0.00051 -0.00046
O3 0.00042 -0.00100 0.00031
O4 0.00014 -0.00044 -0.00025
O5 -0.00004 0.00025 -0.00020
O6 -0.00057 0.00029 -0.00077
O7 -0.00013 0.00038 -0.00053
O8 0.00053 -0.00070 -0.00032
O9 -0.00024 0.00050 0.00038
O10 -0.00010 0.00018 -0.00021
O11 0.00092 -0.00031 -0.00010
O12 0.00007 0.00105 0.00127
O13 0.00025 0.00043 0.00064
O14 -0.00104 0.00104 -0.00062
O15 0.00078 -0.00084 0.00042
O16 0.00015 -0.00009 0.00007
O17 0.00000 0.00067 0.00001
O18 0.00020 0.00028 0.00017
O19 -0.00001 0.00025 0.00000
O20 -0.00028 0.01045 -0.00197
O21 -0.00010 0.00038 0.00039
O22 -0.00012 0.00024 0.00003
O23 0.00027 0.01011 -0.00088
O24 -0.00027 0.00017 0.00021
Fe1 -0.00008 -0.00017 0.00016
Fe2 0.00032 -0.00001 0.00016
Fe3 -0.00001 0.00016 -0.00041
Fe4 0.00026 0.00096 -0.00373
Fe5 0.00020 -0.00015 0.00241
Fe6 0.00006 -0.00050 0.00000
Fe7 -0.00026 -0.00025 -0.00250
Fe8 -0.00001 -0.00010 0.00026
Ni1 0.00022 0.00006 -0.00066
Ni2 -0.00013 0.00026 0.00026
Ni3 -0.00028 0.00015 0.00048
Ni4 0.00042 -0.00039 0.00301
Ni5 -0.00001 -0.00047 -0.00017
Ni6 -0.00020 0.00058 -0.00035
Ni7 -0.00005 0.00012 0.00005
Ni8 0.00000 0.00035 -0.00008
Cu1 0.00163 -0.00002 0.00009
Cu2 -0.00024 0.00089 0.00007
Cu3 -0.00216 0.00042 -0.00001
Cu4 0.00050 -0.00042 -0.00012
Cu5 0.00052 -0.00286 0.00003
Cu6 -0.00070 0.00085 -0.00004
Cu7 -0.00044 -0.02250 0.00325
Cu8 0.00005 -0.00050 0.00004

Cu7 moved by -0.01299 0.00751 0.00000
O1 -0.00067 0.00009 0.00091
O2 -0.00037 0.00089 -0.00026
O3 0.00041 -0.00100 0.00028
O4 0.00007 -0.00047 -0.00029
O5 -0.00032 0.00069 -0.00026
O6 -0.00010 0.00052 -0.00079
O7 0.00016 0.00080 -0.00071
O8 -0.00063 -0.00116 0.00005
O9 -0.00023 0.00051 0.00033
O10 -0.00006 0.00015 -0.00024
O11 0.00001 -0.00079 -0.00030
O12 -0.00008 0.00026 0.00023
O13 0.00009 -0.00019 -0.00005
O14 -0.00060 0.00035 -0.00043
O15 0.00079 -0.00083 0.00041
O16 0.00023 -0.00006 0.00006
O17 0.00027 0.00014 -0.00015
O18 -0.00047 -0.00010 0.00015
O19 -0.00038 -0.00001 0.00027
O20 -0.00876 0.00542 -0.00022
O21 -0.00010 0.00038 0.00040
O22 -0.00016 0.00027 0.00002
O23 -0.00818 0.00522 -0.00013
O24 -0.00111 0.00042 0.00120
Fe1 -0.00019 -0.00033 0.00000
Fe2 0.00032 -0.00001 0.00019
Fe3 0.00010 0.00003 -0.00272
Fe4 -0.00038 -0.00013 -0.00040
Fe5 0.00010 -0.00035 0.00243
Fe6 0.00004 -0.00048 0.00004
Fe7 -0.00010 0.00015 -0.00015
Fe8 0.00005 -0.00002 0.00036
Ni1 0.00029 -0.00003 -0.00071
Ni2 -0.00013 0.00025 0.00028
Ni3 -0.00009 0.00024 0.00052
Ni4 -0.00003 -0.00023 0.00305
Ni5 -0.00015 -0.00040 -0.00005
Ni6 0.00030 0.00063 -0.00334
Ni7 -0.00004 0.00012 0.00007
Ni8 -0.00018 0.00026 0.00001
Cu1 0.00234 -0.00151 -0.00002
Cu2 -0.00022 0.00090 0.00009
Cu3 0.00027 0.00166 -0.00003
Cu4 0.00049 -0.00048 0.00002
Cu5 -0.00047 -0.00135 0.00008
Cu6 -0.00075 0.00082 -0.00002
Cu7 0.01856 -0.01059 -0.00011
Cu8 -0.00001 -0.00049 -0.00007

Cu7 moved by 0.01299 -0.00751 0.00000
O1 0.00090 0.00055 -0.00110
O2 0.00033 0.00046 -0.00026
O3 0.00040 -0.00098 0.00033
O4 0.00025 -0.00057 -0.00028
O5 0.00127 -0.00025 -0.00028
O6 0.00026 -0.00115 0.00126
O7 0.00047 -0.00067 0.00115
O8 0.00022 -0.00011 -0.00020
O9 -0.00022 0.00049 0.00035
O10 -0.00022 0.00024 -0.00022
O11 0.00062 0.00012 -0.00032
O12 -0.00099 0.00080 0.00024
O13 -0.00045 0.00018 0.00001
O14 -0.00106 -0.00078 -0.00008
O15 0.00078 -0.00082 0.00040
O16 0.00016 -0.00013 0.00007
O17 -0.00019 -0.00082 -0.00020
O18 0.00085 -0.00085 0.00017
O19 0.00035 -0.00048 0.00032
O20 0.00868 -0.00455 -0.00009
O21 -0.00010 0.00036 0.00036
O22 -0.00011 0.00036 0.00003
O23 0.00878 -0.00466 -0.00056
O24 0.00047 0.00096 -0.00083
Fe1 -0.00018 -0.00028 -0.00008
Fe2 0.00028 0.00001 0.00017
Fe3 -0.00041 -0.00008 0.00204
Fe4 -0.00089 -0.00056 -0.00011
Fe5 -0.00001 0.00017 -0.00227
Fe6 0.00006 -0.00046 0.00001
Fe7 0.00020 0.00001 -0.00013
Fe8 -0.00007 0.00006 0.00037
Ni1 -0.00010 0.00021 -0.00069
Ni2 -0.00011 0.00024 0.00028
Ni3 -0.00020 -0.00017 0.00064
Ni4 0.00013 0.00062 -0.00320
Ni5 0.00009 -0.00018 -0.00020
Ni6 -0.00001 0.00006 0.00265
Ni7 -0.00005 0.00010 0.00008
Ni8 0.00024 0.00004 0.00000
Cu1 -0.00238 0.00120 0.00005
Cu2 -0.00018 0.00078 -0.00017
Cu3 -0.00103 -0.00106 0.00013
Cu4 0.00044 -0.00045 0.00001
Cu5 0.00120 0.00120 -0.00002
Cu6 -0.00064 0.00075 -0.00003
Cu7 -0.01801 0.01071 0.00003
Cu8 0.00011 -0.00046 0.00017

Cu7 moved by 0.00157 0.00000 -0.01492
O1 -0.00182 0.00023 0.00418
O2 -0.00014 0.00052 -0.00487
O3 0.00054 -0.00120 0.00399
O4 0.00001 -0.00035 0.00379
O5 0.00033 -0.00014 -0.00451
O6 0.00117 -0.00230 0.00436
O7 0.00135 -0.00170 0.00453
O8 -0.00129 -0.00059 -0.00476
O9 -0.00050 0.00094 0.00410
O10 -0.00005 0.00007 0.00382
O11 0.00021 0.00005 -0.00453
O12 0.00053 0.00249 0.00438
O13 0.00066 0.00136 0.00411
O14 -0.00026 -0.00136 -0.00493
O15 0.00090 -0.00106 0.00408
O16 0.00015 0.00006 0.00398
O17 0.00038 -0.00028 -0.00438
O18 0.00028 -0.00049 0.00345
O19 -0.00035 -0.00082 0.00410
O20 0.00023 -0.00026 -0.16351
O21 -0.00036 0.00085 0.00416
O22 -0.00011 0.00020 0.00411
O23 0.00160 0.00001 -0.14104
O24 -0.00240 0.00069 0.00416
Fe1 -0.00026 -0.00047 -0.00067
Fe2 0.00060 -0.00052 -0.00523
Fe3 -0.01185 -0.00004 -0.00900
Fe4 0.00721 0.01348 -0.01162
Fe5 0.00581 -0.01010 -0.00897
Fe6 0.00033 -0.00094 -0.00534
Fe7 0.00586 0.01013 -0.00919
Fe8 0.00000 0.00003 0.00009
Ni1 0.00004 0.00003 -0.00448
Ni2 -0.00023 0.00040 -0.00277
Ni3 -0.00026 0.00025 -0.00321
Ni4 0.00401 -0.00671 -0.00763
Ni5 0.00011 -0.00028 -0.00382
Ni6 -0.00769 0.00012 -0.00696
Ni7 -0.00012 0.00027 -0.00302
Ni8 0.00001 0.00021 -0.00436
Cu1 -0.00025 -0.00010 0.00763
Cu2 -0.00014 0.00074 -0.00324
Cu3 -0.00061 0.00027 0.00758
Cu4 0.00054 -0.00036 -0.00323
Cu5 0.00060 -0.00009 0.00752
Cu6 -0.00071 0.00080 -0.00323
Cu7 -0.00408 -0.00342 0.34357
Cu8 -0.00007 -0.00049 -0.00318

Cu7 moved by -0.00157 0.00000 0.01492
O1 0.00199 0.00041 -0.00436
O2 0.00010 0.00083 0.00410
O3 0.00027 -0.00079 -0.00337
O4 0.00030 -0.00069 -0.00436
O5 0.00063 0.00059 0.00421
O6 -0.00104 0.00170 -0.00390
O7 -0.00068 0.00179 -0.00409
O8 0.00089 -0.00067 0.00442
O9 0.00006 0.00006 -0.00342
O10 -0.00023 0.00031 -0.00428
O11 0.00041 -0.00073 0.00410
O12 -0.00164 -0.00148 -0.00393
O13 -0.00098 -0.00132 -0.00413
O14 -0.00138 0.00093 0.00424
O15 0.00067 -0.00059 -0.00327
O16 0.00024 -0.00025 -0.00384
O17 -0.00030 -0.00040 0.00421
O18 0.00011 -0.00045 -0.00312
O19 0.00031 0.00032 -0.00352
O20 -0.00050 0.00124 0.14910
O21 0.00016 -0.00011 -0.00340
O22 -0.00015 0.00042 -0.00406
O23 -0.00078 0.00060 0.15372
O24 0.00183 0.00067 -0.00379
Fe1 -0.00015 -0.00022 0.00072
Fe2 0.00000 0.00052 0.00558
Fe3 0.01189 -0.00007 0.00844
Fe4 -0.00827 -0.01380 0.01089
Fe5 -0.00595 0.01020 0.00927
Fe6 -0.00023 -0.00001 0.00538
Fe7 -0.00593 -0.01027 0.00912
Fe8 0.00000 0.00005 0.00054
Ni1 0.00014 0.00014 0.00309
Ni2 -0.00002 0.00009 0.00333
Ni3 -0.00004 -0.00017 0.00437
Ni4 -0.00374 0.00691 0.00735
Ni5 -0.00016 -0.00031 0.00357
Ni6 0.00773 0.00063 0.00617
Ni7 0.00003 -0.00005 0.00317
Ni8 0.00005 0.00010 0.00435
Cu1 0.00021 -0.00022 -0.00759
Cu2 -0.00026 0.00094 0.00315
Cu3 -0.00014 0.00033 -0.00748
Cu4 0.00038 -0.00057 0.00326
Cu5 0.00013 -0.00005 -0.00747
Cu6 -0.00069 0.00076 0.00317
Cu7 0.00450 0.00324 -0.34293
Cu8 0.00017 -0.00046 0.00328

Cu8 moved by 0.00002 -0.01500 0.00000
O1 0.00009 0.00040 -0.00008
O2 -0.00003 0.00068 -0.00031
O3 0.00111 -0.00097 0.00006
O4 0.00020 -0.00102 -0.00053
O5 0.00108 -0.00026 0.00085
O6 0.00066 -0.00032 0.00049
O7 0.00038 0.00006 0.00025
O8 -0.00020 -0.00063 -0.00013
O9 -0.00054 0.00067 0.00015
O10 -0.00057 -0.00009 -0.00098
O11 -0.00033 -0.00098 -0.00126
O12 -0.00107 0.00048 0.00030
O13 -0.00021 0.00000 -0.00001
O14 -0.00082 -0.00021 -0.00028
O15 0.00055 -0.00190 -0.00001
O16 0.00062 -0.00055 0.00070
O17 0.00003 -0.00110 -0.00009
O18 0.00015 -0.00146 0.00041
O19 -0.00004 -0.00033 0.00033
O20 -0.00009 0.00035 -0.00031
O21 -0.00019 -0.00948 -0.00122
O22 -0.00044 0.00078 0.00029
O23 0.00038 0.00080 -0.00023
O24 -0.00027 -0.00903 -0.00026
Fe1 -0.00020 -0.00032 -0.00001
Fe2 0.00118 -0.00150 -0.00337
Fe3 -0.00011 0.00009 -0.00049
Fe4 -0.00055 -0.00021 -0.00030
Fe5 0.00012 -0.00011 0.00242
Fe6 0.00024 -0.00067 0.00024
Fe7 -0.00036 0.00050 -0.00251
Fe8 0.00028 -0.00019 0.00036
Ni1 -0.00003 -0.00002 -0.00079
Ni2 -0.00052 0.00006 0.00027
Ni3 -0.00002 0.00006 0.00062
Ni4 0.00010 0.00016 -0.00008
Ni5 -0.00003 -0.00011 -0.00014
Ni6 0.00009 0.00036 -0.00034
Ni7 0.00019 0.00076 0.00314
Ni8 0.00000 -0.00004 -0.00009
Cu1 0.00002 -0.00020 -0.00013
Cu2 -0.00199 0.00075 -0.00011
Cu3 -0.00042 0.00025 0.00016
Cu4 0.00208 -0.00062 0.00009
Cu5 0.00036 -0.00013 0.00001
Cu6 -0.00057 0.00351 -0.00005
Cu7 0.00028 0.00009 -0.00001
Cu8 -0.00066 0.02178 0.00298

Cu8 moved by -0.00002 0.01500 0.00000
O1 0.00008 0.00025 -0.00010
O2 0.00000 0.00068 -0.00038
O3 -0.00034 -0.00102 0.00045
O4 0.00011 -0.00002 -0.00005
O5 -0.00014 0.00078 -0.00121
O6 -0.00053 -0.00026 0.00008
O7 0.00030 0.00004 0.00020
O8 -0.00023 -0.00064 -0.00013
O9 0.00009 0.00033 0.00044
O10 0.00032 0.00053 0.00052
O11 0.00095 0.00024 0.00075
O12 -0.00002 0.00052 0.00026
O13 -0.00012 0.00002 -0.00002
O14 -0.00081 -0.00025 -0.00032
O15 0.00104 0.00031 0.00066
O16 -0.00022 0.00032 -0.00058
O17 0.00004 0.00042 -0.00015
O18 0.00021 0.00053 0.00007
O19 -0.00001 -0.00018 0.00026
O20 -0.00008 0.00038 -0.00034
O21 -0.00002 0.01032 0.00166
O22 0.00012 -0.00015 -0.00022
O23 0.00028 -0.00022 -0.00024
O24 -0.00035 0.01043 0.00088
Fe1 -0.00021 -0.00037 0.00004
Fe2 -0.00049 0.00119 0.00373
Fe3 -0.00002 -0.00020 -0.00031
Fe4 -0.00058 -0.00023 -0.00027
Fe5 -0.00026 -0.00013 -0.00231
Fe6 -0.00008 -0.00026 -0.00010
Fe7 0.00030 -0.00031 0.00224
Fe8 -0.00006 0.00027 0.00031
Ni1 0.00021 0.00019 -0.00060
Ni2 0.00015 0.00043 0.00027
Ni3 -0.00028 0.00002 0.00054
Ni4 0.00011 0.00017 -0.00003
Ni5 -0.00002 -0.00048 -0.00012
Ni6 0.00009 0.00039 -0.00031
Ni7 -0.00027 -0.00043 -0.00295
Ni8 0.00006 0.00035 0.00007
Cu1 -0.00006 -0.00011 0.00015
Cu2 0.00160 0.00092 0.00003
Cu3 -0.00034 0.00035 -0.00006
Cu4 -0.00116 -0.00031 -0.00006
Cu5 0.00037 -0.00001 0.00004
Cu6 -0.00082 -0.00199 -0.00001
Cu7 0.00027 0.00004 0.00002
Cu8 0.00077 -0.02273 -0.00283

Cu8 moved by -0.01299 0.00751 0.00000
O1 0.00005 0.00029 -0.00010
O2 -0.00001 0.00067 -0.00039
O3 -0.00070 -0.00065 0.00057
O4 -0.00026 -0.00024 -0.00006
O5 0.00031 0.00104 -0.00122
O6 -0.00081 0.00019 0.00014
O7 0.00037 0.00008 0.00019
O8 -0.00023 -0.00063 -0.00016
O9 -0.00023 0.00015 0.00044
O10 0.00014 -0.00028 -0.00049
O11 0.00077 -0.00058 -0.00028
O12 -0.00083 0.00005 0.00025
O13 -0.00009 -0.00002 -0.00003
O14 -0.00081 -0.00024 -0.00032
O15 0.00118 -0.00019 0.00056
O16 0.00002 0.00046 -0.00059
O17 -0.00062 0.00004 -0.00015
O18 0.00046 0.00005 0.00002
O19 -0.00009 -0.00023 0.00024
O20 -0.00008 0.00037 -0.00032
O21 -0.00873 0.00526 0.00179
O22 -0.00064 0.00010 0.00077
O23 -0.00051 0.00004 0.00078
O24 -0.00873 0.00560 0.00103
Fe1 -0.00022 -0.00036 0.00006
Fe2 -0.00033 0.00132 0.00376
Fe3 0.00007 -0.00015 -0.00031
Fe4 -0.00056 -0.00021 -0.00026
Fe5 -0.00023 0.00017 0.00008
Fe6 -0.00006 -0.00026 -0.00011
Fe7 0.00010 -0.00041 0.00225
Fe8 0.00022 0.00016 -0.00207
Ni1 0.00025 -0.00001 -0.00068
Ni2 0.00047 0.00018 -0.00271
Ni3 -0.00007 0.00014 0.00055
Ni4 0.00011 0.00016 -0.00003
Ni5 -0.00017 -0.00034 -0.00003
Ni6 0.00008 0.00038 -0.00031
Ni7 -0.00035 -0.00005 0.00008
Ni8 -0.00015 0.00023 0.00008
Cu1 -0.00004 -0.00010 0.00016
Cu2 0.00230 -0.00046 -0.00005
Cu3 -0.00035 0.00029 0.00007
Cu4 0.00114 0.00101 -0.00009
Cu5 0.00031 -0.00004 0.00005
Cu6 -0.00167 -0.00071 0.00004
Cu7 0.00021 0.00005 -0.00010
Cu8 0.01894 -0.01221 -0.00310

Cu8 moved by 0.01299 -0.00751 0.00000
O1 0.00012 0.00036 -0.00008
O2 -0.00003 0.00069 -0.00030
O3 0.00145 -0.00133 -0.00011
O4 0.00057 -0.00081 -0.00052
O5 0.00062 -0.00054 0.00086
O6 0.00095 -0.00076 0.00050
O7 0.00030 0.00002 0.00025
O8 -0.00021 -0.00064 -0.00010
O9 -0.00021 0.00086 0.00014
O10 -0.00039 0.00071 0.00004
O11 -0.00016 -0.00015 -0.00025
O12 -0.00027 0.00095 0.00031
O13 -0.00024 0.00004 0.00000
O14 -0.00083 -0.00022 -0.00028
O15 0.00041 -0.00143 0.00015
O16 0.00040 -0.00068 0.00071
O17 0.00071 -0.00071 -0.00009
O18 -0.00009 -0.00099 0.00041
O19 0.00005 -0.00028 0.00034
O20 -0.00009 0.00036 -0.00032
O21 0.00844 -0.00447 -0.00135
O22 0.00032 0.00053 -0.00071
O23 0.00117 0.00052 -0.00122
O24 0.00814 -0.00418 -0.00041
Fe1 -0.00019 -0.00033 -0.00002
Fe2 0.00115 -0.00155 -0.00339
Fe3 -0.00012 0.00008 -0.00050
Fe4 -0.00057 -0.00023 -0.00031
Fe5 0.00004 -0.00036 0.00010
Fe6 0.00013 -0.00073 0.00025
Fe7 -0.00027 0.00055 -0.00252
Fe8 0.00001 -0.00014 0.00268
Ni1 -0.00007 0.00017 -0.00071
Ni2 -0.00081 0.00036 0.00331
Ni3 -0.00023 -0.00006 0.00061
Ni4 0.00010 0.00016 -0.00008
Ni5 0.00013 -0.00025 -0.00022
Ni6 0.00010 0.00037 -0.00034
Ni7 0.00032 0.00038 0.00005
Ni8 0.00021 0.00008 -0.00010
Cu1 -0.00001 -0.00021 -0.00013
Cu2 -0.00267 0.00212 -0.00003
Cu3 -0.00040 0.00031 0.00003
Cu4 -0.00021 -0.00194 0.00012
Cu5 0.00042 -0.00010 0.00001
Cu6 0.00028 0.00227 -0.00009
Cu7 0.00034 0.00008 0.00011
Cu8 -0.01883 0.01126 0.00324

Cu8 moved by 0.00157 0.00000 -0.01492
O1 0.00014 0.00042 0.00400
O2 -0.00030 0.00029 0.00340
O3 -0.00083 -0.00099 -0.00416
O4 -0.00015 0.00002 0.00347
O5 0.00157 -0.00177 0.00396
O6 -0.00002 -0.00070 -0.00412
O7 0.00045 0.00018 0.00426
O8 -0.00005 -0.00031 0.00359
O9 -0.00037 0.00074 -0.00395
O10 0.00092 0.00205 0.00417
O11 0.00141 0.00165 0.00388
O12 -0.00070 0.00089 -0.00416
O13 -0.00023 -0.00019 0.00388
O14 -0.00068 0.00014 0.00341
O15 0.00138 0.00028 -0.00404
O16 0.00101 -0.00146 0.00414
O17 0.00012 -0.00034 0.00315
O18 0.00055 -0.00053 -0.00417
O19 -0.00020 -0.00045 0.00434
O20 -0.00035 -0.00008 0.00345
O21 0.00053 0.00163 -0.14752
O22 -0.00209 0.00033 0.00427
O23 -0.00181 0.00028 0.00375
O24 0.00055 0.00115 -0.15347
Fe1 0.00003 -0.00002 -0.00542
Fe2 0.00825 -0.01377 -0.01134
Fe3 -0.00003 -0.00009 -0.00058
Fe4 -0.00030 0.00014 -0.00578
Fe5 0.00584 0.01023 -0.00916
Fe6 -0.00003 -0.00041 -0.00075
Fe7 0.00593 -0.01024 -0.00933
Fe8 -0.01190 0.00009 -0.00846
Ni1 0.00001 -0.00005 -0.00443
Ni2 -0.00799 0.00031 -0.00644
Ni3 -0.00023 0.00017 -0.00322
Ni4 0.00005 -0.00005 -0.00309
Ni5 0.00015 -0.00029 -0.00379
Ni6 0.00000 0.00016 -0.00330
Ni7 0.00387 0.00689 -0.00724
Ni8 0.00001 0.00019 -0.00434
Cu1 0.00006 -0.00026 -0.00323
Cu2 -0.00045 0.00089 0.00744
Cu3 -0.00032 0.00039 -0.00314
Cu4 0.00025 -0.00053 0.00758
Cu5 0.00035 -0.00009 -0.00317
Cu6 -0.00047 0.00082 0.00745
Cu7 0.00015 0.00008 -0.00322
Cu8 -0.00415 0.00233 0.34145

Cu8 moved by -0.00157 0.00000 0.01492
O1 0.00003 0.00023 -0.00418
O2 0.00027 0.00107 -0.00409
O3 0.00161 -0.00099 0.00486
O4 0.00046 -0.00105 -0.00404
O5 -0.00060 0.00222 -0.00432
O6 0.00016 0.00010 0.00452
O7 0.00023 -0.00008 -0.00383
O8 -0.00039 -0.00095 -0.00385
O9 -0.00008 0.00025 0.00472
O10 -0.00119 -0.00167 -0.00464
O11 -0.00077 -0.00233 -0.00438
O12 -0.00039 0.00012 0.00455
O13 -0.00010 0.00021 -0.00391
O14 -0.00095 -0.00059 -0.00403
O15 0.00020 -0.00191 0.00493
O16 -0.00063 0.00129 -0.00402
O17 -0.00005 -0.00034 -0.00341
O18 -0.00017 -0.00041 0.00442
O19 0.00015 -0.00006 -0.00376
O20 0.00018 0.00081 -0.00409
O21 -0.00065 -0.00064 0.16194
O22 0.00183 0.00029 -0.00423
O23 0.00241 0.00030 -0.00419
O24 -0.00137 0.00026 0.14074
Fe1 -0.00044 -0.00067 0.00546
Fe2 -0.00771 0.01389 0.01186
Fe3 -0.00004 -0.00003 -0.00012
Fe4 -0.00083 -0.00058 0.00522
Fe5 -0.00587 -0.01013 0.00912
Fe6 0.00013 -0.00053 0.00078
Fe7 -0.00588 0.01009 0.00892
Fe8 0.01179 -0.00001 0.00894
Ni1 0.00018 0.00022 0.00304
Ni2 0.00788 0.00018 0.00715
Ni3 -0.00007 -0.00010 0.00438
Ni4 0.00016 0.00038 0.00298
Ni5 -0.00021 -0.00030 0.00354
Ni6 0.00017 0.00059 0.00265
Ni7 -0.00403 -0.00680 0.00756
Ni8 0.00005 0.00011 0.00434
Cu1 -0.00010 -0.00006 0.00326
Cu2 0.00005 0.00079 -0.00752
Cu3 -0.00044 0.00021 0.00325
Cu4 0.00068 -0.00041 -0.00755
Cu5 0.00038 -0.00005 0.00323
Cu6 -0.00092 0.00075 -0.00751
Cu7 0.00040 0.00005 0.00323
Cu8 0.00442 -0.00360 -0.34191
```

### The modes' shifts

Each relaxed mode's eigenvector was applied to the two cells' dynamical matrices, which gives its frequency in each to first order and keeps the modes paired. The bulk modulus from the two cells is 3.9958/0.02400 = 166.5 GPa. For the highest mode the slope is (739.15 − 716.60)/3.9958 = 5.64 cm⁻¹ per GPa, and its Grüneisen parameter, the modulus times the slope over the frequency, is 166.5 × 5.64/727.8 = 1.29. An error bar is half the difference between the slopes from squeezing and from stretching, so it holds both the noise and the curvature.

| cm⁻¹ | Symmetry | Squeezed | Stretched | Slope (cm⁻¹ per GPa) | Grüneisen parameter | Kinetic energy and motion |
| --- | --- | --- | --- | --- | --- | --- |
| 26.06 | A | 23.14 | 28.57 | -1.36 ± 0.07 | -8.68 | Fe 44%, O 30%, Ni 20% |
| 26.30 | A | 23.41 | 28.79 | -1.35 ± 0.07 | -8.54 | Fe 44%, O 30%, Ni 20% |
| 56.20 | A | 57.26 | 55.32 | 0.48 ± 0.04 | 1.43 | Cu 95% |
| 56.96 | A | 58.12 | 55.99 | 0.53 ± 0.04 | 1.56 | Cu 95% |
| 57.12 | A | 58.28 | 56.14 | 0.54 ± 0.04 | 1.56 | Cu 96% |
| 62.64 | A | 63.36 | 62.04 | 0.33 ± 0.03 | 0.88 | Cu 92% |
| 62.77 | A | 63.50 | 62.15 | 0.34 ± 0.03 | 0.90 | Cu 92% |
| 63.74 | A | 64.50 | 63.08 | 0.36 ± 0.02 | 0.93 | Cu 85% |
| 64.39 | A | 65.27 | 63.61 | 0.42 ± 0.02 | 1.08 | Cu 84% |
| 65.31 | A | 66.03 | 64.65 | 0.35 ± 0.01 | 0.88 | Cu 71% |
| 73.72 | A | 73.30 | 74.12 | -0.21 ± 0.01 | -0.47 | Cu 99% |
| 74.47 | A | 74.03 | 74.88 | -0.21 ± 0.01 | -0.47 | Cu 99% |
| 76.30 | A | 75.94 | 76.66 | -0.18 ± 0.01 | -0.39 | Cu 98% |
| 76.68 | A | 76.33 | 77.03 | -0.17 ± 0.01 | -0.38 | Cu 98% |
| 79.30 | A | 79.09 | 79.49 | -0.10 ± 0.01 | -0.21 | Cu 97% |
| 79.77 | A | 79.57 | 79.97 | -0.10 ± 0.01 | -0.21 | Cu 97% |
| 93.02 | A | 91.70 | 94.24 | -0.64 ± 0.01 | -1.14 | Cu 65%, Fe 19% |
| 93.29 | A | 91.99 | 94.50 | -0.63 ± 0.01 | -1.12 | Cu 65%, Fe 18% |
| 97.15 | A | 97.18 | 97.04 | 0.03 ± 0.03 | 0.06 | Cu 36%, Fe 30%, Ni 20% |
| 98.59 | A | 98.61 | 98.49 | 0.03 ± 0.03 | 0.05 | Cu 35%, Fe 27%, Ni 24% |
| 136.18 | A | 139.54 | 132.85 | 1.68 ± 0.05 | 2.05 | Fe 41%, Ni 40%, O 16% |
| 141.63 | A | 144.90 | 138.33 | 1.64 ± 0.06 | 1.93 | Ni 52%, Fe 30%, O 16% |
| 146.24 | A | 147.10 | 145.42 | 0.42 ± 0.01 | 0.48 | Fe 62%, Cu 15% |
| 147.25 | A | 147.90 | 146.62 | 0.32 ± 0.01 | 0.36 | Fe 60%, Cu 17% |
| 148.52 | A | 148.48 | 148.59 | -0.03 ± 0.01 | -0.03 | Fe 60%, Cu 25% |
| 149.12 | A | 149.20 | 149.05 | 0.04 ± 0.01 | 0.04 | Fe 61%, Cu 22% |
| 152.49 | A | 153.85 | 151.09 | 0.69 ± 0.03 | 0.75 | Fe 63%, Ni 19% |
| 159.01 | A | 161.29 | 156.78 | 1.13 ± 0.02 | 1.18 | Ni 42%, Cu 33% |
| 159.93 | A | 162.40 | 157.51 | 1.22 ± 0.03 | 1.27 | Ni 39%, Fe 33%, O 15% |
| 161.71 | A | 163.54 | 159.91 | 0.91 ± 0.02 | 0.93 | Ni 56%, Fe 27%, O 16% |
| 163.10 | A | 164.75 | 161.50 | 0.81 ± 0.01 | 0.83 | Fe 65% |
| 165.11 | A | 166.76 | 163.50 | 0.82 ± 0.02 | 0.82 | Fe 61%, Cu 20% |
| 166.13 | A | 168.00 | 164.26 | 0.94 ± 0.03 | 0.94 | Ni 61%, Fe 21%, O 15% |
| 172.01 | A | 173.53 | 170.53 | 0.75 ± 0.01 | 0.73 | Ni 46%, Fe 27%, Cu 17% |
| 173.80 | A | 175.63 | 172.03 | 0.90 ± 0.02 | 0.86 | Ni 35%, Cu 28%, Fe 25% |
| 177.89 | A | 179.46 | 176.30 | 0.79 ± 0.03 | 0.74 | Ni 65%, Fe 17%, O 16% |
| 179.10 | A | 181.00 | 177.24 | 0.94 ± 0.02 | 0.87 | Ni 54%, Fe 28% |
| 182.66 | A | 184.58 | 180.80 | 0.95 ± 0.02 | 0.86 | Ni 53%, Fe 28% |
| 183.77 | A | 185.99 | 181.62 | 1.09 ± 0.02 | 0.99 | Ni 47%, Fe 25%, Cu 18% |
| 185.60 | A | 187.88 | 183.34 | 1.14 ± 0.03 | 1.02 | Ni 88% |
| 187.49 | A | 189.74 | 185.25 | 1.12 ± 0.03 | 1.00 | Ni 90% |
| 189.35 | A | 191.37 | 187.36 | 1.00 ± 0.03 | 0.88 | Ni 85% |
| 189.93 | A | 191.73 | 188.17 | 0.89 ± 0.02 | 0.78 | Fe 52%, Ni 24% |
| 190.14 | A | 191.81 | 188.51 | 0.83 ± 0.02 | 0.72 | Fe 53%, Ni 25% |
| 190.47 | A | 191.45 | 189.49 | 0.49 ± 0.02 | 0.43 | Fe 83% |
| 190.95 | A | 191.92 | 189.99 | 0.48 ± 0.02 | 0.42 | Fe 83% |
| 193.02 | A | 195.79 | 190.31 | 1.37 ± 0.02 | 1.18 | Ni 44%, Cu 30%, Fe 16% |
| 199.64 | A | 202.44 | 196.93 | 1.38 ± 0.02 | 1.15 | Cu 33%, Ni 31%, Fe 25% |
| 201.27 | A | 204.19 | 198.44 | 1.44 ± 0.02 | 1.19 | Cu 36%, Ni 31%, Fe 23% |
| 204.20 | A | 207.43 | 201.08 | 1.59 ± 0.02 | 1.30 | Ni 36%, Cu 32%, Fe 21% |
| 206.86 | A | 210.13 | 203.69 | 1.61 ± 0.03 | 1.30 | Cu 36%, Ni 33%, Fe 21% |
| 217.06 | A | 220.06 | 214.13 | 1.48 ± 0.03 | 1.14 | Ni 55%, Cu 28% |
| 219.92 | A | 222.97 | 216.94 | 1.51 ± 0.03 | 1.14 | Ni 65%, Cu 24% |
| 222.77 | A | 225.73 | 219.86 | 1.47 ± 0.03 | 1.10 | Ni 68%, Cu 20% |
| 268.16 | A | 273.44 | 262.96 | 2.62 ± 0.05 | 1.63 | Ni 83% |
| 270.21 | A | 275.52 | 264.99 | 2.63 ± 0.06 | 1.62 | Ni 83% |
| 272.13 | A | 277.09 | 267.24 | 2.47 ± 0.05 | 1.51 | Ni 85% |
| 285.41 | A | 290.08 | 280.81 | 2.32 ± 0.05 | 1.35 | Ni 42%, Fe 36% |
| 292.06 | A | 296.66 | 287.53 | 2.29 ± 0.05 | 1.30 | Cu 46%, Fe 26%, Ni 16% |
| 296.50 | A | 306.11 | 286.87 | 4.81 ± 0.14 | 2.70 | O 91%; stretches Fe–O |
| 297.20 | A | 306.38 | 288.03 | 4.59 ± 0.13 | 2.57 | O 82%; stretches Fe–O |
| 312.22 | A | 319.04 | 305.51 | 3.39 ± 0.07 | 1.81 | Ni 46%, O 27%, Fe 18% |
| 318.68 | A | 326.37 | 311.05 | 3.83 ± 0.10 | 2.00 | O 47%, Ni 32%, Fe 16% |
| 319.44 | A | 328.58 | 310.32 | 4.57 ± 0.13 | 2.38 | O 86% |
| 326.48 | A | 333.76 | 319.29 | 3.62 ± 0.08 | 1.85 | O 32%, Fe 32%, Ni 29% |
| 331.40 | A | 339.31 | 323.51 | 3.95 ± 0.11 | 1.99 | O 60%, Ni 27% |
| 331.78 | A | 340.02 | 323.56 | 4.12 ± 0.11 | 2.07 | O 69%, Ni 21% |
| 338.23 | A | 343.20 | 333.34 | 2.47 ± 0.05 | 1.21 | Ni 42%, Fe 31%, Cu 20% |
| 339.46 | A | 344.74 | 334.26 | 2.62 ± 0.06 | 1.29 | Ni 38%, Fe 33%, Cu 15% |
| 343.06 | A | 351.02 | 335.11 | 3.98 ± 0.11 | 1.93 | O 49%, Ni 34% |
| 349.39 | A | 357.25 | 341.62 | 3.91 ± 0.09 | 1.86 | O 60%, Ni 24% |
| 352.13 | A | 359.36 | 344.98 | 3.60 ± 0.08 | 1.70 | O 47%, Fe 25%, Ni 25% |
| 359.14 | A | 365.48 | 352.87 | 3.16 ± 0.07 | 1.46 | Fe 40%, O 38%, Ni 20% |
| 361.01 | A | 368.53 | 353.48 | 3.77 ± 0.11 | 1.74 | O 67%, Fe 33%; stretches Fe–O |
| 362.16 | A | 369.48 | 354.82 | 3.67 ± 0.11 | 1.69 | O 68%, Fe 32%; stretches Fe–O |
| 363.82 | A | 370.38 | 357.29 | 3.28 ± 0.09 | 1.50 | O 98%; stretches Fe–O |
| 363.98 | A | 370.39 | 357.60 | 3.20 ± 0.09 | 1.46 | O 97%; stretches Fe–O |
| 364.39 | A | 370.73 | 358.09 | 3.16 ± 0.09 | 1.45 | O 98%; stretches Fe–O |
| 365.37 | A | 374.17 | 356.66 | 4.38 ± 0.11 | 2.00 | O 93% |
| 373.97 | A | 380.84 | 367.21 | 3.41 ± 0.07 | 1.52 | O 87% |
| 374.96 | A | 382.81 | 367.21 | 3.90 ± 0.09 | 1.73 | O 91% |
| 375.81 | A | 381.97 | 369.73 | 3.06 ± 0.07 | 1.36 | O 96%; stretches Fe–O |
| 376.27 | A | 381.41 | 371.16 | 2.57 ± 0.07 | 1.14 | O 96%; stretches Fe–O |
| 378.69 | A | 385.25 | 372.24 | 3.26 ± 0.07 | 1.43 | O 76%, Fe 17% |
| 380.72 | A | 390.13 | 371.40 | 4.69 ± 0.11 | 2.05 | O 84% |
| 385.74 | A | 392.12 | 379.40 | 3.18 ± 0.08 | 1.37 | Fe 75%, O 16% |
| 386.40 | A | 393.29 | 379.57 | 3.43 ± 0.08 | 1.48 | Fe 68%, O 23% |
| 388.16 | A | 394.67 | 381.70 | 3.24 ± 0.08 | 1.39 | Fe 77% |
| 389.68 | A | 398.90 | 380.54 | 4.59 ± 0.11 | 1.96 | O 79% |
| 406.91 | A | 417.19 | 396.75 | 5.12 ± 0.12 | 2.09 | O 92%; stretches Fe–O |
| 413.91 | A | 423.57 | 404.37 | 4.80 ± 0.11 | 1.93 | O 91% |
| 416.00 | A | 423.45 | 408.57 | 3.72 ± 0.10 | 1.49 | O 86%; stretches Fe–O |
| 416.61 | A | 424.25 | 409.01 | 3.81 ± 0.10 | 1.52 | O 86%; stretches Fe–O |
| 417.60 | A | 425.42 | 409.84 | 3.90 ± 0.10 | 1.55 | O 86%; stretches Fe–O |
| 418.81 | A | 427.59 | 410.12 | 4.37 ± 0.10 | 1.74 | O 90%; stretches Fe–O |
| 427.85 | A | 435.44 | 420.31 | 3.79 ± 0.10 | 1.47 | O 81%, Ni 15% |
| 428.43 | A | 435.96 | 420.94 | 3.76 ± 0.10 | 1.46 | O 80%, Ni 16% |
| 440.21 | A | 448.88 | 431.61 | 4.32 ± 0.10 | 1.63 | O 83% |
| 442.38 | A | 450.66 | 434.16 | 4.13 ± 0.10 | 1.55 | O 84% |
| 444.67 | A | 453.38 | 436.04 | 4.34 ± 0.10 | 1.62 | O 89% |
| 448.97 | A | 457.53 | 440.50 | 4.26 ± 0.10 | 1.58 | O 85% |
| 454.01 | A | 462.31 | 445.82 | 4.13 ± 0.09 | 1.51 | O 92% |
| 455.70 | A | 463.44 | 448.05 | 3.85 ± 0.09 | 1.41 | O 87% |
| 458.16 | A | 466.22 | 450.21 | 4.01 ± 0.09 | 1.46 | O 89% |
| 458.71 | A | 466.38 | 451.15 | 3.81 ± 0.09 | 1.38 | O 87%; stretches Fe–O |
| 458.88 | A | 466.45 | 451.42 | 3.76 ± 0.08 | 1.36 | O 86%; stretches Fe–O |
| 459.56 | A | 467.46 | 451.76 | 3.93 ± 0.09 | 1.42 | O 89%; stretches Fe–O |
| 462.24 | A | 470.03 | 454.43 | 3.91 ± 0.12 | 1.41 | O 86%; stretches Fe–O |
| 477.66 | A | 485.95 | 469.41 | 4.14 ± 0.11 | 1.44 | O 89%; stretches Fe–O |
| 479.85 | A | 487.66 | 472.01 | 3.92 ± 0.12 | 1.36 | O 85%; stretches Fe–O |
| 480.81 | A | 488.91 | 472.76 | 4.04 ± 0.11 | 1.40 | O 87%; stretches Fe–O |
| 487.70 | A | 496.04 | 479.47 | 4.15 ± 0.09 | 1.42 | O 95% |
| 490.24 | A | 499.28 | 481.33 | 4.49 ± 0.09 | 1.53 | O 86%; stretches Fe–O |
| 493.64 | A | 502.44 | 484.96 | 4.38 ± 0.09 | 1.48 | O 91% |
| 496.17 | A | 504.80 | 487.67 | 4.29 ± 0.09 | 1.44 | O 94% |
| 504.76 | A | 513.09 | 496.54 | 4.14 ± 0.09 | 1.37 | O 94%; stretches Fe–O |
| 505.15 | A | 513.47 | 496.94 | 4.14 ± 0.09 | 1.36 | O 95%; stretches Fe–O |
| 505.84 | A | 514.02 | 497.76 | 4.07 ± 0.09 | 1.34 | O 96%; stretches Fe–O |
| 532.34 | A | 539.86 | 524.93 | 3.74 ± 0.08 | 1.17 | O 97% |
| 541.53 | A | 549.18 | 533.99 | 3.80 ± 0.08 | 1.17 | O 97% |
| 555.34 | A | 562.86 | 547.90 | 3.74 ± 0.09 | 1.12 | O 94%; stretches Fe–O |
| 561.82 | A | 569.34 | 554.38 | 3.74 ± 0.09 | 1.11 | O 95% |
| 562.54 | A | 571.31 | 553.85 | 4.37 ± 0.10 | 1.29 | O 95%; stretches Fe–O |
| 566.48 | A | 574.62 | 558.47 | 4.04 ± 0.09 | 1.19 | O 94% |
| 570.17 | A | 579.20 | 561.23 | 4.50 ± 0.11 | 1.31 | O 94%; stretches Fe–O |
| 586.45 | A | 596.40 | 576.68 | 4.94 ± 0.10 | 1.40 | O 95%; stretches Cu–O and Fe–O |
| 587.18 | A | 596.96 | 577.56 | 4.85 ± 0.10 | 1.38 | O 96%; stretches Cu–O and Fe–O |
| 589.18 | A | 599.16 | 579.37 | 4.95 ± 0.10 | 1.40 | O 95%; stretches Cu–O and Fe–O |
| 590.48 | A | 600.93 | 580.21 | 5.19 ± 0.10 | 1.46 | O 94%; stretches Cu–O and Fe–O |
| 601.06 | A | 609.95 | 592.29 | 4.42 ± 0.09 | 1.22 | O 97%; stretches Fe–O |
| 603.99 | A | 613.13 | 594.99 | 4.54 ± 0.10 | 1.25 | O 96%; stretches Fe–O |
| 629.92 | A | 641.16 | 618.84 | 5.59 ± 0.12 | 1.48 | O 87%; stretches Cu–O |
| 630.36 | A | 641.58 | 619.31 | 5.57 ± 0.12 | 1.47 | O 87%; stretches Cu–O |
| 632.29 | A | 643.18 | 621.55 | 5.41 ± 0.12 | 1.43 | O 87%; stretches Cu–O |
| 638.22 | A | 649.74 | 626.86 | 5.73 ± 0.12 | 1.49 | O 86%; stretches Cu–O |
| 639.02 | A | 650.68 | 627.54 | 5.79 ± 0.12 | 1.51 | O 86%; stretches Cu–O |
| 640.50 | A | 652.29 | 628.89 | 5.86 ± 0.12 | 1.52 | O 86%; stretches Cu–O and Fe–O |
| 669.22 | A | 680.43 | 658.20 | 5.57 ± 0.11 | 1.38 | O 83%; stretches Cu–O and Fe–O |
| 672.82 | A | 683.09 | 662.72 | 5.10 ± 0.10 | 1.26 | O 88%; stretches Fe–O and Cu–O |
| 678.91 | A | 689.11 | 668.88 | 5.06 ± 0.10 | 1.24 | O 94%; stretches Cu–O and Fe–O |
| 727.79 | A | 739.15 | 716.60 | 5.64 ± 0.12 | 1.29 | O 88%; stretches Cu–O |

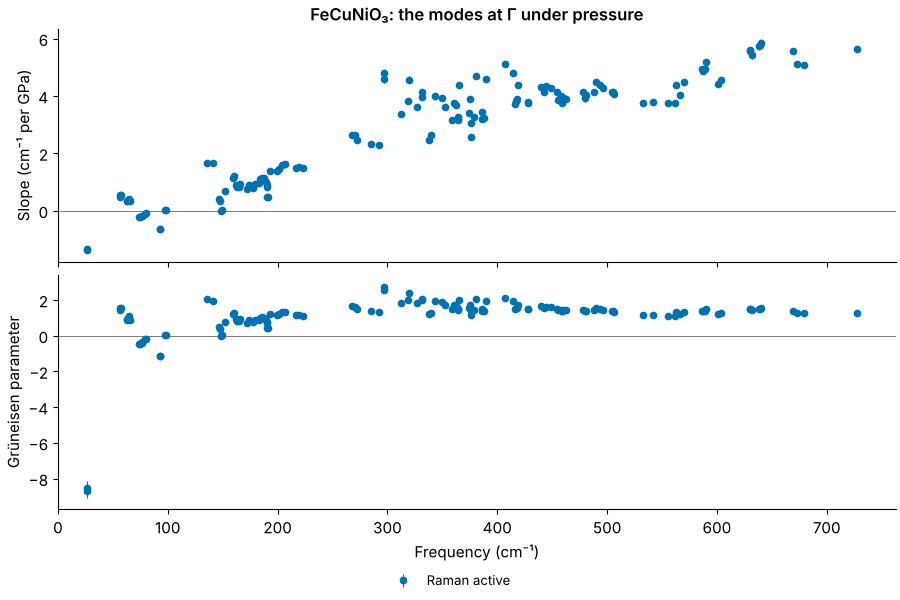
The slope with pressure (top) and the Grüneisen parameter (bottom) of each mode at Γ of ordering F1-4 (P1). An error bar is half the difference between the slopes from squeezing and from stretching.

The error bars are numerical, and rounded up. They leave out the functional's own error, which is usually the larger, and all effects of temperature.


```
Our DFT code, r²SCAN+rVV10+U with spin, the forces in the squeezed cell: 48 atoms (P1 at rest), 5×5×2 k-points, 500 eV, 21 s (median of 289 runs) on one NVIDIA GB200 GPU
Our DFT code, r²SCAN+rVV10+U with spin, the forces in the stretched cell: 48 atoms (P1 at rest), 5×5×2 k-points, 500 eV, 20 s (median of 289 runs) on one NVIDIA GB200 GPU
```

## The linear electro-optic effect: polymorph F1 of FeCuNiO3

### Ordering F1-4 (P1)

It stands for 65% of the polymorph at 300 K. Its modes are its own, so what follows isn't averaged with other orderings.

The modes are from r²SCAN+rVV10 with a Hubbard U of 9.79 eV on Cu, 3.96 eV on Fe and 4.46 eV on Ni, and the response to a field from HSE06, in our DFT code. The log of the vibrations tells of the spins and the U.

A field changes the inverse of ε∞ by r times the field, which is the linear electro-optic effect. In a field too fast for the crystal to change its shape, r has two parts. The electrons' is −4d/n⁴ along a principal axis, from the second-harmonic tensor d that was calculated for the second harmonics, in HSE06. In pm/V, with the light's pairs xx, yy, zz, yz, xz and xy as rows and the field along x, y and z as columns, it is:

```
 0.018  -0.095   0.012
 0.013  -0.256   0.020
 0.003  -0.030   0.077
-0.063   0.024  -0.026
 0.014  -0.064   0.003
-0.094   0.013  -0.055
```

The ions' part comes from modes that both carry a dipole p and have a Raman tensor R. A field E moves the mode by p·E/ω², which changes ε∞ by 4πR/V times that. The dipoles and tensors are those calculated for the infrared and Raman spectra. The tensors are from frozen modes in HSE06, in version 0.2.0. Each mode gives the following to r₂₂, the largest entry of the whole, and to its own largest entry, in pm/V:

| cm⁻¹ | Symmetry | Size of p (e/√amu) | Size of R (Å²/√amu) | To r₂₂ | Its largest |
| --- | --- | --- | --- | --- | --- |
| 26.1 | A | 0.0097 | 0.017 | -0.0018 | 0.0019 |
| 26.3 | A | 0.0121 | 0.015 | -0.0026 | 0.0026 |
| 56.2 | A | 0.0071 | 0.334 | 0.0003 | 0.0070 |
| 57.0 | A | 0.0223 | 0.788 | -0.0910 | 0.0910 |
| 57.1 | A | 0.0129 | 0.477 | 0.0009 | 0.0169 |
| 62.6 | A | 0.0080 | 0.484 | -0.0028 | 0.0096 |
| 62.8 | A | 0.0104 | 0.506 | -0.0210 | 0.0210 |
| 63.7 | A | 0.0151 | 0.177 | -0.0078 | 0.0078 |
| 64.4 | A | 0.0277 | 0.577 | -0.0614 | 0.0614 |
| 65.3 | A | 0.0327 | 0.501 | -0.0082 | 0.0307 |
| 73.7 | A | 0.0056 | 0.039 | 0.0000 | 0.0004 |
| 74.5 | A | 0.0047 | 0.030 | 0.0000 | 0.0003 |
| 76.3 | A | 0.0703 | 0.194 | -0.0017 | 0.0232 |
| 76.7 | A | 0.0389 | 0.305 | -0.0186 | 0.0209 |
| 79.3 | A | 0.0027 | 0.027 | 0.0000 | 0.0001 |
| 79.8 | A | 0.0026 | 0.025 | 0.0000 | 0.0001 |
| 93.0 | A | 0.1473 | 0.123 | 0.0051 | 0.0200 |
| 93.3 | A | 0.1522 | 0.215 | 0.0601 | 0.0601 |
| 97.1 | A | 0.0435 | 0.336 | 0.0025 | 0.0208 |
| 98.6 | A | 0.0465 | 0.454 | -0.0002 | 0.0278 |
| 136.2 | A | 0.5066 | 0.422 | 0.0002 | 0.1327 |
| 141.6 | A | 0.3995 | 0.556 | -0.1157 | 0.1157 |
| 146.2 | A | 0.0685 | 0.147 | -0.0010 | 0.0035 |
| 147.2 | A | 0.0460 | 0.072 | 0.0019 | 0.0019 |
| 148.5 | A | 0.0120 | 0.193 | -0.0010 | 0.0010 |
| 149.1 | A | 0.0274 | 0.186 | -0.0030 | 0.0030 |
| 152.5 | A | 0.0321 | 0.054 | -0.0005 | 0.0005 |
| 159.0 | A | 0.0118 | 0.431 | -0.0011 | 0.0041 |
| 159.9 | A | 0.0357 | 0.129 | -0.0001 | 0.0018 |
| 161.7 | A | 0.0603 | 1.192 | -0.0260 | 0.0277 |
| 163.1 | A | 0.0599 | 0.168 | -0.0002 | 0.0035 |
| 165.1 | A | 0.0411 | 0.262 | -0.0015 | 0.0047 |
| 166.1 | A | 0.1287 | 0.548 | 0.0002 | 0.0292 |
| 172.0 | A | 0.0831 | 0.194 | 0.0000 | 0.0066 |
| 173.8 | A | 0.0195 | 0.210 | -0.0005 | 0.0016 |
| 177.9 | A | 0.0229 | 0.039 | 0.0000 | 0.0003 |
| 179.1 | A | 0.0725 | 0.210 | 0.0001 | 0.0057 |
| 182.7 | A | 0.0754 | 0.180 | 0.0004 | 0.0038 |
| 183.8 | A | 0.0278 | 0.282 | 0.0027 | 0.0027 |
| 185.6 | A | 0.0300 | 0.131 | -0.0006 | 0.0012 |
| 187.5 | A | 0.0463 | 0.109 | 0.0000 | 0.0015 |
| 189.4 | A | 0.0238 | 0.160 | -0.0004 | 0.0008 |
| 189.9 | A | 0.0723 | 0.130 | 0.0008 | 0.0023 |
| 190.1 | A | 0.0683 | 0.112 | 0.0000 | 0.0024 |
| 190.5 | A | 0.0193 | 0.030 | 0.0000 | 0.0001 |
| 191.0 | A | 0.0016 | 0.026 | 0.0000 | 0.0000 |
| 193.0 | A | 0.0713 | 0.338 | 0.0027 | 0.0086 |
| 199.6 | A | 0.1101 | 0.197 | 0.0000 | 0.0048 |
| 201.3 | A | 0.1066 | 0.328 | 0.0020 | 0.0094 |
| 204.2 | A | 0.0783 | 0.175 | 0.0001 | 0.0023 |
| 206.9 | A | 0.0959 | 0.251 | 0.0026 | 0.0052 |
| 217.1 | A | 0.0750 | 0.111 | 0.0000 | 0.0017 |
| 219.9 | A | 0.0879 | 0.134 | 0.0013 | 0.0028 |
| 222.8 | A | 0.0469 | 0.126 | 0.0000 | 0.0012 |
| 268.2 | A | 0.2580 | 0.418 | -0.0046 | 0.0117 |
| 270.2 | A | 0.3358 | 0.452 | -0.0118 | 0.0265 |
| 272.1 | A | 0.0478 | 0.099 | -0.0001 | 0.0006 |
| 285.4 | A | 0.1023 | 0.194 | -0.0001 | 0.0029 |
| 292.1 | A | 0.0351 | 0.766 | 0.0018 | 0.0036 |
| 296.5 | A | 0.3494 | 1.236 | 0.0020 | 0.0477 |
| 297.2 | A | 0.2591 | 0.679 | 0.0033 | 0.0206 |
| 312.2 | A | 0.2285 | 0.245 | -0.0051 | 0.0073 |
| 318.7 | A | 0.6207 | 0.462 | 0.0000 | 0.0405 |
| 319.4 | A | 0.4788 | 0.240 | 0.0002 | 0.0101 |
| 326.5 | A | 0.2546 | 0.417 | -0.0073 | 0.0098 |
| 331.4 | A | 0.8896 | 0.156 | -0.0040 | 0.0169 |
| 331.8 | A | 0.7924 | 0.133 | -0.0033 | 0.0096 |
| 338.2 | A | 0.4302 | 0.106 | 0.0009 | 0.0040 |
| 339.5 | A | 0.4670 | 0.147 | -0.0017 | 0.0042 |
| 343.1 | A | 1.1507 | 0.276 | 0.0269 | 0.0269 |
| 349.4 | A | 1.1126 | 0.173 | -0.0038 | 0.0216 |
| 352.1 | A | 0.9274 | 0.282 | -0.0229 | 0.0229 |
| 359.1 | A | 0.3574 | 0.122 | -0.0002 | 0.0029 |
| 361.0 | A | 1.9509 | 0.047 | 0.0059 | 0.0063 |
| 362.2 | A | 1.8956 | 0.071 | -0.0024 | 0.0086 |
| 363.8 | A | 0.3038 | 0.359 | 0.0103 | 0.0103 |
| 364.0 | A | 0.4757 | 0.258 | 0.0079 | 0.0089 |
| 364.4 | A | 0.3223 | 0.128 | -0.0002 | 0.0031 |
| 365.4 | A | 0.2539 | 0.386 | 0.0084 | 0.0084 |
| 374.0 | A | 0.1065 | 1.463 | 0.0001 | 0.0099 |
| 375.0 | A | 0.2397 | 1.654 | -0.0293 | 0.0293 |
| 375.8 | A | 0.1578 | 2.485 | 0.0235 | 0.0261 |
| 376.3 | A | 0.0569 | 2.798 | -0.0080 | 0.0104 |
| 378.7 | A | 0.2848 | 0.494 | -0.0018 | 0.0080 |
| 380.7 | A | 0.4357 | 0.387 | -0.0007 | 0.0126 |
| 385.7 | A | 0.0425 | 0.358 | 0.0000 | 0.0010 |
| 386.4 | A | 0.1861 | 0.371 | -0.0059 | 0.0059 |
| 388.2 | A | 0.1221 | 0.408 | -0.0005 | 0.0034 |
| 389.7 | A | 0.0698 | 0.369 | 0.0006 | 0.0015 |
| 406.9 | A | 0.2094 | 0.377 | 0.0015 | 0.0042 |
| 413.9 | A | 0.2236 | 0.599 | 0.0004 | 0.0087 |
| 416.0 | A | 0.0983 | 0.241 | -0.0008 | 0.0014 |
| 416.6 | A | 0.1419 | 0.137 | 0.0000 | 0.0013 |
| 417.6 | A | 0.1016 | 0.209 | -0.0008 | 0.0009 |
| 418.8 | A | 0.1267 | 0.303 | -0.0021 | 0.0021 |
| 427.8 | A | 1.1609 | 1.268 | -0.0091 | 0.0987 |
| 428.4 | A | 1.1756 | 2.063 | -0.0731 | 0.1217 |
| 440.2 | A | 0.6227 | 0.594 | 0.0152 | 0.0208 |
| 442.4 | A | 0.7773 | 1.286 | 0.0103 | 0.0574 |
| 444.7 | A | 0.7632 | 0.904 | 0.0437 | 0.0437 |
| 449.0 | A | 0.5744 | 0.305 | 0.0029 | 0.0116 |
| 454.0 | A | 0.5273 | 0.762 | 0.0027 | 0.0203 |
| 455.7 | A | 1.0369 | 1.148 | -0.0137 | 0.0610 |
| 458.2 | A | 0.3467 | 0.623 | -0.0021 | 0.0116 |
| 458.7 | A | 0.1328 | 0.445 | 0.0006 | 0.0027 |
| 458.9 | A | 0.1039 | 0.508 | 0.0026 | 0.0026 |
| 459.6 | A | 0.1507 | 0.274 | 0.0001 | 0.0028 |
| 462.2 | A | 0.5987 | 2.036 | -0.0314 | 0.0541 |
| 477.7 | A | 0.2799 | 0.630 | -0.0020 | 0.0072 |
| 479.8 | A | 0.8685 | 2.136 | -0.0547 | 0.0714 |
| 480.8 | A | 0.4097 | 0.288 | -0.0010 | 0.0054 |
| 487.7 | A | 0.5734 | 0.319 | 0.0004 | 0.0118 |
| 490.2 | A | 1.8317 | 0.298 | -0.0001 | 0.0376 |
| 493.6 | A | 1.2611 | 0.366 | 0.0000 | 0.0350 |
| 496.2 | A | 0.8519 | 0.292 | 0.0000 | 0.0099 |
| 504.8 | A | 0.1800 | 0.588 | -0.0042 | 0.0042 |
| 505.2 | A | 0.0755 | 0.118 | 0.0000 | 0.0003 |
| 505.8 | A | 0.1626 | 0.558 | -0.0038 | 0.0038 |
| 532.3 | A | 0.0893 | 0.317 | 0.0000 | 0.0010 |
| 541.5 | A | 0.0765 | 0.862 | -0.0029 | 0.0029 |
| 555.3 | A | 0.3842 | 5.000 | -0.0658 | 0.0695 |
| 561.8 | A | 0.3117 | 2.655 | -0.0127 | 0.0217 |
| 562.5 | A | 0.0654 | 0.660 | -0.0011 | 0.0011 |
| 566.5 | A | 0.2260 | 2.402 | -0.0239 | 0.0239 |
| 570.2 | A | 0.0252 | 0.192 | -0.0001 | 0.0001 |
| 586.5 | A | 0.0860 | 0.837 | 0.0004 | 0.0021 |
| 587.2 | A | 0.2345 | 1.312 | 0.0040 | 0.0075 |
| 589.2 | A | 0.2497 | 1.163 | 0.0069 | 0.0076 |
| 590.5 | A | 0.1674 | 1.542 | 0.0010 | 0.0070 |
| 601.1 | A | 0.0570 | 0.414 | 0.0007 | 0.0008 |
| 604.0 | A | 0.0348 | 0.363 | 0.0000 | 0.0004 |
| 629.9 | A | 0.1122 | 1.493 | 0.0031 | 0.0058 |
| 630.4 | A | 0.0949 | 1.484 | 0.0009 | 0.0031 |
| 632.3 | A | 0.0476 | 0.681 | 0.0005 | 0.0007 |
| 638.2 | A | 0.0565 | 0.852 | 0.0002 | 0.0012 |
| 639.0 | A | 0.0703 | 1.302 | 0.0017 | 0.0026 |
| 640.5 | A | 0.0450 | 0.677 | 0.0000 | 0.0009 |
| 669.2 | A | 1.3067 | 0.314 | 0.0000 | 0.0157 |
| 672.8 | A | 0.1398 | 0.539 | 0.0000 | 0.0016 |
| 678.9 | A | 0.1189 | 11.460 | -0.0215 | 0.0484 |
| 727.8 | A | 0.0450 | 4.462 | 0.0029 | 0.0070 |

Together with the electrons' part, the tensor at zero strain is:

```
 0.081  -0.014   0.022
-0.042  -0.786  -0.010
-0.010  -0.317   0.108
-0.110  -0.052  -0.056
-0.029  -0.153  -0.009
-0.419  -0.042  -0.101
```

So r₂₂ is -0.256 from the electrons plus -0.531 from the ions, or -0.786 pm/V. The estimate for d gives an error of 0.014, an error of 0.49 Å² in each atom's Raman slopes 0.073, the tests of the frequencies 0.002 and the error of ε∞ 0.018, which is 0.076 in quadrature. A slow field also strains the crystal, which adds a part that isn't included. The light's frequency is taken as zero.

The entries depend on the axes, which are the Cartesian ones of the relaxed cell. Over all directions the largest coefficient is 0.826, with the light polarised along (0.26, 0.94, 0.23) and the field along (-0.35, -0.93, -0.09).

#### A check with other Raman tensors

The tensors above were kept so that r agrees with the Raman spectrum. Averaged over the symmetry, they are these slopes of the cell's polarisability in Å², for a shift of one atom of each site along each axis, as xx, yy, zz, yz, xz and xy:

```
O1 x -1.081 -1.145 -0.576 -0.343 1.524 -0.391
O1 y -1.542 -3.092 -1.259 0.887 -0.073 -0.309
O1 z -1.790 -1.326 -1.677 0.448 0.051 -0.476
O2 x -4.596 -1.593 -3.523 -0.427 1.652 -0.627
O2 y -4.894 -6.927 -5.977 0.950 -0.386 0.965
O2 z 4.247 2.898 5.015 -2.351 -1.412 -0.556
O3 x 1.788 -6.783 -2.211 0.635 0.188 -0.513
O3 y 5.060 4.074 4.028 -0.536 0.619 -3.668
O3 z -3.307 -4.088 -6.981 2.400 -1.270 0.630
O4 x -1.527 -1.210 -0.768 0.135 -0.407 0.237
O4 y 2.558 2.958 1.220 -0.806 0.206 0.223
O4 z 0.152 -0.972 0.775 -0.528 0.300 0.904
O5 x 3.291 -2.867 0.099 -0.042 -0.013 0.292
O5 y 0.052 0.735 -0.101 -0.113 -0.050 -2.741
O5 z -7.359 -7.548 -11.121 -0.429 -0.105 -0.136
O6 x -2.731 3.223 0.121 0.008 -0.155 -0.314
O6 y -0.089 -0.735 0.061 -0.194 0.011 3.264
O6 z 6.775 6.603 11.097 0.405 -0.263 -0.110
O7 x -1.287 -1.824 -0.718 -0.371 1.720 -0.111
O7 y -1.435 -2.553 -1.261 1.163 -0.156 -0.898
O7 z -1.791 -1.409 -2.014 0.546 -0.033 -0.404
O8 x -1.951 6.343 2.432 1.079 -0.499 -0.040
O8 y 2.975 3.810 4.276 -0.126 0.766 3.606
O8 z 2.225 3.284 6.636 2.126 0.661 1.405
O9 x 6.062 1.941 3.473 -0.392 -1.879 -0.854
O9 y -6.059 -7.772 -5.933 -1.386 -0.361 -1.092
O9 z -3.816 -3.080 -6.158 -2.956 1.735 -0.727
O10 x 1.382 2.141 1.035 -0.884 -2.001 -0.027
O10 y -2.478 -2.770 -1.726 -1.151 -0.841 0.722
O10 z 2.236 1.974 2.830 -0.052 -0.002 0.176
O11 x 2.768 -3.078 -0.053 0.008 0.102 -0.310
O11 y 0.007 -0.638 0.163 0.074 0.024 -3.329
O11 z -6.722 -6.538 -10.516 0.417 0.109 -0.102
O12 x -3.360 2.864 -0.107 -0.073 -0.006 0.312
O12 y 0.018 0.653 -0.130 0.142 -0.076 2.730
O12 z 7.345 7.473 11.648 -0.398 0.126 -0.098
O13 x 1.518 0.956 0.252 0.558 0.506 -0.051
O13 y 1.423 2.242 0.852 0.506 0.214 0.139
O13 z 0.289 0.702 -0.568 -0.196 -0.182 -0.375
O14 x -2.228 6.350 2.309 1.009 -0.675 -0.085
O14 y 3.070 3.941 4.490 -0.102 0.740 3.586
O14 z 2.218 3.452 6.590 1.788 0.984 1.317
O15 x 1.524 -7.009 -2.408 0.638 0.322 -0.507
O15 y 4.990 3.996 3.978 -0.492 0.627 -3.732
O15 z -3.297 -4.189 -6.964 2.292 -1.427 0.581
O16 x -1.688 -1.325 -0.596 0.344 -0.381 -0.022
O16 y 2.198 2.208 1.122 -0.549 0.237 -0.151
O16 z -0.032 -1.177 0.453 -0.584 0.265 0.872
O17 x 2.790 -3.247 0.046 0.022 0.068 -0.325
O17 y 0.074 -0.666 -0.107 0.141 0.040 -3.309
O17 z -6.832 -6.799 -10.600 0.233 0.360 0.037
O18 x -2.701 3.109 -0.074 0.048 -0.095 -0.284
O18 y -0.203 -0.744 -0.241 -0.141 0.049 3.312
O18 z 6.770 6.862 11.108 0.348 -0.319 0.010
O19 x 1.682 0.837 0.359 0.469 0.684 0.288
O19 y 1.555 3.082 0.932 0.719 0.155 -0.382
O19 z 0.196 0.505 -0.916 -0.055 -0.232 -0.344
O20 x -4.530 -1.720 -3.445 -0.305 1.872 -0.676
O20 y -4.944 -6.909 -6.130 1.092 -0.234 0.744
O20 z 4.051 2.669 4.630 -2.030 -1.454 -0.472
O21 x 5.860 1.908 3.346 -0.380 -1.897 -0.774
O21 y -5.864 -7.449 -5.827 -1.456 -0.360 -1.000
O21 z -3.743 -3.012 -6.090 -2.882 1.647 -0.679
O22 x 1.164 1.674 0.932 -0.756 -1.909 -0.338
O22 y -2.729 -3.167 -1.702 -0.874 -0.774 0.359
O22 z 2.092 1.757 2.569 -0.061 -0.030 0.119
O23 x 3.263 -2.921 -0.084 -0.029 -0.062 0.345
O23 y -0.025 0.727 0.183 -0.044 -0.049 -2.720
O23 z -7.193 -7.199 -10.988 -0.252 -0.074 -0.272
O24 x -3.294 2.852 0.047 -0.112 0.018 0.289
O24 y 0.102 0.663 0.143 0.070 -0.111 2.748
O24 z 7.279 7.315 11.645 -0.347 0.146 -0.199
Fe1 x 6.654 -3.073 1.897 -1.408 -0.638 1.756
Fe1 y 1.507 4.751 2.559 -0.071 -1.068 -3.061
Fe1 z -0.857 -1.462 -5.390 -0.187 0.639 -0.244
Fe2 x -7.632 3.596 -2.098 -0.153 0.749 1.933
Fe2 y 1.434 5.262 3.569 1.080 -0.222 3.272
Fe2 z 1.344 1.818 4.621 0.705 -0.328 -0.329
Fe3 x -0.368 0.510 0.026 0.011 -0.011 0.091
Fe3 y 0.007 0.222 -0.061 -0.129 0.027 0.594
Fe3 z -0.089 0.028 -0.123 -0.011 -0.081 0.170
Fe4 x 6.486 -2.953 1.902 -1.397 -0.817 1.586
Fe4 y 1.478 4.422 2.511 -0.305 -1.162 -2.739
Fe4 z -0.418 -0.933 -4.926 -0.201 0.549 -0.365
Fe5 x 0.156 0.097 0.026 -0.121 0.067 0.194
Fe5 y 0.035 0.431 0.125 0.087 -0.154 0.124
Fe5 z -0.011 -0.055 -0.278 -0.146 -0.024 0.237
Fe6 x -7.579 3.696 -2.081 -0.257 0.848 2.033
Fe6 y 1.538 5.628 3.644 0.990 -0.233 3.453
Fe6 z 1.702 2.145 5.117 0.696 -0.434 -0.189
Fe7 x 0.102 -0.102 0.077 0.164 0.129 -0.195
Fe7 y -0.021 -0.430 -0.123 0.041 0.157 -0.137
Fe7 z -0.048 -0.116 -0.431 0.140 0.009 0.018
Fe8 x 0.050 -0.453 -0.109 -0.050 0.108 -0.068
Fe8 y -0.013 -0.175 0.071 0.290 -0.025 -0.541
Fe8 z -0.019 -0.138 -0.436 0.020 0.112 0.126
Ni1 x 0.652 0.657 0.698 0.053 -0.107 -0.073
Ni1 y 0.041 -0.138 -0.030 -0.923 0.034 0.673
Ni1 z 0.478 0.995 0.168 0.122 0.198 -0.131
Ni2 x 0.210 0.812 0.658 0.393 -0.436 -0.345
Ni2 y -0.474 -1.100 -1.085 -0.859 0.398 0.714
Ni2 z -0.243 0.088 -1.295 -0.032 0.039 -0.253
Ni3 x -0.677 -0.679 -0.635 -0.010 0.171 0.157
Ni3 y 0.065 0.216 0.200 0.940 0.055 -0.741
Ni3 z -0.676 -1.125 -0.496 0.285 -0.209 0.092
Ni4 x -0.180 -1.183 -0.437 0.671 0.947 -0.898
Ni4 y 0.556 -1.303 -0.795 1.148 0.649 -0.629
Ni4 z -0.821 -0.158 1.719 -0.114 -0.070 0.230
Ni5 x -0.191 0.285 0.031 0.579 -0.240 -0.471
Ni5 y -0.571 -1.483 -0.991 -0.162 0.638 0.176
Ni5 z -0.025 -0.008 -0.377 -0.060 -0.056 -0.351
Ni6 x -0.204 -1.174 -0.396 0.628 0.904 -0.883
Ni6 y 0.570 -1.195 -0.845 1.185 0.662 -0.639
Ni6 z -0.725 -0.010 1.946 -0.123 -0.026 0.224
Ni7 x 0.135 0.765 0.594 0.348 -0.488 -0.332
Ni7 y -0.502 -1.209 -1.059 -0.916 0.357 0.676
Ni7 z -0.233 0.111 -1.393 -0.033 0.071 -0.205
Ni8 x 0.214 -0.245 0.006 -0.560 0.256 0.485
Ni8 y 0.685 1.777 1.111 0.138 -0.586 -0.250
Ni8 z -0.197 -0.148 -0.036 0.364 0.020 0.242
Cu1 x -0.769 -1.033 -0.086 0.040 -0.044 -1.029
Cu1 y -0.544 -3.059 -0.119 0.043 0.070 -1.323
Cu1 z 1.851 1.604 3.514 1.991 1.178 -0.362
Cu2 x -0.848 -1.002 -0.060 -0.039 0.074 1.020
Cu2 y 0.637 2.700 0.104 0.097 -0.039 -1.186
Cu2 z -0.613 -0.715 -2.148 -2.071 1.099 0.241
Cu3 x 0.527 0.982 0.095 -0.056 -0.039 0.992
Cu3 y 0.420 2.711 0.146 -0.202 -0.062 1.105
Cu3 z 0.923 1.035 2.227 -1.979 -0.858 0.168
Cu4 x 1.045 1.036 0.038 0.190 0.144 -1.203
Cu4 y -0.611 -3.039 -0.054 -0.059 0.194 1.387
Cu4 z -1.717 -1.428 -3.089 2.392 -1.331 -0.225
Cu5 x 0.802 1.059 0.066 -0.076 -0.226 0.912
Cu5 y 0.309 2.467 0.206 -0.217 -0.117 1.192
Cu5 z 0.908 1.043 2.263 -1.699 -1.193 0.136
Cu6 x -0.954 -0.995 -0.064 -0.016 0.079 0.984
Cu6 y 0.642 2.603 0.116 0.124 -0.023 -1.243
Cu6 z -0.539 -0.745 -2.133 -1.934 1.270 0.196
Cu7 x -0.755 -1.149 -0.058 0.053 -0.254 -0.984
Cu7 y -0.388 -2.769 -0.203 -0.021 0.057 -1.338
Cu7 z 1.793 1.504 3.736 1.724 1.142 -0.347
Cu8 x 1.003 1.072 0.026 0.173 0.147 -1.175
Cu8 y -0.618 -2.958 -0.052 -0.075 0.177 1.393
Cu8 z -1.760 -1.488 -3.165 2.269 -1.297 -0.179
```

With them the tensor at zero strain, in pm/V, is:

```
 0.082  -0.026   0.020
-0.039  -0.799  -0.008
-0.008  -0.329   0.108
-0.111  -0.052  -0.055
-0.033  -0.154  -0.011
-0.421  -0.047  -0.105
```

So they differ from the spectrum's by 6.9% in root mean square, have an estimated error of 12.2% of their largest entry, and give r₂₂ = -0.799, which is 1.6% from the first value.

The error bars are numerical, and rounded up. They leave out the functional's own error, which is usually the larger, and all effects of temperature.

For ordering F1-4 (P1), the program warns that its third-order run isn't converged in its k-points, as a finer mesh didn't fit in the GPU's memory, and that the Raman and second-harmonic tensors of that run may each be off by about 12%.

## Thermal expansion and heat capacity of polymorph F1

The phonons here are calculated in the learned interatomic potential that was used for the structure search.

A harmonic crystal doesn't expand. A real one does because its frequencies change with strain, so that straining it can lower the phonons' free energy at the cost of some elastic energy. Two routes are taken. The first expands to first order about the static structure, which gives every direction. The second finds the least of the free energy over several volumes, which also gives the bulk modulus against temperature, but it keeps the static shape of the cell at each volume. Neither includes the change of frequency that the phonons' own amplitudes bring.

Polymorph F1 is an ensemble of orderings. The values are for ordering F1-4 (C2, 48 atoms), ordering F1-1 (P2_1/m, 24 atoms) and ordering F1-5 (P-1, 24 atoms), which stand for 65%, 25% and 10% of its weight at 300 K, each for itself and for any uncalculated orderings that are assigned to it. Its values are their averages with those weights, scaled to add up to one, at every temperature, and a spread is their weighted standard deviation. Each is a periodic ordering, so disorder within a crystal isn't included.

### Ordering F1-4

The ordering (C2, 48 atoms) was taken from DFT and relaxed again in the learned potential, since phonons need a structure at rest in the forces that are used. Its volume went from 10.475 to 10.480 Å³ per atom, a change of 0.0%, and the furthest that an atom moved within the cell was 0.028 Å. The conventional cell is then a = 10.384, b = 5.986 and c = 16.278 Å, with α = 90.0°, β = 96.1° and γ = 90.0°.

The force constants come from moving each of the 48 atoms of the primitive cell by ±0.02 Å along three axes, in a supercell of 3360 atoms. On a mesh of 10×10×4 wave vectors, which avoids Γ, the frequencies reach 22.22 THz and average 9.97 THz. The lowest is 0.37 THz, so none is imaginary.

The mesh's modes are spread as follows, per atom of the crystal. Each mode is divided among the elements by their shares of its kinetic energy.

| Frequency (THz) | All | O | Fe | Ni | Cu |
| --- | --- | --- | --- | --- | --- |
| 0.00 to 0.74 | 0.0014 | 0.0003 | 0.0003 | 0.0004 | 0.0004 |
| 0.74 to 1.48 | 0.0086 | 0.0019 | 0.0024 | 0.0020 | 0.0024 |
| 1.48 to 2.22 | 0.0251 | 0.0046 | 0.0063 | 0.0048 | 0.0094 |
| 2.22 to 2.96 | 0.2597 | 0.0115 | 0.0219 | 0.0110 | 0.2152 |
| 2.96 to 3.70 | 0.1191 | 0.0085 | 0.0149 | 0.0115 | 0.0842 |
| 3.70 to 4.44 | 0.1421 | 0.0177 | 0.0614 | 0.0302 | 0.0328 |
| 4.44 to 5.19 | 0.2042 | 0.0243 | 0.0769 | 0.0760 | 0.0270 |
| 5.19 to 5.93 | 0.1966 | 0.0221 | 0.0561 | 0.0947 | 0.0238 |
| 5.93 to 6.67 | 0.1306 | 0.0141 | 0.0335 | 0.0655 | 0.0176 |
| 6.67 to 7.41 | 0.0889 | 0.0097 | 0.0305 | 0.0399 | 0.0087 |
| 7.41 to 8.15 | 0.0960 | 0.0092 | 0.0235 | 0.0575 | 0.0059 |
| 8.15 to 8.89 | 0.0783 | 0.0178 | 0.0241 | 0.0223 | 0.0141 |
| 8.89 to 9.63 | 0.1246 | 0.0421 | 0.0372 | 0.0294 | 0.0159 |
| 9.63 to 10.37 | 0.1169 | 0.0623 | 0.0330 | 0.0154 | 0.0062 |
| 10.37 to 11.11 | 0.1558 | 0.1248 | 0.0221 | 0.0065 | 0.0025 |
| 11.11 to 11.85 | 0.1473 | 0.1320 | 0.0080 | 0.0057 | 0.0016 |
| 11.85 to 12.59 | 0.1455 | 0.1324 | 0.0059 | 0.0058 | 0.0014 |
| 12.59 to 13.33 | 0.1536 | 0.1389 | 0.0063 | 0.0064 | 0.0020 |
| 13.33 to 14.07 | 0.0909 | 0.0792 | 0.0068 | 0.0041 | 0.0008 |
| 14.07 to 14.81 | 0.0846 | 0.0765 | 0.0051 | 0.0026 | 0.0004 |
| 14.81 to 15.56 | 0.0943 | 0.0853 | 0.0059 | 0.0023 | 0.0007 |
| 15.56 to 16.30 | 0.1139 | 0.1037 | 0.0066 | 0.0030 | 0.0006 |
| 16.30 to 17.04 | 0.0561 | 0.0511 | 0.0035 | 0.0012 | 0.0003 |
| 17.04 to 17.78 | 0.0326 | 0.0296 | 0.0020 | 0.0007 | 0.0003 |
| 17.78 to 18.52 | 0.0504 | 0.0487 | 0.0013 | 0.0001 | 0.0003 |
| 18.52 to 19.26 | 0.0793 | 0.0753 | 0.0023 | 0.0003 | 0.0014 |
| 19.26 to 20.00 | 0.0805 | 0.0695 | 0.0013 | 0.0003 | 0.0095 |
| 20.00 to 20.74 | 0.0831 | 0.0719 | 0.0009 | 0.0003 | 0.0100 |
| 20.74 to 21.48 | 0.0242 | 0.0211 | 0.0001 | 0.0000 | 0.0029 |
| 21.48 to 22.22 | 0.0158 | 0.0140 | 0.0000 | 0.0000 | 0.0018 |

#### Heat capacity and entropy

With x = hν/kT, a mode adds k·x²eˣ/(eˣ − 1)² to the heat capacity, k[x/(eˣ − 1) − ln(1 − e⁻ˣ)] to the entropy, and hν/2 + kT ln(1 − e⁻ˣ) to the free energy. These are averaged over the mesh, and given per atom. The mean square frequency is 128.38 THz², which corresponds to a Debye temperature of (h/k)·√(5⟨ν²⟩/3) = 702 K.

| T (K) | Free energy (meV) | Energy (meV) | Entropy (k) | Cv (k) | Cv (J/(g K)) |
| --- | --- | --- | --- | --- | --- |
| 0 | 61.85 | 61.85 | 0.0000 | 0.0000 | 0.0000 |
| 30 | 61.83 | 61.93 | 0.0364 | 0.1205 | 0.0266 |
| 40 | 61.78 | 62.08 | 0.0873 | 0.2426 | 0.0535 |
| 50 | 61.68 | 62.35 | 0.1556 | 0.3753 | 0.0828 |
| 75 | 61.12 | 63.51 | 0.3703 | 0.7019 | 0.1549 |
| 100 | 60.06 | 65.35 | 0.6141 | 1.0038 | 0.2215 |
| 125 | 58.47 | 67.82 | 0.8681 | 1.2779 | 0.2820 |
| 150 | 56.32 | 70.84 | 1.1230 | 1.5203 | 0.3355 |
| 200 | 50.41 | 78.27 | 1.6164 | 1.9068 | 0.4208 |
| 250 | 42.45 | 87.11 | 2.0731 | 2.1804 | 0.4811 |
| 300 | 32.60 | 96.94 | 2.4886 | 2.3721 | 0.5234 |
| 350 | 21.06 | 107.47 | 2.8650 | 2.5080 | 0.5534 |
| 400 | 7.97 | 118.50 | 3.2067 | 2.6063 | 0.5751 |
| 450 | −6.53 | 129.89 | 3.5181 | 2.6790 | 0.5911 |
| 500 | −22.31 | 141.56 | 3.8033 | 2.7339 | 0.6033 |
| 600 | −57.32 | 165.47 | 4.3090 | 2.8094 | 0.6199 |
| 700 | −96.38 | 189.90 | 4.7459 | 2.8572 | 0.6305 |
| 800 | −138.96 | 214.67 | 5.1296 | 2.8893 | 0.6375 |
| 900 | −184.67 | 239.67 | 5.4713 | 2.9118 | 0.6425 |
| 1000 | −233.16 | 264.83 | 5.7790 | 2.9281 | 0.6461 |

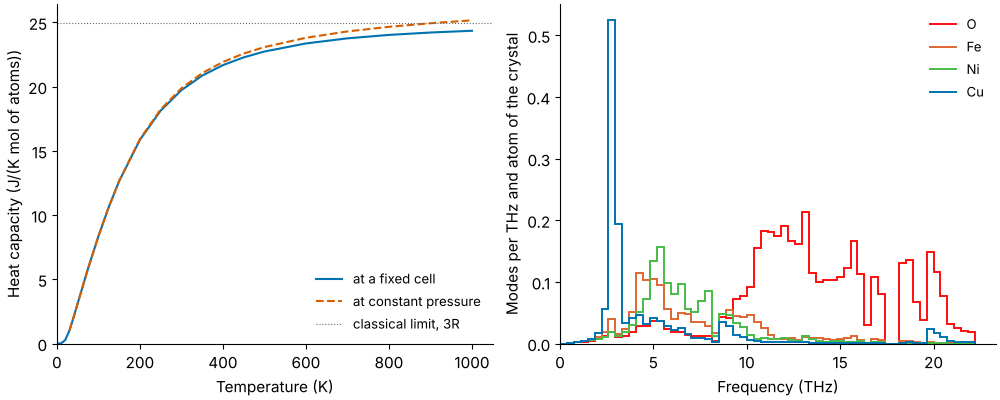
The lattice's heat capacity in ordering F1-4 (left), and the density of the phonons from which it comes, divided among the elements by their shares of each mode's kinetic energy (right).

#### Stiffness

The cell was strained by ±0.6% in each of the six Voigt directions, with shears as engineering strains, and its atoms were relaxed each time. x, y and z are the Cartesian axes in which the conventional cell's unit vectors are a = (0.000, −1.000, 0.000), b = (1.000, 0.000, 0.000), c = (0.000, 0.105, 0.994). Stresses are in GPa, and positive in tension.

| Strain | xx | yy | zz | yz | xz | xy | Energy (meV/atom) | Largest shift (Å) |
| --- | --- | --- | --- | --- | --- | --- | --- | --- |
| +xx | 1.492 | 0.632 | 0.751 | 0.002 | 0.000 | 0.000 | 0.296 | 0.005 |
| −xx | −1.538 | −0.648 | −0.781 | −0.005 | 0.000 | 0.000 | 0.301 | 0.004 |
| +yy | 0.633 | 1.500 | 0.748 | 0.002 | 0.000 | 0.000 | 0.297 | 0.006 |
| −yy | −0.650 | −1.545 | −0.779 | 0.003 | 0.000 | 0.000 | 0.303 | 0.005 |
| +zz | 0.745 | 0.743 | 2.456 | −0.001 | 0.001 | 0.000 | 0.485 | 0.007 |
| −zz | −0.787 | −0.784 | −2.510 | 0.001 | −0.001 | 0.000 | 0.492 | 0.007 |
| +yz | 0.005 | 0.001 | 0.005 | 0.167 | 0.000 | 0.000 | 0.034 | 0.016 |
| −yz | −0.002 | 0.003 | 0.007 | −0.167 | 0.000 | 0.000 | 0.034 | 0.016 |
| +xz | 0.002 | 0.002 | 0.006 | −0.001 | 0.168 | 0.004 | 0.034 | 0.016 |
| −xz | 0.002 | 0.001 | 0.005 | −0.001 | −0.168 | −0.004 | 0.034 | 0.016 |
| +xy | −0.002 | −0.003 | −0.002 | −0.001 | 0.004 | 0.444 | 0.088 | 0.004 |
| −xy | −0.002 | −0.003 | −0.002 | −0.001 | −0.004 | −0.444 | 0.088 | 0.004 |

Each column of the stiffness is the difference between two such stresses over 0.012. So C₁₁ = (1.492 − (−1.538))/0.012 = 252.5 GPa. Making the matrix symmetric and giving it the relaxed structure's symmetry changes no entry by more than 0.1 GPa.

| C (GPa) | xx | yy | zz | yz | xz | xy |
| --- | --- | --- | --- | --- | --- | --- |
| xx | 252.5 | 106.8 | 127.7 | 0.6 | 0.0 | 0.0 |
| yy | 106.8 | 253.8 | 127.2 | −0.1 | 0.0 | 0.0 |
| zz | 127.7 | 127.2 | 413.8 | −0.2 | 0.1 | 0.0 |
| yz | 0.6 | −0.1 | −0.2 | 27.8 | 0.0 | 0.0 |
| xz | 0.0 | 0.0 | 0.1 | 0.0 | 28.0 | 0.7 |
| xy | 0.0 | 0.0 | 0.0 | 0.0 | 0.7 | 74.0 |

Its least eigenvalue is 27.8 GPa, so it resists every strain. Its inverse is the compliance S, and one over the sum of S's upper left nine entries is the static bulk modulus under even pressure, 171.8 GPa.

#### Grüneisen parameters

The force constants were calculated again in each of the twelve strained cells. A mode with eigenvector e and angular frequency ω then has γᵢ = −⟨e|∂D/∂εᵢ|e⟩/(2ω²) = −∂ln ω/∂εᵢ, where D is the dynamical matrix, and its volume parameter is the mean of γ along x, y and z. The optical modes at Γ are these. Each tensor is given the relaxed structure's symmetry, since a supercell can have less. Modes within 0.005 THz share their mean. No separate long-range electric term is added to the phonons, so the splitting of longitudinal from transverse optical modes is missing at Γ and rough near it.

| Mode | THz | Mostly | γ xx | γ yy | γ zz | γ volume |
| --- | --- | --- | --- | --- | --- | --- |
| 4 | 1.12 | Fe 45% | −3.13 | −2.92 | −10.80 | −5.62 |
| 5 | 1.12 | Fe 45% | −3.13 | −2.92 | −10.80 | −5.62 |
| 6 | 2.04 | Cu 37% | 0.25 | 2.85 | 2.14 | 1.75 |
| 7 | 2.08 | Cu 39% | 2.29 | 0.19 | 2.05 | 1.51 |
| 8 | 2.63 | Cu 88% | 0.80 | 2.36 | −1.34 | 0.61 |
| 9 | 2.66 | Cu 89% | 1.94 | 1.14 | −1.16 | 0.64 |
| 10 | 2.66 | Cu 89% | 1.94 | 1.14 | −1.16 | 0.64 |
| 11 | 2.87 | Cu 94% | 0.76 | 2.06 | −0.75 | 0.69 |
| 12 | 2.88 | Cu 96% | 1.81 | 1.17 | −1.06 | 0.64 |
| 13 | 2.90 | Cu 97% | 1.62 | 0.92 | −0.99 | 0.52 |
| 14 | 2.93 | Cu 88% | 0.52 | 0.78 | −0.40 | 0.30 |
| 15 | 2.96 | Cu 91% | 0.67 | 0.54 | −0.62 | 0.20 |
| 16 | 2.96 | Cu 95% | 0.37 | 0.73 | −0.81 | 0.10 |
| 17 | 2.98 | Cu 95% | 0.20 | 0.95 | −0.85 | 0.10 |
| 18 | 2.99 | Cu 89% | 1.01 | 0.36 | −0.39 | 0.33 |
| 19 | 3.01 | Cu 90% | 0.83 | 0.60 | −0.50 | 0.31 |
| 20 | 3.51 | Cu 48% | 0.00 | 1.43 | 0.95 | 0.79 |
| 21 | 3.53 | Cu 56% | 0.46 | 0.17 | 0.43 | 0.35 |
| 22 | 3.56 | Cu 57% | 0.09 | 0.03 | 0.15 | 0.09 |
| 23 | 3.59 | Cu 60% | 0.12 | −0.24 | −0.10 | −0.07 |
| 24 | 4.06 | Fe 46% | 0.29 | 2.80 | 1.65 | 1.58 |
| 25 | 4.24 | Fe 38% | 2.37 | 0.70 | 2.10 | 1.72 |
| 26 | 4.30 | Fe 67% | 0.68 | 0.64 | 0.46 | 0.59 |
| 27 | 4.33 | Fe 68% | 0.67 | 0.85 | 0.55 | 0.69 |
| 28 | 4.36 | Fe 68% | 0.36 | 0.11 | 0.11 | 0.19 |
| 29 | 4.39 | Fe 63% | 0.30 | 1.02 | 0.45 | 0.59 |
| 30 | 4.40 | Fe 65% | 0.34 | 0.93 | 0.40 | 0.55 |
| 31 | 4.70 | Fe 72% | 1.15 | 0.59 | 0.97 | 0.90 |
| 32 | 4.75 | Fe 38% | 0.89 | 0.95 | 1.06 | 0.97 |
| 33 | 4.77 | Ni 58% | 1.59 | 0.64 | 1.07 | 1.10 |
| 34 | 4.87 | Fe 39% | 1.17 | 0.83 | 1.38 | 1.13 |
| 35 | 4.90 | Ni 65% | 0.59 | 1.35 | 1.12 | 1.02 |
| 36 | 4.99 | Ni 46% | 1.12 | 1.16 | 1.82 | 1.37 |
| 37 | 5.05 | Ni 45% | 0.74 | 0.78 | 0.49 | 0.67 |
| 38 | 5.15 | Ni 35% | 1.00 | 0.61 | 0.72 | 0.78 |
| 39 | 5.21 | Fe 44% | 0.68 | 0.86 | 0.35 | 0.63 |
| 40 | 5.22 | Ni 54% | 1.10 | 0.51 | 0.29 | 0.63 |
| 41 | 5.31 | Ni 44% | 0.64 | 1.01 | 0.65 | 0.77 |
| 42 | 5.33 | Fe 81% | 0.40 | 0.49 | 0.12 | 0.34 |
| 43 | 5.37 | Ni 40% | 0.70 | 0.72 | 0.75 | 0.73 |
| 44 | 5.38 | Fe 61% | 0.61 | 0.76 | 0.33 | 0.57 |
| 45 | 5.39 | Ni 78% | 1.15 | 0.79 | 1.27 | 1.07 |
| 46 | 5.43 | Fe 42% | 0.78 | 1.10 | 0.70 | 0.86 |
| 47 | 5.45 | Ni 89% | 0.92 | 0.93 | 1.46 | 1.11 |
| 48 | 5.52 | Ni 85% | 0.56 | 1.05 | 1.30 | 0.97 |
| 49 | 5.55 | Ni 59% | 1.15 | 1.30 | 1.07 | 1.17 |
| 50 | 5.70 | Ni 56% | 1.69 | 0.88 | 1.10 | 1.23 |
| 51 | 5.87 | Ni 40% | 1.35 | 1.11 | 1.16 | 1.21 |
| 52 | 5.93 | Cu 46% | 1.01 | 1.36 | 1.07 | 1.15 |
| 53 | 6.02 | Ni 40% | 1.64 | 1.05 | 1.23 | 1.31 |
| 54 | 6.09 | Ni 38% | 0.95 | 1.86 | 1.29 | 1.37 |
| 55 | 6.38 | Ni 48% | 1.05 | 1.12 | 1.44 | 1.20 |
| 56 | 6.49 | Ni 53% | 1.14 | 0.98 | 1.49 | 1.20 |
| 57 | 6.54 | Ni 60% | 1.06 | 1.00 | 1.38 | 1.15 |
| 58 | 7.88 | Ni 79% | 2.17 | 1.38 | 1.91 | 1.82 |
| 59 | 7.90 | Ni 80% | 2.07 | 1.43 | 1.87 | 1.79 |
| 60 | 7.96 | Ni 83% | 0.94 | 2.14 | 1.71 | 1.60 |
| 61 | 8.57 | Ni 37% | 2.02 | 1.15 | 2.16 | 1.78 |
| 62 | 8.60 | O 94% | 1.40 | 4.44 | 4.04 | 3.29 |
| 63 | 8.70 | O 68% | 3.16 | 1.74 | 3.16 | 2.68 |
| 64 | 8.87 | Cu 47% | 1.17 | 1.14 | 1.47 | 1.26 |
| 65 | 9.25 | O 66% | 1.79 | 3.39 | 3.43 | 2.87 |
| 66 | 9.26 | Ni 39% | 1.96 | 1.94 | 2.58 | 2.16 |
| 67 | 9.35 | O 85% | 3.49 | 1.36 | 3.12 | 2.66 |
| 68 | 9.61 | O 41% | 2.02 | 2.13 | 2.78 | 2.31 |
| 69 | 9.65 | O 57% | 2.43 | 1.75 | 2.82 | 2.33 |
| 70 | 9.67 | Ni 41% | 1.60 | 1.81 | 2.11 | 1.84 |
| 71 | 9.93 | O 56% | 2.26 | 1.77 | 2.48 | 2.17 |
| 72 | 10.04 | Ni 52% | 1.13 | 1.37 | 1.81 | 1.44 |
| 73 | 10.10 | Fe 44% | 1.26 | 1.34 | 1.03 | 1.21 |
| 74 | 10.14 | O 64% | 1.49 | 2.25 | 2.42 | 2.05 |
| 75 | 10.32 | Ni 35% | 1.32 | 1.34 | 1.94 | 1.53 |
| 76 | 10.37 | O 69% | 1.21 | 2.69 | 2.25 | 2.05 |
| 77 | 10.41 | O 63% | 2.50 | 1.16 | 2.20 | 1.95 |
| 78 | 10.51 | Fe 47% | 1.20 | 1.36 | 1.59 | 1.38 |
| 79 | 10.63 | O 96% | 1.75 | 1.67 | 1.54 | 1.65 |
| 80 | 10.65 | O 96% | 1.47 | 1.49 | 0.99 | 1.32 |
| 81 | 10.66 | O 95% | 1.48 | 1.43 | 1.05 | 1.32 |
| 82 | 10.70 | O 94% | 2.04 | 2.06 | 2.47 | 2.19 |
| 83 | 11.00 | O 86% | 1.79 | 1.75 | 2.50 | 2.01 |
| 84 | 11.02 | O 83% | 1.56 | 1.05 | 2.02 | 1.54 |
| 85 | 11.05 | O 98% | 0.64 | 1.44 | 1.92 | 1.33 |
| 86 | 11.07 | O 89% | 1.88 | 2.01 | 2.68 | 2.19 |
| 87 | 11.12 | O 77% | 1.57 | 1.10 | 1.98 | 1.55 |
| 88 | 11.15 | O 75% | 1.31 | 1.29 | 2.09 | 1.56 |
| 89 | 11.23 | Fe 62% | 1.31 | 1.49 | 1.59 | 1.46 |
| 90 | 11.25 | Fe 70% | 1.54 | 1.29 | 1.55 | 1.46 |
| 91 | 11.29 | Fe 75% | 1.46 | 1.26 | 1.42 | 1.38 |
| 92 | 11.38 | O 85% | 1.49 | 2.65 | 2.78 | 2.31 |
| 93 | 11.86 | O 93% | 1.78 | 2.77 | 2.54 | 2.36 |
| 94 | 12.14 | O 91% | 1.95 | 2.21 | 2.56 | 2.24 |
| 95 | 12.28 | O 90% | 2.48 | 1.31 | 2.60 | 2.13 |
| 96 | 12.47 | O 87% | 1.44 | 1.51 | 2.02 | 1.66 |
| 97 | 12.48 | O 87% | 1.39 | 1.61 | 2.03 | 1.67 |
| 98 | 12.50 | O 87% | 1.53 | 1.46 | 2.10 | 1.70 |
| 99 | 12.99 | O 82% | 1.32 | 1.25 | 2.02 | 1.53 |
| 100 | 13.00 | O 82% | 1.32 | 1.25 | 2.02 | 1.53 |
| 101 | 13.16 | O 88% | 1.83 | 1.29 | 2.02 | 1.71 |
| 102 | 13.22 | O 85% | 1.72 | 1.22 | 1.93 | 1.62 |
| 103 | 13.28 | O 89% | 1.19 | 2.19 | 1.86 | 1.75 |
| 104 | 13.39 | O 88% | 1.18 | 1.61 | 1.95 | 1.58 |
| 105 | 13.41 | O 85% | 1.57 | 1.33 | 1.89 | 1.60 |
| 106 | 13.49 | O 87% | 1.11 | 1.87 | 1.70 | 1.56 |
| 107 | 13.52 | O 91% | 1.72 | 1.42 | 0.79 | 1.31 |
| 108 | 13.53 | O 91% | 1.72 | 1.42 | 0.79 | 1.31 |
| 109 | 13.54 | O 91% | 1.89 | 1.20 | 1.76 | 1.61 |
| 110 | 13.57 | O 92% | 1.28 | 1.96 | 0.87 | 1.37 |
| 111 | 13.85 | O 87% | 1.42 | 1.25 | 1.88 | 1.52 |
| 112 | 13.86 | O 87% | 1.42 | 1.25 | 1.88 | 1.52 |
| 113 | 13.92 | O 84% | 1.88 | 1.39 | 2.16 | 1.81 |
| 114 | 14.23 | O 89% | 1.28 | 1.39 | 1.85 | 1.51 |
| 115 | 14.30 | O 87% | 1.18 | 1.36 | 1.86 | 1.47 |
| 116 | 14.61 | O 96% | 1.32 | 1.68 | 1.27 | 1.42 |
| 117 | 14.72 | O 96% | 1.59 | 1.31 | 1.46 | 1.46 |
| 118 | 14.73 | O 96% | 1.67 | 1.27 | 1.40 | 1.44 |
| 119 | 15.40 | O 97% | 0.98 | 1.66 | 1.35 | 1.33 |
| 120 | 15.42 | O 97% | 1.58 | 0.96 | 1.31 | 1.28 |
| 121 | 15.43 | O 97% | 1.33 | 1.21 | 1.31 | 1.28 |
| 122 | 15.99 | O 97% | 1.16 | 1.13 | 1.24 | 1.18 |
| 123 | 16.24 | O 97% | 1.17 | 1.09 | 1.34 | 1.20 |
| 124 | 16.68 | O 93% | 1.14 | 1.16 | 1.39 | 1.23 |
| 125 | 16.84 | O 96% | 1.06 | 1.03 | 1.24 | 1.11 |
| 126 | 16.87 | O 95% | 1.17 | 1.08 | 1.28 | 1.17 |
| 127 | 17.18 | O 96% | 1.11 | 1.13 | 1.42 | 1.22 |
| 128 | 17.23 | O 96% | 1.08 | 1.12 | 1.45 | 1.22 |
| 129 | 18.54 | O 98% | 1.06 | 1.09 | 2.70 | 1.62 |
| 130 | 18.54 | O 98% | 1.01 | 1.13 | 2.66 | 1.60 |
| 131 | 18.59 | O 97% | 1.12 | 1.01 | 2.60 | 1.58 |
| 132 | 18.72 | O 95% | 1.11 | 1.13 | 2.89 | 1.71 |
| 133 | 18.81 | O 96% | 1.07 | 1.11 | 2.59 | 1.59 |
| 134 | 18.89 | O 96% | 1.14 | 1.05 | 2.49 | 1.56 |
| 135 | 19.86 | O 84% | 1.09 | 1.15 | 2.82 | 1.69 |
| 136 | 19.90 | O 83% | 1.08 | 1.16 | 3.04 | 1.76 |
| 137 | 19.94 | O 84% | 1.18 | 1.03 | 2.98 | 1.73 |
| 138 | 20.01 | O 84% | 1.10 | 1.11 | 2.54 | 1.58 |
| 139 | 20.21 | O 84% | 1.13 | 1.11 | 2.97 | 1.74 |
| 140 | 20.22 | O 84% | 1.07 | 1.13 | 3.04 | 1.75 |
| 141 | 20.30 | O 84% | 1.12 | 1.08 | 3.08 | 1.76 |
| 142 | 20.77 | O 93% | 1.05 | 1.08 | 2.16 | 1.43 |
| 143 | 20.78 | O 89% | 1.09 | 1.09 | 2.35 | 1.51 |
| 144 | 22.23 | O 89% | 1.05 | 1.07 | 2.58 | 1.56 |

Over the whole mesh, with the branches numbered by frequency at each wave vector:

| Branch | Range (THz) | Mean γ | Its standard deviation | Heat capacity at 300 K (k) | Mostly |
| --- | --- | --- | --- | --- | --- |
| 1 | 0.37 to 2.59 | −0.06 | 0.52 | 0.991 | Cu 46% |
| 2 | 0.48 to 2.63 | 0.22 | 0.48 | 0.990 | Cu 54% |
| 3 | 0.77 to 2.66 | −0.10 | 0.73 | 0.988 | Cu 56% |
| 4 | 1.05 to 2.69 | −0.07 | 0.72 | 0.987 | Cu 67% |
| 5 | 1.26 to 2.76 | 0.06 | 0.53 | 0.986 | Cu 74% |
| 6 | 2.09 to 2.78 | 0.17 | 0.37 | 0.985 | Cu 75% |
| 7 | 2.15 to 2.83 | 0.15 | 0.28 | 0.985 | Cu 80% |
| 8 | 2.63 to 2.85 | 0.15 | 0.21 | 0.984 | Cu 83% |
| 9 | 2.64 to 2.87 | 0.15 | 0.18 | 0.984 | Cu 86% |
| 10 | 2.65 to 2.89 | 0.17 | 0.18 | 0.983 | Cu 88% |
| 11 | 2.85 to 2.92 | 0.23 | 0.18 | 0.982 | Cu 93% |
| 12 | 2.87 to 2.93 | 0.23 | 0.17 | 0.982 | Cu 92% |
| 13 | 2.89 to 2.96 | 0.14 | 0.19 | 0.982 | Cu 92% |
| 14 | 2.91 to 2.98 | 0.04 | 0.13 | 0.982 | Cu 91% |
| 15 | 2.94 to 3.03 | 0.00 | 0.14 | 0.981 | Cu 91% |
| 16 | 2.96 to 3.07 | 0.00 | 0.13 | 0.981 | Cu 91% |
| 17 | 2.98 to 3.23 | 0.02 | 0.14 | 0.980 | Cu 89% |
| 18 | 2.99 to 3.56 | 0.21 | 0.27 | 0.979 | Cu 61% |
| 19 | 3.01 to 3.77 | 0.34 | 0.31 | 0.975 | Cu 44% |
| 20 | 3.12 to 4.21 | 0.40 | 0.34 | 0.972 | Cu 37% |
| 21 | 3.22 to 4.26 | 0.47 | 0.27 | 0.970 | Cu 34% |
| 22 | 3.25 to 4.29 | 0.52 | 0.28 | 0.968 | Fe 36% |
| 23 | 3.71 to 4.32 | 0.45 | 0.24 | 0.965 | Fe 43% |
| 24 | 3.88 to 4.42 | 0.49 | 0.32 | 0.964 | Fe 48% |
| 25 | 4.04 to 4.46 | 0.60 | 0.32 | 0.962 | Fe 48% |
| 26 | 4.17 to 4.52 | 0.74 | 0.28 | 0.961 | Fe 43% |
| 27 | 4.25 to 4.62 | 0.71 | 0.30 | 0.959 | Fe 48% |
| 28 | 4.30 to 4.74 | 0.84 | 0.30 | 0.957 | Fe 48% |
| 29 | 4.34 to 4.81 | 0.92 | 0.26 | 0.956 | Fe 48% |
| 30 | 4.38 to 4.89 | 0.89 | 0.22 | 0.954 | Fe 41% |
| 31 | 4.41 to 4.94 | 0.94 | 0.22 | 0.953 | Ni 38% |
| 32 | 4.67 to 5.01 | 0.88 | 0.16 | 0.951 | Fe 40% |
| 33 | 4.78 to 5.05 | 0.89 | 0.17 | 0.950 | Ni 39% |
| 34 | 4.80 to 5.11 | 0.93 | 0.14 | 0.948 | Ni 43% |
| 35 | 4.90 to 5.19 | 0.93 | 0.14 | 0.947 | Ni 46% |
| 36 | 4.99 to 5.25 | 0.91 | 0.15 | 0.946 | Ni 44% |
| 37 | 5.07 to 5.30 | 0.91 | 0.13 | 0.944 | Ni 45% |
| 38 | 5.16 to 5.44 | 0.91 | 0.15 | 0.943 | Ni 46% |
| 39 | 5.19 to 5.59 | 0.92 | 0.15 | 0.942 | Ni 46% |
| 40 | 5.24 to 5.69 | 0.93 | 0.15 | 0.940 | Ni 46% |
| 41 | 5.29 to 5.76 | 0.92 | 0.15 | 0.939 | Ni 46% |
| 42 | 5.33 to 5.80 | 0.92 | 0.14 | 0.937 | Ni 50% |
| 43 | 5.39 to 5.98 | 0.92 | 0.17 | 0.935 | Ni 51% |
| 44 | 5.40 to 6.05 | 0.94 | 0.15 | 0.933 | Ni 49% |
| 45 | 5.44 to 6.20 | 0.97 | 0.15 | 0.931 | Ni 51% |
| 46 | 5.46 to 6.35 | 1.08 | 0.15 | 0.928 | Ni 56% |
| 47 | 5.49 to 6.64 | 1.12 | 0.16 | 0.925 | Ni 57% |
| 48 | 5.53 to 6.71 | 1.12 | 0.17 | 0.923 | Ni 60% |
| 49 | 5.58 to 6.75 | 1.08 | 0.15 | 0.920 | Ni 54% |
| 50 | 5.70 to 6.82 | 1.08 | 0.14 | 0.918 | Ni 46% |
| 51 | 5.85 to 6.88 | 1.08 | 0.15 | 0.915 | Ni 41% |
| 52 | 5.93 to 7.04 | 1.15 | 0.18 | 0.913 | Ni 40% |
| 53 | 6.03 to 7.12 | 1.19 | 0.18 | 0.910 | Ni 41% |
| 54 | 6.08 to 7.37 | 1.16 | 0.16 | 0.906 | Ni 45% |
| 55 | 6.39 to 7.48 | 1.16 | 0.14 | 0.902 | Ni 45% |
| 56 | 6.51 to 7.57 | 1.16 | 0.17 | 0.899 | Ni 46% |
| 57 | 6.55 to 7.66 | 1.16 | 0.14 | 0.894 | Ni 50% |
| 58 | 7.30 to 7.87 | 1.33 | 0.23 | 0.885 | Ni 55% |
| 59 | 7.51 to 7.90 | 1.40 | 0.25 | 0.881 | Ni 64% |
| 60 | 7.70 to 7.98 | 1.38 | 0.22 | 0.878 | Ni 66% |
| 61 | 7.84 to 8.39 | 1.28 | 0.18 | 0.874 | Ni 57% |
| 62 | 7.96 to 8.83 | 1.80 | 0.81 | 0.861 | O 33% |
| 63 | 8.32 to 9.02 | 1.81 | 0.59 | 0.854 | Ni 31% |
| 64 | 8.56 to 9.24 | 1.67 | 0.31 | 0.850 | Ni 33% |
| 65 | 8.60 to 9.37 | 1.70 | 0.35 | 0.847 | Ni 33% |
| 66 | 8.70 to 9.43 | 1.77 | 0.40 | 0.844 | Ni 29% |
| 67 | 8.76 to 9.50 | 1.80 | 0.36 | 0.840 | Fe 30% |
| 68 | 8.82 to 9.64 | 1.74 | 0.32 | 0.837 | Fe 33% |
| 69 | 8.92 to 9.68 | 1.65 | 0.36 | 0.834 | Fe 33% |
| 70 | 9.00 to 9.84 | 1.75 | 0.34 | 0.831 | Fe 34% |
| 71 | 9.25 to 9.95 | 1.82 | 0.34 | 0.826 | O 39% |
| 72 | 9.36 to 10.03 | 2.05 | 0.46 | 0.822 | O 53% |
| 73 | 9.47 to 10.10 | 2.08 | 0.54 | 0.817 | O 54% |
| 74 | 9.60 to 10.23 | 1.97 | 0.55 | 0.812 | O 53% |
| 75 | 9.86 to 10.35 | 1.86 | 0.56 | 0.807 | O 52% |
| 76 | 10.07 to 10.47 | 2.02 | 0.54 | 0.803 | O 64% |
| 77 | 10.26 to 10.61 | 1.92 | 0.53 | 0.798 | O 68% |
| 78 | 10.35 to 10.69 | 1.73 | 0.40 | 0.794 | O 75% |
| 79 | 10.41 to 10.75 | 1.78 | 0.40 | 0.791 | O 80% |
| 80 | 10.54 to 10.84 | 2.00 | 0.41 | 0.788 | O 83% |
| 81 | 10.61 to 10.87 | 1.95 | 0.35 | 0.785 | O 84% |
| 82 | 10.71 to 10.99 | 2.05 | 0.34 | 0.781 | O 84% |
| 83 | 10.86 to 11.18 | 2.03 | 0.32 | 0.778 | O 84% |
| 84 | 10.91 to 11.22 | 2.10 | 0.24 | 0.774 | O 88% |
| 85 | 11.03 to 11.47 | 1.92 | 0.29 | 0.771 | O 88% |
| 86 | 11.06 to 11.61 | 1.93 | 0.30 | 0.768 | O 89% |
| 87 | 11.12 to 11.68 | 1.69 | 0.34 | 0.765 | O 89% |
| 88 | 11.14 to 11.76 | 1.83 | 0.31 | 0.760 | O 88% |
| 89 | 11.18 to 11.80 | 1.91 | 0.29 | 0.757 | O 89% |
| 90 | 11.21 to 11.88 | 1.86 | 0.27 | 0.754 | O 90% |
| 91 | 11.24 to 11.92 | 2.01 | 0.24 | 0.750 | O 89% |
| 92 | 11.39 to 12.02 | 2.01 | 0.27 | 0.747 | O 90% |
| 93 | 11.84 to 12.16 | 1.97 | 0.25 | 0.742 | O 91% |
| 94 | 11.99 to 12.21 | 1.92 | 0.25 | 0.738 | O 91% |
| 95 | 12.10 to 12.28 | 1.98 | 0.19 | 0.735 | O 91% |
| 96 | 12.18 to 12.47 | 1.84 | 0.19 | 0.731 | O 90% |
| 97 | 12.24 to 12.61 | 1.70 | 0.21 | 0.727 | O 91% |
| 98 | 12.36 to 12.83 | 1.76 | 0.20 | 0.721 | O 91% |
| 99 | 12.40 to 12.95 | 1.76 | 0.17 | 0.717 | O 91% |
| 100 | 12.44 to 13.10 | 1.77 | 0.15 | 0.713 | O 92% |
| 101 | 12.62 to 13.20 | 1.73 | 0.14 | 0.710 | O 92% |
| 102 | 12.75 to 13.24 | 1.65 | 0.15 | 0.707 | O 92% |
| 103 | 12.93 to 13.29 | 1.58 | 0.07 | 0.701 | O 90% |
| 104 | 12.99 to 13.38 | 1.51 | 0.07 | 0.699 | O 91% |
| 105 | 13.15 to 13.44 | 1.50 | 0.06 | 0.697 | O 88% |
| 106 | 13.20 to 13.50 | 1.50 | 0.08 | 0.693 | O 87% |
| 107 | 13.32 to 13.74 | 1.49 | 0.08 | 0.687 | O 87% |
| 108 | 13.47 to 13.84 | 1.52 | 0.07 | 0.681 | O 86% |
| 109 | 13.52 to 14.07 | 1.48 | 0.07 | 0.674 | O 88% |
| 110 | 13.57 to 14.20 | 1.47 | 0.04 | 0.668 | O 90% |
| 111 | 13.84 to 14.54 | 1.46 | 0.04 | 0.660 | O 89% |
| 112 | 13.87 to 14.92 | 1.41 | 0.06 | 0.651 | O 89% |
| 113 | 14.07 to 15.04 | 1.40 | 0.06 | 0.644 | O 89% |
| 114 | 14.24 to 15.30 | 1.38 | 0.06 | 0.638 | O 90% |
| 115 | 14.31 to 15.40 | 1.39 | 0.04 | 0.634 | O 92% |
| 116 | 14.60 to 15.49 | 1.36 | 0.04 | 0.631 | O 92% |
| 117 | 14.69 to 15.60 | 1.29 | 0.07 | 0.622 | O 88% |
| 118 | 14.72 to 15.66 | 1.26 | 0.07 | 0.616 | O 90% |
| 119 | 15.39 to 15.71 | 1.21 | 0.05 | 0.610 | O 93% |
| 120 | 15.42 to 15.80 | 1.22 | 0.04 | 0.608 | O 92% |
| 121 | 15.43 to 15.97 | 1.20 | 0.04 | 0.605 | O 90% |
| 122 | 15.78 to 16.02 | 1.19 | 0.03 | 0.598 | O 92% |
| 123 | 15.88 to 16.24 | 1.19 | 0.02 | 0.591 | O 92% |
| 124 | 16.01 to 16.66 | 1.24 | 0.04 | 0.586 | O 91% |
| 125 | 16.49 to 16.93 | 1.14 | 0.02 | 0.568 | O 92% |
| 126 | 16.77 to 17.01 | 1.13 | 0.02 | 0.562 | O 91% |
| 127 | 16.89 to 17.19 | 1.16 | 0.03 | 0.556 | O 92% |
| 128 | 16.99 to 17.25 | 1.16 | 0.04 | 0.553 | O 89% |
| 129 | 18.33 to 18.54 | 1.66 | 0.03 | 0.508 | O 97% |
| 130 | 18.34 to 18.54 | 1.62 | 0.01 | 0.508 | O 97% |
| 131 | 18.44 to 18.61 | 1.60 | 0.03 | 0.504 | O 95% |
| 132 | 18.48 to 18.73 | 1.67 | 0.02 | 0.500 | O 96% |
| 133 | 18.51 to 19.00 | 1.61 | 0.03 | 0.495 | O 94% |
| 134 | 18.82 to 19.32 | 1.60 | 0.03 | 0.487 | O 95% |
| 135 | 19.15 to 19.86 | 1.57 | 0.03 | 0.474 | O 92% |
| 136 | 19.52 to 19.89 | 1.72 | 0.09 | 0.461 | O 87% |
| 137 | 19.77 to 19.93 | 1.76 | 0.02 | 0.459 | O 83% |
| 138 | 19.83 to 20.03 | 1.70 | 0.04 | 0.457 | O 85% |
| 139 | 19.97 to 20.26 | 1.69 | 0.07 | 0.450 | O 86% |
| 140 | 20.01 to 20.42 | 1.68 | 0.08 | 0.447 | O 86% |
| 141 | 20.12 to 20.53 | 1.65 | 0.05 | 0.442 | O 86% |
| 142 | 20.38 to 21.03 | 1.64 | 0.08 | 0.433 | O 87% |
| 143 | 20.59 to 21.29 | 1.62 | 0.05 | 0.424 | O 87% |
| 144 | 21.20 to 22.22 | 1.59 | 0.01 | 0.398 | O 89% |

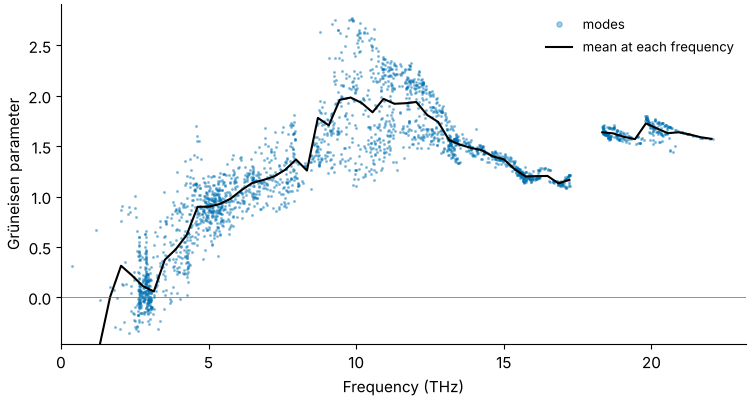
The volume Grüneisen parameters of 2,500 modes of ordering F1-4 picked at random from the mesh, of which 13 lie outside the plot. A positive one softens as the crystal swells. Modes with a negative one hold 5.9% of the heat capacity at 300 K.

#### Expansion to first order

Warming at a fixed cell builds up a thermal pressure, positive in compression, whose slope with temperature is Σ c·γᵢ/V over the modes, where c is a mode's heat capacity. Letting the cell yield turns that into α = S·Σ c·γ/V. At 300 K, Cv = 2.3721 k per atom and V = 10.480 Å³ per atom, so Cv/V = 3.1251 MPa/K.

| Direction | γ, weighted by heat capacity | Thermal pressure's slope (MPa/K) | α (10⁻⁶/K) |
| --- | --- | --- | --- |
| xx | 1.155 | 3.610 | 8.74 |
| yy | 1.174 | 3.668 | 9.07 |
| zz | 1.177 | 3.678 | 3.40 |
| yz | −0.007 | −0.022 | −0.90 |
| xz | 0.000 | 0.000 | 0.00 |
| xy | 0.000 | 0.000 | 0.00 |

The first three add up to a volume coefficient of 21.2×10⁻⁶/K, and the shears are engineering strains. The tensor's principal values are 3.4, 8.7, 9.1×10⁻⁶/K. Zero-point motion alone swells the static cell by 0.76% in volume. The heat capacity at constant pressure adds T·V·α·C·α, which is 0.0176 k per atom at 300 K.

| T (K) | γ = αBV/Cv | α along a (10⁻⁶/K) | along b | along c | α volume | Volume over the static one (%) | Cp (J/(K mol of atoms)) |
| --- | --- | --- | --- | --- | --- | --- | --- |
| 30 | 0.355 | 0.40 | 0.36 | −0.44 | 0.33 | 0.760 | 1.002 |
| 40 | 0.443 | 0.81 | 0.73 | −0.72 | 0.82 | 0.761 | 2.017 |
| 50 | 0.523 | 1.25 | 1.14 | −0.90 | 1.50 | 0.762 | 3.121 |
| 75 | 0.698 | 2.42 | 2.23 | −0.91 | 3.76 | 0.768 | 5.837 |
| 100 | 0.841 | 3.62 | 3.37 | −0.54 | 6.47 | 0.781 | 8.351 |
| 125 | 0.945 | 4.76 | 4.48 | 0.00 | 9.26 | 0.801 | 10.637 |
| 150 | 1.017 | 5.76 | 5.46 | 0.60 | 11.85 | 0.827 | 12.664 |
| 200 | 1.100 | 7.32 | 7.00 | 1.74 | 16.09 | 0.898 | 15.910 |
| 250 | 1.143 | 8.37 | 8.04 | 2.67 | 19.11 | 0.986 | 18.228 |
| 300 | 1.166 | 9.07 | 8.74 | 3.37 | 21.22 | 1.087 | 19.869 |
| 350 | 1.181 | 9.55 | 9.23 | 3.89 | 22.71 | 1.197 | 21.049 |
| 400 | 1.190 | 9.89 | 9.57 | 4.29 | 23.79 | 1.314 | 21.916 |
| 450 | 1.197 | 10.14 | 9.82 | 4.58 | 24.58 | 1.435 | 22.570 |
| 500 | 1.201 | 10.33 | 10.01 | 4.81 | 25.18 | 1.559 | 23.076 |
| 600 | 1.207 | 10.58 | 10.26 | 5.12 | 26.00 | 1.815 | 23.800 |
| 700 | 1.211 | 10.74 | 10.42 | 5.33 | 26.53 | 2.078 | 24.293 |
| 800 | 1.213 | 10.85 | 10.53 | 5.46 | 26.87 | 2.345 | 24.653 |
| 900 | 1.215 | 10.92 | 10.60 | 5.56 | 27.12 | 2.615 | 24.931 |
| 1000 | 1.216 | 10.97 | 10.66 | 5.63 | 27.30 | 2.887 | 25.158 |

Under 30 K the mesh is too coarse for the few modes that count.

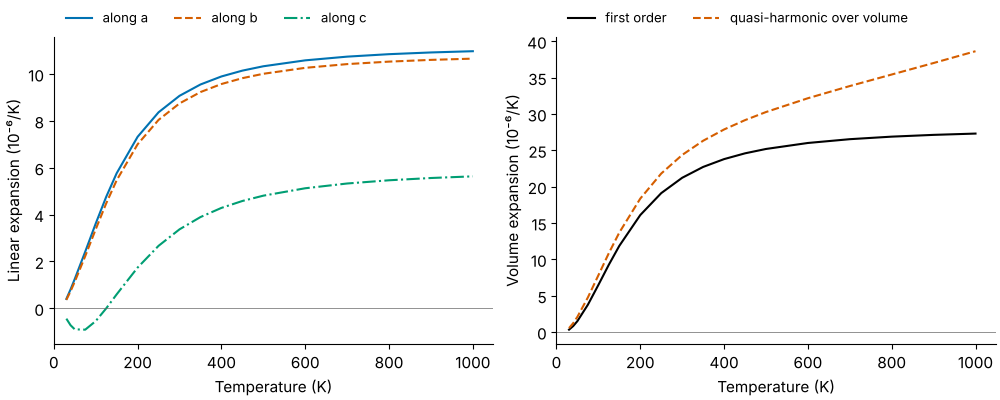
The coefficients of thermal expansion of ordering F1-4, along the conventional cell's axes to first order (left) and of its volume (right). The quasi-harmonic curve ends where its least free energy leaves the volumes in the fit, or at 1,000 K.

#### The quasi-harmonic approximation over volume

At each of these volumes the cell's shape and the atoms were relaxed in the static potential, and the phonons were calculated again. Energies are in meV per atom, the static one being measured from the static minimum.

| Change (%) | Volume (Å³/atom) | Static energy | Static pressure (GPa) | Lowest mode (THz) | Mean (THz) | Phonons' free energy at 0 K | 300 K | 600 K | 900 K | In the fit |
| --- | --- | --- | --- | --- | --- | --- | --- | --- | --- | --- |
| −3.5 | 10.113 | 7.31 | 6.586 | 0.37 | 10.467 | 64.93 | 36.93 | −50.16 | −174.37 | yes |
| −2.0 | 10.270 | 2.32 | 3.616 | 0.37 | 10.251 | 63.59 | 35.07 | −53.23 | −178.77 | yes |
| −1.0 | 10.375 | 0.57 | 1.761 | 0.37 | 10.109 | 62.71 | 33.83 | −55.28 | −181.73 | yes |
| 0.0 | 10.480 | 0.00 | 0.000 | 0.37 | 9.971 | 61.85 | 32.60 | −57.32 | −184.67 | yes |
| 1.0 | 10.585 | 0.55 | −1.677 | 0.37 | 9.834 | 61.00 | 31.38 | −59.37 | −187.61 | yes |
| 2.0 | 10.689 | 2.18 | −3.271 | 0.37 | 9.696 | 60.15 | 30.11 | −61.52 | −190.73 | yes |
| 3.5 | 10.847 | 6.50 | −5.511 | 0.37 | 9.493 | 58.89 | 28.18 | −64.81 | −195.50 | yes |
| 5.0 | 11.004 | 12.94 | −7.581 | 0.36 | 9.292 | 57.64 | 26.22 | −68.20 | −200.41 | yes |
| 7.0 | 11.213 | 24.53 | −10.096 | 0.34 | 9.028 | 56.00 | 23.52 | −72.91 | −207.29 | yes |
| 9.5 | 11.475 | 43.37 | −12.881 | 0.28 | 8.703 | 53.99 | 20.01 | −79.14 | −216.39 | yes |

The static energy is fitted by a third-order Birch–Murnaghan curve, which gives the calculated pressures within 0.02 GPa, and the phonons' free energy by a parabola, which misses it at 300 K by at most 0.049 meV per atom. Their sum F is least at the equilibrium volume. There B = V·∂²F/∂V², α = (∂s/∂V)/B with s the entropy, and Cp = Cv + T·V·B·α².

| T (K) | Volume (Å³/atom) | B (GPa) | α volume (10⁻⁶/K) | The same to first order | Cp (J/(K mol of atoms)) |
| --- | --- | --- | --- | --- | --- |
| 0 | 10.5610 | 167.5 | 0.0 | 0.0 | 0.000 |
| 50 | 10.5613 | 167.4 | 2.1 | 1.5 | 3.150 |
| 75 | 10.5620 | 167.1 | 4.8 | 3.8 | 5.903 |
| 100 | 10.5637 | 166.7 | 7.8 | 6.5 | 8.452 |
| 125 | 10.5661 | 166.2 | 10.9 | 9.3 | 10.765 |
| 150 | 10.5695 | 165.6 | 13.7 | 11.9 | 12.809 |
| 200 | 10.5780 | 164.2 | 18.4 | 16.1 | 16.071 |
| 250 | 10.5886 | 162.7 | 21.8 | 19.1 | 18.394 |
| 300 | 10.6008 | 161.1 | 24.4 | 21.2 | 20.038 |
| 350 | 10.6145 | 159.5 | 26.3 | 22.7 | 21.221 |
| 400 | 10.6288 | 157.8 | 27.9 | 23.8 | 22.096 |
| 450 | 10.6438 | 156.1 | 29.1 | 24.6 | 22.760 |
| 500 | 10.6598 | 154.3 | 30.3 | 25.2 | 23.280 |
| 600 | 10.6931 | 150.8 | 32.2 | 26.0 | 24.044 |
| 700 | 10.7286 | 147.2 | 33.8 | 26.5 | 24.592 |
| 800 | 10.7657 | 143.5 | 35.4 | 26.9 | 25.023 |
| 900 | 10.8049 | 139.7 | 37.0 | 27.1 | 25.390 |
| 1000 | 10.8457 | 135.9 | 38.6 | 27.3 | 25.724 |

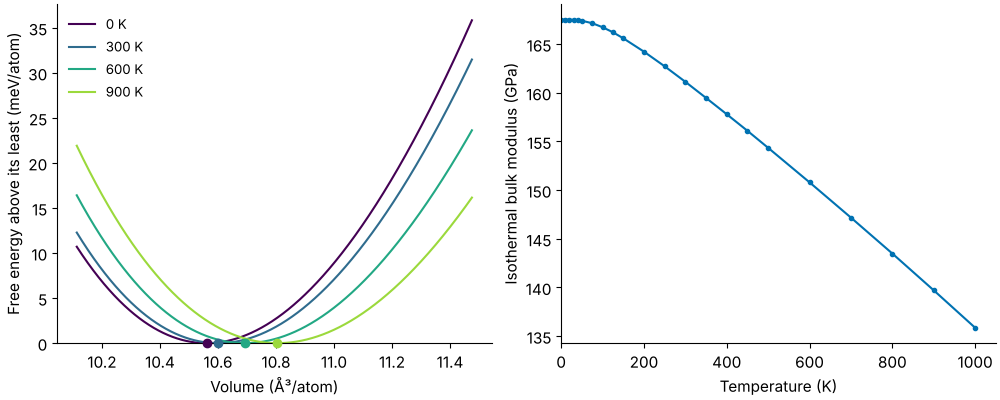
The fitted quasi-harmonic free energy of ordering F1-4 against volume, each curve measured from its own lowest value, with a dot on each minimum that lies inside the range (left). The bulk modulus is the curvature at the minimum (right).

#### Error bars

The first-order calculation was repeated with a supercell of 1584 atoms, a mesh of 8×8×2 and strains of ±1.0%. Its lowest mode is 0.53 THz. At 300 K the two runs give the following.

| Run | α along a (10⁻⁶/K) | along b | along c | α volume | γ = αBV/Cv | Static B (GPa) | Cp (J/(K mol of atoms)) | Entropy (J/(K mol of atoms)) |
| --- | --- | --- | --- | --- | --- | --- | --- | --- |
| Main | 9.07 | 8.74 | 3.37 | 21.22 | 1.17 | 171.81 | 19.87 | 20.69 |
| Repeated | 9.30 | 8.85 | 3.36 | 21.51 | 1.18 | 171.85 | 19.87 | 20.69 |

The fit over volume was repeated without an outer volume.

| Fit | B (GPa) | α volume (10⁻⁶/K) |
| --- | --- | --- |
| All volumes | 161.12 | 24.35 |
| Without the smallest | 160.95 | 24.11 |
| Without the largest | 161.56 | 24.27 |

The potential was tested against r²SCAN+rVV10 (with parallel spins, and U = 2.80 eV on Fe and 2.40 eV on Ni, from the calculation of U) in a cell of 48 atoms of ordering F1-4, at rest and with every atom moved at random by about 0.06 Å along each axis, one way and then the opposite way. The part of the forces that changes sign is harmonic, and the part that keeps its sign is anharmonic.

| Part | DFT's rms force (eV/Å) | The potential's over DFT's, by least squares | Rms miss |
| --- | --- | --- | --- |
| Harmonic | 0.8423 | 0.96 | 7% |
| Anharmonic | 0.1807 | 0.97 | 7% |

Scaling each set of constants to match DFT gives a further row. The expansion goes as the cubic constants over the square of the harmonic ones, γ as their plain ratio, B as the harmonic ones, and the entropy as −1.5R times their logarithm.

| Value | Source | Arithmetic | Change |
| --- | --- | --- | --- |
| Volume expansion, first order (10⁻⁶/K) | supercell, mesh and strain | 21.51 − 21.22 | 0.29 |
| Volume expansion, first order (10⁻⁶/K) | the two theories | 24.35 − 21.22 | 3.13 |
| Volume expansion, first order (10⁻⁶/K) | the overall force ratio to DFT | 21.22 × (0.96²/0.97 − 1) | −1.06 |
| Volume expansion, quasi-harmonic over volume (10⁻⁶/K) | the two theories | 21.22 − 24.35 | −3.13 |
| Volume expansion, quasi-harmonic over volume (10⁻⁶/K) | the fit's range | 24.11 − 24.35 | −0.24 |
| Volume expansion, quasi-harmonic over volume (10⁻⁶/K) | the overall force ratio to DFT | 24.35 × (0.96²/0.97 − 1) | −1.21 |
| Grüneisen parameter, αBV/Cv | supercell, mesh and strain | 1.18 − 1.17 | 0.01 |
| Grüneisen parameter, αBV/Cv | the two theories | 3.13 × 0.0550, which is BV/Cv in 10⁶ K | 0.17 |
| Grüneisen parameter, αBV/Cv | the overall force ratio to DFT | 1.17 × (0.96/0.97 − 1) | −0.01 |
| Cp (J/(K mol of atoms)) | supercell, mesh and strain | 19.87 − 19.87 | 0.00 |
| Cp (J/(K mol of atoms)) | the expansion's bar | 2 × 3.32/21.22 × 0.15, which is Cp − Cv | 0.05 |
| Vibrational entropy (J/(K mol of atoms)) | supercell, mesh and strain | 20.69 − 20.69 | 0.00 |
| Vibrational entropy (J/(K mol of atoms)) | the overall force ratio to DFT | 1.5R × ln 0.96 | −0.51 |
| Static bulk modulus (GPa) | supercell, mesh and strain | 171.85 − 171.81 | 0.04 |
| Static bulk modulus (GPa) | the overall force ratio to DFT | 171.81 × (1/0.96 − 1) | 7.16 |
| Bulk modulus, quasi-harmonic over volume (GPa) | the fit's range | 161.56 − 161.12 | 0.44 |
| Bulk modulus, quasi-harmonic over volume (GPa) | the overall force ratio to DFT | 161.12 × (1/0.96 − 1) | 6.71 |

A value's bar is the root of the sum of the squares of its changes, and at least one in the last place that is printed.

### Ordering F1-1

The ordering (P2_1/m, 24 atoms) was taken from DFT and relaxed again in the learned potential, since phonons need a structure at rest in the forces that are used. Its volume went from 10.488 to 10.480 Å³ per atom, a change of −0.1%, and the furthest that an atom moved within the cell was 0.025 Å. The conventional cell is then a = 5.181, b = 2.999 and c = 16.279 Å, with α = 90.0°, β = 96.2° and γ = 90.0°.

The force constants come from moving each of the 24 atoms of the primitive cell by ±0.02 Å along three axes, in a supercell of 3144 atoms. On a mesh of 18×10×4 wave vectors, which avoids Γ, the frequencies reach 22.21 THz and average 9.97 THz. The lowest is 0.49 THz, so none is imaginary.

The mesh's modes are spread as follows, per atom of the crystal. Each mode is divided among the elements by their shares of its kinetic energy.

| Frequency (THz) | All | O | Fe | Ni | Cu |
| --- | --- | --- | --- | --- | --- |
| 0.00 to 0.74 | 0.0014 | 0.0003 | 0.0003 | 0.0004 | 0.0004 |
| 0.74 to 1.48 | 0.0088 | 0.0019 | 0.0025 | 0.0020 | 0.0023 |
| 1.48 to 2.22 | 0.0251 | 0.0045 | 0.0061 | 0.0049 | 0.0096 |
| 2.22 to 2.96 | 0.2646 | 0.0117 | 0.0219 | 0.0113 | 0.2197 |
| 2.96 to 3.70 | 0.1144 | 0.0084 | 0.0146 | 0.0117 | 0.0797 |
| 3.70 to 4.44 | 0.1369 | 0.0170 | 0.0593 | 0.0285 | 0.0320 |
| 4.44 to 5.18 | 0.2082 | 0.0248 | 0.0778 | 0.0783 | 0.0274 |
| 5.18 to 5.92 | 0.1980 | 0.0221 | 0.0561 | 0.0959 | 0.0239 |
| 5.92 to 6.66 | 0.1282 | 0.0137 | 0.0334 | 0.0636 | 0.0175 |
| 6.66 to 7.41 | 0.0907 | 0.0100 | 0.0312 | 0.0403 | 0.0092 |
| 7.41 to 8.15 | 0.0968 | 0.0094 | 0.0243 | 0.0573 | 0.0057 |
| 8.15 to 8.89 | 0.0648 | 0.0083 | 0.0227 | 0.0206 | 0.0132 |
| 8.89 to 9.63 | 0.1347 | 0.0486 | 0.0384 | 0.0311 | 0.0166 |
| 9.63 to 10.37 | 0.1119 | 0.0586 | 0.0331 | 0.0141 | 0.0062 |
| 10.37 to 11.11 | 0.1684 | 0.1355 | 0.0225 | 0.0078 | 0.0026 |
| 11.11 to 11.85 | 0.1300 | 0.1162 | 0.0073 | 0.0051 | 0.0014 |
| 11.85 to 12.59 | 0.1598 | 0.1456 | 0.0065 | 0.0061 | 0.0016 |
| 12.59 to 13.33 | 0.1473 | 0.1340 | 0.0059 | 0.0055 | 0.0019 |
| 13.33 to 14.07 | 0.0936 | 0.0815 | 0.0069 | 0.0045 | 0.0008 |
| 14.07 to 14.81 | 0.0839 | 0.0758 | 0.0051 | 0.0026 | 0.0004 |
| 14.81 to 15.55 | 0.0950 | 0.0860 | 0.0060 | 0.0024 | 0.0007 |
| 15.55 to 16.29 | 0.1130 | 0.1029 | 0.0065 | 0.0030 | 0.0006 |
| 16.29 to 17.03 | 0.0616 | 0.0560 | 0.0038 | 0.0014 | 0.0004 |
| 17.03 to 17.77 | 0.0294 | 0.0267 | 0.0018 | 0.0006 | 0.0003 |
| 17.77 to 18.51 | 0.0487 | 0.0471 | 0.0012 | 0.0001 | 0.0003 |
| 18.51 to 19.25 | 0.0807 | 0.0766 | 0.0023 | 0.0003 | 0.0014 |
| 19.25 to 19.99 | 0.0789 | 0.0681 | 0.0013 | 0.0003 | 0.0093 |
| 19.99 to 20.74 | 0.0845 | 0.0731 | 0.0010 | 0.0003 | 0.0101 |
| 20.74 to 21.48 | 0.0243 | 0.0212 | 0.0001 | 0.0000 | 0.0030 |
| 21.48 to 22.22 | 0.0162 | 0.0144 | 0.0000 | 0.0000 | 0.0018 |

#### Heat capacity and entropy

With x = hν/kT, a mode adds k·x²eˣ/(eˣ − 1)² to the heat capacity, k[x/(eˣ − 1) − ln(1 − e⁻ˣ)] to the entropy, and hν/2 + kT ln(1 − e⁻ˣ) to the free energy. These are averaged over the mesh, and given per atom. The mean square frequency is 128.43 THz², which corresponds to a Debye temperature of (h/k)·√(5⟨ν²⟩/3) = 702 K.

| T (K) | Free energy (meV) | Energy (meV) | Entropy (k) | Cv (k) | Cv (J/(g K)) |
| --- | --- | --- | --- | --- | --- |
| 0 | 61.88 | 61.88 | 0.0000 | 0.0000 | 0.0000 |
| 30 | 61.85 | 61.95 | 0.0362 | 0.1202 | 0.0265 |
| 40 | 61.80 | 62.10 | 0.0871 | 0.2421 | 0.0534 |
| 50 | 61.70 | 62.37 | 0.1553 | 0.3748 | 0.0827 |
| 75 | 61.14 | 63.53 | 0.3697 | 0.7012 | 0.1547 |
| 100 | 60.09 | 65.37 | 0.6133 | 1.0030 | 0.2213 |
| 125 | 58.49 | 67.83 | 0.8671 | 1.2771 | 0.2818 |
| 150 | 56.35 | 70.85 | 1.1219 | 1.5196 | 0.3353 |
| 200 | 50.44 | 78.28 | 1.6151 | 1.9063 | 0.4206 |
| 250 | 42.49 | 87.12 | 2.0717 | 2.1800 | 0.4810 |
| 300 | 32.65 | 96.95 | 2.4871 | 2.3718 | 0.5234 |
| 350 | 21.11 | 107.48 | 2.8635 | 2.5078 | 0.5534 |
| 400 | 8.02 | 118.50 | 3.2052 | 2.6061 | 0.5751 |
| 450 | −6.47 | 129.90 | 3.5165 | 2.6788 | 0.5911 |
| 500 | −22.24 | 141.56 | 3.8017 | 2.7338 | 0.6032 |
| 600 | −57.24 | 165.47 | 4.3074 | 2.8093 | 0.6199 |
| 700 | −96.28 | 189.90 | 4.7443 | 2.8572 | 0.6305 |
| 800 | −138.85 | 214.67 | 5.1281 | 2.8893 | 0.6375 |
| 900 | −184.54 | 239.67 | 5.4697 | 2.9117 | 0.6425 |
| 1000 | −233.02 | 264.83 | 5.7774 | 2.9280 | 0.6461 |

#### Stiffness

The cell was strained by ±0.6% in each of the six Voigt directions, with shears as engineering strains, and its atoms were relaxed each time. x, y and z are the Cartesian axes in which the conventional cell's unit vectors are a = (1.000, 0.000, 0.000), b = (0.000, 1.000, 0.000), c = (−0.108, 0.000, 0.994). Stresses are in GPa, and positive in tension.

| Strain | xx | yy | zz | yz | xz | xy | Energy (meV/atom) | Largest shift (Å) |
| --- | --- | --- | --- | --- | --- | --- | --- | --- |
| +xx | 1.492 | 0.626 | 0.751 | 0.000 | 0.005 | 0.000 | 0.295 | 0.004 |
| −xx | −1.534 | −0.645 | −0.783 | 0.000 | −0.009 | 0.000 | 0.301 | 0.004 |
| +yy | 0.626 | 1.516 | 0.746 | 0.000 | −0.001 | 0.000 | 0.300 | 0.004 |
| −yy | −0.643 | −1.561 | −0.777 | 0.000 | 0.003 | 0.000 | 0.306 | 0.004 |
| +zz | 0.746 | 0.741 | 2.453 | 0.000 | −0.001 | 0.000 | 0.485 | 0.007 |
| −zz | −0.787 | −0.782 | −2.507 | 0.000 | 0.003 | 0.000 | 0.491 | 0.007 |
| +yz | 0.001 | 0.002 | 0.005 | 0.167 | 0.001 | −0.002 | 0.034 | 0.016 |
| −yz | 0.001 | 0.002 | 0.005 | −0.167 | 0.001 | 0.002 | 0.034 | 0.016 |
| +xz | 0.009 | −0.001 | 0.003 | 0.000 | 0.167 | 0.000 | 0.034 | 0.016 |
| −xz | −0.005 | 0.004 | 0.007 | 0.000 | −0.168 | 0.000 | 0.034 | 0.016 |
| +xy | −0.004 | −0.003 | −0.002 | −0.002 | 0.001 | 0.437 | 0.087 | 0.005 |
| −xy | −0.004 | −0.003 | −0.002 | 0.002 | 0.001 | −0.437 | 0.087 | 0.005 |

Each column of the stiffness is the difference between two such stresses over 0.012. So C₁₁ = (1.492 − (−1.534))/0.012 = 252.2 GPa. Making the matrix symmetric and giving it the relaxed structure's symmetry changes no entry by more than 0.1 GPa.

| C (GPa) | xx | yy | zz | yz | xz | xy |
| --- | --- | --- | --- | --- | --- | --- |
| xx | 252.2 | 105.8 | 127.7 | 0.0 | 1.1 | 0.0 |
| yy | 105.8 | 256.4 | 126.9 | 0.0 | −0.4 | 0.0 |
| zz | 127.7 | 126.9 | 413.3 | 0.0 | −0.4 | 0.0 |
| yz | 0.0 | 0.0 | 0.0 | 27.8 | 0.0 | −0.3 |
| xz | 1.1 | −0.4 | −0.4 | 0.0 | 27.9 | 0.0 |
| xy | 0.0 | 0.0 | 0.0 | −0.3 | 0.0 | 72.8 |

Its least eigenvalue is 27.8 GPa, so it resists every strain. Its inverse is the compliance S, and one over the sum of S's upper left nine entries is the static bulk modulus under even pressure, 171.8 GPa.

#### Grüneisen parameters

The force constants were calculated again in each of the twelve strained cells. A mode with eigenvector e and angular frequency ω then has γᵢ = −⟨e|∂D/∂εᵢ|e⟩/(2ω²) = −∂ln ω/∂εᵢ, where D is the dynamical matrix, and its volume parameter is the mean of γ along x, y and z. The optical modes at Γ are these. Each tensor is given the relaxed structure's symmetry, since a supercell can have less. Modes within 0.005 THz share their mean. No separate long-range electric term is added to the phonons, so the splitting of longitudinal from transverse optical modes is missing at Γ and rough near it.

| Mode | THz | Mostly | γ xx | γ yy | γ zz | γ volume |
| --- | --- | --- | --- | --- | --- | --- |
| 4 | 1.11 | Fe 45% | −2.47 | −2.95 | −10.40 | −5.27 |
| 5 | 1.12 | Fe 45% | −2.68 | −2.99 | −10.07 | −5.25 |
| 6 | 2.03 | Cu 37% | 0.06 | 3.00 | 2.05 | 1.70 |
| 7 | 2.10 | Cu 40% | 2.22 | 0.01 | 1.99 | 1.41 |
| 8 | 2.65 | Cu 88% | 2.57 | 0.66 | −1.23 | 0.67 |
| 9 | 2.92 | Cu 97% | 2.73 | 0.54 | −0.89 | 0.79 |
| 10 | 2.93 | Cu 88% | 0.69 | 0.70 | −0.42 | 0.32 |
| 11 | 2.98 | Cu 91% | 0.64 | 0.04 | −0.64 | 0.01 |
| 12 | 3.52 | Cu 48% | −0.06 | 1.42 | 0.99 | 0.78 |
| 13 | 3.53 | Cu 62% | −0.30 | 0.40 | −0.11 | −0.01 |
| 14 | 3.56 | Cu 53% | 0.59 | −0.20 | 0.46 | 0.28 |
| 15 | 3.60 | Cu 59% | 0.21 | −0.31 | −0.09 | −0.07 |
| 16 | 4.05 | Fe 52% | −0.10 | 3.15 | 1.72 | 1.59 |
| 17 | 4.34 | Fe 63% | −0.06 | 0.53 | −0.05 | 0.14 |
| 18 | 4.39 | Ni 50% | 3.02 | 0.31 | 2.66 | 1.99 |
| 19 | 4.67 | Ni 48% | 0.43 | 1.62 | 0.55 | 0.87 |
| 20 | 4.81 | Ni 53% | 1.05 | 1.11 | 1.29 | 1.15 |
| 21 | 4.92 | Ni 70% | 0.70 | 1.50 | 1.09 | 1.10 |
| 22 | 5.00 | Ni 41% | 1.22 | 1.10 | 1.94 | 1.42 |
| 23 | 5.15 | Fe 57% | 0.78 | 0.88 | 1.00 | 0.89 |
| 24 | 5.23 | Ni 37% | 0.73 | 1.26 | 0.90 | 0.96 |
| 25 | 5.35 | Fe 85% | 0.67 | 0.27 | 0.11 | 0.35 |
| 26 | 5.46 | Ni 89% | 0.87 | 0.96 | 1.46 | 1.09 |
| 27 | 5.70 | Ni 56% | 2.03 | 0.62 | 1.27 | 1.31 |
| 28 | 5.99 | Cu 46% | 2.33 | 0.03 | 1.18 | 1.18 |
| 29 | 6.45 | Ni 52% | 0.97 | 1.02 | 1.38 | 1.12 |
| 30 | 7.87 | Ni 76% | 2.59 | 1.01 | 2.10 | 1.90 |
| 31 | 8.58 | Ni 46% | 1.28 | 1.07 | 1.53 | 1.29 |
| 32 | 8.80 | O 97% | 0.98 | 4.87 | 4.42 | 3.42 |
| 33 | 8.86 | O 87% | 1.95 | 4.63 | 3.83 | 3.47 |
| 34 | 8.87 | Cu 47% | 1.26 | 1.11 | 1.49 | 1.29 |
| 35 | 9.30 | O 81% | 3.88 | 0.66 | 3.51 | 2.69 |
| 36 | 9.51 | O 45% | 3.43 | 1.09 | 3.16 | 2.56 |
| 37 | 9.77 | Ni 41% | 2.94 | 1.17 | 2.47 | 2.19 |
| 38 | 10.10 | Fe 45% | 1.20 | 1.45 | 1.02 | 1.22 |
| 39 | 10.15 | Ni 50% | 0.83 | 0.93 | 1.58 | 1.11 |
| 40 | 10.28 | O 86% | 1.10 | 3.66 | 2.86 | 2.54 |
| 41 | 10.36 | O 70% | 1.12 | 2.72 | 2.30 | 2.05 |
| 42 | 10.41 | O 68% | 2.79 | 0.90 | 2.17 | 1.96 |
| 43 | 10.66 | O 98% | 1.46 | 1.61 | 1.09 | 1.39 |
| 44 | 11.04 | O 99% | 0.51 | 1.39 | 1.84 | 1.25 |
| 45 | 11.05 | O 87% | 1.34 | 0.52 | 1.72 | 1.19 |
| 46 | 11.13 | O 91% | 2.21 | 1.03 | 2.52 | 1.92 |
| 47 | 11.15 | O 90% | 1.37 | 3.11 | 2.83 | 2.44 |
| 48 | 11.26 | Fe 72% | 1.59 | 0.85 | 1.30 | 1.25 |
| 49 | 12.00 | O 92% | 1.23 | 2.99 | 2.60 | 2.28 |
| 50 | 12.48 | O 87% | 1.38 | 1.63 | 2.06 | 1.69 |
| 51 | 13.01 | O 81% | 1.30 | 1.25 | 1.99 | 1.52 |
| 52 | 13.02 | O 82% | 1.29 | 1.25 | 2.02 | 1.52 |
| 53 | 13.25 | O 84% | 1.75 | 1.15 | 1.93 | 1.61 |
| 54 | 13.27 | O 82% | 1.17 | 1.21 | 1.86 | 1.41 |
| 55 | 13.52 | O 90% | 1.89 | 0.97 | 1.30 | 1.39 |
| 56 | 13.59 | O 94% | 2.49 | 0.71 | 1.30 | 1.50 |
| 57 | 13.77 | O 80% | 1.75 | 1.67 | 2.38 | 1.93 |
| 58 | 13.80 | O 87% | 1.60 | 1.14 | 1.85 | 1.53 |
| 59 | 13.84 | O 87% | 1.61 | 1.15 | 1.89 | 1.55 |
| 60 | 14.75 | O 97% | 1.71 | 1.30 | 1.40 | 1.47 |
| 61 | 15.45 | O 97% | 1.89 | 0.67 | 1.33 | 1.29 |
| 62 | 16.68 | O 95% | 1.08 | 1.08 | 1.32 | 1.16 |
| 63 | 16.79 | O 92% | 1.25 | 1.11 | 1.31 | 1.22 |
| 64 | 16.92 | O 96% | 1.07 | 0.97 | 1.27 | 1.10 |
| 65 | 18.53 | O 98% | 0.92 | 1.24 | 2.65 | 1.60 |
| 66 | 18.71 | O 95% | 1.01 | 1.24 | 2.83 | 1.69 |
| 67 | 19.82 | O 84% | 1.08 | 1.21 | 2.85 | 1.71 |
| 68 | 20.04 | O 84% | 1.11 | 1.07 | 2.46 | 1.55 |
| 69 | 20.20 | O 84% | 1.04 | 1.16 | 3.06 | 1.75 |
| 70 | 20.77 | O 93% | 1.05 | 1.05 | 2.22 | 1.44 |
| 71 | 20.79 | O 89% | 1.06 | 1.09 | 2.39 | 1.52 |
| 72 | 22.23 | O 89% | 1.09 | 1.08 | 2.59 | 1.59 |

Over the whole mesh, with the branches numbered by frequency at each wave vector:

| Branch | Range (THz) | Mean γ | Its standard deviation | Heat capacity at 300 K (k) | Mostly |
| --- | --- | --- | --- | --- | --- |
| 1 | 0.49 to 2.67 | 0.00 | 0.40 | 0.988 | Cu 66% |
| 2 | 0.53 to 2.69 | 0.21 | 0.34 | 0.988 | Cu 71% |
| 3 | 0.93 to 2.88 | 0.04 | 0.52 | 0.986 | Cu 75% |
| 4 | 1.16 to 2.90 | 0.09 | 0.53 | 0.985 | Cu 80% |
| 5 | 1.39 to 2.95 | 0.18 | 0.36 | 0.984 | Cu 82% |
| 6 | 2.11 to 2.97 | 0.17 | 0.27 | 0.983 | Cu 84% |
| 7 | 2.19 to 3.07 | 0.14 | 0.24 | 0.982 | Cu 87% |
| 8 | 2.66 to 3.07 | 0.09 | 0.21 | 0.981 | Cu 90% |
| 9 | 2.91 to 4.30 | 0.24 | 0.26 | 0.976 | Cu 61% |
| 10 | 2.92 to 4.34 | 0.31 | 0.28 | 0.971 | Cu 38% |
| 11 | 2.95 to 4.60 | 0.56 | 0.38 | 0.967 | Fe 39% |
| 12 | 3.13 to 4.77 | 0.59 | 0.36 | 0.964 | Fe 40% |
| 13 | 3.22 to 5.01 | 0.60 | 0.31 | 0.961 | Fe 41% |
| 14 | 3.26 to 5.07 | 0.63 | 0.28 | 0.958 | Fe 44% |
| 15 | 3.71 to 5.26 | 0.71 | 0.35 | 0.955 | Ni 34% |
| 16 | 3.92 to 5.41 | 0.94 | 0.37 | 0.952 | Ni 44% |
| 17 | 4.05 to 5.56 | 0.94 | 0.31 | 0.949 | Ni 43% |
| 18 | 4.16 to 5.66 | 0.94 | 0.23 | 0.947 | Ni 44% |
| 19 | 4.41 to 5.80 | 0.98 | 0.26 | 0.945 | Ni 48% |
| 20 | 4.65 to 6.03 | 0.93 | 0.19 | 0.941 | Ni 46% |
| 21 | 4.83 to 6.19 | 0.95 | 0.20 | 0.938 | Ni 49% |
| 22 | 4.92 to 6.33 | 1.02 | 0.23 | 0.934 | Ni 57% |
| 23 | 5.15 to 6.63 | 1.03 | 0.19 | 0.930 | Ni 55% |
| 24 | 5.21 to 6.78 | 1.01 | 0.22 | 0.925 | Ni 51% |
| 25 | 5.30 to 6.89 | 1.11 | 0.19 | 0.920 | Ni 47% |
| 26 | 5.46 to 7.32 | 1.13 | 0.19 | 0.915 | Ni 43% |
| 27 | 5.69 to 7.57 | 1.17 | 0.20 | 0.908 | Ni 42% |
| 28 | 5.98 to 7.73 | 1.19 | 0.21 | 0.901 | Ni 44% |
| 29 | 6.47 to 8.00 | 1.24 | 0.24 | 0.890 | Ni 52% |
| 30 | 7.33 to 8.20 | 1.38 | 0.24 | 0.880 | Ni 64% |
| 31 | 7.62 to 9.43 | 1.34 | 0.23 | 0.865 | Ni 47% |
| 32 | 7.86 to 9.47 | 1.59 | 0.51 | 0.851 | Ni 36% |
| 33 | 8.57 to 9.87 | 1.84 | 0.61 | 0.842 | O 32% |
| 34 | 8.69 to 9.93 | 1.72 | 0.50 | 0.837 | Fe 32% |
| 35 | 8.79 to 10.30 | 1.75 | 0.57 | 0.830 | Fe 35% |
| 36 | 9.00 to 10.33 | 1.96 | 0.59 | 0.823 | O 49% |
| 37 | 9.04 to 10.72 | 2.00 | 0.70 | 0.814 | O 55% |
| 38 | 9.08 to 10.82 | 1.92 | 0.67 | 0.806 | O 57% |
| 39 | 10.03 to 10.91 | 1.98 | 0.51 | 0.795 | O 76% |
| 40 | 10.31 to 11.03 | 1.99 | 0.40 | 0.790 | O 79% |
| 41 | 10.34 to 11.50 | 2.00 | 0.43 | 0.783 | O 80% |
| 42 | 10.48 to 11.52 | 1.94 | 0.32 | 0.777 | O 86% |
| 43 | 10.68 to 11.71 | 1.99 | 0.36 | 0.770 | O 88% |
| 44 | 10.90 to 11.97 | 1.91 | 0.42 | 0.763 | O 91% |
| 45 | 11.08 to 12.07 | 1.91 | 0.36 | 0.753 | O 91% |
| 46 | 11.11 to 12.17 | 1.93 | 0.29 | 0.747 | O 91% |
| 47 | 11.20 to 12.55 | 1.84 | 0.26 | 0.741 | O 90% |
| 48 | 11.22 to 12.83 | 1.84 | 0.26 | 0.733 | O 90% |
| 49 | 11.95 to 13.25 | 1.94 | 0.18 | 0.726 | O 92% |
| 50 | 12.12 to 13.31 | 1.70 | 0.17 | 0.719 | O 92% |
| 51 | 12.47 to 13.47 | 1.64 | 0.21 | 0.709 | O 92% |
| 52 | 12.55 to 13.52 | 1.51 | 0.12 | 0.701 | O 92% |
| 53 | 13.07 to 13.91 | 1.52 | 0.05 | 0.690 | O 86% |
| 54 | 13.14 to 13.94 | 1.54 | 0.05 | 0.688 | O 86% |
| 55 | 13.27 to 14.74 | 1.45 | 0.05 | 0.668 | O 90% |
| 56 | 13.51 to 15.02 | 1.43 | 0.06 | 0.657 | O 89% |
| 57 | 13.78 to 15.25 | 1.40 | 0.07 | 0.644 | O 89% |
| 58 | 13.86 to 15.47 | 1.37 | 0.06 | 0.634 | O 91% |
| 59 | 14.11 to 15.65 | 1.27 | 0.09 | 0.617 | O 90% |
| 60 | 14.74 to 15.85 | 1.23 | 0.07 | 0.612 | O 91% |
| 61 | 15.45 to 16.11 | 1.19 | 0.04 | 0.600 | O 91% |
| 62 | 15.80 to 16.67 | 1.20 | 0.05 | 0.589 | O 91% |
| 63 | 16.45 to 17.16 | 1.15 | 0.04 | 0.563 | O 92% |
| 64 | 16.56 to 17.32 | 1.16 | 0.05 | 0.558 | O 90% |
| 65 | 18.33 to 18.59 | 1.63 | 0.03 | 0.507 | O 97% |
| 66 | 18.35 to 19.00 | 1.63 | 0.05 | 0.501 | O 95% |
| 67 | 18.48 to 19.81 | 1.62 | 0.04 | 0.488 | O 94% |
| 68 | 18.88 to 20.01 | 1.65 | 0.08 | 0.472 | O 91% |
| 69 | 19.82 to 20.38 | 1.69 | 0.10 | 0.454 | O 86% |
| 70 | 19.83 to 20.72 | 1.67 | 0.09 | 0.449 | O 86% |
| 71 | 20.01 to 21.18 | 1.67 | 0.07 | 0.438 | O 86% |
| 72 | 20.29 to 22.21 | 1.63 | 0.05 | 0.413 | O 87% |

#### Expansion to first order

Warming at a fixed cell builds up a thermal pressure, positive in compression, whose slope with temperature is Σ c·γᵢ/V over the modes, where c is a mode's heat capacity. Letting the cell yield turns that into α = S·Σ c·γ/V. At 300 K, Cv = 2.3718 k per atom and V = 10.480 Å³ per atom, so Cv/V = 3.1247 MPa/K.

| Direction | γ, weighted by heat capacity | Thermal pressure's slope (MPa/K) | α (10⁻⁶/K) |
| --- | --- | --- | --- |
| xx | 1.148 | 3.587 | 8.63 |
| yy | 1.189 | 3.716 | 9.24 |
| zz | 1.179 | 3.684 | 3.41 |
| yz | 0.000 | 0.000 | 0.00 |
| xz | −0.013 | −0.041 | −1.66 |
| xy | 0.000 | 0.000 | 0.00 |

The first three add up to a volume coefficient of 21.3×10⁻⁶/K, and the shears are engineering strains. The tensor's principal values are 3.3, 8.8, 9.2×10⁻⁶/K. Zero-point motion alone swells the static cell by 0.76% in volume. The heat capacity at constant pressure adds T·V·α·C·α, which is 0.0177 k per atom at 300 K.

| T (K) | γ = αBV/Cv | α along a (10⁻⁶/K) | along b | along c | α volume | Volume over the static one (%) | Cp (J/(K mol of atoms)) |
| --- | --- | --- | --- | --- | --- | --- | --- |
| 30 | 0.376 | 0.36 | 0.41 | −0.39 | 0.35 | 0.761 | 0.999 |
| 40 | 0.461 | 0.73 | 0.83 | −0.64 | 0.86 | 0.761 | 2.013 |
| 50 | 0.537 | 1.13 | 1.29 | −0.78 | 1.54 | 0.763 | 3.117 |
| 75 | 0.709 | 2.20 | 2.49 | −0.73 | 3.81 | 0.769 | 5.831 |
| 100 | 0.849 | 3.32 | 3.72 | −0.33 | 6.53 | 0.782 | 8.344 |
| 125 | 0.951 | 4.41 | 4.88 | 0.24 | 9.32 | 0.802 | 10.631 |
| 150 | 1.022 | 5.38 | 5.91 | 0.85 | 11.91 | 0.829 | 12.658 |
| 200 | 1.105 | 6.90 | 7.48 | 2.01 | 16.15 | 0.899 | 15.907 |
| 250 | 1.147 | 7.93 | 8.54 | 2.94 | 19.17 | 0.988 | 18.226 |
| 300 | 1.170 | 8.63 | 9.24 | 3.65 | 21.28 | 1.089 | 19.868 |
| 350 | 1.184 | 9.11 | 9.73 | 4.17 | 22.77 | 1.200 | 21.048 |
| 400 | 1.194 | 9.45 | 10.07 | 4.56 | 23.85 | 1.316 | 21.916 |
| 450 | 1.200 | 9.70 | 10.32 | 4.86 | 24.65 | 1.438 | 22.571 |
| 500 | 1.204 | 9.89 | 10.51 | 5.09 | 25.25 | 1.563 | 23.077 |
| 600 | 1.210 | 10.14 | 10.76 | 5.41 | 26.07 | 1.820 | 23.802 |
| 700 | 1.214 | 10.30 | 10.92 | 5.61 | 26.59 | 2.083 | 24.296 |
| 800 | 1.216 | 10.40 | 11.03 | 5.75 | 26.94 | 2.351 | 24.656 |
| 900 | 1.218 | 10.48 | 11.10 | 5.85 | 27.19 | 2.622 | 24.935 |
| 1000 | 1.219 | 10.53 | 11.15 | 5.92 | 27.37 | 2.894 | 25.162 |

Under 30 K the mesh is too coarse for the few modes that count.

#### The quasi-harmonic approximation over volume

At each of these volumes the cell's shape and the atoms were relaxed in the static potential, and the phonons were calculated again. Energies are in meV per atom, the static one being measured from the static minimum.

| Change (%) | Volume (Å³/atom) | Static energy | Static pressure (GPa) | Lowest mode (THz) | Mean (THz) | Phonons' free energy at 0 K | 300 K | 600 K | 900 K | In the fit |
| --- | --- | --- | --- | --- | --- | --- | --- | --- | --- | --- |
| −3.5 | 10.113 | 7.31 | 6.587 | 0.50 | 10.469 | 64.95 | 36.97 | −50.09 | −174.27 | yes |
| −2.0 | 10.270 | 2.32 | 3.616 | 0.49 | 10.254 | 63.61 | 35.11 | −53.15 | −178.66 | yes |
| −1.0 | 10.375 | 0.57 | 1.761 | 0.49 | 10.113 | 62.73 | 33.87 | −55.21 | −181.62 | yes |
| 0.0 | 10.480 | 0.00 | 0.000 | 0.49 | 9.974 | 61.88 | 32.65 | −57.24 | −184.54 | yes |
| 1.0 | 10.585 | 0.55 | −1.677 | 0.49 | 9.837 | 61.03 | 31.43 | −59.28 | −187.49 | yes |
| 2.0 | 10.690 | 2.18 | −3.271 | 0.49 | 9.700 | 60.17 | 30.16 | −61.42 | −190.58 | yes |
| 3.5 | 10.847 | 6.50 | −5.510 | 0.48 | 9.497 | 58.91 | 28.24 | −64.71 | −195.35 | yes |
| 5.0 | 11.004 | 12.93 | −7.579 | 0.48 | 9.297 | 57.67 | 26.29 | −68.07 | −200.23 | yes |
| 7.0 | 11.214 | 24.52 | −10.094 | 0.46 | 9.033 | 56.04 | 23.61 | −72.75 | −207.04 | yes |
| 9.5 | 11.476 | 43.36 | −12.881 | 0.43 | 8.709 | 54.03 | 20.13 | −78.91 | −216.04 | yes |

The static energy is fitted by a third-order Birch–Murnaghan curve, which gives the calculated pressures within 0.02 GPa, and the phonons' free energy by a parabola, which misses it at 300 K by at most 0.044 meV per atom. Their sum F is least at the equilibrium volume. There B = V·∂²F/∂V², α = (∂s/∂V)/B with s the entropy, and Cp = Cv + T·V·B·α².

| T (K) | Volume (Å³/atom) | B (GPa) | α volume (10⁻⁶/K) | The same to first order | Cp (J/(K mol of atoms)) |
| --- | --- | --- | --- | --- | --- |
| 0 | 10.5607 | 167.6 | 0.0 | 0.0 | 0.000 |
| 50 | 10.5611 | 167.4 | 2.1 | 1.5 | 3.146 |
| 75 | 10.5621 | 167.2 | 4.7 | 3.8 | 5.897 |
| 100 | 10.5638 | 166.8 | 7.7 | 6.5 | 8.445 |
| 125 | 10.5662 | 166.3 | 10.8 | 9.3 | 10.758 |
| 150 | 10.5693 | 165.7 | 13.6 | 11.9 | 12.803 |
| 200 | 10.5778 | 164.4 | 18.2 | 16.2 | 16.066 |
| 250 | 10.5883 | 162.9 | 21.7 | 19.2 | 18.389 |
| 300 | 10.6006 | 161.3 | 24.2 | 21.3 | 20.033 |
| 350 | 10.6139 | 159.7 | 26.1 | 22.8 | 21.216 |
| 400 | 10.6282 | 158.1 | 27.7 | 23.9 | 22.090 |
| 450 | 10.6435 | 156.4 | 29.0 | 24.6 | 22.754 |
| 500 | 10.6592 | 154.7 | 30.0 | 25.2 | 23.273 |
| 600 | 10.6922 | 151.2 | 31.9 | 26.1 | 24.035 |
| 700 | 10.7273 | 147.7 | 33.5 | 26.6 | 24.580 |
| 800 | 10.7641 | 144.1 | 35.1 | 26.9 | 25.007 |
| 900 | 10.8026 | 140.4 | 36.6 | 27.2 | 25.369 |
| 1000 | 10.8431 | 136.6 | 38.1 | 27.4 | 25.698 |

#### Error bars

The first-order calculation was repeated with a supercell of 1416 atoms, a mesh of 14×8×2 and strains of ±1.0%. Its lowest mode is 0.66 THz. At 300 K the two runs give the following.

| Run | α along a (10⁻⁶/K) | along b | along c | α volume | γ = αBV/Cv | Static B (GPa) | Cp (J/(K mol of atoms)) | Entropy (J/(K mol of atoms)) |
| --- | --- | --- | --- | --- | --- | --- | --- | --- |
| Main | 8.63 | 9.24 | 3.65 | 21.28 | 1.17 | 171.81 | 19.87 | 20.68 |
| Repeated | 8.83 | 9.23 | 3.62 | 21.50 | 1.18 | 171.84 | 19.87 | 20.68 |

The fit over volume was repeated without an outer volume.

| Fit | B (GPa) | α volume (10⁻⁶/K) |
| --- | --- | --- |
| All volumes | 161.32 | 24.21 |
| Without the smallest | 161.18 | 23.99 |
| Without the largest | 161.73 | 24.13 |

The potential was tested against r²SCAN+rVV10 (with 5 of the cell's spins up and 3 down, and U = 2.80 eV on Fe and 2.40 eV on Ni, from the calculation of U) in a cell of 24 atoms of ordering F1-1, at rest and with every atom moved at random by about 0.06 Å along each axis, one way and then the opposite way. The part of the forces that changes sign is harmonic, and the part that keeps its sign is anharmonic.

| Part | DFT's rms force (eV/Å) | The potential's over DFT's, by least squares | Rms miss |
| --- | --- | --- | --- |
| Harmonic | 1.0840 | 0.99 | 6% |
| Anharmonic | 0.2424 | 1.00 | 8% |

Scaling each set of constants to match DFT gives a further row. The expansion goes as the cubic constants over the square of the harmonic ones, γ as their plain ratio, B as the harmonic ones, and the entropy as −1.5R times their logarithm.

| Value | Source | Arithmetic | Change |
| --- | --- | --- | --- |
| Volume expansion, first order (10⁻⁶/K) | supercell, mesh and strain | 21.50 − 21.28 | 0.22 |
| Volume expansion, first order (10⁻⁶/K) | the two theories | 24.21 − 21.28 | 2.93 |
| Volume expansion, first order (10⁻⁶/K) | the overall force ratio to DFT | 21.28 × (0.99²/1.00 − 1) | −0.42 |
| Volume expansion, quasi-harmonic over volume (10⁻⁶/K) | the two theories | 21.28 − 24.21 | −2.93 |
| Volume expansion, quasi-harmonic over volume (10⁻⁶/K) | the fit's range | 23.99 − 24.21 | −0.22 |
| Volume expansion, quasi-harmonic over volume (10⁻⁶/K) | the overall force ratio to DFT | 24.21 × (0.99²/1.00 − 1) | −0.48 |
| Grüneisen parameter, αBV/Cv | supercell, mesh and strain | 1.18 − 1.17 | 0.01 |
| Grüneisen parameter, αBV/Cv | the two theories | 2.93 × 0.0550, which is BV/Cv in 10⁶ K | 0.16 |
| Grüneisen parameter, αBV/Cv | the overall force ratio to DFT | 1.17 × (0.99/1.00 − 1) | −0.01 |
| Cp (J/(K mol of atoms)) | supercell, mesh and strain | 19.87 − 19.87 | 0.00 |
| Cp (J/(K mol of atoms)) | the expansion's bar | 2 × 2.97/21.28 × 0.15, which is Cp − Cv | 0.04 |
| Vibrational entropy (J/(K mol of atoms)) | supercell, mesh and strain | 20.68 − 20.68 | 0.00 |
| Vibrational entropy (J/(K mol of atoms)) | the overall force ratio to DFT | 1.5R × ln 0.99 | −0.13 |
| Static bulk modulus (GPa) | supercell, mesh and strain | 171.84 − 171.81 | 0.03 |
| Static bulk modulus (GPa) | the overall force ratio to DFT | 171.81 × (1/0.99 − 1) | 1.74 |
| Bulk modulus, quasi-harmonic over volume (GPa) | the fit's range | 161.73 − 161.32 | 0.41 |
| Bulk modulus, quasi-harmonic over volume (GPa) | the overall force ratio to DFT | 161.32 × (1/0.99 − 1) | 1.63 |

A value's bar is the root of the sum of the squares of its changes, and at least one in the last place that is printed.

### Ordering F1-5

The ordering (P-1, 24 atoms) was taken from DFT and relaxed again in the learned potential, since phonons need a structure at rest in the forces that are used. Its volume went from 10.481 to 10.479 Å³ per atom, a change of 0.0%, and the furthest that an atom moved within the cell was 0.025 Å. The conventional cell is then a = 3.001, b = 5.177 and c = 16.279 Å, with α = 87.0°, β = 84.7° and γ = 90.0°.

The force constants come from moving each of the 24 atoms of the primitive cell by ±0.02 Å along three axes, in a supercell of 3144 atoms. On a mesh of 18×10×4 wave vectors, which avoids Γ, the frequencies reach 22.21 THz and average 9.97 THz. The lowest is 0.49 THz, so none is imaginary.

The mesh's modes are spread as follows, per atom of the crystal. Each mode is divided among the elements by their shares of its kinetic energy.

| Frequency (THz) | All | O | Fe | Ni | Cu |
| --- | --- | --- | --- | --- | --- |
| 0.00 to 0.74 | 0.0014 | 0.0003 | 0.0003 | 0.0004 | 0.0004 |
| 0.74 to 1.48 | 0.0089 | 0.0019 | 0.0025 | 0.0021 | 0.0024 |
| 1.48 to 2.22 | 0.0247 | 0.0044 | 0.0061 | 0.0048 | 0.0093 |
| 2.22 to 2.96 | 0.2639 | 0.0117 | 0.0225 | 0.0110 | 0.2186 |
| 2.96 to 3.70 | 0.1175 | 0.0087 | 0.0155 | 0.0120 | 0.0813 |
| 3.70 to 4.44 | 0.1428 | 0.0175 | 0.0642 | 0.0285 | 0.0326 |
| 4.44 to 5.18 | 0.1987 | 0.0240 | 0.0738 | 0.0738 | 0.0270 |
| 5.18 to 5.92 | 0.1968 | 0.0221 | 0.0562 | 0.0950 | 0.0235 |
| 5.92 to 6.66 | 0.1296 | 0.0141 | 0.0328 | 0.0656 | 0.0172 |
| 6.66 to 7.40 | 0.0924 | 0.0101 | 0.0307 | 0.0426 | 0.0089 |
| 7.40 to 8.14 | 0.0963 | 0.0088 | 0.0239 | 0.0575 | 0.0061 |
| 8.14 to 8.88 | 0.0831 | 0.0223 | 0.0240 | 0.0227 | 0.0141 |
| 8.88 to 9.62 | 0.1248 | 0.0423 | 0.0366 | 0.0298 | 0.0160 |
| 9.62 to 10.36 | 0.1102 | 0.0580 | 0.0314 | 0.0147 | 0.0061 |
| 10.36 to 11.10 | 0.1574 | 0.1261 | 0.0230 | 0.0058 | 0.0025 |
| 11.10 to 11.85 | 0.1513 | 0.1350 | 0.0082 | 0.0064 | 0.0017 |
| 11.85 to 12.59 | 0.1380 | 0.1256 | 0.0058 | 0.0052 | 0.0013 |
| 12.59 to 13.33 | 0.1546 | 0.1392 | 0.0062 | 0.0072 | 0.0020 |
| 13.33 to 14.07 | 0.0899 | 0.0786 | 0.0065 | 0.0041 | 0.0008 |
| 14.07 to 14.81 | 0.0859 | 0.0776 | 0.0052 | 0.0026 | 0.0005 |
| 14.81 to 15.55 | 0.0922 | 0.0833 | 0.0059 | 0.0023 | 0.0007 |
| 15.55 to 16.29 | 0.1119 | 0.1017 | 0.0067 | 0.0029 | 0.0006 |
| 16.29 to 17.03 | 0.0525 | 0.0481 | 0.0030 | 0.0011 | 0.0003 |
| 17.03 to 17.77 | 0.0419 | 0.0381 | 0.0026 | 0.0009 | 0.0003 |
| 17.77 to 18.51 | 0.0479 | 0.0463 | 0.0013 | 0.0001 | 0.0002 |
| 18.51 to 19.25 | 0.0815 | 0.0773 | 0.0024 | 0.0003 | 0.0015 |
| 19.25 to 19.99 | 0.0775 | 0.0669 | 0.0013 | 0.0003 | 0.0091 |
| 19.99 to 20.73 | 0.0856 | 0.0740 | 0.0010 | 0.0003 | 0.0103 |
| 20.73 to 21.47 | 0.0241 | 0.0210 | 0.0001 | 0.0000 | 0.0029 |
| 21.47 to 22.21 | 0.0167 | 0.0148 | 0.0000 | 0.0000 | 0.0019 |

#### Heat capacity and entropy

With x = hν/kT, a mode adds k·x²eˣ/(eˣ − 1)² to the heat capacity, k[x/(eˣ − 1) − ln(1 − e⁻ˣ)] to the entropy, and hν/2 + kT ln(1 − e⁻ˣ) to the free energy. These are averaged over the mesh, and given per atom. The mean square frequency is 128.34 THz², which corresponds to a Debye temperature of (h/k)·√(5⟨ν²⟩/3) = 702 K.

| T (K) | Free energy (meV) | Energy (meV) | Entropy (k) | Cv (k) | Cv (J/(g K)) |
| --- | --- | --- | --- | --- | --- |
| 0 | 61.83 | 61.83 | 0.0000 | 0.0000 | 0.0000 |
| 30 | 61.81 | 61.91 | 0.0364 | 0.1208 | 0.0266 |
| 40 | 61.76 | 62.06 | 0.0874 | 0.2430 | 0.0536 |
| 50 | 61.66 | 62.33 | 0.1559 | 0.3759 | 0.0829 |
| 75 | 61.10 | 63.50 | 0.3708 | 0.7026 | 0.1550 |
| 100 | 60.04 | 65.34 | 0.6149 | 1.0046 | 0.2217 |
| 125 | 58.44 | 67.80 | 0.8690 | 1.2787 | 0.2821 |
| 150 | 56.30 | 70.83 | 1.1241 | 1.5210 | 0.3356 |
| 200 | 50.38 | 78.26 | 1.6176 | 1.9073 | 0.4209 |
| 250 | 42.41 | 87.10 | 2.0744 | 2.1808 | 0.4812 |
| 300 | 32.56 | 96.93 | 2.4899 | 2.3724 | 0.5235 |
| 350 | 21.01 | 107.46 | 2.8664 | 2.5082 | 0.5535 |
| 400 | 7.91 | 118.49 | 3.2081 | 2.6065 | 0.5751 |
| 450 | −6.59 | 129.89 | 3.5195 | 2.6791 | 0.5912 |
| 500 | −22.38 | 141.55 | 3.8047 | 2.7340 | 0.6033 |
| 600 | −57.40 | 165.46 | 4.3104 | 2.8094 | 0.6199 |
| 700 | −96.47 | 189.89 | 4.7474 | 2.8573 | 0.6305 |
| 800 | −139.07 | 214.66 | 5.1311 | 2.8893 | 0.6376 |
| 900 | −184.78 | 239.66 | 5.4728 | 2.9118 | 0.6425 |
| 1000 | −233.29 | 264.83 | 5.7805 | 2.9281 | 0.6461 |

#### Stiffness

The cell was strained by ±0.6% in each of the six Voigt directions, with shears as engineering strains, and its atoms were relaxed each time. x, y and z are the Cartesian axes in which the conventional cell's unit vectors are a = (−1.000, 0.000, 0.000), b = (0.000, −1.000, 0.000), c = (−0.092, −0.052, 0.994). Stresses are in GPa, and positive in tension.

| Strain | xx | yy | zz | yz | xz | xy | Energy (meV/atom) | Largest shift (Å) |
| --- | --- | --- | --- | --- | --- | --- | --- | --- |
| +xx | 1.510 | 0.622 | 0.748 | 0.000 | 0.000 | 0.000 | 0.300 | 0.005 |
| −xx | −1.555 | −0.640 | −0.778 | −0.004 | 0.000 | 0.000 | 0.305 | 0.004 |
| +yy | 0.623 | 1.500 | 0.754 | −0.006 | 0.000 | 0.000 | 0.297 | 0.003 |
| −yy | −0.641 | −1.542 | −0.783 | 0.010 | 0.000 | 0.000 | 0.302 | 0.004 |
| +zz | 0.742 | 0.747 | 2.457 | −0.001 | 0.000 | 0.000 | 0.486 | 0.007 |
| −zz | −0.783 | −0.789 | −2.512 | 0.000 | 0.000 | 0.000 | 0.493 | 0.007 |
| +yz | 0.004 | −0.006 | 0.004 | 0.168 | 0.000 | 0.000 | 0.034 | 0.016 |
| −yz | −0.001 | 0.010 | 0.008 | −0.168 | 0.000 | 0.000 | 0.034 | 0.016 |
| +xz | 0.002 | 0.001 | 0.006 | −0.001 | 0.167 | 0.001 | 0.034 | 0.016 |
| −xz | 0.002 | 0.001 | 0.005 | −0.001 | −0.167 | −0.001 | 0.034 | 0.016 |
| +xy | −0.004 | −0.004 | −0.002 | −0.001 | 0.001 | 0.435 | 0.087 | 0.006 |
| −xy | −0.004 | −0.004 | −0.002 | −0.001 | −0.001 | −0.435 | 0.087 | 0.006 |

Each column of the stiffness is the difference between two such stresses over 0.012. So C₁₁ = (1.510 − (−1.555))/0.012 = 255.4 GPa. Making the matrix symmetric and giving it the relaxed structure's symmetry changes no entry by more than 0.2 GPa.

| C (GPa) | xx | yy | zz | yz | xz | xy |
| --- | --- | --- | --- | --- | --- | --- |
| xx | 255.4 | 105.3 | 127.1 | 0.4 | 0.0 | 0.0 |
| yy | 105.3 | 253.5 | 128.1 | −1.4 | 0.0 | 0.0 |
| zz | 127.1 | 128.1 | 414.1 | −0.2 | 0.1 | 0.0 |
| yz | 0.4 | −1.4 | −0.2 | 27.9 | 0.0 | 0.0 |
| xz | 0.0 | 0.0 | 0.1 | 0.0 | 27.8 | 0.1 |
| xy | 0.0 | 0.0 | 0.0 | 0.0 | 0.1 | 72.5 |

Its least eigenvalue is 27.8 GPa, so it resists every strain. Its inverse is the compliance S, and one over the sum of S's upper left nine entries is the static bulk modulus under even pressure, 171.8 GPa.

#### Grüneisen parameters

The force constants were calculated again in each of the twelve strained cells. A mode with eigenvector e and angular frequency ω then has γᵢ = −⟨e|∂D/∂εᵢ|e⟩/(2ω²) = −∂ln ω/∂εᵢ, where D is the dynamical matrix, and its volume parameter is the mean of γ along x, y and z. The optical modes at Γ are these. Each tensor is given the relaxed structure's symmetry, since a supercell can have less. Modes within 0.005 THz share their mean. No separate long-range electric term is added to the phonons, so the splitting of longitudinal from transverse optical modes is missing at Γ and rough near it.

| Mode | THz | Mostly | γ xx | γ yy | γ zz | γ volume |
| --- | --- | --- | --- | --- | --- | --- |
| 4 | 1.11 | Fe 44% | −3.25 | −2.74 | −10.98 | −5.66 |
| 5 | 1.12 | Fe 44% | −2.71 | −2.87 | −10.39 | −5.32 |
| 6 | 2.01 | Cu 35% | 3.59 | 0.13 | 2.33 | 2.01 |
| 7 | 2.11 | Cu 41% | 0.25 | 2.08 | 2.01 | 1.45 |
| 8 | 2.67 | Cu 88% | 0.64 | 2.60 | −1.21 | 0.68 |
| 9 | 2.90 | Cu 82% | 1.30 | 0.77 | −0.21 | 0.62 |
| 10 | 2.91 | Cu 97% | 0.56 | 2.54 | −1.00 | 0.70 |
| 11 | 2.98 | Cu 91% | 0.08 | 0.64 | −0.62 | 0.03 |
| 12 | 3.47 | Cu 44% | 2.26 | 0.17 | 1.50 | 1.31 |
| 13 | 3.52 | Cu 63% | 0.55 | −0.28 | −0.08 | 0.07 |
| 14 | 3.56 | Cu 53% | −0.09 | 0.58 | 0.48 | 0.32 |
| 15 | 3.60 | Cu 59% | −0.32 | 0.17 | −0.10 | −0.08 |
| 16 | 3.93 | Fe 48% | 2.72 | 0.14 | 1.18 | 1.34 |
| 17 | 4.35 | Fe 68% | 0.48 | −0.02 | 0.14 | 0.20 |
| 18 | 4.38 | Ni 47% | 0.32 | 2.92 | 2.60 | 1.95 |
| 19 | 4.64 | Ni 49% | 1.76 | 0.47 | 0.67 | 0.97 |
| 20 | 4.87 | Ni 41% | 1.13 | 1.11 | 1.62 | 1.29 |
| 21 | 4.92 | Ni 52% | 1.00 | 0.98 | 0.96 | 0.98 |
| 22 | 4.99 | Ni 71% | 1.29 | 0.60 | 1.08 | 0.99 |
| 23 | 5.02 | Fe 34% | 1.20 | 0.83 | 1.30 | 1.11 |
| 24 | 5.35 | Fe 84% | 0.25 | 0.63 | 0.14 | 0.34 |
| 25 | 5.36 | Fe 53% | 1.23 | 0.60 | 1.02 | 0.95 |
| 26 | 5.49 | Ni 89% | 1.13 | 0.83 | 1.49 | 1.15 |
| 27 | 5.77 | Ni 57% | 0.49 | 2.18 | 1.23 | 1.30 |
| 28 | 5.97 | Cu 38% | 0.14 | 2.23 | 1.38 | 1.25 |
| 29 | 6.46 | Ni 55% | 0.92 | 1.31 | 1.59 | 1.27 |
| 30 | 7.76 | Ni 80% | 1.19 | 2.84 | 1.93 | 1.99 |
| 31 | 8.39 | O 97% | 4.80 | 1.16 | 4.05 | 3.34 |
| 32 | 8.62 | Ni 47% | 1.13 | 1.25 | 1.44 | 1.27 |
| 33 | 8.70 | O 83% | 0.83 | 4.39 | 4.26 | 3.16 |
| 34 | 8.87 | Cu 46% | 1.00 | 1.35 | 1.64 | 1.33 |
| 35 | 9.38 | O 75% | 4.53 | 1.38 | 4.07 | 3.33 |
| 36 | 9.68 | Ni 46% | 0.90 | 1.79 | 1.74 | 1.47 |
| 37 | 9.87 | O 64% | 1.18 | 3.58 | 3.35 | 2.70 |
| 38 | 10.00 | O 99% | 3.50 | 1.41 | 3.00 | 2.64 |
| 39 | 10.10 | Fe 44% | 1.38 | 1.12 | 0.97 | 1.16 |
| 40 | 10.21 | Ni 51% | 1.05 | 1.03 | 1.77 | 1.28 |
| 41 | 10.36 | O 69% | 2.75 | 1.11 | 2.20 | 2.02 |
| 42 | 10.43 | O 65% | 0.92 | 2.68 | 2.11 | 1.91 |
| 43 | 10.65 | O 98% | 1.59 | 1.49 | 1.02 | 1.37 |
| 44 | 11.02 | O 81% | 0.72 | 1.63 | 1.86 | 1.40 |
| 45 | 11.04 | O 99% | 1.40 | 0.49 | 1.82 | 1.24 |
| 46 | 11.18 | O 84% | 0.70 | 1.76 | 2.04 | 1.50 |
| 47 | 11.23 | O 89% | 3.21 | 1.49 | 2.97 | 2.56 |
| 48 | 11.31 | Fe 55% | 0.94 | 2.00 | 1.83 | 1.59 |
| 49 | 11.99 | O 92% | 2.99 | 1.41 | 2.53 | 2.31 |
| 50 | 12.47 | O 87% | 1.60 | 1.36 | 2.02 | 1.66 |
| 51 | 12.97 | O 81% | 1.33 | 1.32 | 2.01 | 1.55 |
| 52 | 12.99 | O 82% | 1.29 | 1.33 | 1.99 | 1.53 |
| 53 | 13.10 | O 87% | 0.98 | 2.20 | 2.08 | 1.76 |
| 54 | 13.26 | O 81% | 1.25 | 1.23 | 1.84 | 1.44 |
| 55 | 13.43 | O 85% | 1.19 | 1.55 | 2.00 | 1.58 |
| 56 | 13.53 | O 92% | 1.43 | 1.76 | 0.66 | 1.28 |
| 57 | 13.90 | O 87% | 1.06 | 1.49 | 1.86 | 1.47 |
| 58 | 13.90 | O 87% | 1.10 | 1.51 | 1.87 | 1.49 |
| 59 | 14.06 | O 86% | 0.91 | 2.33 | 2.10 | 1.78 |
| 60 | 14.76 | O 97% | 1.29 | 1.72 | 1.45 | 1.49 |
| 61 | 15.46 | O 97% | 0.64 | 1.85 | 1.31 | 1.27 |
| 62 | 16.65 | O 93% | 1.19 | 1.15 | 1.43 | 1.26 |
| 63 | 16.73 | O 96% | 0.99 | 1.15 | 1.18 | 1.11 |
| 64 | 16.97 | O 95% | 0.98 | 1.18 | 1.29 | 1.15 |
| 65 | 18.52 | O 98% | 1.21 | 0.93 | 2.66 | 1.60 |
| 66 | 18.70 | O 96% | 1.22 | 0.99 | 2.82 | 1.68 |
| 67 | 19.81 | O 84% | 1.20 | 1.10 | 2.87 | 1.72 |
| 68 | 20.05 | O 83% | 1.15 | 1.11 | 2.52 | 1.59 |
| 69 | 20.20 | O 84% | 1.17 | 1.04 | 3.05 | 1.75 |
| 70 | 20.77 | O 93% | 1.02 | 1.04 | 2.18 | 1.41 |
| 71 | 20.77 | O 89% | 1.11 | 1.09 | 2.34 | 1.51 |
| 72 | 22.23 | O 89% | 1.06 | 1.06 | 2.54 | 1.55 |

Over the whole mesh, with the branches numbered by frequency at each wave vector:

| Branch | Range (THz) | Mean γ | Its standard deviation | Heat capacity at 300 K (k) | Mostly |
| --- | --- | --- | --- | --- | --- |
| 1 | 0.49 to 2.66 | 0.06 | 0.42 | 0.988 | Cu 66% |
| 2 | 0.52 to 2.69 | 0.24 | 0.35 | 0.988 | Cu 70% |
| 3 | 0.93 to 2.87 | 0.09 | 0.58 | 0.986 | Cu 74% |
| 4 | 1.17 to 2.89 | 0.11 | 0.54 | 0.985 | Cu 80% |
| 5 | 1.39 to 2.94 | 0.19 | 0.37 | 0.984 | Cu 82% |
| 6 | 2.09 to 2.97 | 0.18 | 0.30 | 0.983 | Cu 85% |
| 7 | 2.20 to 3.07 | 0.15 | 0.25 | 0.982 | Cu 86% |
| 8 | 2.65 to 3.07 | 0.08 | 0.21 | 0.981 | Cu 90% |
| 9 | 2.89 to 4.26 | 0.25 | 0.28 | 0.976 | Cu 61% |
| 10 | 2.91 to 4.33 | 0.38 | 0.32 | 0.971 | Cu 38% |
| 11 | 2.95 to 4.45 | 0.61 | 0.45 | 0.967 | Fe 40% |
| 12 | 3.12 to 4.76 | 0.64 | 0.37 | 0.965 | Fe 41% |
| 13 | 3.22 to 5.01 | 0.63 | 0.31 | 0.961 | Fe 41% |
| 14 | 3.25 to 5.12 | 0.67 | 0.32 | 0.958 | Fe 43% |
| 15 | 3.72 to 5.26 | 0.76 | 0.36 | 0.955 | Fe 34% |
| 16 | 3.91 to 5.40 | 0.91 | 0.32 | 0.952 | Ni 38% |
| 17 | 3.93 to 5.54 | 0.88 | 0.30 | 0.950 | Ni 42% |
| 18 | 4.20 to 5.61 | 0.97 | 0.24 | 0.947 | Ni 46% |
| 19 | 4.43 to 5.82 | 0.96 | 0.25 | 0.944 | Ni 48% |
| 20 | 4.64 to 6.09 | 0.93 | 0.21 | 0.941 | Ni 44% |
| 21 | 4.85 to 6.12 | 0.97 | 0.20 | 0.938 | Ni 50% |
| 22 | 4.91 to 6.40 | 1.03 | 0.20 | 0.934 | Ni 56% |
| 23 | 5.11 to 6.58 | 0.99 | 0.21 | 0.930 | Ni 53% |
| 24 | 5.23 to 6.78 | 1.04 | 0.23 | 0.925 | Ni 51% |
| 25 | 5.27 to 6.90 | 1.09 | 0.19 | 0.920 | Ni 49% |
| 26 | 5.45 to 7.35 | 1.11 | 0.17 | 0.914 | Ni 42% |
| 27 | 5.70 to 7.57 | 1.18 | 0.20 | 0.908 | Ni 43% |
| 28 | 5.98 to 7.75 | 1.17 | 0.18 | 0.901 | Ni 46% |
| 29 | 6.48 to 8.03 | 1.29 | 0.19 | 0.890 | Ni 56% |
| 30 | 7.28 to 8.19 | 1.35 | 0.23 | 0.880 | Ni 63% |
| 31 | 7.58 to 8.93 | 1.50 | 0.43 | 0.867 | Ni 45% |
| 32 | 7.85 to 9.44 | 1.89 | 0.64 | 0.853 | O 32% |
| 33 | 8.55 to 9.50 | 1.90 | 0.50 | 0.845 | O 31% |
| 34 | 8.63 to 9.92 | 1.61 | 0.34 | 0.840 | Fe 32% |
| 35 | 8.78 to 10.32 | 1.66 | 0.47 | 0.831 | Fe 34% |
| 36 | 8.92 to 10.54 | 1.75 | 0.43 | 0.823 | O 40% |
| 37 | 9.04 to 10.62 | 1.93 | 0.65 | 0.815 | O 49% |
| 38 | 9.43 to 10.73 | 1.99 | 0.67 | 0.807 | O 61% |
| 39 | 9.71 to 10.83 | 2.16 | 0.54 | 0.799 | O 80% |
| 40 | 10.05 to 11.03 | 1.86 | 0.44 | 0.792 | O 80% |
| 41 | 10.30 to 11.53 | 1.91 | 0.39 | 0.783 | O 81% |
| 42 | 10.41 to 11.64 | 2.04 | 0.35 | 0.777 | O 88% |
| 43 | 10.69 to 11.95 | 1.88 | 0.42 | 0.769 | O 85% |
| 44 | 11.02 to 12.00 | 1.93 | 0.38 | 0.761 | O 90% |
| 45 | 11.09 to 12.08 | 2.00 | 0.34 | 0.755 | O 91% |
| 46 | 11.15 to 12.43 | 1.81 | 0.28 | 0.746 | O 91% |
| 47 | 11.23 to 12.57 | 1.87 | 0.29 | 0.740 | O 91% |
| 48 | 11.28 to 12.81 | 1.87 | 0.22 | 0.733 | O 90% |
| 49 | 11.94 to 13.23 | 1.94 | 0.21 | 0.726 | O 91% |
| 50 | 12.17 to 13.28 | 1.70 | 0.17 | 0.718 | O 92% |
| 51 | 12.45 to 13.41 | 1.63 | 0.19 | 0.708 | O 90% |
| 52 | 12.78 to 13.51 | 1.55 | 0.16 | 0.701 | O 91% |
| 53 | 13.03 to 13.84 | 1.55 | 0.06 | 0.692 | O 86% |
| 54 | 13.12 to 14.18 | 1.58 | 0.07 | 0.687 | O 87% |
| 55 | 13.29 to 14.40 | 1.46 | 0.07 | 0.669 | O 91% |
| 56 | 13.52 to 15.01 | 1.42 | 0.04 | 0.655 | O 88% |
| 57 | 13.87 to 15.23 | 1.39 | 0.07 | 0.644 | O 90% |
| 58 | 13.94 to 15.47 | 1.38 | 0.07 | 0.634 | O 90% |
| 59 | 14.24 to 15.67 | 1.26 | 0.09 | 0.618 | O 90% |
| 60 | 14.73 to 15.86 | 1.24 | 0.08 | 0.611 | O 91% |
| 61 | 15.47 to 16.12 | 1.18 | 0.04 | 0.602 | O 91% |
| 62 | 15.77 to 16.62 | 1.23 | 0.04 | 0.589 | O 92% |
| 63 | 16.45 to 17.19 | 1.13 | 0.03 | 0.562 | O 91% |
| 64 | 16.59 to 17.35 | 1.15 | 0.04 | 0.557 | O 90% |
| 65 | 18.33 to 18.58 | 1.63 | 0.03 | 0.508 | O 97% |
| 66 | 18.35 to 18.99 | 1.63 | 0.05 | 0.501 | O 95% |
| 67 | 18.48 to 19.80 | 1.62 | 0.04 | 0.489 | O 93% |
| 68 | 18.88 to 20.00 | 1.65 | 0.07 | 0.472 | O 91% |
| 69 | 19.82 to 20.36 | 1.69 | 0.09 | 0.454 | O 86% |
| 70 | 19.83 to 20.72 | 1.67 | 0.09 | 0.449 | O 86% |
| 71 | 20.01 to 21.18 | 1.68 | 0.07 | 0.438 | O 86% |
| 72 | 20.29 to 22.21 | 1.63 | 0.05 | 0.413 | O 87% |

#### Expansion to first order

Warming at a fixed cell builds up a thermal pressure, positive in compression, whose slope with temperature is Σ c·γᵢ/V over the modes, where c is a mode's heat capacity. Letting the cell yield turns that into α = S·Σ c·γ/V. At 300 K, Cv = 2.3724 k per atom and V = 10.479 Å³ per atom, so Cv/V = 3.1256 MPa/K.

| Direction | γ, weighted by heat capacity | Thermal pressure's slope (MPa/K) | α (10⁻⁶/K) |
| --- | --- | --- | --- |
| xx | 1.201 | 3.754 | 9.45 |
| yy | 1.160 | 3.627 | 8.70 |
| zz | 1.184 | 3.700 | 3.34 |
| yz | 0.006 | 0.018 | 0.97 |
| xz | 0.000 | 0.000 | 0.00 |
| xy | 0.000 | 0.000 | 0.00 |

The first three add up to a volume coefficient of 21.5×10⁻⁶/K, and the shears are engineering strains. The tensor's principal values are 3.3, 8.7, 9.4×10⁻⁶/K. Zero-point motion alone swells the static cell by 0.76% in volume. The heat capacity at constant pressure adds T·V·α·C·α, which is 0.0181 k per atom at 300 K.

| T (K) | γ = αBV/Cv | α along a (10⁻⁶/K) | along b | along c | α volume | Volume over the static one (%) | Cp (J/(K mol of atoms)) |
| --- | --- | --- | --- | --- | --- | --- | --- |
| 30 | 0.406 | 0.46 | 0.36 | −0.44 | 0.38 | 0.763 | 1.004 |
| 40 | 0.490 | 0.92 | 0.72 | −0.73 | 0.91 | 0.763 | 2.020 |
| 50 | 0.565 | 1.41 | 1.12 | −0.91 | 1.63 | 0.765 | 3.125 |
| 75 | 0.732 | 2.67 | 2.20 | −0.92 | 3.94 | 0.771 | 5.843 |
| 100 | 0.869 | 3.93 | 3.33 | −0.55 | 6.69 | 0.785 | 8.358 |
| 125 | 0.969 | 5.10 | 4.43 | −0.01 | 9.50 | 0.805 | 10.644 |
| 150 | 1.038 | 6.13 | 5.41 | 0.59 | 12.11 | 0.832 | 12.671 |
| 200 | 1.118 | 7.70 | 6.95 | 1.73 | 16.36 | 0.904 | 15.916 |
| 250 | 1.159 | 8.75 | 7.99 | 2.66 | 19.38 | 0.994 | 18.234 |
| 300 | 1.181 | 9.45 | 8.70 | 3.36 | 21.49 | 1.096 | 19.875 |
| 350 | 1.195 | 9.93 | 9.19 | 3.88 | 22.99 | 1.207 | 21.055 |
| 400 | 1.204 | 10.27 | 9.53 | 4.27 | 24.07 | 1.325 | 21.923 |
| 450 | 1.210 | 10.52 | 9.79 | 4.57 | 24.86 | 1.448 | 22.578 |
| 500 | 1.214 | 10.71 | 9.98 | 4.80 | 25.46 | 1.574 | 23.084 |
| 600 | 1.220 | 10.96 | 10.23 | 5.11 | 26.29 | 1.833 | 23.810 |
| 700 | 1.223 | 11.11 | 10.39 | 5.32 | 26.81 | 2.098 | 24.305 |
| 800 | 1.226 | 11.22 | 10.50 | 5.45 | 27.16 | 2.368 | 24.666 |
| 900 | 1.227 | 11.29 | 10.58 | 5.55 | 27.40 | 2.641 | 24.946 |
| 1000 | 1.228 | 11.34 | 10.63 | 5.62 | 27.58 | 2.916 | 25.175 |

Under 30 K the mesh is too coarse for the few modes that count.

#### The quasi-harmonic approximation over volume

At each of these volumes the cell's shape and the atoms were relaxed in the static potential, and the phonons were calculated again. Energies are in meV per atom, the static one being measured from the static minimum.

| Change (%) | Volume (Å³/atom) | Static energy | Static pressure (GPa) | Lowest mode (THz) | Mean (THz) | Phonons' free energy at 0 K | 300 K | 600 K | 900 K | In the fit |
| --- | --- | --- | --- | --- | --- | --- | --- | --- | --- | --- |
| −3.5 | 10.113 | 7.31 | 6.586 | 0.50 | 10.464 | 64.91 | 36.90 | −50.22 | −174.46 | yes |
| −2.0 | 10.270 | 2.32 | 3.616 | 0.50 | 10.248 | 63.57 | 35.03 | −53.29 | −178.86 | yes |
| −1.0 | 10.375 | 0.57 | 1.761 | 0.49 | 10.107 | 62.70 | 33.79 | −55.35 | −181.83 | yes |
| 0.0 | 10.479 | 0.00 | 0.000 | 0.49 | 9.968 | 61.83 | 32.56 | −57.40 | −184.79 | yes |
| 1.0 | 10.584 | 0.55 | −1.676 | 0.49 | 9.830 | 60.98 | 31.34 | −59.46 | −187.75 | yes |
| 2.0 | 10.689 | 2.18 | −3.270 | 0.48 | 9.693 | 60.13 | 30.06 | −61.61 | −190.86 | yes |
| 3.5 | 10.846 | 6.50 | −5.509 | 0.48 | 9.489 | 58.87 | 28.12 | −64.93 | −195.67 | yes |
| 5.0 | 11.003 | 12.93 | −7.578 | 0.47 | 9.289 | 57.62 | 26.17 | −68.30 | −200.57 | yes |
| 7.0 | 11.213 | 24.52 | −10.094 | 0.45 | 9.024 | 55.98 | 23.44 | −73.07 | −207.52 | yes |
| 9.5 | 11.475 | 43.35 | −12.875 | 0.43 | 8.698 | 53.96 | 19.87 | −79.41 | −216.80 | yes |

The static energy is fitted by a third-order Birch–Murnaghan curve, which gives the calculated pressures within 0.02 GPa, and the phonons' free energy by a parabola, which misses it at 300 K by at most 0.054 meV per atom. Their sum F is least at the equilibrium volume. There B = V·∂²F/∂V², α = (∂s/∂V)/B with s the entropy, and Cp = Cv + T·V·B·α².

| T (K) | Volume (Å³/atom) | B (GPa) | α volume (10⁻⁶/K) | The same to first order | Cp (J/(K mol of atoms)) |
| --- | --- | --- | --- | --- | --- |
| 0 | 10.5605 | 167.4 | 0.0 | 0.0 | 0.000 |
| 50 | 10.5608 | 167.3 | 2.2 | 1.6 | 3.155 |
| 75 | 10.5618 | 167.0 | 4.8 | 3.9 | 5.909 |
| 100 | 10.5632 | 166.6 | 7.9 | 6.7 | 8.459 |
| 125 | 10.5659 | 166.0 | 11.0 | 9.5 | 10.773 |
| 150 | 10.5690 | 165.4 | 13.8 | 12.1 | 12.816 |
| 200 | 10.5778 | 164.0 | 18.5 | 16.4 | 16.077 |
| 250 | 10.5884 | 162.4 | 22.0 | 19.4 | 18.399 |
| 300 | 10.6010 | 160.8 | 24.5 | 21.5 | 20.043 |
| 350 | 10.6143 | 159.1 | 26.5 | 23.0 | 21.227 |
| 400 | 10.6289 | 157.4 | 28.1 | 24.1 | 22.102 |
| 450 | 10.6442 | 155.6 | 29.4 | 24.9 | 22.767 |
| 500 | 10.6602 | 153.8 | 30.5 | 25.5 | 23.288 |
| 600 | 10.6940 | 150.2 | 32.5 | 26.3 | 24.055 |
| 700 | 10.7297 | 146.4 | 34.2 | 26.8 | 24.607 |
| 800 | 10.7672 | 142.6 | 35.9 | 27.2 | 25.043 |
| 900 | 10.8070 | 138.7 | 37.6 | 27.4 | 25.417 |
| 1000 | 10.8486 | 134.8 | 39.3 | 27.6 | 25.759 |

#### Error bars

The first-order calculation was repeated with a supercell of 1416 atoms, a mesh of 14×8×2 and strains of ±1.0%. Its lowest mode is 0.68 THz. At 300 K the two runs give the following.

| Run | α along a (10⁻⁶/K) | along b | along c | α volume | γ = αBV/Cv | Static B (GPa) | Cp (J/(K mol of atoms)) | Entropy (J/(K mol of atoms)) |
| --- | --- | --- | --- | --- | --- | --- | --- | --- |
| Main | 9.45 | 8.70 | 3.36 | 21.49 | 1.18 | 171.78 | 19.88 | 20.70 |
| Repeated | 9.46 | 8.91 | 3.36 | 21.70 | 1.19 | 171.80 | 19.88 | 20.70 |

The fit over volume was repeated without an outer volume.

| Fit | B (GPa) | α volume (10⁻⁶/K) |
| --- | --- | --- |
| All volumes | 160.79 | 24.55 |
| Without the smallest | 160.60 | 24.27 |
| Without the largest | 161.42 | 24.42 |

The potential was tested against r²SCAN+rVV10 (with parallel spins, and U = 2.80 eV on Fe and 2.40 eV on Ni, from the calculation of U) in a cell of 24 atoms of ordering F1-5, at rest and with every atom moved at random by about 0.06 Å along each axis, one way and then the opposite way. The part of the forces that changes sign is harmonic, and the part that keeps its sign is anharmonic.

| Part | DFT's rms force (eV/Å) | The potential's over DFT's, by least squares | Rms miss |
| --- | --- | --- | --- |
| Harmonic | 1.1514 | 0.97 | 6% |
| Anharmonic | 0.2413 | 0.99 | 10% |

Scaling each set of constants to match DFT gives a further row. The expansion goes as the cubic constants over the square of the harmonic ones, γ as their plain ratio, B as the harmonic ones, and the entropy as −1.5R times their logarithm.

| Value | Source | Arithmetic | Change |
| --- | --- | --- | --- |
| Volume expansion, first order (10⁻⁶/K) | supercell, mesh and strain | 21.70 − 21.49 | 0.21 |
| Volume expansion, first order (10⁻⁶/K) | the two theories | 24.55 − 21.49 | 3.06 |
| Volume expansion, first order (10⁻⁶/K) | the overall force ratio to DFT | 21.49 × (0.97²/0.99 − 1) | −1.07 |
| Volume expansion, quasi-harmonic over volume (10⁻⁶/K) | the two theories | 21.49 − 24.55 | −3.06 |
| Volume expansion, quasi-harmonic over volume (10⁻⁶/K) | the fit's range | 24.27 − 24.55 | −0.28 |
| Volume expansion, quasi-harmonic over volume (10⁻⁶/K) | the overall force ratio to DFT | 24.55 × (0.97²/0.99 − 1) | −1.22 |
| Grüneisen parameter, αBV/Cv | supercell, mesh and strain | 1.19 − 1.18 | 0.01 |
| Grüneisen parameter, αBV/Cv | the two theories | 3.06 × 0.0550, which is BV/Cv in 10⁶ K | 0.17 |
| Grüneisen parameter, αBV/Cv | the overall force ratio to DFT | 1.18 × (0.97/0.99 − 1) | −0.02 |
| Cp (J/(K mol of atoms)) | supercell, mesh and strain | 19.88 − 19.88 | 0.00 |
| Cp (J/(K mol of atoms)) | the expansion's bar | 2 × 3.25/21.49 × 0.15, which is Cp − Cv | 0.05 |
| Vibrational entropy (J/(K mol of atoms)) | supercell, mesh and strain | 20.70 − 20.70 | 0.00 |
| Vibrational entropy (J/(K mol of atoms)) | the overall force ratio to DFT | 1.5R × ln 0.97 | −0.38 |
| Static bulk modulus (GPa) | supercell, mesh and strain | 171.80 − 171.78 | 0.02 |
| Static bulk modulus (GPa) | the overall force ratio to DFT | 171.78 × (1/0.97 − 1) | 5.31 |
| Bulk modulus, quasi-harmonic over volume (GPa) | the fit's range | 161.42 − 160.79 | 0.63 |
| Bulk modulus, quasi-harmonic over volume (GPa) | the overall force ratio to DFT | 160.79 × (1/0.97 − 1) | 4.97 |

A value's bar is the root of the sum of the squares of its changes, and at least one in the last place that is printed.

### The polymorph's values

| At 300 K | Value | Error bar | The bar covers | Spread among orderings |
| --- | --- | --- | --- | --- |
| Volume expansion, first order (10⁻⁶/K) | 21.3 | ±3.2 | supercell, mesh and strain; the two theories; the overall force ratio to DFT | 0.1 |
| Volume expansion, quasi-harmonic over volume (10⁻⁶/K) | 24.3 | ±3.3 | the two theories; the fit's range; the overall force ratio to DFT | 0.1 |
| Grüneisen parameter, αBV/Cv | 1.17 | ±0.17 | supercell, mesh and strain; the two theories; the overall force ratio to DFT | 0.00 |
| Cp (J/(K mol of atoms)) | 19.87 | ±0.05 | supercell, mesh and strain; the expansion's bar | 0.00 |
| Vibrational entropy (J/(K mol of atoms)) | 20.69 | ±0.40 | supercell, mesh and strain; the overall force ratio to DFT | 0.01 |
| Static bulk modulus (GPa) | 171.8 | ±5.6 | supercell, mesh and strain; the overall force ratio to DFT | 0.0 |
| Bulk modulus, quasi-harmonic over volume (GPa) | 161.1 | ±5.3 | the fit's range; the overall force ratio to DFT | 0.1 |
| Cp (J/(g K)) | 0.527 | ±0.001 | supercell, mesh and strain; the expansion's bar | 0.000 |
| Debye temperature of the hot limit, from the mean square frequency (K) | 702 | not calculated | nothing | 0 |

The linear expansion of ordering F1-4 at 300 K, to first order and in 10⁻⁶/K, is:

| Run | Along a | Along b | Along c | Least principal value | Middle | Greatest |
| --- | --- | --- | --- | --- | --- | --- |
| Main | 9.1 | 8.7 | 3.4 | 3.4 | 8.7 | 9.1 |
| Repeated with other settings | 9.3 | 8.8 | 3.4 | 3.3 | 8.8 | 9.3 |

Each error bar is the weighted mean of the orderings' own. No bar covers anharmonicity beyond the quasi-harmonic level or the functional's error. The test against DFT enters only as overall ratios of the forces in a fixed cell, and strains nothing, so the potential's error can be far over these bars, most of all in the bulk modulus. The potential has no spins, so magnetic order, its heat capacity and its coupling to the lattice are left out. No separate long-range electric term is added to the phonons, so the splitting of longitudinal from transverse optical modes is missing at Γ and rough near it. Values above room temperature assume that the phase survives.

## Thermal conductivity of the lattice of polymorph F1

The phonons here are calculated in the learned interatomic potential that was used for the structure search.

Phonons carry heat in two ways. Each mode travels as a particle until it is scattered, which gives κ = Σ c·v·v·τ/V from its heat capacity c, group velocity v and lifetime τ. Where branches lie closer together than their widths, heat also passes between them like a wave. That second part, the coherence, comes from the terms of the Green–Kubo formula that join two different branches at one wave vector, each weighted by a Lorentzian of their difference in frequency with the sum of their widths. It is negligible in simple crystals, but its share grows with temperature, and it can dominate in large or soft cells. Both need the modes' widths, and so the cubic part of the energy.

Polymorph F1 is an ensemble of orderings. The values are for ordering F1-4 (C2, 48 atoms), ordering F1-1 (P2_1/m, 24 atoms) and ordering F1-5 (P-1, 24 atoms), which stand for 65%, 25% and 10% of its weight at 300 K, each for itself and for any uncalculated orderings that are assigned to it. Its values are their averages with those weights, scaled to add up to one, at every temperature, and a spread is their weighted standard deviation. Each is a periodic ordering, so disorder within a crystal isn't included.

### Ordering F1-4

The structure (48 atoms in the primitive cell) is at rest in the potential, and its harmonic constants come from a supercell of 3360 atoms.

#### How anharmonic it is

Six supercells were drawn at each temperature from the harmonic phonons' own distribution of displacements, with zero-point motion and without modes under 0.3 THz. The measure is the rms of the force that the harmonic constants miss, over the rms of the whole force. The test's supercell is smaller than the phonons', and has harmonic constants of its own. Perturbation theory is taken here to be rough where that passes 0.4.

| T (K) | All atoms | O | Fe | Ni | Cu |
| --- | --- | --- | --- | --- | --- |
| 100 | 0.184 | 0.172 | 0.215 | 0.208 | 0.179 |
| 300 | 0.242 | 0.230 | 0.264 | 0.270 | 0.223 |
| 600 | 0.333 | 0.328 | 0.355 | 0.361 | 0.275 |

#### Third-order force constants

Each atom of the primitive cell was moved by ±0.03 Å along each axis, together with each atom within 4.83 Å of it, in a supercell of 336 atoms. That took 80,640 supercells. From the force F on a third atom, Φ = −[F(+,+) − F(+,−) − F(−,+) + F(−,−)]/(4h²), where h is the step. The constants were kept for the 49,440 ordered sets of three atoms, the first in the primitive cell, that all lie within that range of one another. They should not depend on the order of the three, and averaging over the orders changed them by 0.69%. They should also sum to zero over any one atom, since moving the whole crystal costs nothing. The cut-off breaks that rule slightly, and restoring it changed them by 0.98%.

#### Widths

A mode decays into two others, or merges with one, at a rate given by the golden rule, and its width is that rate over 2π. The sum runs over a mesh of 108 wave vectors, of which 35 are distinct, with tetrahedra for the conservation of energy. Natural isotopes add a width that doesn't depend on temperature. Widths here are full widths in THz, and a lifetime is τ = 1/(2π × width). These are the optical modes at Γ. The rule fails for a mode that is wider than its frequency, and overstates the isotopes' width in a flat branch. No separate long-range electric term is added to the phonons, so the splitting of longitudinal from transverse optical modes is missing at Γ and rough near it.

| Mode | THz | Width at 100 K | 300 K | 600 K | From isotopes | Lifetime at 300 K (ps) |
| --- | --- | --- | --- | --- | --- | --- |
| 4 | 1.12 | 0.0004 | 0.0020 | 0.0043 | 0.0000 | 79.8 |
| 5 | 1.12 | 0.0004 | 0.0020 | 0.0043 | 0.0000 | 81.4 |
| 6 | 2.04 | 0.0047 | 0.0340 | 0.0770 | 0.0000 | 4.67 |
| 7 | 2.08 | 0.0045 | 0.0340 | 0.0774 | 0.0000 | 4.68 |
| 8 | 2.63 | 0.0016 | 0.0092 | 0.0207 | 0.0015 | 14.9 |
| 9 | 2.66 | 0.0012 | 0.0072 | 0.0166 | 0.0043 | 13.8 |
| 10 | 2.66 | 0.0014 | 0.0088 | 0.0201 | 0.0051 | 11.4 |
| 11 | 2.87 | 0.0017 | 0.0106 | 0.0237 | 0.0089 | 8.16 |
| 12 | 2.88 | 0.0013 | 0.0082 | 0.0186 | 0.0085 | 9.54 |
| 13 | 2.90 | 0.0010 | 0.0064 | 0.0144 | 0.0131 | 8.18 |
| 14 | 2.93 | 0.0027 | 0.0195 | 0.0441 | 0.0092 | 5.55 |
| 15 | 2.96 | 0.0020 | 0.0145 | 0.0331 | 0.0093 | 6.69 |
| 16 | 2.96 | 0.0012 | 0.0093 | 0.0213 | 0.0061 | 10.4 |
| 17 | 2.98 | 0.0010 | 0.0066 | 0.0148 | 0.0052 | 13.5 |
| 18 | 2.99 | 0.0024 | 0.0166 | 0.0377 | 0.0067 | 6.83 |
| 19 | 3.01 | 0.0019 | 0.0127 | 0.0288 | 0.0063 | 8.37 |
| 20 | 3.51 | 0.0065 | 0.0486 | 0.1110 | 0.0004 | 3.25 |
| 21 | 3.53 | 0.0046 | 0.0331 | 0.0753 | 0.0004 | 4.76 |
| 22 | 3.56 | 0.0038 | 0.0279 | 0.0638 | 0.0003 | 5.63 |
| 23 | 3.59 | 0.0033 | 0.0237 | 0.0542 | 0.0003 | 6.63 |
| 24 | 4.06 | 0.0147 | 0.0976 | 0.2181 | 0.0004 | 1.62 |
| 25 | 4.24 | 0.0176 | 0.1155 | 0.2575 | 0.0009 | 1.37 |
| 26 | 4.30 | 0.0110 | 0.0762 | 0.1706 | 0.0013 | 2.05 |
| 27 | 4.33 | 0.0127 | 0.0878 | 0.1964 | 0.0012 | 1.79 |
| 28 | 4.36 | 0.0052 | 0.0445 | 0.1029 | 0.0010 | 3.50 |
| 29 | 4.39 | 0.0090 | 0.0658 | 0.1489 | 0.0009 | 2.38 |
| 30 | 4.40 | 0.0101 | 0.0766 | 0.1748 | 0.0010 | 2.05 |
| 31 | 4.70 | 0.0190 | 0.1319 | 0.2968 | 0.0011 | 1.20 |
| 32 | 4.75 | 0.0124 | 0.0852 | 0.1921 | 0.0013 | 1.84 |
| 33 | 4.77 | 0.0141 | 0.0980 | 0.2205 | 0.0023 | 1.59 |
| 34 | 4.87 | 0.0120 | 0.0770 | 0.1726 | 0.0020 | 2.01 |
| 35 | 4.90 | 0.0109 | 0.0832 | 0.1904 | 0.0034 | 1.84 |
| 36 | 4.99 | 0.0046 | 0.0332 | 0.0765 | 0.0033 | 4.37 |
| 37 | 5.05 | 0.0086 | 0.0576 | 0.1300 | 0.0046 | 2.56 |
| 38 | 5.15 | 0.0116 | 0.0698 | 0.1550 | 0.0036 | 2.17 |
| 39 | 5.21 | 0.0118 | 0.0747 | 0.1668 | 0.0025 | 2.06 |
| 40 | 5.22 | 0.0101 | 0.0681 | 0.1529 | 0.0052 | 2.17 |
| 41 | 5.31 | 0.0111 | 0.0690 | 0.1540 | 0.0043 | 2.17 |
| 42 | 5.33 | 0.0081 | 0.0539 | 0.1219 | 0.0014 | 2.88 |
| 43 | 5.37 | 0.0096 | 0.0590 | 0.1323 | 0.0041 | 2.52 |
| 44 | 5.38 | 0.0089 | 0.0612 | 0.1386 | 0.0023 | 2.51 |
| 45 | 5.39 | 0.0088 | 0.0712 | 0.1639 | 0.0076 | 2.02 |
| 46 | 5.43 | 0.0119 | 0.0751 | 0.1682 | 0.0033 | 2.03 |
| 47 | 5.45 | 0.0090 | 0.0759 | 0.1757 | 0.0064 | 1.93 |
| 48 | 5.52 | 0.0072 | 0.0558 | 0.1281 | 0.0054 | 2.60 |
| 49 | 5.55 | 0.0130 | 0.0865 | 0.1948 | 0.0028 | 1.78 |
| 50 | 5.70 | 0.0140 | 0.0831 | 0.1845 | 0.0026 | 1.86 |
| 51 | 5.87 | 0.0155 | 0.0926 | 0.2048 | 0.0024 | 1.68 |
| 52 | 5.93 | 0.0167 | 0.0953 | 0.2089 | 0.0014 | 1.65 |
| 53 | 6.02 | 0.0174 | 0.1048 | 0.2314 | 0.0016 | 1.50 |
| 54 | 6.09 | 0.0231 | 0.1371 | 0.3010 | 0.0019 | 1.14 |
| 55 | 6.38 | 0.0094 | 0.0573 | 0.1272 | 0.0054 | 2.54 |
| 56 | 6.49 | 0.0108 | 0.0611 | 0.1343 | 0.0058 | 2.38 |
| 57 | 6.54 | 0.0108 | 0.0568 | 0.1241 | 0.0062 | 2.52 |
| 58 | 7.88 | 0.0245 | 0.1191 | 0.2579 | 0.0188 | 1.15 |
| 59 | 7.90 | 0.0231 | 0.1154 | 0.2511 | 0.0204 | 1.17 |
| 60 | 7.96 | 0.0178 | 0.0890 | 0.1943 | 0.0065 | 1.67 |
| 61 | 8.57 | 0.0513 | 0.1676 | 0.3471 | 0.0005 | 0.947 |
| 62 | 8.60 | 0.1066 | 0.3580 | 0.7383 | 0.0006 | 0.444 |
| 63 | 8.70 | 0.0829 | 0.2776 | 0.5735 | 0.0020 | 0.569 |
| 64 | 8.87 | 0.0336 | 0.1285 | 0.2715 | 0.0032 | 1.21 |
| 65 | 9.25 | 0.1250 | 0.4073 | 0.8399 | 0.0015 | 0.389 |
| 66 | 9.26 | 0.1052 | 0.3188 | 0.6505 | 0.0026 | 0.495 |
| 67 | 9.35 | 0.1155 | 0.3770 | 0.7771 | 0.0023 | 0.420 |
| 68 | 9.61 | 0.1318 | 0.3984 | 0.8119 | 0.0019 | 0.398 |
| 69 | 9.65 | 0.0740 | 0.2729 | 0.5730 | 0.0040 | 0.575 |
| 70 | 9.67 | 0.0608 | 0.2222 | 0.4664 | 0.0032 | 0.706 |
| 71 | 9.93 | 0.0761 | 0.2626 | 0.5469 | 0.0017 | 0.602 |
| 72 | 10.04 | 0.0715 | 0.2105 | 0.4285 | 0.0012 | 0.752 |
| 73 | 10.10 | 0.0593 | 0.2022 | 0.4208 | 0.0009 | 0.784 |
| 74 | 10.14 | 0.0856 | 0.2712 | 0.5585 | 0.0024 | 0.582 |
| 75 | 10.32 | 0.0834 | 0.2518 | 0.5166 | 0.0011 | 0.629 |
| 76 | 10.37 | 0.0963 | 0.3453 | 0.7440 | 0.0017 | 0.459 |
| 77 | 10.41 | 0.0901 | 0.3185 | 0.6819 | 0.0015 | 0.497 |
| 78 | 10.51 | 0.0725 | 0.2204 | 0.4518 | 0.0011 | 0.718 |
| 79 | 10.63 | 0.0676 | 0.2526 | 0.5484 | 0.0016 | 0.626 |
| 80 | 10.65 | 0.0534 | 0.2205 | 0.4914 | 0.0021 | 0.715 |
| 81 | 10.66 | 0.0553 | 0.2253 | 0.4991 | 0.0014 | 0.702 |
| 82 | 10.70 | 0.0895 | 0.2853 | 0.5951 | 0.0019 | 0.554 |
| 83 | 11.00 | 0.0882 | 0.2662 | 0.5482 | 0.0025 | 0.592 |
| 84 | 11.02 | 0.0682 | 0.2127 | 0.4476 | 0.0011 | 0.744 |
| 85 | 11.05 | 0.0630 | 0.2019 | 0.4372 | 0.0014 | 0.783 |
| 86 | 11.07 | 0.0962 | 0.3213 | 0.6727 | 0.0016 | 0.493 |
| 87 | 11.12 | 0.0717 | 0.2151 | 0.4463 | 0.0016 | 0.735 |
| 88 | 11.15 | 0.0793 | 0.2253 | 0.4586 | 0.0023 | 0.699 |
| 89 | 11.23 | 0.0561 | 0.1818 | 0.3768 | 0.0017 | 0.867 |
| 90 | 11.25 | 0.0441 | 0.1447 | 0.3007 | 0.0010 | 1.09 |
| 91 | 11.29 | 0.0440 | 0.1480 | 0.3088 | 0.0010 | 1.07 |
| 92 | 11.38 | 0.0939 | 0.2826 | 0.5789 | 0.0010 | 0.561 |
| 93 | 11.86 | 0.1560 | 0.4092 | 0.8161 | 0.0028 | 0.386 |
| 94 | 12.14 | 0.1274 | 0.3267 | 0.6493 | 0.0068 | 0.477 |
| 95 | 12.28 | 0.1189 | 0.2919 | 0.5748 | 0.0015 | 0.542 |
| 96 | 12.47 | 0.0668 | 0.1597 | 0.3133 | 0.0026 | 0.981 |
| 97 | 12.48 | 0.0670 | 0.1591 | 0.3117 | 0.0033 | 0.979 |
| 98 | 12.50 | 0.0668 | 0.1612 | 0.3166 | 0.0014 | 0.978 |
| 99 | 12.99 | 0.0766 | 0.1815 | 0.3567 | 0.0017 | 0.869 |
| 100 | 13.00 | 0.0697 | 0.1654 | 0.3255 | 0.0018 | 0.952 |
| 101 | 13.16 | 0.1791 | 0.3930 | 0.7592 | 0.0011 | 0.404 |
| 102 | 13.22 | 0.0987 | 0.2354 | 0.4635 | 0.0019 | 0.671 |
| 103 | 13.28 | 0.1883 | 0.4111 | 0.7930 | 0.0019 | 0.385 |
| 104 | 13.39 | 0.1709 | 0.3709 | 0.7147 | 0.0010 | 0.428 |
| 105 | 13.41 | 0.1051 | 0.2451 | 0.4805 | 0.0012 | 0.646 |
| 106 | 13.49 | 0.1389 | 0.3026 | 0.5838 | 0.0026 | 0.522 |
| 107 | 13.52 | 0.0814 | 0.1989 | 0.3942 | 0.0009 | 0.797 |
| 108 | 13.53 | 0.0971 | 0.2264 | 0.4440 | 0.0009 | 0.700 |
| 109 | 13.54 | 0.1626 | 0.3441 | 0.6593 | 0.0012 | 0.461 |
| 110 | 13.57 | 0.1085 | 0.2462 | 0.4798 | 0.0003 | 0.646 |
| 111 | 13.85 | 0.1123 | 0.2646 | 0.5206 | 0.0015 | 0.598 |
| 112 | 13.86 | 0.1113 | 0.2617 | 0.5144 | 0.0015 | 0.605 |
| 113 | 13.92 | 0.3177 | 0.6594 | 1.2561 | 0.0008 | 0.241 |
| 114 | 14.23 | 0.1310 | 0.2930 | 0.5696 | 0.0014 | 0.541 |
| 115 | 14.30 | 0.1322 | 0.2944 | 0.5722 | 0.0025 | 0.536 |
| 116 | 14.61 | 0.1470 | 0.3046 | 0.5804 | 0.0013 | 0.520 |
| 117 | 14.72 | 0.3116 | 0.6231 | 1.1775 | 0.0024 | 0.254 |
| 118 | 14.73 | 0.2109 | 0.4263 | 0.8077 | 0.0021 | 0.372 |
| 119 | 15.40 | 0.1512 | 0.3232 | 0.6223 | 0.0010 | 0.491 |
| 120 | 15.42 | 0.1431 | 0.3093 | 0.5969 | 0.0009 | 0.513 |
| 121 | 15.43 | 0.1496 | 0.3228 | 0.6227 | 0.0011 | 0.491 |
| 122 | 15.99 | 0.1713 | 0.3318 | 0.6220 | 0.0026 | 0.476 |
| 123 | 16.24 | 0.2117 | 0.4015 | 0.7483 | 0.0007 | 0.396 |
| 124 | 16.68 | 0.3919 | 0.7077 | 1.3035 | 0.0012 | 0.225 |
| 125 | 16.84 | 0.2041 | 0.3898 | 0.7281 | 0.0064 | 0.402 |
| 126 | 16.87 | 0.2509 | 0.4705 | 0.8749 | 0.0044 | 0.335 |
| 127 | 17.18 | 0.1457 | 0.2975 | 0.5642 | 0.0143 | 0.510 |
| 128 | 17.23 | 0.1778 | 0.3540 | 0.6674 | 0.0001 | 0.449 |
| 129 | 18.54 | 0.1433 | 0.2528 | 0.4611 | 0.0103 | 0.605 |
| 130 | 18.54 | 0.1331 | 0.2353 | 0.4296 | 0.0098 | 0.649 |
| 131 | 18.59 | 0.1348 | 0.2386 | 0.4358 | 0.0037 | 0.657 |
| 132 | 18.72 | 0.1179 | 0.2082 | 0.3799 | 0.0188 | 0.701 |
| 133 | 18.81 | 0.1086 | 0.1889 | 0.3435 | 0.0055 | 0.819 |
| 134 | 18.89 | 0.0952 | 0.1662 | 0.3024 | 0.0031 | 0.940 |
| 135 | 19.86 | 0.1197 | 0.2073 | 0.3750 | 0.0180 | 0.706 |
| 136 | 19.90 | 0.0933 | 0.1584 | 0.2855 | 0.0177 | 0.904 |
| 137 | 19.94 | 0.0932 | 0.1568 | 0.2819 | 0.0089 | 0.961 |
| 138 | 20.01 | 0.1133 | 0.1919 | 0.3454 | 0.0027 | 0.818 |
| 139 | 20.21 | 0.0792 | 0.1312 | 0.2349 | 0.0126 | 1.11 |
| 140 | 20.22 | 0.0779 | 0.1271 | 0.2268 | 0.0099 | 1.16 |
| 141 | 20.30 | 0.0662 | 0.1061 | 0.1885 | 0.0069 | 1.41 |
| 142 | 20.77 | 0.3158 | 0.4689 | 0.8171 | 0.0041 | 0.336 |
| 143 | 20.78 | 0.1005 | 0.1558 | 0.2742 | 0.0036 | 0.999 |
| 144 | 22.23 | 0.3129 | 0.4540 | 0.7818 | 0.0000 | 0.351 |

Over the whole mesh at 300 K, with the branches numbered by frequency and the means weighted by heat capacity:

| Branch | Mean THz | Heat capacity (kJ/(m³ K)) | Mean speed (km/s) | Mean width (THz) | Particle conductivity (mW/(m K)) |
| --- | --- | --- | --- | --- | --- |
| 1 | 1.98 | 26.9 | 2.119 | 0.0128 | 1100.5 |
| 2 | 2.10 | 26.9 | 2.062 | 0.0134 | 1242.4 |
| 3 | 2.31 | 26.9 | 1.506 | 0.0130 | 729.8 |
| 4 | 2.42 | 27.1 | 1.399 | 0.0114 | 765.0 |
| 5 | 2.57 | 27.1 | 1.030 | 0.0140 | 1317.9 |
| 6 | 2.63 | 27.0 | 0.554 | 0.0155 | 141.2 |
| 7 | 2.68 | 27.0 | 0.379 | 0.0140 | 30.7 |
| 8 | 2.75 | 27.0 | 0.464 | 0.0147 | 44.2 |
| 9 | 2.79 | 27.0 | 0.353 | 0.0140 | 48.1 |
| 10 | 2.84 | 27.0 | 0.379 | 0.0159 | 52.6 |
| 11 | 2.88 | 27.0 | 0.092 | 0.0165 | 1.5 |
| 12 | 2.90 | 27.0 | 0.101 | 0.0167 | 1.9 |
| 13 | 2.92 | 27.0 | 0.148 | 0.0169 | 5.2 |
| 14 | 2.95 | 26.9 | 0.231 | 0.0165 | 29.9 |
| 15 | 2.98 | 26.9 | 0.249 | 0.0160 | 13.2 |
| 16 | 3.01 | 26.9 | 0.235 | 0.0152 | 11.5 |
| 17 | 3.05 | 26.9 | 0.215 | 0.0149 | 10.0 |
| 18 | 3.16 | 26.9 | 1.064 | 0.0220 | 115.2 |
| 19 | 3.43 | 26.8 | 1.599 | 0.0319 | 163.5 |
| 20 | 3.65 | 26.7 | 1.555 | 0.0361 | 145.0 |
| 21 | 3.76 | 26.6 | 1.657 | 0.0377 | 183.8 |
| 22 | 3.94 | 26.6 | 1.852 | 0.0432 | 459.7 |
| 23 | 4.09 | 26.5 | 0.990 | 0.0481 | 47.4 |
| 24 | 4.18 | 26.4 | 0.950 | 0.0549 | 48.1 |
| 25 | 4.26 | 26.4 | 1.154 | 0.0619 | 47.5 |
| 26 | 4.33 | 26.4 | 0.958 | 0.0666 | 37.7 |
| 27 | 4.43 | 26.3 | 0.837 | 0.0675 | 32.3 |
| 28 | 4.53 | 26.3 | 0.592 | 0.0849 | 9.3 |
| 29 | 4.59 | 26.2 | 0.895 | 0.0850 | 27.3 |
| 30 | 4.68 | 26.2 | 0.788 | 0.0751 | 27.8 |
| 31 | 4.79 | 26.1 | 0.752 | 0.0832 | 19.3 |
| 32 | 4.88 | 26.1 | 0.755 | 0.0842 | 14.0 |
| 33 | 4.94 | 26.1 | 0.714 | 0.0842 | 33.9 |
| 34 | 4.99 | 26.0 | 0.538 | 0.0853 | 8.0 |
| 35 | 5.07 | 26.0 | 0.558 | 0.0825 | 8.2 |
| 36 | 5.13 | 26.0 | 0.555 | 0.0842 | 8.0 |
| 37 | 5.19 | 25.9 | 0.593 | 0.0827 | 9.3 |
| 38 | 5.26 | 25.9 | 0.661 | 0.0827 | 14.8 |
| 39 | 5.33 | 25.8 | 0.631 | 0.0791 | 10.9 |
| 40 | 5.39 | 25.8 | 0.765 | 0.0779 | 15.5 |
| 41 | 5.45 | 25.8 | 0.647 | 0.0751 | 12.6 |
| 42 | 5.53 | 25.7 | 0.812 | 0.0761 | 24.4 |
| 43 | 5.61 | 25.7 | 0.857 | 0.0745 | 25.9 |
| 44 | 5.71 | 25.6 | 1.151 | 0.0754 | 33.7 |
| 45 | 5.82 | 25.5 | 1.675 | 0.0826 | 68.5 |
| 46 | 5.93 | 25.5 | 1.356 | 0.0807 | 43.3 |
| 47 | 6.06 | 25.4 | 1.244 | 0.0812 | 37.1 |
| 48 | 6.16 | 25.3 | 1.126 | 0.0847 | 23.2 |
| 49 | 6.27 | 25.3 | 1.366 | 0.0883 | 38.6 |
| 50 | 6.38 | 25.2 | 1.330 | 0.0931 | 35.3 |
| 51 | 6.46 | 25.1 | 1.304 | 0.0983 | 30.3 |
| 52 | 6.56 | 25.1 | 1.394 | 0.1017 | 33.1 |
| 53 | 6.67 | 25.0 | 1.533 | 0.1062 | 41.0 |
| 54 | 6.83 | 24.9 | 1.817 | 0.1139 | 54.8 |
| 55 | 6.99 | 24.7 | 1.650 | 0.1154 | 48.0 |
| 56 | 7.09 | 24.7 | 1.449 | 0.1185 | 36.5 |
| 57 | 7.27 | 24.5 | 1.291 | 0.1214 | 24.3 |
| 58 | 7.62 | 24.3 | 1.657 | 0.1251 | 57.3 |
| 59 | 7.76 | 24.2 | 0.777 | 0.1376 | 8.5 |
| 60 | 7.84 | 24.1 | 0.790 | 0.1362 | 9.8 |
| 61 | 8.00 | 24.0 | 1.289 | 0.1366 | 24.2 |
| 62 | 8.43 | 23.6 | 1.378 | 0.2174 | 23.1 |
| 63 | 8.68 | 23.4 | 1.087 | 0.2191 | 10.4 |
| 64 | 8.81 | 23.3 | 0.807 | 0.2154 | 6.0 |
| 65 | 8.90 | 23.2 | 1.020 | 0.2111 | 9.1 |
| 66 | 8.99 | 23.2 | 0.931 | 0.2477 | 7.0 |
| 67 | 9.12 | 23.1 | 0.932 | 0.2592 | 5.6 |
| 68 | 9.23 | 23.0 | 1.048 | 0.2464 | 7.7 |
| 69 | 9.31 | 22.9 | 0.995 | 0.2476 | 6.5 |
| 70 | 9.39 | 22.8 | 0.976 | 0.2667 | 9.6 |
| 71 | 9.55 | 22.7 | 0.870 | 0.3023 | 5.5 |
| 72 | 9.70 | 22.5 | 0.812 | 0.3049 | 7.0 |
| 73 | 9.80 | 22.4 | 1.286 | 0.2797 | 17.7 |
| 74 | 9.94 | 22.3 | 0.903 | 0.3119 | 9.6 |
| 75 | 10.14 | 22.1 | 0.908 | 0.2806 | 7.1 |
| 76 | 10.23 | 22.1 | 0.513 | 0.3242 | 3.5 |
| 77 | 10.40 | 21.9 | 1.089 | 0.2672 | 11.3 |
| 78 | 10.53 | 21.8 | 0.843 | 0.2395 | 5.5 |
| 79 | 10.58 | 21.7 | 0.586 | 0.2807 | 2.2 |
| 80 | 10.68 | 21.6 | 0.573 | 0.2824 | 1.9 |
| 81 | 10.79 | 21.5 | 0.387 | 0.2779 | 1.2 |
| 82 | 10.89 | 21.4 | 0.380 | 0.2885 | 1.4 |
| 83 | 10.98 | 21.4 | 0.536 | 0.2861 | 2.3 |
| 84 | 11.10 | 21.2 | 0.386 | 0.3069 | 0.8 |
| 85 | 11.20 | 21.1 | 0.681 | 0.2940 | 2.6 |
| 86 | 11.27 | 21.1 | 0.740 | 0.2878 | 3.1 |
| 87 | 11.36 | 21.0 | 0.767 | 0.2712 | 3.8 |
| 88 | 11.50 | 20.9 | 0.619 | 0.2934 | 2.9 |
| 89 | 11.57 | 20.8 | 0.794 | 0.3179 | 4.2 |
| 90 | 11.67 | 20.7 | 0.939 | 0.3001 | 5.4 |
| 91 | 11.78 | 20.6 | 0.572 | 0.3446 | 1.8 |
| 92 | 11.87 | 20.5 | 0.936 | 0.3294 | 8.9 |
| 93 | 12.01 | 20.4 | 0.983 | 0.3338 | 11.4 |
| 94 | 12.12 | 20.3 | 0.616 | 0.3366 | 2.0 |
| 95 | 12.21 | 20.2 | 0.412 | 0.2983 | 1.0 |
| 96 | 12.30 | 20.1 | 0.817 | 0.2460 | 5.3 |
| 97 | 12.41 | 20.0 | 0.649 | 0.2528 | 2.1 |
| 98 | 12.58 | 19.8 | 1.084 | 0.2728 | 6.0 |
| 99 | 12.68 | 19.7 | 1.273 | 0.2824 | 12.9 |
| 100 | 12.81 | 19.6 | 0.791 | 0.2886 | 2.8 |
| 101 | 12.88 | 19.5 | 0.663 | 0.2761 | 2.5 |
| 102 | 12.95 | 19.4 | 0.763 | 0.2704 | 2.9 |
| 103 | 13.13 | 19.2 | 0.521 | 0.2560 | 1.4 |
| 104 | 13.18 | 19.2 | 0.498 | 0.2457 | 1.3 |
| 105 | 13.24 | 19.1 | 0.347 | 0.2203 | 0.8 |
| 106 | 13.34 | 19.0 | 0.368 | 0.2048 | 0.8 |
| 107 | 13.51 | 18.9 | 0.785 | 0.2246 | 7.7 |
| 108 | 13.66 | 18.7 | 0.367 | 0.2532 | 0.8 |
| 109 | 13.87 | 18.5 | 0.506 | 0.3508 | 2.5 |
| 110 | 14.03 | 18.3 | 0.951 | 0.4002 | 7.0 |
| 111 | 14.22 | 18.1 | 0.824 | 0.3416 | 2.8 |
| 112 | 14.48 | 17.9 | 0.911 | 0.3389 | 4.2 |
| 113 | 14.68 | 17.7 | 1.059 | 0.3973 | 3.9 |
| 114 | 14.82 | 17.5 | 0.840 | 0.3969 | 2.5 |
| 115 | 14.94 | 17.4 | 0.920 | 0.4640 | 2.2 |
| 116 | 15.03 | 17.3 | 1.006 | 0.4831 | 2.4 |
| 117 | 15.28 | 17.1 | 0.908 | 0.4942 | 3.0 |
| 118 | 15.41 | 16.9 | 1.124 | 0.4914 | 5.0 |
| 119 | 15.59 | 16.8 | 0.401 | 0.4424 | 0.4 |
| 120 | 15.65 | 16.7 | 0.448 | 0.4450 | 0.5 |
| 121 | 15.73 | 16.6 | 0.465 | 0.4163 | 0.7 |
| 122 | 15.91 | 16.4 | 0.390 | 0.4237 | 0.4 |
| 123 | 16.10 | 16.2 | 0.440 | 0.4881 | 0.4 |
| 124 | 16.25 | 16.1 | 0.506 | 0.6973 | 0.4 |
| 125 | 16.74 | 15.6 | 0.523 | 0.3228 | 1.0 |
| 126 | 16.90 | 15.4 | 0.324 | 0.3287 | 0.4 |
| 127 | 17.07 | 15.3 | 0.284 | 0.3262 | 0.2 |
| 128 | 17.15 | 15.2 | 0.277 | 0.3612 | 0.2 |
| 129 | 18.41 | 14.0 | 0.213 | 0.2362 | 0.2 |
| 130 | 18.43 | 13.9 | 0.228 | 0.2401 | 0.2 |
| 131 | 18.53 | 13.8 | 0.259 | 0.2371 | 0.3 |
| 132 | 18.64 | 13.7 | 0.358 | 0.2074 | 0.6 |
| 133 | 18.79 | 13.6 | 0.675 | 0.1980 | 2.7 |
| 134 | 19.02 | 13.4 | 0.913 | 0.1823 | 4.0 |
| 135 | 19.40 | 13.0 | 1.143 | 0.1879 | 5.5 |
| 136 | 19.77 | 12.7 | 0.351 | 0.2056 | 0.7 |
| 137 | 19.85 | 12.6 | 0.174 | 0.2021 | 0.1 |
| 138 | 19.91 | 12.5 | 0.237 | 0.1962 | 0.3 |
| 139 | 20.11 | 12.4 | 0.519 | 0.1562 | 1.6 |
| 140 | 20.22 | 12.3 | 0.527 | 0.1405 | 1.8 |
| 141 | 20.34 | 12.1 | 0.561 | 0.1334 | 2.0 |
| 142 | 20.62 | 11.9 | 0.966 | 0.1727 | 4.1 |
| 143 | 20.92 | 11.6 | 1.090 | 0.2778 | 2.8 |
| 144 | 21.71 | 10.9 | 1.095 | 0.5907 | 1.4 |

The heat capacity comes to 3.12 MJ/(m³ K), and the last column to 8.07 W/(m K). The mean mode moves at 0.85 km/s and has a width of 0.18 THz, against a mean spacing between branches of 22.22/144 = 0.15 THz. Weighted by the particle conductivity, the median speed is 3.13 km/s, the median lifetime 20 ps and the median mean free path 66 nm.

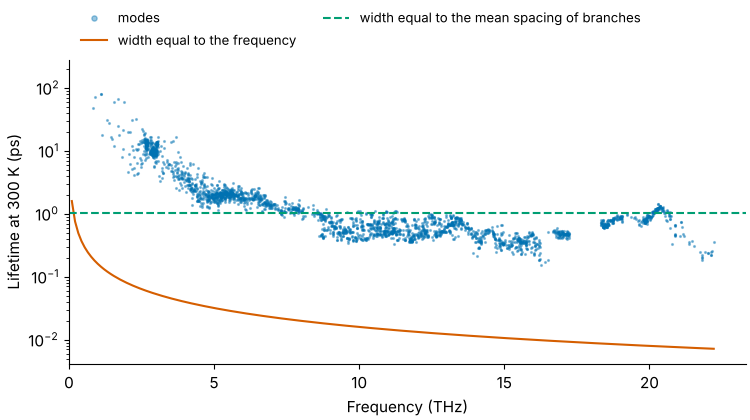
The lifetimes at 300 K of 2,500 modes of ordering F1-4, picked at random from the mesh's distinct wave vectors. Modes below the dashed line overlap their neighbours, as do some above it where branches crowd. Below the solid line a mode would hardly oscillate, and none of those drawn lies there.

#### The conductivity

Conductivities are in W/(m K). x, y and z are the Cartesian axes in which the conventional cell's unit vectors are a = (0.000, −1.000, 0.000), b = (1.000, 0.000, 0.000), c = (0.000, 0.105, 0.994).

| T (K) | xx | yy | zz | yz | xz | xy | Mean as particles | Mean between branches | Mean in total | Width ÷ frequency, capped at 100%, mean by heat capacity |
| --- | --- | --- | --- | --- | --- | --- | --- | --- | --- | --- |
| 50 | 149.951 | 132.127 | 180.290 | 0.732 | 0.014 | 0.001 | 153.973 | 0.150 | 154.123 | 0.0% |
| 100 | 37.074 | 35.329 | 54.240 | 1.018 | 0.008 | 0.001 | 41.712 | 0.503 | 42.214 | 0.3% |
| 150 | 18.692 | 18.393 | 28.026 | 0.584 | 0.004 | 0.000 | 20.890 | 0.814 | 21.704 | 0.7% |
| 200 | 12.604 | 12.601 | 18.591 | 0.385 | 0.003 | 0.000 | 13.620 | 0.979 | 14.599 | 1.0% |
| 300 | 8.014 | 8.121 | 11.354 | 0.223 | 0.001 | 0.000 | 8.067 | 1.096 | 9.163 | 1.7% |
| 400 | 6.089 | 6.201 | 8.409 | 0.158 | 0.001 | 0.000 | 5.785 | 1.115 | 6.900 | 2.4% |
| 500 | 5.001 | 5.104 | 6.810 | 0.123 | 0.001 | 0.000 | 4.531 | 1.107 | 5.638 | 3.0% |
| 600 | 4.291 | 4.383 | 5.799 | 0.102 | 0.001 | 0.000 | 3.733 | 1.091 | 4.824 | 3.6% |
| 750 | 3.586 | 3.664 | 4.825 | 0.081 | 0.001 | 0.000 | 2.959 | 1.065 | 4.025 | 4.6% |
| 900 | 3.114 | 3.181 | 4.190 | 0.068 | 0.000 | 0.000 | 2.454 | 1.041 | 3.495 | 5.5% |

At 300 K the principal values are 8.01, 8.11 and 11.4, and the terms between branches give 12% of the mean. From 300 to 600 K the mean goes as T to the power −0.93, where particles with a classical heat capacity would give −1. The value at 50 K hangs on few modes, and is the least sure.

With the heat capacity C, the mean conductivity gives the diffusivity κ/C, which sets how fast a change of temperature spreads, and the effusivity √(κC), which sets how much heat a surface takes up.

| T (K) | κ (W/(m K)) | C (MJ/(m³ K)) | Diffusivity (mm²/s) | Effusivity (W √s/(m² K)) |
| --- | --- | --- | --- | --- |
| 100 | 42.2 | 1.32 | 31.9 | 7470 |
| 300 | 9.16 | 3.12 | 2.93 | 5350 |
| 600 | 4.82 | 3.70 | 1.30 | 4230 |

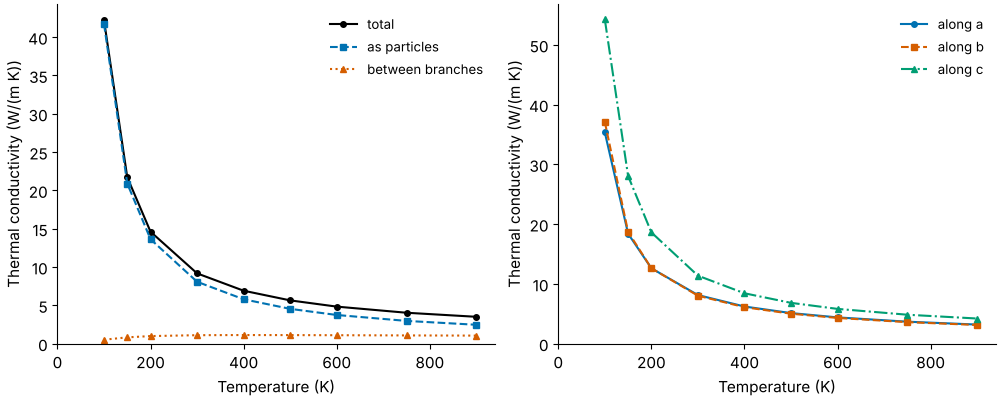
The lattice's thermal conductivity of ordering F1-4, from the first run (on a mesh, with Lorentzian lines), as the mean over directions with its two parts (left), and in total along the conventional cell's axes (right).

#### Which phonons carry it

| Frequency (THz) | Particle conductivity at 300 K (mW/(m K)) |
| --- | --- |
| 0.00 to 1.11 | 915.5 |
| 1.11 to 2.22 | 3648.6 |
| 2.22 to 3.34 | 1139.3 |
| 3.34 to 4.45 | 1109.9 |
| 4.45 to 5.56 | 236.7 |
| 5.56 to 6.67 | 432.7 |
| 6.67 to 7.78 | 223.7 |
| 7.78 to 8.89 | 79.6 |
| 8.89 to 10.01 | 80.8 |
| 10.01 to 11.12 | 37.8 |
| 11.12 to 12.23 | 47.0 |
| 12.23 to 13.34 | 38.1 |
| 13.34 to 14.45 | 24.5 |
| 14.45 to 15.56 | 20.1 |
| 15.56 to 16.68 | 3.4 |
| 16.68 to 17.79 | 1.3 |
| 17.79 to 18.90 | 2.8 |
| 18.90 to 20.01 | 11.7 |
| 20.01 to 21.12 | 11.6 |
| 21.12 to 22.24 | 2.0 |

| Mean free path up to (nm) | Share of the particle conductivity |
| --- | --- |
| 0.48 | 0.5% |
| 0.96 | 1.8% |
| 1.9 | 4.5% |
| 3.9 | 10.8% |
| 7.7 | 17.8% |
| 15 | 25.2% |
| 31 | 36.2% |
| 62 | 48.4% |
| 124 | 62.2% |
| 247 | 85.0% |
| 495 | 85.0% |

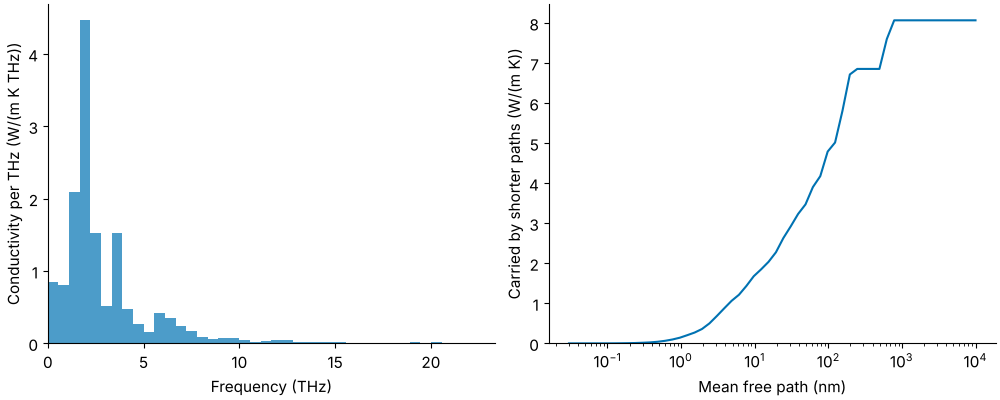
Which phonons of ordering F1-4 carry the particle part of the conductivity at 300 K, by frequency (left) and accumulated over mean free path (right). Half of it comes from under 2.1 THz, and half from paths shorter than 66 nm.

Walls a distance L apart add a rate of about v/L to each mode. This is the mean conductivity with them, taking the terms between branches as unchanged, beside that of an isotopically pure crystal.

| T (K) | Large crystal | L = 10 nm | L = 30 nm | L = 100 nm | L = 1,000 nm | No isotopes |
| --- | --- | --- | --- | --- | --- | --- |
| 100 | 42.2 | 3.02 | 5.84 | 11.1 | 27.2 | 45.3 |
| 300 | 9.16 | 3.17 | 4.37 | 5.90 | 8.29 | 9.30 |
| 600 | 4.82 | 2.50 | 3.12 | 3.81 | 4.62 | 4.85 |

#### Convergence

At 300 K, as means over directions in W/(m K):

| Run | Wave vectors | Range of the constants (Å) | As particles | Between branches | Total |
| --- | --- | --- | --- | --- | --- |
| Main | 108 | 4.83 | 8.067 | 1.096 | 9.163 |
| Coarser mesh | 32 | 4.83 | 4.249 | 1.456 | 5.704 |
| Coarser mesh and shorter range | 32 | 3.88 | 4.167 | 1.458 | 5.625 |

The bar below also uses the test against r²SCAN+rVV10 that was made for the thermal expansion, in which the potential's harmonic forces were 0.96 times DFT's, and its anharmonic ones 0.97 times.

The runs' differences give an error bar on the mean at 300 K. Where the finer mesh gives more, what a mesh misses is taken to go as its spacing. The particle part goes as the harmonic constants to the power 3.5, over the square of the cubic ones, and the coherence roughly as the root of the harmonic ones. Scaling each set to match DFT's forces gives the last two rows.

| Source | Arithmetic | Change (W/(m K)) |
| --- | --- | --- |
| Mesh, carried on to an endless one | (9.163 − 5.704)/(∛(108/32) − 1) | 6.918 |
| Range of the constants | 5.625 − 5.704 | −0.079 |
| The potential against DFT, in the particle part | 8.067 × (0.97²/0.96^3.5 − 1) | 0.689 |
| The potential against DFT, in the coherence | 1.096 × (1/√0.96 − 1) | 0.023 |

The root of the sum of their squares is 6.953 W/(m K).

A finite mesh misses the longest sound waves, and relaxation times treat collisions that keep the crystal momentum as if they resisted the flow. Both tend to make the value too low, and leaving out four-phonon scattering and defects makes it too high.

### Ordering F1-1

The structure (24 atoms in the primitive cell) is at rest in the potential, and its harmonic constants come from a supercell of 3144 atoms.

#### How anharmonic it is

Six supercells were drawn at each temperature from the harmonic phonons' own distribution of displacements, with zero-point motion and without modes under 0.3 THz. The measure is the rms of the force that the harmonic constants miss, over the rms of the whole force. The test's supercell is smaller than the phonons', and has harmonic constants of its own. Perturbation theory is taken here to be rough where that passes 0.4.

| T (K) | All atoms | O | Fe | Ni | Cu |
| --- | --- | --- | --- | --- | --- |
| 100 | 0.193 | 0.182 | 0.225 | 0.220 | 0.174 |
| 300 | 0.232 | 0.224 | 0.257 | 0.252 | 0.201 |
| 600 | 0.323 | 0.315 | 0.349 | 0.346 | 0.280 |

#### Third-order force constants

Each atom of the primitive cell was moved by ±0.03 Å along each axis, together with each atom within 4.83 Å of it, in a supercell of 264 atoms. That took 40,320 supercells. From the force F on a third atom, Φ = −[F(+,+) − F(+,−) − F(−,+) + F(−,−)]/(4h²), where h is the step. The constants were kept for the 24,720 ordered sets of three atoms, the first in the primitive cell, that all lie within that range of one another. They should not depend on the order of the three, and averaging over the orders changed them by 0.66%. They should also sum to zero over any one atom, since moving the whole crystal costs nothing. The cut-off breaks that rule slightly, and restoring it changed them by 0.97%.

#### Widths

A mode decays into two others, or merges with one, at a rate given by the golden rule, and its width is that rate over 2π. The sum runs over a mesh of 312 wave vectors, of which 91 are distinct, with tetrahedra for the conservation of energy. Natural isotopes add a width that doesn't depend on temperature. Widths here are full widths in THz, and a lifetime is τ = 1/(2π × width). These are the optical modes at Γ. The rule fails for a mode that is wider than its frequency, and overstates the isotopes' width in a flat branch. No separate long-range electric term is added to the phonons, so the splitting of longitudinal from transverse optical modes is missing at Γ and rough near it.

| Mode | THz | Width at 100 K | 300 K | 600 K | From isotopes | Lifetime at 300 K (ps) |
| --- | --- | --- | --- | --- | --- | --- |
| 4 | 1.11 | 0.0004 | 0.0020 | 0.0044 | 0.0000 | 78.6 |
| 5 | 1.12 | 0.0004 | 0.0019 | 0.0042 | 0.0000 | 82.3 |
| 6 | 2.03 | 0.0050 | 0.0382 | 0.0867 | 0.0000 | 4.16 |
| 7 | 2.10 | 0.0038 | 0.0293 | 0.0669 | 0.0000 | 5.43 |
| 8 | 2.65 | 0.0015 | 0.0091 | 0.0206 | 0.0047 | 11.6 |
| 9 | 2.92 | 0.0010 | 0.0064 | 0.0147 | 0.0071 | 11.8 |
| 10 | 2.93 | 0.0027 | 0.0195 | 0.0444 | 0.0079 | 5.80 |
| 11 | 2.98 | 0.0014 | 0.0091 | 0.0206 | 0.0042 | 12.0 |
| 12 | 3.52 | 0.0057 | 0.0440 | 0.1008 | 0.0003 | 3.59 |
| 13 | 3.53 | 0.0034 | 0.0243 | 0.0556 | 0.0003 | 6.46 |
| 14 | 3.56 | 0.0042 | 0.0294 | 0.0669 | 0.0003 | 5.36 |
| 15 | 3.60 | 0.0030 | 0.0231 | 0.0536 | 0.0003 | 6.81 |
| 16 | 4.05 | 0.0134 | 0.0898 | 0.2010 | 0.0004 | 1.77 |
| 17 | 4.34 | 0.0037 | 0.0319 | 0.0740 | 0.0007 | 4.89 |
| 18 | 4.39 | 0.0153 | 0.1024 | 0.2291 | 0.0010 | 1.54 |
| 19 | 4.67 | 0.0137 | 0.0968 | 0.2176 | 0.0014 | 1.62 |
| 20 | 4.81 | 0.0058 | 0.0364 | 0.0816 | 0.0021 | 4.13 |
| 21 | 4.92 | 0.0102 | 0.0798 | 0.1838 | 0.0038 | 1.90 |
| 22 | 5.00 | 0.0034 | 0.0240 | 0.0555 | 0.0023 | 6.06 |
| 23 | 5.15 | 0.0118 | 0.0792 | 0.1806 | 0.0023 | 1.95 |
| 24 | 5.23 | 0.0138 | 0.0801 | 0.1775 | 0.0065 | 1.84 |
| 25 | 5.35 | 0.0071 | 0.0542 | 0.1246 | 0.0010 | 2.89 |
| 26 | 5.46 | 0.0076 | 0.0650 | 0.1507 | 0.0082 | 2.18 |
| 27 | 5.70 | 0.0128 | 0.0853 | 0.1917 | 0.0030 | 1.80 |
| 28 | 5.99 | 0.0231 | 0.1280 | 0.2794 | 0.0015 | 1.23 |
| 29 | 6.45 | 0.0086 | 0.0525 | 0.1166 | 0.0057 | 2.74 |
| 30 | 7.87 | 0.0237 | 0.1168 | 0.2529 | 0.0218 | 1.15 |
| 31 | 8.58 | 0.0295 | 0.0998 | 0.2089 | 0.0004 | 1.59 |
| 32 | 8.80 | 0.0810 | 0.2821 | 0.5857 | 0.0009 | 0.562 |
| 33 | 8.86 | 0.0897 | 0.3203 | 0.6672 | 0.0016 | 0.494 |
| 34 | 8.87 | 0.0353 | 0.1318 | 0.2774 | 0.0036 | 1.18 |
| 35 | 9.30 | 0.1081 | 0.3747 | 0.7781 | 0.0017 | 0.423 |
| 36 | 9.51 | 0.1360 | 0.4159 | 0.8495 | 0.0041 | 0.379 |
| 37 | 9.77 | 0.0551 | 0.2257 | 0.4808 | 0.0035 | 0.694 |
| 38 | 10.10 | 0.0580 | 0.1993 | 0.4149 | 0.0006 | 0.796 |
| 39 | 10.15 | 0.0610 | 0.1793 | 0.3652 | 0.0030 | 0.873 |
| 40 | 10.28 | 0.0813 | 0.2869 | 0.6019 | 0.0021 | 0.551 |
| 41 | 10.36 | 0.1025 | 0.3456 | 0.7372 | 0.0020 | 0.458 |
| 42 | 10.41 | 0.1003 | 0.3438 | 0.7347 | 0.0016 | 0.461 |
| 43 | 10.66 | 0.0524 | 0.2142 | 0.4778 | 0.0016 | 0.738 |
| 44 | 11.04 | 0.0598 | 0.2079 | 0.4643 | 0.0010 | 0.762 |
| 45 | 11.05 | 0.0545 | 0.1770 | 0.3863 | 0.0010 | 0.894 |
| 46 | 11.13 | 0.0958 | 0.2715 | 0.5516 | 0.0018 | 0.582 |
| 47 | 11.15 | 0.0949 | 0.3086 | 0.6397 | 0.0017 | 0.513 |
| 48 | 11.26 | 0.0373 | 0.1268 | 0.2667 | 0.0008 | 1.25 |
| 49 | 12.00 | 0.1326 | 0.3297 | 0.6513 | 0.0065 | 0.473 |
| 50 | 12.48 | 0.0766 | 0.1861 | 0.3660 | 0.0020 | 0.846 |
| 51 | 13.01 | 0.0753 | 0.1767 | 0.3467 | 0.0005 | 0.898 |
| 52 | 13.02 | 0.0727 | 0.1723 | 0.3389 | 0.0005 | 0.921 |
| 53 | 13.25 | 0.0947 | 0.2270 | 0.4476 | 0.0019 | 0.695 |
| 54 | 13.27 | 0.0742 | 0.1913 | 0.3831 | 0.0027 | 0.820 |
| 55 | 13.52 | 0.1221 | 0.2737 | 0.5314 | 0.0013 | 0.579 |
| 56 | 13.59 | 0.1582 | 0.3398 | 0.6537 | 0.0006 | 0.468 |
| 57 | 13.77 | 0.5148 | 1.0635 | 2.0243 | 0.0002 | 0.150 |
| 58 | 13.80 | 0.1186 | 0.2808 | 0.5531 | 0.0035 | 0.560 |
| 59 | 13.84 | 0.1149 | 0.2746 | 0.5418 | 0.0036 | 0.572 |
| 60 | 14.75 | 0.2365 | 0.4795 | 0.9083 | 0.0015 | 0.331 |
| 61 | 15.45 | 0.1568 | 0.3332 | 0.6405 | 0.0017 | 0.475 |
| 62 | 16.68 | 0.2219 | 0.4092 | 0.7575 | 0.0022 | 0.387 |
| 63 | 16.79 | 0.3907 | 0.7067 | 1.3027 | 0.0016 | 0.225 |
| 64 | 16.92 | 0.2610 | 0.5027 | 0.9412 | 0.0061 | 0.313 |
| 65 | 18.53 | 0.1288 | 0.2260 | 0.4121 | 0.0112 | 0.671 |
| 66 | 18.71 | 0.1049 | 0.1843 | 0.3359 | 0.0062 | 0.835 |
| 67 | 19.82 | 0.1179 | 0.2038 | 0.3687 | 0.0091 | 0.748 |
| 68 | 20.04 | 0.1264 | 0.2121 | 0.3809 | 0.0048 | 0.734 |
| 69 | 20.20 | 0.0753 | 0.1234 | 0.2205 | 0.0090 | 1.20 |
| 70 | 20.77 | 0.2311 | 0.3476 | 0.6076 | 0.0036 | 0.453 |
| 71 | 20.79 | 0.1009 | 0.1554 | 0.2732 | 0.0028 | 1.01 |
| 72 | 22.23 | 0.3691 | 0.5316 | 0.9137 | 0.0000 | 0.299 |

Over the whole mesh at 300 K, with the branches numbered by frequency and the means weighted by heat capacity:

| Branch | Mean THz | Heat capacity (kJ/(m³ K)) | Mean speed (km/s) | Mean width (THz) | Particle conductivity (mW/(m K)) |
| --- | --- | --- | --- | --- | --- |
| 1 | 2.31 | 54.1 | 1.147 | 0.0130 | 1254.1 |
| 2 | 2.39 | 54.0 | 1.079 | 0.0134 | 1351.2 |
| 3 | 2.57 | 53.9 | 0.968 | 0.0145 | 815.0 |
| 4 | 2.65 | 54.1 | 0.887 | 0.0136 | 961.7 |
| 5 | 2.75 | 54.0 | 0.735 | 0.0146 | 1459.6 |
| 6 | 2.84 | 54.0 | 0.464 | 0.0174 | 101.8 |
| 7 | 2.91 | 53.9 | 0.387 | 0.0159 | 157.6 |
| 8 | 2.97 | 53.9 | 0.273 | 0.0152 | 37.9 |
| 9 | 3.35 | 53.6 | 0.986 | 0.0275 | 132.9 |
| 10 | 3.68 | 53.3 | 1.148 | 0.0396 | 199.2 |
| 11 | 3.96 | 53.1 | 1.360 | 0.0552 | 326.7 |
| 12 | 4.11 | 52.9 | 1.258 | 0.0579 | 227.8 |
| 13 | 4.28 | 52.8 | 1.325 | 0.0595 | 181.8 |
| 14 | 4.49 | 52.6 | 1.321 | 0.0609 | 425.9 |
| 15 | 4.65 | 52.4 | 1.157 | 0.0621 | 114.4 |
| 16 | 4.81 | 52.2 | 1.023 | 0.0728 | 104.0 |
| 17 | 4.93 | 52.1 | 1.065 | 0.0775 | 86.9 |
| 18 | 5.05 | 52.0 | 1.016 | 0.0799 | 57.2 |
| 19 | 5.18 | 51.8 | 1.060 | 0.0781 | 57.1 |
| 20 | 5.33 | 51.7 | 1.100 | 0.0745 | 60.4 |
| 21 | 5.48 | 51.5 | 1.135 | 0.0761 | 65.0 |
| 22 | 5.66 | 51.3 | 1.431 | 0.0771 | 109.6 |
| 23 | 5.84 | 51.0 | 1.458 | 0.0798 | 92.3 |
| 24 | 6.03 | 50.8 | 1.507 | 0.0820 | 106.0 |
| 25 | 6.25 | 50.5 | 1.732 | 0.0905 | 128.6 |
| 26 | 6.46 | 50.2 | 1.898 | 0.1027 | 129.4 |
| 27 | 6.76 | 49.8 | 1.907 | 0.1079 | 121.2 |
| 28 | 7.00 | 49.5 | 2.018 | 0.1143 | 141.5 |
| 29 | 7.45 | 48.8 | 1.363 | 0.1278 | 58.9 |
| 30 | 7.77 | 48.3 | 1.299 | 0.1276 | 78.6 |
| 31 | 8.27 | 47.5 | 1.518 | 0.1559 | 53.8 |
| 32 | 8.75 | 46.7 | 1.264 | 0.1899 | 35.0 |
| 33 | 9.06 | 46.2 | 1.124 | 0.2558 | 17.7 |
| 34 | 9.21 | 45.9 | 1.264 | 0.2482 | 21.5 |
| 35 | 9.42 | 45.6 | 1.335 | 0.2416 | 27.0 |
| 36 | 9.65 | 45.2 | 1.235 | 0.2832 | 27.2 |
| 37 | 9.92 | 44.7 | 1.373 | 0.2737 | 28.8 |
| 38 | 10.15 | 44.3 | 1.419 | 0.2777 | 28.7 |
| 39 | 10.49 | 43.6 | 0.817 | 0.2774 | 10.5 |
| 40 | 10.62 | 43.4 | 0.813 | 0.2914 | 9.4 |
| 41 | 10.83 | 43.0 | 1.061 | 0.2875 | 13.5 |
| 42 | 11.02 | 42.6 | 0.728 | 0.2740 | 7.0 |
| 43 | 11.21 | 42.3 | 0.993 | 0.2962 | 10.0 |
| 44 | 11.40 | 41.9 | 0.989 | 0.2937 | 10.5 |
| 45 | 11.70 | 41.3 | 0.837 | 0.3093 | 9.4 |
| 46 | 11.84 | 41.0 | 0.800 | 0.3061 | 7.8 |
| 47 | 12.03 | 40.7 | 0.914 | 0.2845 | 8.5 |
| 48 | 12.24 | 40.2 | 0.959 | 0.2946 | 16.8 |
| 49 | 12.44 | 39.9 | 1.072 | 0.3410 | 16.6 |
| 50 | 12.64 | 39.5 | 1.044 | 0.2733 | 11.6 |
| 51 | 12.90 | 38.9 | 0.875 | 0.2800 | 6.9 |
| 52 | 13.12 | 38.5 | 0.638 | 0.2420 | 5.4 |
| 53 | 13.42 | 37.9 | 0.496 | 0.2168 | 2.8 |
| 54 | 13.48 | 37.8 | 0.518 | 0.2462 | 2.7 |
| 55 | 14.03 | 36.7 | 1.040 | 0.3601 | 19.9 |
| 56 | 14.33 | 36.0 | 0.951 | 0.2899 | 8.7 |
| 57 | 14.67 | 35.3 | 1.264 | 0.3874 | 13.9 |
| 58 | 14.93 | 34.8 | 1.245 | 0.4700 | 10.9 |
| 59 | 15.40 | 33.9 | 0.983 | 0.4868 | 8.5 |
| 60 | 15.54 | 33.6 | 0.775 | 0.4821 | 4.4 |
| 61 | 15.86 | 33.0 | 0.721 | 0.4047 | 3.6 |
| 62 | 16.16 | 32.4 | 0.636 | 0.5792 | 1.6 |
| 63 | 16.88 | 30.9 | 0.520 | 0.3033 | 1.8 |
| 64 | 17.01 | 30.6 | 0.578 | 0.3748 | 1.9 |
| 65 | 18.44 | 27.8 | 0.242 | 0.2311 | 0.4 |
| 66 | 18.61 | 27.5 | 0.541 | 0.2210 | 3.1 |
| 67 | 18.97 | 26.8 | 0.988 | 0.1955 | 9.0 |
| 68 | 19.46 | 25.9 | 0.744 | 0.1933 | 5.3 |
| 69 | 19.98 | 24.9 | 0.441 | 0.1782 | 2.8 |
| 70 | 20.14 | 24.6 | 0.543 | 0.1716 | 3.4 |
| 71 | 20.47 | 24.0 | 0.816 | 0.1666 | 6.1 |
| 72 | 21.22 | 22.7 | 1.185 | 0.3846 | 6.4 |

The heat capacity comes to 3.12 MJ/(m³ K), and the last column to 9.65 W/(m K). The mean mode moves at 1.06 km/s and has a width of 0.18 THz, against a mean spacing between branches of 22.21/72 = 0.31 THz. Weighted by the particle conductivity, the median speed is 3.20 km/s, the median lifetime 18 ps and the median mean free path 61 nm.

#### The conductivity

Conductivities are in W/(m K). x, y and z are the Cartesian axes in which the conventional cell's unit vectors are a = (1.000, 0.000, 0.000), b = (0.000, 1.000, 0.000), c = (−0.108, 0.000, 0.994).

| T (K) | xx | yy | zz | yz | xz | xy | Mean as particles | Mean between branches | Mean in total | Width ÷ frequency, capped at 100%, mean by heat capacity |
| --- | --- | --- | --- | --- | --- | --- | --- | --- | --- | --- |
| 50 | 177.002 | 168.608 | 196.848 | 0.000 | 0.667 | 0.000 | 180.782 | 0.037 | 180.819 | 0.0% |
| 100 | 45.414 | 45.234 | 58.272 | 0.000 | −0.905 | 0.000 | 49.412 | 0.228 | 49.640 | 0.3% |
| 150 | 22.920 | 22.987 | 29.791 | 0.000 | −0.591 | 0.000 | 24.829 | 0.404 | 25.233 | 0.6% |
| 200 | 15.292 | 15.357 | 19.604 | 0.000 | −0.403 | 0.000 | 16.229 | 0.522 | 16.751 | 1.0% |
| 300 | 9.510 | 9.537 | 11.844 | 0.000 | −0.234 | 0.000 | 9.645 | 0.651 | 10.297 | 1.7% |
| 400 | 7.108 | 7.110 | 8.707 | 0.000 | −0.163 | 0.000 | 6.929 | 0.712 | 7.642 | 2.3% |
| 500 | 5.770 | 5.756 | 7.011 | 0.000 | −0.124 | 0.000 | 5.434 | 0.745 | 6.179 | 3.0% |
| 600 | 4.907 | 4.884 | 5.943 | 0.000 | −0.101 | 0.000 | 4.480 | 0.764 | 5.245 | 3.6% |
| 750 | 4.059 | 4.027 | 4.918 | 0.000 | −0.078 | 0.000 | 3.554 | 0.781 | 4.335 | 4.5% |
| 900 | 3.498 | 3.463 | 4.254 | 0.000 | −0.063 | 0.000 | 2.949 | 0.790 | 3.738 | 5.4% |

At 300 K the principal values are 9.49, 9.54 and 11.9, and the terms between branches give 6% of the mean. From 300 to 600 K the mean goes as T to the power −0.97, where particles with a classical heat capacity would give −1. The value at 50 K hangs on few modes, and is the least sure.

With the heat capacity C, the mean conductivity gives the diffusivity κ/C, which sets how fast a change of temperature spreads, and the effusivity √(κC), which sets how much heat a surface takes up.

| T (K) | κ (W/(m K)) | C (MJ/(m³ K)) | Diffusivity (mm²/s) | Effusivity (W √s/(m² K)) |
| --- | --- | --- | --- | --- |
| 100 | 49.6 | 1.32 | 37.6 | 8100 |
| 300 | 10.3 | 3.12 | 3.30 | 5670 |
| 600 | 5.24 | 3.70 | 1.42 | 4410 |

#### Which phonons carry it

| Frequency (THz) | Particle conductivity at 300 K (mW/(m K)) |
| --- | --- |
| 0.00 to 1.11 | 966.9 |
| 1.11 to 2.22 | 4128.2 |
| 2.22 to 3.34 | 1370.3 |
| 3.34 to 4.45 | 1279.6 |
| 4.45 to 5.56 | 517.6 |
| 5.56 to 6.67 | 563.4 |
| 6.67 to 7.78 | 310.1 |
| 7.78 to 8.89 | 96.2 |
| 8.89 to 10.01 | 118.9 |
| 10.01 to 11.12 | 73.5 |
| 11.12 to 12.23 | 70.9 |
| 12.23 to 13.34 | 34.4 |
| 13.34 to 14.45 | 41.1 |
| 14.45 to 15.57 | 27.8 |
| 15.57 to 16.68 | 7.1 |
| 16.68 to 17.79 | 2.9 |
| 17.79 to 18.90 | 5.1 |
| 18.90 to 20.01 | 13.8 |
| 20.01 to 21.13 | 15.6 |
| 21.13 to 22.24 | 2.1 |

| Mean free path up to (nm) | Share of the particle conductivity |
| --- | --- |
| 0.48 | 0.5% |
| 0.96 | 1.8% |
| 1.9 | 4.6% |
| 3.9 | 11.6% |
| 7.7 | 20.5% |
| 15 | 29.7% |
| 31 | 38.7% |
| 62 | 49.9% |
| 124 | 66.7% |
| 247 | 81.2% |
| 495 | 90.7% |

Walls a distance L apart add a rate of about v/L to each mode. This is the mean conductivity with them, taking the terms between branches as unchanged, beside that of an isotopically pure crystal.

| T (K) | Large crystal | L = 10 nm | L = 30 nm | L = 100 nm | L = 1,000 nm | No isotopes |
| --- | --- | --- | --- | --- | --- | --- |
| 100 | 49.6 | 3.39 | 6.92 | 13.3 | 31.9 | 53.6 |
| 300 | 10.3 | 3.33 | 4.77 | 6.55 | 9.30 | 10.5 |
| 600 | 5.24 | 2.56 | 3.29 | 4.08 | 5.01 | 5.29 |

#### Convergence

At 300 K, as means over directions in W/(m K):

| Run | Wave vectors | Range of the constants (Å) | As particles | Between branches | Total |
| --- | --- | --- | --- | --- | --- |
| Main | 312 | 4.83 | 9.645 | 0.651 | 10.297 |
| Coarser mesh | 90 | 4.83 | 6.506 | 0.647 | 7.153 |
| Coarser mesh and shorter range | 90 | 3.88 | 6.335 | 0.647 | 6.982 |

The bar below also uses the test against r²SCAN+rVV10 that was made for the thermal expansion, in which the potential's harmonic forces were 0.99 times DFT's, and its anharmonic ones 1.00 times.

The runs' differences give an error bar on the mean at 300 K. Where the finer mesh gives more, what a mesh misses is taken to go as its spacing. The particle part goes as the harmonic constants to the power 3.5, over the square of the cubic ones, and the coherence roughly as the root of the harmonic ones. Scaling each set to match DFT's forces gives the last two rows.

| Source | Arithmetic | Change (W/(m K)) |
| --- | --- | --- |
| Mesh, carried on to an endless one | (10.297 − 7.153)/(∛(312/90) − 1) | 6.123 |
| Range of the constants | 6.982 − 7.153 | −0.171 |
| The potential against DFT, in the particle part | 9.645 × (1.00²/0.99^3.5 − 1) | 0.345 |
| The potential against DFT, in the coherence | 0.651 × (1/√0.99 − 1) | 0.003 |

The root of the sum of their squares is 6.135 W/(m K).

A finite mesh misses the longest sound waves, and relaxation times treat collisions that keep the crystal momentum as if they resisted the flow. Both tend to make the value too low, and leaving out four-phonon scattering and defects makes it too high.

### Ordering F1-5

The structure (24 atoms in the primitive cell) is at rest in the potential, and its harmonic constants come from a supercell of 3144 atoms.

#### How anharmonic it is

Six supercells were drawn at each temperature from the harmonic phonons' own distribution of displacements, with zero-point motion and without modes under 0.3 THz. The measure is the rms of the force that the harmonic constants miss, over the rms of the whole force. The test's supercell is smaller than the phonons', and has harmonic constants of its own. Perturbation theory is taken here to be rough where that passes 0.4.

| T (K) | All atoms | O | Fe | Ni | Cu |
| --- | --- | --- | --- | --- | --- |
| 100 | 0.191 | 0.182 | 0.232 | 0.206 | 0.163 |
| 300 | 0.242 | 0.240 | 0.271 | 0.240 | 0.196 |
| 600 | 0.320 | 0.316 | 0.331 | 0.348 | 0.275 |

#### Third-order force constants

Each atom of the primitive cell was moved by ±0.03 Å along each axis, together with each atom within 4.83 Å of it, in a supercell of 264 atoms. That took 40,320 supercells. From the force F on a third atom, Φ = −[F(+,+) − F(+,−) − F(−,+) + F(−,−)]/(4h²), where h is the step. The constants were kept for the 24,720 ordered sets of three atoms, the first in the primitive cell, that all lie within that range of one another. They should not depend on the order of the three, and averaging over the orders changed them by 0.67%. They should also sum to zero over any one atom, since moving the whole crystal costs nothing. The cut-off breaks that rule slightly, and restoring it changed them by 0.96%.

#### Widths

A mode decays into two others, or merges with one, at a rate given by the golden rule, and its width is that rate over 2π. The sum runs over a mesh of 270 wave vectors, of which 80 are distinct, with tetrahedra for the conservation of energy. Natural isotopes add a width that doesn't depend on temperature. Widths here are full widths in THz, and a lifetime is τ = 1/(2π × width). These are the optical modes at Γ. The rule fails for a mode that is wider than its frequency, and overstates the isotopes' width in a flat branch. No separate long-range electric term is added to the phonons, so the splitting of longitudinal from transverse optical modes is missing at Γ and rough near it.

| Mode | THz | Width at 100 K | 300 K | 600 K | From isotopes | Lifetime at 300 K (ps) |
| --- | --- | --- | --- | --- | --- | --- |
| 4 | 1.11 | 0.0004 | 0.0019 | 0.0042 | 0.0000 | 83.7 |
| 5 | 1.12 | 0.0004 | 0.0020 | 0.0045 | 0.0000 | 78.4 |
| 6 | 2.01 | 0.0055 | 0.0385 | 0.0867 | 0.0000 | 4.13 |
| 7 | 2.11 | 0.0040 | 0.0327 | 0.0752 | 0.0000 | 4.86 |
| 8 | 2.67 | 0.0013 | 0.0079 | 0.0179 | 0.0040 | 13.4 |
| 9 | 2.90 | 0.0047 | 0.0303 | 0.0677 | 0.0051 | 4.49 |
| 10 | 2.91 | 0.0010 | 0.0064 | 0.0146 | 0.0049 | 14.2 |
| 11 | 2.98 | 0.0016 | 0.0093 | 0.0207 | 0.0043 | 11.7 |
| 12 | 3.47 | 0.0089 | 0.0639 | 0.1443 | 0.0004 | 2.48 |
| 13 | 3.52 | 0.0040 | 0.0263 | 0.0591 | 0.0003 | 5.99 |
| 14 | 3.56 | 0.0047 | 0.0368 | 0.0848 | 0.0003 | 4.29 |
| 15 | 3.60 | 0.0037 | 0.0265 | 0.0605 | 0.0003 | 5.95 |
| 16 | 3.93 | 0.0141 | 0.0902 | 0.2001 | 0.0004 | 1.76 |
| 17 | 4.35 | 0.0045 | 0.0373 | 0.0863 | 0.0009 | 4.17 |
| 18 | 4.38 | 0.0185 | 0.1250 | 0.2808 | 0.0010 | 1.26 |
| 19 | 4.64 | 0.0143 | 0.0974 | 0.2179 | 0.0015 | 1.61 |
| 20 | 4.87 | 0.0055 | 0.0295 | 0.0648 | 0.0027 | 4.95 |
| 21 | 4.92 | 0.0110 | 0.0700 | 0.1570 | 0.0042 | 2.14 |
| 22 | 4.99 | 0.0090 | 0.0715 | 0.1640 | 0.0037 | 2.12 |
| 23 | 5.02 | 0.0045 | 0.0278 | 0.0628 | 0.0013 | 5.46 |
| 24 | 5.35 | 0.0077 | 0.0563 | 0.1285 | 0.0008 | 2.78 |
| 25 | 5.36 | 0.0146 | 0.0842 | 0.1871 | 0.0027 | 1.83 |
| 26 | 5.49 | 0.0086 | 0.0693 | 0.1592 | 0.0062 | 2.11 |
| 27 | 5.77 | 0.0163 | 0.1001 | 0.2227 | 0.0026 | 1.55 |
| 28 | 5.97 | 0.0225 | 0.1268 | 0.2770 | 0.0013 | 1.24 |
| 29 | 6.46 | 0.0125 | 0.0716 | 0.1575 | 0.0075 | 2.01 |
| 30 | 7.76 | 0.0256 | 0.1321 | 0.2888 | 0.0073 | 1.14 |
| 31 | 8.39 | 0.1004 | 0.3575 | 0.7413 | 0.0002 | 0.445 |
| 32 | 8.62 | 0.0307 | 0.0995 | 0.2068 | 0.0017 | 1.57 |
| 33 | 8.70 | 0.1192 | 0.3792 | 0.7774 | 0.0009 | 0.419 |
| 34 | 8.87 | 0.0379 | 0.1412 | 0.2973 | 0.0034 | 1.10 |
| 35 | 9.38 | 0.1232 | 0.4334 | 0.9018 | 0.0023 | 0.365 |
| 36 | 9.68 | 0.0559 | 0.2090 | 0.4399 | 0.0056 | 0.742 |
| 37 | 9.87 | 0.0877 | 0.3192 | 0.6691 | 0.0038 | 0.493 |
| 38 | 10.00 | 0.0955 | 0.3096 | 0.6394 | 0.0008 | 0.513 |
| 39 | 10.10 | 0.0559 | 0.1932 | 0.4027 | 0.0008 | 0.821 |
| 40 | 10.21 | 0.0697 | 0.2081 | 0.4255 | 0.0018 | 0.758 |
| 41 | 10.36 | 0.1043 | 0.3477 | 0.7412 | 0.0022 | 0.455 |
| 42 | 10.43 | 0.0890 | 0.3223 | 0.6936 | 0.0023 | 0.490 |
| 43 | 10.65 | 0.0469 | 0.1943 | 0.4360 | 0.0018 | 0.812 |
| 44 | 11.02 | 0.0597 | 0.1809 | 0.3806 | 0.0016 | 0.872 |
| 45 | 11.04 | 0.0613 | 0.2149 | 0.4813 | 0.0013 | 0.736 |
| 46 | 11.18 | 0.0714 | 0.2035 | 0.4193 | 0.0015 | 0.776 |
| 47 | 11.23 | 0.0913 | 0.3409 | 0.7206 | 0.0014 | 0.465 |
| 48 | 11.31 | 0.0667 | 0.1934 | 0.3945 | 0.0013 | 0.817 |
| 49 | 11.99 | 0.1675 | 0.4076 | 0.8013 | 0.0020 | 0.389 |
| 50 | 12.47 | 0.0729 | 0.1731 | 0.3389 | 0.0020 | 0.909 |
| 51 | 12.97 | 0.0667 | 0.1568 | 0.3076 | 0.0021 | 1.00 |
| 52 | 12.99 | 0.0650 | 0.1542 | 0.3035 | 0.0023 | 1.02 |
| 53 | 13.10 | 0.2330 | 0.5035 | 0.9683 | 0.0016 | 0.315 |
| 54 | 13.26 | 0.0746 | 0.1882 | 0.3757 | 0.0025 | 0.835 |
| 55 | 13.43 | 0.2537 | 0.5388 | 1.0328 | 0.0024 | 0.294 |
| 56 | 13.53 | 0.0863 | 0.2067 | 0.4074 | 0.0008 | 0.767 |
| 57 | 13.90 | 0.1253 | 0.2842 | 0.5545 | 0.0040 | 0.552 |
| 58 | 13.90 | 0.1517 | 0.3452 | 0.6737 | 0.0039 | 0.456 |
| 59 | 14.06 | 0.2504 | 0.5206 | 0.9922 | 0.0008 | 0.305 |
| 60 | 14.76 | 0.2748 | 0.5496 | 1.0387 | 0.0020 | 0.289 |
| 61 | 15.46 | 0.1600 | 0.3450 | 0.6655 | 0.0016 | 0.459 |
| 62 | 16.65 | 0.4113 | 0.7417 | 1.3659 | 0.0007 | 0.214 |
| 63 | 16.73 | 0.1293 | 0.2446 | 0.4556 | 0.0048 | 0.638 |
| 64 | 16.97 | 0.2828 | 0.5277 | 0.9797 | 0.0049 | 0.299 |
| 65 | 18.52 | 0.1294 | 0.2269 | 0.4137 | 0.0103 | 0.671 |
| 66 | 18.70 | 0.1140 | 0.1991 | 0.3624 | 0.0079 | 0.769 |
| 67 | 19.81 | 0.1084 | 0.1889 | 0.3424 | 0.0048 | 0.822 |
| 68 | 20.05 | 0.1085 | 0.1830 | 0.3290 | 0.0044 | 0.850 |
| 69 | 20.20 | 0.0782 | 0.1292 | 0.2313 | 0.0083 | 1.16 |
| 70 | 20.77 | 0.1936 | 0.2905 | 0.5075 | 0.0035 | 0.541 |
| 71 | 20.77 | 0.0958 | 0.1485 | 0.2614 | 0.0032 | 1.05 |
| 72 | 22.23 | 0.4285 | 0.6161 | 1.0585 | 0.0000 | 0.258 |

Over the whole mesh at 300 K, with the branches numbered by frequency and the means weighted by heat capacity:

| Branch | Mean THz | Heat capacity (kJ/(m³ K)) | Mean speed (km/s) | Mean width (THz) | Particle conductivity (mW/(m K)) |
| --- | --- | --- | --- | --- | --- |
| 1 | 2.30 | 54.0 | 1.101 | 0.0141 | 891.4 |
| 2 | 2.38 | 54.0 | 1.036 | 0.0138 | 754.5 |
| 3 | 2.58 | 53.9 | 0.915 | 0.0151 | 981.1 |
| 4 | 2.63 | 54.1 | 0.783 | 0.0151 | 676.7 |
| 5 | 2.76 | 54.0 | 0.494 | 0.0161 | 288.7 |
| 6 | 2.84 | 54.0 | 0.473 | 0.0167 | 231.7 |
| 7 | 2.91 | 53.9 | 0.379 | 0.0164 | 100.5 |
| 8 | 2.97 | 53.9 | 0.298 | 0.0156 | 106.2 |
| 9 | 3.35 | 53.6 | 0.920 | 0.0293 | 108.6 |
| 10 | 3.68 | 53.3 | 1.163 | 0.0449 | 185.8 |
| 11 | 3.92 | 53.1 | 1.221 | 0.0648 | 269.4 |
| 12 | 4.09 | 53.0 | 1.115 | 0.0628 | 120.8 |
| 13 | 4.28 | 52.8 | 1.291 | 0.0642 | 129.4 |
| 14 | 4.47 | 52.6 | 1.157 | 0.0643 | 159.9 |
| 15 | 4.64 | 52.4 | 1.038 | 0.0705 | 77.7 |
| 16 | 4.79 | 52.3 | 1.008 | 0.0746 | 64.0 |
| 17 | 4.92 | 52.1 | 1.068 | 0.0751 | 84.4 |
| 18 | 5.06 | 52.0 | 0.912 | 0.0851 | 56.4 |
| 19 | 5.20 | 51.8 | 1.090 | 0.0782 | 77.9 |
| 20 | 5.33 | 51.7 | 1.149 | 0.0779 | 68.6 |
| 21 | 5.48 | 51.5 | 1.120 | 0.0772 | 56.5 |
| 22 | 5.67 | 51.3 | 1.270 | 0.0813 | 72.1 |
| 23 | 5.86 | 51.0 | 1.457 | 0.0789 | 100.4 |
| 24 | 6.03 | 50.8 | 1.458 | 0.0867 | 88.0 |
| 25 | 6.25 | 50.5 | 1.742 | 0.0945 | 115.9 |
| 26 | 6.47 | 50.2 | 1.828 | 0.1073 | 115.4 |
| 27 | 6.74 | 49.8 | 1.730 | 0.1098 | 94.6 |
| 28 | 7.01 | 49.5 | 1.829 | 0.1126 | 99.2 |
| 29 | 7.45 | 48.8 | 1.386 | 0.1292 | 69.0 |
| 30 | 7.74 | 48.4 | 0.917 | 0.1312 | 48.4 |
| 31 | 8.24 | 47.6 | 1.257 | 0.1749 | 42.4 |
| 32 | 8.71 | 46.8 | 1.270 | 0.2287 | 34.6 |
| 33 | 8.94 | 46.4 | 0.949 | 0.2789 | 14.9 |
| 34 | 9.13 | 46.1 | 1.083 | 0.2545 | 14.9 |
| 35 | 9.41 | 45.6 | 1.374 | 0.2378 | 28.5 |
| 36 | 9.64 | 45.2 | 1.338 | 0.2510 | 31.7 |
| 37 | 9.90 | 44.7 | 1.307 | 0.2961 | 29.0 |
| 38 | 10.12 | 44.3 | 1.074 | 0.3198 | 17.6 |
| 39 | 10.35 | 43.9 | 0.832 | 0.3237 | 11.4 |
| 40 | 10.57 | 43.5 | 0.844 | 0.2638 | 9.8 |
| 41 | 10.84 | 43.0 | 1.141 | 0.2769 | 18.0 |
| 42 | 11.01 | 42.7 | 0.795 | 0.3001 | 6.6 |
| 43 | 11.25 | 42.2 | 0.978 | 0.2934 | 10.6 |
| 44 | 11.46 | 41.8 | 0.953 | 0.2945 | 9.6 |
| 45 | 11.64 | 41.4 | 0.769 | 0.3483 | 7.2 |
| 46 | 11.90 | 40.9 | 0.885 | 0.2743 | 10.0 |
| 47 | 12.05 | 40.6 | 0.952 | 0.3109 | 11.3 |
| 48 | 12.23 | 40.3 | 1.136 | 0.3111 | 17.3 |
| 49 | 12.45 | 39.8 | 0.888 | 0.3075 | 6.7 |
| 50 | 12.66 | 39.4 | 1.032 | 0.2592 | 11.7 |
| 51 | 12.94 | 38.9 | 1.037 | 0.2524 | 15.5 |
| 52 | 13.14 | 38.5 | 0.657 | 0.2314 | 6.3 |
| 53 | 13.38 | 38.0 | 0.570 | 0.2085 | 4.4 |
| 54 | 13.50 | 37.7 | 0.672 | 0.2497 | 5.4 |
| 55 | 13.98 | 36.8 | 0.718 | 0.4218 | 8.4 |
| 56 | 14.37 | 36.0 | 0.902 | 0.2961 | 7.5 |
| 57 | 14.67 | 35.4 | 1.194 | 0.4174 | 13.4 |
| 58 | 14.94 | 34.8 | 1.206 | 0.5112 | 9.0 |
| 59 | 15.39 | 33.9 | 0.990 | 0.4309 | 10.5 |
| 60 | 15.56 | 33.6 | 0.828 | 0.4748 | 5.1 |
| 61 | 15.82 | 33.0 | 0.652 | 0.3924 | 2.6 |
| 62 | 16.17 | 32.3 | 0.660 | 0.5833 | 1.7 |
| 63 | 16.92 | 30.8 | 0.553 | 0.2893 | 2.2 |
| 64 | 17.04 | 30.6 | 0.548 | 0.3584 | 1.8 |
| 65 | 18.43 | 27.9 | 0.256 | 0.2427 | 0.5 |
| 66 | 18.61 | 27.5 | 0.579 | 0.2252 | 3.6 |
| 67 | 18.97 | 26.8 | 0.996 | 0.1916 | 9.2 |
| 68 | 19.46 | 25.9 | 0.785 | 0.1943 | 5.6 |
| 69 | 19.98 | 24.9 | 0.430 | 0.1787 | 2.4 |
| 70 | 20.14 | 24.6 | 0.550 | 0.1691 | 3.3 |
| 71 | 20.47 | 24.0 | 0.860 | 0.1651 | 6.5 |
| 72 | 21.22 | 22.7 | 1.248 | 0.3871 | 7.0 |

The heat capacity comes to 3.12 MJ/(m³ K), and the last column to 6.77 W/(m K). The mean mode moves at 1.01 km/s and has a width of 0.18 THz, against a mean spacing between branches of 22.21/72 = 0.31 THz. Weighted by the particle conductivity, the median speed is 2.89 km/s, the median lifetime 13 ps and the median mean free path 33 nm.

#### The conductivity

Conductivities are in W/(m K). x, y and z are the Cartesian axes in which the conventional cell's unit vectors are a = (−1.000, 0.000, 0.000), b = (0.000, −1.000, 0.000), c = (−0.092, −0.052, 0.994).

| T (K) | xx | yy | zz | yz | xz | xy | Mean as particles | Mean between branches | Mean in total | Width ÷ frequency, capped at 100%, mean by heat capacity |
| --- | --- | --- | --- | --- | --- | --- | --- | --- | --- | --- |
| 50 | 169.635 | 175.600 | 33.626 | 9.285 | −0.039 | 0.003 | 126.255 | 0.032 | 126.287 | 0.0% |
| 100 | 44.766 | 44.658 | 12.039 | 1.791 | −0.009 | 0.001 | 33.625 | 0.196 | 33.821 | 0.3% |
| 150 | 22.845 | 22.512 | 6.930 | 0.722 | −0.005 | 0.000 | 17.042 | 0.387 | 17.429 | 0.7% |
| 200 | 15.301 | 15.000 | 5.012 | 0.405 | −0.003 | 0.000 | 11.245 | 0.526 | 11.771 | 1.1% |
| 300 | 9.526 | 9.319 | 3.516 | 0.196 | −0.002 | 0.000 | 6.769 | 0.685 | 7.454 | 1.7% |
| 400 | 7.112 | 6.967 | 2.899 | 0.122 | −0.001 | 0.000 | 4.896 | 0.763 | 5.659 | 2.4% |
| 500 | 5.763 | 5.659 | 2.561 | 0.086 | −0.001 | 0.000 | 3.854 | 0.807 | 4.661 | 3.0% |
| 600 | 4.893 | 4.816 | 2.345 | 0.064 | −0.001 | 0.000 | 3.185 | 0.833 | 4.018 | 3.7% |
| 750 | 4.040 | 3.989 | 2.133 | 0.045 | −0.001 | 0.000 | 2.532 | 0.856 | 3.387 | 4.6% |
| 900 | 3.476 | 3.441 | 1.992 | 0.034 | 0.000 | 0.000 | 2.103 | 0.867 | 2.970 | 5.5% |

At 300 K the principal values are 3.51, 9.33 and 9.53, and the terms between branches give 9% of the mean. From 300 to 600 K the mean goes as T to the power −0.89, where particles with a classical heat capacity would give −1. The value at 50 K hangs on few modes, and is the least sure.

With the heat capacity C, the mean conductivity gives the diffusivity κ/C, which sets how fast a change of temperature spreads, and the effusivity √(κC), which sets how much heat a surface takes up.

| T (K) | κ (W/(m K)) | C (MJ/(m³ K)) | Diffusivity (mm²/s) | Effusivity (W √s/(m² K)) |
| --- | --- | --- | --- | --- |
| 100 | 33.8 | 1.32 | 25.6 | 6690 |
| 300 | 7.45 | 3.12 | 2.39 | 4830 |
| 600 | 4.02 | 3.70 | 1.09 | 3860 |

#### Which phonons carry it

| Frequency (THz) | Particle conductivity at 300 K (mW/(m K)) |
| --- | --- |
| 0.00 to 1.11 | 631.0 |
| 1.11 to 2.22 | 2409.2 |
| 2.22 to 3.33 | 1309.8 |
| 3.33 to 4.45 | 722.6 |
| 4.45 to 5.56 | 459.4 |
| 5.56 to 6.67 | 465.8 |
| 6.67 to 7.78 | 287.0 |
| 7.78 to 8.89 | 89.8 |
| 8.89 to 10.00 | 106.7 |
| 10.00 to 11.12 | 71.2 |
| 11.12 to 12.23 | 60.8 |
| 12.23 to 13.34 | 49.0 |
| 13.34 to 14.45 | 29.5 |
| 14.45 to 15.56 | 29.0 |
| 15.56 to 16.67 | 6.8 |
| 16.67 to 17.78 | 3.5 |
| 17.78 to 18.90 | 5.1 |
| 18.90 to 20.01 | 14.6 |
| 20.01 to 21.12 | 15.7 |
| 21.12 to 22.23 | 2.7 |

| Mean free path up to (nm) | Share of the particle conductivity |
| --- | --- |
| 0.48 | 0.7% |
| 0.96 | 2.5% |
| 1.9 | 6.5% |
| 3.9 | 16.5% |
| 7.7 | 28.1% |
| 15 | 39.0% |
| 31 | 48.0% |
| 62 | 62.5% |
| 124 | 82.2% |
| 247 | 96.4% |

Walls a distance L apart add a rate of about v/L to each mode. This is the mean conductivity with them, taking the terms between branches as unchanged, beside that of an isotopically pure crystal.

| T (K) | Large crystal | L = 10 nm | L = 30 nm | L = 100 nm | L = 1,000 nm | No isotopes |
| --- | --- | --- | --- | --- | --- | --- |
| 100 | 33.8 | 3.06 | 6.08 | 11.2 | 24.4 | 37.0 |
| 300 | 7.45 | 3.05 | 4.18 | 5.48 | 7.07 | 7.61 |
| 600 | 4.02 | 2.39 | 2.94 | 3.47 | 3.94 | 4.05 |

#### Convergence

At 300 K, as means over directions in W/(m K):

| Run | Wave vectors | Range of the constants (Å) | As particles | Between branches | Total |
| --- | --- | --- | --- | --- | --- |
| Main | 270 | 4.83 | 6.769 | 0.685 | 7.454 |
| Coarser mesh | 90 | 4.83 | 5.753 | 0.681 | 6.434 |
| Coarser mesh and shorter range | 90 | 3.87 | 5.634 | 0.680 | 6.314 |

The conductivity of ordering F1-5 by mesh, at 300 K in W/(m K):

| Run | Wave vectors | Of those, on the line through Γ along the cell's longest repeat | Along that repeat | Along a | Along b | Along c | Mean | Largest share of the particle part in one mode and its images |
| --- | --- | --- | --- | --- | --- | --- | --- | --- |
| Main | 270 | 2 | 3.52 | 9.53 | 9.32 | 3.56 | 7.45 | 3% |
| Second run | 396 | 6 | 15.7 | 8.46 | 8.04 | 15.6 | 10.7 | 12% |
| Third run | 1008 | 4 | 9.02 | 9.90 | 9.55 | 9.02 | 9.49 | 3% |

The bar below also uses the test against r²SCAN+rVV10 that was made for the thermal expansion, in which the potential's harmonic forces were 0.97 times DFT's, and its anharmonic ones 0.99 times.

The runs' differences give an error bar on the mean at 300 K. Where the finer mesh gives more, what a mesh misses is taken to go as its spacing. The particle part goes as the harmonic constants to the power 3.5, over the square of the cubic ones, and the coherence roughly as the root of the harmonic ones. Scaling each set to match DFT's forces gives the last two rows.

| Source | Arithmetic | Change (W/(m K)) |
| --- | --- | --- |
| Mesh, carried on to an endless one | (7.454 − 6.434)/(∛(270/90) − 1) | 2.306 |
| Range of the constants | 6.314 − 6.434 | −0.120 |
| The potential against DFT, in the particle part | 6.769 × (0.99²/0.97^3.5 − 1) | 0.612 |
| The potential against DFT, in the coherence | 0.685 × (1/√0.97 − 1) | 0.011 |

The root of the sum of their squares is 2.389 W/(m K).

A finite mesh misses the longest sound waves, and relaxation times treat collisions that keep the crystal momentum as if they resisted the flow. Both tend to make the value too low, and leaving out four-phonon scattering and defects makes it too high.

### The polymorph's values

| T (K) | Mean over directions (W/(m K)) | Share from coherence between branches | Spread among orderings |
| --- | --- | --- | --- |
| 100 | 43.2 | 1% | 4.5 |
| 200 | 14.8 | 6% | 1.4 |
| 300 | 9.27 | 10% | 0.78 |
| 600 | 4.85 | 20% | 0.33 |
| 900 | 3.50 | 27% | 0.21 |

At 300 K the mean is 9 ± 6 W/(m K). That bar is the mean's alone, and covers the mesh and the range of the third-order constants, and the potential's difference from DFT. It doesn't cover the harmonic supercell's size, four-phonon scattering, the shift of frequencies with temperature or defects, which may matter more.

At 300 K ordering F1-4 conducts 8.12, 8.01 and 11.4 W/(m K) along its conventional axes a, b and c. Half of its particle part comes from mean free paths under 66 nm, and grains of 30 nm would bring the average over the orderings down to 4.45 W/(m K).

The error bar is the weighted mean of the orderings' own, which are 6.953 for ordering F1-4, 6.135 for ordering F1-1 and 2.389 for ordering F1-5. Along the cell's longest repeat ordering F1-4 conducts 11.4 W/(m K) at 300 K on the main mesh, and 4.10 on the coarser one. The main mesh is fine along that line and coarse across it, which can overstate the sound waves that run that way. So that value and the anisotropy aren't converged. The cell of ordering F1-4 nearly repeats one of 12 atoms. In such a cell this method tends to give too low a conductivity and too high a share from coherence, which the bar doesn't cover. In ordering F1-4 a coarser mesh changes the value at 300 K by −38%, so it isn't converged to better than that. A screw axis or glide plane pairs bands on the zone's faces. Where the mesh has points there, their heat can be counted as coherence, so that share may be too high and the particle part too low. The total is hardly affected, but the figures for grains and free paths rest on the particle part. The cell of ordering F1-1 nearly repeats one of 12 atoms. In such a cell this method tends to give too low a conductivity and too high a share from coherence, which the bar doesn't cover. In ordering F1-1 a coarser mesh changes the value at 300 K by −31%, so it isn't converged to better than that. The main mesh of ordering F1-5 misses the sound waves that run straight along the cell's longest repeat. It gives 3.52 W/(m K) that way at 300 K, against 15.7 on 396 wave vectors and 9.02 on 1008 wave vectors, which include them, and the mean goes from 7.45 to 10.7 and 9.49. A mesh that is fine along that line and coarse across it can overstate those waves instead. The bar doesn't cover this, and the anisotropy and the course with temperature in that direction are no surer than these differences. The cell of ordering F1-5 nearly repeats one of 12 atoms. In such a cell this method tends to give too low a conductivity and too high a share from coherence, which the bar doesn't cover. In ordering F1-5 a coarser mesh changes the value at 300 K by −14%, so it isn't converged to better than that. The potential has no spins, so magnetic order, its heat capacity and its coupling to the lattice are left out. No separate long-range electric term is added to the phonons, so the splitting of longitudinal from transverse optical modes is missing at Γ and rough near it. The values are for a perfect crystal, and assume that the phase survives at each temperature.

Further known sources of error: the mesh of k-points or wave vectors.

## Powder patterns and thermal motion of polymorph F1

DFT here is VASP in r²SCAN+rVV10.

The phonons here are calculated in the learned interatomic potential that was used for the structure search.

A powder pattern is how a laboratory would recognise the phase. The lines' places follow from the cell by Bragg's law, λ = 2d sin θ, and their strengths from the structure factor F = Σ f·exp(−2π² g·U·g)·exp(2πi g·r), summed over the atoms. Here g is the reciprocal vector of length 1/d, r an atom's place, U its tensor of mean square displacements, and f its scattering strength. For X-rays f starts at the atomic number and falls with sin θ/λ, and for neutrons it's a fixed length, which doesn't grow with the atomic number. Both come from standard tables for neutral, natural atoms. The wavelength is set to λ = 1.5406 Å (copper Kα₁) throughout.

Polymorph F1 is an ensemble of orderings. Patterns were simulated for ordering F1-4 (C2, 48 atoms), ordering F1-1 (P2_1/m, 24 atoms) and ordering F1-5 (P-1, 24 atoms), which stand for 65%, 25% and 10% of its weight at 300 K, each for itself and for any uncalculated orderings that are assigned to it. The drawn pattern is their sum with those weights. Each is a periodic ordering, so disorder within a crystal isn't included.

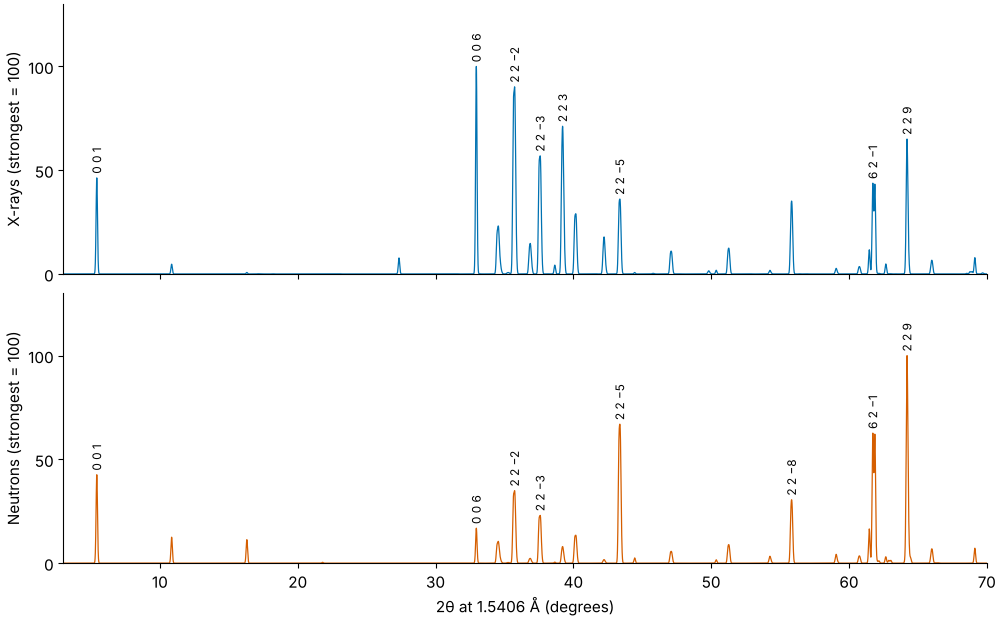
The calculated powder pattern of ordering F1-4, ordering F1-1 and ordering F1-5, added by their weights as separate crystallites, for X-rays (top) and neutrons (bottom). Lines are given a full width of 0.12°, and some strong peaks are labelled, in the conventional cell of ordering F1-4, by the reflection that adds the most at their top.

### Ordering F1-4

DFT's static cell, in C2, has a = 10.370, b = 5.968 and c = 16.340 Å, with α = 90.0°, β = 96.1° and γ = 90.0°. The thermal strain comes from the learned potential's phonons in twelve strained cells. To first order it is the elastic compliance times Σ E·γ/V, where E is a mode's energy with its zero-point part, γ its Grüneisen tensor and V the volume. At 300 K that gives 0.41%, 0.40% and 0.28% along a, b and c. The cell then has a = 10.412, b = 5.992 and c = 16.385 Å, with α = 90.0°, β = 96.1° and γ = 90.0°, which is 1.1% larger in volume. The fractional coordinates are left as DFT's.

#### Thermal motion

An atom of mass m has U = Σ E·e·e*/(m·ω²), averaged over the mesh's wave vectors and summed over the branches, where E is a mode's energy with its zero-point part and e the atom's part of its eigenvector. These come from the learned potential's harmonic phonons, on a mesh of 10×10×4. A finite mesh misses a little of the longest waves' motion. At 300 K the distinct sites have the following, in Å², with B = 8π²U for the mean.

| Element and Wyckoff letter | x | y | z | Least U | Middle | Greatest | Mean U | B |
| --- | --- | --- | --- | --- | --- | --- | --- | --- |
| O c | 0.6798 | 0.2545 | 0.5729 | 0.0050 | 0.0055 | 0.0060 | 0.0055 | 0.43 |
| O c | 0.7857 | 0.0021 | 0.7108 | 0.0045 | 0.0058 | 0.0060 | 0.0055 | 0.43 |
| O c | 0.7154 | 0.9980 | 0.2888 | 0.0045 | 0.0058 | 0.0059 | 0.0054 | 0.42 |
| O c | 0.8224 | 0.2455 | 0.4276 | 0.0050 | 0.0054 | 0.0057 | 0.0054 | 0.43 |
| O c | 0.8222 | 0.9993 | 0.9350 | 0.0044 | 0.0058 | 0.0058 | 0.0053 | 0.42 |
| O c | 0.6770 | 0.0011 | 0.0647 | 0.0044 | 0.0058 | 0.0058 | 0.0053 | 0.42 |
| O c | 0.9304 | 0.0033 | 0.5734 | 0.0049 | 0.0055 | 0.0061 | 0.0055 | 0.43 |
| O c | 0.9272 | 0.4976 | 0.5719 | 0.0050 | 0.0054 | 0.0059 | 0.0054 | 0.43 |
| O c | 0.5345 | 0.7487 | 0.7114 | 0.0045 | 0.0058 | 0.0059 | 0.0054 | 0.43 |
| O c | 0.5726 | 0.7503 | 0.9356 | 0.0044 | 0.0058 | 0.0058 | 0.0053 | 0.42 |
| O c | 0.5359 | 0.2524 | 0.7106 | 0.0045 | 0.0058 | 0.0060 | 0.0054 | 0.43 |
| O c | 0.5718 | 0.2503 | 0.9347 | 0.0044 | 0.0058 | 0.0058 | 0.0053 | 0.42 |
| Fe c | 0.8587 | 0.2480 | 0.6540 | 0.0049 | 0.0052 | 0.0056 | 0.0052 | 0.41 |
| Fe c | 0.8913 | 0.9991 | 0.3462 | 0.0049 | 0.0050 | 0.0055 | 0.0051 | 0.40 |
| Fe c | 0.7494 | 0.2503 | 0.9993 | 0.0043 | 0.0043 | 0.0065 | 0.0050 | 0.40 |
| Fe a | 0.9996 | 0.0001 | 0.0000 | 0.0043 | 0.0043 | 0.0066 | 0.0050 | 0.40 |
| Fe a | 0.9996 | 0.5005 | 0.0001 | 0.0043 | 0.0043 | 0.0065 | 0.0050 | 0.40 |
| Ni c | 0.7496 | 0.9997 | 0.5006 | 0.0041 | 0.0043 | 0.0044 | 0.0042 | 0.33 |
| Ni c | 0.6414 | 0.2507 | 0.3502 | 0.0044 | 0.0046 | 0.0049 | 0.0046 | 0.36 |
| Ni c | 0.6086 | 0.0008 | 0.6499 | 0.0044 | 0.0046 | 0.0049 | 0.0047 | 0.37 |
| Ni b | 0.0001 | 0.2515 | 0.5000 | 0.0039 | 0.0041 | 0.0042 | 0.0041 | 0.32 |
| Ni b | 0.0001 | 0.7479 | 0.5000 | 0.0043 | 0.0044 | 0.0045 | 0.0044 | 0.35 |
| Cu c | 0.8031 | 0.9979 | 0.8228 | 0.0039 | 0.0121 | 0.0124 | 0.0095 | 0.75 |
| Cu c | 0.6952 | 0.0027 | 0.1766 | 0.0039 | 0.0130 | 0.0133 | 0.0100 | 0.79 |
| Cu c | 0.5545 | 0.7523 | 0.8237 | 0.0039 | 0.0130 | 0.0133 | 0.0101 | 0.79 |
| Cu c | 0.5528 | 0.2487 | 0.8226 | 0.0039 | 0.0120 | 0.0124 | 0.0094 | 0.74 |

| T (K) | Mean U of O | Mean U of Fe | Mean U of Ni | Mean U of Cu |
| --- | --- | --- | --- | --- |
| 0 | 0.0027 | 0.0016 | 0.0015 | 0.0023 |
| 100 | 0.0032 | 0.0022 | 0.0020 | 0.0038 |
| 200 | 0.0042 | 0.0036 | 0.0031 | 0.0067 |
| 300 | 0.0054 | 0.0051 | 0.0044 | 0.0097 |
| 400 | 0.0068 | 0.0067 | 0.0058 | 0.0129 |
| 600 | 0.0097 | 0.0099 | 0.0085 | 0.0192 |
| 900 | 0.0141 | 0.0147 | 0.0127 | 0.0287 |

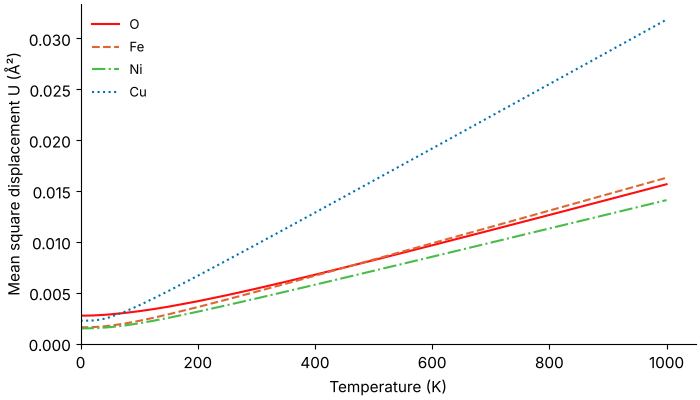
The harmonic mean square displacement along one direction in ordering F1-4, averaged over directions and over each element's atoms. What remains at 0 K is zero-point motion.

#### The strongest X-ray line, worked through

For 2 2 −2, d = 2.5095 Å, so 2θ = 35.75° and sin θ/λ = 0.1992 per Å. Each element's sum is over its atoms in the calculated cell of 48, and holds their phases and thermal factors.

| Element | f (electrons) | Sum, real part | Imaginary part |
| --- | --- | --- | --- |
| O | 5.64 | 4.067 | 0.014 |
| Fe | 20.07 | 7.264 | −0.062 |
| Ni | 22.17 | −0.522 | 0.045 |
| Cu | 23.56 | 7.477 | 0.012 |

Adding f times each sum gives |F| = 333.3 electrons. The line's strength is |F|² times the number of equivalent reflections, 4, times the Lorentz and polarisation factor (1 + cos²2θ)/(sin²θ·cos θ) = 18.5. Neutrons have the same form without the factor 1 + cos²2θ.

#### Lines

From 2θ = 3.1° to 70°, 53 distinct reflections reach 1% of the strongest for X-rays or for neutrons. Reflections that overlap are listed apart.

| h k l | d (Å) | 2θ (°) | Equivalents | X-ray F (electrons) | X-ray strength (strongest = 100) | Neutron F (fm) | Neutron strength (strongest = 100) |
| --- | --- | --- | --- | --- | --- | --- | --- |
| 0 0 1 | 16.2937 | 5.42 | 2 | 43.7 | 41.5 | 32.0 | 45.1 |
| 0 0 2 | 8.1468 | 10.85 | 2 | 28.0 | 4.2 | 34.6 | 13.2 |
| 0 0 3 | 5.4312 | 16.31 | 2 | 16.5 | 0.6 | 49.3 | 12.0 |
| 0 0 5 | 3.2587 | 27.35 | 2 | 93.1 | 6.9 | 3.8 | 0.0 |
| 0 0 6 | 2.7156 | 32.96 | 2 | 408.8 | 89.8 | 118.4 | 17.8 |
| 4 0 −1 | 2.5993 | 34.48 | 2 | 157.4 | 12.1 | 74.5 | 6.5 |
| 2 2 0 | 2.5931 | 34.56 | 4 | 157.0 | 23.9 | 74.5 | 12.9 |
| 4 0 0 | 2.5885 | 34.63 | 2 | 60.9 | 1.8 | 26.8 | 0.8 |
| 2 2 −1 | 2.5821 | 34.71 | 4 | 61.5 | 3.6 | 27.2 | 1.7 |
| 4 0 1 | 2.5157 | 35.66 | 2 | 333.3 | 50.3 | 144.4 | 22.9 |
| 2 2 −2 | 2.5095 | 35.75 | 4 | 333.3 | 100.0 | 144.6 | 45.7 |
| 4 0 −3 | 2.4387 | 36.83 | 2 | 132.2 | 7.4 | 36.2 | 1.4 |
| 2 2 2 | 2.4341 | 36.90 | 4 | 132.5 | 14.8 | 36.3 | 2.7 |
| 4 0 2 | 2.3952 | 37.52 | 2 | 277.6 | 31.2 | 121.6 | 14.8 |
| 2 2 −3 | 2.3895 | 37.61 | 4 | 277.3 | 61.9 | 121.8 | 29.6 |
| 0 0 7 | 2.3277 | 38.65 | 2 | 100.5 | 3.8 | 23.5 | 0.5 |
| 4 0 −4 | 2.2971 | 39.19 | 2 | 303.1 | 33.8 | 69.6 | 4.5 |
| 2 2 3 | 2.2935 | 39.25 | 4 | 302.5 | 67.1 | 69.4 | 8.9 |
| 4 0 3 | 2.2465 | 40.11 | 2 | 209.8 | 15.4 | 97.3 | 8.4 |
| 2 2 −4 | 2.2417 | 40.20 | 4 | 209.9 | 30.6 | 97.3 | 16.8 |
| 4 0 −5 | 2.1397 | 42.20 | 2 | 160.1 | 8.0 | 33.3 | 0.9 |
| 2 2 4 | 2.1370 | 42.26 | 4 | 160.2 | 16.0 | 33.3 | 1.8 |
| 4 0 4 | 2.0874 | 43.31 | 2 | 250.0 | 18.4 | 227.5 | 40.1 |
| 2 2 −5 | 2.0833 | 43.40 | 4 | 249.7 | 36.5 | 227.6 | 80.0 |
| 0 0 8 | 2.0367 | 44.45 | 2 | 47.2 | 0.6 | 60.1 | 2.7 |
| 4 0 5 | 1.9302 | 47.04 | 2 | 148.3 | 5.4 | 69.7 | 3.3 |
| 2 2 −6 | 1.9268 | 47.13 | 4 | 147.8 | 10.6 | 69.6 | 6.5 |
| 2 2 6 | 1.8279 | 49.85 | 4 | 53.1 | 1.2 | 2.6 | 0.0 |
| 0 0 9 | 1.8104 | 50.36 | 2 | 87.6 | 1.6 | 53.5 | 1.7 |
| 4 0 6 | 1.7822 | 51.22 | 2 | 170.0 | 5.8 | 92.1 | 4.9 |
| 2 2 −7 | 1.7794 | 51.30 | 4 | 170.1 | 11.6 | 92.0 | 9.8 |
| 4 0 −8 | 1.6895 | 54.25 | 2 | 62.3 | 0.7 | 54.0 | 1.5 |
| 2 2 7 | 1.6885 | 54.29 | 4 | 62.0 | 1.4 | 53.6 | 3.0 |
| 4 0 7 | 1.6466 | 55.78 | 2 | 309.0 | 15.8 | 178.8 | 16.2 |
| 2 2 −8 | 1.6444 | 55.87 | 4 | 308.7 | 31.5 | 178.7 | 32.3 |
| 4 0 −9 | 1.5630 | 59.06 | 2 | 83.8 | 1.0 | 64.0 | 1.9 |
| 2 2 8 | 1.5622 | 59.09 | 4 | 84.1 | 2.1 | 64.1 | 3.8 |
| 4 0 8 | 1.5244 | 60.70 | 2 | 106.9 | 1.6 | 63.9 | 1.8 |
| 2 2 −9 | 1.5226 | 60.78 | 4 | 106.4 | 3.1 | 63.5 | 3.6 |
| 6 2 −1 | 1.5016 | 61.73 | 4 | 474.2 | 59.3 | 339.3 | 100.0 |
| 0 4 0 | 1.4981 | 61.89 | 2 | 473.3 | 29.4 | 339.1 | 49.8 |
| 0 0 11 | 1.4812 | 62.67 | 2 | 184.2 | 4.3 | 83.7 | 3.0 |
| 6 2 1 | 1.4768 | 62.88 | 4 | 16.6 | 0.1 | 36.1 | 1.1 |
| 6 2 −3 | 1.4766 | 62.89 | 4 | 16.0 | 0.1 | 35.5 | 1.1 |
| 0 4 2 | 1.4734 | 63.04 | 4 | 16.4 | 0.1 | 35.9 | 1.1 |
| 4 0 −10 | 1.4495 | 64.20 | 2 | 447.1 | 24.2 | 326.5 | 43.7 |
| 2 2 9 | 1.4490 | 64.23 | 4 | 446.7 | 48.3 | 326.3 | 87.3 |
| 6 2 2 | 1.4474 | 64.31 | 4 | 6.1 | 0.0 | 50.9 | 2.1 |
| 6 2 −4 | 1.4471 | 64.32 | 4 | 6.0 | 0.0 | 50.7 | 2.1 |
| 0 4 3 | 1.4442 | 64.47 | 4 | 6.2 | 0.0 | 50.9 | 2.1 |
| 4 0 9 | 1.4151 | 65.96 | 2 | 157.0 | 2.8 | 93.4 | 3.4 |
| 2 2 −10 | 1.4136 | 66.04 | 4 | 157.0 | 5.6 | 93.5 | 6.9 |
| 0 0 12 | 1.3578 | 69.13 | 2 | 262.3 | 7.1 | 144.3 | 7.7 |

### Ordering F1-1

DFT's static cell, in P2_1/m, has a = 5.162, b = 3.002 and c = 16.336 Å, with α = 90.0°, β = 96.0° and γ = 90.0°. The thermal strain comes from the learned potential's phonons in twelve strained cells. To first order it is the elastic compliance times Σ E·γ/V, where E is a mode's energy with its zero-point part, γ its Grüneisen tensor and V the volume. At 300 K that gives 0.40%, 0.42% and 0.28% along a, b and c. The cell then has a = 5.182, b = 3.014 and c = 16.382 Å, with α = 90.0°, β = 96.0° and γ = 90.0°, which is 1.1% larger in volume. The fractional coordinates are left as DFT's.

#### Thermal motion

An atom of mass m has U = Σ E·e·e*/(m·ω²), averaged over the mesh's wave vectors and summed over the branches, where E is a mode's energy with its zero-point part and e the atom's part of its eigenvector. These come from the learned potential's harmonic phonons, on a mesh of 18×10×4. A finite mesh misses a little of the longest waves' motion. At 300 K the distinct sites have the following, in Å², with B = 8π²U for the mean.

| Element and Wyckoff letter | x | y | z | Least U | Middle | Greatest | Mean U | B |
| --- | --- | --- | --- | --- | --- | --- | --- | --- |
| O e | 0.3867 | 0.2500 | 0.4280 | 0.0051 | 0.0054 | 0.0056 | 0.0054 | 0.42 |
| O e | 0.1780 | 0.7500 | 0.2887 | 0.0045 | 0.0057 | 0.0058 | 0.0053 | 0.42 |
| O e | 0.3167 | 0.7500 | 0.7106 | 0.0045 | 0.0058 | 0.0059 | 0.0054 | 0.43 |
| O e | 0.1016 | 0.2500 | 0.5733 | 0.0049 | 0.0055 | 0.0059 | 0.0054 | 0.43 |
| O e | 0.1062 | 0.7500 | 0.0645 | 0.0044 | 0.0057 | 0.0058 | 0.0053 | 0.42 |
| O e | 0.3956 | 0.7500 | 0.9348 | 0.0044 | 0.0058 | 0.0058 | 0.0053 | 0.42 |
| Fe e | 0.0316 | 0.2500 | 0.3461 | 0.0048 | 0.0050 | 0.0055 | 0.0051 | 0.40 |
| Fe e | 0.2499 | 0.2500 | 0.9994 | 0.0042 | 0.0043 | 0.0065 | 0.0050 | 0.40 |
| Ni e | 0.2523 | 0.7500 | 0.5007 | 0.0041 | 0.0043 | 0.0043 | 0.0042 | 0.33 |
| Ni e | 0.5353 | 0.7500 | 0.3500 | 0.0044 | 0.0046 | 0.0049 | 0.0046 | 0.37 |
| Cu e | 0.1457 | 0.7500 | 0.1763 | 0.0039 | 0.0129 | 0.0132 | 0.0100 | 0.79 |
| Cu e | 0.3597 | 0.7500 | 0.8226 | 0.0039 | 0.0120 | 0.0123 | 0.0094 | 0.74 |

| T (K) | Mean U of O | Mean U of Fe | Mean U of Ni | Mean U of Cu |
| --- | --- | --- | --- | --- |
| 0 | 0.0027 | 0.0016 | 0.0015 | 0.0022 |
| 100 | 0.0032 | 0.0022 | 0.0020 | 0.0037 |
| 200 | 0.0041 | 0.0036 | 0.0031 | 0.0066 |
| 300 | 0.0054 | 0.0050 | 0.0044 | 0.0097 |
| 400 | 0.0067 | 0.0066 | 0.0058 | 0.0128 |
| 600 | 0.0096 | 0.0097 | 0.0085 | 0.0191 |
| 900 | 0.0140 | 0.0145 | 0.0126 | 0.0286 |

#### The strongest X-ray line, worked through

For 1 1 −2, d = 2.5174 Å, so 2θ = 35.63° and sin θ/λ = 0.1986 per Å. Each element's sum is over its atoms in the calculated cell of 24, and holds their phases and thermal factors.

| Element | f (electrons) | Sum, real part | Imaginary part |
| --- | --- | --- | --- |
| O | 5.65 | 2.034 | 0.000 |
| Fe | 20.09 | 3.640 | 0.000 |
| Ni | 22.19 | −0.278 | 0.000 |
| Cu | 23.58 | 3.735 | 0.000 |

Adding f times each sum gives |F| = 166.5 electrons. The line's strength is |F|² times the number of equivalent reflections, 4, times the Lorentz and polarisation factor (1 + cos²2θ)/(sin²θ·cos θ) = 18.6. Neutrons have the same form without the factor 1 + cos²2θ.

#### Lines

From 2θ = 3.1° to 70°, 54 distinct reflections reach 1% of the strongest for X-rays or for neutrons. Reflections that overlap are listed apart.

| h k l | d (Å) | 2θ (°) | Equivalents | X-ray F (electrons) | X-ray strength (strongest = 100) | Neutron F (fm) | Neutron strength (strongest = 100) |
| --- | --- | --- | --- | --- | --- | --- | --- |
| 0 0 1 | 16.2914 | 5.42 | 2 | 21.9 | 41.2 | 16.0 | 45.2 |
| 0 0 2 | 8.1457 | 10.85 | 2 | 14.0 | 4.2 | 17.3 | 13.3 |
| 0 0 3 | 5.4305 | 16.31 | 2 | 8.3 | 0.6 | 24.7 | 12.0 |
| 0 0 5 | 3.2583 | 27.35 | 2 | 46.4 | 6.9 | 1.8 | 0.0 |
| 0 0 6 | 2.7152 | 32.96 | 2 | 204.6 | 89.4 | 59.3 | 18.0 |
| 1 1 0 | 2.6017 | 34.44 | 4 | 78.7 | 24.0 | 37.3 | 13.1 |
| 1 1 −1 | 2.5907 | 34.60 | 4 | 29.9 | 3.4 | 13.2 | 1.6 |
| 2 0 −1 | 2.5874 | 34.64 | 2 | 78.6 | 11.8 | 37.2 | 6.5 |
| 2 0 0 | 2.5767 | 34.79 | 2 | 32.1 | 2.0 | 14.2 | 0.9 |
| 1 1 −2 | 2.5174 | 35.63 | 4 | 166.5 | 100.0 | 72.2 | 46.0 |
| 2 0 1 | 2.5047 | 35.82 | 2 | 167.0 | 49.7 | 72.4 | 23.0 |
| 1 1 2 | 2.4411 | 36.79 | 4 | 65.9 | 14.6 | 18.0 | 2.7 |
| 2 0 −3 | 2.4290 | 36.98 | 2 | 66.9 | 7.5 | 18.4 | 1.4 |
| 1 1 −3 | 2.3965 | 37.50 | 4 | 139.6 | 62.9 | 61.2 | 30.2 |
| 2 0 2 | 2.3855 | 37.68 | 2 | 137.1 | 30.0 | 60.2 | 14.5 |
| 0 0 7 | 2.3273 | 38.66 | 2 | 50.1 | 3.8 | 11.7 | 0.5 |
| 1 1 3 | 2.2992 | 39.15 | 4 | 151.8 | 67.6 | 34.8 | 9.0 |
| 2 0 −4 | 2.2890 | 39.33 | 2 | 150.3 | 32.8 | 34.5 | 4.4 |
| 1 1 −4 | 2.2474 | 40.09 | 4 | 105.0 | 30.7 | 48.8 | 17.0 |
| 2 0 3 | 2.2385 | 40.26 | 2 | 104.6 | 15.1 | 48.2 | 8.2 |
| 1 1 4 | 2.1415 | 42.16 | 4 | 79.8 | 15.8 | 16.6 | 1.8 |
| 2 0 −5 | 2.1332 | 42.33 | 2 | 81.0 | 8.1 | 16.9 | 0.9 |
| 1 1 −5 | 2.0879 | 43.30 | 4 | 125.0 | 36.6 | 113.8 | 80.6 |
| 2 0 4 | 2.0808 | 43.46 | 2 | 124.9 | 18.1 | 113.8 | 40.1 |
| 0 0 8 | 2.0364 | 44.45 | 2 | 23.8 | 0.6 | 30.2 | 2.7 |
| 1 1 −6 | 1.9305 | 47.03 | 4 | 73.9 | 10.6 | 34.7 | 6.5 |
| 2 0 5 | 1.9249 | 47.18 | 2 | 74.2 | 5.3 | 35.2 | 3.3 |
| 1 1 6 | 1.8306 | 49.77 | 4 | 26.6 | 1.2 | 1.3 | 0.0 |
| 0 0 9 | 1.8102 | 50.37 | 2 | 43.7 | 1.6 | 26.6 | 1.7 |
| 1 1 −7 | 1.7823 | 51.21 | 4 | 84.3 | 11.4 | 45.7 | 9.8 |
| 2 0 6 | 1.7779 | 51.35 | 2 | 86.2 | 5.9 | 46.7 | 5.1 |
| 1 1 7 | 1.6905 | 54.21 | 4 | 31.0 | 1.3 | 26.8 | 3.1 |
| 2 0 −8 | 1.6863 | 54.36 | 2 | 31.2 | 0.7 | 27.0 | 1.5 |
| 1 1 −8 | 1.6466 | 55.78 | 4 | 154.6 | 31.5 | 89.4 | 32.6 |
| 2 0 7 | 1.6432 | 55.91 | 2 | 154.3 | 15.6 | 89.4 | 16.2 |
| 1 1 8 | 1.5638 | 59.02 | 4 | 41.5 | 2.0 | 31.6 | 3.7 |
| 2 0 −9 | 1.5604 | 59.16 | 2 | 43.2 | 1.1 | 32.7 | 2.0 |
| 1 1 −9 | 1.5243 | 60.71 | 4 | 54.1 | 3.2 | 32.3 | 3.7 |
| 2 0 8 | 1.5217 | 60.82 | 2 | 52.0 | 1.5 | 31.0 | 1.7 |
| 0 2 0 | 1.5070 | 61.48 | 2 | 238.0 | 30.0 | 169.9 | 50.7 |
| 3 1 −1 | 1.4987 | 61.86 | 4 | 236.7 | 58.5 | 169.6 | 100.0 |
| 3 1 0 | 1.4924 | 62.15 | 4 | 15.8 | 0.3 | 17.4 | 1.0 |
| 0 2 2 | 1.4819 | 62.64 | 4 | 8.1 | 0.1 | 17.9 | 1.1 |
| 0 0 11 | 1.4810 | 62.68 | 2 | 91.9 | 4.3 | 41.7 | 3.0 |
| 3 1 1 | 1.4740 | 63.01 | 4 | 8.4 | 0.1 | 18.2 | 1.1 |
| 3 1 −3 | 1.4739 | 63.02 | 4 | 7.9 | 0.1 | 17.5 | 1.0 |
| 0 2 3 | 1.4521 | 64.07 | 4 | 3.0 | 0.0 | 25.4 | 2.1 |
| 1 1 9 | 1.4502 | 64.17 | 4 | 223.7 | 48.2 | 163.3 | 87.9 |
| 2 0 −10 | 1.4475 | 64.30 | 2 | 222.7 | 23.8 | 162.8 | 43.6 |
| 3 1 2 | 1.4447 | 64.44 | 4 | 3.0 | 0.0 | 25.4 | 2.1 |
| 3 1 −4 | 1.4446 | 64.45 | 4 | 3.2 | 0.0 | 25.5 | 2.1 |
| 1 1 −10 | 1.4150 | 65.96 | 4 | 78.7 | 5.6 | 46.8 | 7.0 |
| 2 0 9 | 1.4129 | 66.08 | 2 | 78.4 | 2.8 | 46.8 | 3.5 |
| 0 0 12 | 1.3576 | 69.14 | 2 | 131.3 | 7.1 | 72.2 | 7.7 |

### Ordering F1-5

DFT's static cell, in P-1, has a = 3.002, b = 5.157 and c = 16.337 Å, with α = 87.0°, β = 84.7° and γ = 90.0°. The thermal strain comes from the learned potential's phonons in twelve strained cells. To first order it is the elastic compliance times Σ E·γ/V, where E is a mode's energy with its zero-point part, γ its Grüneisen tensor and V the volume. At 300 K that gives 0.42%, 0.40% and 0.27% along a, b and c. The cell then has a = 3.015, b = 5.178 and c = 16.382 Å, with α = 87.0°, β = 84.7° and γ = 90.0°, which is 1.1% larger in volume. The fractional coordinates are left as DFT's.

#### Thermal motion

An atom of mass m has U = Σ E·e·e*/(m·ω²), averaged over the mesh's wave vectors and summed over the branches, where E is a mode's energy with its zero-point part and e the atom's part of its eigenvector. These come from the learned potential's harmonic phonons, on a mesh of 18×10×4. A finite mesh misses a little of the longest waves' motion. At 300 K the distinct sites have the following, in Å², with B = 8π²U for the mean.

| Element and Wyckoff letter | x | y | z | Least U | Middle | Greatest | Mean U | B |
| --- | --- | --- | --- | --- | --- | --- | --- | --- |
| O i | 0.0361 | 0.1825 | 0.9272 | 0.0049 | 0.0055 | 0.0061 | 0.0055 | 0.44 |
| O i | 0.6047 | 0.0394 | 0.7895 | 0.0045 | 0.0057 | 0.0059 | 0.0054 | 0.43 |
| O i | 0.4640 | 0.3254 | 0.0725 | 0.0050 | 0.0053 | 0.0059 | 0.0054 | 0.43 |
| O i | 0.7175 | 0.0715 | 0.5653 | 0.0044 | 0.0057 | 0.0058 | 0.0053 | 0.42 |
| O i | 0.1052 | 0.5335 | 0.7887 | 0.0045 | 0.0058 | 0.0058 | 0.0054 | 0.42 |
| O i | 0.2179 | 0.5742 | 0.5644 | 0.0044 | 0.0057 | 0.0058 | 0.0053 | 0.42 |
| Fe i | 0.5766 | 0.3594 | 0.8461 | 0.0050 | 0.0050 | 0.0056 | 0.0052 | 0.41 |
| Fe i | 0.2497 | 0.2496 | 0.5007 | 0.0042 | 0.0043 | 0.0065 | 0.0050 | 0.40 |
| Ni i | 0.9255 | 0.1393 | 0.1498 | 0.0043 | 0.0045 | 0.0049 | 0.0046 | 0.36 |
| Ni d | 0.5000 | 0.0000 | 0.0000 | 0.0043 | 0.0044 | 0.0044 | 0.0044 | 0.35 |
| Ni c | 0.0000 | 0.5000 | 0.0000 | 0.0038 | 0.0041 | 0.0042 | 0.0040 | 0.32 |
| Cu i | 0.6610 | 0.0515 | 0.6775 | 0.0039 | 0.0120 | 0.0123 | 0.0094 | 0.74 |
| Cu i | 0.1615 | 0.5578 | 0.6763 | 0.0039 | 0.0130 | 0.0132 | 0.0100 | 0.79 |

| T (K) | Mean U of O | Mean U of Fe | Mean U of Ni | Mean U of Cu |
| --- | --- | --- | --- | --- |
| 0 | 0.0027 | 0.0016 | 0.0015 | 0.0023 |
| 100 | 0.0032 | 0.0022 | 0.0020 | 0.0038 |
| 200 | 0.0041 | 0.0036 | 0.0031 | 0.0067 |
| 300 | 0.0054 | 0.0051 | 0.0044 | 0.0097 |
| 400 | 0.0067 | 0.0067 | 0.0057 | 0.0128 |
| 600 | 0.0096 | 0.0099 | 0.0084 | 0.0191 |
| 900 | 0.0141 | 0.0147 | 0.0126 | 0.0286 |

#### The strongest X-ray line, worked through

For 0 0 6, d = 2.7149 Å, so 2θ = 32.97° and sin θ/λ = 0.1842 per Å. Each element's sum is over its atoms in the calculated cell of 24, and holds their phases and thermal factors.

| Element | f (electrons) | Sum, real part | Imaginary part |
| --- | --- | --- | --- |
| O | 5.89 | −7.046 | 0.000 |
| Fe | 20.59 | 3.711 | 0.000 |
| Ni | 22.71 | 3.568 | 0.000 |
| Cu | 24.11 | 3.667 | 0.000 |

Adding f times each sum gives |F| = 204.4 electrons. The line's strength is |F|² times the number of equivalent reflections, 2, times the Lorentz and polarisation factor (1 + cos²2θ)/(sin²θ·cos θ) = 22.1. Neutrons have the same form without the factor 1 + cos²2θ.

#### Lines

From 2θ = 3.1° to 70°, 77 distinct reflections reach 1% of the strongest for X-rays or for neutrons. Reflections that overlap are listed apart.

| h k l | d (Å) | 2θ (°) | Equivalents | X-ray F (electrons) | X-ray strength (strongest = 100) | Neutron F (fm) | Neutron strength (strongest = 100) |
| --- | --- | --- | --- | --- | --- | --- | --- |
| 0 0 1 | 16.2896 | 5.42 | 2 | 21.9 | 46.5 | 16.0 | 89.5 |
| 0 0 2 | 8.1448 | 10.85 | 2 | 14.1 | 4.7 | 17.3 | 26.3 |
| 0 0 3 | 5.4299 | 16.31 | 2 | 8.2 | 0.7 | 24.6 | 23.7 |
| 0 0 5 | 3.2579 | 27.35 | 2 | 46.6 | 7.8 | 1.9 | 0.1 |
| 0 0 6 | 2.7149 | 32.97 | 2 | 204.4 | 100.0 | 59.2 | 35.4 |
| 1 1 1 | 2.6018 | 34.44 | 2 | 78.3 | 13.4 | 37.1 | 12.8 |
| 1 −1 0 | 2.6018 | 34.44 | 2 | 78.3 | 13.3 | 37.1 | 12.8 |
| 1 1 0 | 2.5909 | 34.59 | 2 | 30.0 | 1.9 | 13.1 | 1.6 |
| 1 −1 1 | 2.5906 | 34.60 | 2 | 29.5 | 1.9 | 12.9 | 1.5 |
| 0 2 0 | 2.5854 | 34.67 | 2 | 79.2 | 13.4 | 37.5 | 12.9 |
| 0 2 1 | 2.5747 | 34.82 | 2 | 32.6 | 2.3 | 14.5 | 1.9 |
| 1 1 −1 | 2.5177 | 35.63 | 2 | 166.5 | 56.1 | 72.2 | 45.5 |
| 1 −1 2 | 2.5172 | 35.64 | 2 | 166.3 | 55.9 | 72.2 | 45.4 |
| 0 2 2 | 2.5029 | 35.85 | 2 | 167.1 | 55.7 | 72.4 | 45.2 |
| −1 1 2 | 2.4414 | 36.78 | 2 | 65.7 | 8.1 | 18.0 | 2.7 |
| 1 1 3 | 2.4409 | 36.79 | 2 | 66.0 | 8.2 | 18.1 | 2.7 |
| 0 2 −2 | 2.4273 | 37.01 | 2 | 66.8 | 8.3 | 18.3 | 2.7 |
| 1 1 −2 | 2.3968 | 37.49 | 2 | 139.4 | 35.1 | 61.1 | 29.7 |
| 1 −1 3 | 2.3962 | 37.50 | 2 | 140.2 | 35.5 | 61.5 | 30.0 |
| 0 2 3 | 2.3840 | 37.70 | 2 | 136.3 | 33.2 | 59.9 | 28.2 |
| 0 0 7 | 2.3271 | 38.66 | 2 | 50.4 | 4.3 | 11.8 | 1.1 |
| −1 1 3 | 2.2995 | 39.14 | 2 | 152.4 | 38.2 | 35.0 | 9.0 |
| 1 1 4 | 2.2990 | 39.15 | 2 | 152.1 | 38.0 | 35.0 | 9.0 |
| 0 2 −3 | 2.2875 | 39.36 | 2 | 149.8 | 36.4 | 34.2 | 8.5 |
| 1 1 −3 | 2.2477 | 40.08 | 2 | 105.2 | 17.3 | 48.8 | 16.8 |
| 1 −1 4 | 2.2470 | 40.10 | 2 | 105.3 | 17.3 | 49.0 | 16.9 |
| 0 2 4 | 2.2372 | 40.28 | 2 | 104.3 | 16.8 | 48.0 | 16.1 |
| −1 1 4 | 2.1418 | 42.16 | 2 | 79.1 | 8.7 | 16.3 | 1.7 |
| 1 1 5 | 2.1413 | 42.17 | 2 | 79.5 | 8.8 | 16.4 | 1.7 |
| 0 2 −4 | 2.1320 | 42.36 | 2 | 81.4 | 9.1 | 17.2 | 1.9 |
| 1 1 −4 | 2.0882 | 43.29 | 2 | 125.0 | 20.5 | 113.8 | 79.6 |
| 1 −1 5 | 2.0875 | 43.31 | 2 | 124.9 | 20.5 | 113.7 | 79.5 |
| 0 2 5 | 2.0798 | 43.48 | 2 | 125.1 | 20.3 | 113.9 | 79.2 |
| 0 0 8 | 2.0362 | 44.46 | 2 | 23.6 | 0.7 | 30.1 | 5.3 |
| 1 1 −5 | 1.9307 | 47.03 | 2 | 73.8 | 5.9 | 34.7 | 6.4 |
| 1 −1 6 | 1.9301 | 47.04 | 2 | 73.6 | 5.9 | 34.5 | 6.3 |
| 0 2 6 | 1.9241 | 47.20 | 2 | 74.8 | 6.0 | 35.6 | 6.7 |
| 0 0 9 | 1.8100 | 50.38 | 2 | 43.8 | 1.8 | 26.7 | 3.4 |
| 1 1 −6 | 1.7825 | 51.21 | 2 | 84.7 | 6.4 | 45.9 | 9.7 |
| 1 −1 7 | 1.7819 | 51.23 | 2 | 84.1 | 6.3 | 45.5 | 9.6 |
| 0 2 7 | 1.7773 | 51.37 | 2 | 87.0 | 6.7 | 47.1 | 10.2 |
| −1 1 7 | 1.6907 | 54.21 | 2 | 30.6 | 0.7 | 26.5 | 3.0 |
| 1 1 8 | 1.6902 | 54.22 | 2 | 30.8 | 0.7 | 26.7 | 3.0 |
| 0 2 −7 | 1.6856 | 54.39 | 2 | 31.7 | 0.8 | 27.2 | 3.1 |
| 1 1 −7 | 1.6468 | 55.78 | 2 | 154.4 | 17.6 | 89.3 | 32.1 |
| 1 −1 8 | 1.6462 | 55.80 | 2 | 154.4 | 17.6 | 89.3 | 32.0 |
| 0 2 8 | 1.6427 | 55.93 | 2 | 154.3 | 17.5 | 89.5 | 32.1 |
| −1 1 8 | 1.5640 | 59.01 | 2 | 40.9 | 1.1 | 31.2 | 3.6 |
| 1 1 9 | 1.5635 | 59.03 | 2 | 41.3 | 1.1 | 31.6 | 3.7 |
| 0 2 −8 | 1.5598 | 59.19 | 2 | 43.2 | 1.2 | 32.8 | 4.0 |
| 1 1 −8 | 1.5245 | 60.70 | 2 | 53.8 | 1.8 | 32.2 | 3.7 |
| 1 −1 9 | 1.5240 | 60.72 | 2 | 54.2 | 1.8 | 32.4 | 3.7 |
| 0 2 9 | 1.5212 | 60.84 | 2 | 51.1 | 1.6 | 30.4 | 3.2 |
| 2 0 1 | 1.5075 | 61.46 | 2 | 238.0 | 33.6 | 169.9 | 100.0 |
| 1 3 1 | 1.4980 | 61.89 | 2 | 236.6 | 32.7 | 169.6 | 98.7 |
| 1 −3 0 | 1.4979 | 61.90 | 2 | 236.6 | 32.7 | 169.6 | 98.7 |
| 1 3 2 | 1.4917 | 62.18 | 2 | 16.4 | 0.2 | 17.7 | 1.1 |
| −1 3 1 | 1.4917 | 62.18 | 2 | 16.9 | 0.2 | 18.1 | 1.1 |
| 2 0 −1 | 1.4824 | 62.61 | 2 | 8.3 | 0.0 | 18.2 | 1.1 |
| 2 0 3 | 1.4822 | 62.62 | 2 | 8.0 | 0.0 | 17.7 | 1.1 |
| 0 0 11 | 1.4809 | 62.69 | 2 | 92.2 | 4.8 | 41.9 | 5.9 |
| −1 3 2 | 1.4733 | 63.05 | 2 | 9.2 | 0.0 | 18.8 | 1.2 |
| 1 3 3 | 1.4733 | 63.05 | 2 | 9.1 | 0.0 | 18.6 | 1.2 |
| 1 3 −1 | 1.4732 | 63.05 | 2 | 7.4 | 0.0 | 17.4 | 1.0 |
| 2 0 −2 | 1.4527 | 64.05 | 2 | 3.0 | 0.0 | 25.4 | 2.1 |
| 2 0 4 | 1.4524 | 64.06 | 2 | 3.0 | 0.0 | 25.4 | 2.1 |
| −1 1 9 | 1.4504 | 64.16 | 2 | 224.1 | 27.1 | 163.5 | 87.0 |
| 1 1 10 | 1.4499 | 64.18 | 2 | 223.9 | 27.1 | 163.4 | 86.9 |
| 0 2 −9 | 1.4470 | 64.33 | 2 | 222.5 | 26.6 | 162.8 | 86.0 |
| −1 3 3 | 1.4441 | 64.47 | 2 | 2.9 | 0.0 | 25.6 | 2.1 |
| 1 3 4 | 1.4440 | 64.48 | 2 | 2.9 | 0.0 | 25.5 | 2.1 |
| 1 3 −2 | 1.4440 | 64.48 | 2 | 3.2 | 0.0 | 25.3 | 2.1 |
| 1 −3 3 | 1.4438 | 64.49 | 2 | 3.2 | 0.0 | 25.3 | 2.1 |
| 1 1 −9 | 1.4151 | 65.96 | 2 | 78.7 | 3.2 | 46.9 | 6.9 |
| 1 −1 10 | 1.4147 | 65.98 | 2 | 78.8 | 3.2 | 46.9 | 6.9 |
| 0 2 10 | 1.4125 | 66.10 | 2 | 77.9 | 3.1 | 46.4 | 6.7 |
| 0 0 12 | 1.3575 | 69.15 | 2 | 130.8 | 7.9 | 71.9 | 15.2 |

### Limits

Texture, absorption, anomalous scattering and diffuse scattering are left out. Each ordering is periodic, so lines that come only from its order would be weaker, broader or absent in a disordered sample. The neutron pattern is the nuclei's alone, with no magnetic lines. No separate long-range electric term is added to the phonons, so the splitting of longitudinal from transverse optical modes is missing at Γ and rough near it. Fluorescence from Fe would raise the background at this wavelength (copper Kα₁).

## Local structure and the atoms' vibrations of polymorph F1

The phonons here are calculated in the learned interatomic potential that was used for the structure search.

Total scattering and X-ray absorption fine structure see distances between atoms, blurred by vibration. Neighbours tend to move together, so the blur is less than their separate motions would give. For two atoms joined by the unit vector d, the mean square relative displacement is σ² = d·U₁·d + d·U₂·d − 2⟨(d·u₁)(d·u₂)⟩, where U is an atom's own mean square displacement and the last term is summed over all the phonons with their phases.

Polymorph F1 is an ensemble of orderings. This covers ordering F1-4 (C2, 48 atoms), ordering F1-1 (P2_1/m, 24 atoms) and ordering F1-5 (P-1, 24 atoms), which stand for 65%, 25% and 10% of its weight at 300 K, each for itself and for any uncalculated orderings that are assigned to it.

### Ordering F1-4

The phonons are the learned potential's, from a supercell of 3360 atoms and a mesh of 10×10×4 wave vectors. Distances are those of its static structure, with no thermal expansion.

#### Near contacts

Each row is a set of contacts that symmetry makes equal, in the first shell of its two elements. Two elements are listed if their shortest distance is within 1.25 times the larger of their nearest-neighbour distances. A shell ends at the widest gap in their distances that begins within 1.35 times the shortest. σ² is in Å². The last column is the share of the two atoms' separate motion at 300 K that their moving together removes.

| Pair | Length (Å) | In the primitive cell | σ² at 20 K | σ² at 100 K | σ² at 200 K | σ² at 300 K | σ² at 450 K | σ² at 600 K | Correlation |
| --- | --- | --- | --- | --- | --- | --- | --- | --- | --- |
| Fe–O | 1.913 | 2 | 0.0026 | 0.0026 | 0.0028 | 0.0033 | 0.0041 | 0.0051 | 69% |
| Fe–O | 1.916 | 2 | 0.0026 | 0.0026 | 0.0028 | 0.0033 | 0.0041 | 0.0051 | 68% |
| Fe–O | 1.943 | 2 | 0.0028 | 0.0028 | 0.0031 | 0.0036 | 0.0046 | 0.0058 | 66% |
| Fe–O | 1.944 | 2 | 0.0028 | 0.0028 | 0.0031 | 0.0036 | 0.0047 | 0.0058 | 66% |
| Fe–O | 1.947 | 2 | 0.0028 | 0.0028 | 0.0031 | 0.0037 | 0.0047 | 0.0059 | 66% |
| Fe–O | 1.947 | 2 | 0.0028 | 0.0028 | 0.0031 | 0.0037 | 0.0047 | 0.0059 | 65% |
| Fe–O | 2.010 | 2 | 0.0032 | 0.0033 | 0.0039 | 0.0047 | 0.0063 | 0.0080 | 54% |
| Fe–O | 2.011 | 2 | 0.0032 | 0.0033 | 0.0039 | 0.0047 | 0.0063 | 0.0080 | 54% |
| Fe–O | 2.011 | 2 | 0.0032 | 0.0033 | 0.0039 | 0.0048 | 0.0063 | 0.0080 | 54% |
| Fe–O | 2.012 | 2 | 0.0032 | 0.0033 | 0.0039 | 0.0047 | 0.0063 | 0.0080 | 54% |
| Fe–O | 2.012 | 2 | 0.0033 | 0.0034 | 0.0039 | 0.0048 | 0.0063 | 0.0081 | 54% |
| Fe–O | 2.012 | 2 | 0.0033 | 0.0034 | 0.0039 | 0.0048 | 0.0064 | 0.0081 | 53% |
| Fe–O | 2.013 | 2 | 0.0033 | 0.0034 | 0.0039 | 0.0048 | 0.0064 | 0.0081 | 53% |
| Fe–O | 2.013 | 2 | 0.0033 | 0.0034 | 0.0039 | 0.0048 | 0.0064 | 0.0081 | 54% |
| Fe–O | 2.013 | 2 | 0.0033 | 0.0034 | 0.0039 | 0.0048 | 0.0064 | 0.0081 | 53% |
| Fe–O | 2.014 | 2 | 0.0033 | 0.0034 | 0.0039 | 0.0048 | 0.0064 | 0.0082 | 53% |
| Fe–O | 2.014 | 2 | 0.0033 | 0.0034 | 0.0039 | 0.0048 | 0.0064 | 0.0081 | 54% |
| Fe–O | 2.015 | 2 | 0.0033 | 0.0034 | 0.0040 | 0.0049 | 0.0065 | 0.0082 | 53% |
| Fe–O | 2.140 | 2 | 0.0043 | 0.0047 | 0.0060 | 0.0079 | 0.0110 | 0.0142 | 26% |
| Fe–O | 2.152 | 2 | 0.0044 | 0.0048 | 0.0063 | 0.0083 | 0.0116 | 0.0150 | 23% |
| Fe–O | 2.155 | 2 | 0.0043 | 0.0048 | 0.0063 | 0.0082 | 0.0115 | 0.0149 | 23% |
| Fe–O | 2.157 | 2 | 0.0045 | 0.0049 | 0.0065 | 0.0086 | 0.0121 | 0.0157 | 21% |
| Fe–O | 2.159 | 2 | 0.0045 | 0.0049 | 0.0065 | 0.0086 | 0.0121 | 0.0157 | 21% |
| Fe–O | 2.169 | 2 | 0.0045 | 0.0050 | 0.0067 | 0.0089 | 0.0125 | 0.0163 | 20% |
| Ni–O | 1.988 | 2 | 0.0029 | 0.0030 | 0.0033 | 0.0039 | 0.0051 | 0.0064 | 61% |
| Ni–O | 1.989 | 2 | 0.0030 | 0.0030 | 0.0033 | 0.0040 | 0.0052 | 0.0065 | 62% |
| Ni–O | 1.991 | 2 | 0.0030 | 0.0030 | 0.0034 | 0.0040 | 0.0052 | 0.0065 | 61% |
| Ni–O | 1.991 | 2 | 0.0030 | 0.0030 | 0.0034 | 0.0040 | 0.0052 | 0.0065 | 61% |
| Ni–O | 2.000 | 2 | 0.0030 | 0.0031 | 0.0034 | 0.0041 | 0.0054 | 0.0068 | 60% |
| Ni–O | 2.002 | 2 | 0.0030 | 0.0031 | 0.0035 | 0.0041 | 0.0054 | 0.0068 | 59% |
| Ni–O | 2.069 | 2 | 0.0035 | 0.0036 | 0.0042 | 0.0052 | 0.0069 | 0.0088 | 45% |
| Ni–O | 2.071 | 2 | 0.0035 | 0.0036 | 0.0041 | 0.0051 | 0.0068 | 0.0087 | 44% |
| Ni–O | 2.074 | 2 | 0.0036 | 0.0037 | 0.0043 | 0.0053 | 0.0072 | 0.0092 | 45% |
| Ni–O | 2.076 | 2 | 0.0035 | 0.0036 | 0.0042 | 0.0052 | 0.0069 | 0.0088 | 44% |
| Ni–O | 2.082 | 2 | 0.0036 | 0.0037 | 0.0043 | 0.0054 | 0.0072 | 0.0093 | 43% |
| Ni–O | 2.083 | 2 | 0.0037 | 0.0038 | 0.0045 | 0.0056 | 0.0075 | 0.0096 | 42% |
| Ni–O | 2.098 | 2 | 0.0038 | 0.0039 | 0.0046 | 0.0058 | 0.0079 | 0.0101 | 40% |
| Ni–O | 2.103 | 2 | 0.0039 | 0.0040 | 0.0049 | 0.0062 | 0.0085 | 0.0109 | 39% |
| Ni–O | 2.103 | 2 | 0.0040 | 0.0041 | 0.0050 | 0.0064 | 0.0087 | 0.0112 | 38% |
| Ni–O | 2.112 | 2 | 0.0039 | 0.0040 | 0.0049 | 0.0062 | 0.0084 | 0.0108 | 38% |
| Ni–O | 2.114 | 2 | 0.0039 | 0.0041 | 0.0050 | 0.0063 | 0.0087 | 0.0112 | 36% |
| Ni–O | 2.115 | 2 | 0.0040 | 0.0042 | 0.0051 | 0.0065 | 0.0089 | 0.0115 | 36% |
| Ni–O | 2.149 | 2 | 0.0039 | 0.0042 | 0.0052 | 0.0067 | 0.0093 | 0.0120 | 31% |
| Ni–O | 2.150 | 2 | 0.0039 | 0.0041 | 0.0052 | 0.0066 | 0.0091 | 0.0118 | 31% |
| Ni–O | 2.151 | 2 | 0.0040 | 0.0042 | 0.0053 | 0.0068 | 0.0094 | 0.0121 | 31% |
| Ni–O | 2.157 | 2 | 0.0040 | 0.0043 | 0.0055 | 0.0070 | 0.0097 | 0.0126 | 30% |
| Ni–O | 2.161 | 2 | 0.0040 | 0.0043 | 0.0054 | 0.0069 | 0.0096 | 0.0124 | 29% |
| Ni–O | 2.163 | 2 | 0.0041 | 0.0044 | 0.0055 | 0.0072 | 0.0099 | 0.0128 | 29% |
| Cu–O | 1.831 | 2 | 0.0021 | 0.0022 | 0.0023 | 0.0026 | 0.0031 | 0.0038 | 69% |
| Cu–O | 1.831 | 2 | 0.0022 | 0.0022 | 0.0023 | 0.0026 | 0.0031 | 0.0038 | 69% |
| Cu–O | 1.833 | 2 | 0.0022 | 0.0022 | 0.0023 | 0.0026 | 0.0031 | 0.0038 | 69% |
| Cu–O | 1.834 | 2 | 0.0022 | 0.0022 | 0.0023 | 0.0026 | 0.0031 | 0.0038 | 70% |
| Cu–O | 1.837 | 2 | 0.0022 | 0.0022 | 0.0023 | 0.0026 | 0.0032 | 0.0039 | 69% |
| Cu–O | 1.837 | 2 | 0.0022 | 0.0022 | 0.0023 | 0.0026 | 0.0032 | 0.0039 | 69% |
| Cu–O | 1.840 | 2 | 0.0022 | 0.0022 | 0.0024 | 0.0026 | 0.0032 | 0.0039 | 69% |
| Cu–O | 1.841 | 2 | 0.0022 | 0.0022 | 0.0024 | 0.0026 | 0.0032 | 0.0039 | 69% |

Where a shell is narrow, a measurement sees its thermal σ² and the static variance of its lengths added together. By kind, and split at any gap of over 0.2 Å, these are:

| Pair | Contacts in the primitive cell | Mean length (Å) | Static variance (Å²) | Thermal σ² at 20 K (Å²) | At 300 K | Range of lengths (Å) | Range of σ² at 300 K |
| --- | --- | --- | --- | --- | --- | --- | --- |
| Fe–O | 48 | 2.029 | 0.0064 | 0.0034 | 0.0054 | 1.913 to 2.169 | 0.0033 to 0.0089 |
| Ni–O | 48 | 2.083 | 0.0035 | 0.0036 | 0.0056 | 1.988 to 2.163 | 0.0039 to 0.0072 |
| Cu–O | 16 | 1.835 | 0.0000 | 0.0022 | 0.0026 | 1.831 to 1.841 | 0.0026 to 0.0026 |

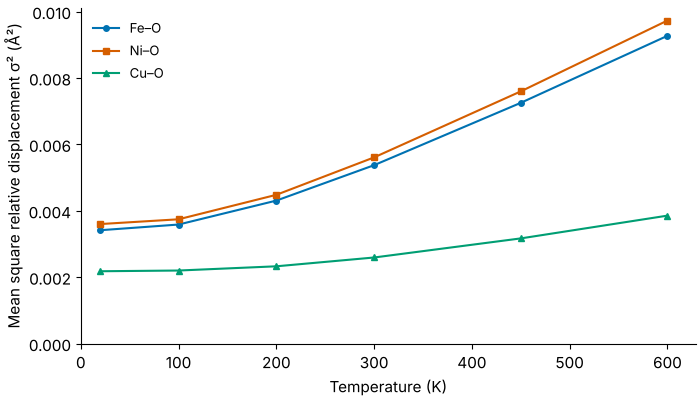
The mean σ² of each kind of near contact in ordering F1-4. A stiff bond has a small value that rises slowly.

#### Pair distribution

Every pair within 13.5 Å adds a Gaussian of variance σ² at its distance. With ρᵢⱼ(r) the pairs of two elements per Å and per atom, each counted from both of its atoms, ρ the atoms per Å³ and w an element's weight, G(r) = Σ wᵢ·wⱼ·ρᵢⱼ(r)/(⟨w⟩²·r) − 4πr·ρ. Here ρ = 1/10.480. For X-rays w is taken as the atomic number, and for neutrons it is the natural element's scattering length in pymatgen's table. At 300 K, in 1/Å²:

| r (Å) | X-rays | neutrons |
| --- | --- | --- |
| 1.20 | −1.44 | −1.44 |
| 1.30 | −1.56 | −1.56 |
| 1.40 | −1.68 | −1.68 |
| 1.50 | −1.80 | −1.80 |
| 1.60 | −1.92 | −1.92 |
| 1.70 | −1.97 | −1.97 |
| 1.80 | −0.37 | −0.14 |
| 1.90 | 0.61 | 1.70 |
| 2.00 | 2.40 | 4.83 |
| 2.10 | 1.50 | 3.55 |
| 2.20 | −0.74 | 0.23 |
| 2.30 | −2.37 | −2.17 |
| 2.40 | −2.85 | −2.83 |
| 2.50 | −2.97 | −2.96 |
| 2.60 | −2.90 | −2.72 |
| 2.70 | −2.46 | −2.00 |
| 2.80 | −1.21 | −0.83 |
| 2.90 | 4.78 | 4.08 |
| 3.00 | 11.65 | 9.34 |
| 3.10 | 4.15 | 2.52 |
| 3.20 | 1.21 | −0.81 |
| 3.30 | 2.99 | 0.36 |
| 3.40 | 1.99 | 0.78 |
| 3.50 | 0.93 | 1.62 |
| 3.60 | 0.99 | 2.87 |
| 3.70 | −1.05 | 0.52 |
| 3.80 | −3.62 | −3.16 |
| 3.90 | −4.51 | −4.33 |
| 4.00 | −4.50 | −4.02 |
| 4.10 | −3.74 | −3.21 |
| 4.20 | −1.44 | −1.59 |
| 4.30 | −0.37 | −1.26 |
| 4.40 | −0.06 | −1.24 |
| 4.50 | 0.49 | 0.03 |
| 4.60 | 0.74 | 2.39 |
| 4.70 | 1.35 | 5.00 |
| 4.80 | −1.26 | 1.53 |
| 4.90 | −3.44 | −1.90 |
| 5.00 | −2.72 | −1.56 |
| 5.10 | 2.74 | 2.53 |
| 5.20 | 8.92 | 6.31 |
| 5.30 | 6.14 | 2.80 |
| 5.40 | 2.30 | −0.51 |
| 5.50 | −1.22 | −2.62 |
| 5.60 | −4.20 | −4.35 |
| 5.70 | −4.96 | −4.58 |
| 5.80 | −3.42 | −3.39 |
| 5.90 | 1.69 | 0.29 |
| 6.00 | 6.38 | 3.93 |
| 6.10 | 2.56 | 1.83 |
| 6.20 | −0.67 | 0.93 |
| 6.30 | −0.50 | 2.64 |
| 6.40 | −1.77 | 1.39 |
| 6.50 | −2.82 | −0.67 |
| 6.60 | −0.38 | 0.21 |
| 6.70 | 2.36 | 1.12 |
| 6.80 | 1.33 | −0.17 |
| 6.90 | −0.74 | −0.97 |
| 7.00 | −2.94 | −1.83 |
| 7.10 | −4.69 | −3.85 |
| 7.20 | −2.57 | −2.87 |
| 7.30 | 1.99 | 0.88 |
| 7.40 | 2.15 | 1.29 |
| 7.50 | −0.84 | −0.39 |
| 7.60 | −2.18 | −0.24 |
| 7.70 | −2.24 | −0.16 |
| 7.80 | 1.85 | 1.98 |
| 7.90 | 9.63 | 6.64 |
| 8.00 | 7.73 | 4.02 |

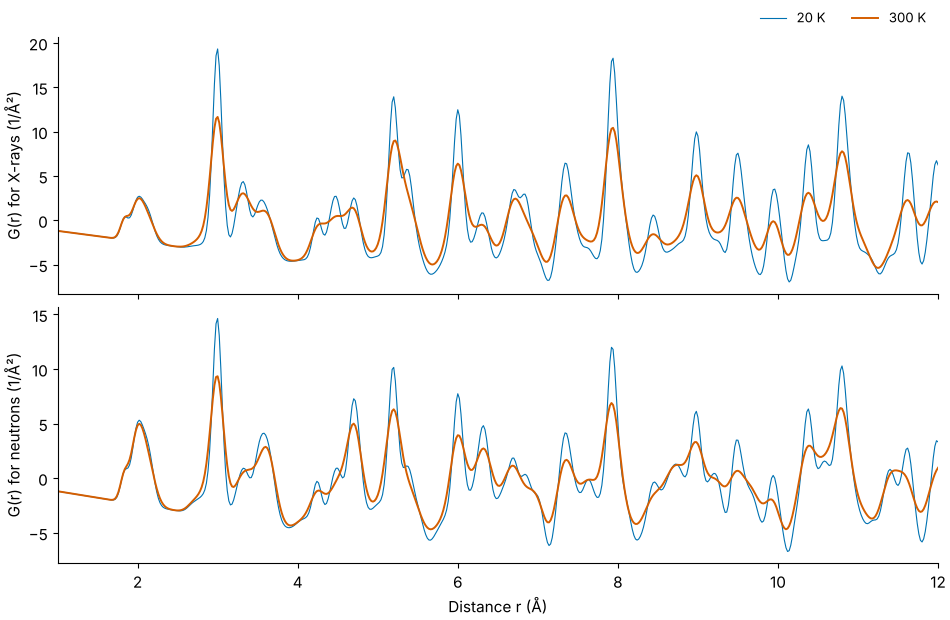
The reduced pair distribution function of ordering F1-4 at 20 and 300 K, weighted for X-rays and for neutrons. The peaks' widths come from harmonic vibration alone, with no instrument's blur.

#### Kinetic energies and isotopes

An atom's kinetic energy K is half of its share of every mode's energy, and its mean force constant is its mass times its mean square angular frequency. K exceeds the classical 3kT/2 by an amount that, when hot, goes as the force constant over the mass, so among one element's sites the stiffest draws the heavy isotopes most. Modes too soft to count elsewhere are given their classical energy here. For a nominal isotope one unit heavier than the element's mean mass m, whether or not it has one, ln β = (K/kT − 3/2)/(m + 1), to first order in the mass. For the first site below at 300 K that is (50.130/25.852 − 1.5)/(16.00 + 1) = 25.83×10⁻³. Between two phases at equilibrium the difference of their 1000 ln β is the vibrational part of the fractionation, per thousand. In the heaviest elements the nucleus's size matters more.

| Element | Atoms | Nearest neighbour (Å) | K at 20 K (meV) | K at 300 K | K at 600 K | Force constant (N/m) | 1000 ln β at 300 K | At 600 K |
| --- | --- | --- | --- | --- | --- | --- | --- | --- |
| O | 2 | 2.069 | 36.561 | 50.130 | 83.532 | 154 | 25.83 | 6.80 |
| O | 2 | 1.834 | 46.310 | 56.744 | 87.305 | 255 | 40.88 | 11.09 |
| O | 2 | 1.840 | 46.275 | 56.664 | 87.252 | 254 | 40.70 | 11.03 |
| O | 2 | 2.082 | 36.547 | 50.079 | 83.500 | 154 | 25.72 | 6.76 |
| O | 2 | 1.837 | 43.925 | 55.107 | 86.387 | 231 | 37.16 | 10.05 |
| O | 2 | 1.831 | 44.257 | 55.352 | 86.533 | 235 | 37.72 | 10.21 |
| O | 2 | 2.076 | 36.424 | 50.051 | 83.489 | 153 | 25.65 | 6.75 |
| O | 2 | 2.071 | 36.624 | 50.143 | 83.535 | 154 | 25.86 | 6.80 |
| O | 2 | 1.841 | 46.287 | 56.671 | 87.255 | 254 | 40.72 | 11.04 |
| O | 2 | 1.831 | 44.175 | 55.297 | 86.501 | 234 | 37.59 | 10.18 |
| O | 2 | 1.833 | 46.330 | 56.754 | 87.312 | 255 | 40.91 | 11.10 |
| O | 2 | 1.837 | 44.002 | 55.158 | 86.416 | 232 | 37.27 | 10.08 |
| Fe | 2 | 1.913 | 21.960 | 43.763 | 80.153 | 233 | 3.39 | 0.88 |
| Fe | 2 | 1.916 | 22.107 | 43.792 | 80.167 | 235 | 3.41 | 0.89 |
| Fe | 2 | 2.010 | 22.592 | 43.854 | 80.185 | 236 | 3.45 | 0.89 |
| Fe | 1 | 2.012 | 22.554 | 43.836 | 80.175 | 235 | 3.44 | 0.89 |
| Fe | 1 | 2.011 | 22.632 | 43.872 | 80.195 | 237 | 3.47 | 0.90 |
| Ni | 2 | 2.069 | 20.667 | 42.736 | 79.581 | 190 | 2.56 | 0.66 |
| Ni | 2 | 1.991 | 21.284 | 43.197 | 79.835 | 214 | 2.86 | 0.74 |
| Ni | 2 | 1.988 | 21.139 | 43.154 | 79.813 | 212 | 2.84 | 0.73 |
| Ni | 1 | 2.071 | 21.460 | 43.071 | 79.758 | 207 | 2.78 | 0.71 |
| Ni | 1 | 2.103 | 19.856 | 42.398 | 79.403 | 173 | 2.35 | 0.60 |
| Cu | 2 | 1.834 | 15.525 | 42.024 | 79.283 | 178 | 1.94 | 0.52 |
| Cu | 2 | 1.831 | 15.304 | 41.988 | 79.265 | 176 | 1.92 | 0.51 |
| Cu | 2 | 1.831 | 15.283 | 41.978 | 79.259 | 176 | 1.92 | 0.51 |
| Cu | 2 | 1.833 | 15.553 | 42.035 | 79.290 | 179 | 1.95 | 0.52 |

### Ordering F1-1

The phonons are the learned potential's, from a supercell of 3144 atoms and a mesh of 18×10×4 wave vectors. Distances are those of its static structure, with no thermal expansion.

#### Near contacts

Each row is a set of contacts that symmetry makes equal, in the first shell of its two elements. Two elements are listed if their shortest distance is within 1.25 times the larger of their nearest-neighbour distances. A shell ends at the widest gap in their distances that begins within 1.35 times the shortest. σ² is in Å². The last column is the share of the two atoms' separate motion at 300 K that their moving together removes.

| Pair | Length (Å) | In the primitive cell | σ² at 20 K | σ² at 100 K | σ² at 200 K | σ² at 300 K | σ² at 450 K | σ² at 600 K | Correlation |
| --- | --- | --- | --- | --- | --- | --- | --- | --- | --- |
| Fe–O | 1.915 | 2 | 0.0026 | 0.0026 | 0.0028 | 0.0033 | 0.0041 | 0.0051 | 69% |
| Fe–O | 1.947 | 4 | 0.0028 | 0.0028 | 0.0031 | 0.0037 | 0.0047 | 0.0059 | 65% |
| Fe–O | 2.010 | 2 | 0.0032 | 0.0033 | 0.0039 | 0.0047 | 0.0063 | 0.0080 | 54% |
| Fe–O | 2.013 | 6 | 0.0033 | 0.0034 | 0.0039 | 0.0048 | 0.0064 | 0.0081 | 53% |
| Fe–O | 2.014 | 4 | 0.0033 | 0.0034 | 0.0039 | 0.0048 | 0.0064 | 0.0081 | 53% |
| Fe–O | 2.146 | 2 | 0.0043 | 0.0047 | 0.0061 | 0.0079 | 0.0110 | 0.0143 | 25% |
| Fe–O | 2.153 | 4 | 0.0044 | 0.0048 | 0.0063 | 0.0083 | 0.0116 | 0.0150 | 22% |
| Ni–O | 1.988 | 4 | 0.0030 | 0.0030 | 0.0033 | 0.0040 | 0.0051 | 0.0065 | 61% |
| Ni–O | 1.999 | 2 | 0.0030 | 0.0031 | 0.0034 | 0.0041 | 0.0054 | 0.0067 | 60% |
| Ni–O | 2.074 | 4 | 0.0036 | 0.0037 | 0.0043 | 0.0054 | 0.0072 | 0.0092 | 44% |
| Ni–O | 2.078 | 2 | 0.0036 | 0.0037 | 0.0043 | 0.0053 | 0.0072 | 0.0092 | 43% |
| Ni–O | 2.100 | 2 | 0.0038 | 0.0039 | 0.0047 | 0.0060 | 0.0081 | 0.0104 | 38% |
| Ni–O | 2.112 | 4 | 0.0039 | 0.0040 | 0.0049 | 0.0062 | 0.0084 | 0.0109 | 37% |
| Ni–O | 2.157 | 2 | 0.0040 | 0.0042 | 0.0053 | 0.0069 | 0.0095 | 0.0122 | 30% |
| Ni–O | 2.162 | 4 | 0.0041 | 0.0043 | 0.0055 | 0.0071 | 0.0099 | 0.0128 | 29% |
| Cu–O | 1.831 | 2 | 0.0022 | 0.0022 | 0.0023 | 0.0026 | 0.0031 | 0.0038 | 69% |
| Cu–O | 1.834 | 2 | 0.0022 | 0.0022 | 0.0023 | 0.0026 | 0.0031 | 0.0038 | 70% |
| Cu–O | 1.837 | 2 | 0.0022 | 0.0022 | 0.0023 | 0.0026 | 0.0032 | 0.0039 | 69% |
| Cu–O | 1.840 | 2 | 0.0022 | 0.0022 | 0.0024 | 0.0026 | 0.0032 | 0.0039 | 69% |

Where a shell is narrow, a measurement sees its thermal σ² and the static variance of its lengths added together. By kind, and split at any gap of over 0.2 Å, these are:

| Pair | Contacts in the primitive cell | Mean length (Å) | Static variance (Å²) | Thermal σ² at 20 K (Å²) | At 300 K | Range of lengths (Å) | Range of σ² at 300 K |
| --- | --- | --- | --- | --- | --- | --- | --- |
| Fe–O | 24 | 2.028 | 0.0060 | 0.0034 | 0.0053 | 1.915 to 2.153 | 0.0033 to 0.0083 |
| Ni–O | 24 | 2.084 | 0.0038 | 0.0036 | 0.0056 | 1.988 to 2.162 | 0.0040 to 0.0071 |
| Cu–O | 8 | 1.835 | 0.0000 | 0.0022 | 0.0026 | 1.831 to 1.840 | 0.0026 to 0.0026 |

#### Pair distribution

Every pair within 13.5 Å adds a Gaussian of variance σ² at its distance. With ρᵢⱼ(r) the pairs of two elements per Å and per atom, each counted from both of its atoms, ρ the atoms per Å³ and w an element's weight, G(r) = Σ wᵢ·wⱼ·ρᵢⱼ(r)/(⟨w⟩²·r) − 4πr·ρ. Here ρ = 1/10.480. For X-rays w is taken as the atomic number, and for neutrons it is the natural element's scattering length in pymatgen's table. At 300 K, in 1/Å²:

| r (Å) | X-rays | neutrons |
| --- | --- | --- |
| 1.20 | −1.44 | −1.44 |
| 1.30 | −1.56 | −1.56 |
| 1.40 | −1.68 | −1.68 |
| 1.50 | −1.80 | −1.80 |
| 1.60 | −1.92 | −1.92 |
| 1.70 | −1.97 | −1.97 |
| 1.80 | −0.37 | −0.14 |
| 1.90 | 0.61 | 1.70 |
| 2.00 | 2.41 | 4.84 |
| 2.10 | 1.49 | 3.53 |
| 2.20 | −0.73 | 0.24 |
| 2.30 | −2.37 | −2.17 |
| 2.40 | −2.85 | −2.84 |
| 2.50 | −2.97 | −2.96 |
| 2.60 | −2.90 | −2.72 |
| 2.70 | −2.46 | −1.99 |
| 2.80 | −1.18 | −0.80 |
| 2.90 | 4.82 | 4.11 |
| 3.00 | 11.51 | 9.21 |
| 3.10 | 4.17 | 2.54 |
| 3.20 | 1.26 | −0.77 |
| 3.30 | 3.00 | 0.37 |
| 3.40 | 1.97 | 0.77 |
| 3.50 | 0.94 | 1.63 |
| 3.60 | 0.99 | 2.86 |
| 3.70 | −1.06 | 0.50 |
| 3.80 | −3.61 | −3.16 |
| 3.90 | −4.50 | −4.32 |
| 4.00 | −4.50 | −4.03 |
| 4.10 | −3.75 | −3.22 |
| 4.20 | −1.42 | −1.58 |
| 4.30 | −0.35 | −1.24 |
| 4.40 | −0.07 | −1.25 |
| 4.50 | 0.50 | 0.05 |
| 4.60 | 0.75 | 2.42 |
| 4.70 | 1.30 | 4.92 |
| 4.80 | −1.27 | 1.52 |
| 4.90 | −3.41 | −1.86 |
| 5.00 | −2.71 | −1.55 |
| 5.10 | 2.75 | 2.52 |
| 5.20 | 8.89 | 6.28 |
| 5.30 | 6.12 | 2.79 |
| 5.40 | 2.30 | −0.50 |
| 5.50 | −1.21 | −2.61 |
| 5.60 | −4.18 | −4.34 |
| 5.70 | −4.96 | −4.59 |
| 5.80 | −3.43 | −3.41 |
| 5.90 | 1.65 | 0.26 |
| 6.00 | 6.43 | 3.97 |
| 6.10 | 2.60 | 1.87 |
| 6.20 | −0.69 | 0.92 |
| 6.30 | −0.54 | 2.58 |
| 6.40 | −1.78 | 1.39 |
| 6.50 | −2.75 | −0.60 |
| 6.60 | −0.35 | 0.23 |
| 6.70 | 2.28 | 1.05 |
| 6.80 | 1.32 | −0.18 |
| 6.90 | −0.73 | −0.95 |
| 7.00 | −2.93 | −1.83 |
| 7.10 | −4.68 | −3.85 |
| 7.20 | −2.55 | −2.85 |
| 7.30 | 1.99 | 0.91 |
| 7.40 | 2.12 | 1.27 |
| 7.50 | −0.85 | −0.42 |
| 7.60 | −2.18 | −0.26 |
| 7.70 | −2.22 | −0.13 |
| 7.80 | 1.89 | 2.01 |
| 7.90 | 9.57 | 6.57 |
| 8.00 | 7.70 | 4.00 |

#### Kinetic energies and isotopes

An atom's kinetic energy K is half of its share of every mode's energy, and its mean force constant is its mass times its mean square angular frequency. K exceeds the classical 3kT/2 by an amount that, when hot, goes as the force constant over the mass, so among one element's sites the stiffest draws the heavy isotopes most. Modes too soft to count elsewhere are given their classical energy here. For a nominal isotope one unit heavier than the element's mean mass m, whether or not it has one, ln β = (K/kT − 3/2)/(m + 1), to first order in the mass. For the first site below at 300 K that is (50.168/25.852 − 1.5)/(16.00 + 1) = 25.92×10⁻³. Between two phases at equilibrium the difference of their 1000 ln β is the vibrational part of the fractionation, per thousand. In the heaviest elements the nucleus's size matters more.

| Element | Atoms | Nearest neighbour (Å) | K at 20 K (meV) | K at 300 K | K at 600 K | Force constant (N/m) | 1000 ln β at 300 K | At 600 K |
| --- | --- | --- | --- | --- | --- | --- | --- | --- |
| O | 2 | 2.074 | 36.690 | 50.168 | 83.548 | 155 | 25.92 | 6.82 |
| O | 2 | 1.840 | 46.258 | 56.648 | 87.242 | 253 | 40.66 | 11.02 |
| O | 2 | 1.834 | 46.374 | 56.786 | 87.329 | 256 | 40.98 | 11.12 |
| O | 2 | 2.078 | 36.474 | 50.071 | 83.499 | 154 | 25.70 | 6.76 |
| O | 2 | 1.831 | 44.177 | 55.299 | 86.502 | 234 | 37.59 | 10.18 |
| O | 2 | 1.837 | 43.997 | 55.155 | 86.415 | 231 | 37.27 | 10.08 |
| Fe | 2 | 1.915 | 22.100 | 43.792 | 80.167 | 235 | 3.41 | 0.89 |
| Fe | 2 | 2.010 | 22.593 | 43.854 | 80.185 | 236 | 3.45 | 0.89 |
| Ni | 2 | 2.074 | 20.671 | 42.736 | 79.581 | 190 | 2.56 | 0.66 |
| Ni | 2 | 1.988 | 21.146 | 43.158 | 79.815 | 213 | 2.84 | 0.73 |
| Cu | 2 | 1.831 | 15.298 | 41.982 | 79.262 | 176 | 1.92 | 0.51 |
| Cu | 2 | 1.834 | 15.539 | 42.031 | 79.287 | 179 | 1.95 | 0.52 |

### Ordering F1-5

The phonons are the learned potential's, from a supercell of 3144 atoms and a mesh of 18×10×4 wave vectors. Distances are those of its static structure, with no thermal expansion.

#### Near contacts

Each row is a set of contacts that symmetry makes equal, in the first shell of its two elements. Two elements are listed if their shortest distance is within 1.25 times the larger of their nearest-neighbour distances. A shell ends at the widest gap in their distances that begins within 1.35 times the shortest. σ² is in Å². The last column is the share of the two atoms' separate motion at 300 K that their moving together removes.

| Pair | Length (Å) | In the primitive cell | σ² at 20 K | σ² at 100 K | σ² at 200 K | σ² at 300 K | σ² at 450 K | σ² at 600 K | Correlation |
| --- | --- | --- | --- | --- | --- | --- | --- | --- | --- |
| Fe–O | 1.913 | 2 | 0.0026 | 0.0026 | 0.0028 | 0.0032 | 0.0041 | 0.0051 | 69% |
| Fe–O | 1.944 | 4 | 0.0028 | 0.0028 | 0.0031 | 0.0036 | 0.0047 | 0.0058 | 66% |
| Fe–O | 2.010 | 2 | 0.0032 | 0.0033 | 0.0039 | 0.0047 | 0.0063 | 0.0079 | 54% |
| Fe–O | 2.012 | 2 | 0.0032 | 0.0034 | 0.0039 | 0.0048 | 0.0063 | 0.0081 | 53% |
| Fe–O | 2.013 | 4 | 0.0033 | 0.0034 | 0.0039 | 0.0048 | 0.0064 | 0.0081 | 53% |
| Fe–O | 2.014 | 4 | 0.0033 | 0.0034 | 0.0039 | 0.0048 | 0.0064 | 0.0081 | 53% |
| Fe–O | 2.145 | 2 | 0.0044 | 0.0048 | 0.0063 | 0.0082 | 0.0115 | 0.0149 | 24% |
| Fe–O | 2.168 | 4 | 0.0045 | 0.0050 | 0.0068 | 0.0090 | 0.0126 | 0.0164 | 19% |
| Ni–O | 1.991 | 4 | 0.0030 | 0.0030 | 0.0034 | 0.0040 | 0.0052 | 0.0065 | 61% |
| Ni–O | 2.002 | 2 | 0.0030 | 0.0031 | 0.0035 | 0.0041 | 0.0054 | 0.0068 | 59% |
| Ni–O | 2.065 | 2 | 0.0034 | 0.0035 | 0.0040 | 0.0049 | 0.0066 | 0.0084 | 45% |
| Ni–O | 2.082 | 4 | 0.0036 | 0.0037 | 0.0043 | 0.0054 | 0.0072 | 0.0093 | 42% |
| Ni–O | 2.103 | 4 | 0.0039 | 0.0040 | 0.0049 | 0.0062 | 0.0085 | 0.0109 | 39% |
| Ni–O | 2.117 | 2 | 0.0041 | 0.0042 | 0.0052 | 0.0067 | 0.0092 | 0.0119 | 35% |
| Ni–O | 2.147 | 2 | 0.0038 | 0.0041 | 0.0051 | 0.0065 | 0.0090 | 0.0116 | 31% |
| Ni–O | 2.151 | 4 | 0.0040 | 0.0042 | 0.0053 | 0.0068 | 0.0094 | 0.0121 | 31% |
| Cu–O | 1.831 | 2 | 0.0022 | 0.0022 | 0.0023 | 0.0026 | 0.0031 | 0.0038 | 69% |
| Cu–O | 1.833 | 2 | 0.0022 | 0.0022 | 0.0023 | 0.0026 | 0.0031 | 0.0038 | 70% |
| Cu–O | 1.837 | 2 | 0.0022 | 0.0022 | 0.0023 | 0.0026 | 0.0032 | 0.0039 | 69% |
| Cu–O | 1.841 | 2 | 0.0022 | 0.0022 | 0.0024 | 0.0026 | 0.0032 | 0.0039 | 69% |

Where a shell is narrow, a measurement sees its thermal σ² and the static variance of its lengths added together. By kind, and split at any gap of over 0.2 Å, these are:

| Pair | Contacts in the primitive cell | Mean length (Å) | Static variance (Å²) | Thermal σ² at 20 K (Å²) | At 300 K | Range of lengths (Å) | Range of σ² at 300 K |
| --- | --- | --- | --- | --- | --- | --- | --- |
| Fe–O | 24 | 2.030 | 0.0068 | 0.0034 | 0.0054 | 1.913 to 2.168 | 0.0032 to 0.0090 |
| Ni–O | 24 | 2.082 | 0.0033 | 0.0036 | 0.0056 | 1.991 to 2.151 | 0.0040 to 0.0068 |
| Cu–O | 8 | 1.835 | 0.0000 | 0.0022 | 0.0026 | 1.831 to 1.841 | 0.0026 to 0.0026 |

#### Pair distribution

Every pair within 13.5 Å adds a Gaussian of variance σ² at its distance. With ρᵢⱼ(r) the pairs of two elements per Å and per atom, each counted from both of its atoms, ρ the atoms per Å³ and w an element's weight, G(r) = Σ wᵢ·wⱼ·ρᵢⱼ(r)/(⟨w⟩²·r) − 4πr·ρ. Here ρ = 1/10.479. For X-rays w is taken as the atomic number, and for neutrons it is the natural element's scattering length in pymatgen's table. At 300 K, in 1/Å²:

| r (Å) | X-rays | neutrons |
| --- | --- | --- |
| 1.20 | −1.44 | −1.44 |
| 1.30 | −1.56 | −1.56 |
| 1.40 | −1.68 | −1.68 |
| 1.50 | −1.80 | −1.80 |
| 1.60 | −1.92 | −1.92 |
| 1.70 | −1.97 | −1.97 |
| 1.80 | −0.36 | −0.13 |
| 1.90 | 0.61 | 1.70 |
| 2.00 | 2.40 | 4.83 |
| 2.10 | 1.51 | 3.57 |
| 2.20 | −0.76 | 0.20 |
| 2.30 | −2.37 | −2.17 |
| 2.40 | −2.85 | −2.83 |
| 2.50 | −2.97 | −2.96 |
| 2.60 | −2.90 | −2.73 |
| 2.70 | −2.46 | −2.00 |
| 2.80 | −1.23 | −0.85 |
| 2.90 | 4.75 | 4.05 |
| 3.00 | 11.77 | 9.45 |
| 3.10 | 4.13 | 2.51 |
| 3.20 | 1.18 | −0.85 |
| 3.30 | 2.99 | 0.35 |
| 3.40 | 2.00 | 0.80 |
| 3.50 | 0.93 | 1.62 |
| 3.60 | 0.98 | 2.86 |
| 3.70 | −1.04 | 0.53 |
| 3.80 | −3.62 | −3.17 |
| 3.90 | −4.51 | −4.33 |
| 4.00 | −4.49 | −4.02 |
| 4.10 | −3.72 | −3.19 |
| 4.20 | −1.45 | −1.61 |
| 4.30 | −0.40 | −1.28 |
| 4.40 | −0.05 | −1.23 |
| 4.50 | 0.48 | 0.01 |
| 4.60 | 0.73 | 2.38 |
| 4.70 | 1.38 | 5.03 |
| 4.80 | −1.24 | 1.55 |
| 4.90 | −3.46 | −1.93 |
| 5.00 | −2.73 | −1.57 |
| 5.10 | 2.76 | 2.55 |
| 5.20 | 8.92 | 6.32 |
| 5.30 | 6.14 | 2.79 |
| 5.40 | 2.28 | −0.52 |
| 5.50 | −1.23 | −2.63 |
| 5.60 | −4.20 | −4.36 |
| 5.70 | −4.95 | −4.57 |
| 5.80 | −3.39 | −3.36 |
| 5.90 | 1.71 | 0.31 |
| 6.00 | 6.31 | 3.87 |
| 6.10 | 2.54 | 1.80 |
| 6.20 | −0.64 | 0.95 |
| 6.30 | −0.48 | 2.67 |
| 6.40 | −1.77 | 1.40 |
| 6.50 | −2.86 | −0.73 |
| 6.60 | −0.39 | 0.20 |
| 6.70 | 2.42 | 1.17 |
| 6.80 | 1.34 | −0.16 |
| 6.90 | −0.76 | −0.98 |
| 7.00 | −2.95 | −1.85 |
| 7.10 | −4.69 | −3.85 |
| 7.20 | −2.58 | −2.88 |
| 7.30 | 1.98 | 0.86 |
| 7.40 | 2.16 | 1.31 |
| 7.50 | −0.82 | −0.36 |
| 7.60 | −2.17 | −0.24 |
| 7.70 | −2.24 | −0.16 |
| 7.80 | 1.86 | 1.97 |
| 7.90 | 9.64 | 6.66 |
| 8.00 | 7.73 | 4.02 |

#### Kinetic energies and isotopes

An atom's kinetic energy K is half of its share of every mode's energy, and its mean force constant is its mass times its mean square angular frequency. K exceeds the classical 3kT/2 by an amount that, when hot, goes as the force constant over the mass, so among one element's sites the stiffest draws the heavy isotopes most. Modes too soft to count elsewhere are given their classical energy here. For a nominal isotope one unit heavier than the element's mean mass m, whether or not it has one, ln β = (K/kT − 3/2)/(m + 1), to first order in the mass. For the first site below at 300 K that is (50.107/25.852 − 1.5)/(16.00 + 1) = 25.78×10⁻³. Between two phases at equilibrium the difference of their 1000 ln β is the vibrational part of the fractionation, per thousand. In the heaviest elements the nucleus's size matters more.

| Element | Atoms | Nearest neighbour (Å) | K at 20 K (meV) | K at 300 K | K at 600 K | Force constant (N/m) | 1000 ln β at 300 K | At 600 K |
| --- | --- | --- | --- | --- | --- | --- | --- | --- |
| O | 2 | 2.065 | 36.494 | 50.107 | 83.520 | 154 | 25.78 | 6.79 |
| O | 2 | 1.833 | 46.305 | 56.742 | 87.305 | 255 | 40.88 | 11.09 |
| O | 2 | 2.082 | 36.496 | 50.058 | 83.489 | 153 | 25.67 | 6.75 |
| O | 2 | 1.837 | 44.001 | 55.158 | 86.416 | 232 | 37.27 | 10.08 |
| O | 2 | 1.841 | 46.268 | 56.661 | 87.250 | 253 | 40.69 | 11.03 |
| O | 2 | 1.831 | 44.184 | 55.303 | 86.505 | 234 | 37.60 | 10.18 |
| Fe | 2 | 1.913 | 21.954 | 43.757 | 80.150 | 233 | 3.39 | 0.88 |
| Fe | 2 | 2.010 | 22.598 | 43.856 | 80.186 | 236 | 3.46 | 0.89 |
| Ni | 2 | 1.991 | 21.291 | 43.199 | 79.836 | 215 | 2.87 | 0.74 |
| Ni | 1 | 2.103 | 19.853 | 42.399 | 79.403 | 173 | 2.35 | 0.60 |
| Ni | 1 | 2.065 | 21.456 | 43.071 | 79.758 | 207 | 2.78 | 0.71 |
| Cu | 2 | 1.833 | 15.547 | 42.034 | 79.289 | 179 | 1.95 | 0.52 |
| Cu | 2 | 1.831 | 15.281 | 41.978 | 79.259 | 176 | 1.92 | 0.51 |

### Limits

The motion is harmonic, so the peaks are symmetric. These values have no error bar of their own. The potential has no spins, so magnetic order, its heat capacity and its coupling to the lattice are left out. No separate long-range electric term is added to the phonons, so the splitting of longitudinal from transverse optical modes is missing at Γ and rough near it.

## Optical properties of FeCuNiO3 in polymorph F1

Values are weighted means over 2 orderings of this polymorph, ordering F1-4 (C2) (65%) and ordering F1-1 (P21/m) (25%), which together stand for 90% of its weight at 300 K. Each one's share includes the orderings that it stands for, which have no DFT of their own. Their spin orders differ, so the means and the spread mix the effect of that with the effect of the atoms' order.

### Ordering F1-4 (C2)

#### Set-up

The cell has 48 atoms, and these vectors in Å, which fix the axes x, y and z and all fractional coordinates: a₁ = (5.9685, 0.0006, -0.0024); a₂ = (2.9844, 5.1851, 0.0019); a₃ = (0.0080, 1.7151, 16.2497). The ground state is that of r²SCAN+rVV10 in VASP, at 600 eV on a 3×4×1 mesh, with 504 valence electrons. A Hubbard U − J of 2.8 eV on the d shell of Fe and 2.4 eV on the d shell of Ni is added, as calculated in VASP for this composition, chosen within the range tried to match HSE06's moment, and the structure is kept as it was relaxed, without a U and with the relaxation's own spins. The spins are parallel, as in the relaxation, which need not be the lowest order.

```
       N       E                     dE             d eps       ncg     rms          rms(c)
DAV:   1     0.189631452492E+05    0.18963E+05   -0.17213E+05 11768   0.492E+03
DAV:   2     0.698479074900E+04   -0.11978E+05   -0.10635E+05 10768   0.183E+03
DAV:   3     0.154020531485E+04   -0.54446E+04   -0.50867E+04 13312   0.111E+03
DAV:   4    -0.493546172105E+02   -0.15896E+04   -0.14332E+04 17032   0.808E+02
DAV:   5    -0.489204721608E+03   -0.43985E+03   -0.37347E+03 17448   0.565E+02
DAV:   6    -0.652162991647E+03   -0.16296E+03   -0.14679E+03 17712   0.362E+02    0.848E+01
DAV:   7    -0.478201819801E+03    0.17396E+03   -0.72477E+02 17280   0.411E+02    0.570E+01
DAV:   8    -0.481755460339E+03   -0.35536E+01   -0.24519E+02 16048   0.284E+02    0.576E+01
DAV:   9    -0.480389922441E+03    0.13655E+01   -0.99439E+01 17784   0.130E+02    0.307E+01
DAV:  10    -0.481615777320E+03   -0.12259E+01   -0.33994E+01 17072   0.103E+02    0.203E+01
DAV:  11    -0.484451623448E+03   -0.28358E+01   -0.22223E+01 16632   0.553E+01    0.192E+01
DAV:  12    -0.485612053477E+03   -0.11604E+01   -0.65881E+00 17640   0.277E+01    0.150E+01
DAV:  13    -0.486225524952E+03   -0.61347E+00   -0.25476E+00 15408   0.334E+01    0.835E+00
DAV:  14    -0.486443390508E+03   -0.21787E+00   -0.12989E+00 17840   0.167E+01    0.354E+00
DAV:  15    -0.486470214620E+03   -0.26824E-01   -0.53664E-01 17784   0.879E+00    0.260E+00
DAV:  16    -0.486470773991E+03   -0.55937E-03   -0.11952E-01 17224   0.421E+00    0.220E+00
DAV:  17    -0.486466923992E+03    0.38500E-02   -0.39139E-02 17864   0.364E+00    0.141E+00
DAV:  18    -0.486457609325E+03    0.93147E-02   -0.35306E-02 16888   0.608E+00    0.511E-01
DAV:  19    -0.486457099790E+03    0.50953E-03   -0.31192E-02 17752   0.246E+00    0.318E-01
DAV:  20    -0.486457282665E+03   -0.18287E-03   -0.93935E-03 16000   0.129E+00    0.192E-01
DAV:  21    -0.486457408015E+03   -0.12535E-03   -0.45557E-03 16696   0.915E-01    0.130E-01
DAV:  22    -0.486457328842E+03    0.79174E-04   -0.11321E-03 16672   0.392E-01    0.866E-02
DAV:  23    -0.486457273114E+03    0.55728E-04   -0.41732E-04 14552   0.324E-01    0.686E-02
DAV:  24    -0.486457410975E+03   -0.13786E-03   -0.53102E-04 14120   0.398E-01    0.677E-02
DAV:  25    -0.486457410104E+03    0.87100E-06   -0.69339E-05  8784   0.293E-01
   1 F= -.48645741E+03 E0= -.48645741E+03  d E =-.158136E-33  mag=    55.9996
```

Its density was then held while many empty bands were found on other meshes. ε₂ is the sum of the squared dipoles of all the vertical transitions at each energy, broadened by Gaussians of 0.1 eV, since tetrahedra need too much memory in so large a cell. This treats electrons and holes as independent, so it has no excitons, no local fields and no transitions that need a phonon. These are the optical run's main settings.

```
ENCUT = 600
NBANDS = 431
ISMEAR = 0
SIGMA = 0.1
ISPIN = 2
LDAU = True
LDAUL = -1 2 2 -1
LDAUU = 0.0 2.8 2.4 0.0
METAGGA = R2SCAN
LUSE_VDW = True
BPARAM = 11.95
CPARAM = 0.0093
ICHARG = 11
LOPTICS = True
OMEGAMAX = 120
NEDOS = 12001
CSHIFT = 1e-06
```

#### Convergence

On the 2×2×1 mesh VASP's real part begins with the static tensor:

```
  frequency dependent      REAL DIELECTRIC FUNCTION (independent particle, no local field effects) density-density
     E(ev)        X           Y           Z
    0.000000    7.909711    7.735032    6.795565
```

On the 3×3×1 mesh VASP's real part begins with the static tensor:

```
  frequency dependent      REAL DIELECTRIC FUNCTION (independent particle, no local field effects) density-density
     E(ev)        X           Y           Z
    0.000000    7.193562    7.090299    6.518075
```

| Mesh | Distinct points | Bands | Complete to (eV) | Least direct gap (eV) | ε₁(0) along x | Along y | Along z | Mean |
| --- | --- | --- | --- | --- | --- | --- | --- | --- |
| 2×2×1 | 4 | 432 | 24.55 | 0.809 | 7.902 | 7.730 | 6.785 | 7.472 |
| 3×3×1 | 5 | 432 | 24.48 | 0.809 | 7.189 | 7.086 | 6.512 | 6.929 |

A run is complete up to its top band's lowest level, measured from the valence top. VASP rounds the number of bands up to suit its processors, so two meshes can have unlike numbers. The finer mesh is the one used from here on. As a check, the static limit was also summed directly from the dipoles at the mesh's points, as ε = 1 + (8π e²/V) Σ w r²/ΔE, where r² is the squared dipole as a mean over x, y and z, with e² = 14.400 eV Å, V = 502.82 Å³ and w each point's weight with its spins. That gives 6.929, against 6.934 from VASP. Up to 22 eV, where both runs are complete, this sum is 7.349 on the coarser mesh and 6.805 on the finer. The table shows how this sum and the oscillator strengths build up with the transitions' energy.

| Up to (eV) | ε₁(0) so far | Electrons' worth of strength |
| --- | --- | --- |
| 1 | 1.289 | 0.08 |
| 2 | 2.063 | 0.72 |
| 3 | 2.691 | 2.11 |
| 4 | 3.471 | 5.54 |
| 5 | 4.404 | 12.18 |
| 6 | 4.881 | 17.44 |
| 7 | 5.263 | 23.25 |
| 8 | 5.531 | 28.73 |
| 10 | 5.828 | 37.25 |
| 12 | 6.051 | 47.20 |
| 14 | 6.251 | 59.50 |
| 16 | 6.458 | 76.50 |
| 18 | 6.623 | 93.80 |
| 20 | 6.738 | 108.79 |
| 22 | 6.805 | 119.59 |
| 24 | 6.847 | 127.57 |
| 26 | 6.877 | 134.45 |
| 28 | 6.895 | 139.22 |
| 30 | 6.904 | 141.78 |
| all | 6.929 | 169.38 |

A complete set of bands would give about the cell's 504 electrons, so 335 are missing, all in transitions above 24.48 eV. One electron's strength at the energy ΔE adds (4π e² ħ²/mV)/ΔE² = 2.74 eV²/ΔE² to the static permittivity. So the permittivity here is too low, by at most 335 × 2.74/24.48² = 1.53, and by less as far as those transitions lie higher.

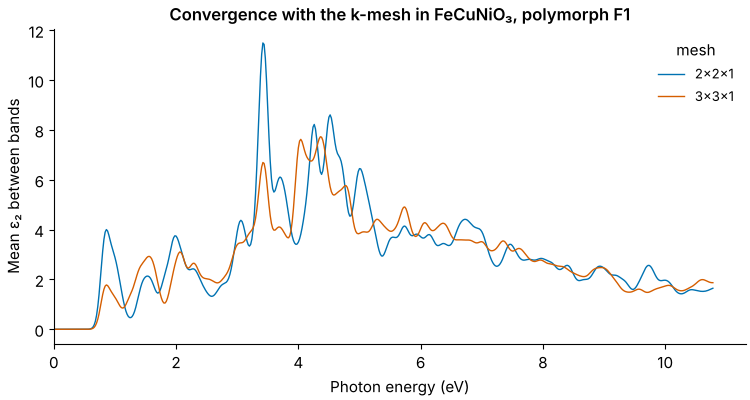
Ordering F1-4 (C2). The mean ε₂ of transitions between bands on each k-mesh, as calculated, with no shift and no further smoothing.

#### The gap

The band edges were sought on the finer mesh and in a further run at the held density, at Γ and at the points where the band edges lay without a U. These are VASP's levels in eV round the gap, where the edges and the least direct gap lie.

```
 spin component 1
 k-point     2 :       0.0000    0.0000    0.5000
  band No.  band energies     occupation
    279       5.8791      1.00000
    280       5.8832      1.00000
    281       8.0919      0.00000
    282       8.4331      0.00000
 spin component 2
 k-point     2 :       0.0000    0.0000    0.5000
  band No.  band energies     occupation
    223       5.8165      1.00000
    224       5.8415      1.00000
    225       6.6406      0.00000
    226       6.6800      0.00000
```

So r²SCAN+rVV10+U has the valence top at (0, 0, 0.5), spin 1 and the conduction bottom at (0, 0, 0.5), spin 2, and its gap is 6.6406 − 5.8832 = 0.757 eV. The least direct gap is 0.799 eV, at (0, 0, 0.5), spin 2.

A semilocal functional tends to make gaps too narrow, so the levels were calculated again in the hybrid HSE06, with no U. A gap needs fewer k-points than a spectrum does. It was run at 500 eV on a 2×2×1 mesh, with the points where the band edges lay without a U added at no weight where the mesh lacks them. r²SCAN+U was run first with the same settings and no rVV10, to give the starting orbitals and a gap to compare with.

```
 spin component 1
 k-point     1 :       0.0000    0.0000    0.0000
  band No.  band energies     occupation
    279       5.8782      1.00000
    280       5.9042      1.00000
    281       7.9275      0.00000
    282       9.1499      0.00000
 k-point     2 :       0.5000    0.0000    0.0000
  band No.  band energies     occupation
    279       5.6161      1.00000
    280       5.6468      1.00000
    281       9.1589      0.00000
    282       9.1906      0.00000
 k-point     3 :       0.0000    0.5000    0.0000
  band No.  band energies     occupation
    279       5.6427      1.00000
    280       5.6446      1.00000
    281       9.2145      0.00000
    282       9.2153      0.00000
 k-point     4 :       0.5000    0.5000    0.0000
  band No.  band energies     occupation
    279       5.6165      1.00000
    280       5.6474      1.00000
    281       9.1583      0.00000
    282       9.1906      0.00000
 k-point     5 :       0.0000    0.0000    0.5000
  band No.  band energies     occupation
    279       5.9022      1.00000
    280       5.9058      1.00000
    281       8.1551      0.00000
    282       8.4818      0.00000
 spin component 2
 k-point     1 :       0.0000    0.0000    0.0000
  band No.  band energies     occupation
    223       5.8527      1.00000
    224       5.8750      1.00000
    225       6.6817      0.00000
    226       6.6908      0.00000
 k-point     2 :       0.5000    0.0000    0.0000
  band No.  band energies     occupation
    223       5.6377      1.00000
    224       5.6592      1.00000
    225       6.6964      0.00000
    226       7.0394      0.00000
 k-point     3 :       0.0000    0.5000    0.0000
  band No.  band energies     occupation
    223       5.6587      1.00000
    224       5.6620      1.00000
    225       7.0140      0.00000
    226       7.0334      0.00000
 k-point     4 :       0.5000    0.5000    0.0000
  band No.  band energies     occupation
    223       5.6382      1.00000
    224       5.6594      1.00000
    225       6.6971      0.00000
    226       7.0390      0.00000
 k-point     5 :       0.0000    0.0000    0.5000
  band No.  band energies     occupation
    223       5.8501      1.00000
    224       5.8750      1.00000
    225       6.6718      0.00000
    226       6.7107      0.00000
```

Its gap is 6.6718 − 5.9058 = 0.766 eV, and its least direct gap among these few points 0.797 eV. The hybrid then took these settings and cycles.

```
ENCUT = 500
NBANDS = 288
ISPIN = 2
GGA = PE
LHFCALC = True
HFSCREEN = 0.20787
PRECFOCK = Fast
```

```
       N       E                     dE             d eps       ncg     rms          rms(c)
DAV:   1    -0.400587638718E+03   -0.40059E+03   -0.54742E+00 10448   0.396E+01    0.363E+00
DAV:   2    -0.400676575616E+03   -0.88937E-01   -0.32101E+00 11024   0.211E+01    0.473E+00
DAV:   3    -0.400703448339E+03   -0.26873E-01   -0.41892E-01 11456   0.744E+00    0.417E+00
DAV:   4    -0.400707145888E+03   -0.36975E-02   -0.16524E-01  9856   0.310E+00    0.246E+00
DAV:   5    -0.400705868396E+03    0.12775E-02   -0.38796E-02  9424   0.158E+00    0.187E+00
DAV:   6    -0.400705121561E+03    0.74683E-03   -0.13019E-02  7760   0.111E+00    0.128E+00
DAV:   7    -0.400704327626E+03    0.79393E-03   -0.39918E-03  5456   0.694E-01    0.976E-01
DAV:   8    -0.400703677759E+03    0.64987E-03   -0.11386E-03  3888   0.550E-01    0.716E-01
DAV:   9    -0.400703335450E+03    0.34231E-03   -0.12459E-03  3856   0.429E-01
   1 F= -.40070334E+03 E0= -.40070334E+03  d E =-.209366E-25  mag=    56.0000
```

These are its levels at every point that was run.

```
 spin component 1
 k-point     1 :       0.0000    0.0000    0.0000
  band No.  band energies     occupation
    279       5.0671      1.00000
    280       5.0968      1.00000
    281       8.2663      0.00000
    282       9.4979      0.00000
 k-point     2 :       0.5000    0.0000    0.0000
  band No.  band energies     occupation
    279       4.7881      1.00000
    280       4.8189      1.00000
    281       9.6039      0.00000
    282       9.6367      0.00000
 k-point     3 :       0.0000    0.5000    0.0000
  band No.  band energies     occupation
    279       4.8168      1.00000
    280       4.8191      1.00000
    281       9.6649      0.00000
    282       9.6656      0.00000
 k-point     4 :       0.5000    0.5000    0.0000
  band No.  band energies     occupation
    279       4.7884      1.00000
    280       4.8195      1.00000
    281       9.6032      0.00000
    282       9.6369      0.00000
 k-point     5 :       0.0000    0.0000    0.5000
  band No.  band energies     occupation
    279       5.0948      1.00000
    280       5.0985      1.00000
    281       8.4688      0.00000
    282       8.9018      0.00000
 spin component 2
 k-point     1 :       0.0000    0.0000    0.0000
  band No.  band energies     occupation
    223       5.1259      1.00000
    224       5.1568      1.00000
    225       6.6888      0.00000
    226       6.7003      0.00000
 k-point     2 :       0.5000    0.0000    0.0000
  band No.  band energies     occupation
    223       4.8826      1.00000
    224       4.9099      1.00000
    225       6.7235      0.00000
    226       7.0628      0.00000
 k-point     3 :       0.0000    0.5000    0.0000
  band No.  band energies     occupation
    223       4.9081      1.00000
    224       4.9119      1.00000
    225       7.0511      0.00000
    226       7.0517      0.00000
 k-point     4 :       0.5000    0.5000    0.0000
  band No.  band energies     occupation
    223       4.8830      1.00000
    224       4.9102      1.00000
    225       6.7243      0.00000
    226       7.0622      0.00000
 k-point     5 :       0.0000    0.0000    0.5000
  band No.  band energies     occupation
    223       5.1240      1.00000
    224       5.1563      1.00000
    225       6.6802      0.00000
    226       6.7181      0.00000
```

The valence top lies at Γ in spin 2 and the conduction bottom at (0, 0, 0.5) in spin 2, so the gap is 6.6802 − 5.1568 = 1.523 eV. Among these points the least direct gap is 1.524 eV, at (0, 0, 0.5). At the same settings the hybrid thus changes the gap by +0.757 eV. Those settings, with no rVV10, a lower cutoff and fewer points, take the gap from r²SCAN+rVV10+U's 0.757 to 0.766 eV, which no error bar here covers. Against the gap of the spectrum's own bands, HSE06's lies 1.5234 − 0.7574 = 0.7660 eV higher. Moving all their empty levels up by that puts their least direct gap at 0.799 + 0.766 = 1.57 eV.

These are the gaps within each spin, from the levels of those two runs.

| Spin | r²SCAN+U (eV) | HSE06 (eV) | Change |
| --- | --- | --- | --- |
| 1 | 2.022 | 3.167 | +1.145 |
| 2 | 0.797 | 1.523 | +0.726 |

So one shift doesn't suit every transition. The table of error bars also has the values with all of them moved by 1.145 eV, which shows what that could do to the permittivity and index, and doesn't apply to the edge.

For an error bar both were run again on a 1×1×1 mesh. First r²SCAN+U, then HSE06:

```
 spin component 2
 k-point     1 :       0.0000    0.0000    0.0000
  band No.  band energies     occupation
    223       6.0519      1.00000
    224       6.0721      1.00000
    225       6.8787      0.00000
    226       6.8834      0.00000
 spin component 2
 k-point     2 :       0.0000    0.0000    0.5000
  band No.  band energies     occupation
    223       6.0498      1.00000
    224       6.0721      1.00000
    225       6.8675      0.00000
    226       6.9033      0.00000
```

```
 spin component 2
 k-point     1 :       0.0000    0.0000    0.0000
  band No.  band energies     occupation
    223       5.1880      1.00000
    224       5.2175      1.00000
    225       6.8769      0.00000
    226       6.8795      0.00000
 spin component 2
 k-point     2 :       0.0000    0.0000    0.5000
  band No.  band energies     occupation
    223       4.8962      1.00000
    224       4.9263      1.00000
    225       6.8666      0.00000
    226       6.8950      0.00000
```

Here the gaps are 6.8675 − 6.0721 = 0.795 eV and 6.8666 − 5.2175 = 1.649 eV, so the hybrid's change is +0.854 eV. HSE06's gaps on the two meshes differ by |1.5234 − 1.6491| = 0.1257 eV.

Spin–orbit coupling was left out, since without a U no p, d or f shell of arsenic or a heavier element makes up 5% of either band edge.

#### Which transitions are allowed

A transition's oscillator strength along an axis is f = ΔE |r|² / (ħ²/2m), with r the dipole between its two states, read from VASP's file WAVEDER. It is added up over degenerate levels, for one spin. ħ²/2m is 3.810 eV Å². Here and below, physical constants are CODATA's. V1 is the highest filled band and C1 the lowest empty one. Here a transition counts as allowed if f reaches 0.05 along some axis, as forbidden if it stays under 0.001, and as weak in between. These are the lowest at the points of the further run, among those from at most the 11 highest filled bands to at most the 7 lowest empty ones, with r²SCAN+rVV10+U's own energies.

At Γ:

| ΔE (eV) | Spin | From | To | r² along x, y, z (Å²) | f along x | f along y | f along z | Kind |
| --- | --- | --- | --- | --- | --- | --- | --- | --- |
| 0.809 | 2 | V1 (Cu d 77%) | C1 (Fe d 87%) | 0.6965, 0.0000, 0.0000 | 0.1479 | 0.0000 | 0.0000 | allowed |
| 0.818 | 2 | V1 (Cu d 77%) | C2 (Fe d 87%) | 0.0000, 0.0588, 0.6525 | 0.0000 | 0.0126 | 0.1401 | allowed |
| 0.831 | 2 | V2 (Cu d 77%) | C1 (Fe d 87%) | 0.0000, 0.4598, 1.3791 | 0.0000 | 0.1003 | 0.3009 | allowed |
| 0.841 | 2 | V2 (Cu d 77%) | C2 (Fe d 87%) | 1.5865, 0.0000, 0.0000 | 0.3500 | 0.0000 | 0.0000 | allowed |
| 0.860 | 2 | V3 (Cu d 78%) | C1 (Fe d 87%) | 0.9045, 0.0000, 0.0000 | 0.2041 | 0.0000 | 0.0000 | allowed |
| 0.869 | 2 | V3 (Cu d 78%) | C2 (Fe d 87%) | 0.0001, 0.5052, 0.5949 | 0.0000 | 0.1152 | 0.1357 | allowed |
| 0.958 | 2 | V1 (Cu d 77%) | C3 (Fe d 85%) | 0.0000, 1.4489, 0.8237 | 0.0000 | 0.3641 | 0.2070 | allowed |
| 0.974 | 2 | V4 (Cu d 75% and Fe d 12%) | C1 (Fe d 87%) | 0.0000, 0.0632, 0.0659 | 0.0000 | 0.0162 | 0.0169 | weak |
| 0.980 | 2 | V2 (Cu d 77%) | C3 (Fe d 85%) | 0.0957, 0.0001, 0.0001 | 0.0246 | 0.0000 | 0.0000 | weak |
| 0.983 | 2 | V4 (Cu d 75% and Fe d 12%) | C2 (Fe d 87%) | 0.0747, 0.0000, 0.0000 | 0.0193 | 0.0000 | 0.0000 | weak |
| 1.001 | 2 | V5 (Cu d 76% and Fe d 12%) | C1 (Fe d 87%) | 0.0501, 0.0000, 0.0000 | 0.0132 | 0.0000 | 0.0000 | weak |
| 1.008 | 2 | V3 (Cu d 78%) | C3 (Fe d 85%) | 0.0000, 1.0718, 0.3910 | 0.0000 | 0.2836 | 0.1035 | allowed |

At (0, 0, 0.5):

| ΔE (eV) | Spin | From | To | r² along x, y, z (Å²) | f along x | f along y | f along z | Kind |
| --- | --- | --- | --- | --- | --- | --- | --- | --- |
| 0.799 | 2 | V1 (Cu d 77%) | C1 (Fe d 87%) | 0.0000, 0.0850, 0.5570 | 0.0000 | 0.0178 | 0.1168 | allowed |
| 0.824 | 2 | V2 (Cu d 77%) | C1 (Fe d 87%) | 1.4841, 0.0000, 0.0000 | 0.3210 | 0.0000 | 0.0000 | allowed |
| 0.838 | 2 | V1 (Cu d 77%) | C2 (Fe d 87%) | 0.6749, 0.0000, 0.0000 | 0.1485 | 0.0000 | 0.0000 | allowed |
| 0.849 | 2 | V3 (Cu d 78%) | C1 (Fe d 87%) | 0.0001, 0.4194, 0.5950 | 0.0000 | 0.0934 | 0.1326 | allowed |
| 0.864 | 2 | V2 (Cu d 77%) | C2 (Fe d 87%) | 0.0000, 0.4459, 1.1372 | 0.0000 | 0.1011 | 0.2577 | allowed |
| 0.888 | 2 | V3 (Cu d 78%) | C2 (Fe d 87%) | 0.8446, 0.0001, 0.0000 | 0.1969 | 0.0000 | 0.0000 | allowed |
| 0.953 | 2 | V1 (Cu d 77%) | C3 (Fe d 85%) | 0.0000, 1.3269, 0.9108 | 0.0000 | 0.3320 | 0.2279 | allowed |
| 0.964 | 2 | V4 (Cu d 75% and Fe d 12%) | C1 (Fe d 87%) | 0.1152, 0.0000, 0.0000 | 0.0291 | 0.0000 | 0.0000 | weak |
| 0.978 | 2 | V2 (Cu d 77%) | C3 (Fe d 85%) | 0.1727, 0.0001, 0.0000 | 0.0444 | 0.0000 | 0.0000 | weak |
| 0.989 | 2 | V5 (Cu d 76% and Fe d 12%) | C1 (Fe d 87%) | 0.0000, 0.0171, 0.0227 | 0.0000 | 0.0044 | 0.0059 | weak |
| 1.003 | 2 | V3 (Cu d 78%) | C3 (Fe d 85%) | 0.0000, 1.1559, 0.3330 | 0.0000 | 0.3043 | 0.0877 | allowed |
| 1.004 | 2 | V4 (Cu d 75% and Fe d 12%) | C2 (Fe d 87%) | 0.0000, 0.0549, 0.0655 | 0.0000 | 0.0145 | 0.0173 | weak |

The lowest transition, at (0, 0, 0.5), goes from Cu d 77% to Fe d 87%. It is allowed, with f = 0.117 along z.

#### The spectrum

These are rows of VASP's imaginary part, every 0.1 eV and then every 0.5, on the 3×3×1 mesh, from just under the gap, before any shift.

```
  frequency dependent IMAGINARY DIELECTRIC FUNCTION (independent particle, no local field effects) density-density
     E(ev)      X         Y         Z
    0.500000    0.000048    0.000008    0.000036
    0.600000    0.010546    0.002181    0.008965
    0.700000    0.357156    0.090627    0.314276
    0.800000    1.896870    0.656423    1.649811
    0.900000    1.672847    1.563993    1.778312
    1.000000    0.828335    1.892900    1.155313
    1.100000    1.046304    0.834603    0.784692
    1.200000    1.367956    0.792233    1.119518
    1.300000    1.842318    1.554287    1.702100
    1.400000    2.419122    2.645663    2.340422
    1.500000    2.504057    3.008220    2.873809
    1.600000    2.680528    2.774326    2.911690
    1.700000    2.105139    2.158160    1.451620
    1.800000    1.078839    1.450414    0.646929
    1.900000    1.757103    2.096681    1.045878
    2.000000    3.393723    3.079717    1.856352
    2.100000    3.412925    3.461030    2.152456
    2.200000    2.413340    2.646382    2.274848
    2.300000    2.627213    2.733995    2.555491
    2.400000    2.132836    1.959657    2.508783
    2.500000    1.718081    1.661181    2.727396
    2.600000    1.493223    1.615480    2.696950
    2.700000    1.718500    1.556819    2.363912
    2.800000    2.280433    2.040777    2.015899
    2.900000    2.956569    2.660048    2.321207
    3.000000    3.594503    3.496422    3.167517
    3.100000    3.475561    3.360773    3.809607
    3.200000    3.720684    3.490732    4.353558
    3.300000    4.800887    4.790950    3.787943
    3.400000    8.168900    8.339274    3.087317
    3.500000    7.017394    6.633979    2.778575
    3.600000    4.614479    4.333445    3.016323
    3.700000    4.785468    4.347465    3.109062
    3.800000    4.185527    4.229540    2.783426
    3.900000    5.455120    4.901239    2.730667
    4.000000    9.405734    8.731037    3.825552
    4.100000    7.623276    8.137784    5.632840
    4.200000    7.139976    8.034573    4.996721
    4.300000    9.214625    8.901111    3.854852
    4.400000   10.096329    9.547722    3.349871
    4.500000    7.160813    7.053186    3.601967
    4.600000    6.245477    5.861299    4.037602
    4.700000    6.434744    6.486039    3.972585
    4.800000    6.512769    6.901380    3.604943
    4.900000    4.403674    4.653441    3.798748
    5.000000    3.947926    3.820656    3.831937
    5.100000    4.578175    4.297770    2.756149
    5.200000    4.721293    4.679833    2.884852
    5.300000    4.534023    4.828342    3.788400
    5.400000    3.928398    4.161006    4.322601
    5.500000    3.828658    3.993924    4.106649
    5.600000    4.072107    4.337101    3.926947
    5.700000    5.018191    5.218492    4.147141
    5.800000    5.093151    4.839015    3.675387
    5.900000    4.089347    3.794341    3.383882
    6.000000    4.424134    4.215855    3.491036
    6.100000    4.423366    4.180578    4.033246
    6.200000    3.637692    3.677701    4.494007
    6.300000    3.609194    3.864487    4.996087
    6.400000    3.766358    3.766002    5.128648
    6.500000    3.310286    3.195894    4.783268
    6.600000    2.893738    3.101340    4.765285
    6.700000    2.883787    3.178495    4.681460
    6.800000    3.191260    3.201253    4.399173
    6.900000    3.354495    3.430786    3.671592
    7.000000    3.590853    3.618962    3.303237
    7.100000    3.051474    3.178749    3.434315
    7.200000    2.902074    3.095508    3.509027
    7.300000    3.423486    3.195303    3.737185
    7.400000    3.683751    3.045171    3.635639
    7.500000    3.084995    2.854903    3.475134
    7.600000    3.064351    2.957059    3.663363
    7.700000    2.753452    2.709105    3.757340
    7.800000    2.369147    2.441146    3.556042
    7.900000    2.366159    2.348681    3.515104
    8.000000    2.152676    2.521256    3.570651
    8.100000    1.882641    2.441664    3.611291
    8.200000    1.959052    2.314665    3.405727
    8.300000    2.188786    2.159589    3.223849
    8.400000    2.061425    2.020519    3.163630
    8.500000    1.873114    1.808735    3.070651
    8.600000    1.769961    1.884294    2.773099
    8.700000    1.674321    1.946478    2.781373
    8.800000    1.780525    1.882368    3.353079
    8.900000    1.983137    1.886271    3.521705
    9.000000    2.283575    1.967325    3.140284
    9.100000    2.247946    1.852139    2.605613
    9.200000    1.836214    1.704664    2.199682
    9.300000    1.456122    1.516245    1.786333
    9.400000    1.382117    1.392147    1.670503
    9.500000    1.478088    1.523276    1.674331
    9.600000    1.495223    1.626017    1.657682
    9.700000    1.431011    1.386589    1.624046
    9.800000    1.497346    1.475882    1.739034
    9.900000    1.527548    1.680702    1.772331
   10.000000    1.565719    1.808123    1.849282
   10.100000    1.581046    1.449963    2.151635
   10.200000    1.382883    1.264148    2.071586
   10.300000    1.374200    1.448653    1.851952
   10.400000    1.530696    1.667518    1.806644
   10.500000    1.759468    1.780717    1.988288
   10.600000    2.020672    1.969984    1.969166
   10.700000    1.911190    1.834020    1.968875
   11.000000    1.816449    1.803646    1.914801
   11.500000    1.753136    2.102119    2.838609
   12.000000    2.160107    2.118449    2.292087
   12.500000    1.722363    1.834067    2.718664
   13.000000    2.255954    2.024763    2.158888
   13.500000    1.999860    2.454045    1.892750
   14.000000    1.979634    2.092483    2.299260
   14.500000    2.507290    2.456551    3.082271
   15.000000    2.371911    2.448359    2.733591
   15.500000    2.795692    2.571224    2.523664
   16.000000    2.240654    2.251205    2.221389
   16.500000    2.192669    2.344124    2.459682
   17.000000    2.085529    2.120569    2.199758
   17.500000    2.281044    2.163939    1.889759
   18.000000    2.182747    2.232688    1.537287
   18.500000    1.761675    1.893404    1.698558
   19.000000    1.958079    1.881698    1.817770
   19.500000    1.545685    1.429574    1.379192
   20.000000    1.496286    1.498800    1.348198
   20.500000    1.185859    1.295476    1.092919
   21.000000    1.026647    1.065033    0.963357
   21.500000    1.074739    1.104648    0.983984
   22.000000    0.982817    0.923438    0.904215
   22.500000    0.778369    0.777079    0.824901
   23.000000    0.631628    0.719119    0.859133
   23.500000    0.590195    0.613548    0.686457
   24.000000    0.727392    0.679082    0.794607
```

Every transition under 30 eV was moved up by the 0.766 eV that brings the gap to HSE06's, with its dipole kept, and ε₁ was found again. That takes the mean static permittivity from 6.93 to 5.90, with principal values from 5.56 to 6.09.

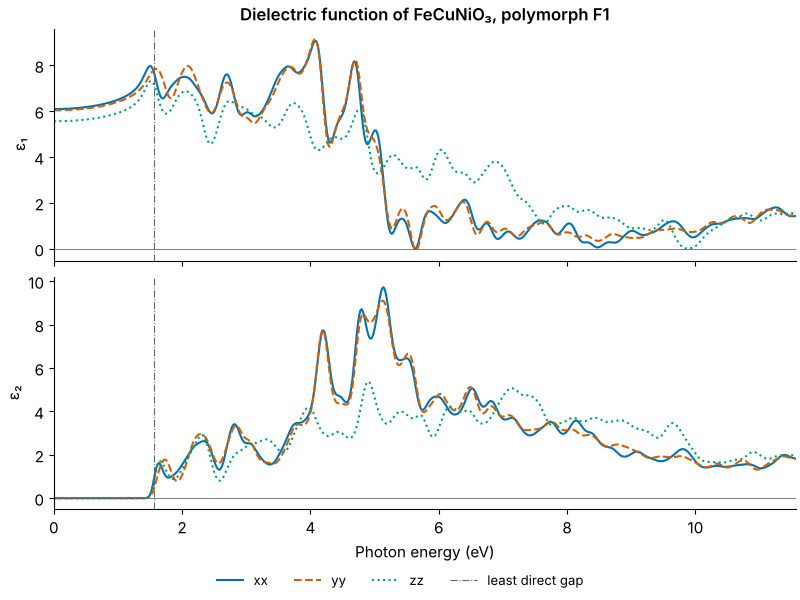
Ordering F1-4 (C2). The real (top) and imaginary (bottom) diagonal parts of the dielectric tensor from independent transitions in r²SCAN+rVV10+U, moved up by 0.77 eV to HSE06's gap, smoothed by 0.05 eV.

The table gives the tensor that results, in the axes above, each value as a mean over 0.02 eV. The complex index is n + ik = √ε, the absorption coefficient is α = 4πk/λ, and the reflectance face on is |(√ε − 1)/(√ε + 1)|². In the table n, k and α are those of the mean of the tensor's diagonal, and R is the mean over its three principal polarisations.

| Energy (eV) | ε₁ xx | ε₁ yy | ε₁ zz | ε₁ xy | ε₁ yz | ε₂ xx | ε₂ yy | ε₂ zz | ε₂ xy | ε₂ yz | n | k | α (1/µm) | R (%) |
| --- | --- | --- | --- | --- | --- | --- | --- | --- | --- | --- | --- | --- | --- | --- |
| 0.0 | 6.09 | 6.04 | 5.56 | 0.00 | 0.02 | 0.00 | 0.00 | 0.00 | 0.00 | 0.00 | 2.428 | 0.000 | 0.00 | 17.3 |
| 0.5 | 6.18 | 6.11 | 5.63 | 0.00 | 0.02 | 0.00 | 0.00 | 0.00 | 0.00 | 0.00 | 2.444 | 0.000 | 0.00 | 17.6 |
| 0.6 | 6.22 | 6.15 | 5.67 | 0.00 | 0.02 | 0.00 | 0.00 | 0.00 | 0.00 | 0.00 | 2.452 | 0.000 | 0.00 | 17.7 |
| 0.7 | 6.27 | 6.20 | 5.71 | 0.00 | 0.02 | 0.00 | 0.00 | 0.00 | 0.00 | 0.00 | 2.462 | 0.000 | 0.00 | 17.8 |
| 0.8 | 6.33 | 6.25 | 5.77 | 0.00 | 0.01 | 0.00 | 0.00 | 0.00 | 0.00 | 0.00 | 2.473 | 0.000 | 0.00 | 18.0 |
| 0.9 | 6.40 | 6.32 | 5.83 | 0.00 | 0.01 | 0.00 | 0.00 | 0.00 | 0.00 | 0.00 | 2.487 | 0.000 | 0.00 | 18.2 |
| 1.0 | 6.50 | 6.41 | 5.92 | 0.00 | 0.01 | 0.00 | 0.00 | 0.00 | 0.00 | 0.00 | 2.505 | 0.000 | 0.00 | 18.4 |
| 1.1 | 6.62 | 6.51 | 6.03 | 0.00 | 0.00 | 0.00 | 0.00 | 0.00 | 0.00 | 0.00 | 2.527 | 0.000 | 0.00 | 18.7 |
| 1.2 | 6.78 | 6.64 | 6.17 | 0.00 | -0.02 | 0.00 | 0.00 | 0.00 | 0.00 | 0.00 | 2.555 | 0.000 | 0.00 | 19.1 |
| 1.3 | 7.02 | 6.82 | 6.38 | 0.00 | -0.05 | 0.00 | 0.00 | 0.00 | 0.00 | 0.00 | 2.596 | 0.000 | 0.00 | 19.7 |
| 1.4 | 7.47 | 7.10 | 6.77 | 0.00 | -0.14 | 0.00 | 0.00 | 0.00 | 0.00 | 0.00 | 2.668 | 0.000 | 0.00 | 20.7 |
| 1.5 | 8.19 | 7.61 | 7.47 | 0.00 | -0.32 | 0.00 | 0.00 | 0.00 | 0.00 | 0.00 | 2.785 | 0.000 | 0.00 | 22.2 |
| 1.6 | 7.26 | 7.94 | 6.90 | 0.00 | 0.45 | 2.16 | 0.97 | 1.95 | 0.00 | -0.87 | 2.732 | 0.310 | 5.03 | 22.3 |
| 1.7 | 6.33 | 7.49 | 5.86 | 0.00 | 0.99 | 1.16 | 1.88 | 1.58 | 0.00 | 0.45 | 2.579 | 0.298 | 5.14 | 19.8 |
| 1.8 | 7.04 | 6.38 | 5.90 | 0.00 | -0.29 | 0.90 | 1.56 | 0.97 | 0.00 | 0.59 | 2.547 | 0.225 | 4.10 | 19.4 |
| 1.9 | 7.29 | 6.89 | 6.48 | 0.00 | -0.28 | 1.11 | 0.64 | 0.82 | 0.00 | -0.23 | 2.629 | 0.163 | 3.14 | 20.3 |
| 2.0 | 7.52 | 7.75 | 6.85 | 0.00 | 0.30 | 1.55 | 1.00 | 1.33 | 0.00 | -0.43 | 2.725 | 0.237 | 4.81 | 21.8 |
| 2.1 | 7.51 | 8.09 | 6.90 | 0.00 | 0.64 | 2.01 | 1.92 | 1.93 | 0.00 | 0.21 | 2.761 | 0.354 | 7.53 | 22.5 |
| 2.2 | 7.11 | 7.52 | 6.54 | 0.00 | 0.10 | 2.47 | 2.83 | 2.47 | 0.00 | 0.54 | 2.699 | 0.480 | 10.69 | 22.4 |
| 2.3 | 6.76 | 6.68 | 5.84 | 0.00 | -0.23 | 2.62 | 3.01 | 3.08 | 0.00 | 0.26 | 2.596 | 0.559 | 13.03 | 21.6 |
| 2.4 | 6.09 | 5.99 | 4.49 | 0.00 | -0.14 | 2.63 | 2.71 | 2.46 | 0.00 | -0.01 | 2.411 | 0.540 | 13.12 | 19.1 |
| 2.5 | 5.77 | 5.87 | 4.68 | 0.00 | -0.01 | 1.66 | 1.76 | 1.07 | 0.00 | -0.06 | 2.354 | 0.318 | 8.06 | 17.0 |
| 2.6 | 6.97 | 6.90 | 5.78 | 0.00 | 0.12 | 1.11 | 1.51 | 0.68 | 0.00 | 0.01 | 2.568 | 0.214 | 5.64 | 19.6 |
| 2.7 | 7.86 | 7.36 | 6.49 | 0.00 | 0.03 | 2.40 | 2.43 | 1.36 | 0.00 | 0.13 | 2.717 | 0.380 | 10.40 | 22.1 |
| 2.8 | 6.81 | 6.92 | 6.39 | 0.00 | -0.01 | 3.66 | 3.38 | 1.99 | 0.00 | 0.04 | 2.652 | 0.567 | 16.10 | 22.4 |
| 2.9 | 5.63 | 5.71 | 6.15 | 0.00 | 0.00 | 2.91 | 3.20 | 2.16 | 0.00 | 0.04 | 2.478 | 0.556 | 16.33 | 20.2 |
| 3.0 | 6.07 | 5.83 | 6.15 | 0.00 | 0.05 | 2.48 | 2.69 | 2.41 | 0.00 | -0.02 | 2.504 | 0.504 | 15.33 | 20.1 |
| 3.1 | 5.75 | 5.39 | 5.84 | 0.00 | 0.11 | 2.51 | 2.53 | 2.54 | 0.00 | 0.09 | 2.435 | 0.519 | 16.31 | 19.3 |
| 3.2 | 5.82 | 5.65 | 5.82 | 0.00 | 0.03 | 1.95 | 1.74 | 2.58 | 0.00 | 0.13 | 2.438 | 0.428 | 13.88 | 18.8 |
| 3.3 | 6.23 | 6.21 | 5.58 | 0.00 | -0.02 | 1.61 | 1.67 | 2.75 | 0.00 | 0.11 | 2.484 | 0.405 | 13.54 | 19.4 |
| 3.4 | 6.90 | 6.56 | 5.28 | 0.00 | -0.04 | 1.50 | 1.57 | 2.61 | 0.00 | 0.05 | 2.527 | 0.374 | 12.90 | 19.8 |
| 3.5 | 7.59 | 7.29 | 5.31 | 0.00 | 0.05 | 1.94 | 1.67 | 2.21 | 0.00 | 0.02 | 2.621 | 0.370 | 13.13 | 20.9 |
| 3.6 | 7.90 | 7.78 | 5.85 | 0.00 | 0.08 | 2.50 | 2.24 | 2.04 | 0.00 | 0.17 | 2.711 | 0.417 | 15.21 | 22.1 |
| 3.7 | 7.97 | 8.04 | 6.40 | 0.00 | -0.11 | 3.31 | 3.00 | 2.61 | 0.00 | 0.20 | 2.785 | 0.534 | 20.01 | 23.7 |
| 3.8 | 7.57 | 7.57 | 6.29 | 0.00 | -0.16 | 3.48 | 3.52 | 3.37 | 0.00 | 0.06 | 2.745 | 0.630 | 24.25 | 23.9 |
| 3.9 | 7.90 | 7.79 | 5.90 | 0.00 | -0.12 | 3.53 | 3.26 | 4.01 | 0.00 | -0.01 | 2.761 | 0.652 | 25.76 | 24.3 |
| 4.0 | 8.49 | 8.66 | 4.83 | 0.00 | -0.10 | 3.86 | 3.74 | 4.31 | 0.00 | -0.06 | 2.798 | 0.709 | 28.75 | 25.3 |
| 4.1 | 9.54 | 9.61 | 4.20 | 0.00 | 0.03 | 5.83 | 5.94 | 3.50 | 0.00 | -0.13 | 2.923 | 0.871 | 36.18 | 27.0 |
| 4.2 | 6.63 | 6.21 | 4.41 | -0.01 | 0.13 | 8.48 | 8.57 | 2.95 | 0.00 | 0.04 | 2.697 | 1.236 | 52.62 | 28.1 |
| 4.3 | 4.09 | 3.97 | 4.80 | 0.00 | 0.00 | 5.83 | 5.41 | 2.82 | 0.00 | 0.09 | 2.306 | 1.017 | 44.30 | 23.2 |
| 4.4 | 5.51 | 5.41 | 4.89 | 0.00 | 0.02 | 4.65 | 4.30 | 3.09 | 0.00 | 0.03 | 2.439 | 0.823 | 36.69 | 21.9 |
| 4.5 | 5.70 | 6.00 | 4.74 | 0.00 | 0.01 | 4.65 | 4.39 | 3.00 | 0.00 | 0.10 | 2.477 | 0.810 | 36.95 | 22.1 |
| 4.6 | 7.01 | 6.87 | 5.04 | 0.00 | -0.04 | 4.18 | 4.14 | 2.70 | 0.01 | 0.05 | 2.608 | 0.704 | 32.84 | 22.6 |
| 4.7 | 8.89 | 8.88 | 5.88 | -0.02 | 0.00 | 6.82 | 6.15 | 2.95 | 0.00 | 0.07 | 2.948 | 0.900 | 42.88 | 27.6 |
| 4.8 | 5.47 | 6.37 | 6.31 | -0.02 | -0.07 | 9.39 | 8.98 | 4.44 | -0.04 | 0.10 | 2.808 | 1.354 | 65.87 | 31.2 |
| 4.9 | 4.32 | 4.98 | 4.57 | 0.03 | -0.08 | 7.19 | 7.95 | 5.70 | -0.01 | 0.04 | 2.547 | 1.364 | 67.73 | 29.4 |
| 5.0 | 5.40 | 4.77 | 3.21 | -0.01 | -0.10 | 7.52 | 8.25 | 4.60 | -0.05 | 0.04 | 2.508 | 1.354 | 68.59 | 28.6 |
| 5.1 | 4.42 | 3.73 | 3.34 | 0.10 | -0.12 | 9.91 | 9.22 | 3.65 | 0.01 | -0.01 | 2.484 | 1.529 | 79.03 | 30.2 |
| 5.2 | 0.82 | 1.29 | 3.88 | -0.01 | -0.10 | 9.28 | 8.84 | 3.33 | 0.06 | -0.15 | 2.171 | 1.647 | 86.81 | 31.6 |
| 5.3 | 0.66 | 0.73 | 4.18 | -0.01 | 0.16 | 6.55 | 6.42 | 3.78 | 0.01 | -0.11 | 1.967 | 1.419 | 76.23 | 28.6 |
| 5.4 | 1.40 | 1.84 | 3.81 | -0.01 | 0.10 | 6.34 | 6.05 | 4.04 | 0.01 | 0.16 | 2.038 | 1.343 | 73.52 | 26.7 |
| 5.5 | 1.21 | 1.70 | 3.47 | -0.01 | -0.13 | 6.50 | 6.70 | 3.87 | 0.00 | 0.13 | 2.025 | 1.405 | 78.34 | 27.5 |
| 5.6 | -0.16 | -0.10 | 3.55 | 0.00 | -0.13 | 6.03 | 6.43 | 3.59 | 0.00 | -0.06 | 1.811 | 1.477 | 83.85 | 29.5 |
| 5.7 | 0.37 | 0.14 | 3.51 | -0.01 | -0.03 | 3.94 | 4.03 | 3.95 | 0.00 | -0.08 | 1.663 | 1.194 | 68.96 | 24.2 |
| 5.8 | 1.70 | 1.61 | 2.82 | 0.00 | 0.02 | 4.22 | 3.99 | 3.46 | 0.00 | -0.10 | 1.794 | 1.084 | 63.73 | 20.4 |
| 5.9 | 1.59 | 1.87 | 3.52 | 0.00 | 0.12 | 4.67 | 4.39 | 2.65 | 0.00 | -0.07 | 1.854 | 1.053 | 62.98 | 20.7 |
| 6.0 | 1.37 | 1.80 | 4.38 | 0.01 | 0.15 | 4.73 | 4.89 | 3.19 | -0.01 | 0.07 | 1.933 | 1.105 | 67.19 | 22.7 |
| 6.1 | 1.03 | 1.14 | 4.23 | 0.01 | 0.06 | 4.33 | 4.60 | 4.09 | 0.01 | 0.16 | 1.867 | 1.163 | 71.89 | 23.5 |
| 6.2 | 1.35 | 1.38 | 3.51 | 0.00 | -0.02 | 3.85 | 4.07 | 4.27 | 0.00 | 0.15 | 1.823 | 1.114 | 70.02 | 21.5 |
| 6.3 | 1.85 | 1.86 | 3.31 | 0.00 | -0.10 | 3.86 | 4.00 | 3.97 | 0.00 | 0.17 | 1.861 | 1.059 | 67.65 | 20.4 |
| 6.4 | 2.25 | 2.19 | 3.34 | 0.00 | -0.20 | 4.31 | 4.67 | 3.97 | 0.00 | 0.01 | 1.953 | 1.105 | 71.66 | 21.6 |
| 6.5 | 1.74 | 1.24 | 2.96 | 0.00 | -0.07 | 5.25 | 5.35 | 4.12 | 0.00 | -0.10 | 1.906 | 1.286 | 84.75 | 24.8 |
| 6.6 | 0.66 | 0.40 | 2.90 | 0.00 | 0.05 | 4.68 | 4.35 | 3.46 | 0.00 | -0.03 | 1.687 | 1.234 | 82.55 | 24.0 |
| 6.7 | 1.10 | 1.12 | 3.33 | 0.00 | -0.03 | 4.04 | 3.74 | 3.45 | 0.01 | 0.13 | 1.736 | 1.078 | 73.20 | 20.8 |
| 6.8 | 1.05 | 1.16 | 3.73 | -0.01 | -0.16 | 4.63 | 4.39 | 3.60 | 0.00 | -0.04 | 1.820 | 1.156 | 79.64 | 22.9 |
| 6.9 | 0.30 | 0.61 | 3.82 | 0.00 | 0.03 | 4.13 | 3.96 | 4.20 | 0.00 | -0.11 | 1.727 | 1.186 | 82.96 | 24.0 |
| 7.0 | 0.61 | 0.90 | 3.62 | 0.00 | 0.10 | 3.56 | 3.70 | 4.72 | 0.00 | 0.07 | 1.740 | 1.148 | 81.47 | 22.5 |
| 7.1 | 0.83 | 0.83 | 3.04 | 0.00 | -0.08 | 3.70 | 3.90 | 5.08 | 0.00 | 0.18 | 1.742 | 1.213 | 87.28 | 23.2 |
| 7.2 | 0.46 | 0.45 | 2.39 | 0.00 | -0.26 | 3.67 | 3.58 | 5.05 | 0.00 | 0.03 | 1.635 | 1.254 | 91.52 | 24.0 |
| 7.3 | 0.43 | 0.69 | 2.15 | 0.00 | -0.18 | 3.12 | 3.13 | 4.69 | 0.00 | -0.22 | 1.565 | 1.165 | 86.22 | 21.8 |
| 7.4 | 0.82 | 0.95 | 1.94 | 0.00 | 0.10 | 2.86 | 3.13 | 4.78 | 0.00 | -0.23 | 1.587 | 1.131 | 84.86 | 20.4 |
| 7.5 | 1.18 | 1.02 | 1.50 | 0.00 | 0.14 | 2.96 | 3.17 | 4.61 | 0.00 | -0.03 | 1.585 | 1.130 | 85.89 | 20.2 |
| 7.6 | 1.24 | 1.16 | 1.07 | 0.00 | 0.10 | 3.23 | 3.21 | 4.21 | 0.00 | 0.06 | 1.564 | 1.135 | 87.45 | 20.3 |
| 7.7 | 1.18 | 1.14 | 1.17 | 0.00 | 0.01 | 3.48 | 3.52 | 3.42 | 0.00 | 0.12 | 1.553 | 1.118 | 87.23 | 20.0 |
| 7.8 | 0.62 | 0.66 | 1.70 | 0.00 | -0.11 | 3.51 | 3.55 | 3.33 | 0.00 | 0.07 | 1.516 | 1.142 | 90.27 | 20.9 |
| 7.9 | 0.70 | 0.62 | 1.82 | 0.00 | -0.10 | 2.92 | 3.13 | 3.47 | 0.00 | -0.06 | 1.481 | 1.071 | 85.77 | 19.4 |
| 8.0 | 1.14 | 0.75 | 1.91 | 0.00 | -0.05 | 3.02 | 3.13 | 3.57 | 0.00 | -0.05 | 1.540 | 1.051 | 85.21 | 18.8 |
| 8.1 | 1.03 | 0.60 | 1.72 | 0.00 | -0.04 | 3.61 | 3.20 | 3.78 | 0.00 | -0.09 | 1.552 | 1.138 | 93.40 | 20.8 |
| 8.2 | 0.27 | 0.47 | 1.57 | 0.00 | 0.03 | 3.48 | 2.90 | 3.53 | 0.00 | -0.08 | 1.443 | 1.145 | 95.18 | 21.2 |
| 8.3 | 0.32 | 0.64 | 1.74 | 0.00 | 0.06 | 3.02 | 2.90 | 3.56 | 0.00 | -0.06 | 1.446 | 1.092 | 91.90 | 20.0 |
| 8.4 | 0.16 | 0.40 | 1.62 | 0.00 | 0.10 | 3.04 | 2.92 | 3.72 | 0.00 | 0.00 | 1.420 | 1.136 | 96.70 | 21.3 |
| 8.5 | 0.02 | 0.32 | 1.38 | 0.00 | 0.06 | 2.56 | 2.60 | 3.69 | 0.00 | 0.07 | 1.338 | 1.103 | 95.00 | 20.8 |
| 8.6 | 0.28 | 0.46 | 1.33 | 0.00 | -0.04 | 2.35 | 2.36 | 3.50 | 0.00 | 0.10 | 1.326 | 1.032 | 89.93 | 18.6 |
| 8.7 | 0.28 | 0.70 | 1.38 | 0.00 | -0.13 | 2.35 | 2.42 | 3.54 | 0.00 | -0.01 | 1.354 | 1.023 | 90.21 | 18.3 |
| 8.8 | 0.27 | 0.56 | 1.26 | 0.00 | -0.05 | 2.02 | 2.50 | 3.57 | 0.00 | -0.11 | 1.320 | 1.022 | 91.15 | 18.3 |
| 8.9 | 0.61 | 0.52 | 1.03 | 0.00 | 0.02 | 1.88 | 2.38 | 3.59 | 0.00 | -0.11 | 1.311 | 0.999 | 90.08 | 17.2 |
| 9.0 | 0.82 | 0.46 | 0.87 | 0.00 | 0.12 | 2.03 | 2.27 | 3.33 | 0.00 | -0.09 | 1.297 | 0.981 | 89.48 | 16.8 |
| 9.1 | 0.68 | 0.48 | 0.91 | 0.00 | 0.16 | 2.21 | 2.13 | 3.18 | 0.00 | 0.02 | 1.283 | 0.978 | 90.17 | 16.8 |
| 9.2 | 0.57 | 0.50 | 0.89 | 0.00 | 0.10 | 1.97 | 1.94 | 3.14 | 0.00 | 0.15 | 1.243 | 0.945 | 88.14 | 16.1 |
| 9.3 | 0.68 | 0.72 | 0.78 | 0.00 | -0.07 | 1.85 | 1.81 | 2.99 | 0.00 | 0.18 | 1.237 | 0.896 | 84.47 | 14.6 |
| 9.4 | 0.78 | 0.84 | 0.95 | 0.00 | -0.15 | 1.72 | 1.92 | 2.73 | 0.00 | 0.01 | 1.255 | 0.846 | 80.65 | 13.4 |
| 9.5 | 1.02 | 0.82 | 1.32 | 0.00 | -0.08 | 1.69 | 1.92 | 2.92 | 0.00 | -0.05 | 1.318 | 0.826 | 79.56 | 12.9 |
| 9.6 | 1.18 | 0.84 | 1.07 | 0.00 | -0.02 | 1.84 | 1.88 | 3.50 | 0.00 | -0.12 | 1.351 | 0.891 | 86.67 | 14.2 |
| 9.7 | 1.21 | 0.91 | 0.39 | 0.00 | 0.10 | 2.11 | 1.91 | 3.41 | 0.00 | -0.06 | 1.313 | 0.943 | 92.67 | 15.6 |
| 9.8 | 0.91 | 0.80 | 0.04 | 0.00 | 0.10 | 2.32 | 1.95 | 2.96 | 0.00 | 0.04 | 1.238 | 0.974 | 96.77 | 16.9 |
| 9.9 | 0.53 | 0.71 | 0.00 | 0.00 | 0.02 | 2.11 | 1.80 | 2.47 | 0.00 | 0.09 | 1.136 | 0.936 | 93.94 | 16.5 |
| 10.0 | 0.48 | 0.74 | 0.07 | 0.00 | -0.05 | 1.67 | 1.65 | 2.06 | 0.00 | 0.04 | 1.067 | 0.841 | 85.28 | 14.5 |
| 10.1 | 0.75 | 0.85 | 0.40 | 0.00 | -0.01 | 1.42 | 1.47 | 1.71 | 0.00 | 0.00 | 1.081 | 0.709 | 72.62 | 10.7 |
| 10.2 | 0.99 | 1.08 | 0.71 | 0.00 | 0.01 | 1.40 | 1.40 | 1.68 | 0.00 | 0.01 | 1.159 | 0.644 | 66.62 | 8.8 |
| 10.3 | 1.10 | 1.21 | 0.89 | 0.00 | 0.01 | 1.51 | 1.61 | 1.65 | 0.00 | 0.05 | 1.220 | 0.652 | 68.03 | 8.9 |
| 10.4 | 1.09 | 1.03 | 1.05 | 0.00 | -0.05 | 1.46 | 1.54 | 1.65 | 0.00 | 0.08 | 1.211 | 0.640 | 67.48 | 8.6 |
| 10.5 | 1.24 | 1.25 | 1.24 | 0.00 | -0.13 | 1.44 | 1.37 | 1.65 | 0.00 | 0.00 | 1.261 | 0.591 | 62.86 | 7.6 |
| 10.6 | 1.30 | 1.44 | 1.33 | 0.00 | -0.04 | 1.50 | 1.53 | 1.78 | 0.00 | -0.11 | 1.315 | 0.610 | 65.53 | 8.2 |
| 10.7 | 1.33 | 1.41 | 1.41 | 0.00 | 0.03 | 1.54 | 1.74 | 1.76 | 0.00 | -0.03 | 1.334 | 0.630 | 68.35 | 8.7 |
| 10.8 | 1.35 | 1.12 | 1.60 | 0.00 | -0.01 | 1.57 | 1.74 | 1.96 | 0.00 | -0.03 | 1.336 | 0.657 | 71.93 | 9.3 |
| 10.9 | 1.27 | 1.16 | 1.37 | 0.00 | 0.04 | 1.54 | 1.34 | 2.18 | 0.00 | -0.04 | 1.300 | 0.649 | 71.70 | 8.9 |
| 11.0 | 1.40 | 1.54 | 1.20 | 0.00 | 0.04 | 1.35 | 1.30 | 2.01 | 0.00 | 0.00 | 1.315 | 0.591 | 65.89 | 8.0 |
| 11.1 | 1.65 | 1.73 | 1.31 | 0.00 | 0.04 | 1.43 | 1.53 | 1.79 | 0.00 | 0.01 | 1.377 | 0.576 | 64.77 | 8.1 |
| 11.2 | 1.78 | 1.69 | 1.53 | 0.00 | 0.03 | 1.58 | 1.71 | 1.85 | 0.00 | 0.05 | 1.425 | 0.601 | 68.27 | 8.7 |
| 11.3 | 1.82 | 1.70 | 1.52 | 0.00 | -0.03 | 1.89 | 1.85 | 1.99 | 0.00 | 0.05 | 1.453 | 0.656 | 75.14 | 9.9 |
| 11.4 | 1.52 | 1.49 | 1.52 | 0.00 | 0.00 | 2.04 | 1.95 | 1.96 | 0.00 | 0.02 | 1.414 | 0.701 | 81.04 | 10.5 |
| 11.5 | 1.40 | 1.44 | 1.55 | 0.00 | -0.03 | 1.85 | 1.82 | 1.98 | 0.00 | 0.08 | 1.387 | 0.679 | 79.14 | 9.9 |
| 12.0 | 1.52 | 1.71 | 1.82 | 0.00 | 0.03 | 1.71 | 1.50 | 2.30 | 0.00 | 0.04 | 1.444 | 0.636 | 77.33 | 9.4 |
| 12.5 | 1.75 | 1.62 | 0.96 | 0.00 | 0.08 | 1.95 | 1.87 | 2.70 | 0.00 | -0.03 | 1.424 | 0.764 | 96.76 | 12.1 |
| 13.0 | 1.21 | 1.15 | 1.30 | 0.00 | 0.00 | 1.72 | 1.79 | 2.33 | 0.00 | -0.01 | 1.326 | 0.733 | 96.56 | 10.8 |
| 13.5 | 1.66 | 1.44 | 0.95 | 0.00 | 0.00 | 1.92 | 2.00 | 1.81 | 0.00 | 0.08 | 1.359 | 0.703 | 96.22 | 10.5 |
| 14.0 | 1.42 | 1.47 | 0.89 | 0.00 | 0.07 | 2.05 | 2.05 | 1.89 | 0.00 | 0.04 | 1.346 | 0.742 | 105.24 | 11.3 |
| 14.5 | 1.28 | 1.05 | 0.93 | 0.00 | -0.03 | 2.10 | 1.85 | 2.48 | 0.00 | 0.09 | 1.321 | 0.811 | 119.20 | 12.6 |
| 15.0 | 1.33 | 1.32 | 1.31 | 0.00 | 0.01 | 2.02 | 1.92 | 2.26 | 0.00 | 0.08 | 1.373 | 0.753 | 114.48 | 11.4 |
| 15.5 | 1.20 | 1.25 | 0.74 | 0.00 | 0.01 | 2.48 | 2.54 | 2.72 | 0.00 | -0.03 | 1.388 | 0.930 | 146.08 | 15.6 |
| 16.0 | 1.32 | 1.17 | 0.76 | 0.00 | 0.00 | 2.52 | 2.69 | 2.30 | 0.00 | -0.03 | 1.380 | 0.906 | 146.95 | 15.0 |
| 16.5 | 0.64 | 0.47 | 0.43 | 0.00 | 0.04 | 2.29 | 2.34 | 2.25 | 0.00 | 0.01 | 1.196 | 0.957 | 160.12 | 16.7 |
| 17.0 | 0.54 | 0.57 | 0.65 | 0.00 | -0.10 | 2.46 | 2.32 | 2.04 | 0.00 | -0.06 | 1.211 | 0.938 | 161.67 | 16.0 |
| 17.5 | 0.28 | 0.15 | -0.07 | 0.00 | -0.06 | 2.14 | 2.11 | 2.48 | 0.00 | -0.05 | 1.087 | 1.031 | 182.85 | 19.7 |
| 18.0 | 0.53 | 0.49 | -0.01 | 0.00 | 0.07 | 2.15 | 2.04 | 2.03 | 0.00 | -0.04 | 1.103 | 0.939 | 171.23 | 17.1 |
| 18.5 | 0.11 | 0.28 | -0.09 | 0.00 | -0.05 | 2.30 | 2.34 | 2.10 | 0.00 | 0.02 | 1.084 | 1.037 | 194.40 | 20.1 |
| 19.0 | -0.05 | -0.22 | -0.07 | 0.00 | -0.01 | 2.25 | 2.23 | 1.72 | 0.00 | -0.05 | 0.988 | 1.045 | 201.27 | 21.7 |
| 19.5 | 0.05 | -0.15 | 0.02 | 0.00 | 0.02 | 1.91 | 1.94 | 1.69 | 0.00 | 0.02 | 0.953 | 0.968 | 191.37 | 19.8 |
| 20.0 | -0.32 | -0.39 | -0.25 | 0.00 | 0.03 | 1.70 | 1.67 | 1.44 | 0.00 | 0.04 | 0.810 | 0.988 | 200.34 | 23.8 |
| 20.5 | -0.24 | -0.30 | -0.20 | 0.00 | -0.04 | 1.39 | 1.37 | 1.17 | 0.00 | -0.06 | 0.737 | 0.890 | 184.86 | 22.6 |
| 21.0 | -0.34 | -0.30 | -0.33 | 0.00 | 0.02 | 1.27 | 1.28 | 1.16 | 0.00 | -0.04 | 0.691 | 0.895 | 190.43 | 24.5 |
| 21.5 | -0.24 | -0.29 | -0.20 | 0.00 | 0.04 | 1.13 | 0.97 | 0.91 | 0.00 | 0.00 | 0.629 | 0.799 | 174.14 | 23.7 |
| 22.0 | -0.11 | -0.05 | 0.03 | 0.00 | -0.02 | 1.06 | 1.07 | 1.02 | 0.00 | 0.00 | 0.709 | 0.739 | 164.76 | 18.2 |
| 22.5 | -0.12 | -0.06 | -0.03 | 0.00 | -0.04 | 1.21 | 1.16 | 0.94 | 0.00 | 0.01 | 0.719 | 0.765 | 174.45 | 18.8 |
| 23.0 | -0.22 | -0.18 | -0.09 | 0.00 | -0.01 | 0.79 | 0.85 | 0.94 | 0.00 | 0.00 | 0.596 | 0.719 | 167.61 | 22.4 |
| 23.5 | -0.10 | -0.10 | 0.02 | 0.00 | -0.03 | 0.85 | 0.74 | 0.79 | 0.00 | -0.02 | 0.607 | 0.654 | 155.69 | 19.4 |
| 24.0 | 0.03 | -0.03 | -0.14 | 0.00 | 0.01 | 0.75 | 0.72 | 0.88 | 0.00 | 0.04 | 0.607 | 0.646 | 157.09 | 19.0 |
| 24.5 | 0.06 | 0.00 | 0.00 | 0.00 | -0.01 | 0.63 | 0.65 | 0.61 | 0.00 | -0.01 | 0.570 | 0.552 | 137.07 | 17.7 |
| 25.0 | -0.05 | 0.01 | -0.15 | 0.00 | 0.01 | 0.77 | 0.82 | 0.80 | 0.00 | 0.01 | 0.609 | 0.658 | 166.65 | 19.5 |

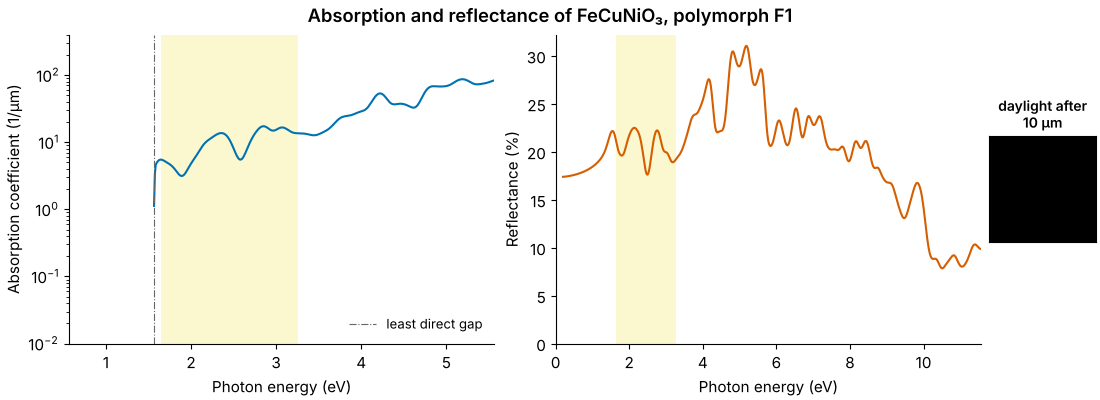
Ordering F1-4 (C2). The absorption coefficient of the mean permittivity (left), and the reflectance face on as a mean over polarisations, smoothed by 0.05 eV (middle), moved up by 0.77 eV to HSE06's gap. Yellow marks the visible range. The square is the colour of daylight after 10 µm of the crystal, with no loss to reflection.

Daylight that has passed 10 µm of the crystal has the CIELAB coordinates L* 0, a* 0, b* 0, which is black. With no shift it has L* 0, a* 0, b* 0, which is black. Daylight and the eye are the CIE's standards, D65 and the observer of 1931.

These are the most prominent peaks of the mean ε₂ between bands below 12 eV, after smoothing by 0.1 eV. The shares are those of the transitions within 0.25 eV of each, by the shells on which they start and end.

| Energy (eV) | ε₂ | Largest shares |
| --- | --- | --- |
| 2.30 | 2.61 | Cu d → Fe d 68% |
| 2.88 | 2.71 | Cu d → Fe d 67% and O p → Fe d 9% |
| 4.20 | 5.49 | Cu d → Cu p 31%, Cu d → Fe d 15% and Cu d → O p 11% |
| 5.08 | 7.15 | Cu d → Cu p 16%, Cu d → O p 13% and Cu d → Cu d 10% |

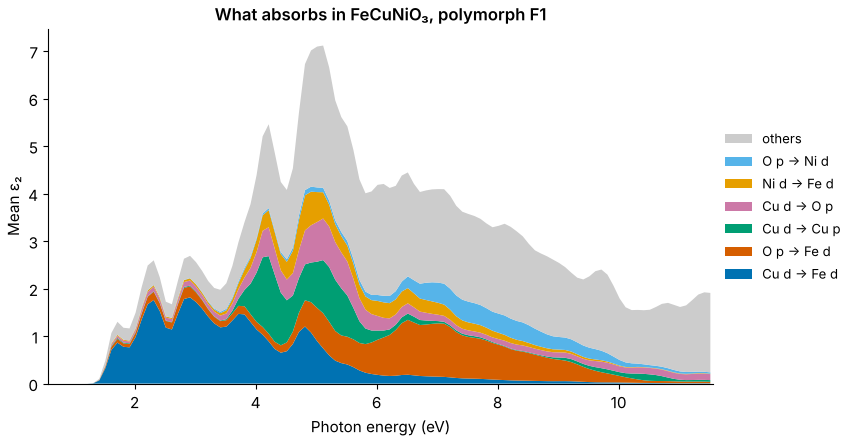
Ordering F1-4 (C2). The mean ε₂, moved up by 0.77 eV to HSE06's gap, smoothed by 0.1 eV and split by the shells on which its transitions start and end. The shares are those at the coarser mesh's points, by the states' weights in the atoms' spheres.

#### Energy loss and films

A fast electron loses energy in proportion to −Im(1/ε), which peaks at a plasmon, where ε₁ passes through zero. A peak at which ε₁ stays far from zero comes from transitions between bands, and the main plasmon can lie above the range shown. Local fields, which are left out, move such peaks, and transitions above 30 eV count here only by their static part. The curve is highest near the end of its range, and isn't reliable there, since local fields can damp such a rise strongly and the calculated bands are running out.

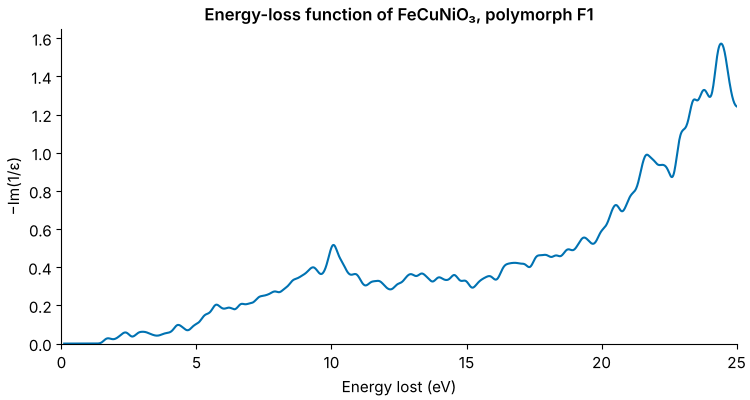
Ordering F1-4 (C2). The loss function of the mean permittivity, as fast electrons would see it at small angles, moved up by 0.77 eV to HSE06's gap, smoothed by 0.1 eV.

| Peak (eV) | −Im(1/ε) | ε₁ there | ε₂ there |
| --- | --- | --- | --- |
| 10.08 | 0.52 | 0.61 | 1.57 |
| 24.42 | 1.57 | -0.01 | 0.63 |

A free-standing film of thickness d passes the share |(1 − r²) e^(iδ) / (1 − r² e^(2iδ))|² of the light, with r = (√ε − 1)/(√ε + 1) and δ = 2π √ε d/λ. The table gives it in %, for the mean permittivity.

| Wavelength (nm) | 50 nm | 200 nm | 1000 nm |
| --- | --- | --- | --- |
| 193 | 2.0 | 0.0 | 0.0 |
| 248 | 2.1 | 0.0 | 0.0 |
| 355 | 34.1 | 4.9 | 0.0 |
| 405 | 26.9 | 2.4 | 0.0 |
| 486 | 39.5 | 23.3 | 0.2 |
| 589 | 31.1 | 14.1 | 0.0 |
| 656 | 41.2 | 29.1 | 2.8 |
| 1064 | 65.0 | 97.9 | 68.5 |
| 1550 | 80.2 | 53.2 | 74.5 |
| 2500 | 91.4 | 52.1 | 98.0 |

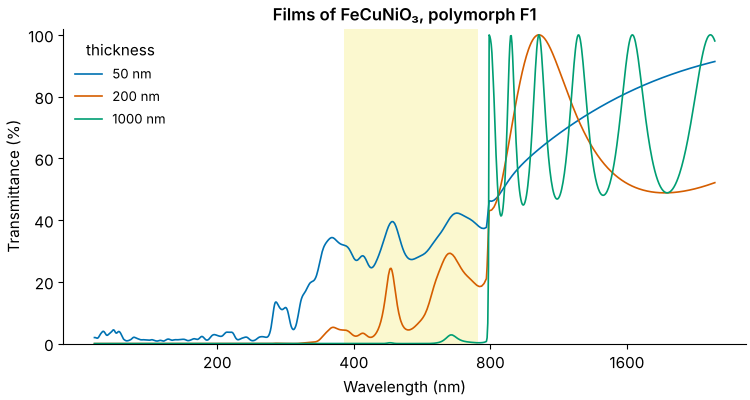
Ordering F1-4 (C2). The transmittance of free-standing films of fine grains, with their interference fringes, moved up by 0.77 eV to HSE06's gap. Yellow marks the visible range.

#### Refractive index

Under the gap the principal indices are the roots of the tensor's eigenvalues, and the birefringence is the greatest less the least. The lattice's part, which lowers the index in the infrared, is left out.

| Wavelength (nm) | Least | Middle | Greatest | Mean | Birefringence |
| --- | --- | --- | --- | --- | --- |
| 1064 | 2.473 | 2.568 | 2.592 | 2.544 | 0.119 |
| 1550 | 2.402 | 2.501 | 2.515 | 2.473 | 0.114 |
| 2500 | 2.373 | 2.473 | 2.485 | 2.444 | 0.112 |
| 5000 | 2.362 | 2.461 | 2.472 | 2.431 | 0.110 |

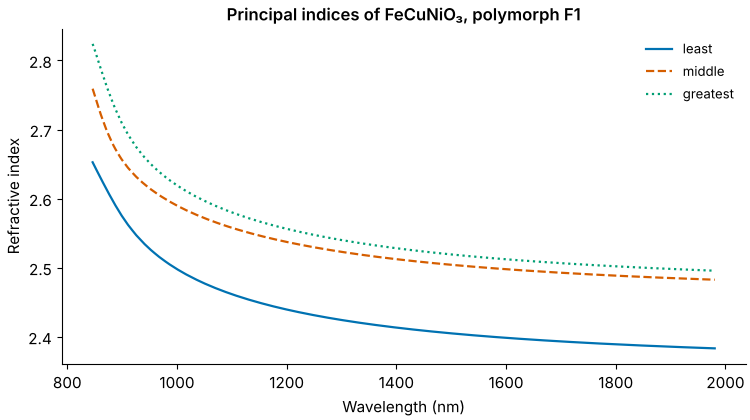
Ordering F1-4 (C2). The three principal refractive indices where the crystal doesn't absorb by direct transitions, moved up by 0.77 eV to HSE06's gap. The lattice's part is left out.

Up to 1.17 eV the mean permittivity fits Sellmeier's form n² = 4.6142 + 1.2827 λ²/(λ² − 0.35031), with λ in µm, and misses by 9.4e-04 as a root mean square. From it come the group index, n − λ dn/dλ, and the dispersion of the group velocity, λ³/(2πc²) d²n/dλ². The lattice's part, which turns the dispersion negative in the infrared, is left out.

| Wavelength (nm) | Index | Group index | Dispersion (fs²/mm) |
| --- | --- | --- | --- |
| 1064 | 2.544 | 2.871 | 2875 |
| 1550 | 2.473 | 2.577 | 1036 |
| 2500 | 2.444 | 2.477 | 471 |

#### As a solar absorber

A film of thickness d with a mirror behind it absorbs the share 1 − exp(−2αd) of each energy in the standard spectrum AM1.5G (ASTM G173, 1000 W/m²), which gives its short-circuit current J. Its dark current is taken as the emission of a perfect absorber with its gap of 1.5234 eV, without spin–orbit coupling, at 300 K: J₀ = 2πq (kT)³ (x² + 2x + 2) exp(−x)/(h³c²) = 2.51e-20 mA/cm², with q the electron's charge and x the gap over kT. So a weak edge lowers the current, and isn't allowed to raise the open-circuit voltage, V = kT ln(J/J₀ + 1)/q. The efficiency is the greatest power on the diode's curve, J × V × the fill factor, over the sunlight's. All the sunlight above the gap would give 28.2 mA/cm² and 31.8%, which is Shockley and Queisser's limit. Defects, reflection and transport are left out.

| Thickness (nm) | J (mA/cm²) | Share of the light above the gap (%) | V (V) | Fill factor | Efficiency (%) |
| --- | --- | --- | --- | --- | --- |
| 50 | 13.58 | 48 | 1.234 | 0.900 | 15.1 |
| 100 | 19.40 | 69 | 1.243 | 0.900 | 21.7 |
| 200 | 23.96 | 85 | 1.249 | 0.901 | 26.9 |
| 500 | 26.44 | 94 | 1.251 | 0.901 | 29.8 |
| 1000 | 26.68 | 95 | 1.252 | 0.901 | 30.1 |
| 2000 | 26.69 | 95 | 1.252 | 0.901 | 30.1 |
| 5000 | 26.69 | 95 | 1.252 | 0.901 | 30.1 |

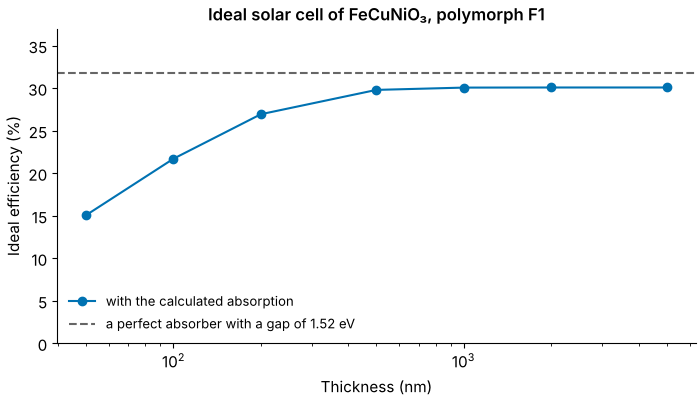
Ordering F1-4 (C2). An ideal solar cell's efficiency against the film's thickness, with two passes of the light and a perfect absorber's dark current.

#### Error bars

Each value was found again from the coarser mesh's spectrum, and with the gap raised by its own error bar. Its error bar is the root of the sum of the two changes' squares. That covers the sampling of the Brillouin zone alone, and not along a₃, where both meshes have the same count. The last column has each value with r²SCAN+rVV10+U's own gap, and so shows how much it hangs on the functional. Neither covers excitons, local fields or the lattice's motion.

|  | Finer mesh | Coarser mesh | Gap raised by its error bar | ± | Shifted by 1.15 eV | With no shift |
| --- | --- | --- | --- | --- | --- | --- |
| Mean electronic permittivity after the shift | 5.896 | 6.239 | 5.773 | 0.365 | 5.549 | 6.929 |
| Least principal permittivity | 5.560 | 5.687 | 5.448 | 0.169 | 5.245 | 6.511 |
| Greatest principal permittivity | 6.091 | 6.559 | 5.961 | 0.485 | 5.724 | 7.189 |
| Mean index at 1064 nm | 2.5439 | 2.6527 | 2.4976 | 0.1182 | 2.4250 | – |
| Birefringence at 1064 nm without local fields | 0.1192 | 0.1915 | 0.1154 | 0.0724 | 0.1091 | – |
| Energy at which absorption first reaches 1 per µm (eV) | 1.565 | 1.565 | 1.691 | 0.126 | 1.944 | 0.799 |
| Absorption 0.5 eV above the least direct gap (1/µm) | 6.40 | 2.36 | 6.81 | 4.06 | 7.64 | 3.91 |
| Absorption 1 eV above the least direct gap (1/µm) | 5.61 | 9.63 | 5.92 | 4.04 | 6.49 | 3.78 |
| Ideal solar efficiency of a 500 nm film (%) | 29.80 | 29.62 | 28.08 | 1.73 | 23.28 | 23.03 |
| Ideal solar efficiency of a 2 µm film (%) | 30.08 | 30.08 | 28.27 | 1.81 | 23.41 | 23.89 |
| Solar limit of a perfect absorber with the same gap (%) | 31.84 | 31.84 | 29.95 | 1.89 | 24.96 | 25.16 |
| Reflectance at 589 nm (%) | 22.56 | 21.05 | 21.46 | 1.88 | 19.29 | 21.57 |

The error bar of HSE06's gaps is the 0.1257 eV between its two meshes, and covers the mesh alone.

### Ordering F1-1 (P21/m)

#### Set-up

The cell has 24 atoms, and these vectors in Å, which fix the axes x, y and z and all fractional coordinates: a₁ = (0.0000, -3.0016, 0.0000); a₂ = (-5.1616, 0.0000, -0.0072); a₃ = (1.7313, 0.0000, -16.2440). The ground state is that of r²SCAN+rVV10 in VASP, at 600 eV on an 8×5×2 mesh, with 252 valence electrons. A Hubbard U − J of 2.8 eV on the d shell of Fe and 2.4 eV on the d shell of Ni is added, as calculated in VASP for this composition, chosen within the range tried to match HSE06's moment, and the structure is kept as it was relaxed, without a U and with the relaxation's own spins. The spins are in the lowest collinear order that was found for a cell of 24 atoms, with opposed sublattices.

```
       N       E                     dE             d eps       ncg     rms          rms(c)
DAV:   1     0.883750263577E+04    0.88375E+04   -0.10127E+05 26472   0.516E+03
DAV:   2     0.319533780547E+04   -0.56422E+04   -0.51374E+04 23920   0.195E+03
DAV:   3     0.648135013870E+03   -0.25472E+04   -0.23934E+04 31232   0.121E+03
DAV:   4    -0.661103765600E+02   -0.71425E+03   -0.65857E+03 34864   0.834E+02
DAV:   5    -0.260782668847E+03   -0.19467E+03   -0.17019E+03 35608   0.549E+02
DAV:   6    -0.328897996765E+03   -0.68115E+02   -0.61933E+02 36168   0.351E+02    0.588E+01
DAV:   7    -0.236853485128E+03    0.92045E+02   -0.36720E+02 35664   0.405E+02    0.309E+01
DAV:   8    -0.238725442652E+03   -0.18720E+01   -0.12030E+02 36336   0.226E+02    0.210E+01
DAV:   9    -0.241170284922E+03   -0.24448E+01   -0.48997E+01 36464   0.122E+02    0.157E+01
DAV:  10    -0.242440638797E+03   -0.12704E+01   -0.15169E+01 34720   0.897E+01    0.136E+01
DAV:  11    -0.243160821760E+03   -0.72018E+00   -0.59712E+00 36360   0.346E+01    0.947E+00
DAV:  12    -0.243604025039E+03   -0.44320E+00   -0.25872E+00 36408   0.289E+01    0.596E+00
DAV:  13    -0.243654445318E+03   -0.50420E-01   -0.85811E-01 35240   0.163E+01    0.357E+00
DAV:  14    -0.243683650231E+03   -0.29205E-01   -0.37841E-01 36232   0.981E+00    0.206E+00
DAV:  15    -0.243697506697E+03   -0.13856E-01   -0.15440E-01 36360   0.715E+00    0.132E+00
DAV:  16    -0.243698670497E+03   -0.11638E-02   -0.56705E-02 36472   0.350E+00    0.856E-01
DAV:  17    -0.243697602361E+03    0.10681E-02   -0.24756E-02 36464   0.263E+00    0.272E-01
DAV:  18    -0.243698425955E+03   -0.82359E-03   -0.11090E-02 35864   0.172E+00    0.194E-01
DAV:  19    -0.243698810433E+03   -0.38448E-03   -0.42428E-03 36136   0.884E-01    0.105E-01
DAV:  20    -0.243698938921E+03   -0.12849E-03   -0.16359E-03 34704   0.491E-01    0.890E-02
DAV:  21    -0.243699028824E+03   -0.89904E-04   -0.71209E-04 32952   0.309E-01    0.583E-02
DAV:  22    -0.243698996084E+03    0.32740E-04   -0.31659E-04 29816   0.289E-01    0.282E-02
DAV:  23    -0.243699022624E+03   -0.26540E-04   -0.13182E-04 25984   0.153E-01    0.139E-02
DAV:  24    -0.243699024017E+03   -0.13929E-05   -0.40869E-05 17176   0.977E-02
   1 F= -.24369902E+03 E0= -.24369902E+03  d E =-.404085E-47  mag=    10.0002
```

Its density was then held while many empty bands were found on other meshes. ε₂ is the sum of the squared dipoles of all the vertical transitions at each energy, integrated by tetrahedra, and ε₁ follows from it by the Kramers–Kronig relation. This treats electrons and holes as independent, so it has no excitons, no local fields and no transitions that need a phonon. These are the optical run's main settings.

```
ENCUT = 600
NBANDS = 216
ISMEAR = -5
SIGMA = 0.03
ISPIN = 2
LDAU = True
LDAUL = -1 2 2 -1
LDAUU = 0.0 2.8 2.4 0.0
METAGGA = R2SCAN
LUSE_VDW = True
BPARAM = 11.95
CPARAM = 0.0093
ICHARG = 11
LOPTICS = True
OMEGAMAX = 120
NEDOS = 12001
CSHIFT = 1e-06
```

#### Convergence

On the 5×3×1 mesh VASP's real part begins with the static tensor:

```
  frequency dependent      REAL DIELECTRIC FUNCTION (independent particle, no local field effects) density-density
     E(ev)        X           Y           Z          XY          YZ          ZX
    0.000000    7.174277    7.068997    6.491456    0.000000    0.000000    0.085520
```

On the 7×4×2 mesh VASP's real part begins with the static tensor:

```
  frequency dependent      REAL DIELECTRIC FUNCTION (independent particle, no local field effects) density-density
     E(ev)        X           Y           Z          XY          YZ          ZX
    0.000000    7.124021    7.032171    6.466837    0.000000    0.000000    0.107889
```

| Mesh | Distinct points | Bands | Complete to (eV) | Least direct gap (eV) | ε₁(0) along x | Along y | Along z | Mean |
| --- | --- | --- | --- | --- | --- | --- | --- | --- |
| 5×3×1 | 6 | 216 | 24.17 | 0.890 | 7.174 | 7.069 | 6.492 | 6.912 |
| 7×4×2 | 24 | 216 | 23.68 | 0.890 | 7.124 | 7.032 | 6.467 | 6.874 |

A run is complete up to its top band's lowest level, measured from the valence top. VASP rounds the number of bands up to suit its processors, so two meshes can have unlike numbers. The finer mesh is the one used from here on. As a check, the static limit was also summed directly from the dipoles at the mesh's points, as ε = 1 + (8π e²/V) Σ w r²/ΔE, where r² is the squared dipole as a mean over x, y and z, with e² = 14.400 eV Å, V = 251.70 Å³ and w each point's weight with its spins. That gives 6.937, against 6.874 from VASP. Up to 21 eV, where both runs are complete, this sum is 6.819 on the coarser mesh and 6.782 on the finer. The table shows how this sum and the oscillator strengths build up with the transitions' energy.

| Up to (eV) | ε₁(0) so far | Electrons' worth of strength |
| --- | --- | --- |
| 1 | 1.064 | 0.01 |
| 2 | 1.971 | 0.40 |
| 3 | 2.604 | 1.11 |
| 4 | 3.479 | 3.12 |
| 5 | 4.443 | 6.67 |
| 6 | 4.981 | 9.58 |
| 7 | 5.306 | 12.08 |
| 8 | 5.546 | 14.51 |
| 10 | 5.842 | 18.82 |
| 12 | 6.069 | 23.87 |
| 14 | 6.267 | 29.99 |
| 16 | 6.466 | 38.15 |
| 18 | 6.632 | 46.88 |
| 20 | 6.748 | 54.42 |
| 22 | 6.813 | 59.68 |
| 24 | 6.857 | 63.87 |
| 26 | 6.886 | 67.19 |
| 28 | 6.903 | 69.50 |
| 30 | 6.912 | 70.80 |
| all | 6.937 | 84.63 |

A complete set of bands would give about the cell's 252 electrons, so 167 are missing, all in transitions above 23.68 eV. One electron's strength at the energy ΔE adds (4π e² ħ²/mV)/ΔE² = 5.48 eV²/ΔE² to the static permittivity. So the permittivity here is too low, by at most 167 × 5.48/23.68² = 1.64, and by less as far as those transitions lie higher.

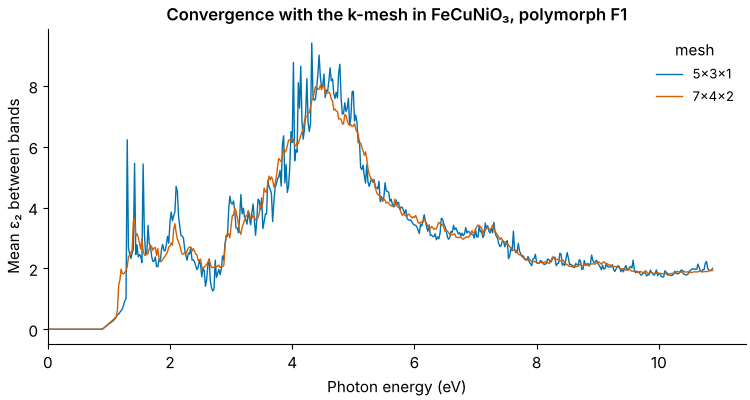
Ordering F1-1 (P21/m). The mean ε₂ of transitions between bands on each k-mesh, as calculated, with no shift and no further smoothing.

#### The gap

The band edges were sought on the finer mesh and in a further run at the held density, at Γ and at the points where the band edges lay without a U. These are VASP's levels in eV round the gap, where the edges and the least direct gap lie.

```
 spin component 1
 k-point     1 :       0.0000    0.0000    0.0000
  band No.  band energies     occupation
    130       5.7195      1.00000
    131       5.8532      1.00000
    132       6.7686      0.00000
    133       7.3370      0.00000
 spin component 2
 k-point     1 :       0.0000    0.0000    0.0000
  band No.  band energies     occupation
    120       5.6551      1.00000
    121       5.8090      1.00000
    122       6.6992      0.00000
    123       6.9233      0.00000
```

So r²SCAN+rVV10+U has the valence top at Γ, spin 1 and the conduction bottom at Γ, spin 2, and its gap is 6.6992 − 5.8532 = 0.846 eV. The least direct gap is 0.890 eV, at Γ, spin 2.

A semilocal functional tends to make gaps too narrow, so the levels were calculated again in the hybrid HSE06, with no U. A gap needs fewer k-points than a spectrum does. It was run at 500 eV on a 5×3×1 mesh, with the points where the band edges lay without a U added at no weight where the mesh lacks them. r²SCAN+U was run first with the same settings and no rVV10, to give the starting orbitals and a gap to compare with.

```
 spin component 1
 k-point     1 :       0.0000    0.0000    0.0000
  band No.  band energies     occupation
    130       5.7432      1.00000
    131       5.8762      1.00000
    132       6.7905      0.00000
    133       7.3613      0.00000
 k-point     2 :       0.2000    0.0000    0.0000
  band No.  band energies     occupation
    130       5.7909      1.00000
    131       5.8754      1.00000
    132       7.0973      0.00000
    133       7.2090      0.00000
 k-point     3 :       0.4000    0.0000    0.0000
  band No.  band energies     occupation
    130       5.7668      1.00000
    131       5.8420      1.00000
    132       7.1926      0.00000
    133       7.3338      0.00000
 k-point     4 :       0.0000    0.3333    0.0000
  band No.  band energies     occupation
    130       5.2513      1.00000
    131       5.4173      1.00000
    132       6.7720      0.00000
    133       7.3744      0.00000
 k-point     5 :       0.2000    0.3333    0.0000
  band No.  band energies     occupation
    130       5.2606      1.00000
    131       5.3219      1.00000
    132       7.0871      0.00000
    133       7.2151      0.00000
 k-point     6 :       0.4000    0.3333    0.0000
  band No.  band energies     occupation
    130       5.7003      1.00000
    131       5.8175      1.00000
    132       7.1208      0.00000
    133       7.2744      0.00000
 spin component 2
 k-point     1 :       0.0000    0.0000    0.0000
  band No.  band energies     occupation
    120       5.6795      1.00000
    121       5.8331      1.00000
    122       6.7222      0.00000
    123       6.9448      0.00000
 k-point     2 :       0.2000    0.0000    0.0000
  band No.  band energies     occupation
    120       5.7335      1.00000
    121       5.8125      1.00000
    122       7.0825      0.00000
    123       7.2031      0.00000
 k-point     3 :       0.4000    0.0000    0.0000
  band No.  band energies     occupation
    120       5.7263      1.00000
    121       5.7538      1.00000
    122       7.1885      0.00000
    123       7.2684      0.00000
 k-point     4 :       0.0000    0.3333    0.0000
  band No.  band energies     occupation
    120       5.0238      1.00000
    121       5.2022      1.00000
    122       6.7456      0.00000
    123       6.9641      0.00000
 k-point     5 :       0.2000    0.3333    0.0000
  band No.  band energies     occupation
    120       5.2142      1.00000
    121       5.3539      1.00000
    122       7.0648      0.00000
    123       7.1138      0.00000
 k-point     6 :       0.4000    0.3333    0.0000
  band No.  band energies     occupation
    120       5.6543      1.00000
    121       5.7709      1.00000
    122       6.8993      0.00000
    123       7.0677      0.00000
```

Its gap is 6.7222 − 5.8762 = 0.846 eV, and its least direct gap among these few points 0.889 eV. The hybrid then took these settings and cycles.

```
ENCUT = 500
NBANDS = 144
ISPIN = 2
GGA = PE
LHFCALC = True
HFSCREEN = 0.20787
PRECFOCK = Fast
```

```
       N       E                     dE             d eps       ncg     rms          rms(c)
DAV:   1    -0.200797226673E+03   -0.20080E+03   -0.26664E+00  6112   0.409E+01    0.248E+00
DAV:   2    -0.200853154170E+03   -0.55927E-01   -0.17369E+00  6744   0.222E+01    0.338E+00
DAV:   3    -0.200868733123E+03   -0.15579E-01   -0.22637E-01  6896   0.790E+00    0.295E+00
DAV:   4    -0.200870524561E+03   -0.17914E-02   -0.86209E-02  5960   0.321E+00    0.172E+00
DAV:   5    -0.200869297298E+03    0.12273E-02   -0.18878E-02  5656   0.172E+00    0.136E+00
DAV:   6    -0.200868907855E+03    0.38944E-03   -0.91522E-03  5408   0.119E+00    0.894E-01
DAV:   7    -0.200868415345E+03    0.49251E-03   -0.15649E-03  3064   0.826E-01    0.701E-01
DAV:   8    -0.200868062918E+03    0.35243E-03   -0.69062E-04  2416   0.527E-01    0.510E-01
DAV:   9    -0.200867876405E+03    0.18651E-03   -0.61835E-04  2216   0.484E-01
   1 F= -.20086788E+03 E0= -.20086788E+03  d E =-.257593E-38  mag=    10.0000
```

These are its levels at every point that was run.

```
 spin component 1
 k-point     1 :       0.0000    0.0000    0.0000
  band No.  band energies     occupation
    130       4.9441      1.00000
    131       5.1024      1.00000
    132       6.8018      0.00000
    133       7.4392      0.00000
 k-point     2 :       0.2000    0.0000    0.0000
  band No.  band energies     occupation
    130       5.0229      1.00000
    131       5.1342      1.00000
    132       7.1448      0.00000
    133       7.2626      0.00000
 k-point     3 :       0.4000    0.0000    0.0000
  band No.  band energies     occupation
    130       5.0168      1.00000
    131       5.1092      1.00000
    132       7.2254      0.00000
    133       7.4156      0.00000
 k-point     4 :       0.0000    0.3333    0.0000
  band No.  band energies     occupation
    130       4.2036      1.00000
    131       4.3855      1.00000
    132       6.7921      0.00000
    133       7.4421      0.00000
 k-point     5 :       0.2000    0.3333    0.0000
  band No.  band energies     occupation
    130       4.2792      1.00000
    131       4.4051      1.00000
    132       7.1357      0.00000
    133       7.2671      0.00000
 k-point     6 :       0.4000    0.3333    0.0000
  band No.  band energies     occupation
    130       4.9048      1.00000
    131       5.0483      1.00000
    132       7.1479      0.00000
    133       7.3386      0.00000
 spin component 2
 k-point     1 :       0.0000    0.0000    0.0000
  band No.  band energies     occupation
    120       4.9144      1.00000
    121       5.0906      1.00000
    122       6.7207      0.00000
    123       6.9394      0.00000
 k-point     2 :       0.2000    0.0000    0.0000
  band No.  band energies     occupation
    120       5.0068      1.00000
    121       5.1007      1.00000
    122       7.1288      0.00000
    123       7.2498      0.00000
 k-point     3 :       0.4000    0.0000    0.0000
  band No.  band energies     occupation
    120       5.0177      1.00000
    121       5.0515      1.00000
    122       7.2250      0.00000
    123       7.3456      0.00000
 k-point     4 :       0.0000    0.3333    0.0000
  band No.  band energies     occupation
    120       4.1233      1.00000
    121       4.1550      1.00000
    122       6.7637      0.00000
    123       6.9754      0.00000
 k-point     5 :       0.2000    0.3333    0.0000
  band No.  band energies     occupation
    120       4.3072      1.00000
    121       4.5169      1.00000
    122       7.1090      0.00000
    123       7.1470      0.00000
 k-point     6 :       0.4000    0.3333    0.0000
  band No.  band energies     occupation
    120       4.8963      1.00000
    121       5.0299      1.00000
    122       6.8930      0.00000
    123       7.0744      0.00000
```

The valence top lies at (0.2, 0, 0) in spin 1 and the conduction bottom at Γ in spin 2, so the gap is 6.7207 − 5.1342 = 1.587 eV. Among these points the least direct gap is 1.630 eV, at Γ. At the same settings the hybrid thus changes the gap by +0.741 eV. Those settings, with no rVV10, a lower cutoff and fewer points, take the gap from r²SCAN+rVV10+U's 0.846 to 0.846 eV, which no error bar here covers. Against the gap of the spectrum's own bands, HSE06's lies 1.5865 − 0.8460 = 0.7405 eV higher. Moving all their empty levels up by that puts their least direct gap at 0.890 + 0.740 = 1.63 eV.

These are the gaps within each spin, from the levels of those two runs.

| Spin | r²SCAN+U (eV) | HSE06 (eV) | Change |
| --- | --- | --- | --- |
| 1 | 0.896 | 1.658 | +0.762 |
| 2 | 0.889 | 1.620 | +0.731 |

For an error bar both were run again on a 3×2×1 mesh. First r²SCAN+U, then HSE06:

```
 spin component 1
 k-point     1 :       0.0000    0.0000    0.0000
  band No.  band energies     occupation
    130       5.7288      1.00000
    131       5.8631      1.00000
    132       6.7811      0.00000
    133       7.3580      0.00000
 spin component 2
 k-point     1 :       0.0000    0.0000    0.0000
  band No.  band energies     occupation
    120       5.6679      1.00000
    121       5.8225      1.00000
    122       6.7159      0.00000
    123       6.9407      0.00000
```

```
 spin component 1
 k-point     2 :       0.3333    0.0000    0.0000
  band No.  band energies     occupation
    130       5.0902      1.00000
    131       5.1158      1.00000
    132       7.2250      0.00000
    133       7.3596      0.00000
 spin component 2
 k-point     1 :       0.0000    0.0000    0.0000
  band No.  band energies     occupation
    120       4.8920      1.00000
    121       5.0729      1.00000
    122       6.7297      0.00000
    123       6.9504      0.00000
```

Here the gaps are 6.7159 − 5.8631 = 0.853 eV and 6.7297 − 5.1158 = 1.614 eV, so the hybrid's change is +0.761 eV. HSE06's gaps on the two meshes differ by |1.5865 − 1.6139| = 0.0274 eV.

Spin–orbit coupling was left out, since without a U no p, d or f shell of arsenic or a heavier element makes up 5% of either band edge.

#### Which transitions are allowed

A transition's oscillator strength along an axis is f = ΔE |r|² / (ħ²/2m), with r the dipole between its two states, read from VASP's file WAVEDER. It is added up over degenerate levels, for one spin. ħ²/2m is 3.810 eV Å². Here and below, physical constants are CODATA's. V1 is the highest filled band and C1 the lowest empty one. Here a transition counts as allowed if f reaches 0.05 along some axis, as forbidden if it stays under 0.001, and as weak in between. These are the lowest at the points of the further run, among those from at most the 11 highest filled bands to at most the 7 lowest empty ones, with r²SCAN+rVV10+U's own energies.

At Γ:

| ΔE (eV) | Spin | From | To | r² along x, y, z (Å²) | f along x | f along y | f along z | Kind |
| --- | --- | --- | --- | --- | --- | --- | --- | --- |
| 0.890 | 2 | V1 (Cu d 78%) | C1 (Fe d 87%) | 1.9427, 0.0000, 1.0465 | 0.4539 | 0.0000 | 0.2445 | allowed |
| 0.915 | 1 | V1 (Cu d 73% and O p 13%) | C1 (Fe d 84%) | 0.2623, 0.0000, 0.1306 | 0.0630 | 0.0000 | 0.0314 | allowed |
| 1.044 | 2 | V2 (Cu d 74%) | C1 (Fe d 87%) | 0.0334, 0.0000, 0.0104 | 0.0091 | 0.0000 | 0.0029 | weak |
| 1.049 | 1 | V2 (Cu d 78%) | C1 (Fe d 84%) | 0.4132, 0.0000, 0.1996 | 0.1138 | 0.0000 | 0.0550 | allowed |
| 1.114 | 2 | V1 (Cu d 78%) | C2 (Fe d 79% and Cu d 10%) | 0.4491, 0.0000, 0.1464 | 0.1313 | 0.0000 | 0.0428 | allowed |
| 1.204 | 2 | V1 (Cu d 78%) | C3 (Fe d 99%) | 0.0000, 0.0070, 0.0000 | 0.0000 | 0.0022 | 0.0000 | weak |
| 1.228 | 2 | V1 (Cu d 78%) | C4 (Fe d 99%) | 0.0041, 0.0000, 0.0002 | 0.0013 | 0.0000 | 0.0001 | weak |
| 1.268 | 2 | V2 (Cu d 74%) | C2 (Fe d 79% and Cu d 10%) | 0.0308, 0.0000, 0.0178 | 0.0102 | 0.0000 | 0.0059 | weak |
| 1.356 | 1 | V3 (Cu d 49%, O p 36% and Fe d 12%) | C1 (Fe d 84%) | 0.0000, 0.0028, 0.0000 | 0.0000 | 0.0010 | 0.0000 | weak |
| 1.358 | 2 | V2 (Cu d 74%) | C3 (Fe d 99%) | 0.0000, 0.0072, 0.0000 | 0.0000 | 0.0026 | 0.0000 | weak |
| 1.382 | 2 | V2 (Cu d 74%) | C4 (Fe d 99%) | 0.0025, 0.0000, 0.0011 | 0.0009 | 0.0000 | 0.0004 | forbidden |
| 1.387 | 1 | V4 (Cu d 49%, O p 36% and Fe d 12%) | C1 (Fe d 84%) | 0.0315, 0.0000, 0.0046 | 0.0115 | 0.0000 | 0.0017 | weak |

The lowest transition, at Γ, goes from Cu d 78% to Fe d 87%. It is allowed, with f = 0.454 along x.

#### The spectrum

These are rows of VASP's imaginary part, every 0.1 eV and then every 0.5, on the 7×4×2 mesh, from just under the gap, before any shift.

```
  frequency dependent IMAGINARY DIELECTRIC FUNCTION (independent particle, no local field effects) density-density
     E(ev)      X         Y         Z        XY        YZ        ZX
    0.600000    0.000000    0.000000    0.000000    0.000000    0.000000    0.000000
    0.700000    0.000000    0.000000    0.000000    0.000000    0.000000    0.000000
    0.800000    0.000000    0.000000    0.000000    0.000000    0.000000    0.000000
    0.900000    0.029384    0.000492    0.017170    0.000000    0.000000   -0.022163
    1.000000    0.364407    0.010976    0.200532    0.000000    0.000000   -0.264997
    1.100000    0.706505    0.031290    0.386698    0.000000    0.000000   -0.510947
    1.200000    1.968925    1.916019    2.173469    0.000000    0.000000    0.388545
    1.300000    2.115484    2.004365    1.797797    0.000000    0.000000   -0.172327
    1.400000    4.178719    3.043437    2.863551    0.000000    0.000000    1.031736
    1.500000    3.153685    3.051637    2.295812    0.000000    0.000000    0.226413
    1.600000    2.760862    2.492092    1.986341    0.000000    0.000000    0.160584
    1.700000    3.033365    3.101972    2.193608    0.000000    0.000000    0.108546
    1.800000    2.418415    4.062415    2.270242    0.000000    0.000000   -0.037561
    1.900000    2.612329    2.811300    1.601003    0.000000    0.000000    0.419781
    2.000000    3.011309    3.379236    1.816586    0.000000    0.000000    0.504287
    2.100000    3.294715    3.615604    2.682001    0.000000    0.000000    0.133422
    2.200000    2.696191    2.421018    2.284272    0.000000    0.000000    0.196172
    2.300000    2.620593    2.490121    2.897791    0.000000    0.000000    0.315498
    2.400000    2.282709    1.880243    3.667885    0.000000    0.000000    0.248841
    2.500000    1.701630    2.262240    3.164926    0.000000    0.000000    0.098373
    2.600000    1.695386    1.707530    3.014066    0.000000    0.000000    0.100158
    2.700000    2.008077    2.196470    1.875452    0.000000    0.000000    0.116993
    2.800000    2.177517    2.338220    1.751561    0.000000    0.000000    0.274142
    2.900000    2.573878    4.144787    1.648358    0.000000    0.000000    0.135998
    3.000000    3.846709    3.886241    2.298218    0.000000    0.000000    0.048412
    3.100000    3.806663    4.386996    2.818748    0.000000    0.000000    0.055744
    3.200000    3.610211    3.622319    3.151238    0.000000    0.000000    0.250386
    3.300000    3.791121    3.183646    4.487398    0.000000    0.000000    0.313154
    3.400000    3.494255    3.016640    4.210762    0.000000    0.000000    0.021718
    3.500000    3.614364    3.813664    4.522915    0.000000    0.000000    0.021805
    3.600000    4.438008    4.573318    5.142138    0.000000    0.000000    0.358146
    3.700000    4.699203    4.497796    4.638384    0.000000    0.000000   -0.111735
    3.800000    5.986075    5.460996    4.789710    0.000000    0.000000   -0.437047
    3.900000    6.597990    6.057446    4.903005    0.000000    0.000000   -0.199193
    4.000000    6.846685    6.734366    5.203158    0.000000    0.000000   -0.065202
    4.100000    7.308252    6.741759    4.253740    0.000000    0.000000   -0.040306
    4.200000    8.495859    7.630540    4.509926    0.000000    0.000000    0.302580
    4.300000    9.318124    9.133552    3.380399    0.000000    0.000000    0.219941
    4.400000   10.352677    9.803526    3.694362    0.000000    0.000000    0.096819
    4.500000   10.485192    9.356920    4.093438    0.000000    0.000000    0.165506
    4.600000   10.089685    9.019208    4.325680    0.000000    0.000000   -0.102018
    4.700000    8.950564    8.373191    4.624012    0.000000    0.000000    0.102761
    4.800000    8.004107    7.838090    4.844071    0.000000    0.000000    0.318192
    4.900000    8.045335    7.763279    4.755652    0.000000    0.000000    0.130788
    5.000000    7.712225    7.344240    4.863861    0.000000    0.000000   -0.111212
    5.100000    6.543549    6.895195    4.693219    0.000000    0.000000    0.022139
    5.200000    5.779961    6.658781    4.938490    0.000000    0.000000    0.233570
    5.300000    4.832761    5.425679    4.456393    0.000000    0.000000   -0.081631
    5.400000    4.318290    4.779130    4.082856    0.000000    0.000000    0.132005
    5.500000    4.163419    4.705387    3.937548    0.000000    0.000000    0.106579
    5.600000    3.780576    4.262854    4.225551    0.000000    0.000000   -0.008331
    5.700000    4.139232    4.005048    4.386768    0.000000    0.000000    0.139264
    5.800000    3.779025    3.503932    3.897212    0.000000    0.000000   -0.066483
    5.900000    3.897695    3.566222    3.900078    0.000000    0.000000   -0.079955
    6.000000    3.550597    3.359168    4.061732    0.000000    0.000000   -0.225032
    6.100000    3.386398    3.233329    3.982792    0.000000    0.000000   -0.367079
    6.200000    3.279791    3.239234    3.889848    0.000000    0.000000   -0.364760
    6.300000    3.194582    3.171647    3.674254    0.000000    0.000000   -0.211841
    6.400000    3.095429    3.287203    4.144153    0.000000    0.000000    0.040872
    6.500000    2.806124    2.811547    4.017830    0.000000    0.000000   -0.088034
    6.600000    2.648495    2.945479    3.741701    0.000000    0.000000   -0.060205
    6.700000    2.598176    2.825410    3.649417    0.000000    0.000000   -0.031233
    6.800000    2.540813    2.783297    3.517679    0.000000    0.000000    0.031217
    6.900000    2.730874    2.982006    3.479316    0.000000    0.000000    0.087436
    7.000000    3.215132    3.089747    3.554464    0.000000    0.000000    0.181525
    7.100000    3.429450    3.101360    3.701690    0.000000    0.000000    0.128073
    7.200000    3.322259    3.016133    3.658904    0.000000    0.000000   -0.113866
    7.300000    3.069498    3.118036    3.719497    0.000000    0.000000   -0.079603
    7.400000    2.683427    2.750684    3.403212    0.000000    0.000000   -0.031530
    7.500000    2.425227    2.457213    3.423267    0.000000    0.000000    0.053268
    7.600000    2.287455    2.324056    3.243030    0.000000    0.000000   -0.007781
    7.700000    2.219497    2.245372    2.954273    0.000000    0.000000    0.073527
    7.800000    1.882166    2.143047    3.023028    0.000000    0.000000    0.113577
    7.900000    1.895603    2.024928    2.845092    0.000000    0.000000    0.106981
    8.000000    1.769543    1.946699    2.843507    0.000000    0.000000    0.051014
    8.100000    1.865752    1.986082    2.700379    0.000000    0.000000    0.047033
    8.200000    1.881583    1.902291    2.666191    0.000000    0.000000   -0.006663
    8.300000    1.923214    2.029277    2.900422    0.000000    0.000000   -0.030821
    8.400000    2.024127    1.923150    2.860899    0.000000    0.000000    0.042306
    8.500000    1.898651    1.713469    2.771327    0.000000    0.000000   -0.012405
    8.600000    1.843293    1.638226    2.686764    0.000000    0.000000   -0.016591
    8.700000    1.823613    1.865111    2.700420    0.000000    0.000000    0.012855
    8.800000    1.845451    1.793314    2.839813    0.000000    0.000000   -0.042249
    8.900000    1.808079    1.817308    2.785828    0.000000    0.000000   -0.061268
    9.000000    1.875133    1.834321    2.881141    0.000000    0.000000   -0.073206
    9.100000    1.891150    1.901535    2.903308    0.000000    0.000000   -0.025048
    9.200000    1.780723    1.864805    2.716764    0.000000    0.000000   -0.038243
    9.300000    1.765259    1.833911    2.594759    0.000000    0.000000   -0.013283
    9.400000    1.746617    1.698606    2.512000    0.000000    0.000000    0.060632
    9.500000    1.710435    1.705941    2.379566    0.000000    0.000000    0.071378
    9.600000    1.724385    1.669690    2.302247    0.000000    0.000000    0.023017
    9.700000    1.759986    1.695197    2.239761    0.000000    0.000000   -0.019631
    9.800000    1.807531    1.683037    2.187251    0.000000    0.000000   -0.025166
    9.900000    1.769185    1.689996    2.063265    0.000000    0.000000   -0.040559
   10.000000    1.758460    1.724505    2.043891    0.000000    0.000000   -0.070366
   10.100000    1.779766    1.746463    1.952305    0.000000    0.000000   -0.069186
   10.200000    1.790828    1.776700    1.907100    0.000000    0.000000   -0.067287
   10.300000    1.848344    1.889824    1.965779    0.000000    0.000000   -0.038850
   10.400000    1.856283    1.871352    2.030649    0.000000    0.000000   -0.050384
   10.500000    1.851657    1.876746    1.861459    0.000000    0.000000   -0.022123
   10.600000    1.898189    1.881088    1.886458    0.000000    0.000000   -0.003916
   10.700000    1.875969    1.919220    1.919084    0.000000    0.000000    0.004041
   10.800000    1.865738    1.906938    1.925396    0.000000    0.000000    0.016643
   11.000000    1.881329    1.894967    2.044293    0.000000    0.000000   -0.001090
   11.500000    1.729455    1.811773    2.447819    0.000000    0.000000    0.053711
   12.000000    2.077949    2.051337    2.538537    0.000000    0.000000    0.048672
   12.500000    1.898399    1.946955    2.090035    0.000000    0.000000    0.008614
   13.000000    1.769737    1.867968    1.975574    0.000000    0.000000   -0.011236
   13.500000    2.035048    1.973877    2.155606    0.000000    0.000000    0.018555
   14.000000    2.410219    2.452130    2.614614    0.000000    0.000000    0.028126
   14.500000    2.480084    2.520593    2.545449    0.000000    0.000000   -0.040809
   15.000000    2.422281    2.360505    2.455108    0.000000    0.000000   -0.022706
   15.500000    2.181566    2.256601    2.322868    0.000000    0.000000    0.004722
   16.000000    2.141606    2.277588    2.257326    0.000000    0.000000    0.032080
   16.500000    2.326870    2.269568    2.095361    0.000000    0.000000    0.005235
   17.000000    2.290602    2.300820    2.183018    0.000000    0.000000    0.000289
   17.500000    2.232381    2.300840    2.079473    0.000000    0.000000   -0.043345
   18.000000    2.150702    2.123229    1.924217    0.000000    0.000000   -0.004546
   18.500000    2.031188    2.011084    1.692232    0.000000    0.000000    0.028098
   19.000000    1.783932    1.793043    1.581022    0.000000    0.000000   -0.016716
   19.500000    1.577993    1.561216    1.424890    0.000000    0.000000    0.006544
   20.000000    1.358197    1.320100    1.164700    0.000000    0.000000    0.009080
   20.500000    1.155910    1.173555    1.058418    0.000000    0.000000   -0.024638
   21.000000    1.060493    1.097851    1.011328    0.000000    0.000000   -0.012812
   21.500000    1.081027    1.079108    0.962230    0.000000    0.000000   -0.013164
   22.000000    1.023119    0.945151    0.933814    0.000000    0.000000    0.008326
   22.500000    0.829238    0.852967    0.839734    0.000000    0.000000    0.004968
   23.000000    0.762283    0.764090    0.899894    0.000000    0.000000   -0.011241
   23.500000    0.718075    0.725330    0.735504    0.000000    0.000000   -0.009704
```

Every transition under 30 eV was moved up by the 0.740 eV that brings the gap to HSE06's, with its dipole kept, and ε₁ was found again. That takes the mean static permittivity from 6.87 to 5.95, with principal values from 5.62 to 6.15.

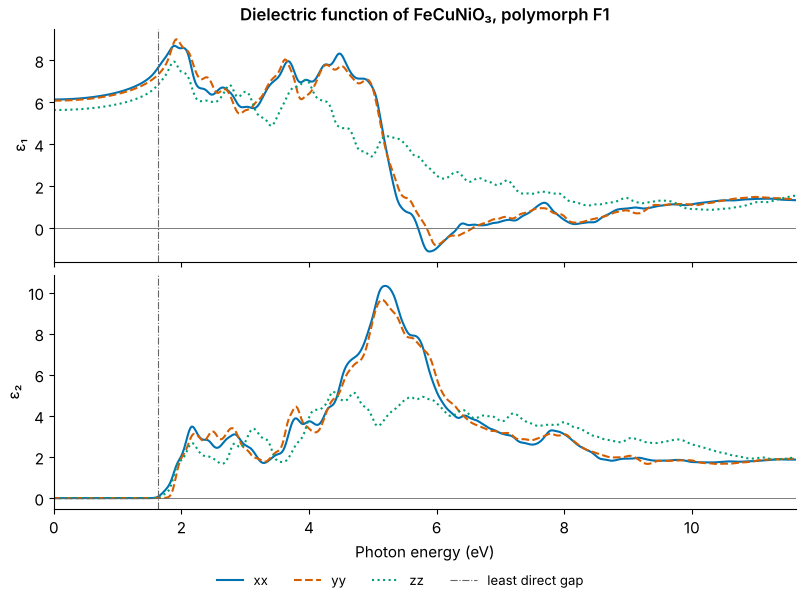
Ordering F1-1 (P21/m). The real (top) and imaginary (bottom) diagonal parts of the dielectric tensor from independent transitions in r²SCAN+rVV10+U, moved up by 0.74 eV to HSE06's gap, smoothed by 0.05 eV.

The table gives the tensor that results, in the axes above, each value as a mean over 0.02 eV. The complex index is n + ik = √ε, the absorption coefficient is α = 4πk/λ, and the reflectance face on is |(√ε − 1)/(√ε + 1)|². In the table n, k and α are those of the mean of the tensor's diagonal, and R is the mean over its three principal polarisations.

| Energy (eV) | ε₁ xx | ε₁ yy | ε₁ zz | ε₁ xz | ε₂ xx | ε₂ yy | ε₂ zz | ε₂ xz | n | k | α (1/µm) | R (%) |
| --- | --- | --- | --- | --- | --- | --- | --- | --- | --- | --- | --- | --- |
| 0.0 | 6.13 | 6.08 | 5.63 | 0.08 | 0.00 | 0.00 | 0.00 | 0.00 | 2.438 | 0.000 | 0.00 | 17.5 |
| 0.5 | 6.21 | 6.15 | 5.69 | 0.08 | 0.00 | 0.00 | 0.00 | 0.00 | 2.452 | 0.000 | 0.00 | 17.7 |
| 0.7 | 6.28 | 6.22 | 5.75 | 0.09 | 0.00 | 0.00 | 0.00 | 0.00 | 2.467 | 0.000 | 0.00 | 17.9 |
| 0.8 | 6.34 | 6.27 | 5.80 | 0.09 | 0.00 | 0.00 | 0.00 | 0.00 | 2.476 | 0.000 | 0.00 | 18.0 |
| 0.9 | 6.40 | 6.32 | 5.85 | 0.09 | 0.00 | 0.00 | 0.00 | 0.00 | 2.488 | 0.000 | 0.00 | 18.2 |
| 1.0 | 6.47 | 6.39 | 5.91 | 0.09 | 0.00 | 0.00 | 0.00 | 0.00 | 2.501 | 0.000 | 0.00 | 18.4 |
| 1.1 | 6.56 | 6.47 | 5.98 | 0.09 | 0.00 | 0.00 | 0.00 | 0.00 | 2.517 | 0.000 | 0.00 | 18.6 |
| 1.2 | 6.66 | 6.56 | 6.06 | 0.09 | 0.00 | 0.00 | 0.00 | 0.00 | 2.536 | 0.000 | 0.00 | 18.9 |
| 1.3 | 6.79 | 6.68 | 6.17 | 0.09 | 0.00 | 0.00 | 0.00 | 0.00 | 2.558 | 0.000 | 0.00 | 19.2 |
| 1.4 | 6.95 | 6.81 | 6.30 | 0.09 | 0.00 | 0.00 | 0.00 | 0.00 | 2.586 | 0.000 | 0.00 | 19.5 |
| 1.5 | 7.16 | 6.98 | 6.46 | 0.08 | 0.00 | 0.00 | 0.00 | 0.00 | 2.621 | 0.000 | 0.00 | 20.0 |
| 1.6 | 7.47 | 7.21 | 6.71 | 0.04 | 0.00 | 0.00 | 0.00 | 0.00 | 2.670 | 0.000 | 0.00 | 20.7 |
| 1.7 | 7.95 | 7.52 | 7.07 | -0.03 | 0.23 | 0.01 | 0.13 | -0.17 | 2.741 | 0.022 | 0.38 | 21.6 |
| 1.8 | 8.33 | 8.01 | 7.47 | 0.16 | 0.56 | 0.02 | 0.30 | -0.40 | 2.818 | 0.052 | 0.95 | 22.7 |
| 1.9 | 8.95 | 9.40 | 8.37 | 0.87 | 1.75 | 0.72 | 1.85 | 0.36 | 2.994 | 0.240 | 4.63 | 25.2 |
| 2.0 | 8.53 | 8.57 | 7.37 | 0.41 | 1.91 | 1.97 | 1.73 | -0.14 | 2.875 | 0.325 | 6.60 | 23.9 |
| 2.1 | 8.48 | 8.46 | 7.33 | 0.73 | 2.96 | 2.31 | 2.30 | 0.36 | 2.878 | 0.438 | 9.32 | 24.3 |
| 2.2 | 6.95 | 7.62 | 6.21 | -0.14 | 3.42 | 3.26 | 2.72 | 0.58 | 2.695 | 0.582 | 12.97 | 23.0 |
| 2.3 | 6.59 | 6.72 | 5.89 | -0.07 | 2.79 | 2.84 | 2.12 | 0.23 | 2.579 | 0.501 | 11.67 | 21.0 |
| 2.4 | 6.66 | 7.38 | 6.18 | 0.02 | 2.89 | 2.97 | 2.07 | 0.12 | 2.644 | 0.500 | 12.16 | 21.8 |
| 2.5 | 6.27 | 6.59 | 6.00 | 0.21 | 2.44 | 3.63 | 1.99 | 0.09 | 2.561 | 0.524 | 13.29 | 21.0 |
| 2.6 | 6.68 | 6.52 | 6.12 | 0.30 | 2.41 | 2.66 | 1.63 | 0.37 | 2.575 | 0.433 | 11.42 | 20.6 |
| 2.7 | 6.72 | 6.77 | 6.61 | 0.06 | 2.90 | 3.05 | 1.71 | 0.58 | 2.633 | 0.485 | 13.27 | 21.7 |
| 2.8 | 6.58 | 6.14 | 7.23 | -0.35 | 3.13 | 3.48 | 3.19 | -0.05 | 2.652 | 0.616 | 17.48 | 22.7 |
| 2.9 | 5.72 | 5.30 | 6.16 | 0.03 | 2.99 | 2.90 | 2.40 | 0.18 | 2.459 | 0.562 | 16.53 | 20.0 |
| 3.0 | 5.84 | 5.69 | 6.56 | 0.04 | 2.39 | 2.37 | 2.68 | 0.29 | 2.506 | 0.495 | 15.05 | 20.0 |
| 3.1 | 5.74 | 5.62 | 6.19 | -0.18 | 2.38 | 1.85 | 3.47 | 0.32 | 2.473 | 0.519 | 16.31 | 19.8 |
| 3.2 | 5.77 | 6.09 | 5.31 | -0.15 | 1.86 | 1.89 | 3.05 | 0.14 | 2.438 | 0.465 | 15.09 | 19.1 |
| 3.3 | 6.43 | 6.48 | 5.37 | -0.05 | 1.66 | 1.67 | 2.81 | 0.09 | 2.502 | 0.408 | 13.66 | 19.7 |
| 3.4 | 6.88 | 7.07 | 4.42 | -0.08 | 1.93 | 1.91 | 2.63 | 0.10 | 2.512 | 0.429 | 14.78 | 19.9 |
| 3.5 | 7.06 | 7.27 | 5.36 | -0.01 | 2.16 | 2.27 | 1.72 | 0.26 | 2.593 | 0.395 | 14.02 | 20.5 |
| 3.6 | 7.62 | 8.03 | 5.84 | -0.23 | 2.10 | 2.31 | 1.77 | 0.20 | 2.703 | 0.381 | 13.91 | 21.9 |
| 3.7 | 8.00 | 7.11 | 6.58 | -0.15 | 3.36 | 4.10 | 1.96 | 0.11 | 2.749 | 0.571 | 21.43 | 23.6 |
| 3.8 | 7.11 | 6.81 | 6.77 | -0.08 | 4.05 | 5.16 | 2.67 | 0.02 | 2.725 | 0.727 | 28.01 | 24.4 |
| 3.9 | 7.03 | 6.27 | 6.91 | 0.13 | 3.30 | 3.36 | 2.70 | 0.03 | 2.660 | 0.587 | 23.18 | 22.6 |
| 4.0 | 7.07 | 6.24 | 7.23 | -0.08 | 3.83 | 3.38 | 3.96 | 0.07 | 2.706 | 0.688 | 27.90 | 23.8 |
| 4.1 | 6.98 | 6.87 | 6.34 | -0.20 | 3.55 | 3.21 | 4.46 | 0.01 | 2.685 | 0.696 | 28.93 | 23.7 |
| 4.2 | 7.70 | 7.75 | 6.21 | -0.04 | 3.56 | 3.54 | 4.30 | 0.04 | 2.773 | 0.685 | 29.14 | 24.7 |
| 4.3 | 7.49 | 7.77 | 6.00 | -0.01 | 4.43 | 4.58 | 4.56 | 0.08 | 2.783 | 0.813 | 35.42 | 25.7 |
| 4.4 | 8.01 | 7.50 | 4.86 | -0.43 | 4.40 | 5.22 | 5.40 | 0.11 | 2.759 | 0.907 | 40.46 | 26.5 |
| 4.5 | 8.53 | 7.94 | 5.02 | -0.43 | 5.88 | 5.37 | 4.74 | -0.07 | 2.837 | 0.940 | 42.86 | 27.2 |
| 4.6 | 7.58 | 7.39 | 4.97 | -0.05 | 6.71 | 6.27 | 4.84 | -0.14 | 2.789 | 1.065 | 49.64 | 27.8 |
| 4.7 | 7.08 | 7.14 | 4.33 | 0.10 | 6.80 | 6.51 | 5.37 | -0.21 | 2.735 | 1.139 | 54.25 | 28.2 |
| 4.8 | 7.14 | 6.85 | 3.62 | 0.08 | 7.02 | 6.53 | 4.55 | -0.02 | 2.673 | 1.129 | 54.91 | 27.4 |
| 4.9 | 7.19 | 7.11 | 3.59 | 0.15 | 7.73 | 7.27 | 4.46 | 0.05 | 2.718 | 1.194 | 59.28 | 28.3 |
| 5.0 | 6.70 | 6.78 | 3.23 | 0.14 | 8.69 | 8.75 | 3.85 | 0.03 | 2.701 | 1.313 | 66.56 | 28.9 |
| 5.1 | 5.59 | 5.43 | 4.22 | -0.04 | 10.27 | 9.70 | 3.34 | 0.17 | 2.680 | 1.450 | 74.93 | 30.3 |
| 5.2 | 3.94 | 3.71 | 4.38 | 0.02 | 10.36 | 9.63 | 4.03 | 0.11 | 2.546 | 1.572 | 82.87 | 31.6 |
| 5.3 | 2.42 | 2.87 | 4.33 | -0.14 | 9.98 | 9.08 | 4.23 | 0.31 | 2.409 | 1.611 | 86.54 | 31.8 |
| 5.4 | 1.01 | 1.80 | 4.23 | -0.01 | 9.00 | 9.14 | 4.41 | 0.03 | 2.261 | 1.663 | 90.99 | 32.5 |
| 5.5 | 0.78 | 1.46 | 3.88 | 0.08 | 8.28 | 7.80 | 4.68 | 0.20 | 2.151 | 1.608 | 89.64 | 31.5 |
| 5.6 | 0.87 | 1.49 | 3.72 | -0.12 | 7.86 | 8.04 | 5.24 | 0.24 | 2.163 | 1.628 | 92.42 | 31.9 |
| 5.7 | 0.17 | 0.62 | 3.50 | -0.24 | 7.93 | 7.48 | 4.76 | -0.01 | 2.038 | 1.650 | 95.32 | 32.2 |
| 5.8 | -0.90 | 0.25 | 3.08 | -0.09 | 7.38 | 7.10 | 4.99 | 0.20 | 1.917 | 1.692 | 99.49 | 33.2 |
| 5.9 | -1.09 | -0.45 | 2.84 | -0.05 | 5.95 | 6.93 | 4.73 | 0.07 | 1.777 | 1.651 | 98.72 | 32.9 |
| 6.0 | -1.01 | -0.88 | 2.41 | -0.19 | 5.10 | 5.63 | 4.56 | 0.08 | 1.624 | 1.569 | 95.42 | 31.9 |
| 6.1 | -0.76 | -0.71 | 2.27 | 0.02 | 4.63 | 5.00 | 4.34 | 0.02 | 1.570 | 1.483 | 91.67 | 30.1 |
| 6.2 | -0.32 | -0.41 | 2.44 | -0.18 | 4.21 | 4.67 | 3.96 | 0.16 | 1.563 | 1.369 | 86.04 | 27.5 |
| 6.3 | -0.12 | -0.39 | 2.77 | -0.22 | 3.91 | 4.54 | 4.07 | -0.11 | 1.581 | 1.320 | 84.27 | 26.7 |
| 6.4 | 0.48 | -0.20 | 2.57 | -0.11 | 3.97 | 3.95 | 4.29 | 0.01 | 1.601 | 1.271 | 82.45 | 25.1 |
| 6.5 | 0.10 | -0.15 | 2.13 | -0.25 | 3.99 | 3.88 | 4.14 | -0.03 | 1.542 | 1.298 | 85.54 | 25.5 |
| 6.6 | 0.20 | 0.08 | 2.34 | -0.20 | 3.80 | 3.57 | 3.80 | -0.16 | 1.533 | 1.215 | 81.26 | 23.7 |
| 6.7 | 0.13 | 0.17 | 2.43 | -0.28 | 3.58 | 3.39 | 4.00 | -0.08 | 1.530 | 1.196 | 81.22 | 23.4 |
| 6.8 | 0.12 | 0.20 | 2.18 | -0.13 | 3.38 | 3.27 | 3.87 | -0.40 | 1.489 | 1.177 | 81.15 | 22.7 |
| 6.9 | 0.31 | 0.54 | 2.02 | -0.02 | 3.43 | 3.41 | 4.04 | -0.17 | 1.534 | 1.181 | 82.59 | 22.2 |
| 7.0 | 0.35 | 0.51 | 2.13 | 0.07 | 3.11 | 3.10 | 3.69 | -0.20 | 1.491 | 1.107 | 78.53 | 20.7 |
| 7.1 | 0.39 | 0.61 | 2.42 | 0.19 | 3.03 | 3.11 | 3.75 | -0.06 | 1.521 | 1.084 | 77.97 | 20.4 |
| 7.2 | 0.36 | 0.42 | 1.98 | 0.01 | 3.14 | 3.05 | 4.19 | 0.06 | 1.500 | 1.153 | 84.16 | 21.7 |
| 7.3 | 0.48 | 0.70 | 1.56 | 0.10 | 2.70 | 2.84 | 3.98 | -0.22 | 1.452 | 1.093 | 80.88 | 19.7 |
| 7.4 | 0.61 | 0.73 | 1.64 | 0.14 | 2.73 | 2.91 | 3.77 | -0.11 | 1.464 | 1.072 | 80.43 | 19.2 |
| 7.5 | 0.83 | 0.85 | 1.63 | 0.11 | 2.61 | 2.82 | 3.68 | 0.01 | 1.472 | 1.031 | 78.38 | 18.1 |
| 7.6 | 1.08 | 0.94 | 1.73 | 0.16 | 2.70 | 2.96 | 3.47 | -0.06 | 1.506 | 1.010 | 77.81 | 17.6 |
| 7.7 | 1.24 | 0.93 | 1.62 | 0.11 | 2.97 | 3.02 | 3.53 | 0.11 | 1.529 | 1.036 | 80.86 | 18.2 |
| 7.8 | 0.86 | 0.73 | 1.68 | -0.11 | 3.38 | 3.23 | 3.64 | 0.04 | 1.529 | 1.117 | 88.28 | 20.2 |
| 7.9 | 0.75 | 0.69 | 1.72 | -0.10 | 3.20 | 3.01 | 3.50 | -0.09 | 1.493 | 1.084 | 86.80 | 19.5 |
| 8.0 | 0.48 | 0.70 | 1.52 | 0.08 | 3.10 | 3.11 | 3.74 | -0.10 | 1.472 | 1.126 | 91.27 | 20.5 |
| 8.1 | 0.24 | 0.20 | 1.25 | 0.08 | 2.92 | 2.85 | 3.53 | -0.01 | 1.363 | 1.137 | 93.33 | 21.3 |
| 8.2 | 0.18 | 0.24 | 1.26 | 0.12 | 2.58 | 2.66 | 3.38 | -0.01 | 1.321 | 1.088 | 90.42 | 20.2 |
| 8.3 | 0.24 | 0.28 | 1.10 | 0.03 | 2.45 | 2.46 | 3.24 | 0.08 | 1.287 | 1.056 | 88.83 | 19.3 |
| 8.4 | 0.33 | 0.42 | 1.03 | 0.09 | 2.35 | 2.33 | 3.11 | -0.02 | 1.276 | 1.018 | 86.64 | 18.2 |
| 8.5 | 0.26 | 0.51 | 1.18 | 0.06 | 2.07 | 2.18 | 3.05 | 0.13 | 1.259 | 0.965 | 83.16 | 17.1 |
| 8.6 | 0.60 | 0.54 | 1.18 | -0.01 | 1.88 | 2.12 | 2.84 | 0.14 | 1.262 | 0.904 | 78.76 | 15.1 |
| 8.7 | 0.65 | 0.64 | 1.26 | -0.06 | 1.84 | 2.01 | 2.83 | 0.09 | 1.271 | 0.875 | 77.19 | 14.3 |
| 8.8 | 0.88 | 0.78 | 1.25 | -0.05 | 1.85 | 2.00 | 2.78 | 0.05 | 1.299 | 0.849 | 75.75 | 13.5 |
| 8.9 | 0.91 | 0.80 | 1.35 | -0.08 | 1.98 | 2.00 | 2.72 | 0.02 | 1.318 | 0.846 | 76.35 | 13.5 |
| 9.0 | 0.96 | 0.88 | 1.48 | -0.05 | 1.96 | 2.13 | 3.04 | 0.03 | 1.364 | 0.871 | 79.42 | 14.0 |
| 9.1 | 1.00 | 0.68 | 1.26 | -0.03 | 1.90 | 2.03 | 2.90 | 0.03 | 1.315 | 0.866 | 79.87 | 13.9 |
| 9.2 | 0.91 | 0.67 | 1.15 | -0.06 | 1.94 | 1.77 | 2.79 | 0.03 | 1.277 | 0.848 | 79.10 | 13.5 |
| 9.3 | 0.95 | 0.92 | 1.23 | -0.05 | 1.89 | 1.62 | 2.69 | -0.02 | 1.293 | 0.799 | 75.30 | 12.2 |
| 9.4 | 1.01 | 1.12 | 1.26 | -0.02 | 1.81 | 1.73 | 2.65 | -0.03 | 1.319 | 0.781 | 74.43 | 11.8 |
| 9.5 | 1.09 | 1.07 | 1.34 | -0.05 | 1.82 | 1.79 | 2.66 | -0.01 | 1.335 | 0.783 | 75.35 | 11.9 |
| 9.6 | 1.10 | 1.14 | 1.33 | -0.03 | 1.77 | 1.79 | 2.68 | -0.06 | 1.339 | 0.776 | 75.53 | 11.7 |
| 9.7 | 1.15 | 1.16 | 1.28 | -0.03 | 1.84 | 1.80 | 2.79 | -0.05 | 1.351 | 0.793 | 77.99 | 12.1 |
| 9.8 | 1.15 | 1.15 | 1.10 | 0.08 | 1.85 | 1.76 | 2.80 | 0.00 | 1.333 | 0.802 | 79.62 | 12.3 |
| 9.9 | 1.08 | 1.14 | 0.94 | 0.02 | 1.83 | 1.84 | 2.80 | 0.03 | 1.314 | 0.821 | 82.35 | 12.7 |
| 10.0 | 1.14 | 1.12 | 0.94 | 0.02 | 1.74 | 1.84 | 2.60 | -0.01 | 1.301 | 0.791 | 80.21 | 12.0 |
| 10.1 | 1.18 | 1.09 | 0.87 | 0.07 | 1.73 | 1.76 | 2.54 | 0.02 | 1.287 | 0.781 | 79.97 | 11.8 |
| 10.2 | 1.20 | 1.18 | 0.86 | -0.01 | 1.74 | 1.69 | 2.41 | 0.09 | 1.286 | 0.757 | 78.24 | 11.3 |
| 10.3 | 1.27 | 1.19 | 0.86 | -0.07 | 1.73 | 1.68 | 2.32 | 0.04 | 1.287 | 0.742 | 77.45 | 11.0 |
| 10.4 | 1.33 | 1.27 | 0.89 | -0.06 | 1.73 | 1.64 | 2.23 | 0.02 | 1.297 | 0.719 | 75.81 | 10.6 |
| 10.5 | 1.37 | 1.32 | 0.98 | -0.07 | 1.76 | 1.69 | 2.20 | -0.02 | 1.317 | 0.715 | 76.05 | 10.5 |
| 10.6 | 1.35 | 1.38 | 0.95 | -0.05 | 1.81 | 1.66 | 2.10 | -0.02 | 1.313 | 0.707 | 75.92 | 10.3 |
| 10.7 | 1.34 | 1.42 | 1.04 | -0.06 | 1.77 | 1.72 | 2.06 | -0.07 | 1.325 | 0.698 | 75.73 | 10.2 |
| 10.8 | 1.36 | 1.43 | 1.03 | -0.01 | 1.78 | 1.73 | 1.97 | -0.08 | 1.323 | 0.691 | 75.59 | 10.0 |
| 10.9 | 1.35 | 1.45 | 1.14 | 0.02 | 1.78 | 1.75 | 1.92 | -0.07 | 1.332 | 0.681 | 75.22 | 9.8 |
| 11.0 | 1.41 | 1.52 | 1.24 | 0.04 | 1.78 | 1.79 | 1.91 | -0.03 | 1.357 | 0.673 | 75.02 | 9.7 |
| 11.1 | 1.41 | 1.46 | 1.27 | 0.03 | 1.80 | 1.84 | 1.97 | -0.03 | 1.361 | 0.687 | 77.34 | 10.0 |
| 11.2 | 1.41 | 1.45 | 1.25 | 0.04 | 1.84 | 1.89 | 1.91 | -0.03 | 1.359 | 0.691 | 78.49 | 10.1 |
| 11.3 | 1.41 | 1.43 | 1.35 | 0.05 | 1.89 | 1.88 | 1.87 | -0.02 | 1.367 | 0.688 | 78.75 | 10.0 |
| 11.4 | 1.36 | 1.43 | 1.44 | 0.05 | 1.88 | 1.92 | 1.91 | 0.01 | 1.375 | 0.692 | 80.00 | 10.1 |
| 11.5 | 1.35 | 1.40 | 1.48 | 0.03 | 1.88 | 1.91 | 1.92 | 0.02 | 1.374 | 0.691 | 80.59 | 10.1 |
| 11.6 | 1.34 | 1.37 | 1.54 | 0.02 | 1.87 | 1.92 | 2.00 | 0.02 | 1.380 | 0.699 | 82.21 | 10.3 |
| 12.0 | 1.36 | 1.42 | 1.71 | 0.03 | 1.69 | 1.76 | 2.17 | 0.02 | 1.396 | 0.671 | 81.66 | 9.8 |
| 12.5 | 1.55 | 1.55 | 1.31 | 0.00 | 2.01 | 1.95 | 2.55 | 0.04 | 1.430 | 0.758 | 96.09 | 11.8 |
| 13.0 | 1.32 | 1.29 | 0.98 | -0.02 | 1.91 | 2.00 | 2.29 | 0.01 | 1.338 | 0.771 | 101.60 | 11.8 |
| 13.5 | 1.28 | 1.35 | 1.07 | -0.04 | 1.81 | 1.81 | 1.95 | 0.02 | 1.316 | 0.705 | 96.49 | 10.2 |
| 14.0 | 1.58 | 1.51 | 1.32 | 0.01 | 1.85 | 1.86 | 2.02 | 0.02 | 1.393 | 0.686 | 97.33 | 10.1 |
| 14.5 | 1.64 | 1.66 | 1.40 | -0.01 | 2.23 | 2.17 | 2.33 | 0.05 | 1.466 | 0.765 | 112.38 | 12.1 |
| 15.0 | 1.28 | 1.25 | 1.04 | -0.06 | 2.42 | 2.42 | 2.58 | -0.03 | 1.402 | 0.882 | 134.14 | 14.4 |
| 15.5 | 0.97 | 0.90 | 0.75 | 0.02 | 2.57 | 2.41 | 2.44 | -0.02 | 1.322 | 0.935 | 146.95 | 15.6 |
| 16.0 | 0.76 | 0.84 | 0.58 | 0.02 | 2.25 | 2.31 | 2.39 | 0.01 | 1.256 | 0.923 | 149.63 | 15.5 |
| 16.5 | 0.76 | 0.76 | 0.52 | 0.00 | 2.18 | 2.27 | 2.29 | 0.03 | 1.230 | 0.913 | 152.76 | 15.3 |
| 17.0 | 0.84 | 0.62 | 0.34 | -0.03 | 2.18 | 2.17 | 2.17 | 0.05 | 1.194 | 0.910 | 156.80 | 15.5 |
| 17.5 | 0.46 | 0.54 | 0.35 | -0.01 | 2.28 | 2.17 | 2.16 | -0.01 | 1.162 | 0.948 | 168.19 | 16.6 |
| 18.0 | 0.31 | 0.39 | 0.12 | -0.01 | 2.24 | 2.30 | 2.16 | -0.06 | 1.123 | 0.994 | 181.43 | 18.3 |
| 18.5 | 0.20 | 0.11 | -0.04 | 0.02 | 2.25 | 2.27 | 2.03 | -0.01 | 1.066 | 1.023 | 191.87 | 19.9 |
| 19.0 | 0.00 | -0.06 | -0.15 | 0.03 | 2.15 | 2.05 | 1.74 | -0.01 | 0.978 | 1.012 | 194.94 | 20.9 |
| 19.5 | -0.19 | -0.20 | -0.20 | -0.03 | 1.90 | 1.85 | 1.76 | 0.03 | 0.908 | 1.011 | 199.81 | 22.1 |
| 20.0 | -0.30 | -0.33 | -0.28 | 0.02 | 1.67 | 1.61 | 1.50 | 0.00 | 0.812 | 0.982 | 198.98 | 23.5 |
| 20.5 | -0.33 | -0.35 | -0.33 | -0.01 | 1.49 | 1.39 | 1.29 | 0.00 | 0.739 | 0.939 | 195.19 | 24.4 |
| 21.0 | -0.36 | -0.28 | -0.22 | -0.04 | 1.23 | 1.19 | 1.07 | -0.01 | 0.676 | 0.861 | 183.31 | 23.8 |
| 21.5 | -0.19 | -0.18 | -0.10 | 0.00 | 1.11 | 1.11 | 1.02 | 0.00 | 0.684 | 0.791 | 172.40 | 20.9 |
| 22.0 | -0.14 | -0.16 | -0.05 | 0.00 | 1.10 | 1.10 | 1.02 | -0.03 | 0.695 | 0.773 | 172.43 | 19.9 |
| 22.5 | -0.17 | -0.21 | -0.06 | 0.02 | 1.08 | 1.04 | 0.97 | 0.00 | 0.669 | 0.770 | 175.67 | 20.8 |
| 23.0 | -0.22 | -0.19 | -0.05 | 0.00 | 0.85 | 0.89 | 0.88 | 0.01 | 0.605 | 0.721 | 168.00 | 21.9 |
| 23.5 | -0.14 | -0.16 | 0.00 | -0.01 | 0.78 | 0.78 | 0.86 | 0.00 | 0.598 | 0.677 | 161.16 | 20.8 |
| 24.0 | -0.08 | -0.08 | -0.12 | 0.00 | 0.71 | 0.72 | 0.81 | 0.01 | 0.574 | 0.650 | 158.12 | 20.8 |

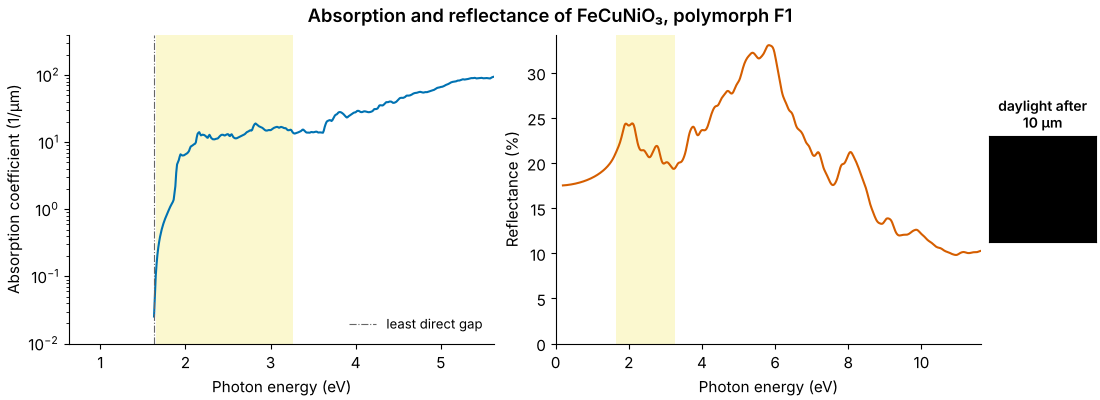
Ordering F1-1 (P21/m). The absorption coefficient of the mean permittivity (left), and the reflectance face on as a mean over polarisations, smoothed by 0.05 eV (middle), moved up by 0.74 eV to HSE06's gap. Yellow marks the visible range. The square is the colour of daylight after 10 µm of the crystal, with no loss to reflection.

Daylight that has passed 10 µm of the crystal has the CIELAB coordinates L* 0, a* 0, b* 0, which is black. With no shift it has L* 0, a* 0, b* 0, which is black. Daylight and the eye are the CIE's standards, D65 and the observer of 1931.

These are the most prominent peaks of the mean ε₂ between bands below 12 eV, after smoothing by 0.1 eV. The shares are those of the transitions within 0.25 eV of each, by the shells on which they start and end.

| Energy (eV) | ε₂ | Largest shares |
| --- | --- | --- |
| 2.82 | 2.83 | Cu d → Fe d 64% and O p → Fe d 13% |
| 5.22 | 7.80 | Cu d → Cu p 15%, Cu d → O p 11% and Cu d → Fe d 11% |

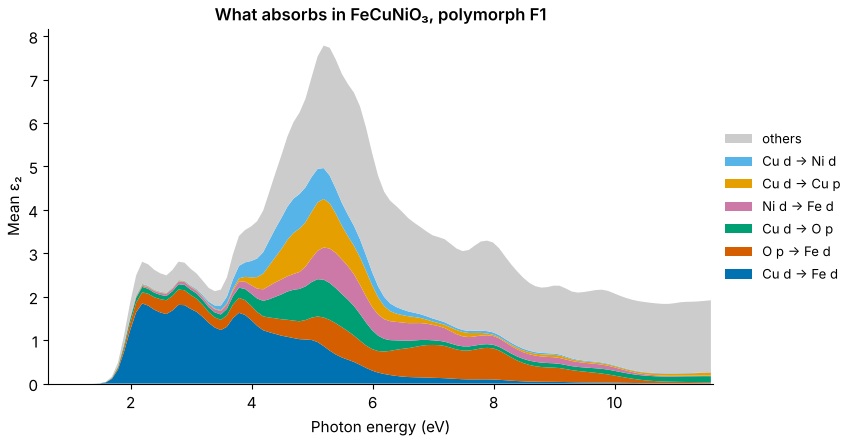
Ordering F1-1 (P21/m). The mean ε₂, moved up by 0.74 eV to HSE06's gap, smoothed by 0.1 eV and split by the shells on which its transitions start and end. The shares are those at the coarser mesh's points, by the states' weights in the atoms' spheres.

#### Energy loss and films

A fast electron loses energy in proportion to −Im(1/ε), which peaks at a plasmon, where ε₁ passes through zero. A peak at which ε₁ stays far from zero comes from transitions between bands, and the main plasmon can lie above the range shown. Local fields, which are left out, move such peaks, and transitions above 30 eV count here only by their static part. The curve is highest near the end of its range, and isn't reliable there, since local fields can damp such a rise strongly and the calculated bands are running out.

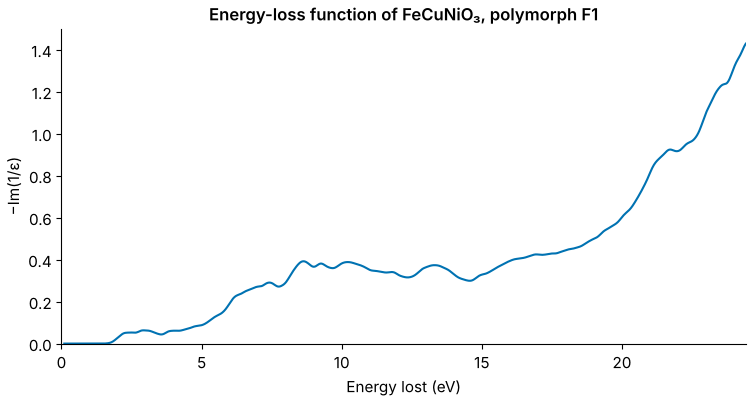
Ordering F1-1 (P21/m). The loss function of the mean permittivity, as fast electrons would see it at small angles, moved up by 0.74 eV to HSE06's gap, smoothed by 0.1 eV.

A free-standing film of thickness d passes the share |(1 − r²) e^(iδ) / (1 − r² e^(2iδ))|² of the light, with r = (√ε − 1)/(√ε + 1) and δ = 2π √ε d/λ. The table gives it in %, for the mean permittivity.

| Wavelength (nm) | 50 nm | 200 nm | 1000 nm |
| --- | --- | --- | --- |
| 193 | 1.3 | 0.0 | 0.0 |
| 248 | 2.2 | 0.0 | 0.0 |
| 355 | 32.5 | 3.9 | 0.0 |
| 405 | 26.6 | 2.3 | 0.0 |
| 486 | 29.1 | 5.4 | 0.0 |
| 589 | 27.5 | 9.6 | 0.0 |
| 656 | 32.7 | 32.8 | 2.0 |
| 1064 | 65.6 | 97.4 | 64.2 |
| 1550 | 80.1 | 53.1 | 73.7 |
| 2500 | 91.2 | 51.8 | 98.5 |

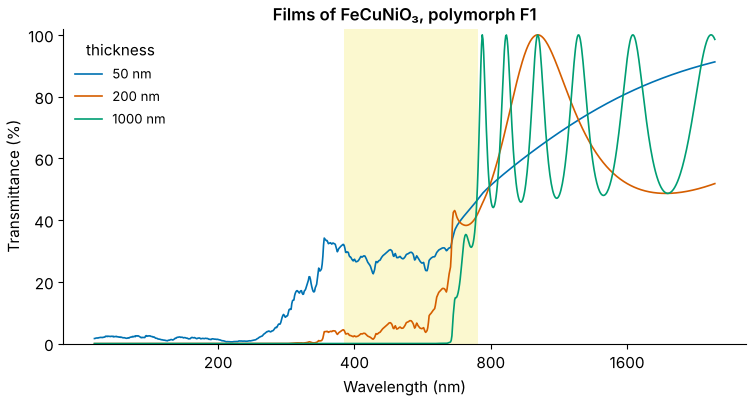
Ordering F1-1 (P21/m). The transmittance of free-standing films of fine grains, with their interference fringes, moved up by 0.74 eV to HSE06's gap. Yellow marks the visible range.

#### Refractive index

Under the gap the principal indices are the roots of the tensor's eigenvalues, and the birefringence is the greatest less the least. The lattice's part, which lowers the index in the infrared, is left out.

| Wavelength (nm) | Least | Middle | Greatest | Mean | Birefringence |
| --- | --- | --- | --- | --- | --- |
| 1064 | 2.453 | 2.555 | 2.576 | 2.528 | 0.123 |
| 1550 | 2.405 | 2.503 | 2.520 | 2.476 | 0.115 |
| 2500 | 2.382 | 2.479 | 2.494 | 2.452 | 0.111 |
| 5000 | 2.373 | 2.468 | 2.483 | 2.441 | 0.110 |

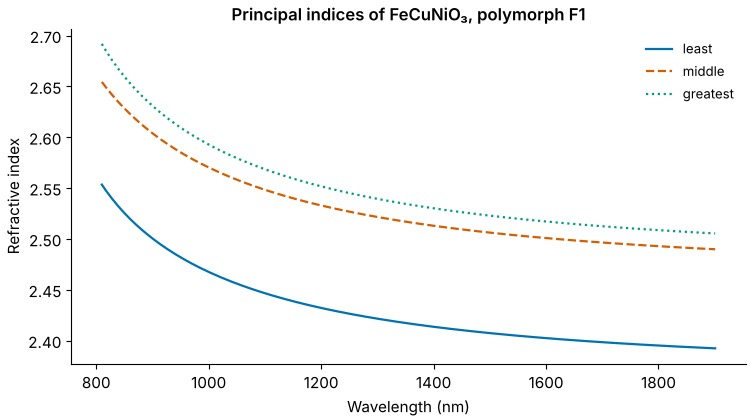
Ordering F1-1 (P21/m). The three principal refractive indices where the crystal doesn't absorb by direct transitions, moved up by 0.74 eV to HSE06's gap. The lattice's part is left out.

Up to 1.22 eV the mean permittivity fits Sellmeier's form n² = 4.1428 + 1.8030 λ²/(λ² − 0.22562), with λ in µm, and misses by 2.7e-04 as a root mean square. From it come the group index, n − λ dn/dλ, and the dispersion of the group velocity, λ³/(2πc²) d²n/dλ². The lattice's part, which turns the dispersion negative in the infrared, is left out.

| Wavelength (nm) | Index | Group index | Dispersion (fs²/mm) |
| --- | --- | --- | --- |
| 1064 | 2.529 | 2.750 | 1632 |
| 1550 | 2.476 | 2.560 | 773 |
| 2500 | 2.452 | 2.481 | 397 |

#### As a solar absorber

A film of thickness d with a mirror behind it absorbs the share 1 − exp(−2αd) of each energy in the standard spectrum AM1.5G (ASTM G173, 1000 W/m²), which gives its short-circuit current J. Its dark current is taken as the emission of a perfect absorber with its gap of 1.5865 eV, without spin–orbit coupling, at 300 K: J₀ = 2πq (kT)³ (x² + 2x + 2) exp(−x)/(h³c²) = 2.37e-21 mA/cm², with q the electron's charge and x the gap over kT. So a weak edge lowers the current, and isn't allowed to raise the open-circuit voltage, V = kT ln(J/J₀ + 1)/q. The efficiency is the greatest power on the diode's curve, J × V × the fill factor, over the sunlight's. All the sunlight above the gap would give 26.0 mA/cm² and 30.8%, which is Shockley and Queisser's limit. Defects, reflection and transport are left out.

| Thickness (nm) | J (mA/cm²) | Share of the light above the gap (%) | V (V) | Fill factor | Efficiency (%) |
| --- | --- | --- | --- | --- | --- |
| 50 | 11.98 | 46 | 1.292 | 0.903 | 14.0 |
| 100 | 16.03 | 62 | 1.299 | 0.904 | 18.8 |
| 200 | 18.60 | 72 | 1.303 | 0.904 | 21.9 |
| 500 | 20.69 | 80 | 1.306 | 0.904 | 24.4 |
| 1000 | 22.13 | 85 | 1.308 | 0.904 | 26.2 |
| 2000 | 23.25 | 90 | 1.309 | 0.904 | 27.5 |
| 5000 | 24.07 | 93 | 1.310 | 0.904 | 28.5 |

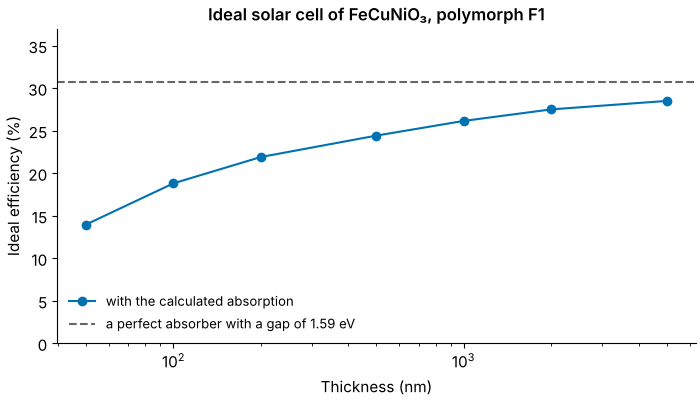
Ordering F1-1 (P21/m). An ideal solar cell's efficiency against the film's thickness, with two passes of the light and a perfect absorber's dark current.

#### Error bars

Each value was found again from the coarser mesh's spectrum, and with the gap raised by its own error bar. Its error bar is the root of the sum of the two changes' squares. That covers the sampling of the Brillouin zone alone. The last column has each value with r²SCAN+rVV10+U's own gap, and so shows how much it hangs on the functional. Neither covers excitons, local fields or the lattice's motion.

|  | Finer mesh | Coarser mesh | Gap raised by its error bar | ± | With no shift |
| --- | --- | --- | --- | --- | --- |
| Mean electronic permittivity after the shift | 5.945 | 5.982 | 5.919 | 0.045 | 6.874 |
| Least principal permittivity | 5.615 | 5.649 | 5.591 | 0.042 | 6.450 |
| Greatest principal permittivity | 6.145 | 6.185 | 6.117 | 0.049 | 7.141 |
| Mean index at 1064 nm | 2.5282 | 2.5342 | 2.5198 | 0.0103 | – |
| Birefringence at 1064 nm without local fields | 0.1230 | 0.1251 | 0.1219 | 0.0024 | – |
| Energy at which absorption first reaches 1 per µm (eV) | 1.807 | 1.822 | 1.832 | 0.029 | 1.130 |
| Absorption 0.5 eV above the least direct gap (1/µm) | 11.49 | 9.37 | 11.73 | 2.14 | 7.30 |
| Absorption 1 eV above the least direct gap (1/µm) | 11.91 | 13.37 | 12.05 | 1.47 | 8.35 |
| Ideal solar efficiency of a 500 nm film (%) | 24.43 | 23.76 | 24.08 | 0.75 | 23.44 |
| Ideal solar efficiency of a 2 µm film (%) | 27.51 | 27.35 | 27.12 | 0.42 | 25.65 |
| Solar limit of a perfect absorber with the same gap (%) | 30.78 | 30.78 | 30.30 | 0.49 | 27.06 |
| Reflectance at 589 nm (%) | 24.45 | 24.14 | 24.31 | 0.33 | 21.54 |

The error bar of HSE06's gaps is the 0.0274 eV between its two meshes, and covers the mesh alone.

### Means over the orderings

The weights are scaled to add to one: 0.721 and 0.279. The spread is the weighted standard deviation, and the error bar is the weighted mean of the orderings' own.

|  | F1-4 (C2) | F1-1 (P21/m) | Weighted mean | Spread |
| --- | --- | --- | --- | --- |
| Gap in r²SCAN+rVV10+U (eV) | 0.76 | 0.85 | 0.78 | 0.04 |
| Least direct gap in r²SCAN+rVV10+U (eV) | 0.80 | 0.89 | 0.82 | 0.04 |
| Gap in HSE06 (eV) | 1.52 | 1.59 | 1.54 ± 0.10 | 0.03 |
| Least direct gap after the shift (eV) | 1.57 | 1.63 | 1.58 ± 0.10 | 0.03 |
| Mean electronic permittivity after the shift | 5.90 | 5.95 | 5.91 ± 0.28 | 0.02 |
| Most that the missing bands could add to it, by the sum rule | 1.53 | 1.64 | 1.56 | 0.05 |
| Least principal permittivity | 5.56 | 5.62 | 5.58 ± 0.13 | 0.02 |
| Greatest principal permittivity | 6.09 | 6.15 | 6.11 ± 0.36 | 0.02 |
| Mean permittivity with no shift | 6.93 | 6.87 | 6.91 | 0.02 |
| Mean index at 1064 nm | 2.544 | 2.528 | 2.540 ± 0.088 | 0.007 |
| Birefringence at 1064 nm without local fields | 0.119 | 0.123 | 0.120 ± 0.053 | 0.002 |
| Energy at which absorption first reaches 1 per µm (eV) | 1.57 | 1.81 | 1.63 ± 0.10 | 0.11 |
| Absorption 0.5 eV above the least direct gap (1/µm) | 6.4 | 11.5 | 7.8 ± 3.5 | 2.3 |
| Absorption 1 eV above the least direct gap (1/µm) | 5.6 | 11.9 | 7.4 ± 3.3 | 2.8 |
| Ideal solar efficiency of a 500 nm film (%) | 29.8 | 24.4 | 28.3 ± 1.5 | 2.4 |
| Ideal solar efficiency of a 2 µm film (%) | 30.1 | 27.5 | 29.4 ± 1.4 | 1.2 |
| Solar limit of a perfect absorber with the same gap (%) | 31.8 | 30.8 | 31.5 ± 1.5 | 0.5 |
| Reflectance at 589 nm (%) | 22.6 | 24.4 | 23.1 ± 1.4 | 0.8 |

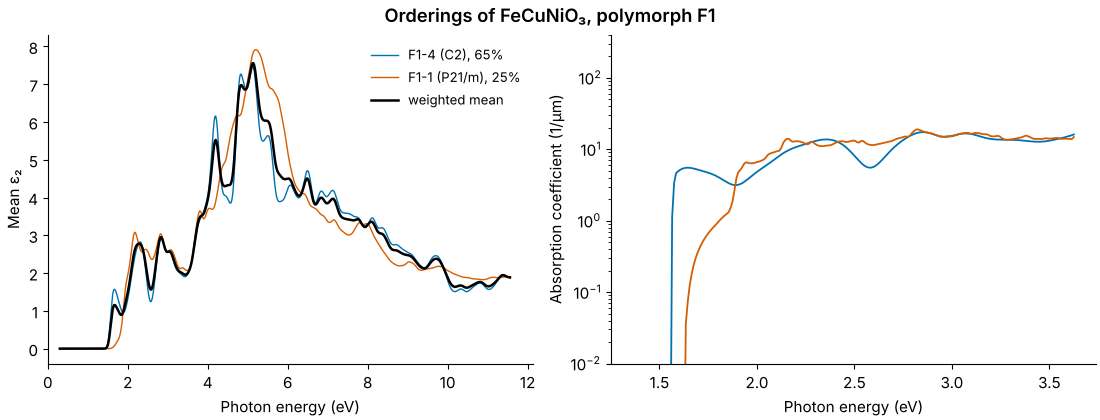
The mean ε₂ of each ordering, with the weight that it stands for at 300 K, and their weighted mean, smoothed by 0.05 eV (left), and each one's absorption near its edge (right). Any shift is each ordering's own.

### Limits

HSE06's own direct gap in ordering F1-4 (C2) is as low as 1.52 eV at its few points, so the single shift's 1.57 eV is too high.

The shift rests on HSE06. Another hybrid can give another gap, which the error bars don't cover.

Local fields differ between the axes, so they can change the birefringence by far more than its error bar here. A self-consistent response to a field includes them, and this spectrum doesn't.

Gaussians at a few k-points give the absorption just above the edge as separate bumps, and what they spill under the least direct gap is cut from ε₂ but kept in ε₁. So the onset and any thin film's efficiency are rough.

Transitions within an open shell (d–d or f–f), which are weak but can set a crystal's colour, aren't described by independent electrons. Nor are the multiplets and the pull of a hole left in such a shell, so an edge that starts on one is rough.



Further known sources of error: the limited number of empty bands.

## The gap against temperature of FeCuNiO3 in polymorph F1

Structure: F1-4 (C2), 48 atoms, which stands for 65% of the polymorph's weight at 300 K; these results are for that ordering alone
Spins: parallel (Fe↑, Fe↑, Fe↑, Fe↑, Fe↑, Fe↑, Fe↑, Fe↑, Ni↑, Ni↑, Ni↑, Ni↑, Ni↑, Ni↑, Ni↑, Ni↑), held fully ordered at every temperature; U − J: Fe 2.8 eV, Ni 2.4 eV, from the calculation of the Hubbard U

Atoms move even at 0 K, and that moves the band edges. The shift is found here by freezing the motion. In a supercell every phonon is given its root mean square amplitude at a temperature, with a random sign, and DFT gives the levels of that one arrangement. Each pattern of signs is calculated forward and reversed, which cancels every term that is odd in the displacements, and several patterns show how much is left of the cross terms between modes. The same signs serve at every temperature. Freezing the atoms is sound between levels that lie far more than a phonon's energy apart, and is rough for closer ones.

The levels are from VASP with r²SCAN+rVV10+U at a cutoff of 500 eV. The density is summed at the one wave vector (¼, ¼, ¼) of the supercell, which can split degenerate levels a little, and the wave vectors of the band edges are added with no weight. The weighted point alone sets the Fermi level, so the occupations that VASP prints at the others mean nothing, and the edges are found by counting bands. Only differences from the same supercell at rest are used. A single edge's shift is measured from the cell's mean electrostatic potential, and only the gap's is free of that reference.

### The magnetic state

The crystal's own cell was first run in r²SCAN+rVV10+U with its moment free, at 600 eV and on a 5×5×2 mesh. VASP's last line, and its levels at the edges, were:

```
   1 F= -.48647188E+03 E0= -.48647188E+03  d E =-.246142E-23  mag=    55.9998
 spin component 1
 k-point    14 :       0.0000    0.0000    0.5000
  band No.  band energies     occupation
    279       5.8804      1.00000
    280       5.8845      1.00000
    281       8.0913      0.00000
    282       8.4339      0.00000
 spin component 2
 k-point    14 :       0.0000    0.0000    0.5000
  band No.  band energies     occupation
    223       5.8176      1.00000
    224       5.8426      1.00000
    225       6.6408      0.00000
    226       6.6802      0.00000
```

The moments within the atoms' spheres, in μB, are +3.95 on Fe, +3.96 on Fe, +3.97 on Fe, +3.96 on Fe, +3.97 on Fe, +3.95 on Fe, +3.97 on Fe, +3.97 on Fe, +1.71 on Ni, +1.70 on Ni, +1.71 on Ni, +1.70 on Ni, +1.71 on Ni, +1.70 on Ni, +1.70 on Ni, +1.71 on Ni, +0.08 on Cu, +0.07 on Cu, +0.07 on Cu, +0.08 on Cu, +0.07 on Cu, +0.07 on Cu, +0.08 on Cu and +0.08 on Cu, and the gap is 0.756 eV. Every supercell is held at this cell's net moment, 56 μB for each cell in it, and takes these edges' wave vectors. The supercells' energies can't be compared with this one, as their cutoff and wave vectors differ.

### The supercells and their phonons

A displaced supercell samples only the phonons whose waves fit it, so it should be wide in every direction. Among the multiples of the cell of its size, the roundest was taken, and a smaller one to show how much the size matters.

| Supercell | Atoms | Rows, in the cell's vectors | Lengths (Å) | Volume (Å³) |
| --- | --- | --- | --- | --- |
| Main | 96 | 0 −1 0; −2 1 0; 0 0 −1 | 5.98, 10.35, 16.34 | 1006 |
| Small | 48 | 1 0 0; −1 1 0; 0 0 1 | 5.97, 5.98, 16.34 | 503 |

The phonons come from PET-MAD, a potential learned from r²SCAN, which is the one meant here unless another is named, by displacements of 0.02 Å at DFT's lattice. Relaxed in it, the atoms moved by up to 1.02 Å, to another structure, so its curvatures were taken at DFT's own positions, where its forces reach 1.61 eV/Å. The main supercell has 285 modes besides the translations, of which 16 lie under 0.25 THz or are imaginary and are given no amplitude. Their frequencies in THz are:

```
7.08i 6.82i 6.79i 6.59i 6.40i 6.34i 6.16i 5.45i 5.35i 5.20i 5.13i 5.09i 5.05i 3.86i 3.27i 1.32i
1.25 1.26 1.65 1.70 1.74 1.78 1.79 1.80 1.83 1.87 1.97 1.98 2.06 2.14 2.17 2.34
2.37 2.47 2.48 2.49 2.51 2.52 2.54 2.57 2.61 2.68 2.71 2.72 2.74 2.78 2.81 2.85
2.89 2.94 2.96 3.03 3.15 3.52 3.53 3.55 3.85 3.97 3.98 4.04 4.04 4.07 4.21 4.22
4.26 4.27 4.36 4.38 4.40 4.43 4.48 4.50 4.52 4.52 4.57 4.61 4.62 4.64 4.67 4.69
4.78 4.81 4.91 4.96 4.97 4.98 4.99 5.18 5.20 5.24 5.25 5.28 5.30 5.33 5.36 5.37
5.42 5.43 5.44 5.49 5.50 5.52 5.55 5.58 5.58 5.64 5.68 5.78 5.92 5.92 5.99 6.06
6.07 6.08 6.11 6.12 6.16 6.18 6.21 6.25 6.27 6.28 6.31 6.35 6.41 6.44 6.50 6.50
6.57 6.58 6.60 6.62 6.64 6.65 6.75 6.80 6.86 6.89 6.91 6.93 7.13 7.19 7.34 7.35
7.38 7.39 7.46 7.57 7.61 7.65 7.75 7.88 7.92 8.00 8.09 8.12 8.19 8.19 8.22 8.22
8.27 8.36 8.43 8.49 8.53 8.54 8.66 8.70 8.72 8.78 8.79 8.88 8.90 8.92 8.96 8.97
9.06 9.16 9.18 9.33 9.38 9.47 9.47 9.55 9.60 9.61 9.62 9.64 9.68 9.69 9.72 9.77
9.84 9.99 10.00 10.00 10.24 10.25 10.51 10.53 10.55 10.62 10.94 11.05 11.06 11.15 11.18 11.25
11.28 11.28 11.32 11.33 11.38 11.42 11.76 11.79 11.81 11.87 11.97 12.03 12.05 12.07 12.07 12.09
12.12 12.18 12.18 12.21 12.25 12.30 12.35 12.44 12.44 12.47 12.52 12.69 12.74 12.83 12.88 12.88
12.91 12.96 13.01 13.05 13.06 13.08 13.12 13.15 13.21 13.27 13.33 13.42 13.46 16.79 16.83 16.86
16.87 16.91 16.95 16.98 17.00 17.07 17.13 17.58 17.77 17.92 18.07 18.65 18.87 18.88 18.90 18.91
18.95 18.98 18.98 19.03 19.05 19.06 19.10 19.25 19.41 19.47 19.58 19.79 19.94
```

A mode of angular frequency ω has the mean square amplitude σ² = (ħ/2ω) coth(ħω/2kT), in coordinates weighted by the square root of the mass. Summed over the modes, that gives each element's root mean square displacement along one axis, in pm:

| T (K) | O | Fe | Ni | Cu |
| --- | --- | --- | --- | --- |
| 0 | 5.5 | 4.0 | 4.0 | 5.1 |
| 75 | 5.9 | 4.4 | 4.3 | 6.3 |
| 150 | 6.7 | 5.4 | 5.2 | 8.3 |
| 300 | 8.4 | 7.2 | 6.9 | 11.4 |
| 600 | 11.5 | 10.0 | 9.7 | 16.1 |

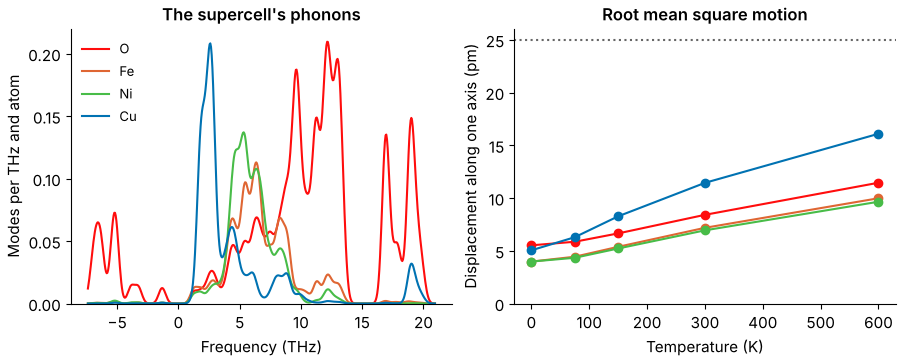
The phonons from which the supercell of 96 atoms is displaced, divided among the elements by their shares of each mode's kinetic energy (left), and each element's harmonic motion (right). Temperatures at which any element passes the dotted line aren't used.

Harmonic motion is taken as a guide only up to 25 pm, and the supercells are displaced as at 0, 300 and 600 K.

### The main supercell, of 96 atoms

At rest its 1008 electrons fill 560 and 448 bands in the two spins. VASP's settings, its cycles and its levels round the gap were:

```
ENCUT = 500
EDIFF = 2.88e-05
NBANDS = 647
ISMEAR = 0
SIGMA = 0.02
ISPIN = 2
NUPDOWN = 112
LDAU = True
LDAUL = -1 2 2 -1
LDAUU = 0.0 2.8 2.4 0.0
METAGGA = R2SCAN
LUSE_VDW = True
BPARAM = 11.95
CPARAM = 0.0093
ISYM = -1
```

```
       N       E                     dE             d eps       ncg     rms          rms(c)
DAV:   1     0.347117083916E+05    0.34712E+05   -0.32100E+05  6930   0.380E+03
DAV:   2     0.112966532097E+05   -0.23415E+05   -0.20869E+05  6330   0.155E+03
DAV:   3     0.198960810172E+04   -0.93070E+04   -0.87497E+04  7860   0.902E+02
DAV:   4    -0.543177224417E+03   -0.25328E+04   -0.22493E+04 10050   0.635E+02
DAV:   5    -0.119840630844E+04   -0.65523E+03   -0.58253E+03 10260   0.451E+02
DAV:   6    -0.139307038821E+04   -0.19466E+03   -0.17965E+03 10545   0.263E+02    0.121E+02
DAV:   7    -0.968593292913E+03    0.42448E+03   -0.93143E+02  9765   0.351E+02    0.801E+01
DAV:   8    -0.963926039741E+03    0.46673E+01   -0.34818E+02  9270   0.227E+02    0.764E+01
DAV:   9    -0.961151768276E+03    0.27743E+01   -0.13792E+02 10410   0.106E+02    0.443E+01
DAV:  10    -0.964291197612E+03   -0.31394E+01   -0.37577E+01 10140   0.773E+01    0.306E+01
DAV:  11    -0.968696531780E+03   -0.44053E+01   -0.28825E+01  9825   0.429E+01    0.259E+01
DAV:  12    -0.970891154188E+03   -0.21946E+01   -0.98157E+00  9510   0.296E+01    0.118E+01
DAV:  13    -0.971682645091E+03   -0.79149E+00   -0.42817E+00  9570   0.223E+01    0.597E+00
DAV:  14    -0.971774028170E+03   -0.91383E-01   -0.10138E+00 10365   0.936E+00    0.307E+00
DAV:  15    -0.971754649928E+03    0.19378E-01   -0.32875E-01 10515   0.546E+00    0.177E+00
DAV:  16    -0.971750902357E+03    0.37476E-02   -0.11919E-01 10215   0.335E+00    0.124E+00
DAV:  17    -0.971744957044E+03    0.59453E-02   -0.45809E-02 10140   0.286E+00    0.648E-01
DAV:  18    -0.971742638281E+03    0.23188E-02   -0.36647E-02 10350   0.221E+00    0.274E-01
DAV:  19    -0.971744845283E+03   -0.22070E-02   -0.19823E-02  8295   0.136E+00    0.188E-01
DAV:  20    -0.971745287656E+03   -0.44237E-03   -0.63851E-03 10155   0.480E-01    0.139E-01
DAV:  21    -0.971745299728E+03   -0.12072E-04   -0.92158E-04  8730   0.220E-01    0.924E-02
DAV:  22    -0.971745275704E+03    0.24024E-04   -0.42978E-04  8235   0.368E-01    0.617E-02
DAV:  23    -0.971745258396E+03    0.17307E-04   -0.12845E-04  5595   0.206E-01
   1 F= -.97174526E+03 E0= -.97174526E+03  d E =-.163500E-42  mag=   112.0007
```

```
 spin component 1
 k-point     2 :       0.0000    0.0000   -0.5000
  band No.  band energies     occupation
    555       5.7214      1.00000
    556       5.7327      1.00000
    557       5.7638      1.00000
    558       5.8480      1.00000
    559       5.8894      1.00000
    560       5.8939      1.00000
    561       8.0934      0.00000
    562       8.4374      0.00000
    563       9.1480      0.00000
    564       9.1605      0.00000
    565       9.1746      0.00000
    566       9.1915      0.00000
 spin component 2
 k-point     2 :       0.0000    0.0000   -0.5000
  band No.  band energies     occupation
    443       5.6346      1.00000
    444       5.6609      1.00000
    445       5.6854      1.00000
    446       5.8001      1.00000
    447       5.8245      1.00000
    448       5.8499      1.00000
    449       6.6482      0.00000
    450       6.6675      0.00000
    451       6.6901      0.00000
    452       6.7989      0.00000
    453       6.8911      0.00000
    454       6.9042      0.00000
```

In the supercell's zone the valence edge lies at (0, 0, −0.5) in spin 1, and the conduction edge at (0, 0, −0.5) in spin 2. The gap at rest is 6.6482 − 5.8939 = 0.7543 eV, the energy is −971.7453 eV, and the root mean square force 0.072 eV/Å.

Vibrations mix levels that are closer than a phonon's energy, which here reaches 82 meV. So each edge is followed as the mean of a group of levels, cut off at the widest spacing that starts within 82 meV of the edge and ends beyond 35 meV. That is the mean of 3 levels within 0.046 eV for the valence edge, at 5.8771 eV, and the mean of 3 levels within 0.042 eV for the conduction edge, at 6.6686 eV. Their separation at rest is 0.7915 eV, and its change is taken as the gap's shift.

#### Main supercell at 0 K

Pattern 1, forward: 24 cycles, energy −968.0790 eV, root mean square force 0.737 eV/Å.

```
 spin component 1
 k-point     2 :       0.0000    0.0000   -0.5000
  band No.  band energies     occupation
    555       5.7187      1.00000
    556       5.7405      1.00000
    557       5.7827      1.00000
    558       5.8453      1.00000
    559       5.8811      1.00000
    560       5.9170      1.00000
    561       8.0030      0.00000
    562       8.3930      0.00000
    563       9.0548      0.00000
    564       9.1420      0.00000
    565       9.1642      0.00000
    566       9.1951      0.00000
 spin component 2
 k-point     2 :       0.0000    0.0000   -0.5000
  band No.  band energies     occupation
    443       5.6393      1.00000
    444       5.6758      1.00000
    445       5.6826      1.00000
    446       5.8011      1.00000
    447       5.8273      1.00000
    448       5.8528      1.00000
    449       6.6091      0.00000
    450       6.6390      0.00000
    451       6.6831      0.00000
    452       6.7788      0.00000
    453       6.8533      0.00000
    454       6.8678      0.00000
```

Pattern 1, reversed: 26 cycles, energy −968.2453 eV, root mean square force 0.692 eV/Å.

```
 spin component 1
 k-point     2 :       0.0000    0.0000   -0.5000
  band No.  band energies     occupation
    555       5.6804      1.00000
    556       5.7365      1.00000
    557       5.7543      1.00000
    558       5.8300      1.00000
    559       5.8752      1.00000
    560       5.9070      1.00000
    561       8.0074      0.00000
    562       8.3691      0.00000
    563       9.0357      0.00000
    564       9.0648      0.00000
    565       9.1165      0.00000
    566       9.1636      0.00000
 spin component 2
 k-point     2 :       0.0000    0.0000   -0.5000
  band No.  band energies     occupation
    443       5.6233      1.00000
    444       5.6570      1.00000
    445       5.6944      1.00000
    446       5.7676      1.00000
    447       5.8245      1.00000
    448       5.8387      1.00000
    449       6.6777      0.00000
    450       6.7169      0.00000
    451       6.7440      0.00000
    452       6.7884      0.00000
    453       6.8790      0.00000
    454       6.9233      0.00000
```

Pattern 2, forward: 24 cycles, energy −968.1324 eV, root mean square force 0.739 eV/Å.

```
 spin component 1
 k-point     2 :       0.0000    0.0000   -0.5000
  band No.  band energies     occupation
    555       5.7173      1.00000
    556       5.7549      1.00000
    557       5.7794      1.00000
    558       5.9674      1.00000
    559       6.0101      1.00000
    560       6.0360      1.00000
    561       7.9266      0.00000
    562       8.4222      0.00000
    563       9.0127      0.00000
    564       9.0374      0.00000
    565       9.1091      0.00000
    566       9.1856      0.00000
 spin component 2
 k-point     2 :       0.0000    0.0000   -0.5000
  band No.  band energies     occupation
    443       5.6954      1.00000
    444       5.7163      1.00000
    445       5.7658      1.00000
    446       5.9099      1.00000
    447       5.9295      1.00000
    448       5.9821      1.00000
    449       6.5875      0.00000
    450       6.7263      0.00000
    451       6.7668      0.00000
    452       6.8062      0.00000
    453       6.8505      0.00000
    454       6.8864      0.00000
```

Pattern 2, reversed: 24 cycles, energy −968.3347 eV, root mean square force 0.672 eV/Å.

```
 spin component 1
 k-point     2 :       0.0000    0.0000   -0.5000
  band No.  band energies     occupation
    555       5.6203      1.00000
    556       5.6422      1.00000
    557       5.6485      1.00000
    558       5.8587      1.00000
    559       5.8883      1.00000
    560       5.9202      1.00000
    561       8.0452      0.00000
    562       8.3488      0.00000
    563       8.8704      0.00000
    564       8.8867      0.00000
    565       8.9822      0.00000
    566       9.0438      0.00000
 spin component 2
 k-point     2 :       0.0000    0.0000   -0.5000
  band No.  band energies     occupation
    443       5.5551      1.00000
    444       5.6328      1.00000
    445       5.6537      1.00000
    446       5.7919      1.00000
    447       5.8212      1.00000
    448       5.8624      1.00000
    449       6.4452      0.00000
    450       6.6499      0.00000
    451       6.6636      0.00000
    452       6.7160      0.00000
    453       6.7580      0.00000
    454       6.8008      0.00000
```

Pattern 3, forward: 24 cycles, energy −968.2149 eV, root mean square force 0.671 eV/Å.

```
 spin component 1
 k-point     2 :       0.0000    0.0000   -0.5000
  band No.  band energies     occupation
    555       5.6909      1.00000
    556       5.7104      1.00000
    557       5.7518      1.00000
    558       5.9445      1.00000
    559       5.9807      1.00000
    560       5.9962      1.00000
    561       7.9564      0.00000
    562       8.3663      0.00000
    563       8.9262      0.00000
    564       8.9474      0.00000
    565       9.0095      0.00000
    566       9.0770      0.00000
 spin component 2
 k-point     2 :       0.0000    0.0000   -0.5000
  band No.  band energies     occupation
    443       5.6216      1.00000
    444       5.6631      1.00000
    445       5.7456      1.00000
    446       5.8589      1.00000
    447       5.9111      1.00000
    448       5.9488      1.00000
    449       6.5359      0.00000
    450       6.7341      0.00000
    451       6.8015      0.00000
    452       6.8305      0.00000
    453       6.8573      0.00000
    454       6.8642      0.00000
```

Pattern 3, reversed: 23 cycles, energy −968.0599 eV, root mean square force 0.724 eV/Å.

```
 spin component 1
 k-point     2 :       0.0000    0.0000   -0.5000
  band No.  band energies     occupation
    555       5.6831      1.00000
    556       5.6899      1.00000
    557       5.7344      1.00000
    558       5.9177      1.00000
    559       5.9701      1.00000
    560       5.9754      1.00000
    561       7.9678      0.00000
    562       8.4071      0.00000
    563       8.8101      0.00000
    564       8.9758      0.00000
    565       9.0979      0.00000
    566       9.1473      0.00000
 spin component 2
 k-point     2 :       0.0000    0.0000   -0.5000
  band No.  band energies     occupation
    443       5.6116      1.00000
    444       5.7027      1.00000
    445       5.7351      1.00000
    446       5.8536      1.00000
    447       5.8949      1.00000
    448       5.9152      1.00000
    449       6.3785      0.00000
    450       6.4073      0.00000
    451       6.6816      0.00000
    452       6.7604      0.00000
    453       6.8011      0.00000
    454       6.8395      0.00000
```

| Pattern | Separation, forward (eV) | Reversed (eV) | Their mean (eV) | Less that at rest (meV) | Valence edge's shift (meV) | Conduction edge's shift (meV) |
| --- | --- | --- | --- | --- | --- | --- |
| 1 | 0.7626 | 0.8421 | 0.8024 | +10.9 | −1.2 | +9.7 |
| 2 | 0.6890 | 0.6972 | 0.6931 | −98.4 | +69.7 | −28.7 |
| 3 | 0.7167 | 0.5347 | 0.6257 | −165.8 | +87.0 | −78.8 |

The mean shift of the gap is −84.4 meV, with a standard error of 51.5 meV over the 3 patterns.

#### Main supercell at 300 K

Pattern 1, forward: 30 cycles, energy −964.7068 eV, root mean square force 0.942 eV/Å.

```
 spin component 1
 k-point     2 :       0.0000    0.0000   -0.5000
  band No.  band energies     occupation
    555       5.7066      1.00000
    556       5.7204      1.00000
    557       5.8269      1.00000
    558       5.8435      1.00000
    559       5.8979      1.00000
    560       5.9224      1.00000
    561       7.9009      0.00000
    562       8.3213      0.00000
    563       8.9959      0.00000
    564       9.0699      0.00000
    565       9.1462      0.00000
    566       9.1742      0.00000
 spin component 2
 k-point     2 :       0.0000    0.0000   -0.5000
  band No.  band energies     occupation
    443       5.6417      1.00000
    444       5.6856      1.00000
    445       5.6934      1.00000
    446       5.7981      1.00000
    447       5.8275      1.00000
    448       5.8463      1.00000
    449       6.5825      0.00000
    450       6.6315      0.00000
    451       6.7087      0.00000
    452       6.7591      0.00000
    453       6.8454      0.00000
    454       6.8589      0.00000
```

Pattern 1, reversed: 31 cycles, energy −965.0800 eV, root mean square force 0.876 eV/Å.

```
 spin component 1
 k-point     2 :       0.0000    0.0000   -0.5000
  band No.  band energies     occupation
    555       5.7003      1.00000
    556       5.7219      1.00000
    557       5.7650      1.00000
    558       5.8135      1.00000
    559       5.8764      1.00000
    560       5.8961      1.00000
    561       7.9105      0.00000
    562       8.2555      0.00000
    563       8.8975      0.00000
    564       8.9660      0.00000
    565       9.0962      0.00000
    566       9.1096      0.00000
 spin component 2
 k-point     2 :       0.0000    0.0000   -0.5000
  band No.  band energies     occupation
    443       5.6156      1.00000
    444       5.6510      1.00000
    445       5.6771      1.00000
    446       5.7601      1.00000
    447       5.8000      1.00000
    448       5.8272      1.00000
    449       6.6971      0.00000
    450       6.7049      0.00000
    451       6.7529      0.00000
    452       6.8036      0.00000
    453       6.9000      0.00000
    454       6.9090      0.00000
```

Pattern 2, forward: 26 cycles, energy −964.8541 eV, root mean square force 0.948 eV/Å.

```
 spin component 1
 k-point     2 :       0.0000    0.0000   -0.5000
  band No.  band energies     occupation
    555       5.7521      1.00000
    556       5.7670      1.00000
    557       5.7977      1.00000
    558       5.9719      1.00000
    559       6.0572      1.00000
    560       6.0669      1.00000
    561       7.8302      0.00000
    562       8.3168      0.00000
    563       8.8768      0.00000
    564       8.9533      0.00000
    565       9.0875      0.00000
    566       9.1727      0.00000
 spin component 2
 k-point     2 :       0.0000    0.0000   -0.5000
  band No.  band energies     occupation
    443       5.6851      1.00000
    444       5.7353      1.00000
    445       5.7716      1.00000
    446       5.9291      1.00000
    447       5.9483      1.00000
    448       5.9938      1.00000
    449       6.5578      0.00000
    450       6.7101      0.00000
    451       6.7656      0.00000
    452       6.8020      0.00000
    453       6.8360      0.00000
    454       6.8574      0.00000
```

Pattern 2, reversed: 24 cycles, energy −965.4895 eV, root mean square force 0.829 eV/Å.

```
 spin component 1
 k-point     2 :       0.0000    0.0000   -0.5000
  band No.  band energies     occupation
    555       5.5926      1.00000
    556       5.6418      1.00000
    557       5.6695      1.00000
    558       5.8611      1.00000
    559       5.9072      1.00000
    560       5.9400      1.00000
    561       7.8952      0.00000
    562       8.2951      0.00000
    563       8.6857      0.00000
    564       8.7567      0.00000
    565       8.8774      0.00000
    566       8.9461      0.00000
 spin component 2
 k-point     2 :       0.0000    0.0000   -0.5000
  band No.  band energies     occupation
    443       5.5039      1.00000
    444       5.6213      1.00000
    445       5.6726      1.00000
    446       5.7909      1.00000
    447       5.8303      1.00000
    448       5.8772      1.00000
    449       6.3332      0.00000
    450       6.5993      0.00000
    451       6.6645      0.00000
    452       6.6781      0.00000
    453       6.7306      0.00000
    454       6.7719      0.00000
```

Pattern 3, forward: 31 cycles, energy −965.0239 eV, root mean square force 0.869 eV/Å.

```
 spin component 1
 k-point     2 :       0.0000    0.0000   -0.5000
  band No.  band energies     occupation
    555       5.7171      1.00000
    556       5.7592      1.00000
    557       5.8336      1.00000
    558       5.9884      1.00000
    559       6.0055      1.00000
    560       6.0264      1.00000
    561       7.8232      0.00000
    562       8.2695      0.00000
    563       8.7216      0.00000
    564       8.7996      0.00000
    565       8.9986      0.00000
    566       9.0925      0.00000
 spin component 2
 k-point     2 :       0.0000    0.0000   -0.5000
  band No.  band energies     occupation
    443       5.6015      1.00000
    444       5.6746      1.00000
    445       5.7776      1.00000
    446       5.8771      1.00000
    447       5.9340      1.00000
    448       5.9670      1.00000
    449       6.4853      0.00000
    450       6.7123      0.00000
    451       6.7638      0.00000
    452       6.7952      0.00000
    453       6.8210      0.00000
    454       6.8443      0.00000
```

Pattern 3, reversed: 24 cycles, energy −964.9666 eV, root mean square force 0.901 eV/Å.

```
 spin component 1
 k-point     2 :       0.0000    0.0000   -0.5000
  band No.  band energies     occupation
    555       5.6968      1.00000
    556       5.7346      1.00000
    557       5.7771      1.00000
    558       5.8869      1.00000
    559       5.9512      1.00000
    560       6.0033      1.00000
    561       7.8837      0.00000
    562       8.2995      0.00000
    563       8.6566      0.00000
    564       8.9187      0.00000
    565       9.0142      0.00000
    566       9.1101      0.00000
 spin component 2
 k-point     2 :       0.0000    0.0000   -0.5000
  band No.  band energies     occupation
    443       5.5629      1.00000
    444       5.6818      1.00000
    445       5.7283      1.00000
    446       5.8232      1.00000
    447       5.8694      1.00000
    448       5.9161      1.00000
    449       6.3313      0.00025
    450       6.3570      0.00000
    451       6.6416      0.00000
    452       6.7245      0.00000
    453       6.7675      0.00000
    454       6.8119      0.00000
```

| Pattern | Separation, forward (eV) | Reversed (eV) | Their mean (eV) | Less that at rest (meV) | Valence edge's shift (meV) | Conduction edge's shift (meV) |
| --- | --- | --- | --- | --- | --- | --- |
| 1 | 0.7530 | 0.8563 | 0.8046 | +13.1 | −2.1 | +11.0 |
| 2 | 0.6458 | 0.6296 | 0.6377 | −153.8 | +90.3 | −63.5 |
| 3 | 0.6470 | 0.4962 | 0.5716 | −219.9 | +99.9 | −120.0 |

The mean shift of the gap is −120.2 meV, with a standard error of 69.3 meV over the 3 patterns.

#### Main supercell at 600 K

Pattern 1, forward: 31 cycles, energy −958.7171 eV, root mean square force 1.303 eV/Å.

```
 spin component 1
 k-point     2 :       0.0000    0.0000   -0.5000
  band No.  band energies     occupation
    555       5.7063      1.00000
    556       5.8012      1.00000
    557       5.8511      1.00000
    558       5.8967      1.00000
    559       5.9431      1.00000
    560       5.9576      1.00000
    561       7.7504      0.00000
    562       8.2326      0.00000
    563       8.9144      0.00000
    564       8.9890      0.00000
    565       9.1176      0.00000
    566       9.1321      0.00000
 spin component 2
 k-point     2 :       0.0000    0.0000   -0.5000
  band No.  band energies     occupation
    443       5.6166      1.00000
    444       5.6823      1.00000
    445       5.7208      1.00000
    446       5.8029      1.00000
    447       5.8412      1.00000
    448       5.8644      1.00000
    449       6.5782      0.00000
    450       6.6185      0.00000
    451       6.7245      0.00000
    452       6.7313      0.00000
    453       6.8015      0.00000
    454       6.8517      0.00000
```

Pattern 1, reversed: 32 cycles, energy −959.5668 eV, root mean square force 1.201 eV/Å.

```
 spin component 1
 k-point     2 :       0.0000    0.0000   -0.5000
  band No.  band energies     occupation
    555       5.6882      1.00000
    556       5.7504      1.00000
    557       5.7860      1.00000
    558       5.8133      1.00000
    559       5.8775      1.00000
    560       5.8998      1.00000
    561       7.7638      0.00000
    562       8.1122      0.00000
    563       8.7501      0.00000
    564       8.8274      0.00000
    565       9.0289      0.00000
    566       9.0572      0.00000
 spin component 2
 k-point     2 :       0.0000    0.0000   -0.5000
  band No.  band energies     occupation
    443       5.5928      1.00000
    444       5.6317      1.00000
    445       5.6502      1.00000
    446       5.7526      1.00000
    447       5.7689      1.00000
    448       5.8122      1.00000
    449       6.6708      0.00000
    450       6.6920      0.00000
    451       6.7245      0.00000
    452       6.8188      0.00000
    453       6.8603      0.00000
    454       6.8650      0.00000
```

Pattern 2, forward: 31 cycles, energy −958.6927 eV, root mean square force 1.345 eV/Å.

```
 spin component 1
 k-point     2 :       0.0000    0.0000   -0.5000
  band No.  band energies     occupation
    555       5.7889      1.00000
    556       5.8431      1.00000
    557       5.8878      1.00000
    558       5.9925      1.00000
    559       6.1223      1.00000
    560       6.1508      1.00000
    561       7.6914      0.00000
    562       8.1828      0.00000
    563       8.7274      0.00000
    564       8.8187      0.00000
    565       9.0388      0.00000
    566       9.1363      0.00000
 spin component 2
 k-point     2 :       0.0000    0.0000   -0.5000
  band No.  band energies     occupation
    443       5.6679      1.00000
    444       5.7524      1.00000
    445       5.7984      1.00000
    446       5.9629      1.00000
    447       6.0054      1.00000
    448       6.0445      1.00000
    449       6.5039      0.00000
    450       6.6398      0.00000
    451       6.6811      0.00000
    452       6.7856      0.00000
    453       6.8166      0.00000
    454       6.8245      0.00000
```

Pattern 2, reversed: 29 cycles, energy −960.4535 eV, root mean square force 1.111 eV/Å.

```
 spin component 1
 k-point     2 :       0.0000    0.0000   -0.5000
  band No.  band energies     occupation
    555       5.6095      1.00000
    556       5.6422      1.00000
    557       5.6909      1.00000
    558       5.8593      1.00000
    559       5.9241      1.00000
    560       5.9653      1.00000
    561       7.6779      0.00000
    562       8.2199      0.00000
    563       8.4200      0.00000
    564       8.5698      0.00000
    565       8.7655      0.00000
    566       8.8231      0.00000
 spin component 2
 k-point     2 :       0.0000    0.0000   -0.5000
  band No.  band energies     occupation
    443       5.4442      1.00000
    444       5.6054      1.00000
    445       5.6907      1.00000
    446       5.7878      1.00000
    447       5.8347      1.00000
    448       5.8921      1.00000
    449       6.1501      0.00000
    450       6.5005      0.00000
    451       6.6015      0.00000
    452       6.6125      0.00000
    453       6.6494      0.00000
    454       6.6823      0.00000
```

Pattern 3, forward: 32 cycles, energy −959.1714 eV, root mean square force 1.235 eV/Å.

```
 spin component 1
 k-point     2 :       0.0000    0.0000   -0.5000
  band No.  band energies     occupation
    555       5.7662      1.00000
    556       5.8087      1.00000
    557       5.9862      1.00000
    558       6.0264      1.00000
    559       6.0613      1.00000
    560       6.1714      1.00000
    561       7.6347      0.00000
    562       8.1337      0.00000
    563       8.4905      0.00000
    564       8.6340      0.00000
    565       8.9401      0.00000
    566       9.0748      0.00000
 spin component 2
 k-point     2 :       0.0000    0.0000   -0.5000
  band No.  band energies     occupation
    443       5.5683      1.00000
    444       5.6845      1.00000
    445       5.8048      1.00000
    446       5.8955      1.00000
    447       5.9615      1.00000
    448       5.9888      1.00000
    449       6.4130      0.00000
    450       6.6290      0.00000
    451       6.6835      0.00000
    452       6.7434      0.00000
    453       6.7566      0.00000
    454       6.7959      0.00000
```

Pattern 3, reversed: 27 cycles, energy −959.3390 eV, root mean square force 1.235 eV/Å.

```
 spin component 1
 k-point     2 :       0.0000    0.0000   -0.5000
  band No.  band energies     occupation
    555       5.7427      1.00000
    556       5.8681      1.00000
    557       5.8842      1.00000
    558       5.9244      1.00000
    559       5.9667      1.00000
    560       6.0701      1.00000
    561       7.7385      0.00000
    562       8.1608      0.00000
    563       8.4660      0.00000
    564       8.8253      0.00000
    565       8.9173      0.00000
    566       9.0253      0.00000
 spin component 2
 k-point     2 :       0.0000    0.0000   -0.5000
  band No.  band energies     occupation
    443       5.5085      1.00000
    444       5.6675      1.00000
    445       5.7111      1.00000
    446       5.8156      1.00000
    447       5.8581      1.00000
    448       5.9536      1.00000
    449       6.2480      0.00000
    450       6.2733      0.00000
    451       6.5756      0.00000
    452       6.6476      0.00000
    453       6.6981      0.00000
    454       6.7686      0.00000
```

| Pattern | Separation, forward (eV) | Reversed (eV) | Their mean (eV) | Less that at rest (meV) | Valence edge's shift (meV) | Conduction edge's shift (meV) |
| --- | --- | --- | --- | --- | --- | --- |
| 1 | 0.7079 | 0.8322 | 0.7701 | −21.4 | +20.9 | −0.5 |
| 2 | 0.5197 | 0.5011 | 0.5104 | −281.1 | +125.3 | −155.8 |
| 3 | 0.4888 | 0.3786 | 0.4337 | −357.8 | +159.6 | −198.2 |

The mean shift of the gap is −220.1 meV, with a standard error of 101.8 meV over the 3 patterns.

### The small supercell, of 48 atoms

At rest its 504 electrons fill 280 and 224 bands in the two spins. VASP's settings, its cycles and its levels round the gap were:

```
ENCUT = 500
EDIFF = 1.44e-05
NBANDS = 324
ISMEAR = 0
SIGMA = 0.02
ISPIN = 2
NUPDOWN = 56
LDAU = True
LDAUL = -1 2 2 -1
LDAUU = 0.0 2.8 2.4 0.0
METAGGA = R2SCAN
LUSE_VDW = True
BPARAM = 11.95
CPARAM = 0.0093
ISYM = -1
```

```
       N       E                     dE             d eps       ncg     rms          rms(c)
DAV:   1     0.156639002423E+05    0.15664E+05   -0.18089E+05  3840   0.380E+03
DAV:   2     0.486770445072E+04   -0.10796E+05   -0.97796E+04  3330   0.153E+03
DAV:   3     0.655796811627E+03   -0.42119E+04   -0.39408E+04  4440   0.887E+02
DAV:   4    -0.406733535110E+03   -0.10625E+04   -0.95368E+03  5055   0.582E+02
DAV:   5    -0.647585548019E+03   -0.24085E+03   -0.21415E+03  5055   0.383E+02
DAV:   6    -0.715069189381E+03   -0.67484E+02   -0.62387E+02  5265   0.214E+02    0.864E+01
DAV:   7    -0.489318463079E+03    0.22575E+03   -0.42384E+02  4920   0.325E+02    0.537E+01
DAV:   8    -0.485262056881E+03    0.40564E+01   -0.14975E+02  4710   0.199E+02    0.519E+01
DAV:   9    -0.483948260751E+03    0.13138E+01   -0.51672E+01  5190   0.913E+01    0.312E+01
DAV:  10    -0.486230477473E+03   -0.22822E+01   -0.15957E+01  5235   0.629E+01    0.227E+01
DAV:  11    -0.487842371285E+03   -0.16119E+01   -0.69611E+00  4815   0.357E+01    0.179E+01
DAV:  12    -0.488747348628E+03   -0.90498E+00   -0.44358E+00  4740   0.319E+01    0.596E+00
DAV:  13    -0.489029169032E+03   -0.28182E+00   -0.16029E+00  4770   0.214E+01    0.321E+00
DAV:  14    -0.489040442503E+03   -0.11273E-01   -0.36021E-01  5220   0.935E+00    0.188E+00
DAV:  15    -0.489043080170E+03   -0.26377E-02   -0.10728E-01  5250   0.421E+00    0.126E+00
DAV:  16    -0.489040282769E+03    0.27974E-02   -0.27609E-02  5100   0.341E+00    0.792E-01
DAV:  17    -0.489036598255E+03    0.36845E-02   -0.19215E-02  5055   0.281E+00    0.405E-01
DAV:  18    -0.489035933046E+03    0.66521E-03   -0.96391E-03  5265   0.207E+00    0.199E-01
DAV:  19    -0.489036237347E+03   -0.30430E-03   -0.47519E-03  4995   0.751E-01    0.139E-01
DAV:  20    -0.489036266673E+03   -0.29326E-04   -0.13423E-03  4410   0.807E-01    0.877E-02
DAV:  21    -0.489036279849E+03   -0.13175E-04   -0.39665E-04  4785   0.312E-01    0.474E-02
DAV:  22    -0.489036286760E+03   -0.69110E-05   -0.54399E-05  2865   0.150E-01
   1 F= -.48903629E+03 E0= -.48903629E+03  d E =-.277113E-59  mag=    56.0006
```

```
 spin component 1
 k-point     2 :       0.0000    0.0000   -0.5000
  band No.  band energies     occupation
    275       5.6680      1.00000
    276       5.6832      1.00000
    277       5.7149      1.00000
    278       5.7991      1.00000
    279       5.8433      1.00000
    280       5.8502      1.00000
    281       8.0305      0.00000
    282       8.3943      0.00000
    283       9.1786      0.00000
    284       9.2123      0.00000
    285       9.2586      0.00000
    286       9.2917      0.00000
 spin component 2
 k-point     2 :       0.0000    0.0000   -0.5000
  band No.  band energies     occupation
    219       5.5959      1.00000
    220       5.6214      1.00000
    221       5.6472      1.00000
    222       5.7577      1.00000
    223       5.7829      1.00000
    224       5.8091      1.00000
    225       6.5632      0.00000
    226       6.6374      0.00000
    227       6.7797      0.00000
    228       6.8234      0.00000
    229       6.8755      0.00000
    230       6.9784      0.00000
```

In the supercell's zone the valence edge lies at (0, 0, −0.5) in spin 1, and the conduction edge at (0, 0, −0.5) in spin 2. The gap at rest is 6.5632 − 5.8502 = 0.7130 eV, the energy is −489.0363 eV, and the root mean square force 0.074 eV/Å.

Vibrations mix levels that are closer than a phonon's energy, which here reaches 82 meV. So each edge is followed as the mean of a group of levels, cut off at the widest spacing that starts within 82 meV of the edge and ends beyond 35 meV. That is the mean of 3 levels within 0.051 eV for the valence edge, at 5.8309 eV, and the mean of 2 levels within 0.074 eV for the conduction edge, at 6.6003 eV. Their separation at rest is 0.7694 eV, and its change is taken as the gap's shift.

#### Small supercell at 300 K

Pattern 1, forward: 30 cycles, energy −485.6431 eV, root mean square force 0.872 eV/Å.

```
 spin component 1
 k-point     2 :       0.0000    0.0000   -0.5000
  band No.  band energies     occupation
    275       5.5289      1.00000
    276       5.5838      1.00000
    277       5.6475      1.00000
    278       5.6895      1.00000
    279       5.8051      1.00000
    280       5.8405      1.00000
    281       7.9624      0.00000
    282       8.1279      0.00000
    283       9.0684      0.00000
    284       9.1438      0.00000
    285       9.1877      0.00000
    286       9.2412      0.00000
 spin component 2
 k-point     2 :       0.0000    0.0000   -0.5000
  band No.  band energies     occupation
    219       5.4694      1.00000
    220       5.5097      1.00000
    221       5.6044      1.00000
    222       5.6257      1.00000
    223       5.7285      1.00000
    224       5.7861      1.00000
    225       6.5846      0.00000
    226       6.6432      0.00000
    227       6.6963      0.00000
    228       6.7652      0.00000
    229       6.8571      0.00000
    230       6.9053      0.00000
```

Pattern 1, reversed: 30 cycles, energy −485.4704 eV, root mean square force 0.970 eV/Å.

```
 spin component 1
 k-point     2 :       0.0000    0.0000   -0.5000
  band No.  band energies     occupation
    275       5.6642      1.00000
    276       5.7095      1.00000
    277       5.7155      1.00000
    278       5.8428      1.00000
    279       5.8582      1.00000
    280       5.9247      1.00000
    281       7.8167      0.00000
    282       8.2870      0.00000
    283       9.1448      0.00000
    284       9.1857      0.00000
    285       9.2702      0.00000
    286       9.4183      0.00000
 spin component 2
 k-point     2 :       0.0000    0.0000   -0.5000
  band No.  band energies     occupation
    219       5.5672      1.00000
    220       5.6019      1.00000
    221       5.6545      1.00000
    222       5.7814      1.00000
    223       5.7994      1.00000
    224       5.8497      1.00000
    225       6.5574      0.00000
    226       6.6975      0.00000
    227       6.8840      0.00000
    228       6.8965      0.00000
    229       6.9680      0.00000
    230       7.0825      0.00000
```

Pattern 2, forward: 29 cycles, energy −485.7547 eV, root mean square force 0.912 eV/Å.

```
 spin component 1
 k-point     2 :       0.0000    0.0000   -0.5000
  band No.  band energies     occupation
    275       5.4549      1.00000
    276       5.5096      1.00000
    277       5.5756      1.00000
    278       5.6096      1.00000
    279       5.6639      1.00000
    280       5.6906      1.00000
    281       7.9613      0.00000
    282       8.0487      0.00000
    283       8.9075      0.00000
    284       8.9495      0.00000
    285       9.0420      0.00000
    286       9.1042      0.00000
 spin component 2
 k-point     2 :       0.0000    0.0000   -0.5000
  band No.  band energies     occupation
    219       5.3627      1.00000
    220       5.4188      1.00000
    221       5.4363      1.00000
    222       5.5308      1.00000
    223       5.5647      1.00000
    224       5.6310      1.00000
    225       6.4848      0.00000
    226       6.6849      0.00000
    227       6.7063      0.00000
    228       6.8037      0.00000
    229       6.8497      0.00000
    230       6.9031      0.00000
```

Pattern 2, reversed: 28 cycles, energy −485.8039 eV, root mean square force 0.875 eV/Å.

```
 spin component 1
 k-point     2 :       0.0000    0.0000   -0.5000
  band No.  band energies     occupation
    275       5.7488      1.00000
    276       5.7866      1.00000
    277       5.8292      1.00000
    278       5.8959      1.00000
    279       5.9409      1.00000
    280       5.9505      1.00000
    281       7.7430      0.00000
    282       8.3112      0.00000
    283       9.3196      0.00000
    284       9.3339      0.00000
    285       9.3909      0.00000
    286       9.4346      0.00000
 spin component 2
 k-point     2 :       0.0000    0.0000   -0.5000
  band No.  band energies     occupation
    219       5.6620      1.00000
    220       5.6962      1.00000
    221       5.7315      1.00000
    222       5.8447      1.00000
    223       5.8597      1.00000
    224       5.8994      1.00000
    225       6.4582      0.00000
    226       6.7335      0.00000
    227       6.7690      0.00000
    228       6.8373      0.00000
    229       6.8521      0.00000
    230       6.9320      0.00000
```

| Pattern | Separation, forward (eV) | Reversed (eV) | Their mean (eV) | Less that at rest (meV) | Valence edge's shift (meV) | Conduction edge's shift (meV) |
| --- | --- | --- | --- | --- | --- | --- |
| 1 | 0.8355 | 0.7522 | 0.7939 | +24.4 | −4.1 | +20.4 |
| 2 | 0.9301 | 0.6667 | 0.7984 | +29.0 | −39.0 | −10.0 |

The mean shift of the gap is +26.7 meV, with a standard error of 2.3 meV over the 2 patterns.

### Wider groups of levels

Displacements also make the edge's levels repel those a little further out. That narrows the gap in the real crystal too, but a supercell holds only a few of those levels, and one that happens to lie close can push far too hard. In a flat band the outermost level is also just that of the site which the displacements favour most. The mean of a wider group, cut off at the widest spacing between 0.15 and 0.35 eV from the edge, has none of these effects among its own levels, real or not, though it keeps those with deeper ones, and may take in other bands that move differently. Its difference from the edge's own shift is counted as an error. In the main supercell the wide groups have 6 and 6 of the valence and conduction levels, whose means lie 0.9585 eV apart at rest. In the small supercell the wide groups have 6 and 2 of the valence and conduction levels, whose means lie 0.8405 eV apart at rest.

| Supercell | T (K) | Pattern | Separation, forward (eV) | Reversed (eV) | Their mean less that at rest (meV) |
| --- | --- | --- | --- | --- | --- |
| Main | 0 | 1 | 0.9243 | 0.9910 | −0.8 |
| Main | 0 | 2 | 0.8931 | 0.9092 | −57.3 |
| Main | 0 | 3 | 0.9248 | 0.8163 | −87.9 |
| Main | 300 | 1 | 0.9114 | 0.9990 | −3.2 |
| Main | 300 | 2 | 0.8527 | 0.8609 | −101.7 |
| Main | 300 | 3 | 0.8486 | 0.7640 | −152.2 |
| Main | 600 | 1 | 0.8583 | 0.9694 | −44.6 |
| Main | 600 | 2 | 0.7444 | 0.7508 | −210.9 |
| Main | 600 | 3 | 0.7002 | 0.6258 | −295.4 |
| Small | 300 | 1 | 0.9314 | 0.8416 | +46.0 |
| Small | 300 | 2 | 1.0008 | 0.7372 | +28.5 |

### The amplitudes against DFT's forces

The displaced supercells also test the amplitudes. DFT's forces F do the work W = −F·u against the displacements u, which for harmonic motion is twice the energy E above rest. So 2E − W/2 is the quadratic part of DFT's energy, which should equal the potential's harmonic energy, and W/2 − E is the quartic part.

| T (K) | Pattern | Potential's harmonic energy (eV) | E, mean of the pair (eV) | W, mean of the pair (eV) | Quadratic part (eV) | Quartic part (eV) |
| --- | --- | --- | --- | --- | --- | --- |
| 0 | 1 | 2.391 | 3.583 | 7.235 | 3.549 | 0.034 |
| 0 | 2 | 2.391 | 3.512 | 7.078 | 3.484 | 0.028 |
| 0 | 3 | 2.391 | 3.608 | 7.283 | 3.574 | 0.034 |
| 300 | 1 | 4.144 | 6.852 | 14.008 | 6.700 | 0.152 |
| 300 | 2 | 4.144 | 6.573 | 13.531 | 6.382 | 0.192 |
| 300 | 3 | 4.144 | 6.750 | 13.912 | 6.544 | 0.206 |
| 600 | 1 | 7.307 | 12.603 | 26.547 | 11.933 | 0.670 |
| 600 | 2 | 7.307 | 12.172 | 26.165 | 11.262 | 0.910 |
| 600 | 3 | 7.307 | 12.490 | 26.678 | 11.641 | 0.849 |

The mean work over twice the potential's mean harmonic energy is r = 1.505 at 0 K, r = 1.667 at 300 K and r = 1.811 at 600 K. A ratio above 1, from either part, means that DFT's own amplitudes would be smaller. Their squares, and with them the shift, go as 1/√r at 0 K and nearer to 1/r when warm.

### Polar waves longer than the supercell

A periodic supercell holds no wave longer than itself, and so misses the long-range field of those longitudinal optical phonons, which binds a free electron and a free hole. That part is added by Fröhlich's model, to lowest order, over a sphere of wave vectors with the volume of the supercell's zone. Its radius is q = (6π²/1006)^(1/3) = 0.3890 Å⁻¹. A phonon of energy ħω and strength s moves an edge of mass m into the gap by s (e²k/π) [(n + 1) arctan(q/k) + (n/2) ln|(q − k)/(q + k)|], where k = √(2mω/ħ), n is its Bose occupation and e² = 14.400 eV Å. The second term, for absorption, works against the first, so this part need not grow on warming. Its singularity at q = k is rounded off over a tenth of k.

The phonons and strengths are the poles of the inverse of the direction-averaged permittivity, from this structure's Born charges, modes at Γ and electronic permittivity, ε∞ = 5.809. Those three are taken from the calculation of the permittivity and Born charges, by perturbation theory and finite displacements. The strengths add up to 0.0919, which is 1/ε∞ less the inverse of the static permittivity. The bands' curvatures are second differences of VASP's r²SCAN levels in the relaxed structure, at each edge and 0.05 Å⁻¹ to either side of it:

| Inverse mass (1/mₑ) | Along x | Along y | Along z |
| --- | --- | --- | --- |
| Holes | 0.814 | 0.824 | 0.598 |
| Electrons | 0.115 | 0.472 | −0.063 |

The masses are the inverses of these, and are capped at 50 electron masses. An inverse mass under 0.1 means that the level moves by under 1 meV over that step, or the wrong way, so it shows little more than that the band is flat there. The formula is averaged over 400 directions d, along each of which the inverse mass is the sum of d²/m over x, y and z. Those masses are from a run without a U that started from parallel spins, and the permittivity has its own calculation's spin order and U, so they need not be of the supercell's electronic state.

| Phonon (meV) | Strength s | Hole at 0 K (meV) | Electron at 0 K (meV) | Hole at 300 K (meV) | Electron at 300 K (meV) | Hole at 600 K (meV) | Electron at 600 K (meV) |
| --- | --- | --- | --- | --- | --- | --- | --- |
| 9.47 | 0.0001 | 0.0 | 0.1 | 0.1 | 0.2 | 0.3 | 0.4 |
| 11.62 | 0.0008 | 0.3 | 0.6 | 0.9 | 1.3 | 1.5 | 2.1 |
| 17.09 | 0.0012 | 0.6 | 1.1 | 1.1 | 1.6 | 1.9 | 2.3 |
| 17.80 | 0.0025 | 1.2 | 2.3 | 2.3 | 3.2 | 3.8 | 4.5 |
| 18.14 | 0.0001 | 0.1 | 0.1 | 0.1 | 0.2 | 0.2 | 0.3 |
| 20.61 | 0.0001 | 0.1 | 0.1 | 0.1 | 0.2 | 0.2 | 0.2 |
| 33.55 | 0.0002 | 0.1 | 0.2 | 0.1 | 0.2 | 0.2 | 0.2 |
| 39.68 | 0.0002 | 0.1 | 0.2 | 0.1 | 0.2 | 0.2 | 0.2 |
| 41.34 | 0.0003 | 0.2 | 0.3 | 0.2 | 0.3 | 0.3 | 0.3 |
| 42.73 | 0.0002 | 0.1 | 0.2 | 0.2 | 0.2 | 0.2 | 0.2 |
| 43.82 | 0.0002 | 0.1 | 0.2 | 0.1 | 0.2 | 0.2 | 0.2 |
| 47.14 | 0.0002 | 0.1 | 0.2 | 0.1 | 0.2 | 0.2 | 0.2 |
| 49.26 | 0.0077 | 5.8 | 9.2 | 6.5 | 9.1 | 8.4 | 8.8 |
| 50.49 | 0.0002 | 0.2 | 0.3 | 0.2 | 0.3 | 0.3 | 0.3 |
| 53.94 | 0.0012 | 1.0 | 1.5 | 1.1 | 1.5 | 1.3 | 1.4 |
| 54.99 | 0.0001 | 0.1 | 0.2 | 0.1 | 0.2 | 0.1 | 0.1 |
| 55.46 | 0.0005 | 0.4 | 0.6 | 0.4 | 0.6 | 0.5 | 0.5 |
| 55.88 | 0.0006 | 0.4 | 0.7 | 0.5 | 0.7 | 0.6 | 0.6 |
| 57.14 | 0.0004 | 0.3 | 0.5 | 0.4 | 0.5 | 0.4 | 0.5 |
| 57.97 | 0.0026 | 2.1 | 3.3 | 2.3 | 3.2 | 2.8 | 3.0 |
| 59.76 | 0.0003 | 0.3 | 0.4 | 0.3 | 0.4 | 0.4 | 0.4 |
| 68.48 | 0.0060 | 5.1 | 7.8 | 5.4 | 7.7 | 6.3 | 7.1 |
| 69.45 | 0.0027 | 2.3 | 3.5 | 2.4 | 3.5 | 2.9 | 3.2 |
| 70.13 | 0.0015 | 1.3 | 1.9 | 1.3 | 1.9 | 1.5 | 1.7 |
| 71.68 | 0.0265 | 22.9 | 34.7 | 23.9 | 34.1 | 27.7 | 31.8 |
| 72.90 | 0.0009 | 0.8 | 1.2 | 0.8 | 1.1 | 0.9 | 1.1 |
| 73.16 | 0.0005 | 0.4 | 0.6 | 0.4 | 0.6 | 0.5 | 0.6 |
| 73.70 | 0.0168 | 14.6 | 22.1 | 15.2 | 21.7 | 17.5 | 20.2 |
| 74.54 | 0.0005 | 0.4 | 0.6 | 0.4 | 0.6 | 0.5 | 0.6 |
| 74.89 | 0.0001 | 0.1 | 0.2 | 0.1 | 0.2 | 0.1 | 0.1 |
| 78.17 | 0.0002 | 0.2 | 0.2 | 0.2 | 0.2 | 0.2 | 0.2 |
| 84.15 | 0.0003 | 0.2 | 0.4 | 0.2 | 0.3 | 0.3 | 0.3 |
| 85.00 | 0.0164 | 15.0 | 22.2 | 15.3 | 21.9 | 17.1 | 20.5 |
| Sum | 0.0919 | 76.9 | 117.7 | 82.9 | 118.2 | 99.3 | 114.2 |

Both edges move into the gap, so its shift is minus their sum. A band isn't parabolic over the whole sphere, so the sum is repeated with every mass halved and doubled, and the larger change is its error bar.

| T (K) | Shift of the gap (meV) | With the masses halved | Doubled | Error bar |
| --- | --- | --- | --- | --- |
| 0 | −194.6 | −159.1 | −229.6 | 35.6 |
| 300 | −201.1 | −167.9 | −232.6 | 33.2 |
| 600 | −213.5 | −189.7 | −233.7 | 23.9 |

Fröhlich's coupling constant, the sum of s e²k/2ħω averaged over directions, is 1.58 for holes and 3.63 for electrons with these masses. The carriers' calculation uses its own bands' thermally averaged masses and one effective phonon, so its constants differ.

### Thermal expansion

The supercells keep the static lattice. In the calculation of compression and biaxial strain, VASP's relaxations under pressure changed this polymorph's gap by dE/d ln V = 1.55 eV. The calculation of thermal expansion and heat capacity works to first order in the phonons' Grüneisen tensors, in the structure search's learned potential, which isn't PET-MAD. It gave the volume's expansion coefficient, in 10⁻⁶/K, as 6.5 at 100 K, 16.1 at 200 K, 21.3 at 300 K, 23.8 at 400 K and 26.0 at 600 K. That is joined by straight lines from zero at 0 K and integrated. This leaves out the expansion by zero-point motion, and takes the cell to swell in the shape in which it shrinks under pressure.

| T (K) | ΔV/V | Shift of the gap (meV) |
| --- | --- | --- |
| 300 | 0.00333 | 1.55 eV × 0.00333 = +5.1 |
| 600 | 0.01056 | 1.55 eV × 0.01056 = +16.3 |

### Error bars and the sum

The sampling error is the standard error over the patterns. The error from the choice of levels is the difference from the wide groups' mean shifts, of −48.7 meV at 0 K, −85.7 meV at 300 K and −183.7 meV at 600 K. The error from the size is the difference between the two supercells' wide groups at 300 K, |−85.7 − (+37.2)| = 122.9 meV, or that difference's standard error of 44.6 meV if it is more. It includes the smaller supercell's sampling noise and its coarser sum over the electrons' wave vectors, and tests no direction in which the two are equally long. At another temperature it is multiplied by the ratio of the wide groups' shifts, capped at 2. The error from the amplitudes is the shift times |1/√r − 1| at 0 K, and times |1/r − 1| above.

| T (K) | Sampling (meV) | Choice of levels (meV) | Supercell's size, by the wider groups (meV) | Amplitudes (meV) | In quadrature (meV) | DFT's restoring work over the harmonic one |
| --- | --- | --- | --- | --- | --- | --- |
| 0 | 51.5 | 35.8 | 69.8 | 15.6 | 95.1 | 1.51 |
| 300 | 69.3 | 34.5 | 122.9 | 48.1 | 153.0 | 1.67 |
| 600 | 101.8 | 36.4 | 245.9 | 98.6 | 286.1 | 1.81 |

The parts add up as follows, and their bars in quadrature.

| T (K) | In the supercell (meV) | By longer polar waves (meV) | By expansion (meV) | In all (meV) |
| --- | --- | --- | --- | --- |
| 0, with strained bonds | −84 ± 95 | −195 ± 36 | 0 | −279 ± 102 |
| 300, with strained bonds | −120 ± 153 | −201 ± 33 | +5 | −316 ± 157 |
| 600, with strained bonds | −220 ± 286 | −214 ± 24 | +16 | −418 ± 287 |

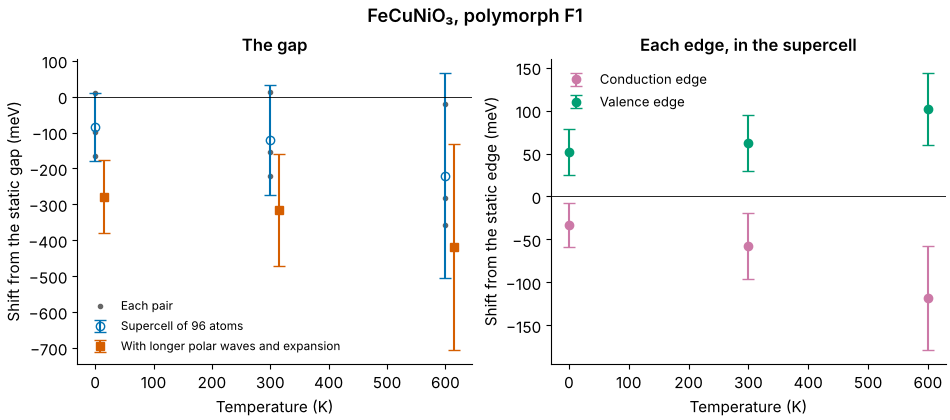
The gap's shift from its value with the atoms at rest, with its error bars (left), and each edge's shift in the main supercell, with its standard error (right). Points of one temperature are set a little apart. The harmonic points at 0, 300 and 600 K have strained bonds.

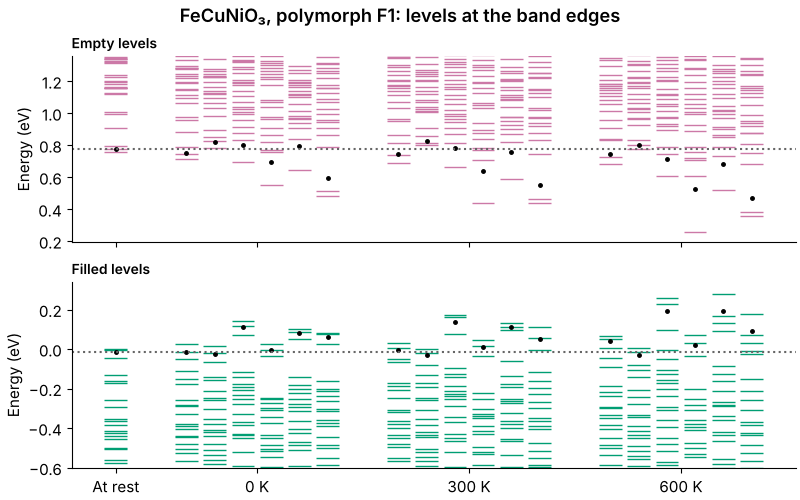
The levels at each band edge's wave vector in the main supercell, at rest and in each displaced arrangement that is used, measured from the highest filled level at rest. Black dots are the means that stand for the edges, and the dotted lines are those at rest.

### Limits

No bar covers the functional's error in the coupling, or the error of the expansion's part. Self-trapping, spin disorder and spin–orbit coupling are left out. Each edge is followed at one wave vector and in one spin, and another may pass it.

16 of the supercell's 285 modes are imaginary or under 0.25 THz in the potential. They are given no amplitude, so their part of the harmonic shift is missing and no bar covers it.

The potential has no minimum at this structure, as relaxing moved its atoms by up to 1.02 Å. Its curvatures were taken at DFT's positions, where its forces reach 1.61 eV/Å, and no dynamics was run in it. It has no spins.

At 0, 300 and 600 K DFT's restoring work is over 1.25 times the harmonic one. The amplitudes' error is then one-sided, towards a smaller shift. Rows where it is over 1.5 times are marked as strained. At 600 K the most shortened contact, Cu–Cu, closes from 2.96 to 2.06 Å.

Fröhlich's coupling constant is 3.6 for electrons, from the masses at the very edges and summed over all polar phonons (thermally averaged masses and one effective phonon, as used for mobility, give other values). The longer polar waves are taken only to lowest order, which no bar covers.

The longer polar waves' part is for a free electron and a free hole, and would be smaller for a bound pair. Its bar is from halving and doubling the masses. They come from a run without a U that started from parallel spins, so this state's own may lie outside that range.

The expansion by zero-point motion is left out.

### Wall time and hardware

Phonons by finite displacements in PET-MAD, supercells of 96 and 48 atoms: 158 s of wall time on 16 virtual x86-64 CPUs (Intel(R) Xeon(R) Processor), loading included
